# Simulated properties of Ca3Sc2Cr2S3F18, polymorph F1 (part 2 of 3)

The nominal charges in Ca3Sc2Cr2S3F18 are Ca +2, Sc +3, Cr +6, S -2 and F -1. A structure search gave the polymorphs and their orderings their names. “The learned potential” is the interatomic potential of that search. PET-MAD and PET-OMat are open learned potentials, and are named wherever they're used. Our DFT code, like VASP, is a plane-wave DFT code. These logs supplement a report on the compound, whose other calculations supply the inputs that aren't derived here.

F1-1, one ordering of polymorph F1, as partly relaxed in r²SCAN+rVV10 with no U, in fractional coordinates:
P1; a 6.422, b 11.183, c 11.784, α 75.2, β 82.0, γ 86.2
Ca 0.876 0.521 0.082
Ca 0.082 0.080 0.165
Ca 0.636 0.206 0.004
Ca 0.600 0.350 0.703
Ca 0.112 0.746 0.289
Ca 0.193 0.461 0.529
Sc 0.380 0.030 0.857
Sc 0.607 0.932 0.295
Sc 0.398 0.354 0.219
Sc 0.669 0.566 0.368
Cr 0.878 0.887 0.003
Cr 0.461 0.131 0.516
Cr 0.116 0.338 0.872
Cr 0.963 0.251 0.446
S 0.172 0.726 0.552
S 0.634 0.600 0.813
S 0.871 0.803 0.583
S 0.335 0.685 0.814
S 0.338 0.802 0.652
S 0.814 0.756 0.760
F 0.346 0.215 0.154
F 0.703 0.094 0.196
F 0.034 0.486 0.913
F 0.511 0.991 0.446
F 0.505 0.227 0.357
F 0.678 0.866 0.144
F 0.776 0.384 0.384
F 0.185 0.367 0.376
F 0.091 0.858 0.106
F 0.875 0.721 0.998
F 0.927 0.321 0.583
F 0.932 0.586 0.445
F 0.001 0.196 0.307
F 0.312 0.924 0.266
F 0.544 0.504 0.539
F 0.190 0.464 0.139
F 0.233 0.424 0.717
F 0.621 0.748 0.372
F 0.346 0.597 0.362
F 0.838 0.335 0.833
F 0.915 0.913 0.316
F 0.402 0.342 0.901
F 0.573 0.503 0.226
F 0.191 0.186 0.823
F 0.118 0.926 0.878
F 0.604 0.158 0.816
F 0.165 0.127 0.512
F 0.641 0.370 0.088
F 0.634 0.920 0.913
F 0.754 0.135 0.524
F 0.889 0.054 0.003
F 0.431 0.037 0.679
F 0.360 0.065 0.017
F 0.004 0.257 0.029
F 0.896 0.625 0.230
F 0.420 0.277 0.572
Ca has 6 to 9 S/F at 2.19–3.12 Å (uncounted ones from 3.17); Sc has 6 or 7 F at 1.93–2.17 Å; Cr has 6 F at 1.86–1.97 Å; S–S contacts of 2.00–2.09 Å.
By those neighbours, the Ca polyhedra share corners, edges and faces with one another and form a three-dimensional network; the Sc polyhedra share corners with one another and form isolated groups; the Cr polyhedra share corners with one another and form isolated groups and chains. All the bonds between cations and anions together form isolated groups and a three-dimensional network.

A calculation below may use another cell or other axes, or relax the structure again.

## The vibrations under pressure: polymorph F1 of Ca3Sc2Cr2S3F18

The state of this polymorph that was run is F1-1.

The modes are from r²SCAN+rVV10 with a Hubbard U of 3.11 eV on Cr, in our DFT code. The log of the vibrations tells of the spins and the U.

Pressure shortens bonds and usually raises their frequencies, and a mode that falls instead may point to a coming distortion. The elastic constants and the atoms' shifts under strain, from strained cells, gave the cell and the atoms for a small pressure of each sign. Each of those cells then had its force constants calculated as the relaxed one had, by displacements of 0.015 Å in r²SCAN+rVV10 with a Hubbard U of 3.11 eV on Cr, in our DFT code.

### The squeezed cell

Its vectors, as rows in Å, are:

```
 6.4164  -0.0031  -0.0019
 0.7364  11.1098   0.0000
 1.6275   2.8942  11.2794
```

It returned this stress in GPa, positive in tension:

```
-0.7153  -0.0020  -0.0003
-0.0020  -0.7175   0.0000
-0.0003   0.0000  -0.7138
```

So its pressure is +0.7162 GPa from the relaxed cell's -0.0007, at a volume -1.20% from it. The largest force left on an atom is 5.2 meV/Å. Its displaced cells returned these forces in eV/Å, with the shifts in Å:

```
at rest
F1 -0.00007 0.00012 0.00090
F2 -0.00003 -0.00012 0.00012
F3 -0.00052 -0.00122 0.00135
F4 0.00040 0.00049 -0.00061
F5 0.00002 0.00034 -0.00018
F6 -0.00032 0.00073 0.00126
F7 0.00013 -0.00042 0.00008
F8 -0.00001 -0.00032 0.00030
F9 -0.00003 -0.00022 -0.00030
F10 -0.00065 -0.00009 0.00094
F11 -0.00001 -0.00053 0.00049
F12 -0.00006 -0.00047 0.00044
F13 -0.00088 0.00075 0.00056
F14 0.00121 -0.00006 0.00105
F15 -0.00028 -0.00010 -0.00217
F16 0.00132 0.00077 -0.00072
F17 -0.00139 0.00006 0.00110
F18 0.00207 0.00008 -0.00040
F19 0.00215 -0.00002 -0.00048
F20 0.00104 -0.00080 0.00095
F21 0.00057 0.00039 -0.00049
F22 -0.00032 0.00010 0.00024
F23 -0.00054 -0.00116 0.00060
F24 0.00085 0.00019 -0.00020
F25 0.00026 0.00115 -0.00027
F26 -0.00043 -0.00027 -0.00045
F27 0.00110 0.00014 -0.00047
F28 -0.00253 0.00053 0.00163
F29 0.00010 0.00038 0.00062
F30 -0.00034 0.00019 0.00074
F31 -0.00083 0.00001 -0.00044
F32 0.00038 0.00134 -0.00034
F33 0.00053 0.00092 -0.00039
F34 0.00031 0.00091 0.00123
F35 -0.00054 -0.00119 -0.00055
F36 -0.00006 0.00008 -0.00051
S1 -0.00265 0.00036 0.00230
S2 -0.00330 0.00174 -0.00365
S3 -0.00042 0.00285 -0.00182
S4 0.00191 0.00181 0.00183
S5 0.00147 -0.00268 -0.00083
S6 0.00226 -0.00298 0.00050
Ca1 0.00349 -0.00137 0.00042
Ca2 -0.00098 0.00014 -0.00188
Ca3 0.00079 -0.00263 -0.00088
Ca4 0.00069 0.00007 -0.00030
Ca5 -0.00272 -0.00022 0.00092
Ca6 -0.00072 -0.00303 0.00124
Sc1 -0.00179 -0.00083 0.00267
Sc2 -0.00105 0.00010 -0.00072
Sc3 0.00021 0.00098 -0.00117
Sc4 0.00188 0.00179 -0.00067
Cr1 0.00124 0.00101 -0.00043
Cr2 -0.00013 0.00019 -0.00071
Cr3 -0.00067 -0.00021 -0.00150
Cr4 -0.00189 0.00020 -0.00098

F1 moved by 0.01500 -0.00001 0.00000
F1 -0.10555 -0.05387 -0.00065
F2 0.01809 -0.01299 0.00502
F3 0.00004 -0.00231 0.00093
F4 0.00028 -0.00002 -0.00051
F5 0.00262 0.00017 0.01025
F6 -0.00030 0.00051 0.00106
F7 0.00128 -0.00165 0.00058
F8 -0.00313 -0.00111 0.00294
F9 0.00043 0.00104 0.00012
F10 -0.00052 0.00096 0.00066
F11 -0.00011 -0.00163 -0.00046
F12 0.00014 -0.00034 0.00056
F13 0.01162 -0.00421 -0.01643
F14 -0.00122 0.00175 -0.00016
F15 -0.00030 -0.00012 -0.00189
F16 -0.00371 -0.00250 -0.00324
F17 -0.00170 -0.00016 0.00187
F18 0.00216 0.00034 -0.00042
F19 0.00178 0.00051 -0.00022
F20 0.00253 -0.00041 0.00032
F21 0.00276 0.00146 -0.00169
F22 -0.00270 0.00007 0.00004
F23 0.00241 0.00151 0.00143
F24 0.00076 0.00023 0.00025
F25 0.00038 0.00133 -0.00014
F26 -0.00126 -0.00107 -0.00100
F27 -0.00015 0.00021 -0.00093
F28 0.01597 0.01858 -0.00712
F29 -0.00010 0.00063 0.00079
F30 0.00079 0.00024 0.00029
F31 0.00176 -0.00054 0.00069
F32 0.00029 0.00120 0.00074
F33 -0.00319 0.00402 0.00366
F34 0.01212 -0.00085 0.01099
F35 -0.00002 -0.00052 -0.00031
F36 -0.00009 0.00024 -0.00004
S1 -0.00267 0.00032 0.00222
S2 -0.00326 0.00189 -0.00362
S3 -0.00046 0.00287 -0.00188
S4 0.00206 0.00174 0.00182
S5 0.00150 -0.00263 -0.00084
S6 0.00211 -0.00317 0.00059
Ca1 -0.00010 -0.00240 0.00109
Ca2 0.01491 0.01167 -0.00277
Ca3 0.01127 -0.00081 -0.00569
Ca4 0.00071 0.00013 0.00001
Ca5 -0.00274 -0.00211 0.00150
Ca6 -0.00041 -0.00307 0.00055
Sc1 -0.00100 -0.00143 0.00023
Sc2 0.00040 0.00403 -0.00269
Sc3 0.02365 0.03190 0.01091
Sc4 0.00086 0.00068 -0.00242
Cr1 0.00033 0.00001 -0.00078
Cr2 0.00032 0.00181 -0.00419
Cr3 -0.00028 0.00195 -0.00667
Cr4 -0.00120 0.00587 0.00460

F1 moved by -0.01500 0.00001 0.00000
F1 0.10630 0.05540 0.00296
F2 -0.01770 0.01234 -0.00461
F3 -0.00107 -0.00011 0.00177
F4 0.00052 0.00102 -0.00070
F5 -0.00264 0.00056 -0.01062
F6 -0.00035 0.00094 0.00146
F7 -0.00105 0.00083 -0.00043
F8 0.00315 0.00046 -0.00239
F9 -0.00049 -0.00152 -0.00073
F10 -0.00079 -0.00118 0.00123
F11 0.00009 0.00058 0.00144
F12 -0.00027 -0.00060 0.00032
F13 -0.01364 0.00582 0.01801
F14 0.00366 -0.00186 0.00226
F15 -0.00026 -0.00007 -0.00245
F16 0.00645 0.00398 0.00181
F17 -0.00107 0.00027 0.00031
F18 0.00197 -0.00021 -0.00038
F19 0.00252 -0.00057 -0.00075
F20 -0.00045 -0.00118 0.00155
F21 -0.00164 -0.00072 0.00078
F22 0.00207 0.00014 0.00051
F23 -0.00364 -0.00399 -0.00024
F24 0.00095 0.00015 -0.00066
F25 0.00015 0.00096 -0.00040
F26 0.00039 0.00052 0.00009
F27 0.00236 0.00006 -0.00001
F28 -0.02072 -0.01695 0.01020
F29 0.00028 0.00013 0.00045
F30 -0.00149 0.00015 0.00120
F31 -0.00342 0.00052 -0.00160
F32 0.00046 0.00148 -0.00143
F33 0.00431 -0.00206 -0.00436
F34 -0.01182 0.00272 -0.00886
F35 -0.00108 -0.00188 -0.00079
F36 -0.00003 -0.00008 -0.00100
S1 -0.00263 0.00040 0.00238
S2 -0.00333 0.00158 -0.00369
S3 -0.00039 0.00283 -0.00175
S4 0.00175 0.00188 0.00183
S5 0.00144 -0.00274 -0.00083
S6 0.00242 -0.00280 0.00041
Ca1 0.00706 -0.00035 -0.00031
Ca2 -0.01835 -0.01285 -0.00090
Ca3 -0.00894 -0.00476 0.00305
Ca4 0.00068 0.00000 -0.00060
Ca5 -0.00271 0.00172 0.00033
Ca6 -0.00104 -0.00298 0.00196
Sc1 -0.00257 -0.00022 0.00511
Sc2 -0.00239 -0.00382 0.00121
Sc3 -0.02358 -0.02960 -0.01322
Sc4 0.00292 0.00296 0.00113
Cr1 0.00217 0.00206 -0.00006
Cr2 -0.00058 -0.00146 0.00284
Cr3 -0.00114 -0.00240 0.00372
Cr4 -0.00263 -0.00555 -0.00658

F1 moved by 0.00099 0.01497 0.00000
F1 -0.06299 -0.18364 -0.05552
F2 -0.00995 0.00289 -0.00395
F3 -0.00001 -0.00387 -0.00139
F4 0.00041 -0.00240 -0.00376
F5 0.00451 -0.00836 0.01325
F6 -0.00098 0.00304 0.00175
F7 0.00110 -0.00123 0.00182
F8 -0.00575 -0.00078 0.00880
F9 0.00057 0.00290 -0.00045
F10 -0.00044 0.00504 -0.00027
F11 -0.00044 -0.00070 0.00171
F12 0.00064 0.00096 0.00095
F13 -0.00159 -0.00787 -0.00265
F14 0.00012 0.00765 -0.00301
F15 -0.00042 0.00009 -0.00049
F16 -0.01190 0.01555 -0.00668
F17 -0.00155 -0.00038 0.00263
F18 0.00167 0.00548 -0.00176
F19 0.00118 0.00274 0.00050
F20 0.00072 -0.00225 0.00219
F21 0.00103 0.00361 -0.00366
F22 -0.00025 -0.00264 -0.00048
F23 0.01296 0.01391 0.00179
F24 0.00178 -0.00208 0.00121
F25 0.00082 0.00240 0.00050
F26 -0.00108 -0.00150 0.00216
F27 0.00128 -0.00110 0.00005
F28 0.02043 0.00623 -0.01227
F29 -0.00085 0.00202 0.00139
F30 -0.00085 -0.00088 0.00163
F31 0.00018 0.00254 0.00162
F32 0.00032 0.00126 0.00437
F33 0.00279 0.01938 0.02068
F34 0.00280 -0.00510 0.00471
F35 0.00058 0.00261 0.00045
F36 0.00027 -0.00034 0.00089
S1 -0.00277 0.00029 0.00206
S2 -0.00325 0.00220 -0.00349
S3 -0.00041 0.00302 -0.00178
S4 0.00216 0.00149 0.00197
S5 0.00152 -0.00257 -0.00078
S6 0.00197 -0.00360 0.00050
Ca1 0.00368 -0.00545 0.00645
Ca2 0.00549 0.01526 -0.00061
Ca3 0.00543 0.01154 -0.00443
Ca4 0.00050 0.00146 -0.00315
Ca5 -0.00327 -0.00864 0.00266
Ca6 -0.00087 -0.00476 -0.00241
Sc1 -0.00248 -0.00491 -0.00938
Sc2 0.00369 -0.00903 0.00932
Sc3 0.03090 0.12251 0.04731
Sc4 -0.00043 -0.00667 -0.00760
Cr1 0.00091 -0.00652 -0.00186
Cr2 0.00035 0.00582 -0.00660
Cr3 -0.00038 0.00637 -0.00361
Cr4 0.00030 0.00696 -0.00328

F1 moved by -0.00099 -0.01497 0.00000
F1 0.06035 0.17579 0.05327
F2 0.00991 -0.00295 0.00415
F3 -0.00100 0.00136 0.00406
F4 0.00039 0.00339 0.00254
F5 -0.00448 0.00883 -0.01358
F6 0.00034 -0.00157 0.00077
F7 -0.00082 0.00035 -0.00163
F8 0.00561 0.00009 -0.00805
F9 -0.00065 -0.00333 -0.00018
F10 -0.00087 -0.00520 0.00214
F11 0.00041 -0.00038 -0.00073
F12 -0.00075 -0.00189 -0.00005
F13 -0.00001 0.00929 0.00354
F14 0.00229 -0.00787 0.00516
F15 -0.00015 -0.00029 -0.00380
F16 0.01420 -0.01367 0.00506
F17 -0.00123 0.00048 -0.00037
F18 0.00247 -0.00528 0.00095
F19 0.00310 -0.00276 -0.00143
F20 0.00137 0.00063 -0.00025
F21 0.00009 -0.00282 0.00270
F22 -0.00037 0.00280 0.00111
F23 -0.01376 -0.01593 -0.00062
F24 -0.00009 0.00251 -0.00160
F25 -0.00029 -0.00010 -0.00104
F26 0.00025 0.00099 -0.00304
F27 0.00091 0.00137 -0.00099
F28 -0.02508 -0.00525 0.01524
F29 0.00104 -0.00125 -0.00015
F30 0.00016 0.00126 -0.00015
F31 -0.00187 -0.00245 -0.00251
F32 0.00043 0.00142 -0.00505
F33 -0.00179 -0.01796 -0.02198
F34 -0.00203 0.00694 -0.00216
F35 -0.00165 -0.00496 -0.00155
F36 -0.00038 0.00049 -0.00190
S1 -0.00253 0.00043 0.00254
S2 -0.00335 0.00128 -0.00382
S3 -0.00043 0.00269 -0.00185
S4 0.00165 0.00213 0.00169
S5 0.00141 -0.00280 -0.00089
S6 0.00256 -0.00236 0.00051
Ca1 0.00330 0.00277 -0.00552
Ca2 -0.00888 -0.01612 -0.00303
Ca3 -0.00363 -0.01695 0.00246
Ca4 0.00088 -0.00132 0.00246
Ca5 -0.00216 0.00816 -0.00083
Ca6 -0.00057 -0.00129 0.00482
Sc1 -0.00110 0.00318 0.01476
Sc2 -0.00585 0.00913 -0.01074
Sc3 -0.02720 -0.11114 -0.04468
Sc4 0.00414 0.01020 0.00613
Cr1 0.00158 0.00847 0.00103
Cr2 -0.00062 -0.00544 0.00518
Cr3 -0.00102 -0.00674 0.00046
Cr4 -0.00405 -0.00640 0.00137

F1 moved by 0.00208 0.00369 0.01439
F1 -0.03082 -0.10480 -0.08501
F2 0.00251 -0.00202 -0.00522
F3 0.00023 -0.00416 -0.00004
F4 0.00080 -0.00205 -0.00132
F5 0.00926 0.00059 0.01852
F6 -0.00018 0.00125 -0.00032
F7 0.00034 0.00098 0.00092
F8 -0.00286 0.00103 0.00488
F9 -0.00005 0.00146 -0.00159
F10 -0.00047 0.00242 0.00024
F11 -0.00045 0.00090 0.00326
F12 0.00054 0.00057 0.00100
F13 -0.01267 -0.00047 0.00681
F14 0.00033 0.00020 -0.00094
F15 -0.00044 0.00007 -0.00015
F16 -0.00709 0.00468 -0.00834
F17 -0.00135 -0.00053 0.00468
F18 0.00200 0.00216 -0.00080
F19 0.00152 0.00159 0.00023
F20 0.00120 -0.00215 0.00376
F21 0.00109 0.00118 -0.00207
F22 0.00052 -0.00290 0.00915
F23 0.00967 0.00943 0.00077
F24 0.00130 0.00033 0.00147
F25 0.00106 0.00231 0.00010
F26 -0.00044 0.00025 0.00266
F27 0.00125 -0.00050 0.00090
F28 -0.00078 -0.00632 -0.00948
F29 -0.00108 0.00191 0.00091
F30 -0.00065 -0.00049 0.00237
F31 -0.00150 0.00376 -0.00087
F32 0.00033 0.00112 0.00577
F33 0.00346 0.02053 0.01436
F34 0.00875 -0.00128 0.00552
F35 0.00043 0.00060 -0.00084
F36 0.00029 0.00139 0.00194
S1 -0.00269 0.00042 0.00254
S2 -0.00337 0.00203 -0.00357
S3 -0.00028 0.00308 -0.00175
S4 0.00190 0.00167 0.00202
S5 0.00140 -0.00242 -0.00130
S6 0.00237 -0.00329 0.00003
Ca1 0.00316 -0.00085 0.00583
Ca2 -0.00117 0.00343 0.00882
Ca3 0.00184 0.00134 0.00699
Ca4 0.00092 0.00034 -0.00650
Ca5 -0.00257 -0.00353 0.00225
Ca6 -0.00109 -0.00519 -0.00287
Sc1 -0.00261 -0.00674 -0.00779
Sc2 -0.00163 0.00116 0.00481
Sc3 0.02106 0.07613 0.04963
Sc4 0.00047 -0.00399 -0.00476
Cr1 0.00100 -0.00419 0.00073
Cr2 -0.00019 0.00411 -0.01199
Cr3 -0.00412 0.00418 -0.00864
Cr4 -0.00031 -0.00075 -0.00775

F1 moved by -0.00208 -0.00369 -0.01439
F1 0.02903 0.10147 0.08685
F2 -0.00270 0.00187 0.00541
F3 -0.00127 0.00173 0.00275
F4 0.00001 0.00300 0.00006
F5 -0.00891 0.00018 -0.01841
F6 -0.00047 0.00023 0.00287
F7 -0.00008 -0.00181 -0.00076
F8 0.00281 -0.00167 -0.00425
F9 -0.00001 -0.00189 0.00100
F10 -0.00084 -0.00261 0.00165
F11 0.00043 -0.00197 -0.00230
F12 -0.00066 -0.00149 -0.00012
F13 0.01072 0.00190 -0.00574
F14 0.00207 -0.00025 0.00301
F15 -0.00012 -0.00026 -0.00419
F16 0.00965 -0.00322 0.00681
F17 -0.00144 0.00065 -0.00248
F18 0.00214 -0.00196 -0.00002
F19 0.00277 -0.00162 -0.00119
F20 0.00089 0.00056 -0.00188
F21 0.00005 -0.00037 0.00108
F22 -0.00116 0.00318 -0.00888
F23 -0.01061 -0.01161 0.00046
F24 0.00040 0.00006 -0.00188
F25 -0.00055 -0.00003 -0.00062
F26 -0.00041 -0.00080 -0.00357
F27 0.00093 0.00077 -0.00185
F28 -0.00445 0.00717 0.01279
F29 0.00130 -0.00116 0.00034
F30 -0.00003 0.00087 -0.00088
F31 -0.00012 -0.00377 0.00003
F32 0.00042 0.00155 -0.00645
F33 -0.00247 -0.01928 -0.01541
F34 -0.00829 0.00313 -0.00304
F35 -0.00150 -0.00297 -0.00027
F36 -0.00041 -0.00123 -0.00296
S1 -0.00261 0.00030 0.00206
S2 -0.00323 0.00144 -0.00374
S3 -0.00056 0.00263 -0.00188
S4 0.00192 0.00195 0.00164
S5 0.00154 -0.00294 -0.00036
S6 0.00215 -0.00267 0.00098
Ca1 0.00380 -0.00186 -0.00499
Ca2 -0.00085 -0.00322 -0.01260
Ca3 0.00043 -0.00681 -0.00950
Ca4 0.00045 -0.00022 0.00592
Ca5 -0.00287 0.00304 -0.00039
Ca6 -0.00034 -0.00088 0.00534
Sc1 -0.00096 0.00512 0.01316
Sc2 -0.00044 -0.00107 -0.00616
Sc3 -0.01939 -0.06986 -0.05121
Sc4 0.00326 0.00752 0.00340
Cr1 0.00148 0.00620 -0.00162
Cr2 -0.00006 -0.00366 0.01052
Cr3 0.00283 -0.00462 0.00562
Cr4 -0.00347 0.00120 0.00585

F2 moved by 0.01500 -0.00001 0.00000
F1 0.01761 -0.01076 0.00382
F2 -0.07836 -0.01072 0.01729
F3 -0.00058 -0.00048 0.00127
F4 0.00018 -0.00170 -0.00564
F5 -0.00011 -0.00217 -0.00256
F6 -0.00399 0.00482 0.00520
F7 -0.00063 0.00085 -0.00006
F8 0.00087 0.00023 0.00006
F9 0.00017 -0.00164 -0.00032
F10 -0.00089 -0.00082 0.00113
F11 -0.00004 0.00014 0.00109
F12 -0.00056 -0.00028 0.00022
F13 0.00459 0.00715 0.00665
F14 0.00931 0.00216 0.00119
F15 -0.00018 0.00025 -0.00268
F16 0.00222 0.00028 -0.00044
F17 -0.00107 0.00028 0.00014
F18 0.00099 0.01045 -0.00355
F19 0.00280 0.00027 -0.00056
F20 0.00006 -0.00091 0.00103
F21 0.00346 -0.01599 0.01146
F22 0.00069 -0.00003 0.00059
F23 -0.00088 -0.00123 0.00079
F24 0.00133 -0.00017 -0.00047
F25 0.00051 0.00074 -0.00048
F26 -0.00040 -0.00003 -0.00025
F27 0.00214 -0.00025 -0.00015
F28 -0.00407 0.00026 0.00196
F29 -0.00031 0.00022 0.00067
F30 -0.00134 -0.00007 0.00111
F31 -0.00204 -0.00729 -0.01205
F32 0.00042 0.00130 -0.00096
F33 0.00449 0.00094 -0.00061
F34 0.00337 0.00488 -0.00573
F35 -0.00100 -0.00092 -0.00018
F36 -0.00004 -0.00042 -0.00088
S1 -0.00260 0.00038 0.00227
S2 -0.00332 0.00166 -0.00366
S3 -0.00054 0.00301 -0.00198
S4 0.00200 0.00186 0.00181
S5 0.00134 -0.00283 -0.00059
S6 0.00235 -0.00294 0.00055
Ca1 0.00371 -0.00239 0.00007
Ca2 0.00545 -0.00192 -0.00216
Ca3 0.00988 -0.00463 0.00564
Ca4 0.00087 -0.00009 -0.00009
Ca5 -0.00456 0.00114 0.00045
Ca6 -0.00101 -0.00343 0.00173
Sc1 -0.00279 -0.00060 0.00277
Sc2 0.02680 0.02359 -0.02091
Sc3 0.00033 0.00587 -0.00031
Sc4 0.00266 -0.00183 -0.00051
Cr1 0.00441 0.00546 -0.00196
Cr2 0.00016 0.00222 0.00170
Cr3 -0.00196 -0.00140 0.00194
Cr4 -0.00193 -0.00248 -0.00486

F2 moved by -0.01500 0.00001 0.00000
F1 -0.01818 0.01151 -0.00216
F2 0.07569 0.01070 -0.01682
F3 -0.00046 -0.00196 0.00142
F4 0.00067 0.00265 0.00436
F5 0.00019 0.00282 0.00219
F6 0.00336 -0.00325 -0.00261
F7 0.00087 -0.00166 0.00022
F8 -0.00088 -0.00087 0.00055
F9 -0.00026 0.00117 -0.00029
F10 -0.00042 0.00064 0.00075
F11 0.00002 -0.00119 -0.00010
F12 0.00043 -0.00065 0.00066
F13 -0.00627 -0.00550 -0.00537
F14 -0.00685 -0.00242 0.00101
F15 -0.00038 -0.00043 -0.00166
F16 0.00042 0.00127 -0.00101
F17 -0.00171 -0.00017 0.00205
F18 0.00309 -0.01019 0.00271
F19 0.00151 -0.00030 -0.00040
F20 0.00201 -0.00069 0.00086
F21 -0.00234 0.01652 -0.01223
F22 -0.00131 0.00023 -0.00010
F23 -0.00020 -0.00107 0.00041
F24 0.00037 0.00055 0.00006
F25 0.00000 0.00155 -0.00004
F26 -0.00045 -0.00051 -0.00065
F27 0.00007 0.00052 -0.00078
F28 -0.00097 0.00076 0.00131
F29 0.00052 0.00053 0.00058
F30 0.00064 0.00045 0.00038
F31 0.00025 0.00729 0.01115
F32 0.00033 0.00138 0.00027
F33 -0.00339 0.00086 -0.00029
F34 -0.00274 -0.00298 0.00805
F35 -0.00009 -0.00145 -0.00093
F36 -0.00008 0.00057 -0.00015
S1 -0.00271 0.00034 0.00233
S2 -0.00327 0.00181 -0.00365
S3 -0.00030 0.00270 -0.00165
S4 0.00181 0.00176 0.00185
S5 0.00160 -0.00254 -0.00107
S6 0.00218 -0.00302 0.00046
Ca1 0.00328 -0.00036 0.00076
Ca2 -0.00526 0.00194 -0.00187
Ca3 -0.00828 -0.00053 -0.00760
Ca4 0.00051 0.00022 -0.00052
Ca5 -0.00087 -0.00156 0.00139
Ca6 -0.00043 -0.00263 0.00075
Sc1 -0.00079 -0.00103 0.00263
Sc2 -0.02841 -0.02377 0.01974
Sc3 -0.00002 -0.00393 -0.00206
Sc4 0.00110 0.00537 -0.00083
Cr1 -0.00187 -0.00348 0.00107
Cr2 -0.00045 -0.00181 -0.00307
Cr3 0.00062 0.00097 -0.00490
Cr4 -0.00183 0.00285 0.00284

F2 moved by 0.00099 0.01497 0.00000
F1 -0.01159 0.00306 -0.00009
F2 -0.01462 -0.14047 0.06536
F3 -0.00065 0.00048 0.00071
F4 0.00177 -0.00912 -0.00881
F5 -0.00308 0.00358 0.00931
F6 -0.00128 0.01627 0.01163
F7 -0.00070 0.00281 0.00015
F8 -0.00050 0.00128 0.00173
F9 -0.00031 -0.00031 0.00151
F10 -0.00084 0.00231 0.00109
F11 0.00005 0.00054 0.00118
F12 -0.00080 0.00129 -0.00062
F13 0.00396 0.00385 0.00678
F14 0.01160 -0.00097 0.00325
F15 -0.00003 0.00127 -0.00361
F16 -0.00017 0.00322 -0.00140
F17 -0.00103 0.00080 -0.00105
F18 -0.00039 0.01896 -0.00581
F19 0.00240 0.00236 -0.00120
F20 0.00100 -0.00019 -0.00095
F21 -0.01544 0.00848 -0.01038
F22 -0.00138 0.00104 -0.00165
F23 0.00098 0.00280 0.00216
F24 0.00129 -0.00169 -0.00040
F25 -0.00162 0.00034 0.00125
F26 -0.00133 -0.00220 -0.00149
F27 0.00180 -0.00079 0.00035
F28 -0.00395 0.00851 -0.00087
F29 0.00172 -0.00058 0.00223
F30 -0.00109 -0.00063 0.00158
F31 -0.00365 -0.00384 0.00814
F32 0.00032 0.00039 0.00055
F33 0.00048 -0.00201 -0.00022
F34 0.00507 0.00254 -0.00621
F35 -0.00049 0.00173 0.00024
F36 -0.00005 -0.00019 -0.00031
S1 -0.00286 0.00000 0.00195
S2 -0.00314 0.00187 -0.00352
S3 -0.00039 0.00314 -0.00147
S4 0.00223 0.00159 0.00160
S5 0.00161 -0.00224 -0.00031
S6 0.00176 -0.00328 0.00064
Ca1 0.00266 -0.00794 0.00103
Ca2 -0.00913 0.01695 -0.00536
Ca3 0.00302 0.00494 0.00412
Ca4 0.00103 -0.00098 0.00164
Ca5 -0.00180 -0.00625 0.00138
Ca6 -0.00093 -0.00574 0.00232
Sc1 -0.00140 0.00379 0.00126
Sc2 0.03011 0.08662 -0.05729
Sc3 0.00563 -0.01156 -0.00493
Sc4 0.00207 -0.01034 -0.00063
Cr1 0.00529 0.00073 -0.00992
Cr2 0.00003 0.00725 -0.00464
Cr3 -0.00148 -0.00119 0.00438
Cr4 -0.00162 -0.00230 -0.00638

F2 moved by -0.00099 -0.01497 0.00000
F1 0.01131 -0.00297 0.00184
F2 0.01713 0.14572 -0.07049
F3 -0.00038 -0.00294 0.00198
F4 -0.00095 0.01024 0.00762
F5 0.00304 -0.00284 -0.00950
F6 0.00060 -0.01529 -0.00935
F7 0.00096 -0.00366 0.00001
F8 0.00047 -0.00193 -0.00113
F9 0.00023 -0.00010 -0.00214
F10 -0.00046 -0.00246 0.00079
F11 -0.00007 -0.00160 -0.00020
F12 0.00070 -0.00222 0.00152
F13 -0.00566 -0.00237 -0.00563
F14 -0.00937 0.00091 -0.00123
F15 -0.00054 -0.00147 -0.00070
F16 0.00281 -0.00169 -0.00005
F17 -0.00176 -0.00069 0.00327
F18 0.00458 -0.01906 0.00505
F19 0.00188 -0.00241 0.00025
F20 0.00107 -0.00143 0.00286
F21 0.01688 -0.00769 0.00956
F22 0.00076 -0.00086 0.00215
F23 -0.00207 -0.00512 -0.00097
F24 0.00041 0.00206 0.00001
F25 0.00215 0.00198 -0.00178
F26 0.00048 0.00165 0.00061
F27 0.00039 0.00106 -0.00129
F28 -0.00116 -0.00730 0.00403
F29 -0.00153 0.00136 -0.00098
F30 0.00041 0.00102 -0.00010
F31 0.00198 0.00405 -0.00892
F32 0.00043 0.00229 -0.00120
F33 0.00058 0.00388 -0.00050
F34 -0.00440 -0.00074 0.00862
F35 -0.00059 -0.00412 -0.00136
F36 -0.00006 0.00035 -0.00070
S1 -0.00245 0.00072 0.00265
S2 -0.00345 0.00161 -0.00379
S3 -0.00045 0.00257 -0.00217
S4 0.00158 0.00202 0.00206
S5 0.00132 -0.00313 -0.00136
S6 0.00277 -0.00269 0.00036
Ca1 0.00430 0.00520 -0.00017
Ca2 0.00728 -0.01658 0.00162
Ca3 -0.00149 -0.01004 -0.00604
Ca4 0.00034 0.00114 -0.00228
Ca5 -0.00363 0.00580 0.00050
Ca6 -0.00050 -0.00030 0.00014
Sc1 -0.00217 -0.00549 0.00400
Sc2 -0.03489 -0.09176 0.06124
Sc3 -0.00509 0.01356 0.00258
Sc4 0.00168 0.01402 -0.00072
Cr1 -0.00288 0.00109 0.00915
Cr2 -0.00031 -0.00688 0.00321
Cr3 0.00015 0.00082 -0.00740
Cr4 -0.00217 0.00272 0.00443

F2 moved by 0.00208 0.00369 0.01439
F1 0.00393 -0.00473 -0.00384
F2 0.00321 0.02754 -0.09758
F3 -0.00029 -0.00286 0.00129
F4 -0.00280 0.00157 0.00821
F5 -0.00371 0.00688 0.00264
F6 0.00137 0.00657 -0.00518
F7 0.00009 0.00016 -0.00002
F8 0.00028 0.00047 -0.00020
F9 -0.00142 0.00081 -0.00327
F10 -0.00045 0.00250 0.00100
F11 -0.00022 0.00036 0.00211
F12 0.00046 -0.00087 0.00086
F13 0.00399 0.00453 0.00177
F14 -0.00365 0.00005 -0.00265
F15 -0.00041 -0.00051 -0.00089
F16 0.00097 0.00057 -0.00161
F17 -0.00162 -0.00049 0.00350
F18 0.00359 -0.00995 0.00322
F19 0.00191 -0.00061 -0.00035
F20 0.00026 -0.00217 0.00355
F21 0.01142 -0.01295 0.00228
F22 0.00212 -0.00193 0.00222
F23 -0.00090 -0.00194 -0.00078
F24 0.00058 0.00010 0.00097
F25 -0.00047 0.00256 0.00081
F26 0.00061 0.00060 0.00251
F27 0.00066 0.00058 0.00015
F28 -0.00195 -0.00296 -0.00092
F29 0.00058 0.00150 0.00131
F30 0.00008 0.00084 0.00157
F31 -0.01134 0.01610 0.02088
F32 0.00037 0.00158 0.00382
F33 0.00358 0.00272 0.00085
F34 -0.00330 -0.00166 0.00345
F35 -0.00043 -0.00164 -0.00193
F36 0.00004 0.00181 0.00110
S1 -0.00261 0.00055 0.00284
S2 -0.00339 0.00176 -0.00335
S3 -0.00039 0.00316 -0.00213
S4 0.00167 0.00162 0.00203
S5 0.00152 -0.00245 -0.00170
S6 0.00257 -0.00324 -0.00039
Ca1 0.00370 -0.00025 0.00216
Ca2 -0.00047 -0.00068 0.01126
Ca3 0.00365 -0.00267 0.01753
Ca4 0.00026 0.00094 -0.00469
Ca5 -0.00335 0.00247 0.00326
Ca6 -0.00080 -0.00312 -0.00059
Sc1 -0.00223 -0.00427 -0.00296
Sc2 -0.00987 -0.02039 0.03496
Sc3 0.00127 0.00161 0.00720
Sc4 0.00178 0.00513 0.00039
Cr1 0.00148 -0.01039 0.00046
Cr2 0.00093 -0.00429 -0.00849
Cr3 -0.00023 0.00251 -0.00512
Cr4 -0.00248 -0.00317 -0.00353

F2 moved by -0.00208 -0.00369 -0.01439
F1 -0.00401 0.00490 0.00571
F2 -0.00287 -0.02759 0.10066
F3 -0.00074 0.00043 0.00142
F4 0.00353 -0.00067 -0.00931
F5 0.00366 -0.00606 -0.00291
F6 -0.00203 -0.00514 0.00779
F7 0.00016 -0.00099 0.00017
F8 -0.00030 -0.00111 0.00080
F9 0.00136 -0.00125 0.00270
F10 -0.00086 -0.00271 0.00090
F11 0.00020 -0.00142 -0.00115
F12 -0.00059 -0.00005 0.00001
F13 -0.00567 -0.00300 -0.00065
F14 0.00609 -0.00013 0.00474
F15 -0.00015 0.00032 -0.00346
F16 0.00167 0.00096 0.00016
F17 -0.00116 0.00061 -0.00131
F18 0.00055 0.01025 -0.00403
F19 0.00239 0.00058 -0.00062
F20 0.00185 0.00059 -0.00170
F21 -0.01025 0.01363 -0.00335
F22 -0.00283 0.00217 -0.00176
F23 -0.00018 -0.00036 0.00198
F24 0.00112 0.00029 -0.00138
F25 0.00099 -0.00029 -0.00134
F26 -0.00148 -0.00117 -0.00344
F27 0.00153 -0.00031 -0.00110
F28 -0.00310 0.00403 0.00424
F29 -0.00038 -0.00076 -0.00006
F30 -0.00076 -0.00045 -0.00009
F31 0.01016 -0.01659 -0.02253
F32 0.00038 0.00109 -0.00451
F33 -0.00259 -0.00090 -0.00161
F34 0.00396 0.00349 -0.00095
F35 -0.00065 -0.00073 0.00083
F36 -0.00016 -0.00165 -0.00213
S1 -0.00270 0.00017 0.00176
S2 -0.00320 0.00171 -0.00396
S3 -0.00045 0.00255 -0.00150
S4 0.00214 0.00200 0.00163
S5 0.00142 -0.00291 0.00004
S6 0.00195 -0.00272 0.00140
Ca1 0.00327 -0.00250 -0.00134
Ca2 -0.00150 0.00101 -0.01510
Ca3 -0.00267 -0.00186 -0.02124
Ca4 0.00113 -0.00082 0.00414
Ca5 -0.00209 -0.00296 -0.00142
Ca6 -0.00064 -0.00295 0.00309
Sc1 -0.00133 0.00266 0.00831
Sc2 0.00749 0.01998 -0.03666
Sc3 -0.00086 0.00040 -0.00953
Sc4 0.00198 -0.00160 -0.00172
Cr1 0.00103 0.01250 -0.00141
Cr2 -0.00119 0.00465 0.00708
Cr3 -0.00110 -0.00294 0.00209
Cr4 -0.00131 0.00357 0.00160

F3 moved by 0.01500 -0.00001 0.00000
F1 0.00048 0.00058 0.00148
F2 -0.00008 -0.00025 0.00039
F3 -0.05328 0.02895 0.03054
F4 0.00050 0.00029 -0.00091
F5 0.00006 0.00052 -0.00051
F6 -0.00026 0.00040 0.00123
F7 -0.00007 -0.00004 -0.00034
F8 0.00010 -0.00039 0.00008
F9 -0.00016 -0.00055 -0.00020
F10 -0.00091 -0.00370 0.00137
F11 -0.00010 -0.00060 0.00020
F12 -0.00041 -0.00031 0.00001
F13 -0.00098 0.00081 0.00059
F14 0.00123 -0.00028 0.00116
F15 0.00009 0.00025 -0.00300
F16 0.00169 0.00161 0.00401
F17 -0.00075 -0.00207 -0.00493
F18 0.00216 -0.00017 -0.00040
F19 0.00237 0.00004 -0.00084
F20 0.00213 0.01197 0.00554
F21 0.00059 0.00019 -0.00034
F22 0.00747 -0.00811 -0.00133
F23 0.00083 -0.00100 -0.00067
F24 -0.00114 -0.00790 -0.00186
F25 -0.00043 0.00036 0.00014
F26 0.00040 -0.00074 -0.00059
F27 0.00098 0.00010 -0.00059
F28 0.00120 0.00248 -0.00108
F29 0.00095 -0.00028 0.00098
F30 -0.00025 0.00015 0.00064
F31 -0.00097 -0.00095 -0.00025
F32 0.00047 0.00090 -0.00088
F33 0.00070 0.00049 0.00019
F34 -0.00408 0.00318 0.00344
F35 -0.00100 -0.00281 -0.00249
F36 0.00006 -0.00036 -0.00107
S1 -0.00319 -0.00069 0.00188
S2 0.00096 -0.00024 -0.00473
S3 -0.00009 0.00290 -0.00163
S4 0.00239 0.00822 -0.00247
S5 0.00480 -0.00197 0.00223
S6 0.00402 -0.00271 0.00006
Ca1 0.01372 -0.00865 -0.01767
Ca2 -0.00079 0.00076 -0.00278
Ca3 -0.00159 -0.00356 -0.00204
Ca4 -0.00219 -0.00015 0.00107
Ca5 -0.00237 0.00020 0.00107
Ca6 -0.00017 -0.00349 0.00316
Sc1 -0.00355 0.00273 0.00193
Sc2 -0.00122 0.00078 -0.00081
Sc3 -0.00342 0.00055 -0.00104
Sc4 0.00138 0.00186 0.00139
Cr1 0.00157 0.00377 -0.00101
Cr2 -0.00022 0.00071 0.00008
Cr3 0.03220 -0.02380 -0.00803
Cr4 -0.00163 0.00001 -0.00040

F3 moved by -0.01500 0.00001 0.00000
F1 -0.00063 -0.00034 0.00030
F2 0.00003 0.00002 -0.00016
F3 0.05258 -0.03193 -0.02782
F4 0.00031 0.00071 -0.00032
F5 -0.00002 0.00016 0.00015
F6 -0.00039 0.00106 0.00129
F7 0.00032 -0.00080 0.00051
F8 -0.00012 -0.00025 0.00052
F9 0.00010 0.00011 -0.00041
F10 -0.00039 0.00352 0.00053
F11 0.00008 -0.00046 0.00078
F12 0.00029 -0.00063 0.00087
F13 -0.00079 0.00069 0.00052
F14 0.00118 0.00016 0.00093
F15 -0.00066 -0.00045 -0.00133
F16 0.00093 -0.00007 -0.00541
F17 -0.00209 0.00215 0.00717
F18 0.00197 0.00033 -0.00041
F19 0.00193 -0.00009 -0.00012
F20 -0.00007 -0.01385 -0.00377
F21 0.00055 0.00060 -0.00064
F22 -0.00797 0.00800 0.00175
F23 -0.00190 -0.00131 0.00185
F24 0.00275 0.00843 0.00148
F25 0.00096 0.00195 -0.00067
F26 -0.00126 0.00020 -0.00031
F27 0.00121 0.00018 -0.00035
F28 -0.00630 -0.00145 0.00442
F29 -0.00077 0.00106 0.00027
F30 -0.00044 0.00024 0.00085
F31 -0.00067 0.00099 -0.00063
F32 0.00028 0.00180 0.00022
F33 0.00035 0.00135 -0.00097
F34 0.00475 -0.00120 -0.00109
F35 -0.00009 0.00044 0.00139
F36 -0.00018 0.00053 0.00005
S1 -0.00212 0.00140 0.00272
S2 -0.00777 0.00378 -0.00259
S3 -0.00076 0.00281 -0.00202
S4 0.00149 -0.00443 0.00594
S5 -0.00184 -0.00335 -0.00390
S6 0.00048 -0.00326 0.00094
Ca1 -0.00656 0.00603 0.01874
Ca2 -0.00117 -0.00051 -0.00093
Ca3 0.00314 -0.00167 0.00029
Ca4 0.00358 0.00031 -0.00168
Ca5 -0.00307 -0.00064 0.00080
Ca6 -0.00128 -0.00255 -0.00071
Sc1 0.00003 -0.00447 0.00341
Sc2 -0.00088 -0.00058 -0.00060
Sc3 0.00386 0.00142 -0.00131
Sc4 0.00238 0.00174 -0.00273
Cr1 0.00091 -0.00179 0.00016
Cr2 -0.00005 -0.00036 -0.00150
Cr3 -0.03389 0.02390 0.00508
Cr4 -0.00216 0.00038 -0.00156

F3 moved by 0.00099 0.01497 0.00000
F1 -0.00113 -0.00236 -0.00132
F2 0.00070 0.00153 -0.00210
F3 0.02464 -0.22314 -0.05082
F4 0.00048 0.00197 -0.00110
F5 0.00014 -0.00026 0.00079
F6 -0.00044 0.00199 0.00117
F7 0.00070 -0.00178 0.00125
F8 -0.00037 -0.00074 0.00159
F9 0.00008 0.00145 -0.00076
F10 -0.00178 0.01140 0.00169
F11 -0.00016 -0.00001 0.00295
F12 0.00005 -0.00164 0.00112
F13 -0.00089 0.00025 -0.00009
F14 0.00097 0.00108 0.00011
F15 -0.00088 -0.00173 0.00046
F16 0.00629 -0.00323 0.00373
F17 -0.00500 -0.00398 0.01417
F18 0.00198 0.00076 -0.00095
F19 0.00206 -0.00060 0.00027
F20 0.01598 0.00702 0.00807
F21 0.00043 0.00153 -0.00164
F22 -0.01238 -0.00131 -0.00115
F23 -0.00334 -0.00226 0.00340
F24 -0.00866 0.02688 0.00595
F25 0.00245 0.00454 -0.00112
F26 -0.00053 0.00235 -0.00021
F27 0.00118 0.00059 -0.00017
F28 -0.00322 -0.00420 -0.00019
F29 -0.00272 0.00333 -0.00042
F30 -0.00041 0.00063 0.00105
F31 -0.00016 0.00548 -0.00130
F32 0.00004 0.00366 0.00201
F33 -0.00011 0.00273 -0.00208
F34 0.00327 0.01704 -0.01531
F35 -0.00050 0.00083 0.00239
F36 -0.00009 0.00142 0.00153
S1 -0.00250 -0.00043 0.00157
S2 -0.00474 0.00502 -0.00364
S3 -0.00208 0.00276 0.00006
S4 0.00637 0.00391 -0.00408
S5 0.00347 -0.00240 0.00006
S6 0.00307 -0.00228 -0.00107
Ca1 -0.00018 0.00895 0.01221
Ca2 -0.00021 -0.00398 0.00378
Ca3 -0.00095 -0.00467 0.00516
Ca4 0.00111 0.00235 -0.00728
Ca5 -0.00304 -0.00177 0.00151
Ca6 -0.00143 0.00006 -0.00448
Sc1 0.00385 -0.01609 0.00446
Sc2 -0.00103 -0.00305 0.00197
Sc3 -0.00058 0.00856 -0.00221
Sc4 0.00275 0.00273 -0.00507
Cr1 0.00046 -0.01069 0.00109
Cr2 0.00006 -0.00287 -0.00312
Cr3 -0.02070 0.16220 0.02929
Cr4 -0.00217 0.00045 -0.00322

F3 moved by -0.00099 -0.01497 0.00000
F1 0.00100 0.00266 0.00312
F2 -0.00077 -0.00178 0.00236
F3 -0.02897 0.23635 0.05754
F4 0.00033 -0.00099 -0.00012
F5 -0.00011 0.00096 -0.00118
F6 -0.00019 -0.00053 0.00137
F7 -0.00045 0.00095 -0.00109
F8 0.00035 0.00010 -0.00102
F9 -0.00012 -0.00191 0.00016
F10 0.00042 -0.01147 0.00027
F11 0.00015 -0.00105 -0.00200
F12 -0.00017 0.00071 -0.00024
F13 -0.00088 0.00127 0.00122
F14 0.00145 -0.00120 0.00200
F15 0.00033 0.00155 -0.00480
F16 -0.00373 0.00475 -0.00529
F17 0.00222 0.00430 -0.01205
F18 0.00215 -0.00061 0.00015
F19 0.00223 0.00056 -0.00124
F20 -0.01423 -0.00875 -0.00634
F21 0.00072 -0.00075 0.00068
F22 0.01188 0.00168 0.00171
F23 0.00225 -0.00005 -0.00223
F24 0.01055 -0.02706 -0.00653
F25 -0.00195 -0.00228 0.00058
F26 -0.00029 -0.00288 -0.00070
F27 0.00101 -0.00031 -0.00078
F28 -0.00179 0.00530 0.00340
F29 0.00294 -0.00260 0.00169
F30 -0.00027 -0.00023 0.00043
F31 -0.00150 -0.00548 0.00043
F32 0.00071 -0.00100 -0.00273
F33 0.00118 -0.00089 0.00134
F34 -0.00271 -0.01556 0.01820
F35 -0.00059 -0.00325 -0.00353
F36 -0.00003 -0.00127 -0.00257
S1 -0.00280 0.00114 0.00303
S2 -0.00182 -0.00154 -0.00371
S3 0.00122 0.00296 -0.00367
S4 -0.00246 -0.00023 0.00767
S5 -0.00051 -0.00295 -0.00174
S6 0.00147 -0.00362 0.00203
Ca1 0.00697 -0.01159 -0.01087
Ca2 -0.00177 0.00425 -0.00759
Ca3 0.00253 -0.00066 -0.00697
Ca4 0.00026 -0.00227 0.00671
Ca5 -0.00240 0.00135 0.00032
Ca6 0.00000 -0.00614 0.00698
Sc1 -0.00754 0.01460 0.00085
Sc2 -0.00106 0.00326 -0.00343
Sc3 0.00102 -0.00667 -0.00002
Sc4 0.00100 0.00086 0.00376
Cr1 0.00199 0.01271 -0.00195
Cr2 -0.00033 0.00326 0.00175
Cr3 0.02290 -0.17792 -0.03668
Cr4 -0.00162 -0.00007 0.00129

F3 moved by 0.00208 0.00369 0.01439
F1 -0.00068 -0.00306 -0.00027
F2 0.00007 -0.00034 -0.00030
F3 0.02810 -0.10748 -0.11044
F4 0.00033 0.00085 0.00020
F5 0.00053 -0.00129 0.00307
F6 -0.00041 0.00158 0.00121
F7 0.00065 -0.00128 0.00194
F8 -0.00079 -0.00037 0.00329
F9 0.00001 0.00080 -0.00079
F10 -0.00121 0.00966 -0.00165
F11 -0.00001 0.00067 0.00311
F12 0.00109 -0.00043 0.00252
F13 -0.00094 0.00044 0.00175
F14 0.00125 0.00017 0.00116
F15 -0.00116 -0.00072 0.00130
F16 0.01109 -0.00157 0.00964
F17 -0.00725 0.00663 0.01345
F18 0.00182 0.00107 0.00024
F19 0.00159 0.00044 0.00143
F20 0.01155 0.00953 0.00298
F21 0.00057 0.00066 -0.00013
F22 -0.00648 -0.00190 -0.00377
F23 -0.00376 -0.00088 0.00564
F24 -0.00512 0.01743 -0.00107
F25 0.00204 0.00255 -0.00171
F26 -0.00034 0.00138 -0.00102
F27 0.00150 -0.00009 0.00027
F28 -0.00599 -0.00404 0.00136
F29 -0.00211 0.00164 -0.00096
F30 -0.00074 0.00001 0.00150
F31 -0.00076 0.00184 -0.00144
F32 0.00020 0.00180 0.00136
F33 0.00033 0.00098 -0.00253
F34 0.00209 -0.01037 -0.00675
F35 -0.00012 0.00313 0.00471
F36 -0.00014 0.00162 0.00144
S1 -0.00271 0.00036 0.00252
S2 -0.00245 0.00228 -0.00381
S3 -0.00057 0.00296 -0.00276
S4 -0.00135 -0.00092 0.00237
S5 0.00198 -0.00223 -0.00165
S6 0.00312 -0.00438 0.00229
Ca1 -0.01406 0.01934 0.05352
Ca2 -0.00083 0.00072 -0.00042
Ca3 0.00090 -0.00166 0.00557
Ca4 0.00124 -0.00061 -0.00455
Ca5 -0.00355 -0.00257 -0.00097
Ca6 -0.00146 -0.00315 -0.00607
Sc1 0.00141 -0.00771 0.00585
Sc2 -0.00091 -0.00065 -0.00171
Sc3 -0.00238 0.00900 -0.00790
Sc4 0.00291 -0.00025 -0.00925
Cr1 0.00086 -0.00589 0.00248
Cr2 0.00004 -0.00047 -0.00475
Cr3 -0.00684 0.06395 0.04422
Cr4 -0.00195 0.00080 -0.00575

F3 moved by -0.00208 -0.00369 -0.01439
F1 0.00052 0.00326 0.00203
F2 -0.00013 0.00010 0.00053
F3 -0.02811 0.10621 0.10930
F4 0.00048 0.00013 -0.00140
F5 -0.00049 0.00194 -0.00339
F6 -0.00024 -0.00011 0.00131
F7 -0.00039 0.00043 -0.00175
F8 0.00076 -0.00028 -0.00266
F9 -0.00007 -0.00123 0.00017
F10 -0.00010 -0.00970 0.00348
F11 -0.00002 -0.00172 -0.00211
F12 -0.00119 -0.00049 -0.00160
F13 -0.00083 0.00105 -0.00062
F14 0.00116 -0.00028 0.00093
F15 0.00060 0.00053 -0.00560
F16 -0.00821 0.00307 -0.01082
F17 0.00466 -0.00682 -0.01149
F18 0.00231 -0.00087 -0.00104
F19 0.00270 -0.00046 -0.00236
F20 -0.00958 -0.01135 -0.00104
F21 0.00058 0.00013 -0.00083
F22 0.00575 0.00220 0.00426
F23 0.00258 -0.00144 -0.00434
F24 0.00682 -0.01702 0.00074
F25 -0.00149 -0.00025 0.00116
F26 -0.00052 -0.00191 0.00013
F27 0.00070 0.00036 -0.00121
F28 0.00091 0.00501 0.00185
F29 0.00228 -0.00088 0.00219
F30 0.00005 0.00037 0.00000
F31 -0.00088 -0.00179 0.00056
F32 0.00055 0.00088 -0.00202
F33 0.00072 0.00086 0.00174
F34 -0.00149 0.01228 0.00908
F35 -0.00095 -0.00542 -0.00572
F36 0.00002 -0.00146 -0.00245
S1 -0.00259 0.00037 0.00208
S2 -0.00414 0.00117 -0.00353
S3 -0.00025 0.00275 -0.00088
S4 0.00512 0.00454 0.00140
S5 0.00094 -0.00316 -0.00003
S6 0.00141 -0.00156 -0.00127
Ca1 0.01925 -0.02027 -0.04892
Ca2 -0.00112 -0.00046 -0.00329
Ca3 0.00066 -0.00361 -0.00726
Ca4 0.00013 0.00074 0.00388
Ca5 -0.00190 0.00207 0.00278
Ca6 0.00003 -0.00291 0.00851
Sc1 -0.00496 0.00600 -0.00049
Sc2 -0.00118 0.00083 0.00026
Sc3 0.00276 -0.00687 0.00552
Sc4 0.00087 0.00378 0.00777
Cr1 0.00162 0.00780 -0.00329
Cr2 -0.00031 0.00088 0.00329
Cr3 0.00626 -0.06706 -0.04729
Cr4 -0.00184 -0.00037 0.00374

F4 moved by 0.01500 -0.00001 0.00000
F1 -0.00019 0.00015 0.00132
F2 -0.00029 0.00126 -0.00350
F3 -0.00042 -0.00116 0.00124
F4 -0.03994 0.01162 0.01524
F5 -0.00286 -0.00056 0.00101
F6 0.00073 -0.00110 -0.00203
F7 0.00052 -0.00112 0.00037
F8 0.00020 -0.00049 0.00048
F9 0.00039 -0.00038 -0.00056
F10 -0.00060 -0.00046 0.00090
F11 0.00040 -0.00064 0.00045
F12 0.00021 -0.00072 0.00071
F13 0.00016 0.00126 0.00105
F14 0.00165 0.00414 0.00638
F15 -0.00041 -0.00051 -0.00183
F16 0.00148 0.00063 -0.00064
F17 -0.00135 0.00005 0.00092
F18 0.00146 -0.00251 0.00000
F19 0.00204 -0.00031 -0.00028
F20 0.00103 -0.00075 0.00077
F21 0.00551 -0.00341 -0.00414
F22 -0.00041 0.00016 0.00013
F23 -0.00067 -0.00142 0.00064
F24 0.00087 0.00018 -0.00042
F25 0.00072 0.00122 -0.00073
F26 -0.00054 -0.00024 -0.00068
F27 0.00689 -0.00934 -0.00284
F28 -0.00269 0.00067 0.00171
F29 -0.00028 0.00045 0.00027
F30 0.00258 0.00951 0.00393
F31 -0.00068 0.00002 -0.00086
F32 -0.00023 0.00164 -0.00173
F33 0.00048 0.00087 -0.00058
F34 0.00047 0.00114 0.00091
F35 -0.00051 -0.00153 -0.00054
F36 -0.00425 -0.00227 -0.00161
S1 -0.00187 0.00026 0.00252
S2 -0.00332 0.00145 -0.00355
S3 -0.00017 0.00319 -0.00172
S4 0.00204 0.00268 0.00149
S5 0.00133 -0.00301 -0.00217
S6 0.00274 -0.00309 0.00021
Ca1 0.00341 -0.00110 0.00054
Ca2 -0.00374 -0.00052 -0.00162
Ca3 0.00131 -0.00321 -0.00002
Ca4 0.00102 0.00021 0.00006
Ca5 -0.00442 0.00052 0.00063
Ca6 -0.00088 -0.00235 0.00094
Sc1 -0.00158 -0.00086 0.00396
Sc2 0.01196 -0.00559 -0.01051
Sc3 0.00036 0.00168 -0.00225
Sc4 0.00194 0.00361 -0.00112
Cr1 0.00050 0.00132 0.00124
Cr2 0.02586 -0.00177 -0.00114
Cr3 -0.00079 -0.00032 -0.00103
Cr4 -0.00696 0.00079 -0.00191

F4 moved by -0.01500 0.00001 0.00000
F1 0.00005 0.00011 0.00047
F2 0.00020 -0.00152 0.00374
F3 -0.00061 -0.00129 0.00146
F4 0.04092 -0.01027 -0.01669
F5 0.00292 0.00110 -0.00131
F6 -0.00139 0.00259 0.00462
F7 -0.00028 0.00030 -0.00021
F8 -0.00020 -0.00016 0.00012
F9 -0.00046 -0.00007 -0.00006
F10 -0.00071 0.00028 0.00100
F11 -0.00042 -0.00041 0.00053
F12 -0.00033 -0.00022 0.00017
F13 -0.00193 0.00025 0.00007
F14 0.00078 -0.00432 -0.00437
F15 -0.00015 0.00031 -0.00250
F16 0.00116 0.00090 -0.00081
F17 -0.00143 0.00005 0.00128
F18 0.00267 0.00271 -0.00082
F19 0.00226 0.00026 -0.00068
F20 0.00105 -0.00086 0.00112
F21 -0.00430 0.00410 0.00306
F22 -0.00023 0.00004 0.00035
F23 -0.00041 -0.00090 0.00056
F24 0.00083 0.00020 0.00001
F25 -0.00020 0.00107 0.00021
F26 -0.00032 -0.00030 -0.00022
F27 -0.00485 0.00989 0.00201
F28 -0.00237 0.00038 0.00156
F29 0.00047 0.00031 0.00098
F30 -0.00317 -0.00889 -0.00234
F31 -0.00097 0.00000 -0.00001
F32 0.00098 0.00105 0.00101
F33 0.00058 0.00096 -0.00020
F34 0.00015 0.00069 0.00155
F35 -0.00058 -0.00085 -0.00057
F36 0.00414 0.00234 0.00054
S1 -0.00345 0.00043 0.00209
S2 -0.00328 0.00201 -0.00374
S3 -0.00062 0.00251 -0.00190
S4 0.00178 0.00093 0.00216
S5 0.00161 -0.00232 0.00046
S6 0.00179 -0.00288 0.00079
Ca1 0.00357 -0.00164 0.00029
Ca2 0.00178 0.00080 -0.00210
Ca3 0.00027 -0.00204 -0.00175
Ca4 0.00038 -0.00006 -0.00065
Ca5 -0.00102 -0.00094 0.00123
Ca6 -0.00058 -0.00368 0.00154
Sc1 -0.00199 -0.00080 0.00140
Sc2 -0.01434 0.00605 0.00951
Sc3 0.00003 0.00030 -0.00011
Sc4 0.00183 -0.00004 -0.00022
Cr1 0.00201 0.00068 -0.00211
Cr2 -0.02609 0.00133 -0.00056
Cr3 -0.00055 -0.00008 -0.00197
Cr4 0.00319 -0.00045 -0.00003

F4 moved by 0.00099 0.01497 0.00000
F1 -0.00060 -0.00276 -0.00089
F2 -0.00223 -0.00954 0.00385
F3 -0.00072 0.00028 0.00137
F4 0.00869 -0.17901 -0.07484
F5 -0.00245 0.02328 -0.01735
F6 -0.00328 0.00800 0.01415
F7 -0.00121 0.00537 -0.00182
F8 0.00015 0.00234 -0.00163
F9 0.00021 0.00007 0.00145
F10 -0.00076 0.00115 0.00087
F11 0.00005 0.00216 0.00145
F12 -0.00071 0.00241 -0.00083
F13 -0.00092 -0.00206 -0.00352
F14 0.01022 0.00118 0.00735
F15 0.00058 0.00361 -0.00406
F16 -0.00075 0.00261 -0.00249
F17 -0.00205 0.00197 0.00270
F18 0.00039 0.01497 -0.00042
F19 0.00231 0.00323 -0.00176
F20 0.00146 -0.00020 0.00195
F21 -0.00687 0.00075 0.00091
F22 -0.00017 0.00056 0.00081
F23 0.00040 0.00148 0.00001
F24 0.00052 0.00068 0.00160
F25 -0.00213 -0.00028 0.00189
F26 -0.00028 -0.00058 0.00211
F27 -0.01069 0.00361 -0.00077
F28 -0.00149 0.00047 -0.00003
F29 0.00226 -0.00095 0.00270
F30 0.01200 0.00675 0.00192
F31 -0.00094 -0.00140 0.00081
F32 0.00007 -0.00296 0.01402
F33 0.00062 0.00073 0.00249
F34 0.00002 0.00003 0.00212
F35 -0.00021 0.00142 -0.00060
F36 -0.00112 0.02396 0.01083
S1 -0.00265 0.00020 0.00120
S2 -0.00327 0.00147 -0.00342
S3 -0.00067 0.00407 -0.00103
S4 0.00395 0.00193 0.00069
S5 0.00080 0.00168 -0.00394
S6 0.00171 -0.00278 0.00049
Ca1 0.00366 -0.00405 0.00205
Ca2 -0.00012 0.00700 -0.00390
Ca3 -0.00029 -0.00042 -0.00324
Ca4 -0.00176 -0.00524 -0.00526
Ca5 -0.00295 -0.00659 0.00114
Ca6 0.00118 -0.01204 0.00272
Sc1 -0.00153 0.00146 -0.00852
Sc2 -0.00345 0.02761 0.02108
Sc3 0.00346 -0.00395 0.01087
Sc4 0.00218 -0.01304 0.00201
Cr1 0.00380 0.00170 -0.00774
Cr2 -0.00212 0.09732 0.02560
Cr3 -0.00013 -0.00231 -0.00402
Cr4 -0.00199 -0.00737 0.00683

F4 moved by -0.00099 -0.01497 0.00000
F1 0.00045 0.00296 0.00268
F2 0.00216 0.00934 -0.00352
F3 -0.00032 -0.00271 0.00133
F4 -0.00763 0.17075 0.07111
F5 0.00244 -0.02191 0.01654
F6 0.00262 -0.00658 -0.01161
F7 0.00147 -0.00619 0.00197
F8 -0.00019 -0.00298 0.00221
F9 -0.00027 -0.00051 -0.00205
F10 -0.00054 -0.00133 0.00101
F11 -0.00007 -0.00321 -0.00048
F12 0.00061 -0.00332 0.00171
F13 -0.00085 0.00351 0.00461
F14 -0.00785 -0.00123 -0.00527
F15 -0.00114 -0.00376 -0.00027
F16 0.00337 -0.00107 0.00103
F17 -0.00074 -0.00183 -0.00047
F18 0.00379 -0.01499 -0.00047
F19 0.00197 -0.00325 0.00080
F20 0.00063 -0.00140 -0.00005
F21 0.00802 0.00011 -0.00185
F22 -0.00046 -0.00035 -0.00032
F23 -0.00149 -0.00379 0.00117
F24 0.00117 -0.00029 -0.00198
F25 0.00265 0.00256 -0.00242
F26 -0.00057 0.00003 -0.00298
F27 0.01273 -0.00341 -0.00020
F28 -0.00356 0.00058 0.00328
F29 -0.00205 0.00170 -0.00145
F30 -0.01246 -0.00633 -0.00041
F31 -0.00071 0.00142 -0.00167
F32 0.00069 0.00549 -0.01459
F33 0.00043 0.00111 -0.00325
F34 0.00060 0.00178 0.00035
F35 -0.00087 -0.00379 -0.00052
F36 0.00097 -0.02327 -0.01160
S1 -0.00268 0.00051 0.00340
S2 -0.00332 0.00201 -0.00390
S3 -0.00015 0.00160 -0.00259
S4 -0.00015 0.00170 0.00298
S5 0.00211 -0.00711 0.00238
S6 0.00281 -0.00318 0.00054
Ca1 0.00332 0.00131 -0.00120
Ca2 -0.00184 -0.00671 0.00009
Ca3 0.00186 -0.00482 0.00144
Ca4 0.00309 0.00532 0.00458
Ca5 -0.00249 0.00609 0.00071
Ca6 -0.00258 0.00590 -0.00023
Sc1 -0.00204 -0.00309 0.01379
Sc2 0.00180 -0.02831 -0.02468
Sc3 -0.00300 0.00594 -0.01311
Sc4 0.00156 0.01662 -0.00333
Cr1 -0.00131 0.00030 0.00688
Cr2 0.00120 -0.08763 -0.02240
Cr3 -0.00120 0.00188 0.00097
Cr4 -0.00181 0.00780 -0.00870

F4 moved by 0.00208 0.00369 0.01439
F1 -0.00013 -0.00359 0.00060
F2 -0.00533 -0.00974 0.01188
F3 -0.00084 -0.00129 0.00229
F4 0.01216 -0.11225 -0.13725
F5 -0.00094 -0.00332 -0.01225
F6 -0.00476 0.01115 0.02032
F7 -0.00133 0.00365 -0.00202
F8 0.00111 0.00109 -0.00239
F9 0.00035 0.00077 0.00215
F10 -0.00073 0.00234 0.00219
F11 0.00007 0.00107 0.00046
F12 -0.00153 0.00121 -0.00194
F13 -0.00109 -0.00304 -0.00439
F14 0.01456 0.00600 0.00854
F15 0.00073 0.00244 -0.00488
F16 0.00080 0.00112 -0.00111
F17 -0.00203 0.00079 0.00286
F18 0.00079 0.01543 -0.00492
F19 0.00253 0.00251 -0.00271
F20 0.00146 -0.00100 0.00245
F21 -0.00973 0.00300 -0.00152
F22 0.00002 -0.00029 0.00160
F23 -0.00027 0.00000 0.00017
F24 0.00051 0.00061 0.00173
F25 -0.00280 0.00058 0.00317
F26 -0.00004 -0.00023 0.00251
F27 -0.00872 0.00324 -0.00318
F28 -0.00225 -0.00051 0.00160
F29 0.00276 -0.00021 0.00386
F30 0.01092 0.00770 -0.00040
F31 -0.00121 -0.00029 0.00215
F32 -0.00047 0.00305 0.01471
F33 0.00077 0.00155 0.00440
F34 -0.00030 -0.00078 0.00397
F35 -0.00017 0.00130 -0.00083
F36 -0.00144 0.02094 0.00385
S1 -0.00276 -0.00107 0.00215
S2 -0.00337 0.00203 -0.00333
S3 -0.00043 0.00402 -0.00093
S4 0.00066 -0.00012 0.00288
S5 0.00255 -0.00268 0.00494
S6 0.00228 -0.00345 -0.00096
Ca1 0.00374 -0.00287 -0.00063
Ca2 0.00034 0.00646 -0.00649
Ca3 -0.00064 0.00057 -0.00735
Ca4 -0.00136 -0.00306 -0.00424
Ca5 -0.00299 -0.00837 0.00384
Ca6 0.00096 -0.00822 0.00397
Sc1 -0.00185 -0.00129 -0.01164
Sc2 -0.00778 0.03426 0.06011
Sc3 0.00074 0.00275 0.00488
Sc4 0.00232 -0.01013 0.00417
Cr1 0.00506 -0.00120 -0.01213
Cr2 0.00161 0.04274 0.03917
Cr3 0.00001 0.00004 -0.00580
Cr4 -0.00237 -0.00544 0.00968

F4 moved by -0.00208 -0.00369 -0.01439
F1 -0.00002 0.00389 0.00122
F2 0.00540 0.00974 -0.01185
F3 -0.00020 -0.00114 0.00040
F4 -0.01254 0.11370 0.14086
F5 0.00102 0.00366 0.01198
F6 0.00418 -0.00994 -0.01822
F7 0.00160 -0.00453 0.00219
F8 -0.00112 -0.00175 0.00300
F9 -0.00041 -0.00123 -0.00277
F10 -0.00058 -0.00258 -0.00033
F11 -0.00009 -0.00215 0.00050
F12 0.00143 -0.00215 0.00285
F13 -0.00068 0.00455 0.00556
F14 -0.01251 -0.00624 -0.00658
F15 -0.00129 -0.00263 0.00057
F16 0.00185 0.00040 -0.00033
F17 -0.00076 -0.00066 -0.00067
F18 0.00336 -0.01546 0.00426
F19 0.00176 -0.00257 0.00177
F20 0.00062 -0.00059 -0.00057
F21 0.01106 -0.00219 0.00067
F22 -0.00066 0.00050 -0.00112
F23 -0.00082 -0.00233 0.00104
F24 0.00119 -0.00021 -0.00214
F25 0.00336 0.00171 -0.00374
F26 -0.00081 -0.00029 -0.00343
F27 0.01094 -0.00309 0.00217
F28 -0.00282 0.00158 0.00168
F29 -0.00259 0.00096 -0.00266
F30 -0.01152 -0.00728 0.00183
F31 -0.00044 0.00032 -0.00306
F32 0.00120 -0.00022 -0.01521
F33 0.00028 0.00029 -0.00520
F34 0.00094 0.00263 -0.00154
F35 -0.00092 -0.00371 -0.00026
F36 0.00129 -0.02061 -0.00494
S1 -0.00255 0.00180 0.00241
S2 -0.00324 0.00145 -0.00399
S3 -0.00039 0.00167 -0.00270
S4 0.00317 0.00372 0.00082
S5 0.00030 -0.00278 -0.00647
S6 0.00225 -0.00250 0.00199
Ca1 0.00324 0.00015 0.00147
Ca2 -0.00234 -0.00628 0.00273
Ca3 0.00224 -0.00589 0.00565
Ca4 0.00273 0.00318 0.00365
Ca5 -0.00245 0.00801 -0.00207
Ca6 -0.00239 0.00216 -0.00150
Sc1 -0.00172 -0.00037 0.01703
Sc2 0.00726 -0.03856 -0.06795
Sc3 -0.00036 -0.00074 -0.00735
Sc4 0.00143 0.01383 -0.00556
Cr1 -0.00266 0.00326 0.01144
Cr2 -0.00223 -0.03793 -0.03871
Cr3 -0.00134 -0.00049 0.00282
Cr4 -0.00144 0.00592 -0.01167

F5 moved by 0.01500 -0.00001 0.00000
F1 0.00257 0.00444 0.00881
F2 -0.00019 -0.00320 -0.00292
F3 -0.00048 -0.00110 0.00184
F4 -0.00250 -0.00171 -0.00063
F5 -0.07389 0.02701 -0.02393
F6 -0.00030 0.00034 0.00087
F7 0.01012 0.01090 0.00186
F8 0.01975 -0.01670 -0.00553
F9 0.00006 -0.00030 -0.00032
F10 -0.00062 -0.00058 0.00114
F11 0.00098 -0.00010 0.00049
F12 0.00053 -0.00040 0.00038
F13 0.00532 0.00075 -0.00043
F14 0.00075 0.00019 0.00079
F15 -0.00058 0.00029 -0.00201
F16 0.00678 -0.00180 0.00116
F17 -0.00155 0.00014 0.00130
F18 0.00206 -0.00014 -0.00038
F19 0.00156 -0.00052 -0.00069
F20 0.00121 -0.00074 0.00128
F21 0.00101 -0.00002 -0.00064
F22 -0.00031 0.00018 0.00087
F23 -0.00325 -0.00252 -0.00098
F24 0.00074 0.00057 0.00003
F25 0.00016 0.00110 -0.00010
F26 -0.00042 -0.00009 0.00001
F27 0.00471 0.00248 -0.00863
F28 -0.00609 0.00147 0.00290
F29 0.00015 0.00034 0.00075
F30 0.00670 -0.00201 0.01143
F31 -0.00075 0.00010 -0.00063
F32 -0.00364 0.00084 0.00232
F33 0.00058 0.00161 0.00027
F34 0.00063 0.00121 0.00143
F35 -0.00014 -0.00147 -0.00120
F36 -0.00195 0.00143 -0.00017
S1 -0.00266 0.00023 0.00238
S2 -0.00331 0.00169 -0.00363
S3 -0.00044 0.00297 -0.00178
S4 0.00183 0.00182 0.00180
S5 0.00157 -0.00251 -0.00095
S6 0.00234 -0.00293 0.00031
Ca1 0.00245 -0.00084 0.00038
Ca2 -0.00369 -0.00103 -0.00112
Ca3 0.00213 -0.00399 -0.00141
Ca4 0.00060 -0.00060 -0.00144
Ca5 -0.00296 0.00052 0.00117
Ca6 -0.00004 -0.00201 0.00324
Sc1 -0.00166 -0.00132 0.00114
Sc2 0.00048 0.00263 0.00026
Sc3 0.02269 -0.01881 0.02861
Sc4 0.00305 -0.00112 0.00092
Cr1 0.00109 0.00137 -0.00043
Cr2 0.02672 0.00544 -0.01815
Cr3 -0.00089 -0.00070 -0.00254
Cr4 -0.01888 -0.00283 0.00044

F5 moved by -0.01500 0.00001 0.00000
F1 -0.00270 -0.00422 -0.00713
F2 0.00011 0.00293 0.00315
F3 -0.00056 -0.00134 0.00085
F4 0.00328 0.00282 -0.00060
F5 0.07357 -0.02798 0.02500
F6 -0.00035 0.00112 0.00165
F7 -0.00967 -0.01136 -0.00165
F8 -0.02023 0.01670 0.00624
F9 -0.00013 -0.00014 -0.00029
F10 -0.00068 0.00040 0.00074
F11 -0.00100 -0.00094 0.00051
F12 -0.00064 -0.00051 0.00051
F13 -0.00703 0.00073 0.00155
F14 0.00167 -0.00031 0.00130
F15 0.00001 -0.00049 -0.00231
F16 -0.00409 0.00330 -0.00260
F17 -0.00123 -0.00003 0.00091
F18 0.00208 0.00032 -0.00042
F19 0.00274 0.00049 -0.00027
F20 0.00087 -0.00086 0.00060
F21 0.00013 0.00080 -0.00033
F22 -0.00033 0.00002 -0.00039
F23 0.00216 0.00020 0.00219
F24 0.00097 -0.00019 -0.00044
F25 0.00038 0.00120 -0.00044
F26 -0.00044 -0.00047 -0.00091
F27 -0.00261 -0.00230 0.00796
F28 0.00104 -0.00042 0.00036
F29 0.00004 0.00042 0.00049
F30 -0.00726 0.00228 -0.00958
F31 -0.00090 -0.00009 -0.00025
F32 0.00439 0.00186 -0.00314
F33 0.00047 0.00021 -0.00107
F34 0.00000 0.00062 0.00101
F35 -0.00095 -0.00090 0.00009
F36 0.00183 -0.00134 -0.00093
S1 -0.00264 0.00049 0.00222
S2 -0.00328 0.00179 -0.00368
S3 -0.00040 0.00273 -0.00186
S4 0.00198 0.00180 0.00186
S5 0.00136 -0.00286 -0.00071
S6 0.00219 -0.00304 0.00070
Ca1 0.00452 -0.00191 0.00047
Ca2 0.00172 0.00134 -0.00261
Ca3 -0.00055 -0.00125 -0.00033
Ca4 0.00080 0.00075 0.00083
Ca5 -0.00248 -0.00097 0.00068
Ca6 -0.00144 -0.00403 -0.00079
Sc1 -0.00191 -0.00032 0.00427
Sc2 -0.00256 -0.00243 -0.00174
Sc3 -0.02212 0.02134 -0.03180
Sc4 0.00074 0.00466 -0.00226
Cr1 0.00139 0.00065 -0.00041
Cr2 -0.02666 -0.00476 0.01576
Cr3 -0.00045 0.00030 -0.00045
Cr4 0.01502 0.00320 -0.00252

F5 moved by 0.00099 0.01497 0.00000
F1 -0.00008 -0.00818 0.00390
F2 -0.00249 0.00303 0.00607
F3 -0.00034 -0.00184 -0.00016
F4 -0.00060 0.02258 -0.00966
F5 0.02295 -0.09717 0.07572
F6 -0.00058 0.00209 0.00238
F7 0.01168 0.00576 0.00411
F8 -0.02106 0.00724 0.00718
F9 -0.00018 0.00044 -0.00055
F10 -0.00063 0.00184 -0.00001
F11 -0.00027 -0.00171 0.00154
F12 0.00064 0.00105 0.00126
F13 -0.00117 -0.00180 0.00137
F14 0.00238 0.00119 0.00186
F15 -0.00057 0.00008 -0.00047
F16 -0.00887 0.00699 -0.00522
F17 -0.00126 -0.00002 0.00132
F18 0.00179 0.00412 -0.00061
F19 0.00158 0.00195 0.00026
F20 0.00083 -0.00106 0.00062
F21 -0.00053 0.00165 -0.00016
F22 -0.00037 -0.00033 -0.00033
F23 0.00255 0.00489 -0.00072
F24 0.00133 -0.00137 -0.00056
F25 0.00086 0.00148 -0.00091
F26 -0.00090 -0.00141 -0.00088
F27 0.00880 -0.00304 -0.00172
F28 0.00078 -0.00140 -0.00344
F29 -0.00051 0.00071 0.00009
F30 -0.00740 -0.00356 0.00048
F31 -0.00088 0.00004 -0.00008
F32 0.00036 -0.00006 -0.01352
F33 0.00037 -0.00002 -0.00129
F34 0.00048 -0.00015 0.00097
F35 -0.00010 0.00084 -0.00025
F36 0.00003 -0.00635 0.00638
S1 -0.00267 0.00066 0.00196
S2 -0.00331 0.00201 -0.00378
S3 -0.00021 0.00256 -0.00184
S4 0.00231 0.00190 0.00196
S5 0.00093 -0.00367 -0.00038
S6 0.00200 -0.00314 0.00110
Ca1 0.00357 -0.00327 0.00444
Ca2 -0.00008 0.00180 -0.00370
Ca3 0.00046 0.00093 -0.00057
Ca4 0.00089 0.00137 -0.00081
Ca5 -0.00275 -0.00427 0.00077
Ca6 -0.00090 -0.00466 -0.00294
Sc1 -0.00182 0.00107 0.00760
Sc2 0.00045 -0.00995 -0.00679
Sc3 -0.01078 0.03150 -0.03327
Sc4 0.00090 -0.00672 -0.00459
Cr1 0.00156 -0.00074 0.00016
Cr2 0.00301 0.03692 -0.02494
Cr3 -0.00077 0.00167 -0.00017
Cr4 -0.00127 0.01551 -0.00921

F5 moved by -0.00099 -0.01497 0.00000
F1 -0.00004 0.00841 -0.00205
F2 0.00251 -0.00332 -0.00597
F3 -0.00069 -0.00061 0.00285
F4 0.00143 -0.02243 0.00900
F5 -0.02213 0.09776 -0.07574
F6 -0.00007 -0.00063 0.00013
F7 -0.01110 -0.00644 -0.00388
F8 0.02060 -0.00783 -0.00649
F9 0.00011 -0.00088 -0.00007
F10 -0.00068 -0.00202 0.00189
F11 0.00025 0.00063 -0.00056
F12 -0.00076 -0.00198 -0.00036
F13 -0.00061 0.00330 -0.00023
F14 0.00003 -0.00131 0.00023
F15 0.00001 -0.00029 -0.00384
F16 0.01144 -0.00538 0.00375
F17 -0.00152 0.00013 0.00089
F18 0.00235 -0.00396 -0.00019
F19 0.00271 -0.00199 -0.00121
F20 0.00124 -0.00055 0.00126
F21 0.00168 -0.00087 -0.00081
F22 -0.00027 0.00053 0.00081
F23 -0.00359 -0.00710 0.00185
F24 0.00038 0.00174 0.00014
F25 -0.00032 0.00081 0.00037
F26 0.00004 0.00086 -0.00003
F27 -0.00658 0.00334 0.00077
F28 -0.00581 0.00243 0.00669
F29 0.00069 0.00005 0.00114
F30 0.00666 0.00398 0.00095
F31 -0.00077 -0.00002 -0.00080
F32 0.00039 0.00280 0.01280
F33 0.00068 0.00186 0.00050
F34 0.00015 0.00197 0.00148
F35 -0.00099 -0.00321 -0.00085
F36 -0.00016 0.00649 -0.00736
S1 -0.00263 0.00007 0.00264
S2 -0.00329 0.00147 -0.00353
S3 -0.00064 0.00315 -0.00179
S4 0.00150 0.00172 0.00170
S5 0.00201 -0.00170 -0.00129
S6 0.00252 -0.00283 -0.00009
Ca1 0.00340 0.00054 -0.00359
Ca2 -0.00189 -0.00155 -0.00006
Ca3 0.00112 -0.00617 -0.00118
Ca4 0.00049 -0.00121 0.00022
Ca5 -0.00269 0.00382 0.00108
Ca6 -0.00054 -0.00137 0.00540
Sc1 -0.00175 -0.00272 -0.00221
Sc2 -0.00257 0.01019 0.00542
Sc3 0.01045 -0.02918 0.02940
Sc4 0.00284 0.01029 0.00319
Cr1 0.00092 0.00274 -0.00100
Cr2 -0.00325 -0.03649 0.02422
Cr3 -0.00057 -0.00206 -0.00283
Cr4 -0.00250 -0.01501 0.00724

F5 moved by 0.00208 0.00369 0.01439
F1 0.01010 0.01074 0.01628
F2 -0.00290 0.00942 0.00196
F3 -0.00079 -0.00039 0.00406
F4 0.00090 -0.01050 -0.01113
F5 -0.02572 0.05486 -0.21528
F6 -0.00042 0.00092 0.00134
F7 0.00315 0.00690 -0.00428
F8 0.00101 0.00154 -0.01104
F9 0.00027 -0.00023 0.00030
F10 -0.00060 -0.00210 0.00231
F11 0.00029 0.00098 -0.00003
F12 -0.00081 -0.00014 -0.00105
F13 0.00032 -0.00071 -0.00624
F14 0.00079 0.00088 -0.00017
F15 0.00039 0.00170 -0.00405
F16 0.01978 -0.00980 0.00691
F17 -0.00214 0.00084 0.00370
F18 0.00212 -0.00003 -0.00132
F19 0.00247 -0.00040 -0.00256
F20 0.00182 -0.00050 0.00321
F21 0.00065 0.00087 -0.00200
F22 0.00019 0.00046 0.00319
F23 -0.00604 -0.00921 -0.00257
F24 -0.00010 0.00282 0.00195
F25 -0.00155 0.00051 0.00181
F26 0.00049 0.00120 0.00258
F27 -0.01050 0.00151 -0.00226
F28 -0.00786 0.00006 0.01012
F29 0.00177 -0.00019 0.00243
F30 0.01437 0.00050 0.00486
F31 -0.00109 0.00156 0.00089
F32 -0.00063 -0.00640 0.02753
F33 0.00104 0.00410 0.00427
F34 0.00010 0.00150 0.00445
F35 -0.00034 -0.00277 -0.00255
F36 -0.00113 0.01258 0.01322
S1 -0.00267 -0.00018 0.00266
S2 -0.00327 0.00146 -0.00354
S3 -0.00051 0.00326 -0.00130
S4 0.00158 0.00177 0.00143
S5 0.00178 -0.00095 -0.00109
S6 0.00256 -0.00268 -0.00041
Ca1 0.00290 0.00314 -0.00342
Ca2 -0.00324 -0.00475 -0.00131
Ca3 0.00225 -0.00794 -0.00928
Ca4 -0.00146 -0.00411 -0.00532
Ca5 -0.00272 0.00087 0.00274
Ca6 0.00130 -0.00731 0.00409
Sc1 -0.00164 -0.00423 -0.01248
Sc2 -0.00190 -0.00313 0.00958
Sc3 0.00983 -0.01626 0.04638
Sc4 0.00339 0.00187 0.00797
Cr1 0.00113 0.00114 -0.00382
Cr2 -0.00204 -0.02390 0.11067
Cr3 -0.00028 -0.00291 -0.00874
Cr4 -0.00624 -0.00825 0.01433

F5 moved by -0.00208 -0.00369 -0.01439
F1 -0.01058 -0.01070 -0.01490
F2 0.00291 -0.00979 -0.00175
F3 -0.00025 -0.00205 -0.00137
F4 -0.00009 0.01166 0.00963
F5 0.02816 -0.05264 0.20857
F6 -0.00023 0.00055 0.00121
F7 -0.00294 -0.00780 0.00435
F8 -0.00075 -0.00240 0.01158
F9 -0.00033 -0.00022 -0.00089
F10 -0.00071 0.00192 -0.00042
F11 -0.00031 -0.00205 0.00095
F12 0.00069 -0.00082 0.00192
F13 -0.00213 0.00223 0.00739
F14 0.00163 -0.00099 0.00228
F15 -0.00094 -0.00189 -0.00032
F16 -0.01744 0.01145 -0.00849
F17 -0.00065 -0.00072 -0.00152
F18 0.00202 0.00019 0.00052
F19 0.00183 0.00034 0.00161
F20 0.00026 -0.00110 -0.00133
F21 0.00049 -0.00007 0.00104
F22 -0.00083 -0.00025 -0.00272
F23 0.00501 0.00692 0.00386
F24 0.00179 -0.00242 -0.00235
F25 0.00206 0.00177 -0.00232
F26 -0.00132 -0.00173 -0.00347
F27 0.01258 -0.00119 0.00114
F28 0.00286 0.00102 -0.00693
F29 -0.00156 0.00093 -0.00117
F30 -0.01475 -0.00015 -0.00330
F31 -0.00056 -0.00155 -0.00175
F32 0.00136 0.00890 -0.02777
F33 0.00001 -0.00227 -0.00502
F34 0.00052 0.00032 -0.00199
F35 -0.00076 0.00039 0.00147
F36 0.00095 -0.01214 -0.01384
S1 -0.00264 0.00089 0.00193
S2 -0.00332 0.00201 -0.00377
S3 -0.00033 0.00245 -0.00233
S4 0.00223 0.00185 0.00222
S5 0.00116 -0.00440 -0.00056
S6 0.00196 -0.00328 0.00142
Ca1 0.00410 -0.00590 0.00422
Ca2 0.00132 0.00503 -0.00254
Ca3 -0.00071 0.00272 0.00752
Ca4 0.00280 0.00421 0.00475
Ca5 -0.00272 -0.00131 -0.00091
Ca6 -0.00271 0.00129 -0.00151
Sc1 -0.00193 0.00256 0.01770
Sc2 -0.00019 0.00322 -0.01108
Sc3 -0.01100 0.02084 -0.05168
Sc4 0.00035 0.00183 -0.00933
Cr1 0.00135 0.00088 0.00292
Cr2 0.00109 0.02038 -0.10260
Cr3 -0.00105 0.00248 0.00575
Cr4 0.00242 0.00856 -0.01604

F6 moved by 0.01500 -0.00001 0.00000
F1 -0.00004 -0.00054 0.00122
F2 -0.00373 -0.00089 0.00261
F3 -0.00045 -0.00135 0.00128
F4 0.00147 -0.00260 -0.00471
F5 0.00005 0.00007 -0.00021
F6 -0.09581 0.00585 0.06849
F7 -0.00008 -0.00025 0.00007
F8 0.00007 -0.00032 0.00027
F9 0.02266 -0.00208 -0.00317
F10 -0.00222 -0.00698 0.00057
F11 0.00005 -0.00060 0.00014
F12 -0.00045 -0.00038 0.00039
F13 -0.00085 0.00054 0.00050
F14 0.01360 -0.00677 -0.00767
F15 -0.00027 0.00012 -0.00270
F16 0.00192 0.00046 -0.00036
F17 -0.00135 0.00013 0.00068
F18 -0.00132 0.00308 -0.00445
F19 0.00271 0.00061 -0.00129
F20 0.00096 -0.00063 0.00084
F21 0.00209 0.00422 0.00581
F22 -0.00025 0.00013 0.00035
F23 -0.00080 -0.00060 0.00083
F24 0.00117 0.00105 -0.00020
F25 0.00947 0.00272 -0.01146
F26 -0.00031 0.00031 -0.00063
F27 0.00125 0.00000 -0.00072
F28 -0.00286 0.00046 0.00207
F29 -0.00488 0.00090 0.00622
F30 -0.00048 0.00013 0.00054
F31 0.00063 0.00836 -0.00482
F32 0.00069 0.00144 -0.00179
F33 0.00324 0.00033 0.00317
F34 0.00058 0.00130 0.00170
F35 -0.00102 -0.00380 0.00175
F36 -0.00009 -0.00028 -0.00091
S1 -0.00258 0.00026 0.00205
S2 -0.00334 0.00158 -0.00396
S3 -0.00078 0.00285 -0.00190
S4 0.00187 0.00207 0.00175
S5 0.00154 -0.00277 -0.00028
S6 0.00257 -0.00270 0.00115
Ca1 0.00415 0.00022 -0.00074
Ca2 -0.00547 -0.00125 -0.00480
Ca3 0.00288 -0.00271 -0.00285
Ca4 0.00081 -0.00019 0.00049
Ca5 -0.01052 -0.00024 -0.00227
Ca6 -0.00090 -0.00315 0.00199
Sc1 -0.00717 -0.00441 0.00107
Sc2 0.01351 0.00602 0.00484
Sc3 -0.00007 0.00147 -0.00188
Sc4 0.00445 -0.00153 -0.00037
Cr1 0.05690 -0.00111 -0.04808
Cr2 -0.00004 0.00180 0.00132
Cr3 -0.00102 -0.00084 -0.00145
Cr4 -0.00192 0.00048 -0.00048

F6 moved by -0.01500 0.00001 0.00000
F1 -0.00009 0.00079 0.00058
F2 0.00363 0.00053 -0.00237
F3 -0.00058 -0.00110 0.00142
F4 -0.00065 0.00348 0.00337
F5 0.00000 0.00059 -0.00014
F6 0.09329 -0.00392 -0.06216
F7 0.00033 -0.00059 0.00010
F8 -0.00010 -0.00033 0.00033
F9 -0.02189 0.00156 0.00228
F10 0.00087 0.00678 0.00135
F11 -0.00006 -0.00046 0.00082
F12 0.00032 -0.00055 0.00050
F13 -0.00093 0.00097 0.00063
F14 -0.01142 0.00689 0.01009
F15 -0.00029 -0.00031 -0.00163
F16 0.00072 0.00107 -0.00109
F17 -0.00144 -0.00002 0.00153
F18 0.00550 -0.00284 0.00352
F19 0.00159 -0.00065 0.00035
F20 0.00113 -0.00097 0.00105
F21 -0.00094 -0.00337 -0.00666
F22 -0.00040 0.00008 0.00013
F23 -0.00028 -0.00171 0.00038
F24 0.00053 -0.00065 -0.00020
F25 -0.00888 -0.00040 0.01075
F26 -0.00053 -0.00085 -0.00027
F27 0.00096 0.00028 -0.00023
F28 -0.00219 0.00059 0.00120
F29 0.00508 -0.00013 -0.00490
F30 -0.00021 0.00026 0.00095
F31 -0.00232 -0.00826 0.00390
F32 0.00007 0.00124 0.00109
F33 -0.00220 0.00156 -0.00399
F34 0.00004 0.00054 0.00075
F35 -0.00008 0.00139 -0.00284
F36 -0.00003 0.00043 -0.00012
S1 -0.00272 0.00047 0.00255
S2 -0.00325 0.00189 -0.00335
S3 -0.00006 0.00286 -0.00173
S4 0.00194 0.00155 0.00191
S5 0.00139 -0.00260 -0.00138
S6 0.00195 -0.00326 -0.00014
Ca1 0.00283 -0.00296 0.00156
Ca2 0.00356 0.00148 0.00102
Ca3 -0.00132 -0.00253 0.00106
Ca4 0.00056 0.00032 -0.00108
Ca5 0.00516 -0.00017 0.00402
Ca6 -0.00054 -0.00290 0.00049
Sc1 0.00356 0.00274 0.00433
Sc2 -0.01571 -0.00606 -0.00661
Sc3 0.00048 0.00050 -0.00046
Sc4 -0.00070 0.00505 -0.00097
Cr1 -0.05308 0.00271 0.04405
Cr2 -0.00024 -0.00138 -0.00271
Cr3 -0.00031 0.00042 -0.00156
Cr4 -0.00186 -0.00008 -0.00148

F6 moved by 0.00099 0.01497 0.00000
F1 -0.00029 0.00240 0.00088
F2 0.00382 0.01564 0.00187
F3 -0.00084 0.00005 0.00194
F4 -0.00137 0.00774 0.00850
F5 -0.00037 0.00171 -0.00028
F6 -0.00156 -0.07275 -0.03446
F7 -0.00036 0.00124 -0.00055
F8 0.00016 0.00054 0.00010
F9 -0.00295 -0.00430 -0.00200
F10 -0.00545 0.00464 0.00852
F11 0.00001 0.00006 0.00074
F12 -0.00045 -0.00054 -0.00051
F13 -0.00050 0.00225 0.00158
F14 -0.00726 -0.00262 0.00318
F15 -0.00010 0.00028 -0.00311
F16 0.00021 0.00238 -0.00127
F17 -0.00134 0.00032 0.00076
F18 0.00260 -0.00759 -0.00497
F19 0.00252 0.00016 -0.00154
F20 0.00110 -0.00045 0.00051
F21 0.00679 -0.00206 0.00332
F22 -0.00059 0.00052 -0.00020
F23 0.00048 0.00125 -0.00007
F24 0.00112 -0.00028 -0.00050
F25 -0.00336 -0.00390 0.00221
F26 -0.00081 -0.00114 -0.00064
F27 0.00057 0.00061 -0.00026
F28 -0.00216 0.00236 0.00152
F29 0.00267 -0.00273 0.00398
F30 0.00014 0.00065 0.00097
F31 0.00661 -0.00088 -0.01152
F32 0.00029 0.00106 0.00128
F33 -0.00114 -0.00006 -0.00347
F34 0.00066 0.00190 -0.00012
F35 -0.00353 0.00412 -0.00476
F36 -0.00008 0.00139 -0.00008
S1 -0.00266 0.00041 0.00287
S2 -0.00321 0.00161 -0.00312
S3 -0.00029 0.00327 -0.00206
S4 0.00182 0.00149 0.00179
S5 0.00154 -0.00227 -0.00151
S6 0.00212 -0.00336 -0.00066
Ca1 0.00404 -0.00739 -0.00001
Ca2 -0.00405 -0.00090 0.00053
Ca3 0.00181 -0.00604 0.00391
Ca4 0.00067 -0.00060 -0.00010
Ca5 -0.00167 0.00541 0.00463
Ca6 -0.00072 -0.00403 0.00204
Sc1 -0.00188 0.00421 0.00256
Sc2 -0.00097 0.03458 0.02338
Sc3 0.00048 -0.00499 -0.00033
Sc4 0.00084 -0.00041 0.00639
Cr1 0.00954 0.03286 -0.00604
Cr2 0.00006 -0.00365 -0.00387
Cr3 -0.00080 -0.00164 -0.00037
Cr4 -0.00172 -0.00254 -0.00156

F6 moved by -0.00099 -0.01497 0.00000
F1 0.00013 -0.00215 0.00090
F2 -0.00375 -0.01531 -0.00151
F3 -0.00019 -0.00250 0.00075
F4 0.00216 -0.00668 -0.00963
F5 0.00040 -0.00103 -0.00006
F6 0.00129 0.07314 0.03451
F7 0.00062 -0.00208 0.00072
F8 -0.00018 -0.00118 0.00051
F9 0.00271 0.00389 0.00138
F10 0.00430 -0.00486 -0.00687
F11 -0.00003 -0.00112 0.00025
F12 0.00033 -0.00038 0.00141
F13 -0.00126 -0.00074 -0.00044
F14 0.00960 0.00243 -0.00110
F15 -0.00046 -0.00047 -0.00121
F16 0.00243 -0.00085 -0.00019
F17 -0.00144 -0.00020 0.00145
F18 0.00155 0.00778 0.00412
F19 0.00176 -0.00019 0.00059
F20 0.00098 -0.00116 0.00138
F21 -0.00558 0.00278 -0.00428
F22 -0.00005 -0.00032 0.00068
F23 -0.00157 -0.00358 0.00127
F24 0.00059 0.00063 0.00010
F25 0.00378 0.00620 -0.00263
F26 -0.00005 0.00057 -0.00025
F27 0.00162 -0.00033 -0.00067
F28 -0.00289 -0.00130 0.00174
F29 -0.00240 0.00350 -0.00263
F30 -0.00083 -0.00026 0.00052
F31 -0.00808 0.00095 0.01040
F32 0.00046 0.00162 -0.00191
F33 0.00217 0.00187 0.00266
F34 -0.00003 -0.00008 0.00255
F35 0.00256 -0.00663 0.00373
F36 -0.00004 -0.00122 -0.00094
S1 -0.00264 0.00031 0.00174
S2 -0.00338 0.00186 -0.00419
S3 -0.00055 0.00244 -0.00158
S4 0.00200 0.00212 0.00187
S5 0.00140 -0.00310 -0.00017
S6 0.00241 -0.00261 0.00166
Ca1 0.00292 0.00467 0.00088
Ca2 0.00206 0.00124 -0.00423
Ca3 -0.00023 0.00082 -0.00559
Ca4 0.00071 0.00074 -0.00053
Ca5 -0.00374 -0.00590 -0.00273
Ca6 -0.00072 -0.00203 0.00043
Sc1 -0.00168 -0.00578 0.00272
Sc2 -0.00138 -0.03359 -0.02287
Sc3 -0.00005 0.00695 -0.00200
Sc4 0.00292 0.00398 -0.00781
Cr1 -0.00752 -0.03110 0.00572
Cr2 -0.00032 0.00401 0.00239
Cr3 -0.00054 0.00125 -0.00262
Cr4 -0.00207 0.00293 -0.00043

F6 moved by 0.00208 0.00369 0.01439
F1 -0.00031 0.00109 -0.00077
F2 0.00423 0.01350 -0.00884
F3 -0.00062 -0.00102 0.00146
F4 -0.00312 0.01464 0.01784
F5 -0.00045 0.00177 -0.00039
F6 0.04868 -0.05571 -0.17998
F7 0.00048 -0.00114 0.00018
F8 0.00009 -0.00008 0.00012
F9 -0.00679 -0.00142 -0.01413
F10 -0.00300 0.01507 0.00407
F11 -0.00020 -0.00015 0.00187
F12 0.00140 -0.00124 0.00141
F13 -0.00047 0.00216 0.00090
F14 -0.01530 0.00243 0.00137
F15 -0.00059 -0.00101 -0.00005
F16 0.00010 0.00174 -0.00206
F17 -0.00149 -0.00027 0.00264
F18 0.00180 -0.01535 0.02017
F19 0.00103 -0.00144 -0.00006
F20 0.00118 -0.00138 0.00127
F21 0.01405 0.00282 0.00560
F22 -0.00046 -0.00045 0.00011
F23 -0.00052 -0.00126 -0.00136
F24 0.00156 -0.00348 0.00061
F25 -0.01806 -0.00206 0.01188
F26 -0.00133 -0.00382 0.00146
F27 0.00061 0.00069 0.00033
F28 -0.00178 0.00107 0.00018
F29 0.00962 -0.00177 0.01932
F30 0.00015 0.00072 0.00164
F31 -0.00464 -0.01409 -0.00155
F32 0.00015 0.00120 0.00646
F33 0.00150 -0.00275 -0.00383
F34 0.00015 0.00038 -0.00082
F35 0.00037 -0.00340 -0.00436
F36 0.00004 0.00170 0.00109
S1 -0.00267 0.00098 0.00357
S2 -0.00324 0.00183 -0.00236
S3 0.00010 0.00341 -0.00244
S4 0.00176 0.00109 0.00217
S5 0.00124 -0.00234 -0.00287
S6 0.00230 -0.00423 -0.00203
Ca1 0.00364 -0.00667 0.00453
Ca2 -0.00235 -0.00105 0.00950
Ca3 0.00007 0.00174 0.00521
Ca4 0.00039 0.00153 -0.00378
Ca5 -0.00442 0.00626 0.00592
Ca6 -0.00064 -0.00270 -0.00097
Sc1 -0.00169 0.01003 -0.00478
Sc2 -0.00212 0.02540 0.04643
Sc3 0.00095 -0.00194 0.00217
Sc4 0.00068 0.01308 0.00064
Cr1 -0.01931 0.01202 0.06839
Cr2 0.00018 -0.00694 -0.00873
Cr3 -0.00057 0.00231 -0.00140
Cr4 -0.00220 -0.00153 -0.00298

F6 moved by -0.00208 -0.00369 -0.01439
F1 0.00016 -0.00084 0.00254
F2 -0.00424 -0.01363 0.00883
F3 -0.00041 -0.00143 0.00124
F4 0.00385 -0.01338 -0.01864
F5 0.00048 -0.00106 0.00000
F6 -0.05283 0.05378 0.18268
F7 -0.00024 0.00032 -0.00003
F8 -0.00011 -0.00055 0.00046
F9 0.00649 0.00099 0.01373
F10 0.00173 -0.01538 -0.00218
F11 0.00018 -0.00090 -0.00090
F12 -0.00151 0.00031 -0.00055
F13 -0.00130 -0.00065 0.00022
F14 0.01746 -0.00261 0.00056
F15 0.00003 0.00082 -0.00430
F16 0.00252 -0.00019 0.00061
F17 -0.00130 0.00038 -0.00042
F18 0.00230 0.01507 -0.02040
F19 0.00326 0.00141 -0.00095
F20 0.00091 -0.00023 0.00063
F21 -0.01255 -0.00199 -0.00646
F22 -0.00019 0.00065 0.00038
F23 -0.00055 -0.00101 0.00254
F24 0.00013 0.00388 -0.00099
F25 0.01879 0.00442 -0.01243
F26 0.00048 0.00329 -0.00234
F27 0.00157 -0.00039 -0.00128
F28 -0.00327 -0.00001 0.00308
F29 -0.00957 0.00255 -0.01861
F30 -0.00081 -0.00031 -0.00015
F31 0.00290 0.01412 0.00086
F32 0.00059 0.00148 -0.00710
F33 -0.00041 0.00456 0.00313
F34 0.00047 0.00145 0.00327
F35 -0.00149 0.00112 0.00316
F36 -0.00016 -0.00150 -0.00211
S1 -0.00263 -0.00026 0.00103
S2 -0.00335 0.00164 -0.00494
S3 -0.00095 0.00230 -0.00120
S4 0.00205 0.00252 0.00149
S5 0.00171 -0.00301 0.00119
S6 0.00224 -0.00173 0.00303
Ca1 0.00334 0.00387 -0.00374
Ca2 0.00039 0.00140 -0.01314
Ca3 0.00151 -0.00690 -0.00698
Ca4 0.00098 -0.00140 0.00316
Ca5 -0.00101 -0.00664 -0.00389
Ca6 -0.00080 -0.00336 0.00347
Sc1 -0.00190 -0.01175 0.00997
Sc2 -0.00063 -0.02119 -0.04251
Sc3 -0.00052 0.00383 -0.00446
Sc4 0.00305 -0.00946 -0.00178
Cr1 0.02613 -0.01075 -0.07548
Cr2 -0.00045 0.00717 0.00726
Cr3 -0.00076 -0.00272 -0.00163
Cr4 -0.00159 0.00187 0.00104

F7 moved by 0.01500 -0.00001 0.00000
F1 0.00109 0.00100 0.00071
F2 -0.00078 -0.00091 0.00039
F3 -0.00072 -0.00063 0.00177
F4 0.00080 -0.00089 -0.00185
F5 0.00982 0.01092 -0.00122
F6 -0.00052 0.00025 0.00179
F7 -0.13267 0.08640 -0.05890
F8 0.02446 -0.00128 -0.00249
F9 0.00006 -0.00070 0.00009
F10 -0.00081 -0.00068 0.00142
F11 0.00248 0.00228 0.01354
F12 -0.00225 0.00545 -0.00006
F13 -0.00028 -0.00654 -0.00675
F14 0.00163 -0.00101 0.00117
F15 0.00253 -0.00554 -0.01156
F16 0.00247 0.00153 -0.00168
F17 -0.00070 0.00046 0.00077
F18 0.00258 -0.01004 -0.00009
F19 0.00652 -0.00111 -0.00098
F20 0.00096 -0.00050 0.00140
F21 0.00007 -0.00084 -0.00044
F22 -0.00020 0.00028 0.00029
F23 0.01269 -0.00791 0.02234
F24 0.00099 0.00044 0.00009
F25 -0.00008 0.00083 0.00018
F26 -0.00060 -0.00007 -0.00014
F27 0.01323 -0.01113 0.00591
F28 -0.00211 0.00202 0.00226
F29 0.00046 0.00005 0.00099
F30 -0.00807 -0.00016 0.00160
F31 -0.00095 -0.00045 -0.00038
F32 0.00054 0.00115 0.00079
F33 0.00068 0.00083 -0.00025
F34 0.00020 0.00109 0.00078
F35 -0.00428 0.00024 0.00083
F36 0.00314 0.00356 -0.00287
S1 -0.00275 0.00031 0.00243
S2 -0.00333 0.00147 -0.00355
S3 -0.00048 0.00308 -0.00163
S4 0.00183 0.00174 0.00176
S5 0.00155 -0.00221 -0.00087
S6 0.00235 -0.00287 0.00008
Ca1 0.00655 -0.00301 -0.00124
Ca2 -0.00114 0.00262 0.00015
Ca3 0.00076 -0.00301 -0.00120
Ca4 0.00339 -0.00236 0.00165
Ca5 -0.00325 0.00126 0.00094
Ca6 -0.00839 -0.00764 0.00127
Sc1 -0.00189 -0.00030 0.00117
Sc2 -0.00081 0.00481 -0.00140
Sc3 -0.01185 -0.00482 0.00004
Sc4 0.01675 -0.00164 0.00191
Cr1 0.00148 0.00214 -0.00157
Cr2 -0.00483 -0.00418 0.00271
Cr3 -0.00106 -0.00126 -0.00163
Cr4 0.07289 -0.05253 0.02952

F7 moved by -0.01500 0.00001 0.00000
F1 -0.00124 -0.00076 0.00107
F2 0.00072 0.00066 -0.00015
F3 -0.00032 -0.00181 0.00093
F4 0.00001 0.00185 0.00062
F5 -0.00997 -0.01060 0.00081
F6 -0.00012 0.00120 0.00074
F7 0.12958 -0.08280 0.05708
F8 -0.02358 0.00050 0.00305
F9 -0.00013 0.00025 -0.00069
F10 -0.00049 0.00049 0.00047
F11 -0.00257 -0.00330 -0.01242
F12 0.00208 -0.00637 0.00094
F13 -0.00155 0.00803 0.00779
F14 0.00078 0.00089 0.00093
F15 -0.00302 0.00541 0.00727
F16 0.00014 0.00002 0.00022
F17 -0.00209 -0.00034 0.00144
F18 0.00154 0.01017 -0.00071
F19 -0.00220 0.00110 0.00001
F20 0.00112 -0.00110 0.00049
F21 0.00108 0.00161 -0.00053
F22 -0.00044 -0.00008 0.00020
F23 -0.01385 0.00588 -0.02169
F24 0.00071 -0.00006 -0.00048
F25 0.00060 0.00145 -0.00071
F26 -0.00025 -0.00047 -0.00075
F27 -0.01092 0.01123 -0.00673
F28 -0.00293 -0.00096 0.00101
F29 -0.00026 0.00070 0.00026
F30 0.00731 0.00059 -0.00014
F31 -0.00070 0.00046 -0.00050
F32 0.00022 0.00152 -0.00144
F33 0.00037 0.00101 -0.00052
F34 0.00042 0.00073 0.00167
F35 0.00316 -0.00269 -0.00188
F36 -0.00328 -0.00341 0.00193
S1 -0.00256 0.00041 0.00216
S2 -0.00327 0.00200 -0.00376
S3 -0.00036 0.00263 -0.00201
S4 0.00198 0.00187 0.00190
S5 0.00140 -0.00315 -0.00079
S6 0.00218 -0.00309 0.00092
Ca1 0.00041 0.00027 0.00200
Ca2 -0.00082 -0.00233 -0.00390
Ca3 0.00081 -0.00224 -0.00056
Ca4 -0.00203 0.00248 -0.00223
Ca5 -0.00216 -0.00167 0.00090
Ca6 0.00701 0.00152 0.00118
Sc1 -0.00169 -0.00135 0.00415
Sc2 -0.00130 -0.00456 -0.00003
Sc3 0.01226 0.00679 -0.00224
Sc4 -0.01301 0.00546 -0.00327
Cr1 0.00101 -0.00011 0.00071
Cr2 0.00448 0.00459 -0.00416
Cr3 -0.00027 0.00084 -0.00138
Cr4 -0.07381 0.04862 -0.02921

F7 moved by 0.00099 0.01497 0.00000
F1 -0.00123 -0.00050 0.00270
F2 0.00118 0.00301 -0.00027
F3 -0.00015 -0.00258 0.00079
F4 -0.00028 0.00626 0.00219
F5 0.01164 0.00636 0.00438
F6 -0.00016 0.00235 0.00007
F7 0.07502 -0.18258 0.04254
F8 -0.00582 -0.01078 0.00457
F9 -0.00036 0.00143 -0.00200
F10 -0.00062 0.00091 -0.00032
F11 0.00041 -0.01248 -0.00443
F12 0.01251 0.01046 0.00675
F13 -0.00715 0.01383 0.01026
F14 0.00084 0.00285 0.00069
F15 -0.00813 0.00275 0.01370
F16 0.00261 -0.00250 0.00064
F17 -0.00203 -0.00119 0.00259
F18 0.00119 0.02242 -0.00135
F19 -0.00604 0.00027 0.00015
F20 0.00105 -0.00142 0.00077
F21 0.00106 0.00409 -0.00083
F22 -0.00031 -0.00041 0.00052
F23 -0.01400 -0.00813 -0.01456
F24 0.00090 -0.00047 -0.00090
F25 0.00125 0.00204 -0.00133
F26 -0.00030 -0.00067 -0.00127
F27 -0.01737 0.00883 -0.00799
F28 -0.00310 -0.00183 0.00227
F29 -0.00100 0.00130 -0.00029
F30 0.00441 0.00743 -0.00497
F31 -0.00071 0.00151 -0.00048
F32 0.00043 0.00284 -0.00530
F33 0.00036 0.00141 -0.00064
F34 0.00033 0.00059 0.00261
F35 0.00553 0.00453 -0.01064
F36 0.00082 -0.00497 -0.00290
S1 -0.00256 0.00047 0.00209
S2 -0.00338 0.00207 -0.00389
S3 -0.00018 0.00218 -0.00177
S4 0.00201 0.00196 0.00220
S5 0.00094 -0.00376 -0.00100
S6 0.00234 -0.00297 0.00101
Ca1 0.00208 0.00458 0.00442
Ca2 -0.00088 -0.00583 -0.00567
Ca3 0.00107 -0.00277 -0.00159
Ca4 -0.00102 0.00652 -0.00177
Ca5 -0.00481 -0.00767 0.00325
Ca6 0.00111 0.00706 -0.00361
Sc1 -0.00191 -0.00244 0.00691
Sc2 -0.00100 -0.01424 0.00062
Sc3 0.00293 0.01510 -0.01080
Sc4 -0.01328 0.05958 -0.00946
Cr1 0.00124 -0.00218 0.00277
Cr2 0.00032 -0.00331 0.00414
Cr3 -0.00030 0.00231 -0.00236
Cr4 -0.03730 0.06632 -0.02327

F7 moved by -0.00099 -0.01497 0.00000
F1 0.00110 0.00079 -0.00090
F2 -0.00123 -0.00320 0.00048
F3 -0.00088 0.00012 0.00192
F4 0.00108 -0.00521 -0.00337
F5 -0.01189 -0.00579 -0.00482
F6 -0.00048 -0.00089 0.00241
F7 -0.07638 0.17888 -0.04376
F8 0.00555 0.01024 -0.00402
F9 0.00029 -0.00186 0.00136
F10 -0.00069 -0.00111 0.00220
F11 -0.00067 0.01150 0.00514
F12 -0.01229 -0.01113 -0.00569
F13 0.00556 -0.01251 -0.00922
F14 0.00156 -0.00294 0.00139
F15 0.00742 -0.00300 -0.01771
F16 0.00002 0.00401 -0.00205
F17 -0.00076 0.00128 -0.00038
F18 0.00295 -0.02174 0.00055
F19 0.01013 -0.00035 -0.00110
F20 0.00103 -0.00020 0.00111
F21 0.00010 -0.00327 -0.00015
F22 -0.00033 0.00061 -0.00004
F23 0.01290 0.00546 0.01575
F24 0.00079 0.00086 0.00048
F25 -0.00071 0.00026 0.00079
F26 -0.00054 0.00014 0.00036
F27 0.01974 -0.00852 0.00713
F28 -0.00196 0.00289 0.00103
F29 0.00118 -0.00054 0.00152
F30 -0.00506 -0.00716 0.00657
F31 -0.00094 -0.00147 -0.00040
F32 0.00032 -0.00014 0.00460
F33 0.00070 0.00043 -0.00015
F34 0.00029 0.00125 -0.00015
F35 -0.00646 -0.00686 0.00928
F36 -0.00089 0.00517 0.00182
S1 -0.00275 0.00024 0.00251
S2 -0.00321 0.00140 -0.00342
S3 -0.00066 0.00352 -0.00186
S4 0.00180 0.00166 0.00146
S5 0.00200 -0.00161 -0.00067
S6 0.00220 -0.00299 -0.00001
Ca1 0.00490 -0.00720 -0.00370
Ca2 -0.00109 0.00604 0.00193
Ca3 0.00051 -0.00252 -0.00017
Ca4 0.00236 -0.00630 0.00124
Ca5 -0.00065 0.00718 -0.00136
Ca6 -0.00249 -0.01291 0.00608
Sc1 -0.00166 0.00075 -0.00154
Sc2 -0.00109 0.01425 -0.00199
Sc3 -0.00258 -0.01319 0.00829
Sc4 0.01472 -0.04935 0.00725
Cr1 0.00124 0.00417 -0.00358
Cr2 -0.00063 0.00351 -0.00550
Cr3 -0.00103 -0.00272 -0.00064
Cr4 0.03779 -0.06996 0.02370

F7 moved by 0.00208 0.00369 0.01439
F1 0.00026 0.00169 0.00167
F2 0.00004 0.00062 -0.00003
F3 -0.00086 -0.00033 0.00286
F4 0.00056 -0.00010 -0.00175
F5 0.00578 0.00685 -0.00463
F6 -0.00033 0.00046 0.00130
F7 -0.05280 0.01071 -0.07449
F8 0.00174 -0.00035 -0.00504
F9 -0.00002 -0.00048 -0.00011
F10 -0.00072 -0.00129 0.00188
F11 0.01425 -0.00519 0.01775
F12 0.00242 0.00619 -0.00133
F13 -0.00621 0.00615 -0.00465
F14 0.00113 0.00009 0.00080
F15 -0.00632 0.00845 0.00184
F16 0.00066 0.00096 0.00002
F17 -0.00166 0.00022 0.00272
F18 0.00210 -0.00008 -0.00064
F19 0.00230 -0.00031 -0.00257
F20 0.00150 -0.00059 0.00238
F21 0.00058 0.00059 -0.00088
F22 -0.00022 0.00023 0.00130
F23 0.01688 -0.01288 0.01614
F24 0.00095 0.00024 0.00052
F25 -0.00015 0.00096 0.00027
F26 -0.00071 -0.00085 0.00068
F27 0.00524 -0.00437 -0.00285
F28 -0.00202 0.00180 0.00340
F29 0.00051 0.00016 0.00114
F30 -0.00131 -0.00219 0.00084
F31 -0.00082 -0.00003 -0.00009
F32 0.00035 0.00114 -0.00006
F33 0.00053 0.00124 0.00046
F34 0.00006 0.00111 0.00259
F35 -0.00127 -0.00648 -0.00102
F36 -0.00198 -0.00182 0.00012
S1 -0.00274 0.00027 0.00246
S2 -0.00328 0.00174 -0.00352
S3 -0.00028 0.00292 -0.00164
S4 0.00193 0.00182 0.00172
S5 0.00135 -0.00253 -0.00094
S6 0.00228 -0.00292 0.00016
Ca1 0.00480 0.00053 -0.00780
Ca2 -0.00105 -0.00102 -0.00239
Ca3 0.00074 -0.00374 -0.00298
Ca4 0.00224 -0.00033 -0.00585
Ca5 -0.00249 0.00043 0.00298
Ca6 -0.00266 -0.00479 0.00317
Sc1 -0.00164 -0.00008 0.00069
Sc2 -0.00118 -0.00054 0.00086
Sc3 -0.00530 -0.00390 -0.00103
Sc4 0.00079 0.01509 0.01382
Cr1 0.00126 0.00194 -0.00170
Cr2 -0.00035 0.00173 0.00427
Cr3 -0.00062 -0.00111 -0.00488
Cr4 0.02595 -0.01805 0.04203

F7 moved by -0.00208 -0.00369 -0.01439
F1 -0.00041 -0.00145 0.00012
F2 -0.00010 -0.00087 0.00028
F3 -0.00018 -0.00211 -0.00017
F4 0.00025 0.00108 0.00053
F5 -0.00580 -0.00624 0.00438
F6 -0.00032 0.00100 0.00123
F7 0.05312 -0.01109 0.07478
F8 -0.00187 -0.00027 0.00566
F9 -0.00005 0.00003 -0.00049
F10 -0.00059 0.00111 0.00001
F11 -0.01368 0.00397 -0.01602
F12 -0.00253 -0.00706 0.00218
F13 0.00452 -0.00475 0.00582
F14 0.00129 -0.00021 0.00130
F15 0.00560 -0.00845 -0.00610
F16 0.00200 0.00057 -0.00147
F17 -0.00112 -0.00010 -0.00052
F18 0.00204 0.00013 -0.00016
F19 0.00203 0.00027 0.00162
F20 0.00058 -0.00101 -0.00049
F21 0.00056 0.00019 -0.00009
F22 -0.00041 -0.00003 -0.00082
F23 -0.01848 0.01102 -0.01532
F24 0.00075 0.00014 -0.00093
F25 0.00067 0.00133 -0.00080
F26 -0.00014 0.00030 -0.00158
F27 -0.00307 0.00465 0.00189
F28 -0.00306 -0.00075 -0.00014
F29 -0.00031 0.00060 0.00011
F30 0.00064 0.00257 0.00063
F31 -0.00083 0.00004 -0.00079
F32 0.00040 0.00154 -0.00062
F33 0.00053 0.00059 -0.00124
F34 0.00057 0.00071 -0.00015
F35 0.00017 0.00414 -0.00004
F36 0.00183 0.00197 -0.00114
S1 -0.00257 0.00045 0.00213
S2 -0.00331 0.00173 -0.00379
S3 -0.00056 0.00278 -0.00199
S4 0.00188 0.00180 0.00194
S5 0.00159 -0.00284 -0.00072
S6 0.00224 -0.00305 0.00085
Ca1 0.00216 -0.00333 0.00873
Ca2 -0.00091 0.00132 -0.00137
Ca3 0.00084 -0.00149 0.00122
Ca4 -0.00084 0.00045 0.00524
Ca5 -0.00294 -0.00085 -0.00115
Ca6 0.00120 -0.00128 -0.00064
Sc1 -0.00194 -0.00156 0.00466
Sc2 -0.00091 0.00079 -0.00233
Sc3 0.00578 0.00589 -0.00137
Sc4 0.00304 -0.01196 -0.01533
Cr1 0.00123 0.00007 0.00084
Cr2 0.00008 -0.00136 -0.00570
Cr3 -0.00072 0.00070 0.00188
Cr4 -0.02977 0.01816 -0.04457

F8 moved by 0.01500 -0.00001 0.00000
F1 -0.00323 -0.00538 -0.00020
F2 0.00085 -0.00067 0.00043
F3 -0.00040 -0.00159 0.00062
F4 0.00060 0.00064 0.00048
F5 0.02024 -0.02222 0.00353
F6 -0.00023 0.00089 0.00131
F7 0.02372 -0.00766 0.00041
F8 -0.13461 -0.03292 0.04790
F9 -0.00015 0.00001 -0.00044
F10 -0.00060 0.00057 0.00060
F11 0.00220 -0.00482 -0.00934
F12 -0.00007 -0.00295 0.00038
F13 0.00158 0.01179 0.00921
F14 0.00109 0.00021 0.00121
F15 0.00126 -0.00054 -0.00167
F16 -0.00499 0.00213 -0.00105
F17 -0.00124 -0.00019 0.00157
F18 0.00268 0.00008 -0.00027
F19 0.00444 0.00783 -0.00033
F20 0.00083 -0.00107 -0.00006
F21 0.00075 0.00106 -0.00020
F22 -0.00047 -0.00009 -0.00046
F23 0.00578 0.00242 -0.00019
F24 0.00077 -0.00023 -0.00054
F25 0.00045 0.00129 -0.00062
F26 -0.00012 -0.00034 -0.00121
F27 -0.00647 0.00141 -0.00101
F28 0.00337 -0.00006 -0.00356
F29 -0.00009 0.00053 0.00031
F30 0.01470 0.01081 -0.00698
F31 -0.00066 -0.00009 -0.00052
F32 0.00085 0.00121 -0.00079
F33 0.00028 0.00044 -0.00091
F34 0.00050 0.00046 0.00121
F35 -0.00024 -0.00135 0.00046
F36 0.00435 -0.00304 0.00522
S1 -0.00251 0.00066 0.00215
S2 -0.00327 0.00190 -0.00375
S3 -0.00044 0.00272 -0.00201
S4 0.00196 0.00178 0.00195
S5 0.00142 -0.00291 -0.00081
S6 0.00213 -0.00311 0.00096
Ca1 0.00225 -0.00207 0.00045
Ca2 0.00020 -0.00106 -0.00455
Ca3 0.00027 -0.00068 0.00085
Ca4 -0.00214 0.00134 0.00143
Ca5 -0.00111 -0.00166 0.00074
Ca6 0.00621 0.00159 0.00104
Sc1 -0.00197 -0.00081 0.00429
Sc2 -0.00163 0.00002 -0.00181
Sc3 0.01381 0.00086 -0.00658
Sc4 -0.00783 0.00627 -0.00439
Cr1 0.00121 0.00051 0.00016
Cr2 -0.00512 0.00662 -0.00930
Cr3 -0.00012 0.00082 -0.00029
Cr4 0.05916 0.02866 -0.02504

F8 moved by -0.01500 0.00001 0.00000
F1 0.00306 0.00558 0.00199
F2 -0.00091 0.00042 -0.00020
F3 -0.00063 -0.00085 0.00208
F4 0.00020 0.00032 -0.00170
F5 -0.01974 0.02220 -0.00394
F6 -0.00041 0.00056 0.00121
F7 -0.02432 0.00691 -0.00017
F8 0.13862 0.03714 -0.04919
F9 0.00008 -0.00046 -0.00017
F10 -0.00070 -0.00077 0.00129
F11 -0.00215 0.00383 0.01038
F12 -0.00001 0.00201 0.00052
F13 -0.00326 -0.01035 -0.00818
F14 0.00132 -0.00034 0.00088
F15 -0.00185 0.00036 -0.00264
F16 0.00760 -0.00057 -0.00027
F17 -0.00155 0.00032 0.00059
F18 0.00145 0.00009 -0.00053
F19 -0.00021 -0.00780 -0.00063
F20 0.00125 -0.00053 0.00195
F21 0.00040 -0.00028 -0.00076
F22 -0.00017 0.00029 0.00094
F23 -0.00678 -0.00466 0.00129
F24 0.00093 0.00062 0.00013
F25 0.00007 0.00100 0.00009
F26 -0.00073 -0.00020 0.00031
F27 0.00876 -0.00102 -0.00001
F28 -0.00841 0.00112 0.00683
F29 0.00028 0.00022 0.00093
F30 -0.01553 -0.01063 0.00866
F31 -0.00098 0.00010 -0.00035
F32 -0.00011 0.00146 0.00014
F33 0.00077 0.00139 0.00013
F34 0.00013 0.00137 0.00123
F35 -0.00082 -0.00103 -0.00156
F36 -0.00447 0.00321 -0.00614
S1 -0.00280 0.00006 0.00244
S2 -0.00332 0.00157 -0.00356
S3 -0.00040 0.00299 -0.00162
S4 0.00185 0.00184 0.00171
S5 0.00153 -0.00246 -0.00085
S6 0.00240 -0.00285 0.00005
Ca1 0.00467 -0.00067 0.00038
Ca2 -0.00216 0.00134 0.00080
Ca3 0.00131 -0.00457 -0.00259
Ca4 0.00352 -0.00122 -0.00204
Ca5 -0.00433 0.00126 0.00110
Ca6 -0.00767 -0.00767 0.00143
Sc1 -0.00159 -0.00084 0.00104
Sc2 -0.00047 0.00022 0.00038
Sc3 -0.01284 0.00075 0.00322
Sc4 0.01153 -0.00282 0.00303
Cr1 0.00127 0.00151 -0.00101
Cr2 0.00501 -0.00625 0.00782
Cr3 -0.00122 -0.00125 -0.00270
Cr4 -0.06729 -0.03202 0.02581

F8 moved by 0.00099 0.01497 0.00000
F1 -0.00105 -0.00059 0.00245
F2 0.00057 0.00142 0.00047
F3 -0.00058 -0.00166 0.00138
F4 0.00025 0.00318 0.00028
F5 -0.01514 0.00750 0.00226
F6 -0.00031 0.00160 0.00129
F7 0.00091 -0.01135 0.00283
F8 -0.04267 -0.12297 -0.00212
F9 -0.00034 0.00068 -0.00112
F10 -0.00064 0.00053 0.00059
F11 -0.00348 -0.00871 -0.00120
F12 -0.00399 0.00434 0.00122
F13 0.00900 0.01307 0.00550
F14 0.00138 0.00170 0.00092
F15 0.00169 -0.00070 -0.00064
F16 0.00202 -0.00337 -0.00382
F17 -0.00059 -0.00108 0.00664
F18 0.00237 0.00346 -0.00102
F19 0.00971 0.01287 -0.00188
F20 0.00085 -0.00117 0.00129
F21 0.00034 0.00255 -0.00065
F22 0.00005 -0.00030 0.00091
F23 0.00119 -0.00354 -0.00195
F24 0.00101 -0.00066 -0.00026
F25 0.00060 0.00157 -0.00064
F26 -0.00041 -0.00075 -0.00059
F27 -0.00023 0.00742 -0.00670
F28 -0.00470 0.00002 0.00398
F29 -0.00030 0.00083 0.00034
F30 0.01186 0.00344 -0.00548
F31 -0.00078 0.00074 -0.00023
F32 0.00064 0.00207 -0.00338
F33 0.00043 0.00123 -0.00011
F34 0.00005 0.00045 0.00284
F35 -0.00134 -0.00082 -0.00188
F36 0.00076 -0.00550 -0.00109
S1 -0.00254 0.00101 0.00229
S2 -0.00338 0.00192 -0.00380
S3 -0.00013 0.00265 -0.00180
S4 0.00198 0.00182 0.00215
S5 0.00102 -0.00317 -0.00108
S6 0.00222 -0.00303 0.00082
Ca1 0.00402 0.00088 0.00163
Ca2 -0.00082 -0.00354 -0.00509
Ca3 0.00090 -0.00270 -0.00227
Ca4 -0.00041 0.00277 -0.00117
Ca5 -0.00145 -0.00674 0.00336
Ca6 0.00222 0.01555 0.00992
Sc1 -0.00199 -0.00111 0.00442
Sc2 -0.00125 -0.00600 -0.00096
Sc3 -0.00656 0.02285 0.00823
Sc4 -0.00128 0.00406 0.00036
Cr1 0.00142 -0.00062 0.00043
Cr2 0.00009 0.00067 0.00432
Cr3 0.00020 0.00166 -0.00433
Cr4 0.03680 0.06353 -0.01787

F8 moved by -0.00099 -0.01497 0.00000
F1 0.00093 0.00090 -0.00064
F2 -0.00064 -0.00165 -0.00024
F3 -0.00045 -0.00078 0.00134
F4 0.00055 -0.00218 -0.00150
F5 0.01553 -0.00684 -0.00270
F6 -0.00033 -0.00015 0.00123
F7 -0.00049 0.01051 -0.00273
F8 0.04542 0.12335 -0.00027
F9 0.00027 -0.00112 0.00050
F10 -0.00067 -0.00073 0.00130
F11 0.00355 0.00765 0.00209
F12 0.00378 -0.00516 -0.00031
F13 -0.01111 -0.01188 -0.00450
F14 0.00103 -0.00180 0.00116
F15 -0.00223 0.00049 -0.00368
F16 0.00065 0.00483 0.00250
F17 -0.00217 0.00117 -0.00434
F18 0.00178 -0.00328 0.00021
F19 -0.00516 -0.01251 0.00088
F20 0.00123 -0.00044 0.00060
F21 0.00080 -0.00175 -0.00033
F22 -0.00068 0.00050 -0.00041
F23 -0.00229 0.00117 0.00311
F24 0.00069 0.00105 -0.00014
F25 -0.00007 0.00072 0.00011
F26 -0.00045 0.00021 -0.00031
F27 0.00241 -0.00736 0.00596
F28 -0.00044 0.00103 -0.00064
F29 0.00049 -0.00007 0.00090
F30 -0.01270 -0.00305 0.00706
F31 -0.00087 -0.00072 -0.00065
F32 0.00011 0.00062 0.00270
F33 0.00063 0.00061 -0.00067
F34 0.00057 0.00138 -0.00037
F35 0.00025 -0.00157 0.00075
F36 -0.00093 0.00567 -0.00001
S1 -0.00277 -0.00029 0.00231
S2 -0.00321 0.00155 -0.00351
S3 -0.00070 0.00306 -0.00183
S4 0.00183 0.00180 0.00151
S5 0.00192 -0.00220 -0.00059
S6 0.00231 -0.00293 0.00018
Ca1 0.00293 -0.00358 -0.00082
Ca2 -0.00116 0.00380 0.00136
Ca3 0.00068 -0.00258 0.00050
Ca4 0.00178 -0.00261 0.00057
Ca5 -0.00397 0.00626 -0.00147
Ca6 -0.00344 -0.02074 -0.00629
Sc1 -0.00159 -0.00056 0.00091
Sc2 -0.00084 0.00617 -0.00046
Sc3 0.00721 -0.02066 -0.01083
Sc4 0.00500 -0.00037 -0.00165
Cr1 0.00106 0.00263 -0.00128
Cr2 -0.00033 -0.00039 -0.00566
Cr3 -0.00152 -0.00207 0.00127
Cr4 -0.04398 -0.06512 0.01778

F8 moved by 0.00208 0.00369 0.01439
F1 0.00183 0.00714 0.00330
F2 0.00000 0.00158 -0.00056
F3 -0.00073 -0.00011 0.00394
F4 0.00056 -0.00066 -0.00249
F5 -0.00704 0.00641 -0.01129
F6 -0.00034 0.00077 0.00117
F7 0.00069 0.00024 -0.00525
F8 0.01787 -0.03968 -0.11487
F9 0.00002 -0.00020 -0.00035
F10 -0.00057 -0.00153 0.00189
F11 -0.01115 -0.00344 0.01022
F12 -0.00338 0.00303 -0.00228
F13 0.00933 0.00942 -0.00683
F14 0.00106 0.00075 0.00046
F15 0.00194 0.00112 -0.00374
F16 0.00560 -0.00395 0.01717
F17 -0.00076 -0.00038 0.00822
F18 0.00205 0.00126 -0.00129
F19 0.00386 0.00273 -0.00500
F20 0.00150 -0.00061 0.00322
F21 0.00057 0.00118 -0.00118
F22 0.00022 0.00030 0.00261
F23 -0.00520 -0.00666 -0.00211
F24 0.00089 0.00031 0.00108
F25 -0.00022 0.00101 0.00045
F26 -0.00061 -0.00078 0.00137
F27 0.00111 -0.00481 0.00002
F28 -0.01133 0.00158 0.01097
F29 0.00055 0.00024 0.00130
F30 -0.00579 -0.00422 -0.00214
F31 -0.00088 0.00056 0.00009
F32 0.00038 0.00095 0.00048
F33 0.00066 0.00205 0.00136
F34 -0.00017 0.00141 0.00390
F35 0.00013 -0.00291 -0.00306
F36 0.00681 -0.00470 0.00503
S1 -0.00260 0.00122 0.00283
S2 -0.00338 0.00163 -0.00355
S3 -0.00010 0.00303 -0.00160
S4 0.00192 0.00180 0.00174
S5 0.00111 -0.00229 -0.00133
S6 0.00239 -0.00284 0.00000
Ca1 0.00130 0.00231 -0.00305
Ca2 -0.00213 -0.00315 -0.00245
Ca3 0.00143 -0.00589 -0.00512
Ca4 0.00095 -0.00101 -0.00530
Ca5 -0.00239 -0.00070 0.00378
Ca6 0.00117 0.01482 0.02730
Sc1 -0.00173 -0.00038 -0.00091
Sc2 -0.00122 -0.00225 0.00220
Sc3 -0.00234 0.00710 0.02368
Sc4 0.00239 0.00288 0.00906
Cr1 0.00121 0.00144 -0.00171
Cr2 -0.00164 0.00550 0.00714
Cr3 0.00003 -0.00129 -0.00901
Cr4 -0.00562 0.00866 0.04046

F8 moved by -0.00208 -0.00369 -0.01439
F1 -0.00203 -0.00701 -0.00152
F2 -0.00005 -0.00183 0.00083
F3 -0.00031 -0.00234 -0.00126
F4 0.00025 0.00169 0.00129
F5 0.00694 -0.00560 0.01113
F6 -0.00031 0.00069 0.00137
F7 -0.00021 -0.00119 0.00545
F8 -0.02008 0.03767 0.11601
F9 -0.00008 -0.00025 -0.00025
F10 -0.00074 0.00136 -0.00001
F11 0.01080 0.00224 -0.00901
F12 0.00323 -0.00398 0.00311
F13 -0.01126 -0.00806 0.00812
F14 0.00135 -0.00087 0.00164
F15 -0.00246 -0.00132 -0.00063
F16 -0.00308 0.00568 -0.01923
F17 -0.00200 0.00048 -0.00593
F18 0.00208 -0.00111 0.00049
F19 0.00041 -0.00283 0.00400
F20 0.00058 -0.00100 -0.00134
F21 0.00057 -0.00039 0.00021
F22 -0.00086 -0.00011 -0.00213
F23 0.00418 0.00442 0.00338
F24 0.00082 0.00005 -0.00150
F25 0.00075 0.00129 -0.00099
F26 -0.00024 0.00022 -0.00228
F27 0.00100 0.00511 -0.00103
F28 0.00645 -0.00055 -0.00790
F29 -0.00036 0.00052 -0.00005
F30 0.00529 0.00471 0.00350
F31 -0.00077 -0.00055 -0.00096
F32 0.00038 0.00174 -0.00122
F33 0.00039 -0.00023 -0.00215
F34 0.00080 0.00040 -0.00144
F35 -0.00121 0.00053 0.00198
F36 -0.00675 0.00474 -0.00593
S1 -0.00270 -0.00048 0.00177
S2 -0.00321 0.00185 -0.00376
S3 -0.00074 0.00267 -0.00204
S4 0.00190 0.00182 0.00192
S5 0.00183 -0.00308 -0.00034
S6 0.00214 -0.00313 0.00101
Ca1 0.00571 -0.00510 0.00386
Ca2 0.00019 0.00343 -0.00137
Ca3 0.00014 0.00070 0.00338
Ca4 0.00041 0.00118 0.00473
Ca5 -0.00305 0.00028 -0.00194
Ca6 -0.00217 -0.01874 -0.02262
Sc1 -0.00185 -0.00125 0.00629
Sc2 -0.00088 0.00244 -0.00369
Sc3 0.00453 -0.00590 -0.02852
Sc4 0.00132 0.00083 -0.01042
Cr1 0.00128 0.00056 0.00085
Cr2 0.00137 -0.00514 -0.00847
Cr3 -0.00136 0.00091 0.00600
Cr4 0.00184 -0.00822 -0.04242

F9 moved by 0.01500 -0.00001 0.00000
F1 0.00038 0.00070 0.00067
F2 0.00019 -0.00041 -0.00128
F3 -0.00065 -0.00111 0.00137
F4 0.00083 0.00071 -0.00032
F5 0.00012 0.00018 0.00016
F6 0.02159 -0.00353 -0.00767
F7 0.00022 -0.00074 0.00017
F8 -0.00013 -0.00062 0.00044
F9 -0.13986 0.00329 -0.07184
F10 0.00139 0.01087 0.00225
F11 -0.00013 -0.00064 0.00092
F12 -0.00117 -0.00177 0.00189
F13 -0.00102 0.00121 0.00100
F14 0.01151 0.00594 0.00884
F15 -0.00026 -0.00028 -0.00142
F16 0.00083 0.00031 -0.00094
F17 -0.00140 -0.00009 0.00166
F18 0.00247 0.00045 -0.00099
F19 0.00392 -0.00147 0.00118
F20 0.00103 -0.00112 0.00113
F21 -0.00158 0.00034 -0.00311
F22 -0.00025 0.00002 0.00011
F23 -0.00008 -0.00165 0.00022
F24 0.00078 -0.00093 -0.00026
F25 -0.00944 0.00047 -0.00073
F26 -0.00002 -0.00146 -0.00016
F27 0.00126 0.00008 -0.00021
F28 -0.00208 0.00037 0.00112
F29 0.01882 -0.00219 0.01177
F30 -0.00050 0.00009 0.00103
F31 0.00180 -0.01309 0.00341
F32 0.00049 0.00126 0.00089
F33 0.00583 0.00671 -0.00638
F34 -0.00031 0.00055 0.00049
F35 -0.00178 0.00016 -0.00327
F36 0.00003 -0.00005 -0.00019
S1 -0.00243 0.00076 0.00273
S2 -0.00334 0.00184 -0.00335
S3 0.00003 0.00297 -0.00187
S4 0.00206 0.00204 0.00217
S5 0.00104 -0.00309 -0.00124
S6 0.00207 -0.00359 -0.00045
Ca1 0.00388 -0.00348 0.00235
Ca2 0.00525 -0.00640 -0.00065
Ca3 -0.00213 -0.00044 0.00014
Ca4 0.00057 0.00070 -0.00132
Ca5 0.00315 0.00094 0.00000
Ca6 -0.00087 -0.00235 -0.00023
Sc1 -0.00591 0.00255 0.00882
Sc2 -0.00837 0.00268 0.00488
Sc3 -0.00037 0.00164 -0.00083
Sc4 0.00095 0.00219 -0.00025
Cr1 0.09391 -0.00269 0.05263
Cr2 -0.00022 0.00014 -0.00217
Cr3 -0.00015 0.00055 -0.00147
Cr4 -0.00176 0.00046 -0.00188

F9 moved by -0.01500 0.00001 0.00000
F1 -0.00053 -0.00045 0.00113
F2 -0.00023 0.00016 0.00153
F3 -0.00039 -0.00133 0.00132
F4 -0.00002 0.00028 -0.00089
F5 -0.00008 0.00049 -0.00052
F6 -0.02296 0.00510 0.01039
F7 0.00003 -0.00008 -0.00001
F8 0.00011 -0.00002 0.00016
F9 0.14717 -0.00431 0.07740
F10 -0.00266 -0.01121 -0.00035
F11 0.00012 -0.00043 0.00004
F12 0.00106 0.00085 -0.00102
F13 -0.00075 0.00029 0.00012
F14 -0.00904 -0.00594 -0.00655
F15 -0.00030 0.00009 -0.00293
F16 0.00180 0.00123 -0.00051
F17 -0.00138 0.00021 0.00054
F18 0.00169 -0.00030 0.00020
F19 0.00033 0.00146 -0.00216
F20 0.00106 -0.00048 0.00076
F21 0.00284 0.00039 0.00204
F22 -0.00039 0.00018 0.00037
F23 -0.00099 -0.00066 0.00099
F24 0.00091 0.00135 -0.00015
F25 0.01006 0.00181 0.00040
F26 -0.00083 0.00094 -0.00075
F27 0.00093 0.00020 -0.00074
F28 -0.00298 0.00069 0.00215
F29 -0.01893 0.00299 -0.01075
F30 -0.00018 0.00031 0.00046
F31 -0.00333 0.01326 -0.00428
F32 0.00026 0.00142 -0.00160
F33 -0.00475 -0.00472 0.00556
F34 0.00094 0.00128 0.00197
F35 0.00075 -0.00251 0.00215
F36 -0.00015 0.00021 -0.00085
S1 -0.00288 -0.00005 0.00185
S2 -0.00326 0.00164 -0.00396
S3 -0.00087 0.00273 -0.00176
S4 0.00175 0.00157 0.00149
S5 0.00191 -0.00227 -0.00042
S6 0.00246 -0.00237 0.00147
Ca1 0.00308 0.00073 -0.00155
Ca2 -0.00713 0.00686 -0.00311
Ca3 0.00370 -0.00484 -0.00191
Ca4 0.00081 -0.00057 0.00074
Ca5 -0.00855 -0.00136 0.00169
Ca6 -0.00056 -0.00371 0.00272
Sc1 0.00246 -0.00428 -0.00340
Sc2 0.00612 -0.00252 -0.00641
Sc3 0.00079 0.00031 -0.00151
Sc4 0.00277 0.00138 -0.00107
Cr1 -0.09833 0.00478 -0.05968
Cr2 -0.00005 0.00024 0.00077
Cr3 -0.00119 -0.00098 -0.00154
Cr4 -0.00203 -0.00007 -0.00006

F9 moved by 0.00099 0.01497 0.00000
F1 0.00125 0.00321 0.00166
F2 -0.00143 -0.00017 0.00131
F3 -0.00086 0.00049 0.00202
F4 0.00028 0.00081 0.00040
F5 -0.00005 0.00099 -0.00031
F6 -0.00059 -0.00356 0.00065
F7 -0.00034 0.00124 -0.00054
F8 0.00022 0.00054 0.00008
F9 -0.00599 -0.04923 0.01731
F10 0.00720 0.00060 0.00699
F11 0.00010 0.00003 0.00036
F12 0.00006 0.00014 -0.00111
F13 -0.00096 0.00293 0.00266
F14 0.00603 -0.00111 0.00636
F15 -0.00011 0.00038 -0.00360
F16 0.00032 0.00295 -0.00125
F17 -0.00128 0.00055 0.00010
F18 0.00233 -0.00287 -0.00002
F19 0.00103 0.00095 -0.00178
F20 0.00098 -0.00010 0.00028
F21 -0.00182 -0.00081 0.00737
F22 -0.00049 0.00095 -0.00029
F23 0.00030 0.00062 0.00054
F24 0.00076 0.00088 -0.00097
F25 -0.00098 -0.00294 -0.00105
F26 -0.00046 -0.00003 -0.00173
F27 0.00098 0.00033 -0.00044
F28 -0.00229 0.00225 0.00205
F29 0.00106 -0.00503 0.00104
F30 -0.00023 0.00037 0.00074
F31 -0.01643 0.00734 -0.01287
F32 0.00035 0.00092 -0.00127
F33 0.00700 0.00558 -0.00598
F34 0.00029 0.00290 -0.00040
F35 0.00512 0.00442 -0.00638
F36 -0.00013 0.00060 -0.00072
S1 -0.00294 0.00007 0.00233
S2 -0.00318 0.00161 -0.00331
S3 -0.00048 0.00314 -0.00190
S4 0.00187 0.00139 0.00139
S5 0.00169 -0.00211 -0.00099
S6 0.00212 -0.00302 -0.00012
Ca1 0.00236 -0.00665 -0.00074
Ca2 -0.00230 -0.00991 -0.00629
Ca3 0.00134 -0.00631 -0.00030
Ca4 0.00077 -0.00125 0.00116
Ca5 -0.00456 0.01319 -0.01364
Ca6 -0.00061 -0.00430 0.00286
Sc1 -0.00274 0.00319 0.00897
Sc2 0.00007 0.00400 -0.00371
Sc3 0.00035 -0.00458 -0.00126
Sc4 -0.00028 0.00121 0.00368
Cr1 0.00816 0.03919 0.00275
Cr2 -0.00011 -0.00048 -0.00083
Cr3 -0.00086 -0.00334 0.00025
Cr4 -0.00170 -0.00221 -0.00150

F9 moved by -0.00099 -0.01497 0.00000
F1 -0.00137 -0.00293 0.00013
F2 0.00135 -0.00010 -0.00106
F3 -0.00018 -0.00293 0.00068
F4 0.00053 0.00017 -0.00162
F5 0.00009 -0.00032 -0.00003
F6 0.00009 0.00496 0.00179
F7 0.00059 -0.00207 0.00071
F8 -0.00024 -0.00118 0.00053
F9 0.00544 0.04792 -0.01846
F10 -0.00873 -0.00081 -0.00527
F11 -0.00012 -0.00109 0.00063
F12 -0.00016 -0.00106 0.00200
F13 -0.00081 -0.00139 -0.00149
F14 -0.00355 0.00096 -0.00421
F15 -0.00045 -0.00057 -0.00072
F16 0.00232 -0.00142 -0.00020
F17 -0.00150 -0.00043 0.00210
F18 0.00181 0.00304 -0.00079
F19 0.00325 -0.00097 0.00082
F20 0.00109 -0.00150 0.00160
F21 0.00294 0.00154 -0.00828
F22 -0.00015 -0.00075 0.00077
F23 -0.00138 -0.00293 0.00066
F24 0.00094 -0.00052 0.00056
F25 0.00146 0.00519 0.00068
F26 -0.00040 -0.00054 0.00083
F27 0.00122 -0.00006 -0.00049
F28 -0.00276 -0.00119 0.00122
F29 -0.00072 0.00576 0.00029
F30 -0.00046 0.00002 0.00075
F31 0.01433 -0.00711 0.01162
F32 0.00040 0.00175 0.00062
F33 -0.00576 -0.00365 0.00505
F34 0.00032 -0.00105 0.00282
F35 -0.00633 -0.00693 0.00542
F36 0.00001 -0.00044 -0.00031
S1 -0.00236 0.00065 0.00227
S2 -0.00341 0.00186 -0.00399
S3 -0.00036 0.00257 -0.00173
S4 0.00194 0.00222 0.00228
S5 0.00125 -0.00326 -0.00068
S6 0.00240 -0.00295 0.00112
Ca1 0.00464 0.00391 0.00160
Ca2 0.00036 0.01055 0.00260
Ca3 0.00023 0.00106 -0.00144
Ca4 0.00061 0.00139 -0.00176
Ca5 -0.00082 -0.01347 0.01564
Ca6 -0.00083 -0.00176 -0.00039
Sc1 -0.00083 -0.00470 -0.00363
Sc2 -0.00218 -0.00371 0.00231
Sc3 0.00005 0.00653 -0.00110
Sc4 0.00406 0.00235 -0.00505
Cr1 -0.00496 -0.03704 -0.00308
Cr2 -0.00016 0.00087 -0.00062
Cr3 -0.00048 0.00292 -0.00322
Cr4 -0.00209 0.00259 -0.00050

F9 moved by 0.00208 0.00369 0.01439
F1 0.00071 0.00079 -0.00026
F2 -0.00036 0.00159 -0.00321
F3 -0.00052 -0.00125 0.00115
F4 0.00018 0.00230 0.00174
F5 0.00000 0.00025 0.00047
F6 -0.00017 -0.00233 -0.01316
F7 0.00040 -0.00169 0.00049
F8 -0.00010 -0.00092 0.00042
F9 -0.08806 0.01056 -0.15981
F10 0.00468 0.01266 0.00183
F11 -0.00026 -0.00072 0.00165
F12 -0.00154 -0.00297 0.00393
F13 -0.00086 0.00201 0.00140
F14 0.01321 0.00722 0.00802
F15 -0.00046 -0.00070 0.00017
F16 0.00071 0.00076 -0.00178
F17 -0.00138 -0.00030 0.00253
F18 0.00158 -0.00057 0.00008
F19 0.00649 -0.00414 0.00244
F20 0.00105 -0.00132 0.00122
F21 -0.00800 0.00871 0.01152
F22 -0.00030 -0.00039 0.00014
F23 -0.00070 -0.00242 -0.00089
F24 0.00146 -0.00325 0.00016
F25 -0.00135 -0.00233 0.02303
F26 -0.00118 -0.00313 0.00084
F27 0.00153 0.00000 0.00029
F28 -0.00194 0.00030 0.00046
F29 0.01753 -0.00286 0.00723
F30 -0.00076 0.00004 0.00152
F31 0.00139 -0.01270 -0.00295
F32 0.00012 0.00124 0.00409
F33 0.00043 -0.00207 -0.00554
F34 -0.00022 0.00072 -0.00067
F35 -0.00451 -0.00595 -0.00241
F36 0.00010 -0.00010 0.00043
S1 -0.00197 0.00151 0.00387
S2 -0.00327 0.00194 -0.00268
S3 0.00033 0.00320 -0.00229
S4 0.00207 0.00110 0.00256
S5 0.00044 -0.00311 -0.00252
S6 0.00211 -0.00406 -0.00133
Ca1 0.00341 -0.00416 0.00508
Ca2 -0.00002 -0.00961 0.00714
Ca3 -0.00054 0.00071 0.00230
Ca4 0.00058 0.00163 -0.00315
Ca5 0.00509 -0.00882 0.04567
Ca6 -0.00115 -0.00147 -0.00231
Sc1 0.00142 0.01016 -0.00236
Sc2 0.00007 -0.00149 0.00250
Sc3 -0.00003 0.00150 0.00070
Sc4 0.00254 0.00537 -0.00216
Cr1 0.05284 0.00628 0.07214
Cr2 -0.00004 -0.00054 -0.00520
Cr3 -0.00062 0.00214 -0.00117
Cr4 -0.00203 0.00065 -0.00339

F9 moved by -0.00208 -0.00369 -0.01439
F1 -0.00086 -0.00055 0.00204
F2 0.00031 -0.00183 0.00341
F3 -0.00052 -0.00120 0.00156
F4 0.00062 -0.00131 -0.00295
F5 0.00003 0.00043 -0.00085
F6 -0.00023 0.00373 0.01567
F7 -0.00015 0.00085 -0.00034
F8 0.00008 0.00027 0.00017
F9 0.09300 -0.01033 0.15957
F10 -0.00605 -0.01296 0.00007
F11 0.00024 -0.00035 -0.00068
F12 0.00136 0.00198 -0.00300
F13 -0.00090 -0.00052 -0.00029
F14 -0.01051 -0.00716 -0.00577
F15 -0.00010 0.00050 -0.00450
F16 0.00192 0.00079 0.00032
F17 -0.00140 0.00041 -0.00031
F18 0.00255 0.00074 -0.00090
F19 -0.00210 0.00403 -0.00338
F20 0.00103 -0.00029 0.00068
F21 0.00893 -0.00770 -0.01218
F22 -0.00034 0.00058 0.00036
F23 -0.00038 0.00011 0.00207
F24 0.00024 0.00363 -0.00055
F25 0.00180 0.00475 -0.02447
F26 0.00033 0.00259 -0.00172
F27 0.00067 0.00028 -0.00123
F28 -0.00312 0.00075 0.00280
F29 -0.01755 0.00368 -0.00596
F30 0.00007 0.00035 -0.00003
F31 -0.00288 0.01270 0.00225
F32 0.00063 0.00145 -0.00475
F33 0.00054 0.00382 0.00485
F34 0.00084 0.00110 0.00313
F35 0.00344 0.00360 0.00119
F36 -0.00022 0.00026 -0.00145
S1 -0.00333 -0.00078 0.00073
S2 -0.00332 0.00153 -0.00462
S3 -0.00117 0.00251 -0.00135
S4 0.00174 0.00252 0.00111
S5 0.00249 -0.00226 0.00085
S6 0.00242 -0.00189 0.00234
Ca1 0.00355 0.00139 -0.00425
Ca2 -0.00191 0.01014 -0.01071
Ca3 0.00212 -0.00591 -0.00406
Ca4 0.00080 -0.00149 0.00252
Ca5 -0.00992 0.00696 -0.04031
Ca6 -0.00030 -0.00455 0.00476
Sc1 -0.00499 -0.01186 0.00752
Sc2 -0.00216 0.00172 -0.00378
Sc3 0.00045 0.00047 -0.00300
Sc4 0.00120 -0.00176 0.00089
Cr1 -0.05609 -0.00405 -0.07684
Cr2 -0.00023 0.00091 0.00378
Cr3 -0.00072 -0.00253 -0.00186
Cr4 -0.00176 -0.00025 0.00144

F10 moved by 0.01500 -0.00001 0.00000
F1 0.00006 0.00033 0.00101
F2 -0.00026 -0.00030 0.00040
F3 -0.00078 -0.00232 0.00109
F4 0.00046 0.00038 -0.00067
F5 0.00005 0.00036 -0.00013
F6 -0.00184 -0.00404 0.00022
F7 -0.00003 -0.00037 0.00002
F8 0.00004 -0.00031 0.00038
F9 0.00199 0.00773 0.00300
F10 -0.02889 -0.01098 -0.00593
F11 -0.00003 -0.00048 0.00049
F12 -0.00008 -0.00044 0.00080
F13 -0.00091 0.00087 0.00074
F14 0.00181 0.00003 0.00135
F15 -0.00025 0.00002 -0.00189
F16 0.00149 -0.00030 -0.00012
F17 -0.00129 0.00016 0.00087
F18 0.00198 0.00013 -0.00034
F19 0.00244 -0.00014 -0.00048
F20 0.00086 -0.00072 0.00079
F21 0.00017 0.00053 0.00005
F22 -0.00014 0.00024 0.00013
F23 -0.00035 -0.00023 -0.00055
F24 0.00107 0.00024 -0.00031
F25 0.00326 0.00701 -0.00273
F26 -0.00025 -0.00049 -0.00049
F27 0.00110 0.00011 -0.00047
F28 -0.00277 0.00077 0.00151
F29 0.00311 -0.00955 0.00375
F30 -0.00035 0.00015 0.00076
F31 -0.00578 0.00382 -0.00046
F32 0.00057 0.00126 -0.00053
F33 0.00112 0.00091 -0.00067
F34 0.00035 0.00113 0.00120
F35 -0.00372 -0.00196 0.00316
F36 -0.00003 0.00010 -0.00054
S1 -0.00252 0.00022 0.00233
S2 -0.00150 0.00248 -0.00217
S3 -0.00064 0.00361 -0.00109
S4 0.00023 0.00280 0.00229
S5 0.00194 -0.00292 -0.00061
S6 0.00290 -0.00385 0.00016
Ca1 0.00805 -0.00125 0.00022
Ca2 -0.00124 -0.00099 -0.00254
Ca3 0.00123 -0.00311 -0.00085
Ca4 0.00065 -0.00036 -0.00017
Ca5 -0.00361 -0.00022 -0.00181
Ca6 -0.00080 -0.00319 0.00122
Sc1 -0.00660 -0.00069 0.00288
Sc2 -0.00101 0.00081 -0.00040
Sc3 -0.00113 0.00038 -0.00145
Sc4 0.00307 0.00192 -0.00046
Cr1 0.02989 0.01038 -0.00017
Cr2 -0.00019 0.00027 -0.00066
Cr3 -0.00090 -0.00010 -0.00107
Cr4 -0.00181 0.00013 -0.00111

F10 moved by -0.01500 0.00001 0.00000
F1 -0.00021 -0.00009 0.00078
F2 0.00021 0.00005 -0.00018
F3 -0.00026 -0.00013 0.00162
F4 0.00035 0.00061 -0.00056
F5 -0.00001 0.00032 -0.00023
F6 0.00125 0.00553 0.00227
F7 0.00029 -0.00046 0.00014
F8 -0.00006 -0.00034 0.00022
F9 -0.00206 -0.00796 -0.00355
F10 0.02783 0.01111 0.00819
F11 0.00001 -0.00058 0.00048
F12 -0.00004 -0.00050 0.00008
F13 -0.00086 0.00062 0.00038
F14 0.00061 -0.00015 0.00074
F15 -0.00031 -0.00021 -0.00245
F16 0.00114 0.00182 -0.00132
F17 -0.00149 -0.00005 0.00134
F18 0.00216 0.00004 -0.00047
F19 0.00186 0.00010 -0.00048
F20 0.00123 -0.00090 0.00111
F21 0.00097 0.00026 -0.00102
F22 -0.00050 -0.00005 0.00036
F23 -0.00073 -0.00210 0.00176
F24 0.00062 0.00014 -0.00009
F25 -0.00275 -0.00460 0.00217
F26 -0.00060 -0.00005 -0.00041
F27 0.00109 0.00016 -0.00047
F28 -0.00227 0.00028 0.00176
F29 -0.00294 0.01054 -0.00259
F30 -0.00034 0.00024 0.00072
F31 0.00410 -0.00398 -0.00043
F32 0.00018 0.00143 -0.00015
F33 -0.00007 0.00093 -0.00010
F34 0.00027 0.00068 0.00126
F35 0.00259 -0.00041 -0.00433
F36 -0.00008 0.00006 -0.00049
S1 -0.00279 0.00050 0.00225
S2 -0.00511 0.00096 -0.00519
S3 -0.00018 0.00210 -0.00253
S4 0.00362 0.00082 0.00137
S5 0.00100 -0.00245 -0.00105
S6 0.00162 -0.00210 0.00093
Ca1 -0.00109 -0.00097 0.00033
Ca2 -0.00070 0.00127 -0.00119
Ca3 0.00031 -0.00211 -0.00092
Ca4 0.00073 0.00051 -0.00044
Ca5 -0.00181 -0.00023 0.00366
Ca6 -0.00064 -0.00286 0.00126
Sc1 0.00304 -0.00100 0.00245
Sc2 -0.00109 -0.00060 -0.00100
Sc3 0.00154 0.00162 -0.00089
Sc4 0.00067 0.00166 -0.00087
Cr1 -0.02762 -0.00960 -0.00070
Cr2 -0.00008 0.00011 -0.00076
Cr3 -0.00043 -0.00030 -0.00196
Cr4 -0.00198 0.00026 -0.00084

F10 moved by 0.00099 0.01497 0.00000
F1 0.00100 0.00518 0.00208
F2 -0.00078 0.00229 0.00236
F3 -0.00410 0.01032 0.00886
F4 0.00004 0.00174 0.00169
F5 -0.00046 0.00229 -0.00268
F6 -0.00735 0.00557 0.01678
F7 -0.00047 0.00065 -0.00135
F8 0.00066 0.00027 -0.00144
F9 0.01122 0.00019 0.01175
F10 -0.01443 -0.27767 0.02257
F11 0.00014 -0.00004 -0.00018
F12 -0.00064 -0.00108 0.00011
F13 -0.00085 0.00268 0.00105
F14 0.00101 0.00030 0.00326
F15 -0.00011 0.00030 -0.00284
F16 -0.00638 0.00412 -0.00448
F17 -0.00163 0.00113 0.00114
F18 0.00242 -0.00371 0.00180
F19 0.00306 -0.00164 -0.00049
F20 0.00197 0.00151 0.00066
F21 0.00112 0.00025 0.00224
F22 -0.00130 0.00236 0.00019
F23 0.00212 -0.00110 -0.00417
F24 -0.00023 0.00670 -0.00095
F25 0.01234 0.00444 -0.00991
F26 0.00009 0.00357 -0.00291
F27 0.00051 0.00064 -0.00100
F28 0.00272 0.00718 0.00145
F29 -0.01514 0.00606 -0.00853
F30 0.00026 0.00068 0.00013
F31 0.00105 0.03460 0.00187
F32 0.00048 0.00089 -0.00490
F33 0.00089 0.00373 0.00021
F34 0.00144 0.00684 0.00045
F35 -0.00193 -0.00747 -0.00791
F36 -0.00020 0.00100 -0.00111
S1 -0.00245 0.00021 0.00241
S2 -0.00169 0.00154 -0.00131
S3 0.00113 0.00233 -0.00150
S4 0.00073 0.00343 0.00143
S5 0.00154 -0.00240 -0.00025
S6 0.00116 -0.00039 -0.00083
Ca1 0.00387 0.04664 -0.02335
Ca2 -0.00412 -0.00757 -0.00733
Ca3 0.00478 -0.01523 -0.00180
Ca4 0.00076 -0.00366 0.00135
Ca5 -0.00275 0.00695 -0.00558
Ca6 -0.00065 -0.00382 0.00201
Sc1 -0.00248 -0.00862 0.01142
Sc2 -0.00025 -0.00304 -0.01237
Sc3 0.00001 -0.00813 0.00462
Sc4 0.00074 0.00648 0.00432
Cr1 0.01291 0.17853 0.00049
Cr2 -0.00010 -0.00169 0.00237
Cr3 0.00031 -0.01365 -0.00304
Cr4 -0.00181 -0.00271 0.00112

F10 moved by -0.00099 -0.01497 0.00000
F1 -0.00115 -0.00494 -0.00027
F2 0.00070 -0.00256 -0.00206
F3 0.00312 -0.01289 -0.00629
F4 0.00077 -0.00077 -0.00288
F5 0.00051 -0.00163 0.00236
F6 0.00657 -0.00421 -0.01405
F7 0.00072 -0.00145 0.00152
F8 -0.00069 -0.00090 0.00206
F9 -0.01109 -0.00079 -0.01217
F10 0.01166 0.26376 -0.02345
F11 -0.00015 -0.00101 0.00115
F12 0.00052 0.00017 0.00076
F13 -0.00092 -0.00117 0.00011
F14 0.00140 -0.00044 -0.00114
F15 -0.00045 -0.00047 -0.00150
F16 0.00913 -0.00255 0.00305
F17 -0.00114 -0.00100 0.00102
F18 0.00172 0.00385 -0.00258
F19 0.00124 0.00163 -0.00046
F20 0.00009 -0.00309 0.00120
F21 0.00004 0.00050 -0.00317
F22 0.00067 -0.00214 0.00027
F23 -0.00322 -0.00113 0.00541
F24 0.00195 -0.00632 0.00052
F25 -0.01164 -0.00223 0.00921
F26 -0.00095 -0.00412 0.00198
F27 0.00169 -0.00038 0.00007
F28 -0.00788 -0.00616 0.00183
F29 0.01509 -0.00536 0.00966
F30 -0.00095 -0.00030 0.00136
F31 -0.00262 -0.03376 -0.00271
F32 0.00027 0.00176 0.00420
F33 0.00017 -0.00191 -0.00100
F34 -0.00079 -0.00499 0.00198
F35 0.00085 0.00521 0.00656
F36 0.00008 -0.00083 0.00008
S1 -0.00285 0.00051 0.00221
S2 -0.00493 0.00192 -0.00599
S3 -0.00193 0.00342 -0.00208
S4 0.00311 0.00015 0.00219
S5 0.00138 -0.00294 -0.00143
S6 0.00329 -0.00564 0.00179
Ca1 0.00315 -0.05404 0.02676
Ca2 0.00210 0.00786 0.00347
Ca3 -0.00311 0.00991 0.00006
Ca4 0.00062 0.00374 -0.00191
Ca5 -0.00266 -0.00732 0.00742
Ca6 -0.00078 -0.00229 0.00048
Sc1 -0.00113 0.00705 -0.00602
Sc2 -0.00184 0.00332 0.01081
Sc3 0.00042 0.01006 -0.00706
Sc4 0.00295 -0.00298 -0.00562
Cr1 -0.00906 -0.15855 -0.00096
Cr2 -0.00017 0.00210 -0.00381
Cr3 -0.00168 0.01323 0.00015
Cr4 -0.00197 0.00310 -0.00312

F10 moved by 0.00208 0.00369 0.01439
F1 -0.00007 0.00026 0.00083
F2 -0.00005 0.00059 0.00068
F3 -0.00104 0.00214 0.00042
F4 0.00027 0.00073 0.00123
F5 0.00009 -0.00010 0.00077
F6 -0.00263 0.00886 0.00621
F7 0.00042 -0.00140 0.00090
F8 -0.00016 -0.00050 0.00095
F9 0.00425 0.00675 0.00224
F10 -0.01406 -0.04580 -0.05904
F11 -0.00002 -0.00026 0.00101
F12 0.00114 0.00039 0.00320
F13 -0.00087 0.00097 0.00123
F14 0.00122 0.00048 0.00223
F15 -0.00063 0.00022 0.00002
F16 0.00197 -0.00009 -0.00100
F17 -0.00133 0.00077 0.00107
F18 0.00183 0.00081 0.00158
F19 0.00179 0.00012 0.00095
F20 0.00099 0.00013 0.00040
F21 0.00087 0.00075 0.00180
F22 -0.00045 0.00096 -0.00042
F23 -0.00149 -0.00245 0.00102
F24 0.00083 0.00104 -0.00056
F25 0.00146 -0.00278 -0.00326
F26 -0.00055 -0.00009 -0.00110
F27 0.00131 -0.00030 -0.00010
F28 -0.00304 0.00028 0.00087
F29 -0.00071 -0.00494 -0.00157
F30 -0.00053 -0.00025 0.00112
F31 -0.00118 0.00849 -0.00502
F32 0.00041 0.00050 -0.00054
F33 0.00080 0.00111 -0.00164
F34 0.00080 0.00210 0.00002
F35 0.00038 -0.00474 0.01852
F36 -0.00003 0.00013 -0.00024
S1 -0.00221 -0.00007 0.00234
S2 -0.00195 0.00279 -0.00128
S3 0.00317 0.00443 0.00176
S4 0.00165 0.00205 0.00173
S5 0.00115 -0.00200 -0.00128
S6 0.00030 -0.00340 0.00925
Ca1 0.00407 -0.01268 0.01223
Ca2 -0.00174 -0.00204 -0.00303
Ca3 0.00198 -0.00494 0.00057
Ca4 0.00061 -0.00163 -0.00077
Ca5 -0.00502 -0.00188 -0.00507
Ca6 -0.00089 -0.00419 -0.00064
Sc1 -0.00232 0.00017 0.00599
Sc2 -0.00093 -0.00256 -0.00720
Sc3 0.00019 0.00229 -0.00154
Sc4 0.00512 0.00229 -0.00861
Cr1 0.00796 0.04768 0.02580
Cr2 -0.00013 0.00108 -0.00218
Cr3 -0.00072 -0.00348 -0.00012
Cr4 -0.00211 0.00115 -0.00272

F10 moved by -0.00208 -0.00369 -0.01439
F1 -0.00008 0.00000 0.00096
F2 0.00000 -0.00083 -0.00046
F3 0.00001 -0.00462 0.00232
F4 0.00053 0.00026 -0.00246
F5 -0.00006 0.00079 -0.00115
F6 0.00193 -0.00723 -0.00369
F7 -0.00016 0.00056 -0.00075
F8 0.00015 -0.00015 -0.00037
F9 -0.00425 -0.00703 -0.00288
F10 0.01284 0.04525 0.06187
F11 0.00000 -0.00080 -0.00003
F12 -0.00126 -0.00134 -0.00231
F13 -0.00090 0.00052 -0.00012
F14 0.00119 -0.00060 -0.00016
F15 0.00007 -0.00043 -0.00435
F16 0.00063 0.00164 -0.00047
F17 -0.00146 -0.00067 0.00116
F18 0.00230 -0.00065 -0.00241
F19 0.00250 -0.00017 -0.00193
F20 0.00110 -0.00175 0.00151
F21 0.00027 0.00004 -0.00282
F22 -0.00019 -0.00077 0.00092
F23 0.00041 0.00013 0.00014
F24 0.00087 -0.00068 0.00016
F25 -0.00098 0.00506 0.00279
F26 -0.00030 -0.00047 0.00022
F27 0.00088 0.00058 -0.00084
F28 -0.00199 0.00080 0.00240
F29 0.00096 0.00567 0.00290
F30 -0.00016 0.00064 0.00037
F31 -0.00048 -0.00860 0.00408
F32 0.00034 0.00220 -0.00011
F33 0.00026 0.00072 0.00085
F34 -0.00019 -0.00028 0.00245
F35 -0.00139 0.00221 -0.01903
F36 -0.00009 0.00003 -0.00078
S1 -0.00312 0.00082 0.00228
S2 -0.00469 0.00063 -0.00607
S3 -0.00410 0.00123 -0.00560
S4 0.00217 0.00155 0.00193
S5 0.00179 -0.00338 -0.00038
S6 0.00423 -0.00255 -0.00873
Ca1 0.00286 0.01000 -0.01173
Ca2 -0.00021 0.00233 -0.00068
Ca3 -0.00043 -0.00027 -0.00234
Ca4 0.00076 0.00180 0.00014
Ca5 -0.00044 0.00143 0.00699
Ca6 -0.00055 -0.00183 0.00312
Sc1 -0.00125 -0.00179 -0.00071
Sc2 -0.00115 0.00276 0.00585
Sc3 0.00023 -0.00035 -0.00075
Sc4 -0.00132 0.00133 0.00730
Cr1 -0.00551 -0.04537 -0.02724
Cr2 -0.00014 -0.00072 0.00076
Cr3 -0.00061 0.00310 -0.00292
Cr4 -0.00169 -0.00076 0.00078

F11 moved by 0.01500 -0.00001 0.00000
F1 -0.00018 -0.00030 0.00057
F2 -0.00005 -0.00006 -0.00011
F3 -0.00061 -0.00137 0.00141
F4 0.00082 0.00053 -0.00060
F5 0.00101 0.00002 0.00007
F6 -0.00027 0.00075 0.00105
F7 0.00270 -0.00007 0.01406
F8 0.00213 -0.00402 -0.01059
F9 -0.00016 -0.00010 -0.00058
F10 -0.00068 0.00005 0.00090
F11 -0.07618 -0.01858 0.00705
F12 -0.00308 0.00021 -0.00036
F13 -0.00563 0.00047 0.00034
F14 0.00126 0.00006 0.00093
F15 0.00654 -0.00332 0.00088
F16 0.00106 0.00081 -0.00135
F17 0.00324 0.00083 0.00577
F18 0.00215 0.00001 -0.00037
F19 0.00414 0.00154 -0.00302
F20 -0.00165 -0.00132 -0.00064
F21 0.00048 0.00055 -0.00054
F22 0.00113 -0.00038 -0.00140
F23 0.00041 -0.00141 0.00083
F24 0.00176 -0.00020 0.00080
F25 0.00051 0.00131 -0.00029
F26 0.00113 0.00218 -0.00316
F27 0.00256 -0.00440 -0.00360
F28 -0.00214 0.00032 0.00109
F29 -0.00004 0.00076 0.00040
F30 0.00263 0.00729 0.00581
F31 -0.00100 0.00019 -0.00062
F32 0.00097 0.00147 0.00013
F33 0.00084 0.00096 -0.00078
F34 0.00014 0.00084 0.00126
F35 -0.00097 -0.00144 -0.00051
F36 0.00935 -0.00111 0.00068
S1 -0.00262 0.00105 0.00271
S2 -0.00348 0.00148 -0.00359
S3 -0.00028 0.00301 -0.00181
S4 0.00181 0.00168 0.00189
S5 0.00125 -0.00251 -0.00116
S6 0.00241 -0.00308 0.00023
Ca1 0.00372 -0.00125 0.00039
Ca2 -0.00100 0.00016 -0.00150
Ca3 0.00107 -0.00250 0.00072
Ca4 0.00799 -0.00128 -0.00336
Ca5 -0.00224 -0.00112 0.00163
Ca6 0.01921 0.01053 -0.00627
Sc1 -0.00434 -0.00201 0.00285
Sc2 -0.00120 -0.00013 -0.00047
Sc3 -0.00197 0.00220 0.00150
Sc4 0.00042 0.00579 -0.00323
Cr1 0.00147 0.00061 0.00002
Cr2 -0.00717 0.00106 -0.00111
Cr3 -0.00023 -0.00009 -0.00428
Cr4 0.03103 0.00327 -0.00072

F11 moved by -0.01500 0.00001 0.00000
F1 0.00002 0.00054 0.00124
F2 0.00000 -0.00017 0.00036
F3 -0.00043 -0.00107 0.00130
F4 -0.00001 0.00046 -0.00063
F5 -0.00097 0.00066 -0.00044
F6 -0.00038 0.00072 0.00147
F7 -0.00235 -0.00084 -0.01410
F8 -0.00222 0.00330 0.01103
F9 0.00010 -0.00034 -0.00003
F10 -0.00063 -0.00024 0.00099
F11 0.07562 0.01546 -0.00640
F12 0.00293 -0.00119 0.00126
F13 0.00385 0.00120 0.00102
F14 0.00114 -0.00017 0.00116
F15 -0.00711 0.00321 -0.00529
F16 0.00158 0.00071 -0.00009
F17 -0.00603 -0.00068 -0.00349
F18 0.00199 0.00016 -0.00044
F19 0.00018 -0.00156 0.00199
F20 0.00376 -0.00030 0.00252
F21 0.00067 0.00025 -0.00044
F22 -0.00179 0.00058 0.00194
F23 -0.00149 -0.00092 0.00037
F24 -0.00006 0.00057 -0.00120
F25 0.00001 0.00098 -0.00024
F26 -0.00198 -0.00277 0.00230
F27 -0.00048 0.00464 0.00260
F28 -0.00292 0.00073 0.00219
F29 0.00024 -0.00001 0.00085
F30 -0.00322 -0.00702 -0.00443
F31 -0.00065 -0.00018 -0.00025
F32 -0.00022 0.00120 -0.00083
F33 0.00021 0.00088 0.00002
F34 0.00048 0.00098 0.00123
F35 -0.00011 -0.00094 -0.00059
F36 -0.00940 0.00114 -0.00176
S1 -0.00269 -0.00032 0.00190
S2 -0.00311 0.00200 -0.00372
S3 -0.00056 0.00270 -0.00183
S4 0.00200 0.00194 0.00177
S5 0.00169 -0.00286 -0.00050
S6 0.00212 -0.00289 0.00079
Ca1 0.00326 -0.00148 0.00042
Ca2 -0.00096 0.00007 -0.00232
Ca3 0.00050 -0.00275 -0.00252
Ca4 -0.00766 0.00185 0.00353
Ca5 -0.00318 0.00066 0.00022
Ca6 -0.01919 -0.01516 0.00821
Sc1 0.00078 0.00038 0.00247
Sc2 -0.00090 0.00030 -0.00097
Sc3 0.00241 -0.00021 -0.00388
Sc4 0.00324 -0.00214 0.00196
Cr1 0.00101 0.00139 -0.00089
Cr2 0.00691 -0.00056 -0.00023
Cr3 -0.00105 -0.00031 0.00121
Cr4 -0.03473 -0.00265 -0.00088

F11 moved by 0.00099 0.01497 0.00000
F1 -0.00118 0.00001 0.00254
F2 0.00063 0.00091 0.00067
F3 -0.00059 -0.00072 0.00247
F4 0.00032 0.00319 0.00039
F5 0.00050 -0.00087 0.00166
F6 -0.00039 0.00133 0.00149
F7 0.00311 -0.01255 -0.00090
F8 -0.00421 -0.00844 -0.00064
F9 -0.00015 0.00036 -0.00065
F10 -0.00060 0.00040 0.00109
F11 -0.02261 -0.09767 -0.04561
F12 -0.00168 0.00634 -0.00700
F13 -0.00172 0.00886 0.01850
F14 0.00126 0.00130 0.00094
F15 -0.00077 0.00107 -0.00504
F16 0.00191 -0.00038 0.00032
F17 0.00111 0.00021 0.00603
F18 0.00170 0.00239 -0.00141
F19 0.00304 0.00132 -0.00404
F20 0.00128 -0.00154 0.00620
F21 0.00047 0.00216 -0.00076
F22 0.00006 -0.00033 0.00204
F23 -0.00099 -0.00303 0.00026
F24 0.00119 -0.00203 -0.00048
F25 0.00038 0.00160 -0.00056
F26 -0.00003 -0.00228 -0.00086
F27 -0.00666 0.00718 0.00140
F28 -0.00301 0.00015 0.00288
F29 -0.00008 0.00076 0.00052
F30 0.01021 0.01042 0.00404
F31 -0.00068 0.00022 -0.00011
F32 0.00058 0.00219 -0.00340
F33 0.00031 0.00096 0.00002
F34 0.00017 0.00009 0.00412
F35 -0.00045 -0.00175 -0.00216
F36 0.00057 -0.00601 -0.00220
S1 -0.00270 0.00091 0.00230
S2 -0.00340 0.00214 -0.00379
S3 -0.00008 0.00251 -0.00188
S4 0.00223 0.00191 0.00217
S5 0.00102 -0.00331 -0.00103
S6 0.00201 -0.00323 0.00090
Ca1 0.00334 -0.00029 -0.00107
Ca2 -0.00080 -0.00342 -0.00586
Ca3 0.00120 -0.00151 -0.00350
Ca4 0.00189 0.01004 -0.00119
Ca5 -0.00290 -0.00330 0.00347
Ca6 0.01203 0.01705 -0.00054
Sc1 -0.00205 -0.00034 0.00474
Sc2 -0.00113 -0.00467 -0.00106
Sc3 0.00174 0.00502 -0.00519
Sc4 0.00368 0.00583 0.00787
Cr1 0.00129 -0.00015 -0.00026
Cr2 -0.00123 0.00093 0.00112
Cr3 -0.00181 0.00231 -0.00820
Cr4 0.00283 0.05573 0.02923

F11 moved by -0.00099 -0.01497 0.00000
F1 0.00104 0.00024 -0.00076
F2 -0.00069 -0.00115 -0.00044
F3 -0.00044 -0.00174 0.00023
F4 0.00049 -0.00220 -0.00161
F5 -0.00047 0.00157 -0.00202
F6 -0.00026 0.00013 0.00102
F7 -0.00278 0.01174 0.00131
F8 0.00414 0.00784 0.00140
F9 0.00008 -0.00080 0.00003
F10 -0.00070 -0.00058 0.00080
F11 0.02153 0.09834 0.05080
F12 0.00154 -0.00713 0.00773
F13 -0.00004 -0.00735 -0.01758
F14 0.00115 -0.00142 0.00115
F15 0.00022 -0.00127 0.00072
F16 0.00073 0.00191 -0.00176
F17 -0.00384 -0.00012 -0.00377
F18 0.00243 -0.00222 0.00060
F19 0.00127 -0.00134 0.00304
F20 0.00079 -0.00011 -0.00432
F21 0.00067 -0.00138 -0.00022
F22 -0.00069 0.00052 -0.00157
F23 -0.00009 0.00071 0.00094
F24 0.00050 0.00242 0.00006
F25 0.00015 0.00070 0.00003
F26 -0.00081 0.00176 -0.00007
F27 0.00898 -0.00706 -0.00243
F28 -0.00205 0.00091 0.00039
F29 0.00026 0.00001 0.00072
F30 -0.01115 -0.01033 -0.00272
F31 -0.00097 -0.00020 -0.00077
F32 0.00017 0.00050 0.00274
F33 0.00074 0.00088 -0.00082
F34 0.00045 0.00174 -0.00168
F35 -0.00064 -0.00064 0.00104
F36 -0.00070 0.00620 0.00120
S1 -0.00261 -0.00019 0.00230
S2 -0.00319 0.00133 -0.00352
S3 -0.00076 0.00320 -0.00175
S4 0.00158 0.00170 0.00149
S5 0.00192 -0.00206 -0.00064
S6 0.00252 -0.00274 0.00010
Ca1 0.00364 -0.00244 0.00190
Ca2 -0.00117 0.00370 0.00213
Ca3 0.00038 -0.00374 0.00177
Ca4 -0.00060 -0.00983 0.00065
Ca5 -0.00254 0.00284 -0.00159
Ca6 -0.01223 -0.02226 0.00256
Sc1 -0.00153 -0.00136 0.00062
Sc2 -0.00096 0.00487 -0.00036
Sc3 -0.00132 -0.00307 0.00283
Sc4 0.00008 -0.00215 -0.00918
Cr1 0.00120 0.00215 -0.00058
Cr2 0.00098 -0.00065 -0.00258
Cr3 0.00049 -0.00268 0.00521
Cr4 -0.00671 -0.05773 -0.03480

F11 moved by 0.00208 0.00369 0.01439
F1 -0.00125 0.00128 0.00384
F2 0.00069 0.00075 0.00162
F3 -0.00082 0.00129 0.00367
F4 0.00039 0.00210 -0.00060
F5 0.00025 0.00100 -0.00043
F6 -0.00066 0.00113 0.00266
F7 0.01340 -0.00870 0.01772
F8 -0.01013 -0.00368 0.00988
F9 0.00035 -0.00023 0.00072
F10 -0.00064 -0.00059 0.00166
F11 -0.00789 -0.07031 -0.14392
F12 -0.00143 -0.00200 -0.00211
F13 -0.00205 0.01742 0.02047
F14 0.00113 0.00082 0.00124
F15 -0.00037 0.00057 -0.00810
F16 0.00208 -0.00021 0.00160
F17 0.00094 0.00258 0.00272
F18 0.00216 -0.00035 -0.00094
F19 0.00276 -0.00030 -0.00260
F20 0.00211 0.00175 0.01284
F21 0.00066 0.00160 -0.00060
F22 0.00007 0.00048 0.00336
F23 -0.00020 -0.00263 0.00221
F24 0.00262 -0.00210 0.00164
F25 -0.00051 0.00050 0.00035
F26 -0.00282 -0.00416 0.00247
F27 -0.00661 0.00474 -0.00463
F28 -0.00362 0.00117 0.00467
F29 0.00088 -0.00034 0.00144
F30 0.00845 0.00643 -0.00358
F31 -0.00050 -0.00056 0.00094
F32 0.00049 0.00129 -0.00467
F33 0.00007 0.00103 0.00200
F34 0.00024 0.00007 0.00607
F35 -0.00071 -0.00230 -0.00028
F36 0.00011 -0.00468 -0.00520
S1 -0.00264 0.00056 0.00194
S2 -0.00318 0.00201 -0.00394
S3 -0.00038 0.00246 -0.00185
S4 0.00224 0.00208 0.00189
S5 0.00139 -0.00314 -0.00047
S6 0.00187 -0.00294 0.00120
Ca1 0.00347 -0.00093 -0.00438
Ca2 -0.00073 -0.00417 -0.00858
Ca3 0.00153 -0.00223 -0.00796
Ca4 0.00509 0.00251 0.00589
Ca5 -0.00248 -0.00007 0.00137
Ca6 -0.00514 -0.00306 0.01673
Sc1 -0.00126 0.00463 0.00177
Sc2 -0.00131 -0.00274 -0.00184
Sc3 0.00338 0.00133 -0.00972
Sc4 -0.00079 0.01127 0.00382
Cr1 0.00115 0.00197 -0.00313
Cr2 -0.00080 0.00154 0.00597
Cr3 -0.00491 -0.00238 -0.01222
Cr4 0.00404 0.04643 0.08538

F11 moved by -0.00208 -0.00369 -0.01439
F1 0.00113 -0.00103 -0.00207
F2 -0.00077 -0.00102 -0.00137
F3 -0.00021 -0.00372 -0.00097
F4 0.00041 -0.00110 -0.00060
F5 -0.00021 -0.00033 0.00010
F6 0.00001 0.00032 -0.00014
F7 -0.01359 0.00805 -0.01814
F8 0.01032 0.00314 -0.00942
F9 -0.00041 -0.00023 -0.00133
F10 -0.00067 0.00040 0.00023
F11 0.00877 0.07588 0.15313
F12 0.00133 0.00099 0.00309
F13 0.00032 -0.01632 -0.01984
F14 0.00129 -0.00095 0.00086
F15 -0.00018 -0.00081 0.00379
F16 0.00056 0.00176 -0.00306
F17 -0.00366 -0.00242 -0.00057
F18 0.00198 0.00049 0.00016
F19 0.00152 0.00024 0.00169
F20 -0.00006 -0.00327 -0.01067
F21 0.00048 -0.00084 -0.00036
F22 -0.00070 -0.00028 -0.00289
F23 -0.00088 0.00035 -0.00101
F24 -0.00090 0.00246 -0.00204
F25 0.00104 0.00179 -0.00089
F26 0.00196 0.00361 -0.00339
F27 0.00888 -0.00443 0.00384
F28 -0.00143 -0.00010 -0.00141
F29 -0.00069 0.00109 -0.00020
F30 -0.00921 -0.00602 0.00523
F31 -0.00115 0.00056 -0.00183
F32 0.00025 0.00139 0.00399
F33 0.00099 0.00080 -0.00280
F34 0.00039 0.00176 -0.00364
F35 -0.00037 -0.00006 -0.00080
F36 -0.00026 0.00490 0.00418
S1 -0.00267 0.00016 0.00265
S2 -0.00341 0.00146 -0.00338
S3 -0.00046 0.00325 -0.00178
S4 0.00157 0.00154 0.00177
S5 0.00156 -0.00223 -0.00119
S6 0.00266 -0.00302 -0.00019
Ca1 0.00351 -0.00185 0.00523
Ca2 -0.00124 0.00453 0.00489
Ca3 0.00006 -0.00300 0.00621
Ca4 -0.00416 -0.00221 -0.00606
Ca5 -0.00296 -0.00033 0.00044
Ca6 0.00369 -0.00302 -0.01415
Sc1 -0.00231 -0.00626 0.00361
Sc2 -0.00078 0.00300 0.00037
Sc3 -0.00301 0.00058 0.00738
Sc4 0.00451 -0.00774 -0.00533
Cr1 0.00133 0.00006 0.00229
Cr2 0.00053 -0.00126 -0.00746
Cr3 0.00350 0.00195 0.00923
Cr4 -0.00803 -0.05268 -0.09544

F12 moved by 0.01500 -0.00001 0.00000
F1 0.00013 0.00080 0.00131
F2 -0.00052 -0.00084 0.00092
F3 -0.00087 -0.00109 0.00255
F4 0.00068 -0.00019 -0.00201
F5 0.00060 0.00100 -0.00121
F6 -0.00070 0.00036 0.00292
F7 -0.00197 0.01207 -0.00024
F8 -0.00006 -0.00422 -0.00214
F9 -0.00114 -0.00004 -0.00169
F10 -0.00067 -0.00067 0.00234
F11 -0.00303 -0.00189 -0.00017
F12 -0.13753 0.00106 -0.04052
F13 -0.00131 0.00106 0.00044
F14 0.00303 0.00039 0.00118
F15 0.02075 0.00642 -0.01535
F16 0.00117 0.00113 -0.00054
F17 0.00002 -0.00024 0.00491
F18 0.01427 -0.01846 0.00617
F19 0.03656 -0.00343 -0.00832
F20 0.00068 -0.00106 0.00115
F21 -0.00139 0.00065 -0.00056
F22 0.00005 -0.00016 0.00070
F23 0.00414 0.00478 0.00695
F24 0.00091 -0.00002 0.00003
F25 -0.00016 0.00136 0.00028
F26 -0.00027 0.00007 -0.00043
F27 0.00026 0.00064 -0.00102
F28 -0.00241 0.00155 0.00266
F29 0.00040 0.00053 0.00113
F30 -0.00008 0.00052 0.00025
F31 -0.00096 0.00001 -0.00015
F32 0.00060 0.00238 -0.00059
F33 0.00062 0.00113 0.00013
F34 0.00006 0.00077 0.00212
F35 -0.00817 -0.00110 0.01361
F36 0.00226 -0.00198 -0.00068
S1 0.00554 0.00399 0.00786
S2 -0.00359 0.00148 -0.00396
S3 -0.00025 0.00219 -0.00207
S4 0.00173 0.00087 0.00340
S5 -0.00003 -0.00025 -0.00322
S6 0.00230 -0.00296 0.00050
Ca1 0.00442 -0.00296 -0.00388
Ca2 -0.00083 -0.00023 -0.00235
Ca3 0.00071 -0.00280 -0.00197
Ca4 0.00044 -0.00164 0.00299
Ca5 0.00643 0.00062 0.00225
Ca6 0.02093 -0.01610 0.01236
Sc1 -0.00218 -0.00151 0.00154
Sc2 -0.00118 0.00718 -0.00315
Sc3 -0.00312 -0.00199 -0.00019
Sc4 0.03767 0.01037 0.01626
Cr1 0.00238 0.00153 -0.00242
Cr2 -0.00055 0.00031 0.00168
Cr3 -0.00004 0.00053 -0.00391
Cr4 0.00351 -0.00197 0.00210

F12 moved by -0.01500 0.00001 0.00000
F1 -0.00028 -0.00057 0.00047
F2 0.00047 0.00060 -0.00069
F3 -0.00017 -0.00135 0.00014
F4 0.00013 0.00117 0.00080
F5 -0.00057 -0.00033 0.00086
F6 0.00007 0.00109 -0.00041
F7 0.00236 -0.01305 0.00043
F8 0.00000 0.00358 0.00275
F9 0.00109 -0.00041 0.00110
F10 -0.00064 0.00049 -0.00046
F11 0.00299 0.00093 0.00112
F12 0.14045 0.00039 0.04332
F13 -0.00045 0.00044 0.00070
F14 -0.00064 -0.00052 0.00091
F15 -0.02178 -0.00680 0.01144
F16 0.00145 0.00041 -0.00092
F17 -0.00282 0.00036 -0.00263
F18 -0.01032 0.01910 -0.00713
F19 -0.03190 0.00343 0.00714
F20 0.00139 -0.00054 0.00073
F21 0.00257 0.00011 -0.00039
F22 -0.00068 0.00036 -0.00021
F23 -0.00531 -0.00729 -0.00597
F24 0.00079 0.00040 -0.00043
F25 0.00069 0.00093 -0.00081
F26 -0.00058 -0.00062 -0.00046
F27 0.00193 -0.00037 0.00008
F28 -0.00264 -0.00052 0.00058
F29 -0.00021 0.00023 0.00011
F30 -0.00060 -0.00014 0.00124
F31 -0.00068 -0.00001 -0.00073
F32 0.00015 0.00029 -0.00007
F33 0.00043 0.00070 -0.00091
F34 0.00056 0.00106 0.00033
F35 0.00744 -0.00120 -0.01455
F36 -0.00235 0.00207 -0.00034
S1 -0.01067 -0.00317 -0.00317
S2 -0.00299 0.00201 -0.00335
S3 -0.00060 0.00349 -0.00164
S4 0.00208 0.00274 0.00025
S5 0.00300 -0.00505 0.00159
S6 0.00221 -0.00303 0.00056
Ca1 0.00252 0.00019 0.00474
Ca2 -0.00112 0.00052 -0.00141
Ca3 0.00086 -0.00244 0.00022
Ca4 0.00084 0.00177 -0.00361
Ca5 -0.01157 -0.00072 -0.00086
Ca6 -0.02035 0.00862 -0.00871
Sc1 -0.00139 -0.00013 0.00379
Sc2 -0.00095 -0.00703 0.00173
Sc3 0.00362 0.00404 -0.00214
Sc4 -0.03944 -0.00822 -0.02037
Cr1 0.00010 0.00049 0.00157
Cr2 0.00028 0.00012 -0.00310
Cr3 -0.00128 -0.00095 0.00088
Cr4 -0.00732 0.00231 -0.00412

F12 moved by 0.00099 0.01497 0.00000
F1 0.00007 0.00159 0.00161
F2 0.00012 0.00157 -0.00073
F3 -0.00038 -0.00240 0.00175
F4 0.00017 0.00333 0.00035
F5 0.00011 0.00189 -0.00030
F6 -0.00027 0.00061 0.00058
F7 0.00577 0.01068 0.00337
F8 -0.00245 0.00430 0.00286
F9 -0.00143 0.00048 -0.00297
F10 -0.00062 -0.00076 0.00211
F11 0.00050 0.00600 -0.00288
F12 -0.00919 -0.06140 0.00045
F13 -0.00094 0.00343 0.00272
F14 0.00195 0.00198 0.00050
F15 0.00506 -0.00262 -0.00569
F16 0.00172 0.00035 0.00069
F17 -0.00152 -0.00073 -0.00266
F18 -0.00901 0.00196 -0.00517
F19 0.00827 -0.00630 0.00092
F20 0.00096 -0.00127 0.00007
F21 -0.00044 0.00296 -0.00148
F22 -0.00058 -0.00027 -0.00010
F23 0.00021 -0.00075 0.00263
F24 0.00058 0.00092 -0.00080
F25 0.00069 0.00194 -0.00048
F26 0.00001 0.00085 -0.00144
F27 -0.00044 0.00218 -0.00119
F28 -0.00302 0.00084 0.00293
F29 -0.00048 0.00118 0.00044
F30 0.00112 0.00214 -0.00001
F31 -0.00095 0.00097 -0.00065
F32 0.00055 0.00305 -0.00181
F33 0.00063 0.00151 -0.00070
F34 0.00040 0.00134 0.00098
F35 -0.00220 -0.00902 0.00416
F36 -0.00072 0.00278 -0.00110
S1 0.00357 0.00393 0.00656
S2 -0.00385 0.00055 -0.00385
S3 -0.00072 0.00571 0.00304
S4 0.00157 0.00153 0.00320
S5 -0.00008 -0.00280 -0.00270
S6 0.00368 -0.00136 -0.00199
Ca1 0.00341 -0.00018 -0.00300
Ca2 -0.00125 -0.00315 -0.00155
Ca3 0.00098 -0.00377 -0.00060
Ca4 -0.00039 0.00050 0.00503
Ca5 -0.00023 0.00841 -0.00127
Ca6 -0.01311 0.01402 -0.00475
Sc1 -0.00206 -0.00389 0.00411
Sc2 -0.00012 -0.00494 0.00125
Sc3 0.00092 -0.00145 -0.00619
Sc4 0.01308 0.02813 0.00346
Cr1 0.00204 0.00038 0.00034
Cr2 -0.00015 -0.00569 0.00047
Cr3 -0.00083 0.00051 0.00059
Cr4 -0.00055 -0.01180 -0.00110

F12 moved by -0.00099 -0.01497 0.00000
F1 -0.00021 -0.00133 0.00018
F2 -0.00019 -0.00182 0.00097
F3 -0.00065 -0.00006 0.00095
F4 0.00064 -0.00234 -0.00157
F5 -0.00008 -0.00122 -0.00007
F6 -0.00036 0.00083 0.00195
F7 -0.00575 -0.01179 -0.00333
F8 0.00249 -0.00501 -0.00230
F9 0.00136 -0.00092 0.00232
F10 -0.00068 0.00057 -0.00019
F11 -0.00051 -0.00718 0.00395
F12 0.00856 0.06018 0.00034
F13 -0.00082 -0.00193 -0.00159
F14 0.00047 -0.00210 0.00159
F15 -0.00555 0.00252 0.00130
F16 0.00090 0.00120 -0.00213
F17 -0.00127 0.00084 0.00486
F18 0.01296 -0.00184 0.00431
F19 -0.00405 0.00622 -0.00184
F20 0.00113 -0.00033 0.00182
F21 0.00157 -0.00216 0.00049
F22 -0.00007 0.00047 0.00059
F23 -0.00126 -0.00148 -0.00137
F24 0.00111 -0.00052 0.00040
F25 -0.00018 0.00035 -0.00006
F26 -0.00086 -0.00139 0.00054
F27 0.00264 -0.00190 0.00025
F28 -0.00203 0.00023 0.00034
F29 0.00068 -0.00042 0.00083
F30 -0.00181 -0.00175 0.00150
F31 -0.00071 -0.00096 -0.00022
F32 0.00020 -0.00036 0.00114
F33 0.00043 0.00033 -0.00008
F34 0.00023 0.00049 0.00146
F35 0.00117 0.00670 -0.00495
F36 0.00060 -0.00259 0.00007
S1 -0.00873 -0.00314 -0.00189
S2 -0.00275 0.00290 -0.00346
S3 -0.00014 0.00012 -0.00651
S4 0.00223 0.00208 0.00048
S5 0.00301 -0.00257 0.00104
S6 0.00088 -0.00455 0.00295
Ca1 0.00356 -0.00260 0.00378
Ca2 -0.00071 0.00342 -0.00220
Ca3 0.00060 -0.00149 -0.00116
Ca4 0.00177 -0.00039 -0.00560
Ca5 -0.00485 -0.00845 0.00257
Ca6 0.01230 -0.02024 0.00762
Sc1 -0.00151 0.00222 0.00122
Sc2 -0.00196 0.00519 -0.00268
Sc3 -0.00052 0.00334 0.00387
Sc4 -0.00963 -0.02437 -0.00497
Cr1 0.00043 0.00165 -0.00119
Cr2 -0.00011 0.00605 -0.00190
Cr3 -0.00051 -0.00093 -0.00358
Cr4 -0.00325 0.01222 -0.00086

F12 moved by 0.00208 0.00369 0.01439
F1 0.00010 0.00104 0.00154
F2 -0.00026 -0.00081 0.00073
F3 -0.00094 -0.00082 0.00354
F4 0.00064 -0.00013 -0.00267
F5 0.00005 0.00159 -0.00201
F6 -0.00042 -0.00026 0.00253
F7 0.00080 0.00988 -0.00234
F8 -0.00069 0.00110 -0.00223
F9 0.00090 -0.00162 0.00256
F10 -0.00030 -0.00066 0.00418
F11 -0.00103 -0.00611 -0.00114
F12 -0.05839 -0.01260 -0.09220
F13 -0.00103 0.00086 -0.00028
F14 0.00055 -0.00186 0.00067
F15 -0.00295 -0.00106 -0.01080
F16 0.00050 0.00225 0.00010
F17 -0.00072 -0.00080 0.00392
F18 0.00689 -0.00955 -0.00186
F19 0.00684 -0.00141 -0.00546
F20 0.00122 -0.00136 0.00213
F21 0.00079 -0.00142 -0.00153
F22 -0.00012 -0.00035 0.00134
F23 0.00220 0.00293 0.00367
F24 0.00100 -0.00039 0.00029
F25 -0.00060 0.00136 0.00120
F26 -0.00053 -0.00074 0.00031
F27 0.00036 0.00078 -0.00140
F28 -0.00254 0.00164 0.00314
F29 0.00108 0.00049 0.00196
F30 0.00011 0.00069 -0.00019
F31 -0.00074 -0.00063 0.00022
F32 0.00054 0.00250 -0.00051
F33 0.00044 0.00097 0.00084
F34 0.00003 0.00054 0.00287
F35 0.01000 0.00233 0.03760
F36 0.00107 -0.00242 -0.00123
S1 0.00293 0.00368 0.00774
S2 -0.00385 0.00112 -0.00331
S3 0.00061 0.00584 0.00164
S4 0.00196 0.00088 0.00241
S5 0.00062 -0.00031 -0.00334
S6 0.00270 -0.00254 -0.00217
Ca1 0.00311 -0.00558 -0.00713
Ca2 -0.00102 0.00115 -0.00283
Ca3 0.00070 -0.00234 -0.00310
Ca4 0.00206 0.00250 -0.00162
Ca5 -0.00229 0.00361 0.01249
Ca6 0.00686 -0.00722 0.01465
Sc1 -0.00184 -0.00094 -0.00015
Sc2 -0.00115 0.00508 0.00059
Sc3 -0.00044 -0.00399 -0.00142
Sc4 0.02400 0.01214 0.03799
Cr1 0.00058 0.00231 -0.00553
Cr2 -0.00033 0.00019 0.00289
Cr3 -0.00038 0.00080 -0.00543
Cr4 0.00051 -0.00240 0.00613

F12 moved by -0.00208 -0.00369 -0.01439
F1 -0.00025 -0.00079 0.00025
F2 0.00020 0.00056 -0.00048
F3 -0.00009 -0.00163 -0.00084
F4 0.00017 0.00111 0.00144
F5 -0.00002 -0.00090 0.00165
F6 -0.00024 0.00172 0.00002
F7 -0.00056 -0.01075 0.00254
F8 0.00066 -0.00172 0.00285
F9 -0.00094 0.00117 -0.00313
F10 -0.00101 0.00049 -0.00231
F11 0.00101 0.00504 0.00207
F12 0.06034 0.01188 0.09556
F13 -0.00074 0.00064 0.00141
F14 0.00186 0.00173 0.00143
F15 0.00248 0.00088 0.00641
F16 0.00216 -0.00073 -0.00153
F17 -0.00205 0.00090 -0.00173
F18 -0.00267 0.00966 0.00114
F19 -0.00280 0.00142 0.00455
F20 0.00086 -0.00025 -0.00023
F21 0.00036 0.00218 0.00057
F22 -0.00052 0.00055 -0.00085
F23 -0.00328 -0.00522 -0.00244
F24 0.00070 0.00077 -0.00069
F25 0.00113 0.00094 -0.00172
F26 -0.00032 0.00020 -0.00122
F27 0.00182 -0.00050 0.00046
F28 -0.00253 -0.00059 0.00014
F29 -0.00089 0.00028 -0.00071
F30 -0.00079 -0.00030 0.00166
F31 -0.00091 0.00065 -0.00109
F32 0.00021 0.00019 -0.00017
F33 0.00062 0.00087 -0.00161
F34 0.00059 0.00128 -0.00041
F35 -0.01152 -0.00478 -0.04028
F36 -0.00118 0.00257 0.00020
S1 -0.00811 -0.00288 -0.00307
S2 -0.00275 0.00235 -0.00400
S3 -0.00143 -0.00004 -0.00522
S4 0.00185 0.00272 0.00124
S5 0.00235 -0.00498 0.00166
S6 0.00183 -0.00342 0.00316
Ca1 0.00387 0.00289 0.00797
Ca2 -0.00094 -0.00087 -0.00095
Ca3 0.00088 -0.00290 0.00133
Ca4 -0.00067 -0.00235 0.00105
Ca5 -0.00285 -0.00360 -0.01112
Ca6 -0.00794 0.00090 -0.01205
Sc1 -0.00174 -0.00073 0.00549
Sc2 -0.00096 -0.00482 -0.00206
Sc3 0.00087 0.00594 -0.00096
Sc4 -0.02264 -0.00912 -0.04011
Cr1 0.00190 -0.00033 0.00466
Cr2 0.00006 0.00017 -0.00428
Cr3 -0.00096 -0.00120 0.00242
Cr4 -0.00430 0.00272 -0.00807

F13 moved by 0.01500 -0.00001 0.00000
F1 0.01270 -0.00154 -0.01293
F2 0.00536 0.00428 0.00318
F3 -0.00061 -0.00122 0.00130
F4 0.00145 0.00039 -0.00093
F5 0.00616 -0.00033 0.00042
F6 -0.00028 0.00110 0.00159
F7 0.00079 -0.00680 -0.00392
F8 0.00239 0.00971 0.00823
F9 -0.00017 -0.00029 -0.00025
F10 -0.00068 -0.00006 0.00095
F11 -0.00475 -0.00111 0.00001
F12 -0.00049 -0.00050 0.00037
F13 -0.04124 -0.00014 0.00114
F14 0.00204 -0.00105 0.00107
F15 0.00002 -0.00025 -0.00247
F16 0.00065 0.00213 -0.00176
F17 -0.00141 0.00003 0.00119
F18 0.00218 0.00027 -0.00053
F19 0.00257 0.00033 -0.00050
F20 0.00104 -0.00078 0.00083
F21 0.00010 0.00175 -0.00032
F22 -0.00038 0.00015 -0.00020
F23 0.00065 -0.00057 0.00095
F24 0.00082 0.00019 -0.00023
F25 0.00018 0.00111 -0.00022
F26 -0.00036 -0.00031 -0.00065
F27 0.00379 0.00212 0.00844
F28 -0.00048 0.00062 0.00145
F29 0.00019 0.00033 0.00063
F30 0.00142 -0.00187 -0.00555
F31 -0.00107 -0.00003 -0.00031
F32 0.00078 0.00134 -0.00055
F33 0.00042 0.00040 -0.00078
F34 -0.00040 0.00095 0.00205
F35 -0.00080 -0.00120 -0.00030
F36 0.00067 -0.00007 -0.00045
S1 -0.00266 0.00043 0.00229
S2 -0.00328 0.00175 -0.00367
S3 -0.00037 0.00275 -0.00179
S4 0.00192 0.00180 0.00183
S5 0.00142 -0.00266 -0.00082
S6 0.00222 -0.00298 0.00057
Ca1 0.00415 -0.00065 -0.00040
Ca2 0.00532 -0.00139 -0.00412
Ca3 -0.00130 -0.00191 -0.00081
Ca4 0.00051 0.00024 0.00023
Ca5 -0.00224 -0.00048 0.00082
Ca6 -0.00083 -0.00384 0.00014
Sc1 -0.00189 -0.00057 0.00311
Sc2 -0.00471 -0.00246 0.00003
Sc3 -0.01306 -0.00710 0.00202
Sc4 0.00107 0.00357 -0.00114
Cr1 0.00145 0.00091 -0.00072
Cr2 -0.00740 0.00029 -0.00022
Cr3 -0.00018 -0.00009 -0.00145
Cr4 0.02676 0.00328 0.00312

F13 moved by -0.01500 0.00001 0.00000
F1 -0.01256 0.00171 0.01428
F2 -0.00550 -0.00464 -0.00302
F3 -0.00043 -0.00123 0.00140
F4 -0.00064 0.00059 -0.00027
F5 -0.00620 0.00104 -0.00071
F6 -0.00037 0.00035 0.00093
F7 -0.00048 0.00603 0.00415
F8 -0.00244 -0.01011 -0.00745
F9 0.00010 -0.00015 -0.00036
F10 -0.00063 -0.00013 0.00094
F11 0.00473 -0.00004 0.00087
F12 0.00037 -0.00044 0.00052
F13 0.03949 0.00225 0.00117
F14 0.00036 0.00093 0.00102
F15 -0.00058 0.00006 -0.00186
F16 0.00196 -0.00058 0.00030
F17 -0.00138 0.00009 0.00101
F18 0.00195 -0.00012 -0.00027
F19 0.00173 -0.00037 -0.00045
F20 0.00104 -0.00082 0.00105
F21 0.00107 -0.00096 -0.00065
F22 -0.00026 0.00006 0.00067
F23 -0.00172 -0.00172 0.00026
F24 0.00088 0.00019 -0.00018
F25 0.00035 0.00118 -0.00031
F26 -0.00048 -0.00023 -0.00026
F27 -0.00164 -0.00182 -0.00920
F28 -0.00457 0.00044 0.00179
F29 0.00000 0.00043 0.00061
F30 -0.00204 0.00229 0.00715
F31 -0.00057 0.00004 -0.00057
F32 -0.00003 0.00134 -0.00012
F33 0.00062 0.00143 0.00000
F34 0.00103 0.00087 0.00041
F35 -0.00029 -0.00118 -0.00080
F36 -0.00079 0.00024 -0.00057
S1 -0.00265 0.00030 0.00230
S2 -0.00331 0.00173 -0.00364
S3 -0.00047 0.00296 -0.00185
S4 0.00189 0.00182 0.00183
S5 0.00152 -0.00271 -0.00084
S6 0.00230 -0.00298 0.00044
Ca1 0.00282 -0.00210 0.00123
Ca2 -0.00733 0.00179 0.00046
Ca3 0.00286 -0.00333 -0.00090
Ca4 0.00084 -0.00010 -0.00081
Ca5 -0.00320 0.00004 0.00102
Ca6 -0.00058 -0.00219 0.00232
Sc1 -0.00168 -0.00109 0.00224
Sc2 0.00261 0.00273 -0.00148
Sc3 0.01343 0.00888 -0.00426
Sc4 0.00267 0.00003 -0.00023
Cr1 0.00103 0.00110 -0.00013
Cr2 0.00713 0.00009 -0.00131
Cr3 -0.00115 -0.00032 -0.00153
Cr4 -0.03065 -0.00367 -0.00634

F13 moved by 0.00099 0.01497 0.00000
F1 -0.00430 -0.00818 0.00167
F2 0.00659 0.00287 0.00261
F3 -0.00047 -0.00173 0.00115
F4 0.00097 -0.00231 -0.00391
F5 0.00044 -0.00226 -0.00102
F6 -0.00054 0.00226 0.00238
F7 -0.00716 0.01290 0.00311
F8 0.01134 0.01224 0.00543
F9 0.00041 0.00189 0.00039
F10 -0.00053 0.00182 0.00067
F11 -0.00068 0.00755 0.01603
F12 0.00022 0.00219 -0.00017
F13 -0.00489 -0.10738 -0.10948
F14 -0.00087 0.00333 0.00017
F15 -0.00070 0.00130 -0.00152
F16 0.00266 0.00164 -0.00321
F17 -0.00140 0.00021 0.00346
F18 0.00210 0.00523 -0.00169
F19 0.00178 0.00245 -0.00144
F20 0.00149 -0.00089 0.00286
F21 0.00307 0.00722 -0.00150
F22 -0.00024 -0.00034 0.00129
F23 -0.00115 -0.00083 -0.00095
F24 0.00113 -0.00043 0.00096
F25 -0.00024 0.00127 0.00066
F26 -0.00091 -0.00121 0.00141
F27 0.00481 -0.00738 -0.00259
F28 -0.00226 -0.00140 0.00030
F29 0.00058 0.00057 0.00147
F30 -0.00559 -0.00683 -0.00059
F31 0.00055 0.00130 0.00168
F32 0.00030 0.00086 0.00167
F33 -0.00149 0.00186 0.00383
F34 0.00048 -0.00206 0.00543
F35 0.00020 0.00087 -0.00161
F36 0.00030 -0.00122 0.00021
S1 -0.00269 0.00028 0.00214
S2 -0.00324 0.00200 -0.00373
S3 -0.00039 0.00263 -0.00143
S4 0.00202 0.00173 0.00181
S5 0.00146 -0.00241 -0.00071
S6 0.00209 -0.00304 0.00061
Ca1 0.00435 -0.00264 0.00410
Ca2 -0.00041 0.01176 0.00029
Ca3 0.00024 -0.00007 -0.00450
Ca4 0.00294 -0.00075 -0.00487
Ca5 -0.00247 -0.00709 0.00277
Ca6 -0.00377 -0.00838 -0.00098
Sc1 -0.00160 -0.00081 -0.00258
Sc2 -0.00430 -0.00630 0.00340
Sc3 -0.00701 0.00916 0.00798
Sc4 0.00370 -0.00877 0.00141
Cr1 0.00067 -0.00237 -0.00291
Cr2 -0.00016 0.00591 0.00103
Cr3 -0.00043 0.00130 -0.00602
Cr4 0.00316 0.08044 0.07300

F13 moved by -0.00099 -0.01497 0.00000
F1 0.00404 0.00853 0.00026
F2 -0.00676 -0.00310 -0.00242
F3 -0.00057 -0.00071 0.00155
F4 -0.00017 0.00334 0.00273
F5 -0.00038 0.00293 0.00065
F6 -0.00011 -0.00081 0.00013
F7 0.00728 -0.01354 -0.00278
F8 -0.01109 -0.01256 -0.00457
F9 -0.00049 -0.00236 -0.00102
F10 -0.00078 -0.00203 0.00122
F11 0.00066 -0.00863 -0.01494
F12 -0.00034 -0.00313 0.00106
F13 0.00299 0.10759 0.10686
F14 0.00333 -0.00349 0.00194
F15 0.00014 -0.00150 -0.00280
F16 0.00000 -0.00010 0.00175
F17 -0.00139 -0.00010 -0.00125
F18 0.00204 -0.00510 0.00090
F19 0.00252 -0.00250 0.00048
F20 0.00059 -0.00072 -0.00097
F21 -0.00199 -0.00658 0.00054
F22 -0.00040 0.00054 -0.00080
F23 0.00006 -0.00150 0.00214
F24 0.00057 0.00082 -0.00138
F25 0.00078 0.00102 -0.00121
F26 0.00006 0.00068 -0.00232
F27 -0.00268 0.00764 0.00150
F28 -0.00280 0.00245 0.00299
F29 -0.00039 0.00019 -0.00024
F30 0.00492 0.00721 0.00196
F31 -0.00224 -0.00130 -0.00259
F32 0.00046 0.00183 -0.00239
F33 0.00259 -0.00003 -0.00467
F34 0.00014 0.00393 -0.00296
F35 -0.00129 -0.00327 0.00051
F36 -0.00041 0.00135 -0.00124
S1 -0.00261 0.00045 0.00246
S2 -0.00336 0.00147 -0.00358
S3 -0.00045 0.00308 -0.00221
S4 0.00179 0.00189 0.00185
S5 0.00148 -0.00296 -0.00095
S6 0.00244 -0.00292 0.00040
Ca1 0.00262 -0.00005 -0.00329
Ca2 -0.00144 -0.01251 -0.00507
Ca3 0.00135 -0.00523 0.00274
Ca4 -0.00157 0.00090 0.00428
Ca5 -0.00298 0.00671 -0.00094
Ca6 0.00233 0.00235 0.00345
Sc1 -0.00197 -0.00085 0.00800
Sc2 0.00226 0.00649 -0.00488
Sc3 0.00747 -0.00706 -0.01038
Sc4 0.00006 0.01240 -0.00276
Cr1 0.00183 0.00441 0.00210
Cr2 -0.00010 -0.00559 -0.00240
Cr3 -0.00090 -0.00172 0.00301
Cr4 -0.00694 -0.07827 -0.07047

F13 moved by 0.00208 0.00369 0.01439
F1 -0.01598 -0.00398 0.00858
F2 0.00799 0.00671 0.00008
F3 -0.00048 -0.00196 0.00265
F4 0.00114 -0.00416 -0.00552
F5 -0.00007 0.00044 -0.00724
F6 -0.00044 0.00213 0.00169
F7 -0.00859 0.01188 -0.00655
F8 0.01144 0.00817 -0.00743
F9 0.00048 0.00224 0.00017
F10 -0.00045 0.00081 0.00141
F11 -0.00107 0.01899 0.02020
F12 -0.00017 0.00228 -0.00109
F13 -0.00717 -0.13420 -0.22046
F14 -0.00088 0.00311 -0.00123
F15 -0.00062 0.00165 -0.00240
F16 -0.00012 -0.00200 -0.00137
F17 -0.00167 0.00020 0.00547
F18 0.00198 0.00463 -0.00202
F19 0.00200 0.00209 -0.00224
F20 0.00231 -0.00084 0.00478
F21 0.00189 0.00465 -0.00343
F22 -0.00045 -0.00033 0.00281
F23 -0.00206 -0.00266 -0.00258
F24 0.00088 0.00071 0.00210
F25 -0.00058 0.00130 0.00139
F26 -0.00102 -0.00094 0.00294
F27 0.01524 -0.00490 0.01013
F28 -0.00157 -0.00208 0.00162
F29 0.00088 0.00061 0.00206
F30 -0.01212 -0.00492 0.00765
F31 0.00076 0.00255 0.00219
F32 0.00026 0.00054 0.00448
F33 -0.00166 0.00326 0.00568
F34 0.00036 -0.00139 0.01203
F35 0.00037 -0.00028 -0.00273
F36 0.00032 0.00075 0.00048
S1 -0.00280 0.00027 0.00252
S2 -0.00332 0.00177 -0.00346
S3 -0.00018 0.00314 -0.00129
S4 0.00196 0.00171 0.00167
S5 0.00139 -0.00193 -0.00106
S6 0.00226 -0.00302 -0.00027
Ca1 0.00247 0.00319 0.00009
Ca2 -0.00029 0.00427 0.00569
Ca3 0.00016 -0.00244 -0.00799
Ca4 0.00439 -0.00236 -0.00805
Ca5 -0.00254 -0.00540 0.00407
Ca6 -0.00530 -0.01042 0.00073
Sc1 -0.00135 -0.00204 -0.00698
Sc2 -0.00350 -0.00627 0.00869
Sc3 0.00516 0.01437 0.01382
Sc4 0.00381 -0.00745 0.00494
Cr1 0.00045 -0.00284 -0.00373
Cr2 -0.00133 0.00490 0.00329
Cr3 0.00030 0.00116 -0.01245
Cr4 0.00730 0.09430 0.16546

F13 moved by -0.00208 -0.00369 -0.01439
F1 0.01603 0.00430 -0.00673
F2 -0.00817 -0.00702 0.00019
F3 -0.00055 -0.00045 0.00007
F4 -0.00033 0.00514 0.00427
F5 0.00012 0.00022 0.00681
F6 -0.00022 -0.00067 0.00086
F7 0.00876 -0.01273 0.00648
F8 -0.01135 -0.00887 0.00773
F9 -0.00055 -0.00272 -0.00076
F10 -0.00086 -0.00103 0.00048
F11 0.00104 -0.01961 -0.01883
F12 0.00004 -0.00320 0.00195
F13 0.00485 0.12733 0.20885
F14 0.00331 -0.00321 0.00336
F15 0.00006 -0.00183 -0.00196
F16 0.00276 0.00350 -0.00004
F17 -0.00110 -0.00008 -0.00327
F18 0.00216 -0.00445 0.00121
F19 0.00230 -0.00213 0.00127
F20 -0.00023 -0.00076 -0.00287
F21 -0.00074 -0.00382 0.00251
F22 -0.00018 0.00054 -0.00231
F23 0.00096 0.00032 0.00377
F24 0.00082 -0.00033 -0.00251
F25 0.00110 0.00098 -0.00192
F26 0.00016 0.00039 -0.00383
F27 -0.01275 0.00503 -0.01083
F28 -0.00351 0.00315 0.00169
F29 -0.00068 0.00014 -0.00081
F30 0.01124 0.00518 -0.00610
F31 -0.00244 -0.00256 -0.00307
F32 0.00049 0.00214 -0.00518
F33 0.00275 -0.00142 -0.00649
F34 0.00026 0.00325 -0.00972
F35 -0.00145 -0.00211 0.00162
F36 -0.00044 -0.00061 -0.00153
S1 -0.00251 0.00045 0.00207
S2 -0.00327 0.00170 -0.00386
S3 -0.00066 0.00256 -0.00234
S4 0.00185 0.00191 0.00198
S5 0.00155 -0.00344 -0.00060
S6 0.00226 -0.00294 0.00128
Ca1 0.00449 -0.00591 0.00068
Ca2 -0.00150 -0.00562 -0.01091
Ca3 0.00145 -0.00284 0.00618
Ca4 -0.00295 0.00247 0.00741
Ca5 -0.00290 0.00495 -0.00224
Ca6 0.00379 0.00430 0.00182
Sc1 -0.00222 0.00042 0.01234
Sc2 0.00138 0.00641 -0.01019
Sc3 -0.00451 -0.01222 -0.01633
Sc4 -0.00004 0.01104 -0.00623
Cr1 0.00206 0.00490 0.00287
Cr2 0.00105 -0.00450 -0.00449
Cr3 -0.00167 -0.00162 0.00945
Cr4 -0.01112 -0.08410 -0.15325

F14 moved by 0.01500 -0.00001 0.00000
F1 -0.00252 -0.00085 0.00059
F2 0.00808 0.00999 -0.00881
F3 -0.00049 -0.00146 0.00145
F4 0.00077 0.00960 0.01123
F5 -0.00045 0.00155 -0.00087
F6 0.01225 -0.00868 -0.01544
F7 0.00055 -0.00081 0.00004
F8 -0.00012 -0.00014 0.00012
F9 0.01024 0.00385 0.00945
F10 -0.00006 -0.00034 0.00093
F11 0.00005 -0.00048 0.00039
F12 0.00178 0.00015 -0.00066
F13 -0.00003 -0.00141 -0.00118
F14 -0.21381 -0.01180 -0.02563
F15 -0.00044 -0.00037 -0.00191
F16 0.00100 0.00101 -0.00087
F17 -0.00158 0.00009 0.00148
F18 0.00737 -0.01424 0.00525
F19 -0.00067 0.00102 -0.00159
F20 0.00134 -0.00078 0.00108
F21 0.06350 -0.00516 -0.00631
F22 -0.00066 0.00009 0.00030
F23 -0.00064 -0.00111 0.00039
F24 0.00084 0.00028 0.00010
F25 0.00119 0.00128 -0.00033
F26 -0.00062 -0.00037 -0.00014
F27 0.00000 0.00040 -0.00070
F28 -0.00253 0.00083 0.00141
F29 0.00019 0.00046 0.00047
F30 0.00068 0.00079 0.00068
F31 0.00120 0.00025 -0.00044
F32 0.00028 0.00134 0.00112
F33 -0.00195 0.00081 0.00203
F34 0.00113 -0.00116 0.00381
F35 0.00318 0.00031 -0.00054
F36 -0.00017 0.00138 0.00001
S1 -0.00309 0.00018 0.00110
S2 -0.00326 0.00174 -0.00358
S3 -0.00121 0.00294 -0.00161
S4 0.00165 0.00162 0.00137
S5 0.00246 -0.00174 -0.00089
S6 0.00241 -0.00298 0.00033
Ca1 0.00302 -0.00139 0.00031
Ca2 0.00168 0.00107 -0.00059
Ca3 0.00152 -0.00361 0.00191
Ca4 0.00052 -0.00007 -0.00084
Ca5 -0.00036 0.00026 0.00294
Ca6 -0.00032 -0.00362 0.00156
Sc1 -0.00121 -0.00150 -0.00001
Sc2 0.11484 0.01556 0.02377
Sc3 0.00188 0.00018 0.00000
Sc4 0.00051 0.00788 0.00021
Cr1 -0.00777 0.00178 0.00290
Cr2 0.00074 -0.00518 -0.00368
Cr3 -0.00032 0.00012 -0.00282
Cr4 -0.00241 0.00037 0.00071

F14 moved by -0.01500 0.00001 0.00000
F1 0.00236 0.00101 0.00123
F2 -0.00808 -0.00996 0.00879
F3 -0.00054 -0.00098 0.00124
F4 -0.00010 -0.00844 -0.01221
F5 0.00047 -0.00086 0.00050
F6 -0.01276 0.00988 0.01756
F7 -0.00029 -0.00003 0.00012
F8 0.00011 -0.00051 0.00048
F9 -0.01030 -0.00439 -0.01018
F10 -0.00125 0.00014 0.00095
F11 -0.00007 -0.00058 0.00059
F12 -0.00189 -0.00109 0.00155
F13 -0.00170 0.00291 0.00232
F14 0.20614 0.01074 0.02566
F15 -0.00013 0.00017 -0.00241
F16 0.00164 0.00052 -0.00058
F17 -0.00120 0.00003 0.00072
F18 -0.00327 0.01406 -0.00593
F19 0.00495 -0.00103 0.00061
F20 0.00074 -0.00082 0.00081
F21 -0.06285 0.00582 0.00566
F22 0.00002 0.00011 0.00019
F23 -0.00046 -0.00121 0.00080
F24 0.00087 0.00009 -0.00050
F25 -0.00064 0.00102 -0.00021
F26 -0.00025 -0.00018 -0.00075
F27 0.00218 -0.00013 -0.00025
F28 -0.00254 0.00023 0.00186
F29 -0.00003 0.00030 0.00076
F30 -0.00136 -0.00040 0.00081
F31 -0.00284 -0.00025 -0.00046
F32 0.00047 0.00134 -0.00177
F33 0.00302 0.00100 -0.00265
F34 -0.00050 0.00302 -0.00141
F35 -0.00426 -0.00269 -0.00058
F36 0.00004 -0.00121 -0.00103
S1 -0.00220 0.00054 0.00346
S2 -0.00334 0.00173 -0.00373
S3 0.00033 0.00279 -0.00203
S4 0.00216 0.00200 0.00228
S5 0.00050 -0.00361 -0.00075
S6 0.00213 -0.00298 0.00067
Ca1 0.00395 -0.00135 0.00053
Ca2 -0.00463 -0.00005 -0.00373
Ca3 0.00014 -0.00163 -0.00363
Ca4 0.00085 0.00020 0.00023
Ca5 -0.00580 -0.00154 -0.00097
Ca6 -0.00112 -0.00245 0.00092
Sc1 -0.00237 -0.00018 0.00526
Sc2 -0.10477 -0.01394 -0.02271
Sc3 -0.00143 0.00181 -0.00232
Sc4 0.00329 -0.00422 -0.00154
Cr1 0.01022 0.00024 -0.00367
Cr2 -0.00098 0.00550 0.00224
Cr3 -0.00103 -0.00053 -0.00016
Cr4 -0.00140 0.00002 -0.00267

F14 moved by 0.00099 0.01497 0.00000
F1 0.00158 0.00775 -0.00114
F2 0.00280 -0.00060 -0.00039
F3 -0.00073 -0.00008 0.00132
F4 0.00468 0.00196 0.00567
F5 0.00025 0.00164 0.00041
F6 -0.00633 -0.00190 0.00436
F7 -0.00079 0.00251 -0.00038
F8 0.00025 0.00142 0.00065
F9 0.00655 -0.00135 0.00729
F10 -0.00053 0.00027 0.00139
F11 0.00011 0.00082 0.00104
F12 0.00050 0.00157 -0.00205
F13 -0.00182 0.00408 0.00299
F14 -0.02281 -0.04751 0.00264
F15 -0.00018 0.00090 -0.00378
F16 0.00019 0.00290 -0.00124
F17 -0.00128 0.00063 -0.00010
F18 -0.00436 -0.00073 -0.00239
F19 0.00017 0.00359 -0.00310
F20 0.00088 -0.00041 0.00029
F21 0.00995 -0.00689 0.00001
F22 -0.00040 0.00060 -0.00061
F23 0.00059 0.00181 0.00130
F24 0.00080 0.00005 -0.00050
F25 -0.00080 0.00024 0.00081
F26 -0.00042 -0.00049 -0.00087
F27 0.00080 0.00082 0.00014
F28 -0.00176 0.00219 0.00124
F29 0.00158 -0.00073 0.00150
F30 -0.00002 0.00056 0.00115
F31 -0.00127 -0.00325 -0.00141
F32 0.00031 0.00077 0.00072
F33 0.00055 -0.00125 -0.00548
F34 0.00009 0.00281 -0.00192
F35 0.00287 0.00267 0.00070
F36 -0.00010 0.00168 -0.00008
S1 -0.00274 -0.00026 0.00083
S2 -0.00322 0.00156 -0.00338
S3 -0.00127 0.00375 -0.00213
S4 0.00186 0.00153 0.00117
S5 0.00252 -0.00132 -0.00058
S6 0.00239 -0.00316 0.00001
Ca1 0.00359 -0.00480 -0.00032
Ca2 -0.00498 0.01279 -0.00399
Ca3 -0.00033 -0.00309 0.00297
Ca4 0.00073 -0.00132 0.00064
Ca5 0.00126 0.01497 -0.00037
Ca6 -0.00076 -0.00600 0.00336
Sc1 -0.00151 0.00269 0.00338
Sc2 0.01281 0.02169 0.00059
Sc3 -0.00106 -0.00858 -0.00170
Sc4 0.00246 -0.00466 0.00140
Cr1 -0.00076 0.00440 -0.00509
Cr2 -0.00073 -0.00292 -0.00485
Cr3 -0.00087 -0.00179 0.00117
Cr4 -0.00110 -0.00457 -0.00331

F14 moved by -0.00099 -0.01497 0.00000
F1 -0.00171 -0.00741 0.00288
F2 -0.00284 0.00027 0.00069
F3 -0.00030 -0.00236 0.00137
F4 -0.00382 -0.00108 -0.00692
F5 -0.00020 -0.00098 -0.00074
F6 0.00564 0.00348 -0.00174
F7 0.00105 -0.00336 0.00055
F8 -0.00028 -0.00207 -0.00004
F9 -0.00668 0.00096 -0.00798
F10 -0.00078 -0.00043 0.00049
F11 -0.00013 -0.00189 -0.00006
F12 -0.00064 -0.00253 0.00299
F13 0.00004 -0.00258 -0.00185
F14 0.02745 0.04884 -0.00025
F15 -0.00038 -0.00109 -0.00053
F16 0.00244 -0.00137 -0.00022
F17 -0.00150 -0.00052 0.00231
F18 0.00859 0.00101 0.00161
F19 0.00417 -0.00367 0.00218
F20 0.00120 -0.00119 0.00160
F21 -0.00886 0.00780 -0.00103
F22 -0.00024 -0.00041 0.00109
F23 -0.00167 -0.00413 -0.00010
F24 0.00090 0.00033 0.00010
F25 0.00132 0.00206 -0.00133
F26 -0.00043 -0.00006 -0.00002
F27 0.00141 -0.00055 -0.00107
F28 -0.00329 -0.00114 0.00202
F29 -0.00139 0.00149 -0.00025
F30 -0.00068 -0.00018 0.00034
F31 -0.00039 0.00325 0.00054
F32 0.00044 0.00190 -0.00139
F33 0.00051 0.00305 0.00474
F34 0.00053 -0.00098 0.00436
F35 -0.00404 -0.00511 -0.00184
F36 -0.00002 -0.00154 -0.00095
S1 -0.00256 0.00100 0.00376
S2 -0.00337 0.00191 -0.00393
S3 0.00042 0.00196 -0.00150
S4 0.00195 0.00209 0.00249
S5 0.00041 -0.00405 -0.00107
S6 0.00213 -0.00281 0.00100
Ca1 0.00338 0.00206 0.00118
Ca2 0.00246 -0.01208 -0.00022
Ca3 0.00190 -0.00212 -0.00473
Ca4 0.00065 0.00146 -0.00126
Ca5 -0.00788 -0.01701 0.00248
Ca6 -0.00068 -0.00004 -0.00092
Sc1 -0.00207 -0.00435 0.00193
Sc2 -0.01535 -0.02195 -0.00212
Sc3 0.00146 0.01054 -0.00065
Sc4 0.00131 0.00822 -0.00278
Cr1 0.00330 -0.00241 0.00420
Cr2 0.00045 0.00336 0.00343
Cr3 -0.00047 0.00139 -0.00417
Cr4 -0.00268 0.00499 0.00133

F14 moved by 0.00208 0.00369 0.01439
F1 -0.00112 -0.00198 -0.00045
F2 0.00172 0.00312 -0.00533
F3 -0.00046 -0.00189 0.00169
F4 0.00678 0.00777 0.00781
F5 -0.00023 0.00161 -0.00152
F6 -0.00875 0.00155 0.00099
F7 0.00006 -0.00008 -0.00022
F8 0.00020 0.00001 -0.00022
F9 0.01010 0.00451 0.00733
F10 -0.00026 0.00205 0.00167
F11 -0.00009 -0.00028 0.00084
F12 0.00043 -0.00042 -0.00058
F13 -0.00099 0.00045 -0.00114
F14 -0.05534 -0.01036 -0.04622
F15 -0.00023 -0.00038 -0.00219
F16 0.00104 0.00101 -0.00100
F17 -0.00150 -0.00043 0.00214
F18 0.00527 -0.00671 -0.00015
F19 0.00118 0.00033 -0.00173
F20 0.00125 -0.00125 0.00152
F21 0.00905 -0.00238 -0.00343
F22 -0.00038 -0.00055 0.00073
F23 -0.00063 -0.00100 0.00000
F24 0.00132 -0.00083 0.00073
F25 -0.00027 0.00150 0.00150
F26 -0.00093 -0.00107 0.00098
F27 0.00042 0.00112 -0.00031
F28 -0.00242 0.00020 0.00131
F29 0.00090 0.00079 0.00227
F30 0.00038 0.00097 0.00087
F31 -0.00007 -0.00096 -0.00005
F32 0.00033 0.00174 0.00286
F33 0.00012 -0.00113 0.00887
F34 0.00053 -0.00071 0.00285
F35 0.00064 -0.00039 -0.00167
F36 -0.00005 0.00141 0.00025
S1 -0.00353 -0.00033 0.00537
S2 -0.00329 0.00180 -0.00324
S3 0.00071 0.00270 -0.00210
S4 0.00173 0.00150 0.00221
S5 0.00092 -0.00283 -0.00263
S6 0.00214 -0.00330 -0.00019
Ca1 0.00331 -0.00222 0.00040
Ca2 0.00078 0.00125 0.00741
Ca3 0.00191 0.00000 -0.00073
Ca4 0.00056 0.00080 -0.00183
Ca5 -0.00255 0.00092 0.00994
Ca6 -0.00061 -0.00268 0.00144
Sc1 -0.00190 -0.00195 -0.00555
Sc2 0.03389 0.00772 0.01888
Sc3 0.00099 0.00073 0.00146
Sc4 0.00144 0.00422 0.00180
Cr1 -0.00184 -0.00023 -0.00572
Cr2 -0.00022 -0.00566 -0.00446
Cr3 -0.00060 0.00177 -0.00335
Cr4 -0.00168 -0.00161 -0.00010

F14 moved by -0.00208 -0.00369 -0.01439
F1 0.00098 0.00221 0.00225
F2 -0.00182 -0.00339 0.00560
F3 -0.00058 -0.00056 0.00101
F4 -0.00575 -0.00664 -0.00886
F5 0.00026 -0.00093 0.00115
F6 0.00818 -0.00010 0.00159
F7 0.00019 -0.00075 0.00038
F8 -0.00022 -0.00065 0.00082
F9 -0.01045 -0.00511 -0.00814
F10 -0.00106 -0.00226 0.00022
F11 0.00007 -0.00077 0.00013
F12 -0.00056 -0.00051 0.00146
F13 -0.00078 0.00104 0.00226
F14 0.05744 0.01013 0.04919
F15 -0.00033 0.00019 -0.00215
F16 0.00160 0.00052 -0.00044
F17 -0.00128 0.00054 0.00007
F18 -0.00113 0.00689 -0.00069
F19 0.00311 -0.00035 0.00076
F20 0.00084 -0.00035 0.00037
F21 -0.00783 0.00319 0.00245
F22 -0.00026 0.00075 -0.00025
F23 -0.00045 -0.00131 0.00121
F24 0.00038 0.00122 -0.00114
F25 0.00079 0.00078 -0.00203
F26 0.00009 0.00053 -0.00188
F27 0.00177 -0.00084 -0.00063
F28 -0.00264 0.00085 0.00197
F29 -0.00071 -0.00003 -0.00103
F30 -0.00106 -0.00057 0.00061
F31 -0.00158 0.00098 -0.00082
F32 0.00042 0.00094 -0.00355
F33 0.00094 0.00305 -0.00985
F34 0.00009 0.00253 -0.00039
F35 -0.00171 -0.00197 0.00058
F36 -0.00007 -0.00123 -0.00127
S1 -0.00179 0.00102 -0.00073
S2 -0.00330 0.00167 -0.00407
S3 -0.00154 0.00301 -0.00153
S4 0.00208 0.00211 0.00145
S5 0.00202 -0.00253 0.00096
S6 0.00239 -0.00266 0.00120
Ca1 0.00367 -0.00052 0.00042
Ca2 -0.00293 -0.00075 -0.01126
Ca3 -0.00034 -0.00527 -0.00106
Ca4 0.00082 -0.00067 0.00124
Ca5 -0.00286 -0.00132 -0.00811
Ca6 -0.00083 -0.00338 0.00106
Sc1 -0.00167 0.00030 0.01093
Sc2 -0.03563 -0.00765 -0.02094
Sc3 -0.00057 0.00124 -0.00379
Sc4 0.00232 -0.00068 -0.00313
Cr1 0.00438 0.00223 0.00486
Cr2 -0.00004 0.00599 0.00304
Cr3 -0.00074 -0.00220 0.00034
Cr4 -0.00211 0.00199 -0.00184

F15 moved by 0.01500 -0.00001 0.00000
F1 -0.00009 -0.00001 0.00076
F2 0.00006 0.00012 -0.00009
F3 -0.00015 -0.00185 0.00055
F4 0.00028 0.00136 0.00024
F5 -0.00027 0.00007 0.00063
F6 -0.00032 0.00091 0.00089
F7 0.00285 -0.00838 -0.00451
F8 0.00155 0.00151 0.00186
F9 -0.00002 -0.00005 -0.00054
F10 -0.00063 0.00007 0.00054
F11 0.00679 -0.00157 -0.00034
F12 0.02139 0.00356 -0.00666
F13 -0.00058 0.00031 0.00027
F14 0.00106 0.00005 0.00109
F15 -0.08034 -0.00384 0.01593
F16 0.00158 0.00054 -0.00074
F17 0.00461 0.00291 -0.01188
F18 0.00047 0.00428 -0.00148
F19 0.00901 -0.00630 0.01854
F20 0.00236 -0.00069 0.00144
F21 0.00083 0.00059 -0.00047
F22 -0.00138 0.00041 0.00017
F23 -0.00316 -0.00317 -0.00086
F24 0.00065 0.00101 -0.00054
F25 0.00042 0.00119 -0.00049
F26 -0.00074 -0.00182 0.00040
F27 0.00220 -0.00021 -0.00010
F28 -0.00261 0.00020 0.00137
F29 -0.00011 0.00032 0.00044
F30 -0.00109 -0.00011 0.00104
F31 -0.00076 0.00018 -0.00053
F32 0.00029 0.00155 -0.00080
F33 0.00043 0.00093 -0.00056
F34 0.00069 0.00127 -0.00001
F35 0.00277 -0.00076 -0.00297
F36 -0.00088 0.01076 -0.00147
S1 -0.00110 -0.00047 0.00122
S2 -0.00316 0.00250 -0.00301
S3 -0.00084 0.00161 -0.00107
S4 0.00225 0.00205 0.00192
S5 0.00176 -0.00259 -0.00042
S6 0.00201 -0.00296 0.00042
Ca1 0.00315 -0.00053 0.00217
Ca2 -0.00103 -0.00003 -0.00149
Ca3 0.00076 -0.00277 -0.00078
Ca4 0.00861 -0.00404 0.00637
Ca5 -0.00598 -0.00059 0.00109
Ca6 0.01123 0.00004 0.00074
Sc1 -0.00094 -0.00088 0.00341
Sc2 -0.00073 -0.00182 -0.00052
Sc3 0.00118 0.00161 -0.00224
Sc4 0.02212 0.00351 -0.01836
Cr1 0.00115 0.00068 0.00029
Cr2 0.00047 -0.00266 -0.00267
Cr3 -0.00219 -0.00146 0.00328
Cr4 -0.00570 0.00345 -0.00150

F15 moved by -0.01500 0.00001 0.00000
F1 -0.00005 0.00026 0.00103
F2 -0.00013 -0.00037 0.00034
F3 -0.00089 -0.00059 0.00216
F4 0.00053 -0.00038 -0.00146
F5 0.00032 0.00061 -0.00099
F6 -0.00033 0.00054 0.00164
F7 -0.00270 0.00758 0.00463
F8 -0.00157 -0.00220 -0.00132
F9 -0.00005 -0.00040 -0.00007
F10 -0.00068 -0.00026 0.00136
F11 -0.00686 0.00034 0.00134
F12 -0.02114 -0.00426 0.00714
F13 -0.00119 0.00118 0.00084
F14 0.00136 -0.00017 0.00100
F15 0.08267 0.00414 -0.01949
F16 0.00105 0.00100 -0.00071
F17 -0.00747 -0.00285 0.01438
F18 0.00365 -0.00421 0.00072
F19 -0.00472 0.00637 -0.01985
F20 -0.00031 -0.00092 0.00045
F21 0.00031 0.00019 -0.00050
F22 0.00076 -0.00021 0.00032
F23 0.00210 0.00087 0.00207
F24 0.00106 -0.00064 0.00014
F25 0.00011 0.00110 -0.00004
F26 -0.00010 0.00131 -0.00132
F27 0.00000 0.00048 -0.00084
F28 -0.00244 0.00087 0.00190
F29 0.00031 0.00044 0.00080
F30 0.00039 0.00050 0.00044
F31 -0.00089 -0.00017 -0.00035
F32 0.00046 0.00113 0.00012
F33 0.00062 0.00090 -0.00022
F34 -0.00007 0.00055 0.00247
F35 -0.00400 -0.00164 0.00198
F36 0.00087 -0.01061 0.00045
S1 -0.00426 0.00122 0.00340
S2 -0.00344 0.00097 -0.00430
S3 0.00000 0.00412 -0.00257
S4 0.00155 0.00156 0.00175
S5 0.00117 -0.00277 -0.00126
S6 0.00252 -0.00301 0.00057
Ca1 0.00383 -0.00223 -0.00137
Ca2 -0.00094 0.00032 -0.00226
Ca3 0.00082 -0.00248 -0.00098
Ca4 -0.00736 0.00415 -0.00695
Ca5 0.00056 0.00013 0.00080
Ca6 -0.01547 -0.00671 0.00160
Sc1 -0.00265 -0.00077 0.00192
Sc2 -0.00137 0.00208 -0.00093
Sc3 -0.00079 0.00034 -0.00007
Sc4 -0.01842 0.00014 0.01668
Cr1 0.00134 0.00134 -0.00116
Cr2 -0.00074 0.00303 0.00125
Cr3 0.00086 0.00106 -0.00635
Cr4 0.00198 -0.00302 -0.00039

F15 moved by 0.00099 0.01497 0.00000
F1 -0.00010 0.00032 0.00101
F2 0.00032 0.00124 -0.00072
F3 -0.00014 -0.00293 0.00103
F4 -0.00001 0.00425 0.00118
F5 0.00039 0.00049 0.00163
F6 -0.00011 0.00109 0.00016
F7 -0.00510 0.00229 0.00845
F8 -0.00036 -0.00075 0.00189
F9 -0.00021 0.00027 -0.00103
F10 -0.00054 0.00029 0.00115
F11 -0.00279 0.00080 0.00126
F12 0.00792 -0.00326 -0.00121
F13 -0.00102 0.00213 0.00202
F14 0.00092 0.00095 0.00053
F15 -0.00961 -0.06062 0.03399
F16 0.00175 -0.00011 -0.00015
F17 0.00114 -0.00231 -0.00207
F18 0.00293 0.00680 -0.00720
F19 -0.00289 -0.00429 -0.00504
F20 -0.00083 -0.00169 -0.00076
F21 0.00083 0.00164 -0.00108
F22 0.00005 -0.00066 -0.00107
F23 -0.00177 -0.00404 -0.00004
F24 0.00095 0.00055 -0.00107
F25 0.00105 0.00212 -0.00061
F26 0.00032 0.00294 -0.00290
F27 0.00140 0.00137 -0.00030
F28 -0.00277 -0.00011 0.00186
F29 -0.00067 0.00143 0.00017
F30 -0.00074 0.00133 0.00091
F31 -0.00089 0.00096 -0.00080
F32 0.00049 0.00326 -0.00193
F33 0.00064 0.00125 -0.00118
F34 0.00044 0.00111 0.00054
F35 0.00123 -0.00090 -0.00250
F36 0.00744 0.02300 -0.00195
S1 -0.00407 0.00049 0.00289
S2 -0.00297 0.00252 -0.00262
S3 0.00020 0.00314 -0.00252
S4 0.00223 0.00176 0.00113
S5 0.00104 -0.00353 -0.00074
S6 0.00209 -0.00371 0.00038
Ca1 0.00312 0.00053 0.00007
Ca2 -0.00116 -0.00166 -0.00140
Ca3 0.00115 -0.00299 0.00081
Ca4 -0.00240 0.01717 -0.01514
Ca5 -0.00274 -0.00134 0.00275
Ca6 0.00400 0.00941 -0.00153
Sc1 -0.00279 -0.00464 0.00523
Sc2 -0.00087 -0.00626 0.00132
Sc3 0.00029 0.00291 -0.00441
Sc4 0.00277 0.01861 -0.00454
Cr1 0.00119 -0.00072 0.00085
Cr2 0.00041 -0.00993 -0.00409
Cr3 -0.00093 0.00149 0.00086
Cr4 -0.00002 -0.00350 -0.00347

F15 moved by -0.00099 -0.01497 0.00000
F1 -0.00004 -0.00006 0.00078
F2 -0.00037 -0.00148 0.00096
F3 -0.00089 0.00048 0.00168
F4 0.00082 -0.00329 -0.00242
F5 -0.00035 0.00020 -0.00202
F6 -0.00053 0.00035 0.00236
F7 0.00545 -0.00314 -0.00844
F8 0.00034 0.00013 -0.00129
F9 0.00015 -0.00072 0.00044
F10 -0.00077 -0.00048 0.00075
F11 0.00282 -0.00184 -0.00029
F12 -0.00808 0.00224 0.00208
F13 -0.00075 -0.00063 -0.00089
F14 0.00148 -0.00108 0.00156
F15 0.00914 0.06159 -0.03991
F16 0.00088 0.00166 -0.00129
F17 -0.00388 0.00246 0.00420
F18 0.00124 -0.00656 0.00621
F19 0.00729 0.00413 0.00421
F20 0.00294 0.00009 0.00266
F21 0.00033 -0.00086 0.00011
F22 -0.00070 0.00086 0.00157
F23 0.00070 0.00177 0.00126
F24 0.00075 -0.00015 0.00067
F25 -0.00053 0.00017 0.00009
F26 -0.00117 -0.00348 0.00201
F27 0.00077 -0.00109 -0.00065
F28 -0.00229 0.00118 0.00142
F29 0.00087 -0.00068 0.00108
F30 0.00007 -0.00093 0.00057
F31 -0.00076 -0.00095 -0.00008
F32 0.00027 -0.00059 0.00127
F33 0.00041 0.00058 0.00041
F34 0.00019 0.00072 0.00191
F35 -0.00243 -0.00149 0.00150
F36 -0.00789 -0.02363 0.00104
S1 -0.00127 0.00023 0.00171
S2 -0.00361 0.00096 -0.00468
S3 -0.00104 0.00258 -0.00112
S4 0.00158 0.00186 0.00251
S5 0.00190 -0.00182 -0.00091
S6 0.00243 -0.00226 0.00062
Ca1 0.00385 -0.00329 0.00072
Ca2 -0.00081 0.00194 -0.00235
Ca3 0.00043 -0.00227 -0.00258
Ca4 0.00403 -0.01733 0.01547
Ca5 -0.00270 0.00097 -0.00091
Ca6 -0.00557 -0.01542 0.00407
Sc1 -0.00078 0.00298 0.00009
Sc2 -0.00123 0.00647 -0.00273
Sc3 0.00013 -0.00100 0.00207
Sc4 0.00094 -0.01512 0.00381
Cr1 0.00129 0.00274 -0.00172
Cr2 -0.00071 0.01037 0.00274
Cr3 -0.00041 -0.00192 -0.00385
Cr4 -0.00377 0.00384 0.00153

F15 moved by 0.00208 0.00369 0.01439
F1 0.00019 0.00172 0.00249
F2 -0.00042 -0.00112 0.00160
F3 -0.00117 0.00086 0.00406
F4 0.00061 -0.00030 -0.00235
F5 0.00022 0.00195 -0.00191
F6 -0.00079 -0.00003 0.00337
F7 -0.00977 0.01484 0.00285
F8 0.00056 0.00123 -0.00107
F9 0.00065 -0.00150 0.00208
F10 -0.00036 -0.00064 0.00325
F11 0.00309 -0.00325 -0.00505
F12 -0.00835 -0.00320 -0.00680
F13 -0.00117 0.00167 0.00056
F14 0.00136 -0.00137 0.00128
F15 0.00341 0.01869 -0.15760
F16 0.00132 0.00203 0.00077
F17 -0.01345 -0.00351 0.01084
F18 0.00222 -0.01214 0.00009
F19 0.02276 -0.00973 0.01623
F20 0.00383 -0.00085 0.00424
F21 0.00034 -0.00121 -0.00090
F22 -0.00068 0.00011 0.00354
F23 0.00274 0.00468 0.00613
F24 0.00094 -0.00162 0.00037
F25 -0.00097 0.00076 0.00101
F26 -0.00187 -0.00703 0.00395
F27 -0.00023 0.00105 -0.00174
F28 -0.00293 0.00232 0.00433
F29 0.00132 -0.00036 0.00207
F30 0.00056 0.00092 -0.00060
F31 -0.00064 -0.00109 0.00058
F32 0.00025 0.00140 -0.00208
F33 0.00021 0.00073 0.00152
F34 -0.00021 0.00017 0.00472
F35 -0.01323 -0.00309 0.01150
F36 -0.00110 -0.00078 -0.00682
S1 -0.00354 0.00025 0.00251
S2 -0.00226 0.00435 -0.00192
S3 -0.00036 0.00314 -0.00262
S4 0.00342 0.00160 0.00057
S5 0.00155 -0.00334 0.00019
S6 0.00105 -0.00389 0.00144
Ca1 0.00392 -0.00471 -0.00768
Ca2 -0.00102 0.00098 -0.00439
Ca3 0.00040 -0.00215 -0.00604
Ca4 0.00400 -0.00554 0.01892
Ca5 -0.00294 0.00723 0.00077
Ca6 0.00891 -0.00182 0.02004
Sc1 -0.00005 0.00301 0.00030
Sc2 -0.00094 0.00615 -0.00182
Sc3 -0.00163 -0.00632 -0.00481
Sc4 -0.00217 -0.00027 0.08184
Cr1 0.00087 0.00279 -0.00553
Cr2 -0.00031 0.00053 0.00403
Cr3 0.00042 0.00066 -0.00973
Cr4 0.00164 -0.00499 0.00743

F15 moved by -0.00208 -0.00369 -0.01439
F1 -0.00034 -0.00148 -0.00069
F2 0.00036 0.00088 -0.00135
F3 0.00014 -0.00331 -0.00138
F4 0.00020 0.00132 0.00116
F5 -0.00018 -0.00128 0.00159
F6 0.00013 0.00150 -0.00084
F7 0.01020 -0.01594 -0.00270
F8 -0.00058 -0.00186 0.00173
F9 -0.00072 0.00107 -0.00270
F10 -0.00095 0.00046 -0.00139
F11 -0.00310 0.00226 0.00600
F12 0.00822 0.00222 0.00792
F13 -0.00059 -0.00017 0.00060
F14 0.00105 0.00126 0.00082
F15 -0.00605 -0.01905 0.15935
F16 0.00133 -0.00052 -0.00221
F17 0.01046 0.00356 -0.00859
F18 0.00190 0.01241 -0.00081
F19 -0.01906 0.00997 -0.01760
F20 -0.00172 -0.00075 -0.00234
F21 0.00081 0.00200 -0.00006
F22 0.00003 0.00009 -0.00305
F23 -0.00388 -0.00707 -0.00497
F24 0.00076 0.00200 -0.00078
F25 0.00150 0.00153 -0.00155
F26 0.00100 0.00640 -0.00480
F27 0.00245 -0.00077 0.00081
F28 -0.00213 -0.00127 -0.00106
F29 -0.00113 0.00111 -0.00083
F30 -0.00126 -0.00052 0.00209
F31 -0.00101 0.00111 -0.00146
F32 0.00050 0.00129 0.00137
F33 0.00084 0.00110 -0.00230
F34 0.00084 0.00166 -0.00227
F35 0.01246 0.00074 -0.01289
F36 0.00104 0.00125 0.00578
S1 -0.00175 0.00047 0.00206
S2 -0.00432 -0.00083 -0.00536
S3 -0.00050 0.00255 -0.00101
S4 0.00042 0.00201 0.00309
S5 0.00140 -0.00203 -0.00183
S6 0.00347 -0.00207 -0.00040
Ca1 0.00305 0.00202 0.00857
Ca2 -0.00095 -0.00071 0.00062
Ca3 0.00118 -0.00310 0.00427
Ca4 -0.00218 0.00450 -0.01806
Ca5 -0.00252 -0.00773 0.00102
Ca6 -0.01070 -0.00427 -0.01750
Sc1 -0.00350 -0.00465 0.00508
Sc2 -0.00115 -0.00597 0.00034
Sc3 0.00207 0.00835 0.00241
Sc4 0.00821 0.00499 -0.09037
Cr1 0.00161 -0.00080 0.00471
Cr2 0.00005 -0.00028 -0.00552
Cr3 -0.00178 -0.00107 0.00676
Cr4 -0.00545 0.00536 -0.00950

F16 moved by 0.01500 -0.00001 0.00000
F1 -0.00523 -0.01262 -0.00387
F2 0.00087 -0.00168 0.00002
F3 -0.00009 0.00374 0.01002
F4 0.00056 -0.00159 -0.00065
F5 0.00552 -0.01028 0.02131
F6 0.00028 -0.00042 0.00021
F7 0.00131 0.00080 -0.00109
F8 -0.00633 0.00083 0.00533
F9 -0.00051 -0.00120 -0.00061
F10 -0.00046 -0.00779 0.00359
F11 -0.00026 0.00007 0.00116
F12 -0.00019 -0.00005 -0.00051
F13 -0.00152 0.00213 -0.00120
F14 0.00088 -0.00117 0.00109
F15 -0.00002 0.00032 -0.00232
F16 -0.17251 0.08652 -0.08381
F17 -0.00185 0.00045 0.00238
F18 0.00260 -0.00068 -0.00061
F19 0.00189 0.00117 0.00006
F20 0.00215 -0.00018 0.00108
F21 0.00094 -0.00047 -0.00035
F22 -0.00193 0.00038 -0.00084
F23 0.01785 0.00901 0.00295
F24 0.00031 0.00151 0.00024
F25 -0.00049 0.00053 0.00023
F26 -0.00049 -0.00040 -0.00039
F27 0.00000 0.00006 -0.00011
F28 0.01438 0.00091 -0.00778
F29 0.00095 -0.00030 0.00106
F30 0.00048 0.00006 0.00132
F31 -0.00054 -0.00146 -0.00075
F32 0.00025 0.00062 0.00256
F33 0.00014 -0.00020 -0.00145
F34 0.00127 0.00385 0.00156
F35 0.00566 -0.00897 -0.00820
F36 0.00007 0.00141 0.00076
S1 -0.00268 0.00035 0.00258
S2 -0.00312 0.00168 -0.00318
S3 -0.00016 0.00314 -0.00189
S4 0.00219 0.00190 0.00188
S5 0.00142 -0.00232 -0.00110
S6 0.00196 -0.00308 -0.00026
Ca1 0.04520 -0.01321 0.01639
Ca2 0.00164 0.00135 -0.00072
Ca3 -0.00180 0.00007 0.00298
Ca4 0.00048 -0.00099 -0.00123
Ca5 -0.00037 0.00161 0.00227
Ca6 -0.00035 -0.00516 -0.00036
Sc1 -0.00116 0.00012 0.00181
Sc2 -0.00184 0.00433 -0.00021
Sc3 0.09479 -0.05570 0.05175
Sc4 -0.00522 -0.00160 0.00124
Cr1 0.00111 0.00645 -0.00049
Cr2 0.00050 0.00296 -0.00963
Cr3 0.00146 -0.00625 -0.00470
Cr4 0.00021 -0.00060 0.00044

F16 moved by -0.01500 0.00001 0.00000
F1 0.00494 0.01287 0.00558
F2 -0.00093 0.00143 0.00022
F3 -0.00085 -0.00625 -0.00742
F4 0.00025 0.00256 -0.00057
F5 -0.00537 0.01080 -0.02133
F6 -0.00093 0.00188 0.00232
F7 -0.00103 -0.00165 0.00128
F8 0.00625 -0.00139 -0.00495
F9 0.00046 0.00074 0.00001
F10 -0.00081 0.00777 -0.00176
F11 0.00025 -0.00114 -0.00019
F12 0.00009 -0.00089 0.00140
F13 -0.00022 -0.00061 0.00231
F14 0.00152 0.00105 0.00100
F15 -0.00055 -0.00052 -0.00201
F16 0.17447 -0.08150 0.07961
F17 -0.00093 -0.00034 -0.00018
F18 0.00154 0.00085 -0.00019
F19 0.00236 -0.00121 -0.00104
F20 -0.00007 -0.00143 0.00080
F21 0.00022 0.00125 -0.00062
F22 0.00128 -0.00015 0.00136
F23 -0.01877 -0.01120 -0.00157
F24 0.00140 -0.00112 -0.00064
F25 0.00103 0.00176 -0.00077
F26 -0.00037 -0.00014 -0.00051
F27 0.00218 0.00023 -0.00084
F28 -0.01938 0.00000 0.01100
F29 -0.00077 0.00106 0.00018
F30 -0.00114 0.00034 0.00016
F31 -0.00110 0.00149 -0.00012
F32 0.00050 0.00206 -0.00321
F33 0.00091 0.00204 0.00068
F34 -0.00061 -0.00204 0.00089
F35 -0.00670 0.00672 0.00718
F36 -0.00020 -0.00123 -0.00178
S1 -0.00263 0.00037 0.00203
S2 -0.00347 0.00179 -0.00414
S3 -0.00069 0.00256 -0.00174
S4 0.00164 0.00172 0.00176
S5 0.00151 -0.00304 -0.00057
S6 0.00257 -0.00288 0.00127
Ca1 -0.04298 0.01161 -0.01718
Ca2 -0.00362 -0.00110 -0.00304
Ca3 0.00341 -0.00530 -0.00471
Ca4 0.00090 0.00112 0.00061
Ca5 -0.00509 -0.00198 -0.00039
Ca6 -0.00108 -0.00088 0.00288
Sc1 -0.00241 -0.00178 0.00352
Sc2 -0.00025 -0.00411 -0.00123
Sc3 -0.08919 0.05292 -0.04978
Sc4 0.00897 0.00513 -0.00267
Cr1 0.00135 -0.00450 -0.00038
Cr2 -0.00075 -0.00257 0.00812
Cr3 -0.00286 0.00584 0.00167
Cr4 -0.00409 0.00096 -0.00234

F16 moved by 0.00099 0.01497 0.00000
F1 -0.00355 0.01394 0.00137
F2 -0.00046 0.00227 -0.00066
F3 0.00036 -0.00492 0.00046
F4 0.00028 0.00221 -0.00069
F5 -0.00217 0.00599 -0.01111
F6 -0.00059 0.00229 0.00182
F7 0.00096 -0.00365 0.00094
F8 0.00091 -0.00442 -0.00355
F9 -0.00053 0.00194 -0.00085
F10 -0.00171 0.00279 -0.00051
F11 0.00002 -0.00164 -0.00021
F12 0.00029 -0.00089 0.00200
F13 0.00041 0.00162 -0.00279
F14 0.00143 0.00198 0.00073
F15 -0.00049 -0.00094 -0.00059
F16 0.07237 -0.06868 0.03867
F17 -0.00147 -0.00056 0.00201
F18 0.00174 0.00214 -0.00030
F19 0.00311 -0.00026 0.00148
F20 0.00115 -0.00129 0.00168
F21 0.00019 0.00223 -0.00084
F22 -0.00015 -0.00016 0.00193
F23 -0.00010 -0.00867 0.00356
F24 0.00081 0.00053 -0.00007
F25 0.00097 0.00207 -0.00084
F26 -0.00027 0.00025 -0.00026
F27 0.00131 0.00026 -0.00105
F28 -0.00918 -0.00276 0.00687
F29 -0.00078 0.00138 0.00006
F30 -0.00047 0.00036 0.00009
F31 -0.00087 0.00259 -0.00019
F32 0.00044 0.00208 -0.00198
F33 0.00073 0.00276 0.00088
F34 0.00130 0.00231 0.00421
F35 -0.00937 0.00503 0.00636
F36 -0.00012 -0.00093 -0.00112
S1 -0.00267 0.00033 0.00189
S2 -0.00342 0.00203 -0.00408
S3 -0.00046 0.00263 -0.00183
S4 0.00162 0.00206 0.00258
S5 0.00160 -0.00324 -0.00055
S6 0.00235 -0.00309 0.00101
Ca1 0.00422 0.00772 0.00028
Ca2 -0.00336 -0.00593 -0.00199
Ca3 0.00264 -0.00530 -0.00428
Ca4 0.00072 0.00131 -0.00102
Ca5 -0.00312 -0.00692 -0.00233
Ca6 -0.00061 -0.00032 -0.00001
Sc1 -0.00202 -0.00376 0.00305
Sc2 -0.00059 -0.00583 -0.00008
Sc3 -0.05453 0.05516 -0.03670
Sc4 0.00414 0.00444 -0.00668
Cr1 0.00199 -0.00444 0.00096
Cr2 -0.00024 -0.00155 0.00478
Cr3 -0.00139 0.00220 -0.00540
Cr4 -0.00318 0.00323 0.00281

F16 moved by -0.00099 -0.01497 0.00000
F1 0.00357 -0.01402 0.00046
F2 0.00041 -0.00251 0.00090
F3 -0.00137 0.00250 0.00229
F4 0.00052 -0.00121 -0.00052
F5 0.00219 -0.00532 0.01070
F6 -0.00006 -0.00083 0.00070
F7 -0.00070 0.00280 -0.00079
F8 -0.00094 0.00381 0.00402
F9 0.00045 -0.00237 0.00023
F10 0.00038 -0.00300 0.00239
F11 -0.00004 0.00058 0.00118
F12 -0.00041 -0.00005 -0.00110
F13 -0.00220 -0.00012 0.00395
F14 0.00098 -0.00210 0.00137
F15 -0.00007 0.00074 -0.00373
F16 -0.07219 0.07068 -0.04161
F17 -0.00132 0.00068 0.00021
F18 0.00240 -0.00197 -0.00050
F19 0.00121 0.00021 -0.00241
F20 0.00093 -0.00031 0.00021
F21 0.00095 -0.00144 -0.00013
F22 -0.00050 0.00037 -0.00144
F23 -0.00097 0.00633 -0.00238
F24 0.00089 -0.00013 -0.00033
F25 -0.00044 0.00022 0.00030
F26 -0.00058 -0.00078 -0.00065
F27 0.00088 0.00002 0.00010
F28 0.00412 0.00385 -0.00362
F29 0.00097 -0.00062 0.00118
F30 -0.00021 0.00004 0.00139
F31 -0.00078 -0.00256 -0.00069
F32 0.00031 0.00061 0.00130
F33 0.00032 -0.00093 -0.00168
F34 -0.00069 -0.00049 -0.00178
F35 0.00808 -0.00731 -0.00734
F36 0.00000 0.00109 0.00009
S1 -0.00264 0.00039 0.00271
S2 -0.00317 0.00144 -0.00323
S3 -0.00038 0.00308 -0.00181
S4 0.00219 0.00157 0.00108
S5 0.00134 -0.00213 -0.00111
S6 0.00219 -0.00287 0.00000
Ca1 0.00310 -0.01049 0.00065
Ca2 0.00142 0.00620 -0.00177
Ca3 -0.00108 0.00002 0.00254
Ca4 0.00066 -0.00117 0.00041
Ca5 -0.00231 0.00642 0.00412
Ca6 -0.00082 -0.00571 0.00249
Sc1 -0.00155 0.00209 0.00231
Sc2 -0.00150 0.00603 -0.00138
Sc3 0.05713 -0.05333 0.03575
Sc4 -0.00037 -0.00080 0.00530
Cr1 0.00051 0.00643 -0.00179
Cr2 -0.00003 0.00190 -0.00619
Cr3 0.00005 -0.00267 0.00237
Cr4 -0.00063 -0.00287 -0.00475

F16 moved by 0.00208 0.00369 0.01439
F1 -0.00402 -0.00343 -0.00538
F2 0.00024 -0.00039 -0.00083
F3 0.00417 0.00248 0.01060
F4 0.00047 -0.00104 -0.00060
F5 0.00193 -0.00395 0.00825
F6 0.00003 0.00043 0.00003
F7 -0.00044 0.00030 0.00067
F8 -0.00090 -0.00430 0.01930
F9 -0.00042 -0.00031 -0.00136
F10 -0.00032 -0.00399 0.00151
F11 -0.00064 0.00031 0.00255
F12 0.00019 0.00082 0.00115
F13 -0.00163 -0.00118 -0.00043
F14 0.00108 -0.00017 0.00083
F15 -0.00031 0.00030 -0.00045
F16 -0.08086 0.03829 -0.07394
F17 -0.00172 0.00034 0.00401
F18 0.00206 0.00142 -0.00027
F19 0.00268 0.00172 0.00053
F20 0.00238 -0.00002 0.00190
F21 0.00067 0.00034 -0.00046
F22 -0.00151 0.00180 0.00169
F23 0.00859 0.00291 -0.00120
F24 0.00032 0.00217 0.00054
F25 0.00006 0.00082 -0.00016
F26 -0.00048 0.00007 0.00012
F27 0.00140 -0.00092 0.00044
F28 0.00191 0.00244 -0.00706
F29 0.00028 0.00006 0.00067
F30 -0.00117 -0.00074 0.00175
F31 -0.00076 -0.00004 -0.00080
F32 0.00030 0.00072 0.00222
F33 0.00047 0.00087 -0.00100
F34 0.00158 0.00403 0.00104
F35 -0.00350 0.00188 -0.00189
F36 0.00047 0.00057 0.00114
S1 -0.00254 0.00061 0.00282
S2 -0.00340 0.00153 -0.00372
S3 -0.00010 0.00295 -0.00170
S4 0.00236 0.00227 0.00141
S5 0.00089 -0.00239 -0.00148
S6 0.00245 -0.00262 -0.00002
Ca1 0.01628 -0.00322 0.01308
Ca2 -0.00020 0.00020 0.00098
Ca3 0.00041 -0.00378 0.00140
Ca4 0.00090 -0.00106 -0.00391
Ca5 -0.00232 -0.00321 0.00140
Ca6 -0.00142 -0.00619 -0.00389
Sc1 -0.00127 -0.00112 0.00151
Sc2 -0.00128 0.00102 0.00041
Sc3 0.05355 -0.03075 0.04751
Sc4 0.00102 -0.00219 -0.00291
Cr1 0.00125 0.00341 0.00094
Cr2 -0.00034 0.00323 -0.00604
Cr3 -0.00113 -0.00767 -0.00746
Cr4 0.00243 0.00433 -0.00544

F16 moved by -0.00208 -0.00369 -0.01439
F1 0.00383 0.00374 0.00718
F2 -0.00030 0.00015 0.00108
F3 -0.00539 -0.00498 -0.00817
F4 0.00034 0.00202 -0.00062
F5 -0.00192 0.00469 -0.00872
F6 -0.00068 0.00103 0.00250
F7 0.00068 -0.00113 -0.00053
F8 0.00091 0.00349 -0.01814
F9 0.00036 -0.00014 0.00076
F10 -0.00099 0.00379 0.00039
F11 0.00062 -0.00137 -0.00158
F12 -0.00032 -0.00176 -0.00027
F13 -0.00013 0.00269 0.00152
F14 0.00133 0.00005 0.00126
F15 -0.00024 -0.00049 -0.00389
F16 0.08247 -0.03540 0.07218
F17 -0.00106 -0.00023 -0.00182
F18 0.00208 -0.00126 -0.00053
F19 0.00162 -0.00175 -0.00149
F20 -0.00031 -0.00159 -0.00001
F21 0.00048 0.00044 -0.00052
F22 0.00089 -0.00162 -0.00122
F23 -0.00963 -0.00523 0.00237
F24 0.00138 -0.00181 -0.00095
F25 0.00046 0.00147 -0.00036
F26 -0.00037 -0.00062 -0.00102
F27 0.00080 0.00119 -0.00139
F28 -0.00699 -0.00135 0.01033
F29 -0.00008 0.00070 0.00058
F30 0.00047 0.00112 -0.00027
F31 -0.00089 0.00004 -0.00007
F32 0.00045 0.00196 -0.00290
F33 0.00058 0.00097 0.00023
F34 -0.00098 -0.00224 0.00144
F35 0.00239 -0.00424 0.00075
F36 -0.00058 -0.00042 -0.00217
S1 -0.00277 0.00011 0.00177
S2 -0.00319 0.00194 -0.00358
S3 -0.00074 0.00276 -0.00193
S4 0.00144 0.00134 0.00225
S5 0.00206 -0.00297 -0.00018
S6 0.00208 -0.00335 0.00102
Ca1 -0.00956 0.00060 -0.01217
Ca2 -0.00178 0.00006 -0.00475
Ca3 0.00117 -0.00147 -0.00320
Ca4 0.00047 0.00120 0.00332
Ca5 -0.00311 0.00279 0.00047
Ca6 -0.00003 0.00012 0.00637
Sc1 -0.00230 -0.00053 0.00382
Sc2 -0.00081 -0.00081 -0.00184
Sc3 -0.05165 0.03126 -0.04981
Sc4 0.00272 0.00578 0.00162
Cr1 0.00123 -0.00140 -0.00181
Cr2 0.00006 -0.00284 0.00466
Cr3 -0.00020 0.00735 0.00449
Cr4 -0.00616 -0.00390 0.00352

F17 moved by 0.01500 -0.00001 0.00000
F1 -0.00039 -0.00001 0.00102
F2 0.00029 0.00022 -0.00025
F3 0.00018 -0.00491 -0.00403
F4 0.00044 -0.00017 -0.00111
F5 -0.00014 0.00048 -0.00098
F6 -0.00028 0.00078 0.00114
F7 0.00082 -0.00110 -0.00013
F8 0.00015 0.00047 0.00073
F9 -0.00004 -0.00011 -0.00032
F10 -0.00055 -0.00035 0.00106
F11 0.00464 0.00160 0.00159
F12 0.00137 -0.00068 0.00099
F13 -0.00090 0.00074 0.00026
F14 0.00102 0.00006 0.00093
F15 0.00581 0.00205 -0.01620
F16 0.00086 0.00072 -0.00099
F17 -0.06820 -0.00573 0.01857
F18 0.00205 0.00073 -0.00076
F19 0.00064 -0.00068 0.00010
F20 0.01140 0.00248 -0.00348
F21 0.00071 0.00054 -0.00067
F22 0.00227 -0.00512 0.02305
F23 -0.00072 -0.00148 0.00014
F24 -0.00289 0.00374 0.00032
F25 0.00004 0.00124 -0.00012
F26 -0.00052 -0.00272 0.00179
F27 0.00055 0.00021 -0.00062
F28 -0.00175 0.00043 0.00148
F29 0.00016 0.00027 0.00084
F30 0.00029 0.00029 0.00049
F31 -0.00050 0.00063 -0.00038
F32 0.00019 0.00110 0.00010
F33 0.00013 0.00104 -0.00002
F34 -0.00123 0.00392 -0.00790
F35 0.00007 -0.00124 -0.00119
F36 -0.00128 -0.00561 -0.00492
S1 -0.00328 -0.00108 0.00273
S2 -0.00351 0.00255 -0.00392
S3 -0.00070 0.00308 -0.00228
S4 0.00261 0.00272 0.00127
S5 0.00187 -0.00294 0.00028
S6 0.00194 -0.00279 0.00131
Ca1 0.00280 0.00009 0.00187
Ca2 -0.00037 -0.00119 -0.00074
Ca3 -0.00247 -0.00274 -0.00144
Ca4 0.00393 -0.00080 -0.00335
Ca5 -0.00281 -0.00026 0.00097
Ca6 0.00880 -0.00171 0.01898
Sc1 0.00049 -0.00080 0.00172
Sc2 -0.00113 -0.00033 0.00006
Sc3 0.00075 0.00091 -0.00063
Sc4 0.00024 0.00126 0.00407
Cr1 0.00104 0.00063 -0.00066
Cr2 0.00008 0.00282 0.00044
Cr3 0.03775 0.00730 -0.02992
Cr4 -0.00255 -0.00064 -0.00127

F17 moved by -0.01500 0.00001 0.00000
F1 0.00024 0.00026 0.00077
F2 -0.00035 -0.00046 0.00049
F3 -0.00116 0.00242 0.00671
F4 0.00036 0.00115 -0.00011
F5 0.00018 0.00020 0.00061
F6 -0.00037 0.00068 0.00138
F7 -0.00057 0.00026 0.00028
F8 -0.00016 -0.00109 -0.00012
F9 -0.00002 -0.00033 -0.00029
F10 -0.00076 0.00016 0.00083
F11 -0.00462 -0.00274 -0.00075
F12 -0.00146 -0.00025 -0.00010
F13 -0.00087 0.00075 0.00085
F14 0.00139 -0.00018 0.00116
F15 -0.00627 -0.00218 0.01156
F16 0.00177 0.00081 -0.00046
F17 0.06314 0.00674 -0.01716
F18 0.00208 -0.00056 -0.00005
F19 0.00363 0.00064 -0.00106
F20 -0.00940 -0.00417 0.00568
F21 0.00044 0.00024 -0.00030
F22 -0.00291 0.00525 -0.02216
F23 -0.00037 -0.00084 0.00105
F24 0.00458 -0.00320 -0.00079
F25 0.00049 0.00105 -0.00041
F26 -0.00037 0.00211 -0.00263
F27 0.00166 0.00006 -0.00032
F28 -0.00330 0.00062 0.00179
F29 0.00003 0.00048 0.00041
F30 -0.00098 0.00009 0.00099
F31 -0.00114 -0.00061 -0.00049
F32 0.00055 0.00158 -0.00077
F33 0.00091 0.00080 -0.00076
F34 0.00195 -0.00206 0.01027
F35 -0.00115 -0.00114 0.00008
F36 0.00108 0.00578 0.00389
S1 -0.00202 0.00177 0.00188
S2 -0.00306 0.00094 -0.00340
S3 -0.00014 0.00261 -0.00135
S4 0.00121 0.00090 0.00238
S5 0.00107 -0.00242 -0.00195
S6 0.00258 -0.00317 -0.00029
Ca1 0.00416 -0.00281 -0.00101
Ca2 -0.00159 0.00145 -0.00299
Ca3 0.00403 -0.00251 -0.00036
Ca4 -0.00088 0.00030 0.00260
Ca5 -0.00263 -0.00019 0.00088
Ca6 -0.00994 -0.00436 -0.01643
Sc1 -0.00398 -0.00088 0.00362
Sc2 -0.00097 0.00053 -0.00149
Sc3 -0.00032 0.00106 -0.00170
Sc4 0.00350 0.00231 -0.00535
Cr1 0.00144 0.00137 -0.00020
Cr2 -0.00035 -0.00244 -0.00185
Cr3 -0.03893 -0.00788 0.02752
Cr4 -0.00126 0.00106 -0.00064

F17 moved by 0.00099 0.01497 0.00000
F1 -0.00031 -0.00030 0.00043
F2 0.00022 0.00064 -0.00070
F3 -0.00260 -0.00548 0.00937
F4 0.00041 0.00235 -0.00038
F5 0.00010 0.00027 0.00058
F6 -0.00024 0.00099 0.00084
F7 0.00057 -0.00172 0.00050
F8 -0.00025 -0.00137 0.00021
F9 -0.00018 0.00028 -0.00078
F10 -0.00054 0.00095 0.00142
F11 0.00104 -0.00026 0.00302
F12 -0.00026 -0.00126 -0.00016
F13 -0.00091 0.00091 0.00065
F14 0.00122 0.00052 0.00038
F15 0.00298 -0.00256 -0.00650
F16 0.00168 0.00012 -0.00034
F17 -0.01201 -0.05936 0.03603
F18 0.00212 0.00046 -0.00108
F19 0.00194 -0.00064 -0.00071
F20 0.00369 -0.00217 0.00011
F21 0.00034 0.00098 -0.00123
F22 -0.00333 -0.00452 -0.00199
F23 -0.00083 -0.00190 0.00049
F24 0.00134 0.01442 -0.01118
F25 0.00097 0.00285 -0.00040
F26 -0.00090 0.00051 -0.00091
F27 0.00145 0.00061 -0.00019
F28 -0.00247 -0.00042 0.00152
F29 -0.00091 0.00172 0.00036
F30 -0.00072 0.00071 0.00097
F31 -0.00053 0.00140 -0.00094
F32 0.00026 0.00295 0.00001
F33 0.00012 0.00139 -0.00145
F34 0.00222 -0.00191 -0.00507
F35 -0.00041 -0.00134 -0.00088
F36 -0.00324 0.00810 0.00700
S1 -0.00298 0.00354 0.00012
S2 -0.00435 0.00233 -0.00384
S3 0.00042 0.00280 -0.00171
S4 0.00319 0.00378 0.00230
S5 0.00057 -0.00470 -0.00033
S6 0.00222 -0.00356 0.00008
Ca1 0.00346 -0.00023 -0.00063
Ca2 -0.00083 -0.00140 0.00006
Ca3 0.00042 -0.00261 0.00063
Ca4 -0.00362 0.00967 -0.00139
Ca5 -0.00251 -0.00044 0.00248
Ca6 0.00213 0.00289 0.00997
Sc1 0.00111 -0.00841 0.00409
Sc2 -0.00110 -0.00171 0.00091
Sc3 0.00013 0.00278 -0.00145
Sc4 0.00152 0.00351 0.00132
Cr1 0.00109 -0.00173 0.00005
Cr2 -0.00007 -0.00501 -0.00251
Cr3 0.00940 0.04050 -0.03610
Cr4 -0.00202 0.00006 -0.00305

F17 moved by -0.00099 -0.01497 0.00000
F1 0.00016 0.00055 0.00135
F2 -0.00027 -0.00087 0.00093
F3 0.00152 0.00301 -0.00657
F4 0.00040 -0.00136 -0.00085
F5 -0.00006 0.00042 -0.00095
F6 -0.00041 0.00047 0.00168
F7 -0.00032 0.00089 -0.00034
F8 0.00024 0.00075 0.00040
F9 0.00012 -0.00073 0.00017
F10 -0.00077 -0.00114 0.00048
F11 -0.00108 -0.00079 -0.00206
F12 0.00015 0.00030 0.00105
F13 -0.00085 0.00059 0.00047
F14 0.00119 -0.00064 0.00171
F15 -0.00356 0.00231 0.00220
F16 0.00095 0.00141 -0.00111
F17 0.00917 0.05924 -0.03484
F18 0.00202 -0.00030 0.00028
F19 0.00235 0.00058 -0.00023
F20 -0.00158 0.00058 0.00178
F21 0.00081 -0.00019 0.00025
F22 0.00260 0.00478 0.00231
F23 -0.00026 -0.00041 0.00071
F24 0.00028 -0.01455 0.01121
F25 -0.00045 -0.00056 -0.00012
F26 0.00007 -0.00102 0.00001
F27 0.00073 -0.00033 -0.00076
F28 -0.00259 0.00146 0.00175
F29 0.00111 -0.00096 0.00089
F30 0.00004 -0.00031 0.00051
F31 -0.00112 -0.00136 0.00007
F32 0.00050 -0.00026 -0.00070
F33 0.00095 0.00046 0.00069
F34 -0.00158 0.00381 0.00747
F35 -0.00067 -0.00104 -0.00022
F36 0.00321 -0.00808 -0.00820
S1 -0.00234 -0.00274 0.00442
S2 -0.00226 0.00115 -0.00347
S3 -0.00125 0.00291 -0.00192
S4 0.00066 -0.00008 0.00138
S5 0.00235 -0.00070 -0.00131
S6 0.00232 -0.00241 0.00091
Ca1 0.00351 -0.00249 0.00145
Ca2 -0.00113 0.00165 -0.00380
Ca3 0.00115 -0.00268 -0.00236
Ca4 0.00514 -0.00949 0.00076
Ca5 -0.00292 0.00002 -0.00063
Ca6 -0.00343 -0.00874 -0.00698
Sc1 -0.00473 0.00674 0.00123
Sc2 -0.00100 0.00191 -0.00233
Sc3 0.00029 -0.00082 -0.00088
Sc4 0.00224 0.00009 -0.00268
Cr1 0.00139 0.00373 -0.00092
Cr2 -0.00019 0.00538 0.00111
Cr3 -0.01085 -0.04048 0.03347
Cr4 -0.00178 0.00031 0.00109

F17 moved by 0.00208 0.00369 0.01439
F1 0.00058 0.00139 0.00391
F2 -0.00085 -0.00192 0.00293
F3 -0.00682 0.01036 0.01274
F4 0.00024 0.00240 0.00079
F5 0.00021 0.00052 0.00245
F6 -0.00071 0.00049 0.00280
F7 0.00000 0.00062 0.00146
F8 0.00041 0.00470 0.00595
F9 0.00046 -0.00108 0.00116
F10 -0.00084 0.00021 0.00103
F11 0.00520 0.00419 0.00117
F12 0.00362 -0.00449 0.00364
F13 -0.00081 0.00304 0.00432
F14 0.00155 -0.00108 0.00216
F15 -0.01123 -0.00259 0.00716
F16 0.00258 0.00139 0.00187
F17 0.00697 0.01928 -0.24141
F18 0.00214 -0.00321 0.00070
F19 0.00009 -0.00388 0.00477
F20 -0.00811 -0.00139 -0.00598
F21 0.00057 -0.00067 0.00046
F22 0.01836 -0.00723 0.02240
F23 -0.00021 0.00088 0.00361
F24 0.00311 -0.00990 -0.00479
F25 -0.00008 0.00031 -0.00041
F26 -0.00021 -0.00126 -0.00300
F27 0.00105 0.00120 -0.00044
F28 -0.00416 0.00236 0.00485
F29 0.00070 -0.00035 0.00063
F30 -0.00017 0.00133 0.00070
F31 -0.00105 -0.00297 -0.00009
F32 0.00048 0.00145 -0.00415
F33 0.00070 -0.00090 -0.00028
F34 -0.00852 -0.00801 0.02162
F35 -0.00131 -0.00088 0.00257
F36 -0.00526 0.01360 0.00441
S1 -0.00270 -0.00215 0.00158
S2 -0.00330 0.00134 -0.00387
S3 -0.00150 0.00234 -0.00171
S4 0.00216 0.00308 0.00127
S5 0.00281 -0.00297 0.00165
S6 0.00205 -0.00275 0.00146
Ca1 0.00518 -0.00641 -0.00581
Ca2 -0.00203 0.00405 -0.00821
Ca3 0.00122 0.00151 -0.00416
Ca4 0.00452 -0.00070 0.01780
Ca5 -0.00332 0.00349 -0.00249
Ca6 0.01380 0.00273 0.06596
Sc1 -0.00408 0.00484 0.00601
Sc2 -0.00059 0.00281 -0.00520
Sc3 0.00042 -0.00298 -0.01147
Sc4 0.00365 0.00309 -0.01019
Cr1 0.00136 0.00342 -0.00187
Cr2 -0.00004 -0.00732 -0.00172
Cr3 -0.01491 -0.01923 0.10460
Cr4 -0.00323 -0.00612 -0.00536

F17 moved by -0.00208 -0.00369 -0.01439
F1 -0.00072 -0.00115 -0.00213
F2 0.00078 0.00166 -0.00269
F3 0.00562 -0.01264 -0.00983
F4 0.00057 -0.00142 -0.00200
F5 -0.00017 0.00014 -0.00280
F6 0.00006 0.00096 -0.00029
F7 0.00025 -0.00147 -0.00129
F8 -0.00045 -0.00547 -0.00543
F9 -0.00053 0.00064 -0.00179
F10 -0.00047 -0.00039 0.00084
F11 -0.00534 -0.00530 -0.00011
F12 -0.00385 0.00365 -0.00278
F13 -0.00097 -0.00155 -0.00320
F14 0.00086 0.00096 -0.00006
F15 0.01088 0.00246 -0.01148
F16 0.00005 0.00015 -0.00334
F17 -0.00596 -0.01588 0.24136
F18 0.00200 0.00341 -0.00151
F19 0.00428 0.00393 -0.00583
F20 0.01017 -0.00017 0.00766
F21 0.00058 0.00146 -0.00143
F22 -0.01846 0.00715 -0.02126
F23 -0.00087 -0.00320 -0.00243
F24 -0.00137 0.01045 0.00415
F25 0.00062 0.00199 -0.00014
F26 -0.00064 0.00076 0.00206
F27 0.00115 -0.00094 -0.00049
F28 -0.00090 -0.00130 -0.00160
F29 -0.00052 0.00111 0.00059
F30 -0.00054 -0.00096 0.00080
F31 -0.00060 0.00298 -0.00080
F32 0.00027 0.00123 0.00351
F33 0.00036 0.00272 -0.00053
F34 0.00897 0.00967 -0.01890
F35 0.00022 -0.00149 -0.00370
F36 0.00526 -0.01364 -0.00545
S1 -0.00261 0.00285 0.00304
S2 -0.00328 0.00211 -0.00342
S3 0.00065 0.00338 -0.00193
S4 0.00163 0.00055 0.00240
S5 0.00014 -0.00237 -0.00333
S6 0.00249 -0.00321 -0.00046
Ca1 0.00180 0.00365 0.00669
Ca2 0.00005 -0.00373 0.00445
Ca3 0.00037 -0.00674 0.00248
Ca4 -0.00294 0.00072 -0.01851
Ca5 -0.00211 -0.00400 0.00436
Ca6 -0.01685 -0.00897 -0.06960
Sc1 0.00053 -0.00658 -0.00062
Sc2 -0.00150 -0.00260 0.00376
Sc3 -0.00003 0.00498 0.00919
Sc4 0.00010 0.00048 0.00884
Cr1 0.00113 -0.00141 0.00107
Cr2 -0.00023 0.00773 0.00025
Cr3 0.01075 0.01601 -0.09970
Cr4 -0.00051 0.00659 0.00335

F18 moved by 0.01500 -0.00001 0.00000
F1 0.00002 -0.00028 0.00091
F2 -0.00112 -0.00259 0.00252
F3 -0.00042 -0.00132 0.00110
F4 -0.00020 -0.00120 -0.00146
F5 0.00001 0.00006 -0.00006
F6 -0.00375 0.00148 0.00137
F7 0.00062 -0.00129 0.00026
F8 0.00060 -0.00008 0.00013
F9 0.00035 0.00002 -0.00094
F10 -0.00074 0.00027 0.00062
F11 0.00006 -0.00090 0.00066
F12 0.01236 -0.01249 0.00678
F13 -0.00077 0.00077 0.00045
F14 0.00650 -0.00680 0.00531
F15 -0.00186 0.00087 -0.00204
F16 0.00185 0.00040 -0.00072
F17 -0.00141 0.00011 0.00117
F18 -0.04824 0.00022 -0.00228
F19 0.01677 0.01790 -0.00122
F20 0.00104 -0.00082 0.00103
F21 0.01153 0.01656 -0.00745
F22 -0.00029 0.00005 0.00028
F23 -0.00191 -0.00137 0.00015
F24 0.00090 0.00011 -0.00017
F25 0.00029 0.00118 -0.00031
F26 -0.00047 -0.00033 -0.00037
F27 0.00140 -0.00008 -0.00041
F28 -0.00263 0.00026 0.00162
F29 -0.00004 0.00037 0.00052
F30 -0.00059 0.00006 0.00079
F31 -0.00094 0.00018 -0.00037
F32 0.00036 0.00125 -0.00039
F33 0.00065 0.00089 -0.00010
F34 0.00024 0.00084 0.00128
F35 0.00179 -0.00813 -0.00593
F36 -0.00003 -0.00022 -0.00058
S1 -0.00072 -0.00086 0.00217
S2 -0.00352 0.00124 -0.00361
S3 -0.00169 0.00391 -0.00051
S4 0.00209 0.00189 0.00170
S5 0.00237 -0.00244 -0.00009
S6 0.00382 -0.00242 -0.00080
Ca1 0.00387 -0.00031 0.00170
Ca2 -0.00253 -0.00020 -0.00111
Ca3 0.00078 -0.00236 -0.00132
Ca4 0.00093 0.00021 -0.00062
Ca5 -0.01997 -0.00017 0.00252
Ca6 -0.00355 -0.00334 0.00210
Sc1 -0.00185 -0.00079 0.00256
Sc2 0.01323 -0.00215 -0.00105
Sc3 0.00005 0.00145 -0.00145
Sc4 0.01636 -0.00214 -0.00136
Cr1 0.00177 0.00023 0.00000
Cr2 -0.00008 0.00121 -0.00032
Cr3 -0.00074 -0.00008 -0.00155
Cr4 -0.00237 0.00114 -0.00119

F18 moved by -0.01500 0.00001 0.00000
F1 -0.00016 0.00053 0.00088
F2 0.00099 0.00227 -0.00220
F3 -0.00061 -0.00113 0.00160
F4 0.00102 0.00215 0.00020
F5 0.00003 0.00062 -0.00031
F6 0.00307 -0.00004 0.00129
F7 -0.00043 0.00057 -0.00012
F8 -0.00063 -0.00058 0.00047
F9 -0.00043 -0.00046 0.00031
F10 -0.00057 -0.00045 0.00127
F11 -0.00009 -0.00017 0.00031
F12 -0.01224 0.01117 -0.00571
F13 -0.00100 0.00073 0.00068
F14 -0.00415 0.00689 -0.00334
F15 0.00133 -0.00104 -0.00235
F16 0.00079 0.00113 -0.00073
F17 -0.00137 0.00000 0.00104
F18 0.05247 0.00040 0.00101
F19 -0.01282 -0.01854 0.00024
F20 0.00104 -0.00079 0.00087
F21 -0.01014 -0.01529 0.00628
F22 -0.00035 0.00014 0.00020
F23 0.00085 -0.00093 0.00107
F24 0.00080 0.00027 -0.00023
F25 0.00023 0.00111 -0.00021
F26 -0.00038 -0.00021 -0.00053
F27 0.00079 0.00036 -0.00054
F28 -0.00243 0.00079 0.00165
F29 0.00023 0.00039 0.00073
F30 -0.00010 0.00033 0.00069
F31 -0.00071 -0.00016 -0.00050
F32 0.00040 0.00143 -0.00030
F33 0.00041 0.00095 -0.00068
F34 0.00038 0.00098 0.00117
F35 -0.00292 0.00562 0.00475
F36 -0.00008 0.00038 -0.00045
S1 -0.00468 0.00161 0.00246
S2 -0.00308 0.00223 -0.00370
S3 0.00087 0.00179 -0.00306
S4 0.00172 0.00173 0.00197
S5 0.00056 -0.00293 -0.00159
S6 0.00071 -0.00353 0.00182
Ca1 0.00312 -0.00242 -0.00088
Ca2 0.00059 0.00045 -0.00262
Ca3 0.00079 -0.00288 -0.00046
Ca4 0.00045 -0.00007 0.00002
Ca5 0.01452 -0.00024 -0.00058
Ca6 0.00209 -0.00269 0.00036
Sc1 -0.00173 -0.00087 0.00278
Sc2 -0.01519 0.00159 -0.00003
Sc3 0.00034 0.00052 -0.00090
Sc4 -0.01269 0.00638 0.00006
Cr1 0.00075 0.00175 -0.00089
Cr2 -0.00019 -0.00082 -0.00108
Cr3 -0.00060 -0.00033 -0.00146
Cr4 -0.00139 -0.00077 -0.00075

F18 moved by 0.00099 0.01497 0.00000
F1 0.00021 0.00546 0.00161
F2 0.01033 0.01822 -0.01657
F3 -0.00076 -0.00051 0.00219
F4 -0.00225 0.01563 0.01199
F5 -0.00022 0.00437 -0.00129
F6 0.00238 -0.00722 -0.01286
F7 -0.00980 0.02203 -0.00435
F8 0.00004 0.00307 0.00066
F9 0.00036 -0.00319 -0.00031
F10 -0.00062 -0.00384 0.00263
F11 -0.00008 0.00177 -0.00050
F12 -0.01785 0.00199 -0.00719
F13 -0.00067 0.00589 0.00392
F14 -0.01266 -0.00054 -0.00373
F15 0.00381 0.00635 -0.01702
F16 0.00058 0.00286 0.00022
F17 -0.00075 0.00041 -0.00251
F18 -0.00161 -0.22283 0.04801
F19 0.02776 0.01004 0.00012
F20 0.00080 -0.00041 -0.00045
F21 0.02316 0.00718 -0.00609
F22 -0.00070 0.00073 -0.00078
F23 0.00439 0.00657 0.00824
F24 0.00051 0.00157 -0.00098
F25 0.00132 0.00100 -0.00136
F26 -0.00006 0.00123 -0.00214
F27 -0.00176 0.00294 -0.00109
F28 -0.00266 0.00397 0.00313
F29 -0.00059 0.00017 -0.00053
F30 0.00187 0.00275 0.00023
F31 -0.00047 -0.00079 -0.00252
F32 0.00031 0.00171 -0.00056
F33 0.00044 0.00090 -0.00298
F34 0.00092 0.00309 -0.00130
F35 -0.01191 0.00141 0.01280
F36 0.00002 0.00535 -0.00037
S1 -0.00326 0.00132 0.00367
S2 -0.00323 0.00119 -0.00360
S3 -0.00089 0.00247 -0.00169
S4 0.00109 0.00200 0.00152
S5 0.00258 -0.00275 -0.00149
S6 0.00318 -0.00256 0.00016
Ca1 0.00408 -0.00423 -0.00667
Ca2 -0.00395 -0.00577 0.00328
Ca3 0.00227 -0.00702 0.00466
Ca4 0.00117 -0.00329 0.00649
Ca5 -0.00179 0.02226 -0.00376
Ca6 -0.00179 -0.00652 0.00895
Sc1 -0.00173 -0.00181 0.00605
Sc2 -0.01322 0.07249 -0.02639
Sc3 -0.00110 -0.01313 -0.00432
Sc4 0.00308 0.06823 0.00209
Cr1 -0.00184 0.00657 0.00466
Cr2 0.00022 -0.01269 -0.00511
Cr3 -0.00111 -0.00256 0.00211
Cr4 0.00269 -0.01354 0.00112

F18 moved by -0.00099 -0.01497 0.00000
F1 -0.00036 -0.00521 0.00016
F2 -0.01013 -0.01812 0.01651
F3 -0.00028 -0.00190 0.00049
F4 0.00301 -0.01445 -0.01301
F5 0.00024 -0.00370 0.00094
F6 -0.00306 0.00844 0.01558
F7 0.01028 -0.02334 0.00461
F8 -0.00004 -0.00370 -0.00006
F9 -0.00043 0.00273 -0.00029
F10 -0.00069 0.00368 -0.00077
F11 0.00007 -0.00281 0.00151
F12 0.01799 -0.00273 0.00817
F13 -0.00108 -0.00442 -0.00280
F14 0.01487 0.00023 0.00581
F15 -0.00446 -0.00657 0.01300
F16 0.00203 -0.00130 -0.00170
F17 -0.00204 -0.00027 0.00473
F18 0.00537 0.22541 -0.04431
F19 -0.02410 -0.01012 -0.00115
F20 0.00128 -0.00118 0.00234
F21 -0.02159 -0.00648 0.00506
F22 0.00006 -0.00052 0.00126
F23 -0.00557 -0.00894 -0.00719
F24 0.00120 -0.00119 0.00058
F25 -0.00081 0.00127 0.00083
F26 -0.00080 -0.00179 0.00125
F27 0.00398 -0.00270 0.00018
F28 -0.00238 -0.00291 0.00010
F29 0.00080 0.00056 0.00179
F30 -0.00256 -0.00239 0.00128
F31 -0.00118 0.00075 0.00163
F32 0.00044 0.00094 -0.00006
F33 0.00061 0.00091 0.00218
F34 -0.00028 -0.00126 0.00371
F35 0.01102 -0.00362 -0.01410
F36 -0.00015 -0.00518 -0.00063
S1 -0.00202 -0.00067 0.00094
S2 -0.00336 0.00229 -0.00371
S3 0.00002 0.00330 -0.00199
S4 0.00274 0.00160 0.00216
S5 0.00038 -0.00258 -0.00018
S6 0.00134 -0.00342 0.00086
Ca1 0.00288 0.00144 0.00761
Ca2 0.00195 0.00612 -0.00700
Ca3 -0.00068 0.00177 -0.00632
Ca4 0.00020 0.00340 -0.00717
Ca5 -0.00353 -0.02280 0.00548
Ca6 0.00037 0.00037 -0.00651
Sc1 -0.00184 0.00024 -0.00072
Sc2 0.01037 -0.06477 0.02093
Sc3 0.00157 0.01510 0.00205
Sc4 0.00145 -0.07425 -0.00381
Cr1 0.00438 -0.00453 -0.00558
Cr2 -0.00048 0.01306 0.00357
Cr3 -0.00023 0.00212 -0.00509
Cr4 -0.00659 0.01403 -0.00317

F18 moved by 0.00208 0.00369 0.01439
F1 -0.00001 0.00009 0.00102
F2 -0.00067 -0.00101 0.00172
F3 -0.00056 -0.00160 0.00231
F4 0.00007 0.00402 -0.00229
F5 -0.00002 0.00110 -0.00131
F6 -0.00385 -0.00512 0.01939
F7 -0.00201 0.00416 -0.00106
F8 0.00020 -0.00005 -0.00039
F9 -0.00045 -0.00052 0.00010
F10 -0.00059 0.00112 0.00277
F11 0.00001 -0.00098 -0.00005
F12 0.00337 -0.00630 -0.00187
F13 -0.00095 0.00078 0.00010
F14 0.00383 -0.00326 0.00049
F15 -0.00052 -0.00479 -0.00362
F16 0.00101 0.00134 -0.00035
F17 -0.00158 -0.00049 0.00153
F18 -0.00666 -0.01072 -0.05109
F19 0.00979 0.00616 -0.00621
F20 0.00121 -0.00128 0.00140
F21 0.00090 0.00053 -0.00573
F22 -0.00031 -0.00037 0.00076
F23 0.00014 0.00056 0.00089
F24 0.00092 -0.00025 0.00009
F25 -0.00105 0.00147 0.00140
F26 -0.00046 -0.00062 0.00013
F27 0.00050 0.00075 -0.00089
F28 -0.00253 0.00072 0.00229
F29 0.00108 0.00062 0.00230
F30 0.00012 0.00077 0.00037
F31 -0.00120 -0.00086 0.00033
F32 0.00039 0.00200 0.00023
F33 0.00068 0.00076 0.00052
F34 0.00011 0.00047 0.00202
F35 -0.00603 0.00562 0.00282
F36 -0.00013 0.00008 -0.00063
S1 -0.00394 0.00166 0.00283
S2 -0.00318 0.00155 -0.00336
S3 0.00113 0.00194 0.00125
S4 0.00119 0.00212 0.00085
S5 0.00196 -0.00293 -0.00056
S6 0.00324 -0.00270 -0.00078
Ca1 0.00348 -0.00327 -0.00279
Ca2 -0.00100 0.00112 -0.00168
Ca3 0.00051 -0.00147 -0.00223
Ca4 0.00055 0.00153 -0.00087
Ca5 -0.00329 0.00166 0.00585
Ca6 -0.00077 -0.00162 0.00331
Sc1 -0.00194 -0.00105 -0.00003
Sc2 0.00214 -0.02122 0.02291
Sc3 -0.00007 -0.00075 -0.00095
Sc4 0.00254 0.03144 0.01595
Cr1 0.00457 -0.00052 -0.00746
Cr2 -0.00011 -0.00198 -0.00025
Cr3 -0.00053 0.00095 -0.00284
Cr4 -0.00102 -0.00139 0.00134

F18 moved by -0.00208 -0.00369 -0.01439
F1 -0.00013 0.00015 0.00077
F2 0.00055 0.00066 -0.00138
F3 -0.00047 -0.00086 0.00040
F4 0.00074 -0.00299 0.00103
F5 0.00006 -0.00042 0.00095
F6 0.00328 0.00680 -0.01740
F7 0.00223 -0.00494 0.00119
F8 -0.00022 -0.00059 0.00099
F9 0.00040 0.00008 -0.00068
F10 -0.00071 -0.00131 -0.00088
F11 -0.00003 -0.00009 0.00102
F12 -0.00354 0.00538 0.00268
F13 -0.00083 0.00071 0.00102
F14 -0.00139 0.00316 0.00163
F15 -0.00005 0.00454 -0.00073
F16 0.00164 0.00018 -0.00109
F17 -0.00120 0.00060 0.00067
F18 0.01051 0.01093 0.04963
F19 -0.00548 -0.00618 0.00534
F20 0.00087 -0.00033 0.00049
F21 0.00012 0.00014 0.00478
F22 -0.00032 0.00056 -0.00027
F23 -0.00122 -0.00287 0.00033
F24 0.00078 0.00064 -0.00049
F25 0.00159 0.00083 -0.00193
F26 -0.00039 0.00008 -0.00103
F27 0.00169 -0.00047 -0.00006
F28 -0.00253 0.00033 0.00099
F29 -0.00089 0.00014 -0.00106
F30 -0.00080 -0.00037 0.00111
F31 -0.00045 0.00089 -0.00120
F32 0.00036 0.00068 -0.00091
F33 0.00038 0.00109 -0.00128
F34 0.00051 0.00135 0.00045
F35 0.00507 -0.00812 -0.00396
F36 0.00001 0.00008 -0.00040
S1 -0.00137 -0.00092 0.00177
S2 -0.00341 0.00192 -0.00395
S3 -0.00192 0.00378 -0.00478
S4 0.00261 0.00151 0.00278
S5 0.00099 -0.00243 -0.00106
S6 0.00131 -0.00325 0.00177
Ca1 0.00350 0.00054 0.00360
Ca2 -0.00094 -0.00083 -0.00211
Ca3 0.00106 -0.00377 0.00043
Ca4 0.00083 -0.00138 0.00027
Ca5 -0.00210 -0.00213 -0.00403
Ca6 -0.00066 -0.00443 -0.00080
Sc1 -0.00163 -0.00063 0.00535
Sc2 -0.00412 0.02135 -0.02382
Sc3 0.00048 0.00272 -0.00140
Sc4 0.00131 -0.02785 -0.01679
Cr1 -0.00212 0.00252 0.00661
Cr2 -0.00016 0.00235 -0.00115
Cr3 -0.00080 -0.00135 -0.00017
Cr4 -0.00276 0.00177 -0.00328

F19 moved by 0.01500 -0.00001 0.00000
F1 -0.00044 -0.00081 0.00054
F2 0.00062 0.00011 -0.00029
F3 -0.00030 -0.00132 0.00076
F4 0.00029 0.00067 -0.00023
F5 -0.00058 -0.00019 0.00038
F6 0.00023 0.00107 -0.00008
F7 0.00451 -0.00893 0.00177
F8 0.00237 0.00699 -0.00011
F9 0.00177 -0.00145 0.00420
F10 -0.00037 0.00080 0.00029
F11 0.00200 0.00024 0.00066
F12 0.03403 0.00351 -0.00025
F13 -0.00046 0.00035 0.00045
F14 -0.00160 -0.00188 0.00091
F15 0.00652 -0.00570 0.02029
F16 0.00109 0.00173 -0.00038
F17 -0.00289 -0.00005 -0.00085
F18 0.01697 0.02542 -0.00099
F19 -0.15776 0.03133 0.00202
F20 0.00138 -0.00073 0.00103
F21 0.00533 -0.00321 -0.00161
F22 -0.00056 0.00018 0.00018
F23 0.00367 -0.02061 -0.01880
F24 0.00085 0.00005 -0.00018
F25 0.00029 0.00098 -0.00005
F26 -0.00060 -0.00088 -0.00009
F27 0.00152 -0.00016 -0.00028
F28 -0.00280 -0.00100 0.00039
F29 0.00034 0.00021 0.00070
F30 -0.00013 0.00000 0.00086
F31 -0.00052 -0.00039 -0.00039
F32 0.00029 0.00092 0.00010
F33 0.00030 0.00059 -0.00029
F34 0.00049 0.00074 0.00104
F35 0.01090 0.00257 -0.00737
F36 -0.00121 -0.00021 -0.00040
S1 -0.00355 -0.00240 0.00001
S2 -0.00317 0.00197 -0.00344
S3 -0.00081 0.00259 -0.00213
S4 0.00208 0.00177 0.00085
S5 0.00246 -0.00262 -0.00059
S6 0.00233 -0.00308 0.00041
Ca1 0.00083 -0.00112 0.00340
Ca2 -0.00102 0.00187 -0.00223
Ca3 0.00079 -0.00190 -0.00052
Ca4 0.00016 0.00183 -0.00346
Ca5 0.01711 -0.01689 0.00990
Ca6 0.01100 0.00030 -0.00367
Sc1 -0.00138 0.00000 0.00215
Sc2 -0.00153 -0.00671 0.00299
Sc3 0.00677 0.00324 -0.00205
Sc4 0.05146 -0.01275 -0.00040
Cr1 -0.00119 0.00063 -0.00081
Cr2 0.00022 0.00098 -0.00164
Cr3 -0.00096 -0.00031 -0.00079
Cr4 -0.00698 0.00163 -0.00194

F19 moved by -0.01500 0.00001 0.00000
F1 0.00030 0.00107 0.00125
F2 -0.00067 -0.00034 0.00052
F3 -0.00073 -0.00112 0.00193
F4 0.00051 0.00033 -0.00097
F5 0.00060 0.00087 -0.00074
F6 -0.00089 0.00038 0.00258
F7 -0.00420 0.00784 -0.00156
F8 -0.00228 -0.00759 0.00071
F9 -0.00183 0.00102 -0.00487
F10 -0.00095 -0.00099 0.00157
F11 -0.00197 -0.00128 0.00033
F12 -0.03445 -0.00431 0.00159
F13 -0.00130 0.00115 0.00068
F14 0.00402 0.00175 0.00119
F15 -0.00721 0.00541 -0.02417
F16 0.00157 -0.00020 -0.00106
F17 0.00009 0.00017 0.00303
F18 -0.01262 -0.02457 0.00019
F19 0.15623 -0.03154 -0.00304
F20 0.00071 -0.00087 0.00086
F21 -0.00420 0.00404 0.00065
F22 -0.00008 0.00002 0.00031
F23 -0.00500 0.01802 0.01972
F24 0.00085 0.00034 -0.00023
F25 0.00024 0.00131 -0.00049
F26 -0.00025 0.00033 -0.00081
F27 0.00069 0.00042 -0.00066
F28 -0.00227 0.00205 0.00287
F29 -0.00016 0.00054 0.00053
F30 -0.00056 0.00038 0.00063
F31 -0.00113 0.00040 -0.00049
F32 0.00046 0.00176 -0.00078
F33 0.00076 0.00125 -0.00050
F34 0.00014 0.00109 0.00140
F35 -0.01187 -0.00491 0.00603
F36 0.00107 0.00038 -0.00063
S1 -0.00171 0.00306 0.00457
S2 -0.00343 0.00150 -0.00386
S3 -0.00007 0.00311 -0.00151
S4 0.00174 0.00185 0.00280
S5 0.00050 -0.00274 -0.00107
S6 0.00221 -0.00288 0.00058
Ca1 0.00615 -0.00158 -0.00250
Ca2 -0.00096 -0.00161 -0.00152
Ca3 0.00079 -0.00335 -0.00123
Ca4 0.00123 -0.00168 0.00282
Ca5 -0.02402 0.01810 -0.00899
Ca6 -0.01261 -0.00663 0.00665
Sc1 -0.00219 -0.00165 0.00321
Sc2 -0.00049 0.00685 -0.00440
Sc3 -0.00632 -0.00137 -0.00036
Sc4 -0.04014 0.01493 -0.00071
Cr1 0.00370 0.00137 0.00000
Cr2 -0.00049 -0.00062 0.00021
Cr3 -0.00038 -0.00012 -0.00220
Cr4 0.00308 -0.00119 -0.00006

F19 moved by 0.00099 0.01497 0.00000
F1 0.00044 0.00278 0.00177
F2 0.00030 0.00226 -0.00118
F3 -0.00044 -0.00181 0.00192
F4 0.00012 0.00376 0.00126
F5 -0.00052 0.00231 -0.00097
F6 0.00034 0.00088 -0.00044
F7 -0.00070 -0.00055 -0.00006
F8 0.00781 0.01214 -0.00105
F9 -0.00138 0.00075 -0.00433
F10 -0.00076 -0.00167 0.00149
F11 0.00167 0.00076 -0.00032
F12 -0.00122 -0.00626 0.00092
F13 -0.00051 0.00318 0.00207
F14 0.00205 0.00339 0.00033
F15 -0.00619 -0.00418 -0.00914
F16 0.00249 0.00053 0.00101
F17 -0.00214 -0.00052 -0.00284
F18 0.02150 0.01071 0.00110
F19 0.02371 -0.08395 0.00823
F20 0.00107 -0.00095 0.00044
F21 -0.00060 0.00477 -0.00051
F22 -0.00054 0.00009 -0.00003
F23 -0.01744 0.01049 0.02245
F24 0.00060 0.00114 -0.00074
F25 0.00092 0.00170 -0.00101
F26 -0.00012 0.00076 -0.00133
F27 0.00032 0.00167 -0.00106
F28 -0.00311 0.00200 0.00356
F29 -0.00072 0.00101 0.00000
F30 0.00095 0.00171 0.00000
F31 -0.00099 0.00113 -0.00090
F32 0.00045 0.00241 -0.00181
F33 0.00069 0.00166 -0.00108
F34 0.00041 0.00171 0.00078
F35 -0.00354 -0.00572 0.00077
F36 -0.00094 0.00265 -0.00142
S1 -0.00446 0.00660 0.00652
S2 -0.00330 0.00171 -0.00400
S3 0.00070 0.00214 -0.00095
S4 0.00140 0.00209 0.00288
S5 0.00042 -0.00381 -0.00098
S6 0.00202 -0.00265 0.00133
Ca1 0.00471 0.00057 -0.00286
Ca2 -0.00122 -0.00424 -0.00083
Ca3 0.00112 -0.00470 -0.00051
Ca4 0.00124 0.00001 0.00298
Ca5 -0.02443 0.02537 -0.01116
Ca6 0.00328 0.00999 -0.00798
Sc1 -0.00192 -0.00336 0.00496
Sc2 -0.00197 -0.00869 0.00101
Sc3 -0.00045 -0.00817 -0.00806
Sc4 0.00306 0.02548 -0.00436
Cr1 0.00211 0.00107 0.00251
Cr2 0.00015 -0.00568 0.00022
Cr3 -0.00112 -0.00051 0.00033
Cr4 -0.00513 -0.00601 0.00100

F19 moved by -0.00099 -0.01497 0.00000
F1 -0.00059 -0.00252 0.00002
F2 -0.00036 -0.00251 0.00142
F3 -0.00060 -0.00064 0.00077
F4 0.00069 -0.00277 -0.00247
F5 0.00056 -0.00163 0.00061
F6 -0.00097 0.00056 0.00295
F7 0.00093 -0.00020 0.00021
F8 -0.00811 -0.01318 0.00171
F9 0.00132 -0.00120 0.00367
F10 -0.00055 0.00147 0.00040
F11 -0.00169 -0.00180 0.00130
F12 0.00111 0.00529 -0.00010
F13 -0.00127 -0.00168 -0.00094
F14 0.00037 -0.00349 0.00176
F15 0.00556 0.00413 0.00464
F16 0.00014 0.00102 -0.00247
F17 -0.00063 0.00063 0.00506
F18 -0.01683 -0.01035 -0.00185
F19 -0.01813 0.08318 -0.00881
F20 0.00102 -0.00066 0.00144
F21 0.00174 -0.00397 -0.00046
F22 -0.00010 0.00012 0.00052
F23 0.01676 -0.01281 -0.02172
F24 0.00110 -0.00075 0.00034
F25 -0.00040 0.00059 0.00046
F26 -0.00073 -0.00130 0.00042
F27 0.00188 -0.00139 0.00012
F28 -0.00194 -0.00093 -0.00029
F29 0.00092 -0.00025 0.00126
F30 -0.00165 -0.00132 0.00149
F31 -0.00066 -0.00113 0.00002
F32 0.00030 0.00027 0.00113
F33 0.00036 0.00017 0.00030
F34 0.00022 0.00013 0.00166
F35 0.00240 0.00330 -0.00182
F36 0.00083 -0.00248 0.00040
S1 -0.00089 -0.00576 -0.00180
S2 -0.00329 0.00176 -0.00331
S3 -0.00154 0.00356 -0.00266
S4 0.00241 0.00152 0.00079
S5 0.00251 -0.00157 -0.00068
S6 0.00250 -0.00331 -0.00031
Ca1 0.00227 -0.00333 0.00366
Ca2 -0.00074 0.00451 -0.00291
Ca3 0.00046 -0.00056 -0.00124
Ca4 0.00014 0.00010 -0.00355
Ca5 0.01770 -0.02504 0.01233
Ca6 -0.00501 -0.01622 0.01112
Sc1 -0.00165 0.00171 0.00039
Sc2 -0.00014 0.00890 -0.00246
Sc3 0.00084 0.01009 0.00578
Sc4 0.00050 -0.02179 0.00298
Cr1 0.00036 0.00096 -0.00334
Cr2 -0.00043 0.00606 -0.00165
Cr3 -0.00022 0.00009 -0.00333
Cr4 0.00141 0.00639 -0.00299

F19 moved by 0.00208 0.00369 0.01439
F1 0.00026 0.00158 0.00151
F2 0.00005 -0.00021 0.00008
F3 -0.00081 -0.00063 0.00317
F4 0.00051 0.00007 -0.00205
F5 -0.00039 0.00148 -0.00255
F6 -0.00088 -0.00016 0.00150
F7 -0.00003 -0.00082 -0.00194
F8 0.00240 0.00238 -0.00426
F9 0.00146 -0.00149 0.00230
F10 -0.00064 -0.00039 0.00245
F11 -0.00178 -0.00338 -0.00067
F12 -0.00360 0.00039 -0.00400
F13 -0.00076 0.00038 -0.00060
F14 0.00002 -0.00190 0.00040
F15 0.01781 -0.00761 0.01479
F16 0.00211 0.00265 0.00021
F17 -0.00120 -0.00037 0.00519
F18 0.00787 0.00632 -0.00599
F19 -0.00948 -0.00802 -0.08763
F20 0.00135 -0.00104 0.00204
F21 0.00274 -0.00237 -0.00187
F22 -0.00010 -0.00012 0.00148
F23 -0.02095 0.02262 0.01737
F24 0.00096 -0.00038 0.00036
F25 -0.00041 0.00117 0.00091
F26 -0.00060 -0.00113 0.00060
F27 0.00089 0.00026 -0.00100
F28 -0.00269 0.00239 0.00365
F29 0.00086 0.00035 0.00180
F30 -0.00001 0.00029 0.00015
F31 -0.00072 -0.00056 0.00009
F32 0.00042 0.00177 -0.00012
F33 0.00045 0.00091 0.00072
F34 0.00002 0.00067 0.00273
F35 0.00284 -0.00038 -0.00386
F36 0.00031 -0.00259 -0.00102
S1 -0.00591 0.00642 0.00759
S2 -0.00320 0.00196 -0.00355
S3 0.00056 0.00364 -0.00119
S4 0.00165 0.00156 0.00209
S5 0.00093 -0.00208 -0.00106
S6 0.00187 -0.00309 0.00085
Ca1 0.00486 -0.00249 -0.00419
Ca2 -0.00126 0.00120 -0.00239
Ca3 0.00077 -0.00277 -0.00288
Ca4 -0.00017 0.00264 -0.00395
Ca5 0.00323 -0.00426 0.01040
Ca6 -0.00631 -0.01257 0.02844
Sc1 -0.00167 -0.00023 -0.00007
Sc2 -0.00078 0.00040 0.00314
Sc3 -0.00160 -0.00908 -0.00032
Sc4 0.01154 0.00253 0.02543
Cr1 0.00038 0.00161 -0.00418
Cr2 -0.00012 0.00131 0.00207
Cr3 -0.00004 0.00033 -0.00558
Cr4 -0.00281 0.00080 0.00338

F19 moved by -0.00208 -0.00369 -0.01439
F1 -0.00041 -0.00133 0.00029
F2 -0.00012 -0.00005 0.00017
F3 -0.00022 -0.00182 -0.00047
F4 0.00030 0.00090 0.00082
F5 0.00043 -0.00080 0.00219
F6 0.00023 0.00162 0.00104
F7 0.00026 0.00006 0.00209
F8 -0.00239 -0.00298 0.00488
F9 -0.00153 0.00105 -0.00289
F10 -0.00067 0.00020 -0.00056
F11 0.00172 0.00229 0.00163
F12 0.00344 -0.00136 0.00477
F13 -0.00101 0.00112 0.00172
F14 0.00240 0.00178 0.00171
F15 -0.01780 0.00714 -0.01866
F16 0.00053 -0.00114 -0.00166
F17 -0.00158 0.00048 -0.00297
F18 -0.00379 -0.00628 0.00511
F19 0.01365 0.00948 0.08531
F20 0.00073 -0.00057 -0.00015
F21 -0.00161 0.00315 0.00090
F22 -0.00054 0.00032 -0.00099
F23 0.02052 -0.02556 -0.01651
F24 0.00074 0.00076 -0.00077
F25 0.00093 0.00112 -0.00144
F26 -0.00025 0.00058 -0.00150
F27 0.00129 0.00002 0.00006
F28 -0.00237 -0.00134 -0.00038
F29 -0.00066 0.00041 -0.00055
F30 -0.00067 0.00011 0.00132
F31 -0.00093 0.00057 -0.00096
F32 0.00033 0.00092 -0.00057
F33 0.00061 0.00092 -0.00149
F34 0.00060 0.00115 -0.00027
F35 -0.00399 -0.00199 0.00282
F36 -0.00042 0.00274 -0.00001
S1 0.00049 -0.00552 -0.00282
S2 -0.00339 0.00152 -0.00376
S3 -0.00141 0.00211 -0.00244
S4 0.00216 0.00206 0.00157
S5 0.00203 -0.00326 -0.00059
S6 0.00265 -0.00288 0.00017
Ca1 0.00212 -0.00026 0.00501
Ca2 -0.00071 -0.00092 -0.00138
Ca3 0.00081 -0.00248 0.00111
Ca4 0.00154 -0.00249 0.00334
Ca5 -0.00868 0.00392 -0.00846
Ca6 0.00422 0.00563 -0.02474
Sc1 -0.00190 -0.00143 0.00540
Sc2 -0.00130 -0.00012 -0.00462
Sc3 0.00200 0.01106 -0.00208
Sc4 -0.00791 0.00105 -0.02688
Cr1 0.00211 0.00039 0.00331
Cr2 -0.00015 -0.00093 -0.00346
Cr3 -0.00129 -0.00073 0.00256
Cr4 -0.00097 -0.00043 -0.00529

F20 moved by 0.01500 -0.00001 0.00000
F1 0.00143 -0.00030 0.00095
F2 -0.00100 -0.00009 -0.00057
F3 0.00047 0.01396 0.00836
F4 0.00039 0.00091 -0.00028
F5 0.00019 0.00012 0.00066
F6 -0.00041 0.00080 0.00139
F7 0.00005 -0.00040 0.00057
F8 -0.00022 -0.00050 0.00086
F9 -0.00006 -0.00027 -0.00028
F10 -0.00084 0.00087 0.00067
F11 -0.00270 -0.00008 0.00196
F12 -0.00041 -0.00053 0.00070
F13 -0.00088 0.00120 0.00178
F14 0.00151 -0.00024 0.00126
F15 0.00106 -0.00205 0.00100
F16 0.00243 0.00081 0.00051
F17 0.00903 0.00205 -0.01054
F18 0.00206 -0.00016 -0.00016
F19 0.00248 -0.00001 -0.00021
F20 -0.22045 -0.02722 -0.05684
F21 0.00037 0.00026 -0.00021
F22 0.04564 -0.00129 0.00052
F23 -0.00058 -0.00102 0.00117
F24 0.01191 -0.01529 -0.00171
F25 0.00075 0.00083 -0.00033
F26 0.01331 0.01607 -0.00167
F27 0.00124 0.00027 -0.00035
F28 -0.00311 -0.00048 0.00048
F29 0.00041 0.00083 0.00021
F30 -0.00046 0.00033 0.00113
F31 -0.00243 -0.00032 -0.00067
F32 0.00113 0.00149 -0.00060
F33 0.00260 0.00061 -0.00063
F34 -0.00023 -0.00311 0.01625
F35 -0.00076 -0.00086 0.00019
F36 0.00266 0.00226 0.00159
S1 -0.00257 0.00056 0.00229
S2 -0.00285 -0.00068 -0.00245
S3 -0.00040 0.00298 -0.00140
S4 0.00155 0.00061 0.00122
S5 0.00157 -0.00278 -0.00055
S6 0.00266 -0.00392 -0.00029
Ca1 0.00586 -0.00412 -0.00310
Ca2 -0.00163 0.00286 -0.00460
Ca3 0.00581 0.00037 0.00108
Ca4 0.01800 0.00479 0.01610
Ca5 -0.00275 -0.00018 0.00050
Ca6 -0.00073 -0.00236 0.00447
Sc1 -0.01168 0.00104 0.00351
Sc2 -0.00112 0.00003 -0.00119
Sc3 -0.00128 0.00142 -0.00289
Sc4 0.00231 0.00204 -0.00317
Cr1 0.00182 0.00071 0.00002
Cr2 -0.00049 -0.00127 -0.00166
Cr3 0.12097 0.00901 0.02802
Cr4 -0.00144 -0.00059 -0.00312

F20 moved by -0.01500 0.00001 0.00000
F1 -0.00156 0.00054 0.00084
F2 0.00095 -0.00015 0.00082
F3 -0.00172 -0.01616 -0.00560
F4 0.00042 0.00007 -0.00095
F5 -0.00015 0.00056 -0.00103
F6 -0.00023 0.00066 0.00113
F7 0.00021 -0.00044 -0.00040
F8 0.00020 -0.00015 -0.00025
F9 -0.00001 -0.00017 -0.00033
F10 -0.00047 -0.00105 0.00122
F11 0.00270 -0.00093 -0.00086
F12 0.00030 -0.00040 0.00019
F13 -0.00089 0.00031 -0.00063
F14 0.00090 0.00012 0.00083
F15 -0.00161 0.00190 -0.00541
F16 0.00021 0.00073 -0.00195
F17 -0.01176 -0.00186 0.01251
F18 0.00207 0.00033 -0.00065
F19 0.00181 -0.00002 -0.00075
F20 0.21138 0.02499 0.05631
F21 0.00078 0.00052 -0.00076
F22 -0.04604 0.00152 0.00018
F23 -0.00050 -0.00130 0.00002
F24 -0.01012 0.01537 0.00125
F25 -0.00024 0.00146 -0.00020
F26 -0.01420 -0.01693 0.00076
F27 0.00094 0.00001 -0.00059
F28 -0.00192 0.00152 0.00275
F29 -0.00020 -0.00007 0.00104
F30 -0.00022 0.00007 0.00036
F31 0.00077 0.00038 -0.00024
F32 -0.00038 0.00118 -0.00009
F33 -0.00153 0.00121 -0.00014
F34 0.00057 0.00487 -0.01366
F35 -0.00032 -0.00152 -0.00130
F36 -0.00282 -0.00217 -0.00267
S1 -0.00274 0.00016 0.00231
S2 -0.00371 0.00418 -0.00486
S3 -0.00044 0.00273 -0.00224
S4 0.00224 0.00299 0.00243
S5 0.00137 -0.00259 -0.00111
S6 0.00188 -0.00204 0.00130
Ca1 0.00115 0.00138 0.00393
Ca2 -0.00032 -0.00257 0.00084
Ca3 -0.00465 -0.00584 -0.00233
Ca4 -0.01866 -0.00488 -0.01851
Ca5 -0.00269 -0.00027 0.00135
Ca6 -0.00061 -0.00368 -0.00198
Sc1 0.00809 -0.00263 0.00181
Sc2 -0.00098 0.00018 -0.00024
Sc3 0.00168 0.00054 0.00055
Sc4 0.00142 0.00155 0.00185
Cr1 0.00066 0.00126 -0.00088
Cr2 0.00022 0.00169 0.00026
Cr3 -0.10867 -0.00813 -0.02736
Cr4 -0.00235 0.00095 0.00111

F20 moved by 0.00099 0.01497 0.00000
F1 0.00040 -0.00137 -0.00019
F2 -0.00020 0.00051 -0.00150
F3 0.01269 0.00695 0.00914
F4 0.00046 0.00112 -0.00096
F5 0.00009 0.00007 0.00024
F6 -0.00016 0.00108 0.00056
F7 0.00042 -0.00105 0.00045
F8 -0.00029 -0.00068 0.00067
F9 -0.00035 0.00050 -0.00098
F10 -0.00058 0.00226 0.00130
F11 -0.00070 -0.00117 0.00345
F12 -0.00034 -0.00092 0.00004
F13 -0.00086 0.00070 0.00062
F14 0.00125 0.00032 0.00049
F15 -0.00008 -0.00113 -0.00178
F16 0.00202 0.00024 0.00022
F17 0.00262 -0.00142 -0.00034
F18 0.00205 0.00045 -0.00098
F19 0.00224 -0.00017 -0.00067
F20 -0.03896 -0.05995 -0.00854
F21 0.00036 0.00082 -0.00119
F22 0.00453 -0.00667 0.00116
F23 -0.00075 -0.00138 0.00095
F24 -0.00718 0.00040 -0.00153
F25 0.00129 0.00301 -0.00026
F26 0.01474 0.01298 0.00071
F27 0.00109 0.00037 -0.00028
F28 -0.00341 -0.00096 0.00294
F29 -0.00076 0.00213 0.00025
F30 -0.00031 0.00041 0.00107
F31 -0.00163 0.00314 -0.00229
F32 0.00071 0.00262 0.00143
F33 0.00135 0.00128 -0.00161
F34 -0.00323 -0.00299 0.00057
F35 -0.00053 -0.00092 -0.00042
F36 0.00022 -0.00016 0.00005
S1 -0.00271 0.00039 0.00201
S2 -0.00603 0.00580 -0.00469
S3 -0.00066 0.00267 -0.00204
S4 0.00212 0.00298 0.00261
S5 0.00155 -0.00292 -0.00101
S6 0.00210 -0.00284 0.00087
Ca1 0.00397 -0.00260 -0.00300
Ca2 -0.00084 0.00039 -0.00029
Ca3 0.00235 0.00658 -0.00204
Ca4 0.00394 0.00754 0.00125
Ca5 -0.00264 -0.00081 0.00213
Ca6 -0.00080 -0.00080 0.00240
Sc1 -0.00507 -0.00783 0.00336
Sc2 -0.00113 -0.00121 0.00149
Sc3 0.00037 0.00312 -0.00225
Sc4 0.00197 0.00250 -0.00056
Cr1 0.00131 -0.00408 0.00039
Cr2 -0.00030 -0.00082 -0.00211
Cr3 0.01430 0.03145 0.00119
Cr4 -0.00181 0.00006 -0.00250

F20 moved by -0.00099 -0.01497 0.00000
F1 -0.00056 0.00162 0.00198
F2 0.00015 -0.00075 0.00174
F3 -0.01325 -0.00911 -0.00617
F4 0.00035 -0.00013 -0.00026
F5 -0.00005 0.00061 -0.00061
F6 -0.00049 0.00038 0.00197
F7 -0.00016 0.00021 -0.00029
F8 0.00027 0.00004 -0.00006
F9 0.00029 -0.00094 0.00038
F10 -0.00073 -0.00246 0.00059
F11 0.00067 0.00014 -0.00245
F12 0.00022 -0.00002 0.00085
F13 -0.00091 0.00081 0.00051
F14 0.00116 -0.00043 0.00160
F15 -0.00048 0.00092 -0.00253
F16 0.00062 0.00129 -0.00167
F17 -0.00538 0.00150 0.00259
F18 0.00209 -0.00030 0.00017
F19 0.00206 0.00013 -0.00028
F20 0.04169 0.05842 0.01007
F21 0.00079 -0.00003 0.00022
F22 -0.00521 0.00685 -0.00070
F23 -0.00033 -0.00094 0.00025
F24 0.00904 -0.00002 0.00112
F25 -0.00077 -0.00072 -0.00027
F26 -0.01606 -0.01388 -0.00167
F27 0.00111 -0.00009 -0.00066
F28 -0.00165 0.00201 0.00032
F29 0.00095 -0.00138 0.00100
F30 -0.00037 -0.00002 0.00042
F31 -0.00001 -0.00315 0.00145
F32 0.00003 0.00006 -0.00212
F33 -0.00029 0.00057 0.00084
F34 0.00379 0.00487 0.00176
F35 -0.00056 -0.00146 -0.00068
F36 -0.00033 0.00034 -0.00106
S1 -0.00259 0.00033 0.00259
S2 -0.00068 -0.00216 -0.00264
S3 -0.00019 0.00303 -0.00159
S4 0.00168 0.00068 0.00106
S5 0.00139 -0.00244 -0.00065
S6 0.00244 -0.00311 0.00013
Ca1 0.00301 -0.00012 0.00382
Ca2 -0.00112 -0.00015 -0.00345
Ca3 -0.00091 -0.01194 0.00057
Ca4 -0.00238 -0.00733 -0.00173
Ca5 -0.00280 0.00037 -0.00028
Ca6 -0.00064 -0.00523 0.00005
Sc1 0.00154 0.00617 0.00197
Sc2 -0.00096 0.00141 -0.00292
Sc3 0.00004 -0.00115 -0.00008
Sc4 0.00180 0.00110 -0.00079
Cr1 0.00117 0.00610 -0.00126
Cr2 0.00003 0.00117 0.00070
Cr3 -0.01633 -0.03205 -0.00438
Cr4 -0.00198 0.00031 0.00053

F20 moved by 0.00208 0.00369 0.01439
F1 -0.00036 0.00092 0.00322
F2 -0.00011 -0.00180 0.00271
F3 0.00739 0.00928 0.00373
F4 0.00025 0.00166 0.00062
F5 0.00038 -0.00009 0.00233
F6 -0.00039 0.00041 0.00154
F7 0.00062 -0.00076 0.00164
F8 -0.00107 -0.00004 0.00276
F9 0.00006 -0.00070 -0.00006
F10 -0.00081 0.00036 0.00053
F11 -0.00199 0.00446 0.01187
F12 0.00003 -0.00143 0.00174
F13 -0.00098 0.00263 0.00408
F14 0.00139 -0.00063 0.00166
F15 0.00040 -0.00225 0.00194
F16 0.00176 0.00135 0.00040
F17 -0.00357 -0.00056 -0.00667
F18 0.00214 -0.00119 0.00028
F19 0.00229 -0.00053 0.00071
F20 -0.08935 -0.02364 -0.08802
F21 0.00062 -0.00020 0.00025
F22 0.00906 -0.00100 -0.00718
F23 -0.00006 0.00021 0.00236
F24 -0.00052 -0.00326 -0.00417
F25 0.00116 0.00120 -0.00109
F26 0.00708 0.00838 -0.00632
F27 0.00074 0.00083 -0.00002
F28 -0.00460 0.00294 0.00625
F29 -0.00048 0.00069 -0.00032
F30 0.00008 0.00092 0.00130
F31 -0.00045 -0.00330 -0.00071
F32 0.00065 0.00179 -0.00104
F33 -0.00017 -0.00128 -0.00254
F34 0.01479 -0.00249 0.01680
F35 -0.00089 -0.00090 0.00086
F36 0.00166 0.00328 0.00214
S1 -0.00261 0.00028 0.00232
S2 -0.00294 0.00095 -0.00262
S3 -0.00071 0.00304 -0.00196
S4 0.00177 0.00110 0.00100
S5 0.00161 -0.00258 -0.00073
S6 0.00236 -0.00323 0.00019
Ca1 0.00373 -0.00590 -0.00270
Ca2 -0.00174 0.00321 -0.00569
Ca3 -0.00063 -0.00244 0.01212
Ca4 0.01851 0.00371 0.02351
Ca5 -0.00278 0.00078 -0.00045
Ca6 0.00133 -0.00066 -0.00244
Sc1 -0.00517 -0.00155 0.00745
Sc2 -0.00068 0.00195 -0.00379
Sc3 0.00118 -0.00129 -0.00808
Sc4 0.00186 0.00289 -0.00584
Cr1 0.00156 0.00285 0.00087
Cr2 -0.00019 -0.00307 -0.00337
Cr3 0.03862 0.00904 0.04518
Cr4 -0.00161 -0.00438 -0.00855

F20 moved by -0.00208 -0.00369 -0.01439
F1 0.00022 -0.00067 -0.00144
F2 0.00005 0.00155 -0.00248
F3 -0.00823 -0.01161 -0.00108
F4 0.00056 -0.00069 -0.00185
F5 -0.00035 0.00076 -0.00270
F6 -0.00025 0.00104 0.00097
F7 -0.00038 -0.00006 -0.00150
F8 0.00106 -0.00061 -0.00218
F9 -0.00013 0.00026 -0.00056
F10 -0.00050 -0.00054 0.00136
F11 0.00202 -0.00565 -0.01122
F12 -0.00015 0.00052 -0.00086
F13 -0.00079 -0.00115 -0.00298
F14 0.00103 0.00051 0.00044
F15 -0.00098 0.00210 -0.00632
F16 0.00087 0.00019 -0.00187
F17 0.00071 0.00071 0.00898
F18 0.00200 0.00137 -0.00108
F19 0.00200 0.00051 -0.00168
F20 0.09172 0.02263 0.09022
F21 0.00053 0.00098 -0.00122
F22 -0.00971 0.00119 0.00758
F23 -0.00102 -0.00252 -0.00117
F24 0.00209 0.00375 0.00380
F25 -0.00063 0.00110 0.00056
F26 -0.00793 -0.00895 0.00554
F27 0.00146 -0.00058 -0.00091
F28 -0.00048 -0.00186 -0.00294
F29 0.00067 0.00007 0.00156
F30 -0.00078 -0.00055 0.00018
F31 -0.00120 0.00333 -0.00018
F32 0.00010 0.00089 0.00040
F33 0.00121 0.00310 0.00174
F34 -0.01362 0.00419 -0.01385
F35 -0.00019 -0.00147 -0.00198
F36 -0.00181 -0.00317 -0.00320
S1 -0.00269 0.00044 0.00229
S2 -0.00364 0.00251 -0.00467
S3 -0.00013 0.00267 -0.00167
S4 0.00204 0.00251 0.00266
S5 0.00133 -0.00279 -0.00093
S6 0.00217 -0.00275 0.00081
Ca1 0.00324 0.00316 0.00358
Ca2 -0.00022 -0.00291 0.00195
Ca3 0.00174 -0.00325 -0.01315
Ca4 -0.01901 -0.00369 -0.02543
Ca5 -0.00266 -0.00123 0.00230
Ca6 -0.00279 -0.00544 0.00493
Sc1 0.00164 -0.00015 -0.00211
Sc2 -0.00141 -0.00174 0.00237
Sc3 -0.00075 0.00325 0.00578
Sc4 0.00189 0.00066 0.00455
Cr1 0.00092 -0.00086 -0.00170
Cr2 -0.00008 0.00350 0.00194
Cr3 -0.03842 -0.00944 -0.04821
Cr4 -0.00218 0.00485 0.00667

F21 moved by 0.01500 -0.00001 0.00000
F1 0.00211 0.00045 0.00103
F2 0.00298 -0.01633 0.01505
F3 -0.00050 -0.00137 0.00138
F4 0.00528 -0.00718 -0.01001
F5 0.00046 -0.00079 0.00013
F6 0.00125 0.00675 0.01321
F7 -0.00037 0.00009 0.00003
F8 0.00016 -0.00057 0.00034
F9 -0.00228 -0.00243 -0.00819
F10 -0.00105 0.00047 0.00116
F11 -0.00011 -0.00062 0.00062
F12 -0.00203 -0.00133 0.00118
F13 -0.00138 0.00329 0.00134
F14 0.06463 0.00511 -0.00083
F15 -0.00002 0.00014 -0.00250
F16 0.00167 0.00037 -0.00058
F17 -0.00126 -0.00018 0.00114
F18 0.01284 0.02149 -0.00703
F19 0.00690 -0.00151 0.00148
F20 0.00084 -0.00100 0.00107
F21 -0.18753 0.02516 -0.00533
F22 -0.00001 -0.00013 0.00041
F23 -0.00044 -0.00136 0.00069
F24 0.00091 0.00000 -0.00029
F25 -0.00038 0.00130 -0.00017
F26 -0.00031 -0.00024 -0.00039
F27 0.00222 -0.00002 -0.00032
F28 -0.00251 -0.00012 0.00187
F29 0.00011 0.00049 0.00108
F30 -0.00136 -0.00020 0.00080
F31 -0.00231 0.00034 -0.00004
F32 0.00047 0.00153 -0.00134
F33 0.00201 0.00075 -0.00116
F34 -0.00075 0.00189 0.00025
F35 -0.00372 -0.00221 -0.00026
F36 0.00004 -0.00111 -0.00096
S1 -0.00138 0.00103 0.00375
S2 -0.00346 0.00155 -0.00353
S3 0.00071 0.00339 -0.00325
S4 0.00229 0.00203 0.00263
S5 -0.00007 -0.00422 -0.00106
S6 0.00222 -0.00314 0.00002
Ca1 0.00390 -0.00110 0.00037
Ca2 0.00559 -0.00164 -0.00126
Ca3 -0.00011 -0.00136 -0.00415
Ca4 0.00085 0.00051 -0.00011
Ca5 0.00718 -0.01275 -0.00339
Ca6 -0.00113 -0.00203 0.00079
Sc1 -0.00234 -0.00089 0.00353
Sc2 0.08276 -0.01407 0.00811
Sc3 -0.00143 0.00261 -0.00178
Sc4 0.00325 -0.00530 -0.00115
Cr1 0.00786 -0.00033 -0.00316
Cr2 -0.00084 0.00497 0.00230
Cr3 -0.00082 0.00013 -0.00122
Cr4 -0.00138 -0.00033 -0.00236

F21 moved by -0.01500 0.00001 0.00000
F1 -0.00229 -0.00020 0.00075
F2 -0.00282 0.01644 -0.01513
F3 -0.00054 -0.00107 0.00132
F4 -0.00452 0.00839 0.00908
F5 -0.00042 0.00148 -0.00050
F6 -0.00178 -0.00545 -0.01095
F7 0.00063 -0.00093 0.00013
F8 -0.00019 -0.00008 0.00026
F9 0.00214 0.00205 0.00769
F10 -0.00026 -0.00067 0.00071
F11 0.00009 -0.00044 0.00035
F12 0.00193 0.00042 -0.00029
F13 -0.00041 -0.00184 -0.00022
F14 -0.06174 -0.00537 0.00249
F15 -0.00054 -0.00033 -0.00182
F16 0.00096 0.00118 -0.00088
F17 -0.00152 0.00030 0.00107
F18 -0.00883 -0.02193 0.00643
F19 -0.00263 0.00148 -0.00245
F20 0.00124 -0.00060 0.00082
F21 0.19822 -0.02450 0.00671
F22 -0.00063 0.00034 0.00007
F23 -0.00064 -0.00095 0.00050
F24 0.00079 0.00039 -0.00012
F25 0.00092 0.00098 -0.00036
F26 -0.00054 -0.00030 -0.00051
F27 -0.00005 0.00030 -0.00062
F28 -0.00255 0.00119 0.00139
F29 0.00009 0.00026 0.00016
F30 0.00070 0.00058 0.00068
F31 0.00068 -0.00034 -0.00083
F32 0.00028 0.00114 0.00068
F33 -0.00098 0.00108 0.00037
F34 0.00138 -0.00006 0.00219
F35 0.00265 -0.00015 -0.00086
F36 -0.00016 0.00129 -0.00006
S1 -0.00391 -0.00032 0.00087
S2 -0.00312 0.00193 -0.00378
S3 -0.00150 0.00230 -0.00040
S4 0.00152 0.00159 0.00103
S5 0.00301 -0.00114 -0.00062
S6 0.00227 -0.00282 0.00100
Ca1 0.00307 -0.00165 0.00047
Ca2 -0.00726 0.00224 -0.00289
Ca3 0.00169 -0.00390 0.00244
Ca4 0.00052 -0.00039 -0.00050
Ca5 -0.01213 0.01128 0.00510
Ca6 -0.00030 -0.00404 0.00169
Sc1 -0.00122 -0.00075 0.00181
Sc2 -0.09557 0.01541 -0.01093
Sc3 0.00187 -0.00067 -0.00055
Sc4 0.00044 0.00896 -0.00019
Cr1 -0.00550 0.00234 0.00230
Cr2 0.00056 -0.00469 -0.00378
Cr3 -0.00051 -0.00056 -0.00178
Cr4 -0.00239 0.00075 0.00043

F21 moved by 0.00099 0.01497 0.00000
F1 0.00117 0.00329 0.00075
F2 -0.01623 0.00797 -0.01284
F3 -0.00072 -0.00008 0.00136
F4 -0.00301 0.00049 0.00182
F5 -0.00036 0.00154 0.00007
F6 0.00355 -0.00149 0.00474
F7 -0.00113 0.00337 -0.00050
F8 0.00067 0.00176 0.00048
F9 -0.00021 -0.00150 0.00798
F10 -0.00055 -0.00018 0.00134
F11 0.00014 0.00123 0.00130
F12 0.00007 0.00201 -0.00205
F13 0.00046 0.00779 0.00308
F14 -0.00004 -0.00665 0.00067
F15 -0.00006 0.00116 -0.00419
F16 0.00049 0.00263 -0.00114
F17 -0.00123 0.00062 -0.00017
F18 0.01846 0.00727 -0.00436
F19 -0.00111 0.00445 -0.00384
F20 0.00089 -0.00038 0.00025
F21 0.01147 -0.08391 0.00865
F22 -0.00044 0.00060 -0.00045
F23 0.00048 0.00159 0.00150
F24 0.00090 0.00005 -0.00042
F25 -0.00041 0.00031 0.00053
F26 -0.00055 -0.00046 -0.00082
F27 0.00128 0.00064 0.00010
F28 -0.00229 0.00224 0.00141
F29 0.00115 -0.00053 0.00128
F30 -0.00056 0.00089 0.00144
F31 -0.00117 -0.00311 -0.00177
F32 0.00027 0.00079 0.00072
F33 0.00143 -0.00096 -0.00275
F34 0.00001 0.00294 -0.00196
F35 0.00185 0.00239 0.00052
F36 -0.00013 0.00166 -0.00014
S1 -0.00362 -0.00036 0.00202
S2 -0.00323 0.00162 -0.00302
S3 0.00012 0.00475 -0.00277
S4 0.00198 0.00145 0.00126
S5 0.00234 -0.00142 -0.00075
S6 0.00145 -0.00387 0.00014
Ca1 0.00344 -0.00481 -0.00056
Ca2 -0.00116 0.01015 -0.00296
Ca3 0.00138 -0.00336 0.00308
Ca4 0.00085 -0.00151 0.00075
Ca5 -0.02046 0.03783 0.00913
Ca6 -0.00070 -0.00621 0.00365
Sc1 -0.00153 0.00190 0.00291
Sc2 0.00654 0.02316 -0.00339
Sc3 -0.00027 -0.00625 -0.00096
Sc4 0.00126 -0.00771 0.00092
Cr1 -0.00034 0.00484 -0.00453
Cr2 0.00059 -0.00203 -0.00399
Cr3 -0.00112 -0.00187 0.00120
Cr4 -0.00190 -0.00677 -0.00470

F21 moved by -0.00099 -0.01497 0.00000
F1 -0.00130 -0.00305 0.00104
F2 0.01583 -0.00818 0.01284
F3 -0.00032 -0.00237 0.00133
F4 0.00382 0.00039 -0.00311
F5 0.00040 -0.00088 -0.00041
F6 -0.00422 0.00304 -0.00214
F7 0.00138 -0.00421 0.00067
F8 -0.00069 -0.00241 0.00012
F9 0.00013 0.00114 -0.00865
F10 -0.00076 0.00001 0.00054
F11 -0.00016 -0.00229 -0.00031
F12 -0.00021 -0.00296 0.00297
F13 -0.00219 -0.00618 -0.00195
F14 0.00257 0.00661 0.00151
F15 -0.00050 -0.00135 -0.00011
F16 0.00215 -0.00110 -0.00032
F17 -0.00155 -0.00050 0.00238
F18 -0.01475 -0.00715 0.00367
F19 0.00550 -0.00456 0.00296
F20 0.00118 -0.00122 0.00164
F21 -0.01251 0.08685 -0.00835
F22 -0.00020 -0.00040 0.00093
F23 -0.00157 -0.00391 -0.00031
F24 0.00080 0.00032 0.00002
F25 0.00093 0.00198 -0.00106
F26 -0.00030 -0.00009 -0.00007
F27 0.00093 -0.00038 -0.00103
F28 -0.00277 -0.00119 0.00186
F29 -0.00095 0.00129 -0.00002
F30 -0.00015 -0.00051 0.00005
F31 -0.00049 0.00311 0.00091
F32 0.00048 0.00189 -0.00139
F33 -0.00036 0.00277 0.00197
F34 0.00061 -0.00111 0.00441
F35 -0.00298 -0.00480 -0.00163
F36 0.00002 -0.00152 -0.00088
S1 -0.00168 0.00109 0.00257
S2 -0.00336 0.00186 -0.00429
S3 -0.00094 0.00095 -0.00087
S4 0.00183 0.00217 0.00240
S5 0.00059 -0.00395 -0.00091
S6 0.00306 -0.00208 0.00087
Ca1 0.00354 0.00207 0.00142
Ca2 -0.00043 -0.00937 -0.00148
Ca3 0.00019 -0.00186 -0.00485
Ca4 0.00053 0.00165 -0.00137
Ca5 0.01690 -0.04095 -0.00784
Ca6 -0.00075 0.00016 -0.00122
Sc1 -0.00204 -0.00354 0.00243
Sc2 -0.00811 -0.02307 0.00203
Sc3 0.00067 0.00825 -0.00137
Sc4 0.00251 0.01128 -0.00229
Cr1 0.00286 -0.00285 0.00362
Cr2 -0.00085 0.00248 0.00258
Cr3 -0.00021 0.00146 -0.00420
Cr4 -0.00189 0.00716 0.00268

F21 moved by 0.00208 0.00369 0.01439
F1 -0.00068 -0.00204 0.00024
F2 0.00770 -0.01043 0.00268
F3 -0.00042 -0.00209 0.00198
F4 -0.00332 0.00110 -0.00219
F5 -0.00017 0.00082 -0.00167
F6 0.00668 0.00414 0.00786
F7 -0.00021 0.00026 -0.00039
F8 0.00045 -0.00001 -0.00034
F9 -0.00273 0.00676 0.01086
F10 -0.00016 0.00252 0.00266
F11 -0.00003 -0.00036 0.00065
F12 -0.00035 -0.00090 -0.00090
F13 -0.00046 0.00179 -0.00147
F14 0.00286 -0.00016 -0.00157
F15 -0.00018 -0.00033 -0.00300
F16 0.00129 0.00083 -0.00070
F17 -0.00151 -0.00054 0.00194
F18 0.00097 -0.00033 -0.00529
F19 0.00083 0.00097 -0.00233
F20 0.00124 -0.00142 0.00167
F21 -0.02598 -0.00926 -0.05203
F22 -0.00031 -0.00062 0.00090
F23 -0.00056 -0.00098 0.00027
F24 0.00095 -0.00047 0.00039
F25 -0.00084 0.00151 0.00205
F26 -0.00052 -0.00072 0.00062
F27 0.00114 0.00087 -0.00051
F28 -0.00249 -0.00025 0.00183
F29 0.00152 0.00075 0.00266
F30 -0.00037 0.00108 0.00078
F31 -0.00029 -0.00050 0.00115
F32 0.00030 0.00192 0.00131
F33 -0.00002 0.00085 0.00155
F34 0.00032 -0.00069 0.00312
F35 0.00028 0.00022 -0.00154
F36 -0.00005 0.00057 -0.00027
S1 -0.00187 0.00052 0.00366
S2 -0.00359 0.00103 -0.00277
S3 -0.00234 0.00391 0.00160
S4 0.00192 0.00167 0.00201
S5 0.00101 -0.00337 -0.00145
S6 0.00396 -0.00359 -0.00102
Ca1 0.00329 -0.00211 -0.00066
Ca2 -0.00216 -0.00056 0.01054
Ca3 -0.00001 -0.00022 -0.00336
Ca4 0.00070 0.00107 -0.00119
Ca5 -0.00947 0.01291 0.01266
Ca6 -0.00086 -0.00229 0.00204
Sc1 -0.00152 -0.00111 -0.00221
Sc2 0.02726 -0.00055 0.01894
Sc3 0.00015 0.00209 0.00070
Sc4 0.00198 0.00115 0.00265
Cr1 -0.00096 -0.00266 -0.01013
Cr2 0.00034 -0.00220 -0.00119
Cr3 -0.00036 0.00177 -0.00367
Cr4 -0.00217 -0.00238 -0.00013

F21 moved by -0.00208 -0.00369 -0.01439
F1 0.00055 0.00228 0.00156
F2 -0.00782 0.01026 -0.00232
F3 -0.00061 -0.00037 0.00073
F4 0.00408 -0.00013 0.00092
F5 0.00020 -0.00014 0.00130
F6 -0.00757 -0.00275 -0.00544
F7 0.00045 -0.00108 0.00054
F8 -0.00047 -0.00063 0.00094
F9 0.00282 -0.00742 -0.01177
F10 -0.00115 -0.00270 -0.00075
F11 0.00001 -0.00070 0.00032
F12 0.00022 -0.00003 0.00175
F13 -0.00131 -0.00030 0.00258
F14 -0.00044 0.00007 0.00372
F15 -0.00038 0.00014 -0.00135
F16 0.00135 0.00070 -0.00074
F17 -0.00127 0.00065 0.00026
F18 0.00330 0.00066 0.00441
F19 0.00347 -0.00099 0.00135
F20 0.00084 -0.00019 0.00022
F21 0.02670 0.00969 0.05080
F22 -0.00033 0.00082 -0.00041
F23 -0.00053 -0.00132 0.00093
F24 0.00075 0.00086 -0.00080
F25 0.00137 0.00080 -0.00258
F26 -0.00033 0.00018 -0.00151
F27 0.00106 -0.00059 -0.00043
F28 -0.00257 0.00130 0.00145
F29 -0.00133 0.00002 -0.00141
F30 -0.00031 -0.00069 0.00070
F31 -0.00136 0.00053 -0.00202
F32 0.00045 0.00077 -0.00199
F33 0.00107 0.00100 -0.00230
F34 0.00030 0.00251 -0.00065
F35 -0.00136 -0.00258 0.00045
F36 -0.00007 -0.00041 -0.00076
S1 -0.00342 0.00020 0.00097
S2 -0.00301 0.00243 -0.00452
S3 0.00145 0.00181 -0.00509
S4 0.00189 0.00194 0.00164
S5 0.00193 -0.00200 -0.00021
S6 0.00059 -0.00240 0.00204
Ca1 0.00368 -0.00062 0.00146
Ca2 0.00046 0.00127 -0.01464
Ca3 0.00159 -0.00502 0.00156
Ca4 0.00068 -0.00093 0.00060
Ca5 0.00413 -0.01346 -0.01059
Ca6 -0.00058 -0.00376 0.00046
Sc1 -0.00206 -0.00057 0.00754
Sc2 -0.02925 0.00086 -0.01986
Sc3 0.00027 -0.00012 -0.00304
Sc4 0.00179 0.00234 -0.00397
Cr1 0.00346 0.00465 0.00928
Cr2 -0.00061 0.00258 -0.00020
Cr3 -0.00098 -0.00217 0.00065
Cr4 -0.00161 0.00275 -0.00180

F22 moved by 0.01500 -0.00001 0.00000
F1 -0.00246 0.00035 0.00201
F2 0.00097 -0.00127 0.00288
F3 0.00716 -0.01374 -0.00284
F4 0.00031 0.00065 -0.00027
F5 0.00003 0.00029 0.00036
F6 -0.00025 0.00045 0.00119
F7 0.00024 -0.00041 0.00016
F8 -0.00016 0.00005 0.00078
F9 0.00004 -0.00039 -0.00024
F10 -0.00048 -0.00110 0.00104
F11 0.00145 -0.00025 0.00060
F12 0.00031 -0.00075 0.00067
F13 -0.00094 0.00083 0.00041
F14 0.00087 -0.00012 0.00105
F15 -0.00135 0.00035 -0.00250
F16 -0.00027 0.00104 -0.00183
F17 0.00134 -0.00306 0.02061
F18 0.00210 -0.00031 -0.00030
F19 0.00191 -0.00023 -0.00017
F20 0.04678 0.00098 0.00349
F21 0.00088 0.00025 -0.00048
F22 -0.19699 0.00937 -0.04877
F23 -0.00017 -0.00035 0.00095
F24 0.00030 0.01490 0.00321
F25 0.00047 0.00152 -0.00065
F26 -0.00102 -0.01046 -0.00444
F27 0.00104 0.00021 -0.00037
F28 0.00157 0.00386 0.00778
F29 -0.00056 0.00015 0.00063
F30 -0.00029 0.00028 0.00067
F31 0.00228 -0.00228 -0.00079
F32 -0.00024 0.00147 -0.00020
F33 -0.00220 0.00041 -0.00103
F34 0.00815 0.00550 -0.00986
F35 -0.00049 -0.00142 -0.00076
F36 -0.00114 0.00052 -0.00039
S1 -0.00281 0.00011 0.00240
S2 -0.00113 0.00237 -0.00398
S3 -0.00040 0.00298 -0.00276
S4 0.00242 0.00197 0.00200
S5 0.00143 -0.00266 -0.00101
S6 0.00142 -0.00251 0.00124
Ca1 0.00017 0.00028 0.00417
Ca2 -0.00053 -0.00219 0.00031
Ca3 0.01223 -0.01229 0.00849
Ca4 0.00396 -0.00088 0.00427
Ca5 -0.00272 0.00016 0.00080
Ca6 -0.00118 -0.00311 -0.00271
Sc1 0.00627 -0.00300 0.00414
Sc2 -0.00071 0.00134 -0.00180
Sc3 0.00333 -0.00101 -0.00410
Sc4 0.00163 0.00183 -0.00085
Cr1 0.00082 0.00247 -0.00019
Cr2 0.00023 -0.00019 -0.00138
Cr3 0.10877 0.00707 0.01952
Cr4 -0.00219 -0.00010 -0.00118

F22 moved by -0.01500 0.00001 0.00000
F1 0.00231 -0.00009 -0.00032
F2 -0.00103 0.00100 -0.00257
F3 -0.00827 0.01160 0.00564
F4 0.00050 0.00034 -0.00094
F5 0.00000 0.00039 -0.00072
F6 -0.00041 0.00100 0.00134
F7 0.00001 -0.00042 0.00000
F8 0.00014 -0.00070 -0.00019
F9 -0.00010 -0.00005 -0.00036
F10 -0.00083 0.00091 0.00085
F11 -0.00148 -0.00081 0.00036
F12 -0.00043 -0.00018 0.00022
F13 -0.00082 0.00067 0.00072
F14 0.00154 0.00000 0.00104
F15 0.00079 -0.00054 -0.00183
F16 0.00294 0.00048 0.00035
F17 -0.00384 0.00323 -0.01861
F18 0.00204 0.00046 -0.00050
F19 0.00239 0.00019 -0.00079
F20 -0.04490 -0.00271 -0.00191
F21 0.00027 0.00053 -0.00049
F22 0.20886 -0.00704 0.05153
F23 -0.00092 -0.00197 0.00025
F24 0.00159 -0.01472 -0.00365
F25 0.00007 0.00077 0.00011
F26 0.00005 0.00993 0.00354
F27 0.00116 0.00006 -0.00058
F28 -0.00665 -0.00275 -0.00440
F29 0.00075 0.00061 0.00061
F30 -0.00040 0.00011 0.00081
F31 -0.00390 0.00223 -0.00008
F32 0.00099 0.00121 -0.00047
F33 0.00326 0.00150 0.00023
F34 -0.00757 -0.00375 0.01256
F35 -0.00060 -0.00095 -0.00034
F36 0.00102 -0.00036 -0.00064
S1 -0.00249 0.00062 0.00221
S2 -0.00543 0.00110 -0.00333
S3 -0.00045 0.00273 -0.00086
S4 0.00139 0.00165 0.00166
S5 0.00150 -0.00271 -0.00067
S6 0.00312 -0.00343 -0.00025
Ca1 0.00679 -0.00306 -0.00339
Ca2 -0.00150 0.00248 -0.00407
Ca3 -0.00940 0.00600 -0.00932
Ca4 -0.00226 0.00093 -0.00522
Ca5 -0.00272 -0.00060 0.00105
Ca6 -0.00027 -0.00294 0.00520
Sc1 -0.00991 0.00128 0.00116
Sc2 -0.00137 -0.00111 0.00034
Sc3 -0.00285 0.00301 0.00184
Sc4 0.00213 0.00176 -0.00050
Cr1 0.00167 -0.00042 -0.00066
Cr2 -0.00050 0.00056 -0.00004
Cr3 -0.12418 -0.00852 -0.02518
Cr4 -0.00160 0.00050 -0.00077

F22 moved by 0.00099 0.01497 0.00000
F1 -0.00027 -0.00257 -0.00150
F2 -0.00009 0.00076 -0.00206
F3 -0.00812 -0.00305 0.00033
F4 0.00046 0.00096 -0.00112
F5 0.00010 -0.00010 0.00032
F6 -0.00029 0.00113 0.00058
F7 0.00031 -0.00094 0.00034
F8 -0.00021 -0.00068 0.00067
F9 -0.00011 0.00062 -0.00101
F10 -0.00050 0.00208 0.00126
F11 -0.00040 -0.00090 0.00107
F12 -0.00030 -0.00084 0.00012
F13 -0.00084 0.00031 0.00021
F14 0.00118 0.00044 0.00024
F15 -0.00004 -0.00085 -0.00201
F16 0.00147 0.00050 0.00103
F17 -0.00635 -0.00451 -0.00314
F18 0.00202 0.00068 -0.00103
F19 0.00222 -0.00006 -0.00069
F20 0.00271 -0.00734 0.00191
F21 0.00036 0.00090 -0.00134
F22 -0.00616 -0.06323 0.00184
F23 -0.00060 -0.00122 0.00102
F24 0.01072 0.00605 0.00388
F25 0.00147 0.00307 -0.00029
F26 -0.00525 0.01290 0.00621
F27 0.00125 0.00025 -0.00030
F28 -0.00055 -0.00120 0.00427
F29 -0.00121 0.00249 0.00031
F30 -0.00051 0.00030 0.00102
F31 -0.00157 0.00248 -0.00096
F32 0.00060 0.00263 0.00197
F33 0.00161 0.00556 -0.00243
F34 0.00145 -0.00084 0.00109
F35 -0.00054 -0.00080 -0.00047
F36 0.00015 -0.00022 0.00021
S1 -0.00297 0.00001 0.00206
S2 -0.00112 0.00330 -0.00386
S3 -0.00048 0.00304 -0.00285
S4 0.00197 0.00145 0.00122
S5 0.00194 -0.00281 -0.00005
S6 0.00116 -0.00346 0.00123
Ca1 0.00387 -0.00215 -0.00133
Ca2 -0.00174 0.00020 0.00104
Ca3 -0.01109 0.01396 -0.00870
Ca4 -0.00052 0.00929 -0.00036
Ca5 -0.00266 -0.00113 0.00226
Ca6 -0.00063 -0.00146 0.00153
Sc1 -0.00403 -0.01163 0.00066
Sc2 -0.00095 -0.00143 0.00199
Sc3 0.00006 0.00440 -0.00418
Sc4 0.00189 0.00205 -0.00057
Cr1 0.00130 -0.00335 0.00029
Cr2 -0.00022 -0.00053 -0.00227
Cr3 0.02206 0.03462 0.00196
Cr4 -0.00181 0.00083 -0.00163

F22 moved by -0.00099 -0.01497 0.00000
F1 0.00012 0.00283 0.00326
F2 0.00003 -0.00100 0.00230
F3 0.00693 0.00055 0.00235
F4 0.00035 0.00003 -0.00010
F5 -0.00006 0.00078 -0.00069
F6 -0.00035 0.00033 0.00195
F7 -0.00006 0.00011 -0.00017
F8 0.00019 0.00004 -0.00007
F9 0.00004 -0.00106 0.00041
F10 -0.00081 -0.00227 0.00064
F11 0.00037 -0.00015 -0.00007
F12 0.00017 -0.00010 0.00077
F13 -0.00092 0.00119 0.00092
F14 0.00123 -0.00056 0.00185
F15 -0.00052 0.00065 -0.00229
F16 0.00116 0.00103 -0.00246
F17 0.00366 0.00452 0.00552
F18 0.00211 -0.00052 0.00023
F19 0.00208 0.00001 -0.00027
F20 -0.00054 0.00576 0.00000
F21 0.00078 -0.00012 0.00036
F22 0.00431 0.06380 -0.00172
F23 -0.00048 -0.00110 0.00018
F24 -0.00936 -0.00584 -0.00444
F25 -0.00094 -0.00078 -0.00024
F26 0.00462 -0.01379 -0.00733
F27 0.00094 0.00003 -0.00064
F28 -0.00449 0.00224 -0.00099
F29 0.00141 -0.00173 0.00094
F30 -0.00018 0.00010 0.00046
F31 -0.00008 -0.00244 0.00009
F32 0.00015 0.00006 -0.00266
F33 -0.00057 -0.00384 0.00171
F34 -0.00080 0.00271 0.00129
F35 -0.00055 -0.00158 -0.00063
F36 -0.00027 0.00041 -0.00122
S1 -0.00234 0.00070 0.00254
S2 -0.00542 0.00022 -0.00347
S3 -0.00037 0.00267 -0.00080
S4 0.00183 0.00218 0.00241
S5 0.00101 -0.00255 -0.00159
S6 0.00336 -0.00250 -0.00022
Ca1 0.00310 -0.00057 0.00216
Ca2 -0.00021 0.00004 -0.00478
Ca3 0.01326 -0.01941 0.00741
Ca4 0.00192 -0.00913 -0.00031
Ca5 -0.00278 0.00069 -0.00042
Ca6 -0.00082 -0.00457 0.00090
Sc1 0.00049 0.00997 0.00470
Sc2 -0.00114 0.00163 -0.00343
Sc3 0.00036 -0.00241 0.00184
Sc4 0.00188 0.00155 -0.00079
Cr1 0.00118 0.00534 -0.00116
Cr2 -0.00005 0.00087 0.00086
Cr3 -0.02279 -0.03460 -0.00476
Cr4 -0.00198 -0.00046 -0.00034

F22 moved by 0.00208 0.00369 0.01439
F1 -0.00064 -0.00131 0.00981
F2 0.00041 -0.00189 0.00233
F3 -0.00287 -0.00453 -0.00292
F4 0.00030 0.00117 0.00054
F5 0.00065 -0.00037 0.00304
F6 -0.00020 0.00036 0.00104
F7 0.00023 -0.00028 0.00114
F8 -0.00075 0.00031 0.00275
F9 -0.00017 -0.00054 -0.00044
F10 -0.00071 0.00029 0.00038
F11 -0.00151 0.00125 0.00352
F12 0.00036 -0.00095 0.00151
F13 -0.00131 0.00168 0.00281
F14 0.00121 -0.00077 0.00154
F15 -0.00043 -0.00148 0.00145
F16 0.00009 0.00244 0.00075
F17 0.01900 -0.00482 0.02167
F18 0.00210 -0.00080 0.00021
F19 0.00207 -0.00031 0.00082
F20 0.00723 -0.00129 -0.00606
F21 0.00072 -0.00018 0.00011
F22 -0.07423 -0.00942 -0.08276
F23 0.00051 0.00088 0.00223
F24 0.00620 0.00821 -0.00037
F25 0.00124 0.00171 -0.00124
F26 -0.00334 0.00953 -0.00214
F27 0.00125 0.00034 0.00014
F28 0.00279 0.00383 0.00775
F29 -0.00081 0.00094 -0.00057
F30 -0.00049 0.00041 0.00142
F31 0.00088 -0.00311 -0.00143
F32 0.00043 0.00185 0.00027
F33 -0.00062 -0.00257 -0.00319
F34 -0.00316 0.00115 -0.00451
F35 -0.00085 -0.00074 0.00045
F36 0.00062 0.00255 0.00179
S1 -0.00268 0.00017 0.00237
S2 -0.00336 0.00136 -0.00231
S3 -0.00052 0.00320 -0.00218
S4 0.00177 0.00147 0.00199
S5 0.00169 -0.00260 -0.00086
S6 0.00203 -0.00367 0.00000
Ca1 0.00309 -0.00411 0.00153
Ca2 0.00054 0.00257 -0.00308
Ca3 0.00719 -0.00556 0.01333
Ca4 0.00183 0.00207 0.00732
Ca5 -0.00277 0.00027 -0.00022
Ca6 -0.00170 -0.00255 -0.00426
Sc1 -0.00181 -0.00542 0.00859
Sc2 -0.00099 0.00241 -0.00328
Sc3 -0.00038 -0.00384 -0.01203
Sc4 0.00206 0.00162 -0.00531
Cr1 0.00147 0.00214 0.00149
Cr2 -0.00012 -0.00200 -0.00460
Cr3 0.03827 0.01054 0.04337
Cr4 -0.00162 -0.00165 -0.00572

F22 moved by -0.00208 -0.00369 -0.01439
F1 0.00048 0.00147 -0.00778
F2 -0.00047 0.00164 -0.00209
F3 0.00191 0.00200 0.00556
F4 0.00051 -0.00019 -0.00176
F5 -0.00061 0.00104 -0.00338
F6 -0.00044 0.00109 0.00147
F7 0.00002 -0.00055 -0.00098
F8 0.00073 -0.00096 -0.00214
F9 0.00010 0.00010 -0.00018
F10 -0.00060 -0.00048 0.00150
F11 0.00153 -0.00233 -0.00256
F12 -0.00048 0.00003 -0.00063
F13 -0.00047 -0.00018 -0.00169
F14 0.00120 0.00064 0.00055
F15 -0.00014 0.00131 -0.00580
F16 0.00252 -0.00088 -0.00219
F17 -0.02256 0.00520 -0.02019
F18 0.00204 0.00097 -0.00102
F19 0.00222 0.00028 -0.00178
F20 -0.00508 -0.00029 0.00806
F21 0.00043 0.00096 -0.00108
F22 0.07402 0.01012 0.08440
F23 -0.00158 -0.00318 -0.00103
F24 -0.00465 -0.00789 0.00001
F25 -0.00071 0.00059 0.00071
F26 0.00254 -0.01014 0.00130
F27 0.00095 -0.00007 -0.00107
F28 -0.00767 -0.00271 -0.00434
F29 0.00100 -0.00018 0.00181
F30 -0.00020 -0.00003 0.00007
F31 -0.00250 0.00310 0.00054
F32 0.00031 0.00082 -0.00091
F33 0.00167 0.00443 0.00238
F34 0.00379 0.00068 0.00689
F35 -0.00023 -0.00163 -0.00156
F36 -0.00075 -0.00241 -0.00282
S1 -0.00262 0.00056 0.00224
S2 -0.00324 0.00211 -0.00498
S3 -0.00032 0.00251 -0.00145
S4 0.00205 0.00214 0.00167
S5 0.00125 -0.00277 -0.00082
S6 0.00251 -0.00229 0.00100
Ca1 0.00387 0.00136 -0.00064
Ca2 -0.00249 -0.00228 -0.00064
Ca3 -0.00524 -0.00004 -0.01488
Ca4 0.00008 -0.00219 -0.00927
Ca5 -0.00267 -0.00072 0.00207
Ca6 0.00026 -0.00352 0.00675
Sc1 -0.00175 0.00371 -0.00327
Sc2 -0.00111 -0.00219 0.00184
Sc3 0.00078 0.00575 0.00961
Sc4 0.00169 0.00194 0.00398
Cr1 0.00102 -0.00012 -0.00232
Cr2 -0.00015 0.00241 0.00315
Cr3 -0.04038 -0.01085 -0.04609
Cr4 -0.00217 0.00206 0.00376

F23 moved by 0.01500 -0.00001 0.00000
F1 0.00292 0.01321 0.00759
F2 -0.00037 0.00142 -0.00060
F3 0.00085 -0.00414 -0.00145
F4 0.00028 0.00145 -0.00055
F5 -0.00266 0.00359 -0.00635
F6 -0.00059 0.00177 0.00105
F7 0.01340 -0.01484 0.02047
F8 0.00623 0.00100 -0.00578
F9 0.00042 0.00059 -0.00074
F10 -0.00047 0.00259 -0.00076
F11 0.00094 -0.00104 0.00084
F12 0.00463 -0.00004 0.00250
F13 0.00029 0.00007 -0.00099
F14 0.00112 0.00107 0.00068
F15 -0.00291 -0.00116 0.00192
F16 0.01946 -0.00005 0.00625
F17 -0.00156 -0.00022 0.00153
F18 0.00068 0.00514 -0.00080
F19 0.00657 -0.01737 -0.01818
F20 0.00100 -0.00101 0.00150
F21 0.00067 0.00140 -0.00077
F22 0.00006 0.00001 0.00129
F23 -0.10891 -0.03313 -0.00071
F24 0.00096 0.00008 -0.00008
F25 0.00075 0.00149 -0.00054
F26 -0.00042 -0.00021 -0.00007
F27 0.00237 -0.00040 -0.00053
F28 -0.01338 0.00045 0.00493
F29 -0.00047 0.00077 0.00037
F30 -0.00061 0.00001 0.00053
F31 -0.00087 0.00130 -0.00032
F32 0.00041 0.00161 -0.00098
F33 0.00074 0.00219 0.00067
F34 0.00047 0.00088 0.00230
F35 0.02403 0.01628 0.00091
F36 -0.00053 -0.00068 -0.00098
S1 -0.00261 0.00031 0.00238
S2 -0.00338 0.00172 -0.00373
S3 -0.00049 0.00263 -0.00177
S4 0.00188 0.00183 0.00169
S5 0.00137 -0.00282 -0.00089
S6 0.00253 -0.00283 0.00064
Ca1 0.01609 0.00302 -0.00675
Ca2 -0.00319 -0.00257 -0.00149
Ca3 0.00240 -0.00442 -0.00333
Ca4 0.00081 0.00095 -0.00199
Ca5 -0.00764 -0.00124 0.00043
Ca6 -0.00170 -0.00159 0.00350
Sc1 -0.00193 -0.00183 0.00225
Sc2 -0.00038 -0.00464 0.00042
Sc3 0.02858 0.01758 -0.00603
Sc4 0.02185 0.00637 -0.00009
Cr1 0.00102 -0.00204 0.00076
Cr2 0.00008 -0.00073 0.00277
Cr3 -0.00140 0.00138 -0.00311
Cr4 -0.00918 0.00480 0.00018

F23 moved by -0.01500 0.00001 0.00000
F1 -0.00314 -0.01315 -0.00590
F2 0.00031 -0.00168 0.00085
F3 -0.00187 0.00164 0.00408
F4 0.00053 -0.00047 -0.00067
F5 0.00275 -0.00291 0.00604
F6 -0.00007 -0.00032 0.00148
F7 -0.01313 0.01386 -0.01992
F8 -0.00633 -0.00166 0.00649
F9 -0.00049 -0.00103 0.00013
F10 -0.00085 -0.00274 0.00264
F11 -0.00096 -0.00001 0.00014
F12 -0.00481 -0.00089 -0.00163
F13 -0.00207 0.00143 0.00214
F14 0.00130 -0.00121 0.00142
F15 0.00235 0.00096 -0.00627
F16 -0.01715 0.00150 -0.00786
F17 -0.00122 0.00033 0.00065
F18 0.00345 -0.00501 -0.00001
F19 -0.00211 0.01750 0.01738
F20 0.00108 -0.00059 0.00038
F21 0.00047 -0.00063 -0.00019
F22 -0.00069 0.00019 -0.00081
F23 0.10699 0.03190 0.00173
F24 0.00075 0.00029 -0.00033
F25 -0.00022 0.00080 0.00001
F26 -0.00043 -0.00034 -0.00083
F27 -0.00017 0.00067 -0.00041
F28 0.00839 0.00092 -0.00147
F29 0.00067 -0.00002 0.00088
F30 -0.00008 0.00038 0.00096
F31 -0.00078 -0.00130 -0.00056
F32 0.00034 0.00107 0.00030
F33 0.00031 -0.00037 -0.00146
F34 0.00014 0.00094 0.00014
F35 -0.02447 -0.01803 -0.00193
F36 0.00041 0.00085 -0.00005
S1 -0.00269 0.00041 0.00221
S2 -0.00321 0.00176 -0.00358
S3 -0.00036 0.00307 -0.00186
S4 0.00193 0.00178 0.00197
S5 0.00157 -0.00255 -0.00077
S6 0.00200 -0.00313 0.00036
Ca1 -0.00795 -0.00592 0.00640
Ca2 0.00126 0.00288 -0.00227
Ca3 -0.00084 -0.00084 0.00158
Ca4 0.00057 -0.00082 0.00140
Ca5 0.00214 0.00082 0.00138
Ca6 0.00023 -0.00450 -0.00098
Sc1 -0.00165 0.00019 0.00310
Sc2 -0.00171 0.00490 -0.00188
Sc3 -0.02935 -0.01769 0.00367
Sc4 -0.01758 -0.00220 -0.00049
Cr1 0.00147 0.00404 -0.00162
Cr2 -0.00035 0.00110 -0.00420
Cr3 0.00006 -0.00176 0.00014
Cr4 0.00544 -0.00443 -0.00215

F23 moved by 0.00099 0.01497 0.00000
F1 0.00288 0.01561 0.00803
F2 -0.00013 0.00394 -0.00175
F3 -0.00028 -0.00250 0.00175
F4 0.00014 0.00320 -0.00003
F5 -0.00150 0.00658 -0.01026
F6 0.00021 0.00317 0.00042
F7 -0.00596 -0.00759 -0.00847
F8 0.00391 -0.00280 -0.00568
F9 -0.00050 0.00163 -0.00204
F10 0.00029 0.00000 -0.00062
F11 -0.00020 -0.00242 -0.00054
F12 0.00630 -0.00046 0.00395
F13 -0.00024 0.00102 -0.00123
F14 0.00125 0.00297 0.00042
F15 -0.00248 -0.00294 0.00523
F16 0.01254 -0.00734 0.00457
F17 -0.00173 -0.00068 0.00348
F18 0.00176 0.00818 -0.00060
F19 -0.01701 0.01176 0.02308
F20 0.00118 -0.00104 0.00243
F21 0.00038 0.00322 -0.00100
F22 0.00051 -0.00002 0.00233
F23 -0.03875 -0.12760 -0.04906
F24 0.00071 0.00091 0.00006
F25 0.00116 0.00199 -0.00097
F26 -0.00017 0.00027 0.00016
F27 0.00133 0.00054 -0.00120
F28 -0.00667 0.02571 0.03107
F29 -0.00090 0.00141 -0.00014
F30 -0.00035 0.00054 -0.00007
F31 -0.00111 0.00285 -0.00045
F32 0.00045 0.00221 -0.00205
F33 0.00101 0.00324 0.00081
F34 -0.00037 0.00172 0.00321
F35 0.02218 0.00654 -0.00157
F36 -0.00013 -0.00185 -0.00137
S1 -0.00249 0.00059 0.00227
S2 -0.00350 0.00178 -0.00403
S3 -0.00015 0.00249 -0.00159
S4 0.00185 0.00208 0.00217
S5 0.00101 -0.00320 -0.00103
S6 0.00255 -0.00271 0.00078
Ca1 0.00061 0.01412 0.00550
Ca2 -0.00326 -0.00606 -0.00114
Ca3 0.00214 -0.00909 -0.00536
Ca4 0.00026 0.00241 -0.00321
Ca5 -0.00193 -0.00765 0.00136
Ca6 0.00044 0.00319 -0.00228
Sc1 -0.00189 -0.00397 0.00306
Sc2 -0.00097 -0.01117 0.00112
Sc3 0.02663 0.04633 -0.00365
Sc4 0.00285 0.02264 -0.00243
Cr1 0.00075 -0.00331 0.00300
Cr2 -0.00018 -0.00245 0.00624
Cr3 -0.00059 0.00053 -0.00571
Cr4 -0.00367 0.00148 0.00298

F23 moved by -0.00099 -0.01497 0.00000
F1 -0.00303 -0.01562 -0.00639
F2 0.00008 -0.00420 0.00200
F3 -0.00077 0.00011 0.00101
F4 0.00067 -0.00223 -0.00118
F5 0.00157 -0.00602 0.01008
F6 -0.00085 -0.00172 0.00209
F7 0.00606 0.00698 0.00846
F8 -0.00398 0.00220 0.00634
F9 0.00043 -0.00209 0.00143
F10 -0.00160 -0.00026 0.00253
F11 0.00017 0.00136 0.00150
F12 -0.00637 -0.00046 -0.00307
F13 -0.00155 0.00051 0.00239
F14 0.00116 -0.00311 0.00168
F15 0.00189 0.00273 -0.00953
F16 -0.01004 0.00910 -0.00612
F17 -0.00106 0.00080 -0.00128
F18 0.00238 -0.00803 -0.00019
F19 0.02095 -0.01179 -0.02360
F20 0.00090 -0.00056 -0.00055
F21 0.00078 -0.00245 0.00004
F22 -0.00116 0.00023 -0.00186
F23 0.04062 0.12905 0.04962
F24 0.00099 -0.00052 -0.00046
F25 -0.00063 0.00030 0.00044
F26 -0.00068 -0.00081 -0.00106
F27 0.00083 -0.00024 0.00025
F28 0.00177 -0.02522 -0.02873
F29 0.00110 -0.00066 0.00138
F30 -0.00032 -0.00014 0.00156
F31 -0.00053 -0.00286 -0.00043
F32 0.00030 0.00046 0.00138
F33 0.00004 -0.00142 -0.00161
F34 0.00099 0.00011 -0.00078
F35 -0.02288 -0.00892 0.00044
F36 0.00002 0.00202 0.00034
S1 -0.00282 0.00013 0.00233
S2 -0.00309 0.00169 -0.00327
S3 -0.00070 0.00322 -0.00205
S4 0.00196 0.00154 0.00149
S5 0.00193 -0.00216 -0.00064
S6 0.00198 -0.00325 0.00022
Ca1 0.00651 -0.01686 -0.00481
Ca2 0.00133 0.00637 -0.00261
Ca3 -0.00059 0.00387 0.00365
Ca4 0.00111 -0.00228 0.00262
Ca5 -0.00352 0.00725 0.00049
Ca6 -0.00189 -0.00924 0.00478
Sc1 -0.00168 0.00233 0.00229
Sc2 -0.00113 0.01141 -0.00258
Sc3 -0.02994 -0.04853 0.00131
Sc4 0.00162 -0.01817 0.00244
Cr1 0.00173 0.00538 -0.00384
Cr2 -0.00009 0.00283 -0.00774
Cr3 -0.00073 -0.00099 0.00273
Cr4 -0.00003 -0.00121 -0.00493

F23 moved by 0.00208 0.00369 0.01439
F1 0.00185 0.00680 0.00329
F2 0.00008 0.00258 -0.00223
F3 -0.00150 0.00089 0.00556
F4 0.00036 0.00073 -0.00076
F5 -0.00221 0.00119 -0.00621
F6 -0.00001 0.00080 -0.00079
F7 0.02163 -0.02020 0.01738
F8 0.00104 -0.00316 -0.00400
F9 -0.00046 0.00030 -0.00221
F10 -0.00151 -0.00427 0.00212
F11 0.00029 -0.00141 0.00194
F12 0.00840 0.00110 0.00337
F13 -0.00025 -0.00078 -0.00293
F14 0.00101 0.00152 0.00008
F15 -0.00257 -0.00148 0.00612
F16 0.00853 0.00133 -0.00129
F17 -0.00194 -0.00024 0.00487
F18 0.00137 0.01024 -0.00209
F19 -0.02082 0.02353 0.01711
F20 0.00163 -0.00059 0.00300
F21 0.00063 0.00209 -0.00122
F22 0.00027 0.00044 0.00238
F23 -0.02597 -0.08477 -0.11573
F24 0.00061 0.00116 0.00062
F25 0.00014 0.00119 -0.00001
F26 -0.00034 -0.00027 0.00097
F27 0.00276 -0.00120 -0.00007
F28 -0.00414 0.03595 0.02374
F29 0.00013 0.00034 0.00091
F30 -0.00126 -0.00070 0.00104
F31 -0.00118 0.00093 -0.00057
F32 0.00039 0.00140 0.00080
F33 0.00097 0.00218 0.00029
F34 -0.00070 0.00224 0.00253
F35 0.00978 0.00161 -0.01044
F36 -0.00017 -0.00162 0.00017
S1 -0.00250 0.00060 0.00275
S2 -0.00337 0.00144 -0.00341
S3 0.00009 0.00271 -0.00131
S4 0.00142 0.00198 0.00191
S5 0.00094 -0.00260 -0.00150
S6 0.00270 -0.00247 -0.00031
Ca1 -0.00014 0.00640 0.01200
Ca2 -0.00197 -0.00287 0.00059
Ca3 0.00086 -0.00883 -0.00403
Ca4 0.00035 0.00124 -0.00628
Ca5 -0.00217 -0.00515 0.00559
Ca6 0.00073 -0.00062 -0.00483
Sc1 -0.00177 -0.00174 0.00050
Sc2 -0.00126 -0.00661 0.00399
Sc3 0.00564 0.00810 0.01916
Sc4 0.00930 0.01747 0.03308
Cr1 0.00171 0.00254 0.00108
Cr2 -0.00002 0.00162 0.00078
Cr3 0.00001 -0.00235 -0.00702
Cr4 -0.00716 0.00926 -0.00051

F23 moved by -0.00208 -0.00369 -0.01439
F1 -0.00195 -0.00633 -0.00141
F2 -0.00014 -0.00279 0.00245
F3 0.00046 -0.00333 -0.00284
F4 0.00045 0.00028 -0.00046
F5 0.00224 -0.00044 0.00573
F6 -0.00064 0.00065 0.00329
F7 -0.02087 0.01885 -0.01693
F8 -0.00101 0.00251 0.00453
F9 0.00040 -0.00075 0.00159
F10 0.00020 0.00407 -0.00021
F11 -0.00030 0.00033 -0.00097
F12 -0.00828 -0.00202 -0.00242
F13 -0.00152 0.00228 0.00402
F14 0.00140 -0.00163 0.00200
F15 0.00195 0.00124 -0.01031
F16 -0.00585 0.00016 -0.00007
F17 -0.00085 0.00035 -0.00263
F18 0.00273 -0.00988 0.00124
F19 0.02441 -0.02294 -0.01775
F20 0.00046 -0.00102 -0.00110
F21 0.00052 -0.00129 0.00024
F22 -0.00091 -0.00025 -0.00187
F23 0.02244 0.08122 0.11389
F24 0.00109 -0.00078 -0.00102
F25 0.00039 0.00111 -0.00052
F26 -0.00052 -0.00028 -0.00186
F27 -0.00055 0.00147 -0.00087
F28 -0.00082 -0.03601 -0.02097
F29 0.00007 0.00042 0.00034
F30 0.00057 0.00109 0.00044
F31 -0.00047 -0.00091 -0.00030
F32 0.00036 0.00129 -0.00149
F33 0.00008 -0.00033 -0.00105
F34 0.00133 -0.00041 -0.00006
F35 -0.01092 -0.00411 0.00910
F36 0.00005 0.00175 -0.00121
S1 -0.00280 0.00011 0.00184
S2 -0.00322 0.00203 -0.00389
S3 -0.00092 0.00299 -0.00232
S4 0.00240 0.00164 0.00175
S5 0.00200 -0.00277 -0.00017
S6 0.00183 -0.00349 0.00131
Ca1 0.00797 -0.00918 -0.01185
Ca2 -0.00002 0.00310 -0.00434
Ca3 0.00074 0.00358 0.00224
Ca4 0.00102 -0.00107 0.00563
Ca5 -0.00329 0.00471 -0.00365
Ca6 -0.00216 -0.00537 0.00730
Sc1 -0.00180 0.00008 0.00482
Sc2 -0.00083 0.00672 -0.00536
Sc3 -0.00558 -0.00673 -0.02139
Sc4 -0.00364 -0.01129 -0.03098
Cr1 0.00077 -0.00052 -0.00194
Cr2 -0.00025 -0.00127 -0.00211
Cr3 -0.00134 0.00194 0.00397
Cr4 0.00332 -0.00881 -0.00140

F24 moved by 0.01500 -0.00001 0.00000
F1 -0.00017 0.00107 0.00114
F2 0.00045 0.00029 -0.00033
F3 -0.00243 -0.01079 -0.00218
F4 0.00042 0.00016 -0.00088
F5 -0.00010 0.00082 -0.00128
F6 -0.00001 0.00097 0.00191
F7 0.00027 -0.00037 0.00015
F8 -0.00009 -0.00015 0.00030
F9 -0.00009 -0.00031 0.00037
F10 -0.00043 -0.00122 0.00118
F11 0.00090 -0.00024 0.00211
F12 0.00000 -0.00074 0.00066
F13 -0.00092 0.00103 0.00052
F14 0.00119 -0.00011 0.00155
F15 -0.00049 0.00002 -0.00207
F16 0.00077 0.00077 -0.00120
F17 -0.00514 0.00078 0.00382
F18 0.00212 -0.00027 -0.00024
F19 0.00215 -0.00027 -0.00030
F20 0.01196 -0.00948 0.00029
F21 0.00063 0.00044 -0.00040
F22 -0.00095 0.01029 0.00344
F23 -0.00044 -0.00131 0.00037
F24 -0.09036 0.05621 -0.01176
F25 -0.00506 0.00160 -0.00003
F26 0.02775 -0.00019 -0.00094
F27 0.00028 0.00051 -0.00051
F28 -0.00172 0.00062 0.00113
F29 0.00930 -0.00285 0.00428
F30 0.00049 0.00058 0.00027
F31 0.00315 0.00469 -0.00510
F32 0.00062 -0.00173 -0.00789
F33 0.00302 0.00031 0.01229
F34 0.00097 0.00027 -0.00410
F35 -0.00063 -0.00158 -0.00059
F36 -0.00057 0.00104 -0.00230
S1 -0.00262 0.00011 0.00224
S2 -0.00337 0.00177 -0.00383
S3 -0.00042 0.00283 -0.00172
S4 0.00181 0.00188 0.00175
S5 0.00155 -0.00233 -0.00065
S6 0.00221 -0.00266 0.00058
Ca1 0.00270 0.00064 0.00227
Ca2 0.00152 -0.00211 -0.00144
Ca3 -0.00588 -0.00633 -0.00136
Ca4 -0.00471 -0.00606 0.00198
Ca5 -0.00260 0.00039 0.00030
Ca6 -0.00002 -0.00261 -0.00072
Sc1 0.03170 -0.03803 0.01048
Sc2 -0.00167 -0.00015 -0.00120
Sc3 0.00040 0.00024 -0.00018
Sc4 0.00177 0.00227 -0.00085
Cr1 -0.00169 -0.00147 -0.00281
Cr2 0.00053 -0.00058 0.00330
Cr3 0.02447 0.00248 -0.00012
Cr4 -0.00235 -0.00121 -0.00172

F24 moved by -0.01500 0.00001 0.00000
F1 0.00002 -0.00082 0.00065
F2 -0.00051 -0.00053 0.00058
F3 0.00147 0.00823 0.00484
F4 0.00039 0.00082 -0.00033
F5 0.00013 -0.00014 0.00091
F6 -0.00065 0.00048 0.00063
F7 -0.00002 -0.00046 0.00001
F8 0.00007 -0.00049 0.00030
F9 0.00003 -0.00014 -0.00097
F10 -0.00088 0.00100 0.00071
F11 -0.00092 -0.00081 -0.00116
F12 -0.00011 -0.00020 0.00023
F13 -0.00085 0.00046 0.00060
F14 0.00122 -0.00001 0.00055
F15 -0.00008 -0.00021 -0.00226
F16 0.00186 0.00077 -0.00026
F17 0.00233 -0.00076 -0.00154
F18 0.00202 0.00043 -0.00056
F19 0.00214 0.00023 -0.00066
F20 -0.01008 0.00825 0.00165
F21 0.00052 0.00034 -0.00057
F22 0.00033 -0.00991 -0.00287
F23 -0.00065 -0.00101 0.00083
F24 0.09042 -0.05315 0.01070
F25 0.00556 0.00072 -0.00050
F26 -0.02762 -0.00049 0.00003
F27 0.00192 -0.00023 -0.00043
F28 -0.00333 0.00044 0.00213
F29 -0.00906 0.00359 -0.00302
F30 -0.00118 -0.00019 0.00120
F31 -0.00483 -0.00474 0.00436
F32 0.00011 0.00438 0.00714
F33 -0.00202 0.00153 -0.01292
F34 -0.00030 0.00158 0.00651
F35 -0.00045 -0.00081 -0.00051
F36 0.00043 -0.00086 0.00128
S1 -0.00269 0.00061 0.00236
S2 -0.00322 0.00170 -0.00348
S3 -0.00042 0.00288 -0.00191
S4 0.00200 0.00174 0.00191
S5 0.00139 -0.00303 -0.00102
S6 0.00232 -0.00329 0.00042
Ca1 0.00425 -0.00335 -0.00141
Ca2 -0.00348 0.00236 -0.00229
Ca3 0.00748 0.00102 -0.00047
Ca4 0.00617 0.00613 -0.00255
Ca5 -0.00284 -0.00083 0.00154
Ca6 -0.00144 -0.00345 0.00316
Sc1 -0.03437 0.03402 -0.00464
Sc2 -0.00042 0.00036 -0.00025
Sc3 0.00002 0.00171 -0.00214
Sc4 0.00199 0.00131 -0.00049
Cr1 0.00415 0.00352 0.00194
Cr2 -0.00079 0.00094 -0.00470
Cr3 -0.02593 -0.00330 -0.00304
Cr4 -0.00144 0.00160 -0.00022

F24 moved by 0.00099 0.01497 0.00000
F1 -0.00004 -0.00212 0.00163
F2 -0.00036 -0.00195 0.00051
F3 -0.00887 0.02594 0.01327
F4 0.00040 0.00097 -0.00032
F5 0.00039 -0.00121 0.00283
F6 0.00056 0.00024 -0.00251
F7 0.00039 -0.00111 0.00029
F8 -0.00044 -0.00114 0.00072
F9 -0.00116 0.00055 -0.00388
F10 -0.00059 0.00636 0.00018
F11 -0.00032 -0.00272 -0.00113
F12 -0.00027 0.00025 -0.00030
F13 -0.00089 0.00015 0.00127
F14 0.00130 -0.00020 0.00003
F15 0.00053 0.00020 -0.00423
F16 0.00261 0.00101 0.00108
F17 0.00187 0.01454 -0.01363
F18 0.00199 0.00144 -0.00120
F19 0.00200 0.00092 -0.00128
F20 -0.01360 -0.00024 -0.00088
F21 0.00038 0.00028 -0.00111
F22 0.01455 0.00575 0.00546
F23 -0.00064 -0.00044 0.00143
F24 0.04865 -0.20866 -0.01729
F25 0.00890 0.01553 -0.00643
F26 -0.00956 -0.01439 0.00194
F27 0.00233 -0.00079 0.00084
F28 -0.00378 0.00051 0.00373
F29 -0.01727 0.00772 -0.00662
F30 -0.00169 -0.00080 0.00190
F31 0.00217 -0.00343 -0.00475
F32 -0.00399 0.00707 0.01538
F33 -0.00425 -0.00670 -0.01452
F34 -0.00341 -0.00462 0.01400
F35 -0.00009 0.00028 -0.00068
F36 0.00023 -0.00422 -0.00152
S1 -0.00288 0.00102 0.00224
S2 -0.00304 0.00199 -0.00262
S3 -0.00024 0.00302 -0.00217
S4 0.00230 0.00086 0.00184
S5 0.00132 -0.00363 -0.00129
S6 0.00182 -0.00427 0.00022
Ca1 0.00585 -0.00808 -0.00553
Ca2 -0.00300 0.00705 -0.00112
Ca3 0.00284 0.00958 -0.00378
Ca4 -0.00309 0.00648 0.00496
Ca5 -0.00264 -0.00241 0.00365
Ca6 0.00020 -0.00256 0.00795
Sc1 -0.01142 0.05131 -0.00017
Sc2 -0.00050 0.00113 0.00197
Sc3 -0.00046 0.00241 -0.00576
Sc4 0.00145 0.00024 0.00085
Cr1 0.00063 -0.00357 0.01052
Cr2 0.00054 0.00428 -0.01046
Cr3 -0.00565 0.09624 0.01693
Cr4 -0.00188 0.00391 -0.00250

F24 moved by -0.00099 -0.01497 0.00000
F1 -0.00011 0.00235 0.00015
F2 0.00030 0.00171 -0.00028
F3 0.00765 -0.02783 -0.01033
F4 0.00041 0.00004 -0.00089
F5 -0.00035 0.00189 -0.00317
F6 -0.00119 0.00123 0.00506
F7 -0.00013 0.00025 -0.00010
F8 0.00041 0.00049 -0.00010
F9 0.00112 -0.00098 0.00328
F10 -0.00072 -0.00652 0.00172
F11 0.00032 0.00164 0.00216
F12 0.00014 -0.00119 0.00119
F13 -0.00088 0.00136 -0.00012
F14 0.00111 0.00009 0.00205
F15 -0.00109 -0.00041 -0.00010
F16 0.00005 0.00051 -0.00250
F17 -0.00457 -0.01406 0.01549
F18 0.00215 -0.00128 0.00039
F19 0.00230 -0.00096 0.00032
F20 0.01552 -0.00151 0.00271
F21 0.00076 0.00051 0.00014
F22 -0.01493 -0.00552 -0.00489
F23 -0.00045 -0.00187 -0.00021
F24 -0.04842 0.20218 0.01240
F25 -0.00856 -0.01361 0.00603
F26 0.00848 0.01406 -0.00291
F27 -0.00013 0.00108 -0.00177
F28 -0.00129 0.00052 -0.00046
F29 0.01780 -0.00709 0.00802
F30 0.00101 0.00120 -0.00040
F31 -0.00378 0.00357 0.00381
F32 0.00482 -0.00443 -0.01629
F33 0.00521 0.00877 0.01371
F34 0.00402 0.00624 -0.01147
F35 -0.00100 -0.00265 -0.00041
F36 -0.00039 0.00439 0.00060
S1 -0.00242 -0.00031 0.00235
S2 -0.00355 0.00148 -0.00468
S3 -0.00061 0.00268 -0.00146
S4 0.00150 0.00276 0.00181
S5 0.00162 -0.00173 -0.00037
S6 0.00271 -0.00169 0.00079
Ca1 0.00115 0.00532 0.00626
Ca2 0.00103 -0.00677 -0.00256
Ca3 -0.00126 -0.01474 0.00210
Ca4 0.00455 -0.00614 -0.00560
Ca5 -0.00279 0.00197 -0.00181
Ca6 -0.00163 -0.00339 -0.00549
Sc1 0.01102 -0.05742 0.00656
Sc2 -0.00159 -0.00095 -0.00340
Sc3 0.00087 -0.00041 0.00337
Sc4 0.00231 0.00337 -0.00222
Cr1 0.00180 0.00541 -0.01147
Cr2 -0.00079 -0.00404 0.00901
Cr3 0.00257 -0.08605 -0.01650
Cr4 -0.00193 -0.00353 0.00046

F24 moved by 0.00208 0.00369 0.01439
F1 0.00037 0.00101 0.00238
F2 -0.00030 -0.00071 0.00142
F3 -0.00441 0.01040 0.00156
F4 0.00020 0.00229 0.00094
F5 0.00032 -0.00034 0.00263
F6 -0.00007 0.00034 0.00127
F7 0.00048 -0.00125 0.00099
F8 -0.00044 -0.00054 0.00174
F9 -0.00038 -0.00077 -0.00056
F10 -0.00072 0.00067 0.00062
F11 0.00097 -0.00135 0.00206
F12 0.00012 -0.00091 0.00089
F13 -0.00091 0.00176 0.00274
F14 0.00152 -0.00041 0.00183
F15 -0.00043 -0.00082 -0.00183
F16 0.00199 0.00093 0.00032
F17 -0.00051 -0.00714 -0.00392
F18 0.00208 -0.00038 -0.00010
F19 0.00213 -0.00033 0.00004
F20 -0.00262 -0.00295 -0.00306
F21 0.00045 0.00016 0.00003
F22 0.00659 0.00657 0.00026
F23 -0.00043 -0.00075 0.00152
F24 -0.00868 -0.05876 -0.06552
F25 0.00168 0.00348 -0.00370
F26 -0.00164 -0.00237 -0.00570
F27 0.00174 0.00021 0.00089
F28 -0.00329 0.00117 0.00283
F29 -0.00296 0.00157 -0.00097
F30 -0.00106 0.00020 0.00156
F31 -0.00410 -0.00369 0.00122
F32 -0.00370 0.00734 0.00275
F33 0.00989 -0.00748 0.00883
F34 -0.00266 0.00483 0.00736
F35 -0.00069 -0.00103 0.00016
F36 -0.00220 -0.00043 0.00437
S1 -0.00268 0.00050 0.00213
S2 -0.00320 0.00175 -0.00343
S3 -0.00049 0.00275 -0.00200
S4 0.00194 0.00152 0.00183
S5 0.00154 -0.00331 -0.00074
S6 0.00212 -0.00321 0.00080
Ca1 0.00448 -0.00386 -0.00234
Ca2 -0.00035 0.00138 -0.00664
Ca3 -0.00010 -0.00153 -0.00065
Ca4 0.00324 0.00490 0.00320
Ca5 -0.00273 0.00029 0.00019
Ca6 -0.00083 0.00016 -0.00027
Sc1 0.01101 -0.00746 0.02350
Sc2 -0.00106 0.00033 -0.00335
Sc3 -0.00031 0.00029 -0.00572
Sc4 0.00186 0.00281 -0.00249
Cr1 0.00091 0.00293 0.00299
Cr2 0.00145 -0.00303 -0.00815
Cr3 -0.00243 0.05187 0.03896
Cr4 -0.00250 0.00039 -0.00568

F24 moved by -0.00208 -0.00369 -0.01439
F1 -0.00051 -0.00077 -0.00059
F2 0.00024 0.00046 -0.00119
F3 0.00334 -0.01275 0.00108
F4 0.00061 -0.00133 -0.00217
F5 -0.00028 0.00101 -0.00300
F6 -0.00057 0.00111 0.00123
F7 -0.00023 0.00043 -0.00084
F8 0.00043 -0.00010 -0.00115
F9 0.00031 0.00033 -0.00007
F10 -0.00059 -0.00083 0.00127
F11 -0.00101 0.00030 -0.00110
F12 -0.00024 -0.00002 -0.00001
F13 -0.00086 -0.00027 -0.00163
F14 0.00090 0.00029 0.00026
F15 -0.00013 0.00063 -0.00250
F16 0.00065 0.00062 -0.00177
F17 -0.00224 0.00721 0.00616
F18 0.00205 0.00055 -0.00071
F19 0.00216 0.00030 -0.00100
F20 0.00472 0.00126 0.00495
F21 0.00069 0.00062 -0.00100
F22 -0.00711 -0.00624 0.00021
F23 -0.00065 -0.00155 -0.00032
F24 0.01105 0.05624 0.06497
F25 -0.00110 -0.00112 0.00317
F26 0.00060 0.00181 0.00482
F27 0.00046 0.00006 -0.00185
F28 -0.00177 -0.00011 0.00044
F29 0.00302 -0.00077 0.00215
F30 0.00038 0.00018 -0.00007
F31 0.00240 0.00366 -0.00209
F32 0.00455 -0.00481 -0.00341
F33 -0.00855 0.00906 -0.00932
F34 0.00319 -0.00283 -0.00474
F35 -0.00039 -0.00134 -0.00127
F36 0.00215 0.00061 -0.00552
S1 -0.00263 0.00022 0.00248
S2 -0.00340 0.00173 -0.00387
S3 -0.00035 0.00296 -0.00163
S4 0.00187 0.00210 0.00183
S5 0.00140 -0.00205 -0.00093
S6 0.00241 -0.00276 0.00020
Ca1 0.00250 0.00109 0.00318
Ca2 -0.00161 -0.00107 0.00289
Ca3 0.00168 -0.00368 -0.00106
Ca4 -0.00186 -0.00474 -0.00389
Ca5 -0.00271 -0.00074 0.00168
Ca6 -0.00062 -0.00625 0.00277
Sc1 -0.01492 0.00628 -0.01851
Sc2 -0.00104 -0.00010 0.00193
Sc3 0.00073 0.00167 0.00340
Sc4 0.00190 0.00076 0.00116
Cr1 0.00158 -0.00095 -0.00378
Cr2 -0.00174 0.00346 0.00677
Cr3 0.00060 -0.04989 -0.04176
Cr4 -0.00128 0.00000 0.00375

F25 moved by 0.01500 -0.00001 0.00000
F1 0.00005 0.00068 0.00158
F2 0.00023 -0.00203 -0.00019
F3 -0.00122 0.00103 0.00271
F4 0.00086 -0.00194 -0.00326
F5 -0.00009 0.00094 -0.00221
F6 0.00886 -0.00343 -0.01807
F7 -0.00021 0.00059 -0.00056
F8 0.00018 0.00000 -0.00031
F9 -0.00970 -0.00080 -0.00055
F10 0.00238 0.01167 -0.00125
F11 0.00025 -0.00043 -0.00039
F12 -0.00048 0.00000 -0.00052
F13 -0.00097 0.00024 -0.00016
F14 0.00211 -0.00119 0.00066
F15 -0.00013 0.00069 -0.00368
F16 0.00056 0.00153 -0.00102
F17 -0.00162 0.00079 0.00058
F18 0.00210 0.00114 -0.00205
F19 0.00217 0.00064 -0.00135
F20 0.00155 0.00021 0.00155
F21 -0.00007 -0.00024 -0.00138
F22 -0.00012 0.00131 0.00093
F23 -0.00006 -0.00029 0.00018
F24 -0.00454 0.00930 -0.00032
F25 -0.12395 -0.03152 0.05536
F26 0.01411 0.01394 -0.00492
F27 0.00015 0.00024 -0.00108
F28 -0.00213 0.00117 0.00188
F29 0.02385 -0.00631 0.00856
F30 0.00064 0.00035 -0.00007
F31 0.00192 -0.01541 -0.00747
F32 0.00316 0.00168 -0.01431
F33 0.00223 0.00599 0.01016
F34 -0.00061 -0.00004 0.00265
F35 -0.00034 -0.00019 -0.00211
F36 -0.00030 0.00069 -0.00162
S1 -0.00287 -0.00020 0.00193
S2 -0.00347 0.00196 -0.00336
S3 -0.00005 0.00316 -0.00144
S4 0.00385 -0.00215 -0.00026
S5 0.00182 -0.00203 0.00072
S6 0.00165 -0.00330 -0.00119
Ca1 0.00367 -0.00605 0.00104
Ca2 0.00273 0.00253 -0.00301
Ca3 -0.00402 -0.00160 -0.00498
Ca4 0.00034 -0.00408 0.00237
Ca5 -0.00188 -0.00128 0.00384
Ca6 -0.00047 -0.00431 0.00291
Sc1 0.04324 0.02511 -0.00646
Sc2 -0.00228 0.00613 0.00702
Sc3 0.00016 -0.00066 -0.00017
Sc4 0.00139 -0.00079 0.00243
Cr1 0.03634 0.00185 -0.02303
Cr2 0.00007 0.00028 0.00706
Cr3 0.00099 -0.00523 -0.00452
Cr4 -0.00183 -0.00039 0.00113

F25 moved by -0.01500 0.00001 0.00000
F1 -0.00019 -0.00041 0.00022
F2 -0.00028 0.00178 0.00044
F3 0.00018 -0.00345 -0.00002
F4 -0.00006 0.00291 0.00205
F5 0.00013 -0.00026 0.00183
F6 -0.00950 0.00494 0.02084
F7 0.00047 -0.00142 0.00071
F8 -0.00020 -0.00064 0.00091
F9 0.00979 0.00035 -0.00036
F10 -0.00364 -0.01197 0.00313
F11 -0.00026 -0.00062 0.00136
F12 0.00037 -0.00092 0.00140
F13 -0.00080 0.00126 0.00129
F14 0.00028 0.00106 0.00145
F15 -0.00044 -0.00087 -0.00066
F16 0.00207 0.00002 -0.00044
F17 -0.00117 -0.00066 0.00162
F18 0.00204 -0.00099 0.00126
F19 0.00212 -0.00067 0.00039
F20 0.00055 -0.00179 0.00034
F21 0.00123 0.00102 0.00041
F22 -0.00053 -0.00108 -0.00044
F23 -0.00102 -0.00202 0.00102
F24 0.00607 -0.00890 -0.00009
F25 0.12302 0.03040 -0.05911
F26 -0.01461 -0.01415 0.00388
F27 0.00204 0.00002 0.00015
F28 -0.00293 -0.00010 0.00139
F29 -0.02359 0.00700 -0.00721
F30 -0.00132 0.00004 0.00155
F31 -0.00339 0.01549 0.00658
F32 -0.00243 0.00099 0.01337
F33 -0.00122 -0.00406 -0.01075
F34 0.00123 0.00187 -0.00020
F35 -0.00074 -0.00219 0.00100
F36 0.00017 -0.00053 0.00058
S1 -0.00244 0.00091 0.00267
S2 -0.00313 0.00153 -0.00393
S3 -0.00078 0.00255 -0.00219
S4 -0.00005 0.00567 0.00391
S5 0.00112 -0.00330 -0.00239
S6 0.00285 -0.00266 0.00219
Ca1 0.00330 0.00329 -0.00019
Ca2 -0.00466 -0.00223 -0.00076
Ca3 0.00554 -0.00370 0.00317
Ca4 0.00104 0.00412 -0.00292
Ca5 -0.00356 0.00084 -0.00198
Ca6 -0.00097 -0.00178 -0.00043
Sc1 -0.04190 -0.02331 0.01116
Sc2 0.00018 -0.00593 -0.00853
Sc3 0.00026 0.00260 -0.00217
Sc4 0.00236 0.00436 -0.00378
Cr1 -0.03784 -0.00012 0.02619
Cr2 -0.00032 0.00010 -0.00841
Cr3 -0.00232 0.00477 0.00152
Cr4 -0.00197 0.00078 -0.00309

F25 moved by 0.00099 0.01497 0.00000
F1 0.00012 0.00139 0.00182
F2 -0.00042 -0.00105 0.00185
F3 -0.00136 0.00239 0.00212
F4 0.00051 -0.00110 -0.00102
F5 -0.00004 0.00071 -0.00104
F6 0.00191 -0.00471 -0.00236
F7 -0.00021 0.00056 -0.00034
F8 0.00014 0.00012 -0.00001
F9 -0.00134 -0.00427 -0.00298
F10 0.00525 0.00363 -0.00479
F11 0.00018 -0.00009 -0.00038
F12 0.00013 0.00035 0.00036
F13 -0.00093 0.00085 0.00066
F14 0.00140 -0.00106 0.00161
F15 -0.00022 0.00093 -0.00293
F16 0.00066 0.00179 -0.00124
F17 -0.00131 0.00180 -0.00026
F18 0.00210 0.00002 -0.00016
F19 0.00198 0.00059 -0.00064
F20 0.00076 0.00115 0.00060
F21 0.00069 -0.00050 0.00001
F22 0.00007 0.00209 0.00033
F23 -0.00016 -0.00027 0.00035
F24 0.00098 0.01554 -0.00165
F25 -0.04008 -0.07749 -0.00056
F26 0.00607 0.00837 -0.00336
F27 0.00070 -0.00002 -0.00091
F28 -0.00228 0.00186 0.00185
F29 0.00891 -0.00549 0.00476
F30 0.00008 0.00009 0.00026
F31 -0.01174 0.00307 0.01223
F32 0.00176 -0.00063 -0.00802
F33 0.00264 0.00371 0.00604
F34 0.00010 0.00171 0.00197
F35 -0.00032 -0.00079 -0.00139
F36 -0.00015 0.00041 -0.00153
S1 -0.00255 0.00015 0.00284
S2 -0.00267 0.00336 -0.00159
S3 0.00025 0.00327 -0.00142
S4 -0.00046 0.00296 0.00289
S5 0.00059 -0.00008 -0.00199
S6 0.00179 -0.00246 -0.00077
Ca1 0.00360 -0.00519 0.00166
Ca2 -0.00022 0.00079 -0.00565
Ca3 0.00000 -0.00578 -0.00347
Ca4 0.00032 -0.00470 0.00243
Ca5 -0.00250 -0.00009 0.00125
Ca6 -0.00058 -0.00540 0.00247
Sc1 0.03126 0.03099 -0.00249
Sc2 -0.00139 0.00350 -0.00115
Sc3 0.00023 -0.00163 -0.00081
Sc4 0.00152 0.00003 0.00029
Cr1 -0.00448 0.03357 0.00366
Cr2 -0.00019 0.00131 0.00338
Cr3 0.00084 -0.00981 -0.00313
Cr4 -0.00178 -0.00046 0.00034

F25 moved by -0.00099 -0.01497 0.00000
F1 -0.00027 -0.00115 -0.00002
F2 0.00036 0.00079 -0.00160
F3 0.00032 -0.00483 0.00059
F4 0.00030 0.00207 -0.00021
F5 0.00008 -0.00004 0.00068
F6 -0.00244 0.00616 0.00475
F7 0.00046 -0.00139 0.00050
F8 -0.00017 -0.00076 0.00061
F9 0.00128 0.00385 0.00215
F10 -0.00673 -0.00385 0.00685
F11 -0.00019 -0.00097 0.00134
F12 -0.00025 -0.00127 0.00051
F13 -0.00084 0.00065 0.00047
F14 0.00102 0.00093 0.00048
F15 -0.00034 -0.00112 -0.00141
F16 0.00198 -0.00025 -0.00020
F17 -0.00147 -0.00168 0.00246
F18 0.00203 0.00016 -0.00067
F19 0.00231 -0.00062 -0.00033
F20 0.00132 -0.00276 0.00130
F21 0.00045 0.00128 -0.00100
F22 -0.00071 -0.00188 0.00016
F23 -0.00092 -0.00203 0.00085
F24 0.00079 -0.01476 0.00117
F25 0.03806 0.07886 0.00065
F26 -0.00688 -0.00885 0.00245
F27 0.00149 0.00030 -0.00003
F28 -0.00278 -0.00081 0.00142
F29 -0.00857 0.00618 -0.00341
F30 -0.00076 0.00030 0.00123
F31 0.00984 -0.00292 -0.01283
F32 -0.00102 0.00329 0.00730
F33 -0.00155 -0.00185 -0.00673
F34 0.00052 0.00011 0.00049
F35 -0.00076 -0.00157 0.00028
F36 0.00003 -0.00026 0.00049
S1 -0.00277 0.00057 0.00175
S2 -0.00392 0.00007 -0.00575
S3 -0.00110 0.00244 -0.00222
S4 0.00436 0.00059 0.00075
S5 0.00238 -0.00532 0.00031
S6 0.00272 -0.00354 0.00177
Ca1 0.00337 0.00244 -0.00085
Ca2 -0.00172 -0.00046 0.00190
Ca3 0.00155 0.00056 0.00169
Ca4 0.00105 0.00483 -0.00301
Ca5 -0.00293 -0.00038 0.00065
Ca6 -0.00086 -0.00065 0.00003
Sc1 -0.03244 -0.03181 0.00743
Sc2 -0.00071 -0.00323 -0.00021
Sc3 0.00018 0.00358 -0.00153
Sc4 0.00223 0.00353 -0.00161
Cr1 0.00704 -0.03183 -0.00487
Cr2 -0.00007 -0.00092 -0.00478
Cr3 -0.00215 0.00934 0.00008
Cr4 -0.00201 0.00085 -0.00230

F25 moved by 0.00208 0.00369 0.01439
F1 0.00012 0.00123 0.00135
F2 -0.00030 0.00089 0.00123
F3 -0.00042 -0.00092 0.00043
F4 0.00004 0.00191 0.00194
F5 0.00015 -0.00012 0.00156
F6 -0.00937 0.00191 0.01097
F7 0.00043 -0.00110 0.00064
F8 -0.00028 -0.00051 0.00100
F9 -0.00211 -0.00214 0.02354
F10 -0.00113 -0.00675 -0.00115
F11 0.00004 -0.00069 0.00087
F12 0.00046 -0.00046 0.00175
F13 -0.00086 0.00161 0.00191
F14 0.00131 0.00059 0.00264
F15 -0.00046 -0.00007 -0.00114
F16 0.00154 0.00053 -0.00071
F17 -0.00126 0.00043 0.00059
F18 0.00203 -0.00086 0.00140
F19 0.00232 -0.00052 0.00071
F20 0.00097 -0.00020 0.00011
F21 0.00061 0.00086 0.00163
F22 -0.00056 0.00073 -0.00057
F23 -0.00066 -0.00149 0.00095
F24 0.00045 -0.00102 -0.00248
F25 0.03214 -0.02586 -0.10392
F26 0.00019 0.00075 -0.00118
F27 0.00149 -0.00043 0.00052
F28 -0.00263 0.00097 0.00153
F29 -0.00332 0.00099 -0.00547
F30 -0.00080 -0.00025 0.00152
F31 -0.00966 0.01145 0.00565
F32 -0.00404 -0.00111 0.00377
F33 0.00273 0.00297 -0.00213
F34 0.00076 0.00230 0.00004
F35 -0.00121 -0.00238 0.00065
F36 -0.00012 -0.00048 -0.00028
S1 -0.00329 0.00061 0.00179
S2 -0.00301 0.00267 -0.00278
S3 0.00023 0.00268 -0.00203
S4 0.00154 0.00201 0.00296
S5 0.00080 -0.00175 -0.00076
S6 0.00192 -0.00262 0.00080
Ca1 0.00363 0.00048 0.00123
Ca2 -0.00186 -0.00399 -0.00454
Ca3 0.00195 -0.00606 0.00079
Ca4 0.00070 -0.00040 0.00027
Ca5 -0.00358 0.00193 -0.00496
Ca6 -0.00074 -0.00322 0.00013
Sc1 0.01960 0.01251 0.01531
Sc2 -0.00059 -0.00311 -0.00871
Sc3 0.00003 0.00071 -0.00259
Sc4 0.00213 0.00323 -0.00378
Cr1 -0.02484 0.01044 0.06528
Cr2 0.00033 0.00097 -0.00569
Cr3 -0.00115 -0.00106 0.00099
Cr4 -0.00219 0.00119 -0.00359

F25 moved by -0.00208 -0.00369 -0.01439
F1 -0.00026 -0.00099 0.00043
F2 0.00025 -0.00113 -0.00100
F3 -0.00061 -0.00155 0.00225
F4 0.00077 -0.00092 -0.00316
F5 -0.00011 0.00080 -0.00192
F6 0.00862 -0.00045 -0.00836
F7 -0.00018 0.00026 -0.00047
F8 0.00026 -0.00013 -0.00040
F9 0.00199 0.00160 -0.02326
F10 -0.00012 0.00659 0.00299
F11 -0.00006 -0.00037 0.00011
F12 -0.00058 -0.00048 -0.00087
F13 -0.00091 -0.00010 -0.00078
F14 0.00110 -0.00071 -0.00055
F15 -0.00010 -0.00012 -0.00318
F16 0.00109 0.00100 -0.00074
F17 -0.00153 -0.00033 0.00164
F18 0.00210 0.00102 -0.00220
F19 0.00197 0.00048 -0.00167
F20 0.00112 -0.00142 0.00178
F21 0.00053 -0.00007 -0.00260
F22 -0.00009 -0.00054 0.00106
F23 -0.00043 -0.00082 0.00025
F24 0.00126 0.00129 0.00210
F25 -0.02817 0.02867 0.10056
F26 -0.00117 -0.00144 0.00034
F27 0.00071 0.00071 -0.00147
F28 -0.00242 0.00008 0.00174
F29 0.00345 -0.00020 0.00667
F30 0.00011 0.00065 -0.00003
F31 0.00779 -0.01122 -0.00645
F32 0.00489 0.00385 -0.00448
F33 -0.00163 -0.00111 0.00131
F34 -0.00013 -0.00047 0.00240
F35 0.00013 -0.00001 -0.00176
F36 0.00000 0.00064 -0.00074
S1 -0.00199 0.00012 0.00283
S2 -0.00359 0.00080 -0.00453
S3 -0.00108 0.00303 -0.00161
S4 0.00226 0.00163 0.00071
S5 0.00216 -0.00366 -0.00098
S6 0.00261 -0.00336 0.00021
Ca1 0.00334 -0.00322 -0.00039
Ca2 -0.00011 0.00426 0.00081
Ca3 -0.00037 0.00083 -0.00250
Ca4 0.00067 0.00058 -0.00092
Ca5 -0.00186 -0.00236 0.00680
Ca6 -0.00070 -0.00282 0.00234
Sc1 -0.02347 -0.01438 -0.01035
Sc2 -0.00150 0.00330 0.00728
Sc3 0.00038 0.00125 0.00027
Sc4 0.00163 0.00036 0.00243
Cr1 0.02453 -0.00874 -0.06388
Cr2 -0.00061 -0.00061 0.00427
Cr3 -0.00019 0.00072 -0.00398
Cr4 -0.00159 -0.00082 0.00163

F26 moved by 0.01500 -0.00001 0.00000
F1 -0.00089 -0.00048 0.00115
F2 -0.00001 -0.00102 0.00143
F3 0.00031 -0.00139 0.00138
F4 0.00029 0.00065 -0.00023
F5 0.00003 -0.00013 0.00088
F6 -0.00022 0.00034 0.00042
F7 -0.00006 -0.00028 -0.00022
F8 0.00029 -0.00032 0.00007
F9 0.00037 -0.00029 -0.00112
F10 -0.00048 0.00040 0.00066
F11 0.00153 -0.00023 -0.00231
F12 0.00009 -0.00004 0.00021
F13 -0.00083 0.00026 0.00007
F14 0.00102 -0.00004 0.00054
F15 -0.00059 0.00065 -0.00377
F16 0.00126 0.00092 -0.00081
F17 -0.00144 -0.00042 0.00146
F18 0.00203 0.00045 -0.00053
F19 0.00198 0.00029 -0.00071
F20 0.01485 0.01390 0.00307
F21 0.00069 0.00026 -0.00056
F22 -0.00078 -0.00485 -0.00151
F23 -0.00054 -0.00090 0.00063
F24 0.02805 -0.01053 -0.00254
F25 0.01452 0.00665 -0.00303
F26 -0.11323 -0.05143 0.01878
F27 0.00213 -0.00036 -0.00020
F28 -0.00264 0.00188 0.00250
F29 -0.00844 -0.00107 0.00048
F30 -0.00156 -0.00040 0.00014
F31 0.00382 -0.00394 0.00390
F32 0.00257 0.00734 0.01133
F33 0.00199 -0.00063 -0.01479
F34 0.00174 0.00057 0.00140
F35 -0.00034 -0.00091 -0.00083
F36 -0.00048 -0.00122 0.00051
S1 -0.00272 0.00062 0.00239
S2 -0.00311 0.00172 -0.00352
S3 -0.00029 0.00287 -0.00189
S4 0.00211 0.00176 0.00199
S5 0.00137 -0.00307 -0.00118
S6 0.00202 -0.00300 0.00044
Ca1 0.00322 -0.00238 0.00054
Ca2 -0.00328 0.00156 -0.00065
Ca3 0.00731 -0.00348 -0.00784
Ca4 0.00718 -0.00897 0.00772
Ca5 -0.00282 -0.00082 0.00161
Ca6 -0.00156 -0.00349 0.00163
Sc1 0.05518 0.04348 -0.01385
Sc2 -0.00032 0.00085 -0.00069
Sc3 0.00058 0.00093 -0.00185
Sc4 0.00180 0.00099 0.00031
Cr1 -0.00154 0.00575 0.00202
Cr2 0.00099 0.00186 -0.00559
Cr3 -0.01040 0.00744 -0.00082
Cr4 -0.00257 0.00167 0.00136

F26 moved by -0.01500 0.00001 0.00000
F1 0.00076 0.00074 0.00063
F2 -0.00006 0.00079 -0.00120
F3 -0.00134 -0.00104 0.00133
F4 0.00051 0.00034 -0.00098
F5 0.00001 0.00081 -0.00124
F6 -0.00044 0.00112 0.00213
F7 0.00030 -0.00055 0.00039
F8 -0.00031 -0.00032 0.00054
F9 -0.00043 -0.00016 0.00054
F10 -0.00084 -0.00062 0.00123
F11 -0.00157 -0.00081 0.00328
F12 -0.00022 -0.00090 0.00068
F13 -0.00094 0.00124 0.00106
F14 0.00139 -0.00008 0.00156
F15 0.00005 -0.00088 -0.00049
F16 0.00138 0.00061 -0.00064
F17 -0.00130 0.00054 0.00073
F18 0.00211 -0.00030 -0.00027
F19 0.00232 -0.00034 -0.00024
F20 -0.01265 -0.01513 -0.00116
F21 0.00046 0.00052 -0.00040
F22 0.00028 0.00499 0.00196
F23 -0.00054 -0.00141 0.00058
F24 -0.02730 0.01121 0.00220
F25 -0.01419 -0.00442 0.00253
F26 0.11610 0.05468 -0.02147
F27 0.00007 0.00064 -0.00074
F28 -0.00243 -0.00084 0.00076
F29 0.00869 0.00195 0.00071
F30 0.00087 0.00079 0.00136
F31 -0.00543 0.00394 -0.00466
F32 -0.00179 -0.00473 -0.01219
F33 -0.00084 0.00253 0.01419
F34 -0.00111 0.00127 0.00106
F35 -0.00075 -0.00148 -0.00026
F36 0.00040 0.00141 -0.00151
S1 -0.00258 0.00010 0.00220
S2 -0.00348 0.00174 -0.00380
S3 -0.00055 0.00284 -0.00174
S4 0.00170 0.00186 0.00167
S5 0.00157 -0.00230 -0.00048
S6 0.00251 -0.00296 0.00056
Ca1 0.00376 -0.00035 0.00028
Ca2 0.00131 -0.00131 -0.00313
Ca3 -0.00561 -0.00176 0.00623
Ca4 -0.00565 0.00892 -0.00824
Ca5 -0.00262 0.00039 0.00022
Ca6 0.00010 -0.00255 0.00084
Sc1 -0.06204 -0.04925 0.02064
Sc2 -0.00178 -0.00066 -0.00077
Sc3 -0.00017 0.00103 -0.00049
Sc4 0.00197 0.00262 -0.00170
Cr1 0.00410 -0.00369 -0.00294
Cr2 -0.00129 -0.00155 0.00417
Cr3 0.00892 -0.00800 -0.00222
Cr4 -0.00120 -0.00129 -0.00333

F26 moved by 0.00099 0.01497 0.00000
F1 -0.00092 -0.00112 0.00187
F2 0.00021 -0.00212 0.00158
F3 -0.00093 0.00141 0.00245
F4 0.00043 0.00020 -0.00048
F5 0.00021 -0.00084 0.00168
F6 0.00026 -0.00018 -0.00234
F7 0.00032 -0.00084 -0.00046
F8 -0.00006 -0.00081 -0.00010
F9 -0.00120 0.00012 -0.00324
F10 -0.00086 0.00380 0.00017
F11 0.00257 -0.00272 -0.00354
F12 0.00030 0.00066 -0.00040
F13 -0.00092 -0.00023 0.00008
F14 0.00110 -0.00026 0.00024
F15 -0.00189 0.00329 -0.00995
F16 0.00119 0.00130 -0.00048
F17 -0.00382 0.00094 0.00020
F18 0.00200 0.00163 -0.00116
F19 0.00153 0.00107 -0.00158
F20 0.01867 0.01266 0.00461
F21 0.00061 0.00020 -0.00092
F22 -0.01065 0.01397 0.00835
F23 -0.00048 -0.00061 0.00046
F24 0.00293 -0.01477 0.00107
F25 0.01512 0.00912 -0.00329
F26 -0.05923 -0.15225 0.04193
F27 0.00229 -0.00106 0.00029
F28 -0.00253 0.00199 0.00322
F29 -0.00715 0.02207 -0.01308
F30 -0.00160 -0.00118 0.00163
F31 -0.00060 -0.00488 -0.00161
F32 0.00790 0.00741 0.01727
F33 0.00209 -0.00729 -0.01165
F34 0.00064 -0.00090 0.00386
F35 0.00014 -0.00024 -0.00165
F36 -0.00187 -0.00468 -0.00324
S1 -0.00289 0.00091 0.00257
S2 -0.00302 0.00217 -0.00293
S3 -0.00011 0.00303 -0.00248
S4 0.00252 0.00146 0.00212
S5 0.00117 -0.00334 -0.00148
S6 0.00189 -0.00413 0.00045
Ca1 0.00359 -0.00490 0.00017
Ca2 -0.00227 0.00419 -0.00043
Ca3 0.00171 0.00994 -0.00565
Ca4 0.00360 0.04135 -0.01942
Ca5 -0.00267 -0.00214 0.00330
Ca6 -0.00001 -0.00429 0.00432
Sc1 0.02762 0.05293 -0.01274
Sc2 -0.00054 0.00168 0.00137
Sc3 0.00036 0.00101 -0.00315
Sc4 0.00076 -0.00045 0.00401
Cr1 0.00524 0.00038 0.00992
Cr2 -0.00035 0.00674 -0.00826
Cr3 -0.00032 0.00390 -0.00413
Cr4 -0.00190 0.00467 0.00062

F26 moved by -0.00099 -0.01497 0.00000
F1 0.00078 0.00135 -0.00009
F2 -0.00027 0.00188 -0.00136
F3 -0.00010 -0.00386 0.00025
F4 0.00038 0.00080 -0.00074
F5 -0.00017 0.00152 -0.00204
F6 -0.00091 0.00165 0.00488
F7 -0.00006 -0.00002 0.00062
F8 0.00004 0.00015 0.00071
F9 0.00115 -0.00054 0.00264
F10 -0.00044 -0.00399 0.00173
F11 -0.00257 0.00161 0.00451
F12 -0.00041 -0.00159 0.00128
F13 -0.00085 0.00172 0.00104
F14 0.00131 0.00015 0.00184
F15 0.00129 -0.00343 0.00548
F16 0.00145 0.00023 -0.00096
F17 0.00101 -0.00084 0.00203
F18 0.00213 -0.00145 0.00034
F19 0.00276 -0.00111 0.00061
F20 -0.01610 -0.01394 -0.00263
F21 0.00054 0.00059 -0.00006
F22 0.00976 -0.01343 -0.00762
F23 -0.00061 -0.00171 0.00074
F24 -0.00102 0.01514 -0.00152
F25 -0.01481 -0.00697 0.00278
F26 0.06192 0.15119 -0.04264
F27 -0.00010 0.00134 -0.00122
F28 -0.00253 -0.00097 0.00004
F29 0.00752 -0.02202 0.01481
F30 0.00091 0.00157 -0.00012
F31 -0.00111 0.00498 0.00066
F32 -0.00730 -0.00480 -0.01822
F33 -0.00089 0.00930 0.01079
F34 -0.00003 0.00270 -0.00139
F35 -0.00122 -0.00213 0.00054
F36 0.00176 0.00480 0.00225
S1 -0.00241 -0.00019 0.00202
S2 -0.00357 0.00130 -0.00438
S3 -0.00073 0.00267 -0.00116
S4 0.00129 0.00216 0.00154
S5 0.00177 -0.00203 -0.00018
S6 0.00263 -0.00183 0.00057
Ca1 0.00339 0.00218 0.00065
Ca2 0.00030 -0.00391 -0.00329
Ca3 0.00001 -0.01486 0.00443
Ca4 -0.00231 -0.03832 0.01651
Ca5 -0.00277 0.00168 -0.00145
Ca6 -0.00141 -0.00173 -0.00184
Sc1 -0.03503 -0.05726 0.01936
Sc2 -0.00155 -0.00151 -0.00278
Sc3 0.00006 0.00098 0.00081
Sc4 0.00298 0.00404 -0.00529
Cr1 -0.00279 0.00148 -0.01082
Cr2 0.00004 -0.00642 0.00682
Cr3 -0.00103 -0.00413 0.00111
Cr4 -0.00188 -0.00424 -0.00261

F26 moved by 0.00208 0.00369 0.01439
F1 -0.00092 0.00229 0.00373
F2 0.00023 -0.00177 0.00388
F3 -0.00065 -0.00036 0.00100
F4 0.00018 0.00289 0.00184
F5 0.00051 -0.00045 0.00349
F6 -0.00033 0.00027 0.00222
F7 0.00044 -0.00130 0.00121
F8 -0.00072 -0.00053 0.00213
F9 0.00000 -0.00140 0.00041
F10 -0.00072 -0.00141 0.00065
F11 -0.00180 -0.00123 0.00252
F12 0.00006 -0.00109 0.00122
F13 -0.00108 0.00226 0.00333
F14 0.00144 -0.00054 0.00229
F15 0.00012 -0.00159 0.00062
F16 0.00133 0.00111 -0.00017
F17 0.00012 -0.00037 -0.00176
F18 0.00212 -0.00113 0.00039
F19 0.00232 -0.00057 0.00044
F20 0.00585 0.00547 -0.00403
F21 0.00066 -0.00004 0.00055
F22 -0.00678 0.00969 -0.00093
F23 -0.00016 -0.00042 0.00179
F24 0.00437 -0.00252 -0.00597
F25 0.00159 0.00134 -0.00088
F26 -0.01038 -0.00557 -0.06161
F27 0.00197 0.00019 0.00049
F28 -0.00266 0.00422 0.00380
F29 -0.00130 -0.00545 -0.00183
F30 -0.00116 0.00040 0.00322
F31 0.00336 -0.00411 0.00245
F32 0.00980 0.01194 0.00604
F33 -0.01270 -0.00601 0.01100
F34 0.00149 0.00190 0.00045
F35 -0.00091 -0.00143 0.00042
F36 0.00259 -0.00047 0.00363
S1 -0.00260 0.00071 0.00213
S2 -0.00346 0.00126 -0.00369
S3 -0.00044 0.00261 -0.00212
S4 0.00193 0.00187 0.00192
S5 0.00146 -0.00351 -0.00069
S6 0.00220 -0.00299 0.00094
Ca1 0.00323 -0.00247 -0.00022
Ca2 -0.00015 -0.00072 -0.00620
Ca3 0.00065 -0.00203 0.00747
Ca4 0.00200 -0.01204 0.01725
Ca5 -0.00277 0.00110 -0.00089
Ca6 -0.00126 -0.00072 0.00041
Sc1 0.00227 0.00527 0.02576
Sc2 -0.00082 0.00114 -0.00605
Sc3 0.00049 -0.00147 -0.00707
Sc4 0.00207 0.00351 -0.00420
Cr1 0.00008 0.00687 0.00056
Cr2 -0.00226 -0.00324 -0.01058
Cr3 -0.00009 0.00022 0.00416
Cr4 -0.00063 0.00039 -0.00692

F26 moved by -0.00208 -0.00369 -0.01439
F1 0.00075 -0.00203 -0.00191
F2 -0.00028 0.00148 -0.00358
F3 -0.00038 -0.00210 0.00169
F4 0.00063 -0.00192 -0.00305
F5 -0.00047 0.00112 -0.00383
F6 -0.00031 0.00117 0.00026
F7 -0.00019 0.00048 -0.00104
F8 0.00070 -0.00011 -0.00152
F9 -0.00008 0.00095 -0.00105
F10 -0.00059 0.00124 0.00122
F11 0.00179 0.00018 -0.00154
F12 -0.00018 0.00016 -0.00033
F13 -0.00069 -0.00075 -0.00220
F14 0.00096 0.00041 -0.00019
F15 -0.00067 0.00139 -0.00492
F16 0.00129 0.00044 -0.00129
F17 -0.00290 0.00047 0.00398
F18 0.00201 0.00129 -0.00119
F19 0.00198 0.00054 -0.00140
F20 -0.00375 -0.00708 0.00583
F21 0.00049 0.00081 -0.00152
F22 0.00604 -0.00939 0.00135
F23 -0.00092 -0.00188 -0.00058
F24 -0.00244 0.00280 0.00556
F25 -0.00085 0.00105 0.00030
F26 0.00892 0.00356 0.05914
F27 0.00022 0.00008 -0.00143
F28 -0.00239 -0.00307 -0.00050
F29 0.00141 0.00632 0.00293
F30 0.00048 -0.00002 -0.00176
F31 -0.00491 0.00402 -0.00328
F32 -0.00930 -0.00956 -0.00680
F33 0.01341 0.00764 -0.01155
F34 -0.00083 -0.00006 0.00197
F35 -0.00018 -0.00094 -0.00153
F36 -0.00276 0.00066 -0.00472
S1 -0.00271 0.00002 0.00247
S2 -0.00313 0.00221 -0.00361
S3 -0.00040 0.00310 -0.00151
S4 0.00189 0.00174 0.00174
S5 0.00147 -0.00185 -0.00099
S6 0.00233 -0.00298 0.00005
Ca1 0.00374 -0.00031 0.00108
Ca2 -0.00182 0.00103 0.00245
Ca3 0.00137 -0.00237 -0.00755
Ca4 -0.00059 0.01255 -0.01785
Ca5 -0.00267 -0.00154 0.00275
Ca6 -0.00018 -0.00536 0.00205
Sc1 -0.00548 -0.00651 -0.02049
Sc2 -0.00127 -0.00087 0.00460
Sc3 -0.00005 0.00339 0.00470
Sc4 0.00169 0.00006 0.00284
Cr1 0.00242 -0.00481 -0.00128
Cr2 0.00202 0.00366 0.00916
Cr3 -0.00127 -0.00053 -0.00708
Cr4 -0.00317 -0.00001 0.00495

F27 moved by 0.01500 -0.00001 0.00000
F1 -0.00133 0.00038 0.00117
F2 0.00101 0.00051 -0.00065
F3 -0.00063 -0.00113 0.00176
F4 0.00627 -0.01178 -0.00868
F5 0.00363 0.00786 -0.01481
F6 -0.00018 0.00019 0.00087
F7 0.01218 -0.01968 0.00759
F8 -0.00756 -0.00121 0.00172
F9 0.00013 -0.00035 0.00015
F10 -0.00065 -0.00068 0.00132
F11 0.00156 -0.00847 -0.00573
F12 -0.00089 -0.00194 0.00019
F13 0.00190 0.00428 0.01379
F14 0.00011 -0.00029 0.00056
F15 0.00082 0.00016 -0.00378
F16 0.00022 0.00106 -0.00033
F17 -0.00195 0.00046 0.00103
F18 0.00237 -0.00281 -0.00033
F19 0.00256 -0.00083 -0.00054
F20 0.00119 -0.00082 0.00056
F21 0.00172 0.00049 -0.00063
F22 -0.00038 0.00026 0.00036
F23 0.00073 -0.00098 0.00209
F24 0.00002 0.00148 0.00025
F25 -0.00069 0.00081 0.00036
F26 0.00061 0.00086 0.00003
F27 -0.26515 0.03953 -0.03631
F28 -0.00236 0.00090 0.00189
F29 0.00096 0.00005 0.00123
F30 0.05539 0.00671 -0.00388
F31 -0.00068 0.00024 -0.00024
F32 0.00443 -0.00135 0.01443
F33 0.00045 0.00172 0.00101
F34 0.00028 0.00101 0.00205
F35 -0.00094 -0.00213 0.00023
F36 0.00491 0.01463 0.00378
S1 -0.00237 -0.00021 0.00228
S2 -0.00314 0.00180 -0.00378
S3 -0.00077 0.00306 -0.00207
S4 0.00165 0.00165 0.00168
S5 0.00199 -0.00147 -0.00093
S6 0.00231 -0.00299 0.00082
Ca1 0.00341 -0.00085 -0.00167
Ca2 -0.00057 -0.00287 -0.00466
Ca3 0.00050 -0.00342 -0.00123
Ca4 -0.00333 -0.00147 0.00031
Ca5 -0.00240 0.00128 0.00063
Ca6 0.00358 -0.00254 0.00326
Sc1 -0.00163 -0.00285 -0.00449
Sc2 -0.00282 0.00435 0.00481
Sc3 0.00515 -0.00386 0.00085
Sc4 -0.00064 0.01015 -0.00052
Cr1 0.00091 0.00134 -0.00129
Cr2 0.13279 0.00373 0.00286
Cr3 0.00009 -0.00091 -0.00208
Cr4 0.04541 -0.03309 0.02268

F27 moved by -0.01500 0.00001 0.00000
F1 0.00118 -0.00015 0.00062
F2 -0.00106 -0.00076 0.00088
F3 -0.00040 -0.00132 0.00093
F4 -0.00546 0.01247 0.00729
F5 -0.00368 -0.00707 0.01414
F6 -0.00044 0.00126 0.00164
F7 -0.01196 0.01912 -0.00754
F8 0.00767 0.00043 -0.00102
F9 -0.00018 -0.00009 -0.00078
F10 -0.00066 0.00050 0.00057
F11 -0.00147 0.00741 0.00678
F12 0.00079 0.00103 0.00071
F13 -0.00354 -0.00287 -0.01275
F14 0.00229 0.00018 0.00154
F15 -0.00138 -0.00033 -0.00054
F16 0.00240 0.00049 -0.00112
F17 -0.00084 -0.00034 0.00119
F18 0.00176 0.00298 -0.00048
F19 0.00172 0.00080 -0.00042
F20 0.00090 -0.00078 0.00134
F21 -0.00055 0.00029 -0.00033
F22 -0.00027 -0.00006 0.00012
F23 -0.00182 -0.00132 -0.00091
F24 0.00166 -0.00109 -0.00066
F25 0.00119 0.00148 -0.00092
F26 -0.00146 -0.00140 -0.00092
F27 0.25619 -0.04402 0.03750
F28 -0.00270 0.00016 0.00137
F29 -0.00075 0.00070 0.00004
F30 -0.05606 -0.00609 0.00532
F31 -0.00097 -0.00024 -0.00064
F32 -0.00372 0.00396 -0.01475
F33 0.00061 0.00012 -0.00178
F34 0.00035 0.00082 0.00039
F35 -0.00014 -0.00024 -0.00134
F36 -0.00515 -0.01418 -0.00471
S1 -0.00293 0.00092 0.00231
S2 -0.00346 0.00168 -0.00353
S3 -0.00008 0.00265 -0.00157
S4 0.00215 0.00197 0.00199
S5 0.00097 -0.00390 -0.00074
S6 0.00222 -0.00297 0.00020
Ca1 0.00356 -0.00190 0.00252
Ca2 -0.00141 0.00315 0.00087
Ca3 0.00108 -0.00183 -0.00052
Ca4 0.00468 0.00157 -0.00096
Ca5 -0.00304 -0.00174 0.00121
Ca6 -0.00499 -0.00348 -0.00078
Sc1 -0.00190 0.00117 0.00977
Sc2 0.00074 -0.00410 -0.00619
Sc3 -0.00463 0.00581 -0.00318
Sc4 0.00441 -0.00665 -0.00082
Cr1 0.00153 0.00067 0.00047
Cr2 -0.11756 -0.00292 -0.00376
Cr3 -0.00142 0.00051 -0.00092
Cr4 -0.05374 0.03752 -0.02714

F27 moved by 0.00099 0.01497 0.00000
F1 -0.00008 -0.00110 0.00057
F2 -0.00035 -0.00098 0.00082
F3 -0.00057 -0.00077 0.00103
F4 -0.00869 0.00384 0.00246
F5 0.00264 -0.00255 0.00083
F6 -0.00045 0.00117 0.00169
F7 -0.01029 0.00775 -0.00495
F8 0.00070 0.00705 -0.00694
F9 -0.00008 -0.00003 -0.00046
F10 -0.00068 0.00038 0.00038
F11 -0.00449 0.00645 0.00363
F12 0.00039 0.00145 0.00050
F13 0.00130 -0.00668 -0.00201
F14 0.00140 0.00059 0.00182
F15 -0.00055 0.00117 -0.00160
F16 0.00117 0.00091 -0.00182
F17 -0.00135 0.00054 0.00208
F18 0.00187 0.00273 -0.00046
F19 0.00189 0.00148 -0.00071
F20 0.00118 -0.00059 0.00158
F21 0.00048 0.00092 0.00015
F22 -0.00025 0.00021 0.00043
F23 -0.00099 -0.00072 -0.00073
F24 0.00116 -0.00069 0.00009
F25 0.00031 0.00096 -0.00079
F26 -0.00086 -0.00137 0.00001
F27 0.02743 -0.10516 0.03904
F28 -0.00219 0.00023 0.00080
F29 0.00001 0.00020 0.00039
F30 -0.00306 -0.01080 0.00460
F31 -0.00082 -0.00037 -0.00042
F32 -0.00316 0.00013 -0.00331
F33 0.00048 0.00045 -0.00061
F34 0.00030 0.00064 0.00125
F35 -0.00014 -0.00021 -0.00121
F36 0.01078 0.00144 0.00192
S1 -0.00253 0.00007 0.00189
S2 -0.00327 0.00224 -0.00419
S3 -0.00036 0.00276 -0.00217
S4 0.00190 0.00209 0.00238
S5 0.00163 -0.00370 -0.00079
S6 0.00203 -0.00299 0.00162
Ca1 0.00359 -0.00200 0.00245
Ca2 -0.00130 0.00187 -0.00267
Ca3 0.00077 -0.00178 -0.00104
Ca4 0.00157 -0.00086 -0.00337
Ca5 -0.00294 -0.00282 0.00090
Ca6 -0.00229 -0.00826 -0.00025
Sc1 -0.00140 0.00157 0.00459
Sc2 0.00022 -0.00247 -0.00451
Sc3 -0.00152 0.00394 0.00284
Sc4 0.00290 -0.00546 0.00010
Cr1 0.00126 0.00102 0.00018
Cr2 0.03286 0.03233 -0.00369
Cr3 -0.00083 -0.00039 -0.00233
Cr4 -0.04657 0.07412 -0.03201

F27 moved by -0.00099 -0.01497 0.00000
F1 -0.00006 0.00135 0.00123
F2 0.00029 0.00074 -0.00058
F3 -0.00047 -0.00169 0.00167
F4 0.00972 -0.00285 -0.00372
F5 -0.00261 0.00316 -0.00109
F6 -0.00019 0.00028 0.00083
F7 0.01041 -0.00851 0.00505
F8 -0.00072 -0.00747 0.00730
F9 0.00002 -0.00041 -0.00015
F10 -0.00063 -0.00056 0.00151
F11 0.00432 -0.00734 -0.00258
F12 -0.00051 -0.00238 0.00038
F13 -0.00298 0.00813 0.00320
F14 0.00101 -0.00071 0.00026
F15 -0.00001 -0.00137 -0.00273
F16 0.00148 0.00061 0.00036
F17 -0.00143 -0.00044 0.00013
F18 0.00227 -0.00256 -0.00035
F19 0.00241 -0.00152 -0.00025
F20 0.00090 -0.00102 0.00031
F21 0.00066 -0.00013 -0.00113
F22 -0.00039 -0.00001 0.00006
F23 -0.00010 -0.00160 0.00192
F24 0.00054 0.00106 -0.00051
F25 0.00022 0.00134 0.00025
F26 0.00001 0.00082 -0.00092
F27 -0.02141 0.10390 -0.03799
F28 -0.00287 0.00082 0.00248
F29 0.00017 0.00056 0.00085
F30 0.00225 0.01114 -0.00305
F31 -0.00083 0.00039 -0.00046
F32 0.00390 0.00262 0.00254
F33 0.00057 0.00138 -0.00018
F34 0.00032 0.00119 0.00120
F35 -0.00095 -0.00217 0.00010
F36 -0.01062 -0.00120 -0.00286
S1 -0.00278 0.00066 0.00271
S2 -0.00333 0.00123 -0.00311
S3 -0.00048 0.00294 -0.00145
S4 0.00192 0.00152 0.00127
S5 0.00131 -0.00167 -0.00087
S6 0.00250 -0.00298 -0.00063
Ca1 0.00338 -0.00073 -0.00162
Ca2 -0.00066 -0.00160 -0.00107
Ca3 0.00081 -0.00347 -0.00072
Ca4 -0.00017 0.00102 0.00276
Ca5 -0.00250 0.00237 0.00096
Ca6 0.00083 0.00221 0.00271
Sc1 -0.00217 -0.00323 0.00081
Sc2 -0.00232 0.00266 0.00308
Sc3 0.00190 -0.00191 -0.00522
Sc4 0.00087 0.00904 -0.00144
Cr1 0.00122 0.00098 -0.00102
Cr2 -0.03378 -0.03270 0.00222
Cr3 -0.00051 0.00000 -0.00067
Cr4 0.03949 -0.07194 0.02816

F27 moved by 0.00208 0.00369 0.01439
F1 -0.00066 0.00039 0.00215
F2 0.00032 0.00051 0.00059
F3 -0.00066 -0.00080 0.00200
F4 -0.00347 -0.00027 -0.00310
F5 -0.00680 -0.00010 -0.00209
F6 -0.00057 0.00098 0.00211
F7 0.00512 -0.00844 -0.00148
F8 -0.00124 -0.00468 0.00088
F9 0.00024 -0.00019 0.00044
F10 -0.00066 -0.00057 0.00136
F11 -0.00390 0.00227 -0.00385
F12 -0.00058 -0.00084 -0.00026
F13 0.00825 -0.00308 0.01124
F14 0.00091 0.00067 0.00122
F15 0.00014 0.00039 -0.00359
F16 0.00150 0.00027 0.00007
F17 -0.00160 0.00051 0.00130
F18 0.00212 -0.00024 -0.00067
F19 0.00232 -0.00033 -0.00095
F20 0.00121 -0.00058 0.00144
F21 0.00083 0.00107 -0.00054
F22 -0.00021 0.00031 0.00085
F23 -0.00055 -0.00172 0.00105
F24 0.00079 0.00140 0.00098
F25 -0.00043 0.00068 0.00086
F26 -0.00014 0.00031 0.00046
F27 -0.05954 0.01861 -0.06219
F28 -0.00283 0.00058 0.00259
F29 0.00084 0.00001 0.00142
F30 0.00974 0.00238 -0.00731
F31 -0.00076 0.00030 0.00025
F32 0.00861 -0.00058 0.00552
F33 0.00051 0.00166 0.00139
F34 0.00022 0.00083 0.00271
F35 -0.00063 -0.00161 -0.00036
F36 0.00769 0.00632 -0.00042
S1 -0.00252 0.00010 0.00227
S2 -0.00318 0.00167 -0.00372
S3 -0.00068 0.00277 -0.00163
S4 0.00188 0.00182 0.00151
S5 0.00154 -0.00208 -0.00039
S6 0.00234 -0.00274 0.00049
Ca1 0.00342 -0.00064 -0.00131
Ca2 -0.00116 -0.00228 -0.00551
Ca3 0.00075 -0.00339 -0.00300
Ca4 -0.00010 -0.00168 -0.00078
Ca5 -0.00269 -0.00028 0.00100
Ca6 0.00015 -0.00439 0.00404
Sc1 -0.00270 -0.00112 -0.00338
Sc2 -0.00081 -0.00129 -0.00052
Sc3 0.00188 0.00255 -0.00432
Sc4 0.00119 0.00493 0.00076
Cr1 0.00136 0.00126 -0.00262
Cr2 0.01389 0.00506 0.02588
Cr3 -0.00034 -0.00174 -0.00364
Cr4 0.01987 -0.01496 0.03878

F27 moved by -0.00208 -0.00369 -0.01439
F1 0.00053 -0.00013 -0.00036
F2 -0.00038 -0.00076 -0.00034
F3 -0.00038 -0.00164 0.00070
F4 0.00429 0.00128 0.00194
F5 0.00692 0.00082 0.00173
F6 -0.00008 0.00047 0.00042
F7 -0.00484 0.00763 0.00169
F8 0.00123 0.00405 -0.00024
F9 -0.00030 -0.00026 -0.00104
F10 -0.00065 0.00038 0.00053
F11 0.00385 -0.00328 0.00481
F12 0.00046 -0.00010 0.00114
F13 -0.01041 0.00475 -0.01053
F14 0.00151 -0.00079 0.00088
F15 -0.00070 -0.00058 -0.00074
F16 0.00114 0.00127 -0.00151
F17 -0.00119 -0.00040 0.00089
F18 0.00202 0.00040 -0.00013
F19 0.00198 0.00029 -0.00001
F20 0.00087 -0.00102 0.00045
F21 0.00031 -0.00029 -0.00042
F22 -0.00043 -0.00010 -0.00037
F23 -0.00053 -0.00059 0.00016
F24 0.00091 -0.00101 -0.00138
F25 0.00096 0.00161 -0.00139
F26 -0.00071 -0.00084 -0.00136
F27 0.06276 -0.01872 0.06126
F28 -0.00223 0.00048 0.00068
F29 -0.00065 0.00075 -0.00017
F30 -0.01044 -0.00199 0.00875
F31 -0.00089 -0.00028 -0.00113
F32 -0.00758 0.00319 -0.00610
F33 0.00054 0.00018 -0.00217
F34 0.00041 0.00100 -0.00026
F35 -0.00045 -0.00077 -0.00074
F36 -0.00767 -0.00608 -0.00065
S1 -0.00278 0.00063 0.00232
S2 -0.00341 0.00180 -0.00359
S3 -0.00017 0.00294 -0.00201
S4 0.00193 0.00180 0.00215
S5 0.00140 -0.00329 -0.00127
S6 0.00219 -0.00322 0.00052
Ca1 0.00356 -0.00211 0.00213
Ca2 -0.00080 0.00257 0.00177
Ca3 0.00083 -0.00186 0.00124
Ca4 0.00148 0.00181 0.00019
Ca5 -0.00274 -0.00015 0.00084
Ca6 -0.00159 -0.00165 -0.00155
Sc1 -0.00089 -0.00053 0.00870
Sc2 -0.00129 0.00150 -0.00096
Sc3 -0.00148 -0.00061 0.00195
Sc4 0.00256 -0.00132 -0.00211
Cr1 0.00112 0.00075 0.00176
Cr2 -0.01492 -0.00490 -0.02727
Cr3 -0.00100 0.00131 0.00063
Cr4 -0.02402 0.01562 -0.04047

F28 moved by 0.01500 -0.00001 0.00000
F1 0.01809 0.02142 -0.00527
F2 -0.00158 -0.00138 0.00125
F3 0.00326 -0.00220 -0.00259
F4 0.00025 0.00154 -0.00056
F5 -0.00352 0.00386 -0.00614
F6 -0.00066 0.00112 0.00199
F7 0.00053 -0.00101 0.00072
F8 0.00583 -0.00284 -0.00910
F9 0.00042 -0.00001 0.00020
F10 -0.00091 0.00529 -0.00096
F11 0.00037 -0.00103 -0.00057
F12 0.00005 -0.00097 0.00056
F13 0.00115 0.00088 0.00125
F14 0.00122 0.00071 0.00096
F15 -0.00037 -0.00033 -0.00251
F16 0.01814 -0.00698 0.00349
F17 -0.00061 0.00006 -0.00071
F18 0.00197 -0.00005 -0.00036
F19 0.00189 -0.00059 -0.00047
F20 0.00042 -0.00165 -0.00089
F21 0.00059 0.00063 -0.00051
F22 0.00381 0.00179 0.00464
F23 -0.01142 -0.00481 0.00119
F24 0.00165 -0.00112 -0.00078
F25 0.00067 0.00137 -0.00049
F26 -0.00052 -0.00026 -0.00056
F27 0.00127 0.00046 -0.00089
F28 -0.11764 -0.02529 0.06126
F29 -0.00034 0.00070 0.00044
F30 -0.00017 0.00059 0.00021
F31 -0.00136 0.00014 -0.00029
F32 0.00045 0.00167 -0.00180
F33 0.00078 0.00164 0.00078
F34 0.01564 -0.01042 -0.00529
F35 -0.00039 -0.00003 0.00201
F36 -0.00030 -0.00044 -0.00140
S1 -0.00264 0.00038 0.00212
S2 -0.00348 0.00177 -0.00360
S3 -0.00063 0.00270 -0.00182
S4 0.00212 0.00179 0.00147
S5 0.00140 -0.00283 -0.00073
S6 0.00236 -0.00297 0.00101
Ca1 0.01870 0.01213 -0.00178
Ca2 -0.00593 -0.00021 -0.00449
Ca3 0.01075 0.00436 -0.00080
Ca4 0.00135 0.00063 0.00072
Ca5 -0.00335 -0.00003 0.00060
Ca6 -0.00039 -0.00115 0.00348
Sc1 -0.00241 -0.00093 0.00293
Sc2 0.00005 -0.00128 -0.00147
Sc3 0.05212 0.00209 -0.04258
Sc4 0.00325 0.00303 -0.00133
Cr1 0.00098 -0.00134 -0.00096
Cr2 -0.00007 -0.00135 0.00323
Cr3 -0.00753 0.00191 0.00492
Cr4 -0.00510 -0.00121 0.00025

F28 moved by -0.01500 0.00001 0.00000
F1 -0.01860 -0.02177 0.00727
F2 0.00151 0.00121 -0.00107
F3 -0.00424 -0.00028 0.00520
F4 0.00056 -0.00056 -0.00066
F5 0.00362 -0.00323 0.00582
F6 0.00001 0.00035 0.00053
F7 -0.00029 0.00019 -0.00056
F8 -0.00595 0.00222 0.00984
F9 -0.00048 -0.00042 -0.00081
F10 -0.00041 -0.00536 0.00280
F11 -0.00040 -0.00002 0.00157
F12 -0.00018 0.00004 0.00034
F13 -0.00293 0.00060 -0.00011
F14 0.00120 -0.00083 0.00113
F15 -0.00019 0.00014 -0.00181
F16 -0.01563 0.00860 -0.00491
F17 -0.00216 0.00005 0.00292
F18 0.00217 0.00022 -0.00045
F19 0.00242 0.00055 -0.00050
F20 0.00162 0.00004 0.00281
F21 0.00055 0.00016 -0.00046
F22 -0.00440 -0.00162 -0.00419
F23 0.01036 0.00225 -0.00025
F24 0.00005 0.00149 0.00037
F25 -0.00013 0.00093 -0.00005
F26 -0.00031 -0.00027 -0.00030
F27 0.00093 -0.00020 -0.00004
F28 0.11380 0.02533 -0.06155
F29 0.00053 0.00006 0.00080
F30 -0.00052 -0.00021 0.00128
F31 -0.00033 -0.00008 -0.00059
F32 0.00030 0.00101 0.00115
F33 0.00031 0.00021 -0.00156
F34 -0.01466 0.01188 0.00754
F35 -0.00071 -0.00231 -0.00307
F36 0.00019 0.00060 0.00038
S1 -0.00267 0.00034 0.00248
S2 -0.00311 0.00169 -0.00371
S3 -0.00021 0.00300 -0.00180
S4 0.00168 0.00183 0.00219
S5 0.00155 -0.00254 -0.00094
S6 0.00218 -0.00298 0.00000
Ca1 -0.01050 -0.01341 0.00260
Ca2 0.00402 0.00053 0.00074
Ca3 -0.00908 -0.00966 -0.00098
Ca4 0.00001 -0.00050 -0.00137
Ca5 -0.00210 -0.00043 0.00124
Ca6 -0.00106 -0.00492 -0.00103
Sc1 -0.00119 -0.00076 0.00240
Sc2 -0.00216 0.00146 0.00007
Sc3 -0.05416 0.00044 0.04398
Sc4 0.00056 0.00056 -0.00001
Cr1 0.00151 0.00327 0.00011
Cr2 -0.00020 0.00175 -0.00467
Cr3 0.00618 -0.00229 -0.00786
Cr4 0.00135 0.00162 -0.00226

F28 moved by 0.00099 0.01497 0.00000
F1 0.01864 0.00611 -0.01014
F2 -0.00037 0.00765 -0.00538
F3 0.00169 -0.00618 -0.00265
F4 0.00053 0.00051 -0.00169
F5 0.00071 -0.00137 -0.00077
F6 -0.00041 0.00259 0.00142
F7 0.00164 -0.00294 0.00186
F8 -0.00016 -0.00098 0.00090
F9 -0.00016 0.00152 -0.00092
F10 -0.00043 0.00692 -0.00120
F11 -0.00019 -0.00094 0.00119
F12 0.00099 -0.00027 0.00140
F13 -0.00066 -0.00116 -0.00163
F14 0.00151 0.00164 0.00024
F15 -0.00062 -0.00074 -0.00012
F16 0.00299 -0.00316 0.00237
F17 -0.00144 -0.00087 0.00313
F18 0.00180 0.00353 -0.00105
F19 0.00060 0.00151 0.00128
F20 0.00001 -0.00227 0.00382
F21 -0.00008 0.00217 -0.00164
F22 0.00324 -0.00170 0.00396
F23 -0.00152 0.02439 0.03203
F24 0.00099 0.00010 0.00041
F25 0.00092 0.00245 -0.00025
F26 0.00091 0.00111 0.00274
F27 0.00148 -0.00015 -0.00043
F28 -0.03617 -0.12069 -0.03633
F29 -0.00067 0.00191 0.00047
F30 -0.00065 -0.00004 0.00086
F31 -0.00296 0.00543 -0.00042
F32 0.00050 0.00201 0.00072
F33 0.00275 0.00383 0.00087
F34 -0.00860 0.00243 0.00588
F35 0.00053 0.00164 0.00162
F36 0.00009 -0.00042 -0.00001
S1 -0.00273 0.00042 0.00213
S2 -0.00337 0.00336 -0.00475
S3 -0.00042 0.00305 -0.00219
S4 0.00272 0.00143 0.00189
S5 0.00127 -0.00288 -0.00092
S6 0.00173 -0.00406 0.00078
Ca1 0.02074 0.02406 0.00388
Ca2 -0.00107 -0.00318 0.00055
Ca3 0.00648 0.02825 0.00766
Ca4 0.00036 0.00200 -0.00394
Ca5 -0.00280 -0.00424 0.00130
Ca6 -0.00057 -0.00182 -0.00115
Sc1 -0.00311 -0.00559 -0.00014
Sc2 -0.00176 -0.00707 0.00414
Sc3 -0.00122 0.03037 0.00412
Sc4 -0.00100 -0.00254 -0.00885
Cr1 0.00103 -0.00761 -0.00010
Cr2 -0.00013 0.00052 -0.00040
Cr3 -0.00102 0.00619 -0.00533
Cr4 -0.00241 0.00372 -0.00123

F28 moved by -0.00099 -0.01497 0.00000
F1 -0.01923 -0.00588 0.01218
F2 0.00033 -0.00803 0.00574
F3 -0.00272 0.00371 0.00534
F4 0.00027 0.00050 0.00049
F5 -0.00070 0.00212 0.00028
F6 -0.00024 -0.00114 0.00112
F7 -0.00138 0.00207 -0.00171
F8 0.00024 0.00028 -0.00047
F9 0.00010 -0.00197 0.00033
F10 -0.00089 -0.00709 0.00307
F11 0.00018 -0.00014 -0.00024
F12 -0.00110 -0.00068 -0.00051
F13 -0.00111 0.00268 0.00276
F14 0.00090 -0.00176 0.00186
F15 0.00006 0.00054 -0.00422
F16 -0.00015 0.00454 -0.00371
F17 -0.00135 0.00099 -0.00094
F18 0.00234 -0.00338 0.00025
F19 0.00368 -0.00155 -0.00223
F20 0.00209 0.00069 -0.00195
F21 0.00123 -0.00138 0.00068
F22 -0.00390 0.00196 -0.00347
F23 0.00035 -0.02611 -0.02989
F24 0.00070 0.00030 -0.00082
F25 -0.00039 -0.00017 -0.00030
F26 -0.00180 -0.00167 -0.00372
F27 0.00072 0.00044 -0.00052
F28 0.02981 0.12305 0.04051
F29 0.00086 -0.00116 0.00076
F30 -0.00003 0.00044 0.00060
F31 0.00136 -0.00547 -0.00044
F32 0.00025 0.00067 -0.00145
F33 -0.00175 -0.00202 -0.00164
F34 0.00934 -0.00057 -0.00345
F35 -0.00162 -0.00402 -0.00270
F36 -0.00022 0.00058 -0.00104
S1 -0.00257 0.00030 0.00247
S2 -0.00322 0.00012 -0.00258
S3 -0.00043 0.00266 -0.00144
S4 0.00109 0.00219 0.00176
S5 0.00167 -0.00249 -0.00074
S6 0.00279 -0.00190 0.00024
Ca1 -0.01203 -0.02533 -0.00316
Ca2 -0.00092 0.00340 -0.00435
Ca3 -0.00532 -0.03648 -0.01096
Ca4 0.00102 -0.00188 0.00338
Ca5 -0.00265 0.00382 0.00053
Ca6 -0.00086 -0.00419 0.00366
Sc1 -0.00042 0.00398 0.00555
Sc2 -0.00031 0.00728 -0.00564
Sc3 0.00179 -0.02854 -0.00675
Sc4 0.00474 0.00618 0.00749
Cr1 0.00144 0.00966 -0.00075
Cr2 -0.00013 -0.00019 -0.00092
Cr3 -0.00032 -0.00663 0.00230
Cr4 -0.00141 -0.00336 -0.00066

F28 moved by 0.00208 0.00369 0.01439
F1 -0.00138 -0.00839 -0.00936
F2 0.00001 -0.00069 -0.00312
F3 -0.00215 -0.00409 0.00044
F4 0.00049 -0.00098 -0.00052
F5 0.00098 -0.00463 0.00861
F6 0.00004 0.00110 -0.00009
F7 0.00115 -0.00055 0.00213
F8 -0.00432 0.00178 0.00883
F9 -0.00050 0.00066 -0.00160
F10 -0.00075 0.00207 -0.00050
F11 -0.00053 0.00054 0.00333
F12 0.00121 0.00071 0.00174
F13 -0.00075 -0.00099 0.00041
F14 0.00106 0.00010 0.00063
F15 -0.00063 -0.00005 0.00097
F16 -0.00527 0.00454 -0.00838
F17 -0.00146 -0.00027 0.00466
F18 0.00198 0.00238 -0.00028
F19 0.00054 0.00222 0.00165
F20 -0.00035 0.00005 0.00579
F21 0.00064 0.00063 -0.00056
F22 0.00681 0.00197 0.00629
F23 0.00095 0.03374 0.02318
F24 0.00050 0.00206 0.00062
F25 0.00071 0.00168 -0.00047
F26 0.00073 0.00154 0.00198
F27 0.00146 -0.00072 0.00062
F28 0.03579 -0.07349 -0.10605
F29 -0.00040 0.00105 0.00023
F30 -0.00084 -0.00060 0.00196
F31 -0.00286 0.00374 -0.00142
F32 0.00042 0.00102 0.00316
F33 0.00253 0.00251 -0.00125
F34 -0.00681 0.00448 -0.00076
F35 0.00076 0.00054 -0.00096
F36 0.00034 0.00093 0.00156
S1 -0.00254 0.00044 0.00256
S2 -0.00375 0.00070 -0.00383
S3 -0.00025 0.00259 -0.00116
S4 0.00094 0.00208 0.00244
S5 0.00151 -0.00260 -0.00108
S6 0.00332 -0.00211 0.00038
Ca1 0.01382 0.01134 0.01241
Ca2 0.00006 0.00099 0.00281
Ca3 0.00306 0.01116 0.01350
Ca4 -0.00001 -0.00049 -0.00735
Ca5 -0.00248 -0.00324 0.00100
Ca6 -0.00098 -0.00495 -0.00404
Sc1 -0.00252 -0.00452 0.00056
Sc2 -0.00141 -0.00001 0.00122
Sc3 -0.03712 0.01470 0.06373
Sc4 -0.00171 -0.00550 -0.00885
Cr1 0.00115 -0.00280 0.00180
Cr2 -0.00017 0.00296 -0.00813
Cr3 0.00010 -0.00037 -0.00511
Cr4 -0.00092 0.00301 -0.00638

F28 moved by -0.00208 -0.00369 -0.01439
F1 0.00142 0.00873 0.01104
F2 -0.00006 0.00050 0.00336
F3 0.00112 0.00169 0.00230
F4 0.00032 0.00195 -0.00071
F5 -0.00094 0.00527 -0.00891
F6 -0.00068 0.00035 0.00261
F7 -0.00090 -0.00029 -0.00198
F8 0.00430 -0.00240 -0.00819
F9 0.00044 -0.00111 0.00100
F10 -0.00056 -0.00233 0.00242
F11 0.00052 -0.00160 -0.00236
F12 -0.00133 -0.00163 -0.00086
F13 -0.00103 0.00248 0.00069
F14 0.00135 -0.00021 0.00146
F15 0.00006 -0.00014 -0.00531
F16 0.00785 -0.00294 0.00679
F17 -0.00133 0.00039 -0.00245
F18 0.00216 -0.00221 -0.00053
F19 0.00374 -0.00225 -0.00260
F20 0.00248 -0.00168 -0.00399
F21 0.00050 0.00016 -0.00042
F22 -0.00765 -0.00183 -0.00594
F23 -0.00210 -0.03495 -0.02145
F24 0.00119 -0.00167 -0.00102
F25 -0.00019 0.00060 -0.00005
F26 -0.00159 -0.00209 -0.00289
F27 0.00073 0.00099 -0.00156
F28 -0.03740 0.07446 0.10702
F29 0.00060 -0.00031 0.00102
F30 0.00016 0.00098 -0.00047
F31 0.00124 -0.00376 0.00056
F32 0.00033 0.00165 -0.00383
F33 -0.00151 -0.00069 0.00049
F34 0.00741 -0.00261 0.00333
F35 -0.00184 -0.00295 -0.00019
F36 -0.00046 -0.00077 -0.00259
S1 -0.00277 0.00028 0.00204
S2 -0.00284 0.00277 -0.00347
S3 -0.00059 0.00312 -0.00248
S4 0.00287 0.00154 0.00122
S5 0.00143 -0.00276 -0.00059
S6 0.00121 -0.00385 0.00062
Ca1 -0.00666 -0.01393 -0.01180
Ca2 -0.00202 -0.00075 -0.00658
Ca3 -0.00165 -0.01780 -0.01572
Ca4 0.00140 0.00062 0.00678
Ca5 -0.00295 0.00280 0.00085
Ca6 -0.00046 -0.00111 0.00652
Sc1 -0.00103 0.00290 0.00478
Sc2 -0.00069 0.00020 -0.00264
Sc3 0.03420 -0.01256 -0.06333
Sc4 0.00542 0.00906 0.00750
Cr1 0.00133 0.00487 -0.00267
Cr2 -0.00011 -0.00256 0.00670
Cr3 -0.00142 -0.00008 0.00203
Cr4 -0.00286 -0.00260 0.00444

F29 moved by 0.01500 -0.00001 0.00000
F1 -0.00026 -0.00081 -0.00007
F2 -0.00045 0.00153 0.00026
F3 0.00034 -0.00409 -0.00032
F4 0.00003 0.00267 0.00168
F5 0.00008 -0.00027 0.00170
F6 -0.00543 0.00361 0.01119
F7 0.00049 -0.00153 0.00074
F8 -0.00020 -0.00071 0.00091
F9 0.01900 -0.00058 0.01555
F10 0.00231 -0.01556 0.00358
F11 -0.00015 -0.00069 0.00137
F12 0.00025 -0.00106 0.00159
F13 -0.00079 0.00123 0.00125
F14 0.00133 0.00142 0.00149
F15 -0.00049 -0.00085 -0.00066
F16 0.00218 -0.00016 -0.00043
F17 -0.00132 -0.00094 0.00198
F18 0.00193 -0.00060 0.00082
F19 0.00240 -0.00085 0.00050
F20 0.00133 -0.00167 0.00052
F21 0.00058 0.00145 0.00074
F22 -0.00096 -0.00117 -0.00028
F23 -0.00111 -0.00212 0.00096
F24 0.00993 -0.01780 0.00002
F25 0.02398 0.00832 -0.00908
F26 -0.00888 -0.00717 0.00117
F27 0.00195 0.00000 0.00022
F28 -0.00296 -0.00021 0.00137
F29 -0.14322 0.04548 -0.06012
F30 -0.00121 0.00002 0.00147
F31 0.00445 0.01361 0.00263
F32 0.00122 0.00196 0.01174
F33 0.00537 -0.01229 -0.01449
F34 0.00150 0.00188 -0.00047
F35 -0.00127 -0.00250 0.00130
F36 0.00004 -0.00051 0.00057
S1 -0.00233 0.00090 0.00248
S2 -0.00300 -0.00006 -0.00404
S3 -0.00037 0.00200 -0.00248
S4 0.00235 0.00310 0.00312
S5 0.00093 -0.00348 -0.00222
S6 0.00164 -0.00353 0.00046
Ca1 0.00345 0.00396 -0.00008
Ca2 -0.00550 -0.00372 -0.00034
Ca3 0.00640 -0.00391 0.00224
Ca4 0.00140 0.00344 -0.00255
Ca5 -0.00404 0.00164 -0.00446
Ca6 -0.00100 -0.00159 -0.00071
Sc1 0.03507 -0.01572 0.01873
Sc2 0.00054 -0.00468 -0.00635
Sc3 0.00028 0.00303 -0.00202
Sc4 0.00262 0.00420 -0.00386
Cr1 0.05432 -0.00283 0.02943
Cr2 0.00007 0.00010 -0.00781
Cr3 -0.00257 0.00715 0.00222
Cr4 -0.00204 0.00095 -0.00316

F29 moved by -0.01500 0.00001 0.00000
F1 0.00013 0.00107 0.00187
F2 0.00038 -0.00178 -0.00001
F3 -0.00138 0.00169 0.00302
F4 0.00078 -0.00170 -0.00289
F5 -0.00004 0.00095 -0.00207
F6 0.00452 -0.00214 -0.00875
F7 -0.00024 0.00070 -0.00058
F8 0.00018 0.00006 -0.00030
F9 -0.01875 0.00014 -0.01576
F10 -0.00373 0.01513 -0.00169
F11 0.00013 -0.00037 -0.00039
F12 -0.00036 0.00014 -0.00069
F13 -0.00098 0.00027 -0.00011
F14 0.00111 -0.00154 0.00062
F15 -0.00007 0.00067 -0.00366
F16 0.00046 0.00170 -0.00103
F17 -0.00145 0.00108 0.00020
F18 0.00220 0.00077 -0.00162
F19 0.00190 0.00082 -0.00145
F20 0.00072 0.00008 0.00136
F21 0.00056 -0.00066 -0.00168
F22 0.00035 0.00138 0.00076
F23 0.00003 -0.00019 0.00024
F24 -0.00842 0.01858 -0.00044
F25 -0.02346 -0.00606 0.00851
F26 0.00825 0.00640 -0.00196
F27 0.00024 0.00027 -0.00116
F28 -0.00210 0.00127 0.00190
F29 0.14082 -0.04744 0.05858
F30 0.00053 0.00036 0.00002
F31 -0.00615 -0.01338 -0.00348
F32 -0.00041 0.00068 -0.01258
F33 -0.00417 0.01428 0.01390
F34 -0.00088 -0.00004 0.00293
F35 0.00017 0.00011 -0.00239
F36 -0.00015 0.00068 -0.00160
S1 -0.00299 -0.00017 0.00215
S2 -0.00362 0.00352 -0.00325
S3 -0.00049 0.00374 -0.00121
S4 0.00146 0.00051 0.00054
S5 0.00201 -0.00187 0.00055
S6 0.00291 -0.00244 0.00060
Ca1 0.00355 -0.00670 0.00092
Ca2 0.00353 0.00395 -0.00347
Ca3 -0.00479 -0.00127 -0.00396
Ca4 -0.00004 -0.00331 0.00194
Ca5 -0.00142 -0.00205 0.00621
Ca6 -0.00044 -0.00449 0.00320
Sc1 -0.04329 0.01705 -0.01537
Sc2 -0.00263 0.00492 0.00490
Sc3 0.00013 -0.00109 -0.00032
Sc4 0.00114 -0.00063 0.00250
Cr1 -0.04469 0.00430 -0.02597
Cr2 -0.00035 0.00028 0.00643
Cr3 0.00124 -0.00771 -0.00524
Cr4 -0.00174 -0.00056 0.00119

F29 moved by 0.00099 0.01497 0.00000
F1 0.00016 0.00168 0.00198
F2 -0.00021 -0.00098 0.00157
F3 -0.00113 0.00159 0.00188
F4 0.00045 -0.00069 -0.00074
F5 -0.00001 0.00063 -0.00072
F6 -0.00015 -0.00224 0.00035
F7 -0.00017 0.00045 -0.00030
F8 0.00013 0.00009 0.00006
F9 -0.00142 -0.00546 -0.00100
F10 -0.01033 0.00520 -0.00450
F11 0.00037 -0.00019 -0.00035
F12 0.00011 0.00028 0.00040
F13 -0.00093 0.00097 0.00081
F14 0.00129 -0.00108 0.00177
F15 -0.00036 0.00091 -0.00310
F16 0.00070 0.00175 -0.00121
F17 -0.00149 0.00134 0.00007
F18 0.00205 -0.00015 -0.00003
F19 0.00200 0.00057 -0.00060
F20 0.00152 0.00087 0.00074
F21 0.00069 -0.00046 0.00019
F22 -0.00059 0.00214 0.00028
F23 -0.00018 -0.00021 0.00027
F24 -0.00175 0.00659 -0.00046
F25 -0.00485 -0.00378 0.00214
F26 -0.00255 0.02177 -0.01215
F27 0.00083 -0.00003 -0.00072
F28 -0.00224 0.00199 0.00189
F29 0.03786 -0.08565 0.00988
F30 -0.00009 0.00003 0.00032
F31 0.00643 -0.00169 0.00483
F32 0.00008 -0.00071 -0.00543
F33 -0.00867 0.00975 0.00875
F34 0.00017 0.00187 0.00150
F35 -0.00040 -0.00094 -0.00136
F36 -0.00037 0.00023 -0.00146
S1 -0.00305 0.00082 0.00439
S2 -0.00348 0.00127 -0.00295
S3 -0.00133 0.00490 -0.00305
S4 0.00232 0.00189 0.00234
S5 0.00128 -0.00168 -0.00191
S6 0.00165 0.00037 0.00568
Ca1 0.00389 -0.00513 0.00164
Ca2 0.00025 0.00055 -0.00550
Ca3 -0.00116 -0.00852 -0.00463
Ca4 0.00074 -0.00516 0.00303
Ca5 -0.00278 0.00022 0.00091
Ca6 -0.00062 -0.00515 0.00225
Sc1 -0.02589 0.03095 -0.00736
Sc2 -0.00139 0.00296 -0.00206
Sc3 0.00012 -0.00183 -0.00102
Sc4 0.00165 0.00030 0.00036
Cr1 0.01280 0.03214 0.00215
Cr2 0.00001 0.00133 0.00202
Cr3 0.00010 -0.00639 -0.00186
Cr4 -0.00191 -0.00034 0.00003

F29 moved by -0.00099 -0.01497 0.00000
F1 -0.00031 -0.00144 -0.00019
F2 0.00015 0.00072 -0.00133
F3 0.00009 -0.00404 0.00082
F4 0.00036 0.00167 -0.00049
F5 0.00005 0.00004 0.00036
F6 -0.00051 0.00368 0.00205
F7 0.00042 -0.00128 0.00046
F8 -0.00015 -0.00073 0.00054
F9 0.00126 0.00503 0.00031
F10 0.00932 -0.00553 0.00657
F11 -0.00038 -0.00087 0.00132
F12 -0.00023 -0.00121 0.00048
F13 -0.00084 0.00052 0.00031
F14 0.00112 0.00095 0.00031
F15 -0.00020 -0.00110 -0.00124
F16 0.00194 -0.00022 -0.00024
F17 -0.00129 -0.00123 0.00214
F18 0.00209 0.00032 -0.00079
F19 0.00229 -0.00060 -0.00037
F20 0.00057 -0.00247 0.00116
F21 0.00046 0.00124 -0.00118
F22 -0.00005 -0.00194 0.00022
F23 -0.00090 -0.00210 0.00093
F24 0.00346 -0.00624 0.00006
F25 0.00530 0.00605 -0.00262
F26 0.00159 -0.02162 0.01082
F27 0.00136 0.00031 -0.00022
F28 -0.00282 -0.00094 0.00138
F29 -0.03594 0.08574 -0.00749
F30 -0.00060 0.00035 0.00117
F31 -0.00789 0.00173 -0.00561
F32 0.00068 0.00338 0.00477
F33 0.00949 -0.00777 -0.00935
F34 0.00045 -0.00005 0.00096
F35 -0.00069 -0.00142 0.00025
F36 0.00025 -0.00008 0.00043
S1 -0.00224 -0.00011 0.00018
S2 -0.00312 0.00222 -0.00435
S3 0.00051 0.00077 -0.00058
S4 0.00149 0.00172 0.00132
S5 0.00166 -0.00369 0.00025
S6 0.00292 -0.00642 -0.00486
Ca1 0.00308 0.00239 -0.00082
Ca2 -0.00220 -0.00024 0.00174
Ca3 0.00271 0.00328 0.00284
Ca4 0.00063 0.00528 -0.00362
Ca5 -0.00265 -0.00068 0.00099
Ca6 -0.00081 -0.00090 0.00024
Sc1 0.02097 -0.03227 0.01215
Sc2 -0.00071 -0.00272 0.00069
Sc3 0.00030 0.00379 -0.00132
Sc4 0.00210 0.00327 -0.00169
Cr1 -0.01076 -0.03034 -0.00332
Cr2 -0.00028 -0.00095 -0.00345
Cr3 -0.00143 0.00599 -0.00115
Cr4 -0.00188 0.00074 -0.00198

F29 moved by 0.00208 0.00369 0.01439
F1 0.00013 0.00112 0.00111
F2 -0.00008 0.00141 0.00078
F3 -0.00022 -0.00192 -0.00010
F4 0.00003 0.00249 0.00244
F5 0.00014 -0.00018 0.00183
F6 0.00458 0.00318 0.02006
F7 0.00044 -0.00123 0.00077
F8 -0.00030 -0.00052 0.00110
F9 0.01285 -0.00193 0.00659
F10 0.00029 -0.00959 -0.00051
F11 -0.00015 -0.00055 0.00126
F12 0.00051 -0.00057 0.00189
F13 -0.00087 0.00169 0.00194
F14 0.00110 0.00072 0.00273
F15 -0.00050 -0.00037 -0.00062
F16 0.00169 0.00033 -0.00068
F17 -0.00121 -0.00002 0.00103
F18 0.00195 -0.00117 0.00183
F19 0.00222 -0.00057 0.00092
F20 0.00080 -0.00084 0.00004
F21 0.00105 0.00091 0.00165
F22 -0.00046 0.00014 -0.00093
F23 -0.00077 -0.00175 0.00106
F24 0.00483 -0.00774 -0.00044
F25 0.00948 0.00424 -0.00883
F26 -0.00209 -0.00920 -0.00196
F27 0.00172 -0.00018 0.00032
F28 -0.00268 0.00067 0.00132
F29 -0.06667 -0.00281 -0.08457
F30 -0.00094 -0.00023 0.00170
F31 0.00430 0.00824 0.00071
F32 0.00293 -0.00008 0.00651
F33 -0.00694 0.00764 -0.00412
F34 0.00087 0.00249 -0.00052
F35 -0.00109 -0.00253 0.00097
F36 0.00007 -0.00034 0.00023
S1 -0.00318 0.00127 0.00392
S2 -0.00430 0.00194 -0.00305
S3 -0.00099 0.00391 -0.00408
S4 0.00269 0.00234 0.00265
S5 0.00086 -0.00328 -0.00199
S6 0.00177 0.00301 0.00711
Ca1 0.00345 0.00186 0.00113
Ca2 -0.00203 -0.00395 -0.00362
Ca3 0.00240 -0.00729 0.00252
Ca4 0.00087 0.00156 -0.00145
Ca5 -0.00345 0.00194 -0.00529
Ca6 -0.00087 -0.00288 -0.00045
Sc1 0.00615 -0.00045 0.02392
Sc2 -0.00036 -0.00459 -0.01049
Sc3 0.00004 0.00115 -0.00253
Sc4 0.00224 0.00386 -0.00457
Cr1 0.03138 0.00585 0.04724
Cr2 -0.00018 0.00043 -0.00697
Cr3 -0.00151 0.00146 0.00226
Cr4 -0.00182 0.00087 -0.00382

F29 moved by -0.00208 -0.00369 -0.01439
F1 -0.00027 -0.00088 0.00066
F2 0.00002 -0.00164 -0.00055
F3 -0.00081 -0.00054 0.00279
F4 0.00078 -0.00150 -0.00364
F5 -0.00010 0.00085 -0.00220
F6 -0.00498 -0.00171 -0.01688
F7 -0.00019 0.00039 -0.00060
F8 0.00028 -0.00013 -0.00050
F9 -0.01270 0.00146 -0.00716
F10 -0.00168 0.00940 0.00233
F11 0.00013 -0.00051 -0.00028
F12 -0.00063 -0.00037 -0.00101
F13 -0.00090 -0.00018 -0.00081
F14 0.00130 -0.00083 -0.00064
F15 -0.00006 0.00017 -0.00370
F16 0.00095 0.00121 -0.00078
F17 -0.00158 0.00013 0.00119
F18 0.00219 0.00133 -0.00261
F19 0.00207 0.00053 -0.00188
F20 0.00128 -0.00078 0.00185
F21 0.00010 -0.00012 -0.00261
F22 -0.00018 0.00005 0.00141
F23 -0.00032 -0.00056 0.00013
F24 -0.00312 0.00809 0.00002
F25 -0.00893 -0.00192 0.00822
F26 0.00126 0.00854 0.00119
F27 0.00048 0.00046 -0.00127
F28 -0.00237 0.00038 0.00194
F29 0.06356 0.00390 0.08391
F30 0.00026 0.00062 -0.00021
F31 -0.00587 -0.00814 -0.00160
F32 -0.00226 0.00283 -0.00725
F33 0.00792 -0.00576 0.00329
F34 -0.00024 -0.00065 0.00296
F35 0.00000 0.00014 -0.00208
F36 -0.00019 0.00050 -0.00125
S1 -0.00211 -0.00055 0.00067
S2 -0.00228 0.00152 -0.00427
S3 0.00015 0.00179 0.00047
S4 0.00111 0.00126 0.00102
S5 0.00208 -0.00208 0.00032
S6 0.00283 -0.00920 -0.00624
Ca1 0.00353 -0.00460 -0.00029
Ca2 0.00004 0.00421 -0.00011
Ca3 -0.00079 0.00206 -0.00423
Ca4 0.00051 -0.00139 0.00081
Ca5 -0.00200 -0.00237 0.00712
Ca6 -0.00057 -0.00316 0.00292
Sc1 -0.00998 -0.00105 -0.01853
Sc2 -0.00172 0.00475 0.00901
Sc3 0.00038 0.00081 0.00021
Sc4 0.00151 -0.00026 0.00321
Cr1 -0.02583 -0.00416 -0.04666
Cr2 -0.00009 -0.00007 0.00557
Cr3 0.00016 -0.00184 -0.00525
Cr4 -0.00197 -0.00049 0.00185

F30 moved by 0.01500 -0.00001 0.00000
F1 0.00106 -0.00047 0.00055
F2 -0.00102 -0.00081 0.00088
F3 -0.00042 -0.00131 0.00093
F4 0.00333 0.01242 0.00749
F5 0.00704 -0.00712 0.01578
F6 -0.00043 0.00122 0.00164
F7 -0.00764 0.00482 -0.00114
F8 0.01516 0.01109 -0.01063
F9 -0.00019 -0.00010 -0.00076
F10 -0.00066 0.00052 0.00059
F11 0.00286 0.00999 0.00662
F12 0.00020 0.00099 0.00050
F13 0.00078 -0.00467 -0.01050
F14 0.00222 0.00020 0.00158
F15 -0.00101 -0.00045 -0.00102
F16 0.00212 0.00059 -0.00166
F17 -0.00076 -0.00037 0.00133
F18 0.00183 0.00231 -0.00045
F19 0.00237 0.00128 -0.00050
F20 0.00093 -0.00077 0.00140
F21 -0.00045 0.00026 -0.00033
F22 -0.00027 -0.00007 0.00012
F23 -0.00080 -0.00115 -0.00032
F24 0.00168 -0.00121 -0.00070
F25 0.00123 0.00150 -0.00098
F26 -0.00163 -0.00145 -0.00085
F27 0.05681 -0.00615 0.00355
F28 -0.00234 0.00020 0.00116
F29 -0.00077 0.00069 0.00005
F30 -0.27696 -0.06023 0.03982
F31 -0.00095 -0.00028 -0.00062
F32 0.00716 0.00480 -0.01610
F33 0.00059 0.00006 -0.00182
F34 0.00034 0.00078 0.00047
F35 -0.00046 -0.00044 -0.00104
F36 0.00767 -0.01483 -0.00406
S1 -0.00283 0.00084 0.00227
S2 -0.00345 0.00167 -0.00350
S3 0.00001 0.00242 -0.00153
S4 0.00220 0.00190 0.00194
S5 0.00093 -0.00377 -0.00063
S6 0.00219 -0.00298 0.00024
Ca1 0.00377 -0.00199 0.00216
Ca2 -0.00140 0.00311 0.00055
Ca3 0.00104 -0.00173 -0.00052
Ca4 0.00518 0.00149 -0.00078
Ca5 -0.00288 -0.00189 0.00125
Ca6 -0.00552 -0.00463 -0.00203
Sc1 -0.00182 0.00135 0.01018
Sc2 0.00070 -0.00365 -0.00604
Sc3 -0.00675 0.00675 -0.00057
Sc4 0.00335 -0.00321 -0.00082
Cr1 0.00149 0.00071 0.00043
Cr2 0.12286 0.00365 0.00348
Cr3 -0.00144 0.00060 -0.00099
Cr4 0.06394 0.04748 -0.03611

F30 moved by -0.01500 0.00001 0.00000
F1 -0.00122 0.00070 0.00123
F2 0.00097 0.00057 -0.00064
F3 -0.00061 -0.00114 0.00175
F4 -0.00242 -0.01170 -0.00887
F5 -0.00692 0.00790 -0.01641
F6 -0.00019 0.00023 0.00086
F7 0.00773 -0.00569 0.00137
F8 -0.01507 -0.01153 0.01108
F9 0.00013 -0.00035 0.00014
F10 -0.00065 -0.00070 0.00129
F11 -0.00301 -0.01101 -0.00554
F12 -0.00032 -0.00191 0.00038
F13 -0.00268 0.00608 0.01158
F14 0.00018 -0.00033 0.00051
F15 0.00046 0.00026 -0.00330
F16 0.00050 0.00095 0.00019
F17 -0.00203 0.00049 0.00090
F18 0.00231 -0.00215 -0.00035
F19 0.00193 -0.00130 -0.00046
F20 0.00116 -0.00084 0.00049
F21 0.00161 0.00054 -0.00063
F22 -0.00037 0.00027 0.00036
F23 -0.00027 -0.00115 0.00151
F24 0.00002 0.00160 0.00031
F25 -0.00072 0.00079 0.00044
F26 0.00081 0.00091 -0.00009
F27 -0.05464 0.00653 -0.00467
F28 -0.00270 0.00085 0.00209
F29 0.00097 0.00006 0.00120
F30 0.28764 0.05681 -0.03392
F31 -0.00070 0.00028 -0.00026
F32 -0.00644 -0.00222 0.01583
F33 0.00047 0.00178 0.00104
F34 0.00029 0.00105 0.00197
F35 -0.00063 -0.00194 -0.00006
F36 -0.00775 0.01533 0.00317
S1 -0.00247 -0.00011 0.00232
S2 -0.00314 0.00181 -0.00381
S3 -0.00086 0.00327 -0.00211
S4 0.00161 0.00172 0.00171
S5 0.00200 -0.00158 -0.00104
S6 0.00234 -0.00299 0.00079
Ca1 0.00321 -0.00076 -0.00132
Ca2 -0.00054 -0.00283 -0.00432
Ca3 0.00054 -0.00351 -0.00121
Ca4 -0.00386 -0.00126 0.00021
Ca5 -0.00255 0.00144 0.00060
Ca6 0.00409 -0.00148 0.00448
Sc1 -0.00181 -0.00304 -0.00490
Sc2 -0.00285 0.00388 0.00464
Sc3 0.00716 -0.00480 -0.00167
Sc4 0.00039 0.00680 -0.00054
Cr1 0.00096 0.00130 -0.00126
Cr2 -0.13900 -0.00394 -0.00573
Cr3 0.00011 -0.00102 -0.00202
Cr4 -0.06300 -0.04297 0.03065

F30 moved by 0.00099 0.01497 0.00000
F1 0.00005 -0.00098 0.00044
F2 -0.00035 -0.00097 0.00108
F3 -0.00056 -0.00080 0.00103
F4 0.00962 0.00717 0.00482
F5 -0.00162 -0.00383 0.00253
F6 -0.00039 0.00122 0.00171
F7 -0.00075 0.00733 -0.00437
F8 0.01178 0.00298 -0.00731
F9 -0.00016 -0.00003 -0.00053
F10 -0.00070 0.00044 0.00034
F11 0.00747 0.01023 0.00384
F12 0.00029 0.00156 0.00042
F13 -0.00289 -0.00652 -0.00335
F14 0.00187 0.00029 0.00171
F15 -0.00063 0.00103 -0.00159
F16 0.00124 0.00092 -0.00178
F17 -0.00124 0.00053 0.00217
F18 0.00192 0.00282 -0.00046
F19 0.00198 0.00160 -0.00075
F20 0.00116 -0.00060 0.00167
F21 0.00012 0.00111 0.00031
F22 -0.00023 0.00018 0.00043
F23 -0.00075 -0.00081 -0.00046
F24 0.00129 -0.00093 -0.00002
F25 0.00049 0.00105 -0.00078
F26 -0.00110 -0.00169 0.00017
F27 0.01121 -0.01169 0.00412
F28 -0.00212 0.00024 0.00079
F29 -0.00013 0.00026 0.00020
F30 -0.07979 -0.10651 0.05507
F31 -0.00086 -0.00040 -0.00044
F32 0.00625 0.00070 -0.00682
F33 0.00051 0.00028 -0.00092
F34 0.00028 0.00063 0.00116
F35 -0.00018 -0.00016 -0.00124
F36 -0.01044 -0.00096 0.00006
S1 -0.00241 0.00129 0.00197
S2 -0.00311 0.00216 -0.00411
S3 -0.00091 0.00270 -0.00251
S4 0.00217 0.00194 0.00198
S5 0.00100 -0.00344 -0.00054
S6 0.00200 -0.00297 0.00207
Ca1 0.00366 -0.00209 0.00247
Ca2 -0.00076 0.00219 -0.00189
Ca3 0.00075 -0.00165 -0.00104
Ca4 0.00262 -0.00206 -0.00445
Ca5 -0.00276 -0.00274 0.00099
Ca6 -0.00297 -0.00755 -0.00032
Sc1 -0.00182 0.00199 0.00607
Sc2 -0.00113 -0.00342 -0.00570
Sc3 -0.00244 0.00427 0.00256
Sc4 0.00306 -0.00506 0.00021
Cr1 0.00147 0.00099 0.00030
Cr2 -0.00580 0.02918 -0.00537
Cr3 -0.00094 -0.00018 -0.00230
Cr4 0.05589 0.07873 -0.04367

F30 moved by -0.00099 -0.01497 0.00000
F1 -0.00019 0.00123 0.00136
F2 0.00029 0.00074 -0.00084
F3 -0.00048 -0.00165 0.00167
F4 -0.00913 -0.00629 -0.00616
F5 0.00174 0.00443 -0.00277
F6 -0.00025 0.00024 0.00081
F7 0.00101 -0.00800 0.00440
F8 -0.01161 -0.00358 0.00780
F9 0.00009 -0.00041 -0.00009
F10 -0.00061 -0.00062 0.00155
F11 -0.00721 -0.01096 -0.00277
F12 -0.00041 -0.00248 0.00047
F13 0.00104 0.00795 0.00449
F14 0.00054 -0.00040 0.00038
F15 0.00007 -0.00122 -0.00273
F16 0.00141 0.00061 0.00033
F17 -0.00153 -0.00042 0.00005
F18 0.00222 -0.00264 -0.00035
F19 0.00232 -0.00163 -0.00021
F20 0.00092 -0.00101 0.00022
F21 0.00103 -0.00032 -0.00129
F22 -0.00041 0.00002 0.00006
F23 -0.00034 -0.00151 0.00165
F24 0.00041 0.00130 -0.00039
F25 0.00004 0.00124 0.00024
F26 0.00025 0.00113 -0.00108
F27 -0.00893 0.01194 -0.00498
F28 -0.00294 0.00081 0.00248
F29 0.00032 0.00051 0.00104
F30 0.07434 0.10485 -0.05086
F31 -0.00079 0.00041 -0.00044
F32 -0.00552 0.00206 0.00611
F33 0.00054 0.00155 0.00014
F34 0.00034 0.00120 0.00130
F35 -0.00090 -0.00221 0.00013
F36 0.01014 0.00113 -0.00104
S1 -0.00290 -0.00058 0.00263
S2 -0.00348 0.00130 -0.00319
S3 0.00009 0.00298 -0.00111
S4 0.00164 0.00167 0.00168
S5 0.00194 -0.00193 -0.00113
S6 0.00253 -0.00300 -0.00108
Ca1 0.00332 -0.00065 -0.00163
Ca2 -0.00121 -0.00193 -0.00186
Ca3 0.00083 -0.00359 -0.00072
Ca4 -0.00122 0.00224 0.00383
Ca5 -0.00268 0.00229 0.00086
Ca6 0.00150 0.00150 0.00278
Sc1 -0.00176 -0.00365 -0.00068
Sc2 -0.00096 0.00361 0.00428
Sc3 0.00281 -0.00224 -0.00492
Sc4 0.00072 0.00861 -0.00155
Cr1 0.00101 0.00101 -0.00114
Cr2 0.00634 -0.02915 0.00401
Cr3 -0.00040 -0.00022 -0.00071
Cr4 -0.05574 -0.07629 0.03896

F30 moved by 0.00208 0.00369 0.01439
F1 -0.00034 0.00067 0.00220
F2 0.00012 0.00037 0.00103
F3 -0.00061 -0.00082 0.00191
F4 0.00601 0.00451 -0.00003
F5 0.01038 -0.00243 0.00520
F6 -0.00056 0.00114 0.00229
F7 -0.00019 -0.00350 0.00028
F8 -0.00281 -0.00367 -0.00319
F9 0.00019 -0.00019 0.00033
F10 -0.00065 -0.00049 0.00128
F11 0.00713 0.00637 -0.00386
F12 -0.00042 -0.00048 -0.00024
F13 -0.00714 -0.00247 0.00612
F14 0.00143 0.00045 0.00131
F15 -0.00017 0.00028 -0.00331
F16 0.00195 0.00012 0.00000
F17 -0.00152 0.00036 0.00131
F18 0.00205 0.00052 -0.00067
F19 0.00224 -0.00019 -0.00097
F20 0.00143 -0.00046 0.00161
F21 0.00039 0.00121 -0.00041
F22 -0.00036 0.00038 0.00089
F23 -0.00083 -0.00184 0.00076
F24 0.00062 0.00088 0.00037
F25 -0.00034 0.00074 0.00052
F26 -0.00134 0.00012 0.00203
F27 0.00599 0.00041 -0.00727
F28 -0.00292 0.00058 0.00262
F29 0.00063 -0.00007 0.00142
F30 -0.01854 0.01545 -0.06522
F31 -0.00072 0.00019 0.00026
F32 -0.00859 -0.00072 0.00173
F33 0.00033 0.00144 0.00117
F34 0.00024 0.00083 0.00244
F35 -0.00056 -0.00144 -0.00054
F36 -0.00694 0.00156 -0.00296
S1 -0.00272 0.00014 0.00223
S2 -0.00323 0.00172 -0.00379
S3 -0.00040 0.00275 -0.00158
S4 0.00191 0.00189 0.00169
S5 0.00147 -0.00249 -0.00055
S6 0.00225 -0.00260 0.00037
Ca1 0.00344 -0.00079 -0.00087
Ca2 -0.00070 -0.00144 -0.00446
Ca3 0.00064 -0.00344 -0.00341
Ca4 0.00185 -0.00471 -0.00187
Ca5 -0.00266 -0.00053 0.00106
Ca6 -0.00105 -0.00369 0.00349
Sc1 -0.00018 -0.00005 -0.00144
Sc2 -0.00145 -0.00293 -0.00252
Sc3 -0.00003 0.00328 -0.00491
Sc4 0.00171 0.00310 0.00088
Cr1 0.00115 0.00132 -0.00248
Cr2 0.03586 0.00467 0.02869
Cr3 -0.00061 -0.00124 -0.00330
Cr4 -0.02267 -0.01481 0.04232

F30 moved by -0.00208 -0.00369 -0.01439
F1 0.00020 -0.00041 -0.00041
F2 -0.00018 -0.00061 -0.00078
F3 -0.00042 -0.00162 0.00079
F4 -0.00533 -0.00360 -0.00116
F5 -0.01065 0.00322 -0.00574
F6 -0.00009 0.00031 0.00024
F7 0.00046 0.00264 -0.00010
F8 0.00274 0.00301 0.00383
F9 -0.00025 -0.00026 -0.00094
F10 -0.00066 0.00029 0.00061
F11 -0.00703 -0.00727 0.00476
F12 0.00030 -0.00045 0.00112
F13 0.00559 0.00406 -0.00518
F14 0.00098 -0.00057 0.00078
F15 -0.00039 -0.00047 -0.00103
F16 0.00068 0.00141 -0.00145
F17 -0.00126 -0.00024 0.00088
F18 0.00208 -0.00036 -0.00013
F19 0.00205 0.00014 0.00001
F20 0.00066 -0.00114 0.00028
F21 0.00076 -0.00043 -0.00056
F22 -0.00028 -0.00017 -0.00040
F23 -0.00025 -0.00047 0.00045
F24 0.00108 -0.00049 -0.00078
F25 0.00086 0.00154 -0.00105
F26 0.00046 -0.00065 -0.00288
F27 -0.00376 -0.00014 0.00631
F28 -0.00214 0.00048 0.00065
F29 -0.00043 0.00082 -0.00017
F30 0.01766 -0.01525 0.06554
F31 -0.00093 -0.00018 -0.00113
F32 0.00918 0.00333 -0.00240
F33 0.00072 0.00040 -0.00194
F34 0.00038 0.00099 0.00001
F35 -0.00053 -0.00094 -0.00056
F36 0.00679 -0.00142 0.00185
S1 -0.00259 0.00058 0.00237
S2 -0.00336 0.00175 -0.00352
S3 -0.00045 0.00297 -0.00206
S4 0.00190 0.00173 0.00197
S5 0.00147 -0.00288 -0.00112
S6 0.00227 -0.00335 0.00064
Ca1 0.00353 -0.00196 0.00170
Ca2 -0.00127 0.00172 0.00070
Ca3 0.00093 -0.00182 0.00163
Ca4 -0.00045 0.00478 0.00127
Ca5 -0.00278 0.00010 0.00079
Ca6 -0.00040 -0.00235 -0.00099
Sc1 -0.00336 -0.00158 0.00677
Sc2 -0.00064 0.00315 0.00106
Sc3 0.00046 -0.00135 0.00255
Sc4 0.00204 0.00051 -0.00223
Cr1 0.00134 0.00070 0.00161
Cr2 -0.03556 -0.00420 -0.02938
Cr3 -0.00073 0.00081 0.00030
Cr4 0.01878 0.01517 -0.04344

F31 moved by 0.01500 -0.00001 0.00000
F1 0.00252 0.00100 -0.00040
F2 -0.00112 -0.00288 -0.01022
F3 -0.00067 -0.00053 0.00126
F4 0.00055 0.00036 -0.00100
F5 0.00009 0.00028 -0.00045
F6 0.00119 0.00792 -0.00473
F7 0.00000 -0.00029 0.00007
F8 0.00015 -0.00029 0.00021
F9 0.00251 -0.01595 0.00561
F10 -0.00557 0.00219 0.00074
F11 -0.00018 -0.00037 0.00081
F12 -0.00020 -0.00058 0.00058
F13 -0.00114 0.00218 0.00192
F14 0.00323 -0.00064 0.00169
F15 -0.00021 -0.00017 -0.00197
F16 0.00159 0.00071 -0.00068
F17 -0.00107 0.00033 0.00075
F18 0.00195 0.00045 -0.00087
F19 0.00245 -0.00021 -0.00036
F20 -0.00055 -0.00151 0.00174
F21 -0.00093 0.00014 0.00035
F22 0.00275 -0.00084 0.00179
F23 -0.00058 -0.00143 0.00031
F24 0.00486 0.00294 -0.00493
F25 0.00285 -0.00995 -0.00698
F26 0.00418 -0.00032 0.00316
F27 0.00125 0.00013 -0.00043
F28 -0.00304 -0.00158 0.00014
F29 0.00539 0.00708 0.00338
F30 -0.00047 0.00017 0.00088
F31 -0.07534 0.00585 0.00757
F32 0.00086 0.00142 -0.00053
F33 0.01193 0.00206 -0.00132
F34 0.00078 0.01239 0.00077
F35 -0.00111 -0.00145 -0.00049
F36 0.00014 0.00009 -0.00049
S1 -0.00261 0.00044 0.00244
S2 -0.00337 0.00165 -0.00372
S3 -0.00044 0.00292 -0.00188
S4 0.00191 0.00198 0.00186
S5 0.00141 -0.00277 -0.00081
S6 0.00246 -0.00311 0.00041
Ca1 0.00413 -0.00170 0.00050
Ca2 0.00203 -0.00224 -0.00376
Ca3 0.02396 -0.02491 -0.00077
Ca4 0.00016 0.00093 -0.00166
Ca5 -0.00296 0.00088 -0.00113
Ca6 -0.00075 -0.00300 0.00121
Sc1 -0.01571 0.00029 0.00632
Sc2 -0.00146 -0.00078 0.00308
Sc3 -0.00108 0.00141 -0.00013
Sc4 0.00211 0.00161 -0.00060
Cr1 0.03494 0.02153 0.00201
Cr2 -0.00038 0.00019 -0.00050
Cr3 -0.00138 -0.00378 0.00106
Cr4 -0.00178 -0.00032 -0.00181

F31 moved by -0.01500 0.00001 0.00000
F1 -0.00266 -0.00072 0.00222
F2 0.00117 0.00261 0.01047
F3 -0.00037 -0.00189 0.00144
F4 0.00026 0.00061 -0.00022
F5 -0.00005 0.00040 0.00010
F6 -0.00177 -0.00661 0.00727
F7 0.00025 -0.00053 0.00009
F8 -0.00017 -0.00035 0.00039
F9 -0.00262 0.01521 -0.00611
F10 0.00430 -0.00210 0.00114
F11 0.00017 -0.00069 0.00016
F12 0.00008 -0.00035 0.00030
F13 -0.00064 -0.00065 -0.00077
F14 -0.00080 0.00050 0.00041
F15 -0.00035 -0.00002 -0.00237
F16 0.00103 0.00084 -0.00078
F17 -0.00171 -0.00021 0.00144
F18 0.00218 -0.00028 0.00006
F19 0.00184 0.00017 -0.00060
F20 0.00264 -0.00010 0.00014
F21 0.00206 0.00062 -0.00132
F22 -0.00343 0.00107 -0.00133
F23 -0.00049 -0.00086 0.00088
F24 -0.00312 -0.00250 0.00440
F25 -0.00247 0.01203 0.00635
F26 -0.00507 -0.00022 -0.00415
F27 0.00095 0.00014 -0.00051
F28 -0.00200 0.00269 0.00317
F29 -0.00520 -0.00656 -0.00219
F30 -0.00022 0.00022 0.00061
F31 0.07376 -0.00817 -0.00881
F32 -0.00011 0.00125 -0.00015
F33 -0.01070 -0.00024 0.00051
F34 -0.00020 -0.01047 0.00169
F35 0.00003 -0.00092 -0.00064
F36 -0.00026 0.00007 -0.00055
S1 -0.00270 0.00028 0.00216
S2 -0.00322 0.00183 -0.00358
S3 -0.00040 0.00279 -0.00175
S4 0.00190 0.00163 0.00180
S5 0.00153 -0.00259 -0.00086
S6 0.00206 -0.00286 0.00057
Ca1 0.00284 -0.00113 0.00036
Ca2 -0.00363 0.00271 0.00037
Ca3 -0.02338 0.02125 -0.00099
Ca4 0.00121 -0.00082 0.00108
Ca5 -0.00247 -0.00132 0.00300
Ca6 -0.00069 -0.00307 0.00128
Sc1 0.01215 -0.00179 -0.00083
Sc2 -0.00067 0.00103 -0.00447
Sc3 0.00150 0.00049 -0.00223
Sc4 0.00164 0.00195 -0.00073
Cr1 -0.03202 -0.01866 -0.00285
Cr2 0.00011 0.00020 -0.00092
Cr3 0.00007 0.00333 -0.00405
Cr4 -0.00200 0.00071 -0.00016

F31 moved by 0.00099 0.01497 0.00000
F1 -0.00044 0.00268 0.00416
F2 -0.00736 -0.00384 0.01834
F3 -0.00148 0.00435 0.00193
F4 0.00042 -0.00093 -0.00060
F5 0.00012 0.00035 0.00140
F6 0.00800 -0.00018 -0.01451
F7 -0.00033 0.00110 -0.00027
F8 -0.00010 0.00041 0.00070
F9 -0.01287 0.00687 -0.01319
F10 0.00288 0.03353 0.00054
F11 0.00016 -0.00033 -0.00015
F12 -0.00006 0.00049 -0.00046
F13 -0.00093 0.00213 0.00297
F14 0.00159 -0.00335 0.00087
F15 -0.00010 0.00084 -0.00356
F16 -0.00012 0.00343 -0.00123
F17 -0.00075 0.00141 -0.00245
F18 0.00223 -0.00066 -0.00117
F19 0.00177 0.00112 -0.00130
F20 0.00058 0.00232 -0.00323
F21 0.00082 -0.00274 -0.00023
F22 -0.00238 0.00265 -0.00325
F23 0.00075 0.00159 0.00065
F24 0.00581 -0.00348 -0.00403
F25 -0.01484 0.00448 0.01216
F26 -0.00402 -0.00496 -0.00264
F27 0.00134 -0.00026 -0.00010
F28 -0.00246 0.00582 0.00403
F29 0.01382 -0.00170 0.00801
F30 -0.00063 -0.00020 0.00109
F31 0.00245 -0.27608 -0.00837
F32 0.00014 -0.00001 0.00121
F33 0.00054 -0.00522 -0.00259
F34 0.01451 0.03075 0.00150
F35 0.00023 0.00060 -0.00307
F36 -0.00013 -0.00034 -0.00106
S1 -0.00283 0.00039 0.00273
S2 -0.00295 0.00175 -0.00250
S3 0.00001 0.00344 -0.00182
S4 0.00217 0.00117 0.00166
S5 0.00142 -0.00208 -0.00148
S6 0.00137 -0.00399 -0.00156
Ca1 0.00368 -0.01397 0.00247
Ca2 -0.00555 0.01042 -0.00903
Ca3 -0.01403 0.02071 0.00081
Ca4 0.00141 -0.00143 0.00376
Ca5 -0.00165 -0.00071 0.00657
Ca6 -0.00069 -0.00502 0.00328
Sc1 -0.00097 0.01869 0.00063
Sc2 -0.00004 0.01412 0.00100
Sc3 0.00058 -0.00615 -0.00473
Sc4 0.00084 -0.00147 0.00236
Cr1 0.01491 0.16835 -0.00047
Cr2 -0.00008 0.00216 -0.00271
Cr3 -0.00497 -0.00828 0.00926
Cr4 -0.00161 -0.00076 -0.00235

F31 moved by -0.00099 -0.01497 0.00000
F1 0.00026 -0.00249 -0.00235
F2 0.00733 0.00345 -0.01816
F3 0.00046 -0.00683 0.00074
F4 0.00039 0.00191 -0.00063
F5 -0.00008 0.00031 -0.00175
F6 -0.00877 0.00179 0.01726
F7 0.00059 -0.00195 0.00044
F8 0.00007 -0.00107 -0.00009
F9 0.01308 -0.00726 0.01282
F10 -0.00428 -0.03460 0.00133
F11 -0.00018 -0.00074 0.00113
F12 -0.00006 -0.00142 0.00135
F13 -0.00084 -0.00066 -0.00187
F14 0.00082 0.00326 0.00120
F15 -0.00046 -0.00104 -0.00076
F16 0.00279 -0.00191 -0.00020
F17 -0.00203 -0.00131 0.00465
F18 0.00190 0.00086 0.00036
F19 0.00252 -0.00116 0.00034
F20 0.00149 -0.00392 0.00509
F21 0.00033 0.00356 -0.00079
F22 0.00171 -0.00244 0.00369
F23 -0.00184 -0.00391 0.00057
F24 -0.00413 0.00377 0.00364
F25 0.01563 -0.00211 -0.01292
F26 0.00324 0.00439 0.00180
F27 0.00085 0.00053 -0.00084
F28 -0.00262 -0.00479 -0.00074
F29 -0.01382 0.00260 -0.00686
F30 -0.00006 0.00058 0.00040
F31 -0.00133 0.29201 0.00704
F32 0.00062 0.00271 -0.00186
F33 0.00044 0.00704 0.00184
F34 -0.01333 -0.02786 0.00111
F35 -0.00132 -0.00297 0.00201
F36 0.00002 0.00049 0.00004
S1 -0.00248 0.00033 0.00186
S2 -0.00365 0.00172 -0.00481
S3 -0.00086 0.00226 -0.00182
S4 0.00164 0.00245 0.00201
S5 0.00152 -0.00329 -0.00018
S6 0.00317 -0.00197 0.00261
Ca1 0.00330 0.01134 -0.00171
Ca2 0.00385 -0.00992 0.00560
Ca3 0.01392 -0.02437 -0.00254
Ca4 -0.00003 0.00162 -0.00437
Ca5 -0.00379 0.00022 -0.00473
Ca6 -0.00075 -0.00102 -0.00081
Sc1 -0.00252 -0.02054 0.00456
Sc2 -0.00212 -0.01405 -0.00231
Sc3 -0.00016 0.00818 0.00234
Sc4 0.00293 0.00505 -0.00374
Cr1 -0.01441 -0.18431 -0.00051
Cr2 -0.00020 -0.00178 0.00128
Cr3 0.00361 0.00802 -0.01218
Cr4 -0.00218 0.00119 0.00039

F31 moved by 0.00208 0.00369 0.01439
F1 0.00128 0.00280 0.00042
F2 -0.01336 0.00778 0.02479
F3 -0.00060 -0.00060 0.00068
F4 0.00002 0.00135 0.00171
F5 -0.00013 0.00070 0.00143
F6 -0.00228 -0.00892 -0.00141
F7 0.00005 -0.00006 0.00034
F8 -0.00009 0.00007 0.00087
F9 0.00077 -0.01243 -0.00290
F10 -0.00038 0.01084 -0.00427
F11 -0.00016 -0.00013 0.00170
F12 0.00020 -0.00047 0.00091
F13 -0.00080 0.00333 0.00343
F14 0.00156 -0.00190 0.00171
F15 -0.00031 -0.00021 -0.00136
F16 0.00069 0.00168 -0.00124
F17 -0.00114 -0.00007 0.00066
F18 0.00215 -0.00207 0.00062
F19 0.00214 -0.00020 -0.00004
F20 0.00053 -0.00191 0.00025
F21 0.00082 -0.00175 0.00156
F22 -0.00078 0.00013 -0.00123
F23 -0.00011 -0.00052 0.00042
F24 -0.00195 -0.00417 0.00156
F25 -0.00978 0.01293 0.00578
F26 0.00331 -0.00278 0.00205
F27 0.00137 0.00004 0.00029
F28 -0.00243 0.00157 0.00102
F29 0.00704 0.00544 0.00231
F30 -0.00061 0.00011 0.00156
F31 -0.00199 -0.07722 -0.06513
F32 0.00034 0.00133 0.00245
F33 0.00276 -0.00141 -0.00553
F34 0.00486 0.01319 -0.00408
F35 -0.00066 -0.00147 -0.00116
F36 0.00006 0.00040 0.00038
S1 -0.00268 0.00059 0.00274
S2 -0.00327 0.00185 -0.00311
S3 -0.00020 0.00315 -0.00209
S4 0.00196 0.00148 0.00202
S5 0.00130 -0.00264 -0.00154
S6 0.00215 -0.00364 -0.00035
Ca1 0.00361 -0.00468 0.00228
Ca2 -0.00192 0.00152 0.00454
Ca3 -0.00059 0.00261 0.00716
Ca4 0.00037 0.00183 -0.00185
Ca5 -0.00293 0.00202 0.00024
Ca6 -0.00079 -0.00318 0.00022
Sc1 -0.00135 0.00277 0.00422
Sc2 0.00226 0.00811 -0.00728
Sc3 0.00008 -0.00272 -0.00165
Sc4 0.00168 0.00239 -0.00133
Cr1 0.01095 0.04273 0.03031
Cr2 -0.00002 -0.00052 -0.00517
Cr3 -0.00094 0.00207 0.00459
Cr4 -0.00188 -0.00121 -0.00452

F31 moved by -0.00208 -0.00369 -0.01439
F1 -0.00138 -0.00251 0.00134
F2 0.01279 -0.00764 -0.02372
F3 -0.00044 -0.00184 0.00202
F4 0.00079 -0.00036 -0.00291
F5 0.00016 -0.00001 -0.00179
F6 0.00159 0.01031 0.00383
F7 0.00019 -0.00076 -0.00018
F8 0.00007 -0.00071 -0.00027
F9 -0.00082 0.01192 0.00218
F10 -0.00092 -0.01090 0.00620
F11 0.00014 -0.00092 -0.00072
F12 -0.00032 -0.00046 -0.00003
F13 -0.00097 -0.00179 -0.00227
F14 0.00087 0.00174 0.00039
F15 -0.00025 0.00002 -0.00297
F16 0.00194 -0.00013 -0.00022
F17 -0.00164 0.00018 0.00155
F18 0.00198 0.00221 -0.00142
F19 0.00216 0.00017 -0.00092
F20 0.00155 0.00029 0.00166
F21 0.00032 0.00249 -0.00251
F22 0.00016 0.00007 0.00173
F23 -0.00097 -0.00178 0.00077
F24 0.00370 0.00459 -0.00198
F25 0.01055 -0.01100 -0.00640
F26 -0.00424 0.00226 -0.00299
F27 0.00083 0.00023 -0.00122
F28 -0.00262 -0.00052 0.00223
F29 -0.00694 -0.00481 -0.00104
F30 -0.00008 0.00028 -0.00007
F31 -0.00040 0.07697 0.06247
F32 0.00041 0.00135 -0.00311
F33 -0.00169 0.00323 0.00472
F34 -0.00421 -0.01125 0.00641
F35 -0.00043 -0.00091 0.00004
F36 -0.00018 -0.00023 -0.00141
S1 -0.00263 0.00013 0.00186
S2 -0.00332 0.00162 -0.00420
S3 -0.00064 0.00257 -0.00154
S4 0.00185 0.00213 0.00164
S5 0.00164 -0.00273 -0.00013
S6 0.00237 -0.00232 0.00134
Ca1 0.00337 0.00189 -0.00142
Ca2 0.00067 -0.00089 -0.00740
Ca3 0.00235 -0.00805 -0.00895
Ca4 0.00101 -0.00171 0.00123
Ca5 -0.00251 -0.00244 0.00163
Ca6 -0.00065 -0.00288 0.00226
Sc1 -0.00220 -0.00443 0.00106
Sc2 -0.00432 -0.00777 0.00584
Sc3 0.00033 0.00463 -0.00066
Sc4 0.00207 0.00119 0.00000
Cr1 -0.00836 -0.04077 -0.03065
Cr2 -0.00025 0.00089 0.00372
Cr3 -0.00038 -0.00247 -0.00759
Cr4 -0.00191 0.00157 0.00253

F32 moved by 0.01500 -0.00001 0.00000
F1 -0.00016 0.00007 0.00088
F2 0.00001 -0.00018 0.00012
F3 -0.00042 -0.00157 0.00124
F4 -0.00020 0.00024 -0.00132
F5 -0.00399 0.00057 -0.00066
F6 -0.00001 0.00063 0.00101
F7 0.00028 -0.00036 0.00001
F8 0.00048 -0.00009 0.00017
F9 0.00009 -0.00025 -0.00058
F10 -0.00046 0.00000 0.00093
F11 0.00059 -0.00036 0.00049
F12 0.00017 -0.00031 0.00054
F13 -0.00048 0.00064 0.00040
F14 0.00111 -0.00011 0.00102
F15 -0.00037 0.00002 -0.00232
F16 0.00120 0.00084 -0.00080
F17 -0.00157 -0.00005 0.00127
F18 0.00205 0.00002 -0.00037
F19 0.00206 0.00006 -0.00044
F20 0.00180 -0.00051 0.00105
F21 0.00066 0.00028 -0.00055
F22 -0.00094 0.00036 0.00033
F23 -0.00051 -0.00109 0.00059
F24 0.00112 -0.00424 -0.00338
F25 0.00305 0.00235 -0.00558
F26 0.00175 0.00725 0.00733
F27 0.00511 -0.00363 0.00823
F28 -0.00246 0.00065 0.00164
F29 0.00090 0.00003 0.00331
F30 0.00656 0.00572 -0.01107
F31 -0.00034 -0.00026 -0.00047
F32 -0.04134 -0.00750 0.00239
F33 0.00086 0.00041 -0.00105
F34 0.00046 0.00087 0.00098
F35 -0.00050 -0.00115 -0.00058
F36 -0.00252 -0.00015 -0.00015
S1 -0.00335 0.00146 0.00259
S2 -0.00338 0.00211 -0.00426
S3 -0.00068 0.00318 -0.00126
S4 0.00164 0.00179 0.00279
S5 0.00398 0.00207 -0.00086
S6 0.00220 -0.00321 0.00040
Ca1 0.00344 -0.00142 0.00060
Ca2 -0.00105 0.00025 -0.00163
Ca3 0.00047 -0.00315 -0.00198
Ca4 0.00110 -0.00227 0.00030
Ca5 -0.00276 -0.00020 0.00086
Ca6 -0.00072 -0.00315 0.00106
Sc1 0.00894 -0.00103 -0.00093
Sc2 -0.00092 0.00054 -0.00037
Sc3 0.00026 0.00092 -0.00115
Sc4 0.00185 0.00157 -0.00064
Cr1 -0.00196 0.00120 0.00034
Cr2 0.02497 -0.00125 0.00096
Cr3 -0.00099 0.00161 -0.00116
Cr4 -0.00688 -0.00025 -0.00028

F32 moved by -0.01500 0.00001 0.00000
F1 0.00002 0.00017 0.00092
F2 -0.00007 -0.00006 0.00012
F3 -0.00062 -0.00088 0.00146
F4 0.00101 0.00078 0.00012
F5 0.00404 0.00007 0.00039
F6 -0.00064 0.00083 0.00151
F7 -0.00004 -0.00046 0.00014
F8 -0.00048 -0.00055 0.00042
F9 -0.00015 -0.00019 -0.00003
F10 -0.00085 -0.00019 0.00096
F11 -0.00060 -0.00069 0.00049
F12 -0.00029 -0.00063 0.00035
F13 -0.00129 0.00085 0.00071
F14 0.00130 0.00000 0.00107
F15 -0.00020 -0.00021 -0.00201
F16 0.00145 0.00069 -0.00065
F17 -0.00121 0.00016 0.00094
F18 0.00209 0.00015 -0.00044
F19 0.00223 -0.00010 -0.00052
F20 0.00029 -0.00109 0.00085
F21 0.00048 0.00050 -0.00042
F22 0.00030 -0.00017 0.00016
F23 -0.00057 -0.00123 0.00061
F24 0.00061 0.00464 0.00302
F25 -0.00254 -0.00007 0.00515
F26 -0.00261 -0.00769 -0.00811
F27 -0.00304 0.00399 -0.00943
F28 -0.00260 0.00041 0.00164
F29 -0.00073 0.00074 -0.00204
F30 -0.00704 -0.00518 0.01221
F31 -0.00131 0.00028 -0.00040
F32 0.04191 0.01050 -0.00309
F33 0.00018 0.00137 0.00019
F34 0.00017 0.00096 0.00147
F35 -0.00058 -0.00123 -0.00053
F36 0.00241 0.00023 -0.00085
S1 -0.00195 -0.00073 0.00201
S2 -0.00321 0.00136 -0.00305
S3 -0.00017 0.00254 -0.00236
S4 0.00217 0.00183 0.00086
S5 -0.00099 -0.00744 -0.00078
S6 0.00234 -0.00276 0.00060
Ca1 0.00353 -0.00132 0.00023
Ca2 -0.00093 0.00003 -0.00211
Ca3 0.00112 -0.00209 0.00022
Ca4 0.00029 0.00241 -0.00091
Ca5 -0.00268 -0.00024 0.00100
Ca6 -0.00074 -0.00290 0.00142
Sc1 -0.01244 -0.00078 0.00553
Sc2 -0.00116 -0.00034 -0.00107
Sc3 0.00013 0.00107 -0.00122
Sc4 0.00191 0.00202 -0.00070
Cr1 0.00446 0.00080 -0.00121
Cr2 -0.02526 0.00124 -0.00135
Cr3 -0.00035 -0.00202 -0.00185
Cr4 0.00308 0.00059 -0.00164

F32 moved by 0.00099 0.01497 0.00000
F1 -0.00022 0.00005 0.00071
F2 -0.00007 -0.00107 0.00062
F3 -0.00096 0.00110 0.00128
F4 0.00066 -0.00375 0.00207
F5 -0.00075 -0.00108 -0.00771
F6 -0.00020 0.00044 0.00115
F7 -0.00004 0.00107 -0.00049
F8 -0.00011 0.00042 -0.00029
F9 -0.00010 -0.00063 -0.00032
F10 -0.00073 -0.00050 0.00019
F11 0.00016 0.00031 0.00020
F12 0.00099 0.00117 0.00107
F13 -0.00086 0.00026 -0.00015
F14 0.00120 -0.00062 0.00160
F15 -0.00007 0.00182 -0.00264
F16 0.00060 0.00155 -0.00147
F17 -0.00164 0.00166 0.00085
F18 0.00198 0.00047 0.00019
F19 0.00173 0.00108 -0.00027
F20 0.00125 0.00048 0.00108
F21 0.00077 -0.00017 0.00022
F22 -0.00023 0.00139 0.00044
F23 -0.00027 -0.00030 0.00040
F24 -0.00220 0.00587 0.00487
F25 0.00081 -0.00073 -0.00275
F26 0.00582 0.00596 0.00902
F27 -0.00125 -0.00120 -0.00116
F28 -0.00220 0.00118 0.00110
F29 0.00077 -0.00171 -0.00028
F30 0.00358 -0.00039 -0.00239
F31 -0.00071 -0.00138 -0.00012
F32 -0.01126 -0.07409 0.01798
F33 0.00054 0.00160 0.00055
F34 0.00019 0.00115 0.00154
F35 -0.00033 -0.00074 -0.00060
F36 -0.00093 0.01261 -0.01157
S1 -0.00265 0.00561 0.00303
S2 -0.00389 0.00193 -0.00387
S3 -0.00005 0.00217 -0.00284
S4 0.00246 0.00220 0.00252
S5 0.00739 0.00633 0.00169
S6 0.00180 -0.00243 0.00116
Ca1 0.00368 -0.00266 0.00177
Ca2 -0.00068 0.00139 -0.00257
Ca3 0.00016 -0.00337 -0.00260
Ca4 -0.00106 -0.00614 -0.00067
Ca5 -0.00295 -0.00057 -0.00054
Ca6 0.00052 -0.00838 0.00198
Sc1 -0.00151 0.01508 0.02051
Sc2 -0.00105 0.00197 -0.00222
Sc3 0.00113 -0.00137 0.00193
Sc4 0.00148 -0.00132 -0.00053
Cr1 0.00090 0.00330 0.00049
Cr2 0.00072 0.03959 -0.03265
Cr3 -0.00002 -0.00566 -0.00247
Cr4 -0.00212 -0.00095 0.00094

F32 moved by -0.00099 -0.01497 0.00000
F1 0.00007 0.00019 0.00108
F2 0.00001 0.00083 -0.00039
F3 -0.00008 -0.00357 0.00142
F4 0.00015 0.00477 -0.00332
F5 0.00080 0.00168 0.00741
F6 -0.00045 0.00102 0.00136
F7 0.00031 -0.00194 0.00066
F8 0.00008 -0.00109 0.00089
F9 0.00004 0.00019 -0.00030
F10 -0.00058 0.00034 0.00171
F11 -0.00019 -0.00139 0.00077
F12 -0.00114 -0.00212 -0.00021
F13 -0.00091 0.00124 0.00129
F14 0.00121 0.00051 0.00048
F15 -0.00048 -0.00202 -0.00170
F16 0.00205 -0.00003 0.00003
F17 -0.00114 -0.00156 0.00136
F18 0.00216 -0.00030 -0.00101
F19 0.00258 -0.00113 -0.00071
F20 0.00083 -0.00210 0.00082
F21 0.00037 0.00097 -0.00120
F22 -0.00041 -0.00120 0.00005
F23 -0.00082 -0.00202 0.00080
F24 0.00386 -0.00545 -0.00517
F25 -0.00024 0.00308 0.00220
F26 -0.00653 -0.00644 -0.00970
F27 0.00351 0.00144 0.00027
F28 -0.00287 -0.00013 0.00218
F29 -0.00061 0.00251 0.00150
F30 -0.00431 0.00072 0.00390
F31 -0.00094 0.00139 -0.00076
F32 0.01227 0.07758 -0.01764
F33 0.00050 0.00015 -0.00145
F34 0.00043 0.00067 0.00092
F35 -0.00076 -0.00164 -0.00051
F36 0.00077 -0.01200 0.01012
S1 -0.00271 -0.00506 0.00151
S2 -0.00270 0.00154 -0.00343
S3 -0.00078 0.00354 -0.00078
S4 0.00135 0.00139 0.00115
S5 -0.00468 -0.01212 -0.00347
S6 0.00274 -0.00355 -0.00016
Ca1 0.00330 -0.00007 -0.00096
Ca2 -0.00130 -0.00111 -0.00117
Ca3 0.00143 -0.00185 0.00083
Ca4 0.00243 0.00631 0.00005
Ca5 -0.00248 0.00012 0.00243
Ca6 -0.00195 0.00238 0.00051
Sc1 -0.00206 -0.01707 -0.01528
Sc2 -0.00104 -0.00180 0.00081
Sc3 -0.00073 0.00338 -0.00432
Sc4 0.00228 0.00494 -0.00078
Cr1 0.00158 -0.00132 -0.00131
Cr2 -0.00104 -0.03956 0.03064
Cr3 -0.00133 0.00530 -0.00054
Cr4 -0.00167 0.00142 -0.00292

F32 moved by 0.00208 0.00369 0.01439
F1 0.00092 0.00458 0.00568
F2 -0.00062 0.00051 0.00428
F3 -0.00114 0.00165 0.00248
F4 -0.00090 0.01318 0.01148
F5 0.00197 -0.01267 0.02827
F6 -0.00163 0.00226 0.00779
F7 0.00117 -0.00487 0.00131
F8 -0.00043 -0.00300 0.00182
F9 0.00116 -0.00133 0.00418
F10 -0.00083 -0.00458 0.00168
F11 0.00056 -0.00329 -0.00321
F12 -0.00001 -0.00144 0.00086
F13 -0.00103 0.00259 0.00475
F14 0.00258 0.00071 0.00397
F15 -0.00069 -0.00112 -0.00357
F16 0.00388 -0.00078 0.00169
F17 -0.00105 0.00077 -0.00293
F18 0.00200 -0.00008 0.00041
F19 0.00245 -0.00118 0.00013
F20 0.00094 0.00129 -0.00015
F21 -0.00033 0.00131 0.00122
F22 -0.00024 0.00269 0.00029
F23 -0.00108 -0.00253 0.00220
F24 -0.00714 0.01686 0.00068
F25 -0.01266 -0.00574 0.00616
F26 0.01281 0.01867 0.00338
F27 0.01491 -0.00437 0.00519
F28 -0.00385 0.00185 0.00490
F29 0.01216 -0.00594 0.00742
F30 -0.01382 -0.00449 0.00425
F31 -0.00092 0.00112 0.00207
F32 -0.00492 -0.00426 -0.22718
F33 0.00309 0.01485 0.02268
F34 -0.00004 0.00233 0.00323
F35 -0.00119 -0.00228 0.00113
F36 -0.00067 -0.01363 -0.00818
S1 -0.00181 0.00218 0.00156
S2 -0.00336 0.00196 -0.00536
S3 -0.00072 0.00154 -0.00151
S4 0.00160 0.00311 0.00141
S5 0.00365 0.00092 0.00146
S6 0.00196 -0.00168 0.00290
Ca1 0.00371 0.00024 -0.00323
Ca2 0.00145 -0.00422 -0.01180
Ca3 -0.00206 -0.01011 -0.00773
Ca4 0.00166 -0.00389 0.01089
Ca5 -0.00293 0.00138 -0.00299
Ca6 -0.00139 0.00115 0.00392
Sc1 -0.00633 0.00429 0.07619
Sc2 -0.00007 -0.00756 -0.01445
Sc3 -0.00449 0.00529 -0.01600
Sc4 0.00196 0.00655 -0.00245
Cr1 0.00075 0.00554 -0.01159
Cr2 0.00301 -0.01574 0.08571
Cr3 0.00073 -0.01094 -0.00178
Cr4 -0.00255 0.01029 -0.00550

F32 moved by -0.00208 -0.00369 -0.01439
F1 -0.00107 -0.00428 -0.00387
F2 0.00056 -0.00076 -0.00402
F3 0.00010 -0.00405 0.00020
F4 0.00173 -0.01233 -0.01288
F5 -0.00191 0.01360 -0.02901
F6 0.00099 -0.00081 -0.00523
F7 -0.00091 0.00404 -0.00113
F8 0.00039 0.00236 -0.00118
F9 -0.00122 0.00086 -0.00475
F10 -0.00048 0.00433 0.00020
F11 -0.00058 0.00222 0.00420
F12 -0.00009 0.00052 0.00006
F13 -0.00074 -0.00107 -0.00358
F14 -0.00017 -0.00085 -0.00184
F15 0.00011 0.00093 -0.00075
F16 -0.00126 0.00233 -0.00315
F17 -0.00172 -0.00063 0.00509
F18 0.00214 0.00022 -0.00118
F19 0.00184 0.00114 -0.00106
F20 0.00114 -0.00286 0.00201
F21 0.00149 -0.00054 -0.00215
F22 -0.00040 -0.00245 0.00017
F23 0.00001 0.00025 -0.00099
F24 0.00869 -0.01625 -0.00119
F25 0.01295 0.00788 -0.00671
F26 -0.01334 -0.01883 -0.00434
F27 -0.01290 0.00469 -0.00612
F28 -0.00120 -0.00077 -0.00164
F29 -0.01171 0.00655 -0.00610
F30 0.01320 0.00485 -0.00258
F31 -0.00073 -0.00111 -0.00294
F32 0.00589 0.00140 0.22688
F33 -0.00193 -0.01265 -0.02291
F34 0.00066 -0.00047 -0.00079
F35 0.00009 -0.00010 -0.00221
F36 0.00056 0.01368 0.00750
S1 -0.00352 -0.00138 0.00302
S2 -0.00325 0.00151 -0.00195
S3 -0.00010 0.00414 -0.00216
S4 0.00223 0.00050 0.00229
S5 -0.00069 -0.00644 -0.00306
S6 0.00255 -0.00425 -0.00186
Ca1 0.00326 -0.00299 0.00409
Ca2 -0.00335 0.00447 0.00794
Ca3 0.00357 0.00476 0.00598
Ca4 -0.00026 0.00404 -0.01140
Ca5 -0.00251 -0.00179 0.00475
Ca6 -0.00006 -0.00722 -0.00146
Sc1 0.00218 -0.00442 -0.06187
Sc2 -0.00205 0.00783 0.01292
Sc3 0.00496 -0.00344 0.01370
Sc4 0.00180 -0.00298 0.00103
Cr1 0.00170 -0.00344 0.01069
Cr2 -0.00319 0.01954 -0.09697
Cr3 -0.00205 0.01040 -0.00117
Cr4 -0.00120 -0.00988 0.00343

F33 moved by 0.01500 -0.00001 0.00000
F1 -0.00384 0.00260 0.00382
F2 0.00391 -0.00044 0.00289
F3 -0.00034 -0.00188 0.00128
F4 0.00035 0.00060 -0.00036
F5 0.00007 0.00018 0.00040
F6 0.00241 -0.00114 0.00234
F7 0.00028 -0.00060 0.00011
F8 -0.00025 -0.00040 0.00050
F9 0.00525 0.00576 -0.00266
F10 -0.00006 0.00022 0.00105
F11 0.00031 -0.00077 0.00003
F12 0.00004 -0.00037 0.00031
F13 -0.00098 -0.00127 -0.00118
F14 -0.00128 0.00012 0.00091
F15 -0.00038 0.00002 -0.00250
F16 0.00093 0.00100 -0.00079
F17 -0.00178 -0.00033 0.00143
F18 0.00218 -0.00002 -0.00023
F19 0.00192 0.00016 -0.00057
F20 0.00312 -0.00011 -0.00027
F21 0.00206 0.00118 -0.00146
F22 -0.00307 0.00136 -0.00088
F23 -0.00033 -0.00068 0.00092
F24 0.00341 -0.00473 0.01024
F25 0.00203 0.00313 0.00122
F26 0.00094 0.00112 -0.01471
F27 0.00102 0.00010 -0.00046
F28 -0.00230 0.00279 0.00315
F29 0.00482 -0.00912 -0.00547
F30 -0.00029 0.00017 0.00054
F31 0.01043 -0.00073 0.00042
F32 0.00070 0.00135 0.00235
F33 -0.06159 -0.00341 0.01105
F34 0.00452 -0.00281 0.00249
F35 -0.00013 -0.00089 -0.00067
F36 -0.00040 -0.00009 -0.00060
S1 -0.00267 0.00031 0.00216
S2 -0.00322 0.00176 -0.00363
S3 -0.00037 0.00276 -0.00174
S4 0.00196 0.00171 0.00180
S5 0.00152 -0.00269 -0.00082
S6 0.00198 -0.00286 0.00054
Ca1 0.00287 -0.00167 0.00049
Ca2 0.01259 -0.00189 -0.01127
Ca3 0.00839 0.00099 -0.00336
Ca4 0.00141 -0.00156 0.00172
Ca5 -0.00237 -0.00134 0.00254
Ca6 -0.00069 -0.00299 0.00122
Sc1 0.01735 0.00518 0.00998
Sc2 -0.00217 0.00119 -0.00471
Sc3 0.00107 -0.00019 -0.00279
Sc4 0.00161 0.00172 -0.00065
Cr1 -0.01023 0.00077 -0.00157
Cr2 0.00035 0.00063 -0.00144
Cr3 -0.00083 0.00505 -0.00317
Cr4 -0.00205 0.00100 0.00003

F33 moved by -0.01500 0.00001 0.00000
F1 0.00365 -0.00246 -0.00211
F2 -0.00397 0.00018 -0.00257
F3 -0.00069 -0.00057 0.00140
F4 0.00045 0.00040 -0.00083
F5 -0.00003 0.00049 -0.00073
F6 -0.00303 0.00254 0.00020
F7 -0.00003 -0.00023 0.00006
F8 0.00023 -0.00024 0.00011
F9 -0.00534 -0.00632 0.00209
F10 -0.00125 -0.00042 0.00083
F11 -0.00032 -0.00029 0.00095
F12 -0.00015 -0.00056 0.00058
F13 -0.00078 0.00281 0.00235
F14 0.00369 -0.00024 0.00114
F15 -0.00019 -0.00022 -0.00182
F16 0.00171 0.00054 -0.00066
F17 -0.00100 0.00045 0.00077
F18 0.00195 0.00017 -0.00056
F19 0.00238 -0.00020 -0.00038
F20 -0.00102 -0.00148 0.00211
F21 -0.00092 -0.00042 0.00051
F22 0.00239 -0.00119 0.00136
F23 -0.00076 -0.00162 0.00029
F24 -0.00162 0.00507 -0.01076
F25 -0.00142 -0.00084 -0.00182
F26 -0.00189 -0.00170 0.01364
F27 0.00119 0.00017 -0.00047
F28 -0.00277 -0.00168 0.00016
F29 -0.00473 0.00973 0.00657
F30 -0.00041 0.00021 0.00096
F31 -0.01220 0.00066 -0.00132
F32 0.00003 0.00135 -0.00275
F33 0.06231 0.00386 -0.01299
F34 -0.00389 0.00472 -0.00007
F35 -0.00095 -0.00149 -0.00043
F36 0.00028 0.00024 -0.00042
S1 -0.00264 0.00042 0.00244
S2 -0.00337 0.00171 -0.00367
S3 -0.00047 0.00295 -0.00190
S4 0.00185 0.00190 0.00186
S5 0.00142 -0.00269 -0.00085
S6 0.00255 -0.00311 0.00047
Ca1 0.00409 -0.00110 0.00035
Ca2 -0.01531 0.00253 0.00853
Ca3 -0.00573 -0.00533 0.00155
Ca4 -0.00002 0.00172 -0.00233
Ca5 -0.00309 0.00091 -0.00070
Ca6 -0.00075 -0.00306 0.00125
Sc1 -0.02067 -0.00653 -0.00421
Sc2 0.00013 -0.00093 0.00320
Sc3 -0.00063 0.00215 0.00042
Sc4 0.00215 0.00186 -0.00071
Cr1 0.01272 0.00139 0.00080
Cr2 -0.00062 -0.00023 -0.00009
Cr3 -0.00058 -0.00541 0.00023
Cr4 -0.00174 -0.00061 -0.00203

F33 moved by 0.00099 0.01497 0.00000
F1 0.00276 0.01898 0.01686
F2 0.00028 -0.00310 0.00294
F3 -0.00094 0.00057 0.00100
F4 0.00035 0.00031 0.00011
F5 0.00072 -0.00066 0.00333
F6 -0.00076 -0.00031 -0.00214
F7 0.00005 0.00007 0.00031
F8 -0.00050 0.00001 0.00148
F9 0.00595 0.00437 -0.00538
F10 -0.00062 0.00276 0.00043
F11 0.00005 -0.00051 0.00056
F12 0.00017 0.00011 0.00031
F13 -0.00141 0.00158 0.00270
F14 0.00094 -0.00218 -0.00059
F15 -0.00027 0.00024 -0.00247
F16 0.00017 0.00271 -0.00111
F17 -0.00130 0.00049 -0.00090
F18 0.00204 0.00008 -0.00056
F19 0.00180 0.00076 -0.00064
F20 0.00088 -0.00038 -0.00148
F21 0.00051 -0.00140 -0.00013
F22 -0.00104 0.00498 -0.00466
F23 0.00075 0.00113 0.00117
F24 0.00042 -0.00787 -0.00600
F25 0.00537 0.00372 0.00059
F26 -0.00194 -0.00840 -0.00609
F27 0.00189 -0.00039 0.00032
F28 -0.00179 0.00356 0.00256
F29 -0.01270 0.00932 0.00655
F30 -0.00120 -0.00039 0.00154
F31 0.00109 -0.00624 -0.00136
F32 -0.00008 0.00208 0.01399
F33 -0.00771 -0.07803 -0.05129
F34 -0.00176 0.00352 -0.00006
F35 -0.00004 0.00005 -0.00098
F36 -0.00004 -0.00086 -0.00044
S1 -0.00281 0.00063 0.00259
S2 -0.00320 0.00177 -0.00308
S3 -0.00031 0.00314 -0.00220
S4 0.00214 0.00139 0.00197
S5 0.00136 -0.00283 -0.00135
S6 0.00215 -0.00370 0.00018
Ca1 0.00350 -0.00579 0.00100
Ca2 -0.00052 0.01043 -0.00080
Ca3 0.00325 0.00933 0.00046
Ca4 0.00059 0.00064 0.00226
Ca5 -0.00276 -0.00131 0.00398
Ca6 -0.00079 -0.00385 0.00170
Sc1 0.00382 0.03742 0.03220
Sc2 -0.00025 0.00589 -0.00093
Sc3 -0.00172 -0.00712 -0.00610
Sc4 0.00143 -0.00020 -0.00067
Cr1 0.00113 0.00241 0.00328
Cr2 -0.00017 0.00304 -0.00719
Cr3 0.00278 -0.00243 0.00589
Cr4 -0.00152 0.00042 -0.00366

F33 moved by -0.00099 -0.01497 0.00000
F1 -0.00284 -0.01829 -0.01458
F2 -0.00033 0.00283 -0.00269
F3 -0.00010 -0.00302 0.00170
F4 0.00045 0.00067 -0.00134
F5 -0.00068 0.00133 -0.00367
F6 0.00011 0.00178 0.00468
F7 0.00021 -0.00090 -0.00014
F8 0.00048 -0.00066 -0.00087
F9 -0.00615 -0.00490 0.00487
F10 -0.00068 -0.00293 0.00146
F11 -0.00007 -0.00055 0.00041
F12 -0.00029 -0.00104 0.00058
F13 -0.00037 -0.00011 -0.00158
F14 0.00146 0.00209 0.00264
F15 -0.00029 -0.00044 -0.00186
F16 0.00246 -0.00116 -0.00034
F17 -0.00149 -0.00038 0.00310
F18 0.00209 0.00010 -0.00025
F19 0.00249 -0.00080 -0.00032
F20 0.00120 -0.00123 0.00334
F21 0.00064 0.00220 -0.00085
F22 0.00040 -0.00465 0.00504
F23 -0.00183 -0.00342 0.00004
F24 0.00131 0.00816 0.00567
F25 -0.00489 -0.00144 -0.00115
F26 0.00104 0.00779 0.00531
F27 0.00030 0.00066 -0.00126
F28 -0.00326 -0.00249 0.00072
F29 0.01317 -0.00871 -0.00547
F30 0.00051 0.00077 -0.00006
F31 -0.00269 0.00626 0.00049
F32 0.00083 0.00056 -0.01470
F33 0.00783 0.07906 0.05166
F34 0.00235 -0.00167 0.00253
F35 -0.00105 -0.00242 -0.00012
F36 -0.00007 0.00102 -0.00059
S1 -0.00250 0.00009 0.00200
S2 -0.00340 0.00170 -0.00423
S3 -0.00053 0.00257 -0.00143
S4 0.00167 0.00223 0.00168
S5 0.00158 -0.00254 -0.00030
S6 0.00238 -0.00226 0.00082
Ca1 0.00347 0.00303 -0.00017
Ca2 -0.00148 -0.01013 -0.00292
Ca3 -0.00080 -0.01388 -0.00228
Ca4 0.00078 -0.00047 -0.00285
Ca5 -0.00269 0.00084 -0.00212
Ca6 -0.00065 -0.00220 0.00078
Sc1 -0.00751 -0.03913 -0.02843
Sc2 -0.00180 -0.00568 -0.00046
Sc3 0.00213 0.00904 0.00373
Sc4 0.00232 0.00377 -0.00068
Cr1 0.00137 -0.00049 -0.00418
Cr2 -0.00010 -0.00266 0.00577
Cr3 -0.00408 0.00207 -0.00884
Cr4 -0.00226 -0.00001 0.00170

F33 moved by 0.00208 0.00369 0.01439
F1 0.00404 0.02556 0.01438
F2 0.00037 -0.00074 0.00234
F3 -0.00004 -0.00255 -0.00052
F4 0.00021 0.00321 0.00370
F5 0.00084 -0.00082 0.00551
F6 0.00333 -0.00293 -0.00263
F7 0.00025 -0.00055 0.00103
F8 -0.00066 0.00006 0.00236
F9 -0.00357 -0.00321 -0.00499
F10 -0.00084 0.00126 -0.00052
F11 -0.00034 -0.00012 0.00279
F12 0.00050 -0.00064 0.00163
F13 -0.00140 0.00482 0.00594
F14 0.00307 -0.00568 0.01106
F15 -0.00046 -0.00075 -0.00015
F16 -0.00004 0.00257 -0.00164
F17 -0.00106 -0.00093 0.00101
F18 0.00236 -0.00243 0.00107
F19 0.00214 -0.00047 0.00073
F20 0.00102 -0.00178 -0.00158
F21 0.00001 -0.00218 0.00208
F22 -0.00143 -0.00055 -0.00324
F23 0.00083 0.00056 0.00101
F24 0.01298 -0.01654 0.01055
F25 0.01165 0.00745 -0.00438
F26 -0.01434 -0.01182 0.01217
F27 0.00261 -0.00029 0.00138
F28 -0.00119 0.00266 0.00069
F29 -0.01600 0.01101 -0.00274
F30 -0.00190 -0.00036 0.00277
F31 0.00016 -0.00365 -0.00502
F32 -0.00027 0.00252 0.02583
F33 0.00323 -0.06724 -0.17268
F34 -0.00039 0.00402 -0.00512
F35 -0.00083 -0.00153 -0.00046
F36 0.00022 -0.00048 0.00155
S1 -0.00272 0.00104 0.00295
S2 -0.00337 0.00185 -0.00315
S3 -0.00007 0.00299 -0.00248
S4 0.00209 0.00155 0.00234
S5 0.00105 -0.00360 -0.00188
S6 0.00237 -0.00372 0.00021
Ca1 0.00339 -0.00347 0.00289
Ca2 -0.00182 0.00367 0.00968
Ca3 -0.00294 -0.00227 0.01504
Ca4 0.00131 0.00564 -0.00330
Ca5 -0.00159 0.00384 -0.00084
Ca6 -0.00113 -0.00232 -0.00150
Sc1 0.00834 0.04626 0.09423
Sc2 -0.00659 0.00531 -0.01068
Sc3 -0.00285 -0.00896 -0.00592
Sc4 0.00161 0.00295 -0.00374
Cr1 0.00218 0.00322 0.01559
Cr2 -0.00027 0.00101 -0.01518
Cr3 -0.00242 0.00831 0.00837
Cr4 -0.00145 -0.00081 -0.00854

F33 moved by -0.00208 -0.00369 -0.01439
F1 -0.00414 -0.02475 -0.01237
F2 -0.00044 0.00052 -0.00214
F3 -0.00099 0.00009 0.00323
F4 0.00061 -0.00227 -0.00495
F5 -0.00081 0.00152 -0.00593
F6 -0.00399 0.00439 0.00512
F7 -0.00001 -0.00026 -0.00088
F8 0.00064 -0.00069 -0.00177
F9 0.00361 0.00287 0.00434
F10 -0.00046 -0.00143 0.00243
F11 0.00032 -0.00093 -0.00181
F12 -0.00063 -0.00028 -0.00075
F13 -0.00037 -0.00332 -0.00484
F14 -0.00067 0.00545 -0.00879
F15 -0.00010 0.00056 -0.00418
F16 0.00266 -0.00103 0.00017
F17 -0.00172 0.00105 0.00123
F18 0.00178 0.00259 -0.00189
F19 0.00216 0.00044 -0.00170
F20 0.00107 0.00017 0.00352
F21 0.00114 0.00295 -0.00306
F22 0.00081 0.00065 0.00382
F23 -0.00190 -0.00287 0.00017
F24 -0.01159 0.01735 -0.01116
F25 -0.01137 -0.00526 0.00398
F26 0.01384 0.01157 -0.01318
F27 -0.00044 0.00057 -0.00234
F28 -0.00385 -0.00166 0.00252
F29 0.01646 -0.01034 0.00418
F30 0.00125 0.00077 -0.00130
F31 -0.00177 0.00375 0.00416
F32 0.00105 0.00015 -0.02712
F33 -0.00070 0.07303 0.18099
F34 0.00105 -0.00227 0.00757
F35 -0.00025 -0.00083 -0.00066
F36 -0.00034 0.00068 -0.00258
S1 -0.00258 -0.00033 0.00165
S2 -0.00323 0.00162 -0.00416
S3 -0.00077 0.00273 -0.00114
S4 0.00172 0.00206 0.00131
S5 0.00189 -0.00174 0.00023
S6 0.00216 -0.00224 0.00079
Ca1 0.00359 0.00075 -0.00205
Ca2 -0.00115 -0.00301 -0.01231
Ca3 0.00480 -0.00273 -0.01677
Ca4 0.00006 -0.00556 0.00264
Ca5 -0.00384 -0.00429 0.00276
Ca6 -0.00031 -0.00376 0.00398
Sc1 -0.01285 -0.05330 -0.09876
Sc2 0.00446 -0.00505 0.00933
Sc3 0.00325 0.01091 0.00368
Sc4 0.00214 0.00061 0.00243
Cr1 0.00030 -0.00139 -0.01663
Cr2 0.00000 -0.00069 0.01395
Cr3 0.00100 -0.00870 -0.01157
Cr4 -0.00234 0.00116 0.00662

F34 moved by 0.01500 -0.00001 0.00000
F1 0.01203 0.00176 0.00777
F2 0.00301 0.00438 -0.00521
F3 -0.00493 0.00199 0.00306
F4 0.00057 0.00019 -0.00120
F5 0.00034 0.00048 -0.00047
F6 -0.00006 0.00105 0.00097
F7 0.00002 -0.00039 -0.00018
F8 0.00017 -0.00059 -0.00016
F9 -0.00066 -0.00020 -0.00077
F10 -0.00061 0.00101 0.00117
F11 -0.00018 -0.00066 0.00047
F12 -0.00031 -0.00036 0.00016
F13 -0.00160 0.00097 0.00064
F14 0.00200 -0.00033 0.00123
F15 0.00010 0.00000 -0.00279
F16 0.00224 0.00171 0.00023
F17 -0.00302 0.00207 -0.00826
F18 0.00200 0.00068 -0.00075
F19 0.00232 0.00006 -0.00083
F20 0.00065 -0.00427 0.01656
F21 -0.00048 0.00016 -0.00027
F22 0.00757 0.00075 -0.00480
F23 -0.00037 -0.00184 -0.00030
F24 0.00147 -0.00354 -0.00237
F25 -0.00066 0.00100 0.00037
F26 0.00099 -0.00003 0.00047
F27 0.00106 0.00013 -0.00056
F28 0.01242 -0.00929 -0.00530
F29 0.00129 0.00016 0.00108
F30 -0.00032 0.00017 0.00067
F31 -0.00028 0.01388 0.00065
F32 0.00052 0.00121 -0.00069
F33 0.00472 -0.00148 -0.00115
F34 -0.06911 -0.00288 0.02597
F35 -0.00064 -0.00120 -0.00080
F36 0.00012 -0.00040 -0.00088
S1 -0.00267 0.00040 0.00228
S2 -0.00332 0.00172 -0.00362
S3 -0.00038 0.00286 -0.00174
S4 0.00180 0.00166 0.00177
S5 0.00148 -0.00271 -0.00074
S6 0.00226 -0.00297 0.00039
Ca1 0.00661 0.00140 -0.00017
Ca2 0.00813 -0.00770 0.00499
Ca3 -0.00795 -0.00405 -0.00250
Ca4 -0.00216 0.00076 -0.00010
Ca5 -0.00258 -0.00027 0.00131
Ca6 -0.00016 -0.00294 0.00304
Sc1 -0.00356 0.00196 0.00324
Sc2 -0.00207 -0.00203 0.00156
Sc3 -0.00653 -0.00148 0.00058
Sc4 0.00191 0.00182 0.00041
Cr1 0.00129 -0.00289 -0.00083
Cr2 -0.00030 0.00069 0.00010
Cr3 0.03767 0.00720 -0.03314
Cr4 -0.00167 0.00020 -0.00060

F34 moved by -0.01500 0.00001 0.00000
F1 -0.01191 -0.00150 -0.00570
F2 -0.00310 -0.00472 0.00557
F3 0.00390 -0.00458 -0.00028
F4 0.00024 0.00079 -0.00001
F5 -0.00029 0.00019 0.00014
F6 -0.00059 0.00040 0.00155
F7 0.00023 -0.00045 0.00034
F8 -0.00020 -0.00005 0.00077
F9 0.00059 -0.00025 0.00016
F10 -0.00070 -0.00121 0.00072
F11 0.00016 -0.00040 0.00051
F12 0.00019 -0.00057 0.00073
F13 -0.00017 0.00053 0.00046
F14 0.00038 0.00022 0.00086
F15 -0.00067 -0.00019 -0.00153
F16 0.00036 -0.00016 -0.00169
F17 0.00016 -0.00196 0.01055
F18 0.00214 -0.00053 -0.00005
F19 0.00197 -0.00010 -0.00013
F20 0.00145 0.00271 -0.01494
F21 0.00164 0.00062 -0.00070
F22 -0.00815 -0.00046 0.00503
F23 -0.00070 -0.00045 0.00151
F24 0.00019 0.00399 0.00198
F25 0.00119 0.00129 -0.00090
F26 -0.00186 -0.00052 -0.00141
F27 0.00113 0.00015 -0.00038
F28 -0.01787 0.01071 0.00877
F29 -0.00109 0.00059 0.00016
F30 -0.00037 0.00022 0.00081
F31 -0.00126 -0.01391 -0.00153
F32 0.00023 0.00147 0.00001
F33 -0.00369 0.00319 0.00036
F34 0.07134 0.00480 -0.02322
F35 -0.00044 -0.00117 -0.00031
F36 -0.00024 0.00057 -0.00014
S1 -0.00264 0.00032 0.00232
S2 -0.00327 0.00175 -0.00369
S3 -0.00046 0.00285 -0.00190
S4 0.00202 0.00196 0.00189
S5 0.00146 -0.00266 -0.00093
S6 0.00226 -0.00299 0.00061
Ca1 0.00031 -0.00408 0.00105
Ca2 -0.01024 0.00793 -0.00870
Ca3 0.00851 -0.00144 0.00064
Ca4 0.00356 -0.00064 -0.00048
Ca5 -0.00286 -0.00017 0.00053
Ca6 -0.00129 -0.00312 -0.00060
Sc1 0.00005 -0.00361 0.00215
Sc2 -0.00001 0.00228 -0.00303
Sc3 0.00702 0.00337 -0.00299
Sc4 0.00184 0.00176 -0.00178
Cr1 0.00120 0.00491 -0.00002
Cr2 0.00003 -0.00031 -0.00154
Cr3 -0.03934 -0.00758 0.02972
Cr4 -0.00212 0.00019 -0.00136

F34 moved by 0.00099 0.01497 0.00000
F1 -0.00110 -0.00567 0.00078
F2 0.00407 0.00157 -0.00383
F3 0.00143 0.01543 -0.01515
F4 0.00063 -0.00041 -0.00222
F5 0.00033 -0.00073 0.00065
F6 0.00007 0.00171 0.00039
F7 0.00030 -0.00076 0.00034
F8 -0.00045 -0.00078 0.00097
F9 -0.00044 0.00177 -0.00099
F10 -0.00043 0.00586 0.00065
F11 -0.00009 -0.00135 -0.00016
F12 -0.00022 -0.00002 -0.00005
F13 -0.00089 -0.00222 -0.00108
F14 -0.00081 0.00194 -0.00084
F15 0.00010 0.00008 -0.00307
F16 0.00435 0.00205 0.00188
F17 0.00146 -0.00291 -0.00830
F18 0.00199 0.00230 -0.00143
F19 0.00198 0.00079 -0.00093
F20 -0.00292 -0.00472 0.00011
F21 0.00146 0.00233 -0.00277
F22 0.00478 -0.00195 0.00003
F23 -0.00056 -0.00040 0.00172
F24 0.00024 -0.00541 0.00508
F25 -0.00074 0.00200 0.00112
F26 -0.00067 -0.00202 0.00114
F27 0.00119 -0.00014 -0.00050
F28 -0.01271 0.00209 0.00590
F29 0.00111 0.00127 0.00190
F30 -0.00048 -0.00008 0.00075
F31 0.01038 0.02893 0.00329
F32 0.00034 0.00158 0.00104
F33 -0.00291 0.00360 0.00263
F34 -0.00815 -0.09360 0.06274
F35 -0.00024 0.00037 -0.00013
F36 0.00002 -0.00108 -0.00081
S1 -0.00275 0.00031 0.00204
S2 -0.00305 0.00194 -0.00325
S3 -0.00051 0.00292 -0.00164
S4 0.00203 0.00135 0.00159
S5 0.00163 -0.00271 -0.00059
S6 0.00204 -0.00345 0.00033
Ca1 0.00653 -0.01295 -0.00361
Ca2 -0.00585 0.02313 -0.01662
Ca3 -0.00198 0.00827 -0.00383
Ca4 0.00000 0.00226 0.00062
Ca5 -0.00262 -0.00364 0.00291
Ca6 -0.00026 -0.00281 0.00342
Sc1 -0.00121 -0.00179 -0.00356
Sc2 -0.00170 -0.00219 0.00409
Sc3 -0.00041 0.00541 -0.00596
Sc4 0.00171 -0.00030 -0.00048
Cr1 0.00065 -0.01038 -0.00161
Cr2 -0.00019 0.00183 -0.00072
Cr3 0.00539 0.03893 -0.02383
Cr4 -0.00173 0.00246 -0.00019

F34 moved by -0.00099 -0.01497 0.00000
F1 0.00089 0.00592 0.00094
F2 -0.00418 -0.00180 0.00409
F3 -0.00236 -0.01733 0.01713
F4 0.00017 0.00141 0.00102
F5 -0.00029 0.00141 -0.00100
F6 -0.00072 -0.00025 0.00215
F7 -0.00005 -0.00008 -0.00017
F8 0.00043 0.00013 -0.00036
F9 0.00038 -0.00223 0.00039
F10 -0.00088 -0.00609 0.00123
F11 0.00008 0.00030 0.00116
F12 0.00010 -0.00092 0.00095
F13 -0.00088 0.00375 0.00221
F14 0.00326 -0.00209 0.00295
F15 -0.00067 -0.00028 -0.00124
F16 -0.00165 -0.00049 -0.00329
F17 -0.00428 0.00295 0.01062
F18 0.00214 -0.00215 0.00064
F19 0.00231 -0.00084 -0.00002
F20 0.00510 0.00307 0.00194
F21 -0.00034 -0.00157 0.00182
F22 -0.00548 0.00213 0.00045
F23 -0.00053 -0.00192 -0.00051
F24 0.00146 0.00586 -0.00554
F25 0.00129 0.00030 -0.00168
F26 -0.00017 0.00151 -0.00204
F27 0.00100 0.00042 -0.00044
F28 0.00753 -0.00107 -0.00261
F29 -0.00096 -0.00050 -0.00068
F30 -0.00021 0.00047 0.00074
F31 -0.01253 -0.03000 -0.00434
F32 0.00041 0.00111 -0.00172
F33 0.00404 -0.00178 -0.00345
F34 0.00886 0.09735 -0.06102
F35 -0.00085 -0.00275 -0.00096
F36 -0.00014 0.00126 -0.00021
S1 -0.00256 0.00041 0.00255
S2 -0.00354 0.00154 -0.00405
S3 -0.00033 0.00279 -0.00200
S4 0.00178 0.00226 0.00207
S5 0.00131 -0.00266 -0.00107
S6 0.00250 -0.00251 0.00067
Ca1 0.00048 0.01017 0.00442
Ca2 0.00441 -0.02390 0.01426
Ca3 0.00339 -0.01363 0.00213
Ca4 0.00138 -0.00213 -0.00128
Ca5 -0.00282 0.00323 -0.00109
Ca6 -0.00119 -0.00324 -0.00100
Sc1 -0.00235 0.00005 0.00896
Sc2 -0.00040 0.00238 -0.00556
Sc3 0.00080 -0.00340 0.00363
Sc4 0.00205 0.00390 -0.00091
Cr1 0.00182 0.01248 0.00078
Cr2 -0.00008 -0.00148 -0.00072
Cr3 -0.00669 -0.03947 0.02082
Cr4 -0.00206 -0.00208 -0.00180

F34 moved by 0.00208 0.00369 0.01439
F1 0.01076 0.00155 0.00392
F2 -0.00527 -0.00586 0.00334
F3 0.00154 -0.01305 -0.00634
F4 0.00018 0.00109 0.00149
F5 0.00034 -0.00016 0.00324
F6 0.00027 -0.00030 -0.00078
F7 -0.00028 0.00086 0.00119
F8 -0.00010 0.00108 0.00268
F9 -0.00092 -0.00122 -0.00196
F10 -0.00062 0.00080 -0.00013
F11 -0.00004 0.00204 0.00446
F12 0.00073 -0.00063 0.00187
F13 -0.00017 0.00402 0.00998
F14 0.00331 -0.00278 0.00267
F15 -0.00132 -0.00062 0.00134
F16 0.00251 0.00407 -0.00095
F17 -0.00950 -0.00580 0.02038
F18 0.00209 -0.00170 0.00069
F19 0.00196 -0.00022 0.00099
F20 0.01418 -0.00365 0.01606
F21 -0.00027 -0.00216 0.00177
F22 -0.00881 0.00026 -0.00463
F23 0.00051 0.00079 0.00143
F24 -0.00426 0.01084 0.00434
F25 0.00126 0.00196 -0.00138
F26 -0.00015 0.00183 -0.00135
F27 0.00191 0.00004 0.00089
F28 -0.00930 0.00455 -0.00065
F29 -0.00113 0.00094 -0.00059
F30 -0.00110 0.00010 0.00206
F31 0.00163 0.00925 -0.00456
F32 0.00015 0.00170 0.00193
F33 0.00140 0.00000 -0.00590
F34 0.01166 0.03375 -0.17653
F35 -0.00085 -0.00080 0.00002
F36 -0.00009 0.00255 0.00193
S1 -0.00260 0.00032 0.00269
S2 -0.00343 0.00193 -0.00361
S3 -0.00038 0.00301 -0.00205
S4 0.00179 0.00178 0.00211
S5 0.00142 -0.00255 -0.00132
S6 0.00248 -0.00307 0.00024
Ca1 0.00432 -0.00925 0.00676
Ca2 0.00126 -0.00461 0.01179
Ca3 0.00420 -0.00149 0.01530
Ca4 0.00141 -0.00145 -0.00553
Ca5 -0.00282 0.00164 -0.00048
Ca6 -0.00211 -0.00378 -0.00658
Sc1 0.00159 -0.00731 0.00701
Sc2 -0.00036 0.00552 -0.00428
Sc3 -0.00258 -0.00536 -0.00603
Sc4 0.00216 0.00083 -0.00504
Cr1 0.00164 -0.00007 0.00357
Cr2 0.00006 -0.00144 -0.00670
Cr3 -0.01826 -0.01532 0.11945
Cr4 -0.00180 -0.00450 -0.01026

F34 moved by -0.00208 -0.00369 -0.01439
F1 -0.01072 -0.00133 -0.00213
F2 0.00517 0.00559 -0.00313
F3 -0.00264 0.01056 0.00932
F4 0.00063 -0.00012 -0.00272
F5 -0.00030 0.00084 -0.00361
F6 -0.00091 0.00176 0.00327
F7 0.00052 -0.00168 -0.00104
F8 0.00009 -0.00172 -0.00209
F9 0.00085 0.00078 0.00133
F10 -0.00069 -0.00095 0.00201
F11 0.00002 -0.00310 -0.00348
F12 -0.00085 -0.00029 -0.00100
F13 -0.00157 -0.00252 -0.00871
F14 -0.00088 0.00266 -0.00058
F15 0.00077 0.00043 -0.00569
F16 0.00016 -0.00251 -0.00050
F17 0.00690 0.00606 -0.01849
F18 0.00204 0.00188 -0.00151
F19 0.00234 0.00019 -0.00196
F20 -0.01246 0.00218 -0.01462
F21 0.00141 0.00294 -0.00274
F22 0.00824 -0.00011 0.00529
F23 -0.00159 -0.00312 -0.00024
F24 0.00606 -0.01063 -0.00486
F25 -0.00075 0.00033 0.00086
F26 -0.00069 -0.00238 0.00049
F27 0.00029 0.00023 -0.00183
F28 0.00431 -0.00357 0.00379
F29 0.00134 -0.00017 0.00185
F30 0.00040 0.00028 -0.00057
F31 -0.00325 -0.00911 0.00377
F32 0.00060 0.00098 -0.00259
F33 -0.00037 0.00190 0.00515
F34 -0.01422 -0.03413 0.18780
F35 -0.00024 -0.00158 -0.00114
F36 -0.00002 -0.00240 -0.00296
S1 -0.00271 0.00040 0.00191
S2 -0.00316 0.00154 -0.00370
S3 -0.00046 0.00270 -0.00158
S4 0.00202 0.00184 0.00155
S5 0.00152 -0.00281 -0.00034
S6 0.00205 -0.00289 0.00076
Ca1 0.00267 0.00656 -0.00586
Ca2 -0.00300 0.00415 -0.01497
Ca3 -0.00296 -0.00380 -0.01707
Ca4 -0.00006 0.00161 0.00490
Ca5 -0.00262 -0.00209 0.00234
Ca6 0.00068 -0.00228 0.00913
Sc1 -0.00518 0.00565 -0.00178
Sc2 -0.00174 -0.00532 0.00289
Sc3 0.00295 0.00733 0.00377
Sc4 0.00160 0.00274 0.00373
Cr1 0.00085 0.00196 -0.00441
Cr2 -0.00033 0.00184 0.00528
Cr3 0.02008 0.01782 -0.13157
Cr4 -0.00199 0.00486 0.00827

F35 moved by 0.01500 -0.00001 0.00000
F1 0.00046 0.00120 0.00154
F2 -0.00049 -0.00004 0.00028
F3 -0.00098 -0.00113 0.00185
F4 0.00044 0.00082 -0.00030
F5 0.00043 0.00076 -0.00012
F6 -0.00078 -0.00230 0.00307
F7 -0.00356 0.00585 -0.00176
F8 0.00028 -0.00115 0.00117
F9 -0.00133 0.00562 -0.00579
F10 -0.00380 -0.00131 0.00270
F11 -0.00044 -0.00040 0.00034
F12 -0.00793 -0.00164 0.01297
F13 -0.00114 0.00152 0.00135
F14 0.00496 0.00318 0.00090
F15 0.00307 0.00150 -0.01634
F16 0.00748 -0.00844 -0.00237
F17 -0.00079 0.00015 0.00020
F18 0.00445 -0.01153 -0.00353
F19 0.01356 -0.00376 0.00243
F20 0.00082 -0.00077 0.00061
F21 -0.00263 0.00304 0.00015
F22 -0.00027 0.00010 -0.00009
F23 0.02339 0.01949 0.00249
F24 0.00076 0.00065 -0.00046
F25 0.00046 0.00135 -0.00104
F26 -0.00022 0.00039 -0.00103
F27 0.00070 0.00057 -0.00062
F28 -0.00235 0.00160 0.00268
F29 -0.00062 0.00057 0.00011
F30 -0.00026 0.00055 0.00062
F31 -0.00140 0.00081 -0.00069
F32 0.00041 0.00155 -0.00106
F33 0.00094 0.00140 -0.00088
F34 0.00021 0.00123 0.00084
F35 -0.10409 -0.04115 0.02788
F36 0.00028 0.00103 -0.00062
S1 -0.00227 0.00073 0.00273
S2 -0.00339 0.00154 -0.00381
S3 -0.00031 0.00276 -0.00184
S4 0.00176 0.00202 0.00233
S5 0.00117 -0.00315 -0.00090
S6 0.00238 -0.00281 0.00056
Ca1 0.01455 0.00503 0.00306
Ca2 -0.00085 -0.00247 -0.00170
Ca3 0.00081 -0.00353 -0.00078
Ca4 0.00132 -0.00128 0.00239
Ca5 0.01543 0.01286 0.00525
Ca6 -0.00396 -0.00251 -0.00004
Sc1 -0.00230 -0.00194 0.00444
Sc2 -0.00097 0.00410 -0.00298
Sc3 -0.00871 -0.00177 -0.00484
Sc4 0.04906 0.01233 -0.03148
Cr1 0.00661 0.00034 0.00196
Cr2 -0.00030 -0.00120 -0.00038
Cr3 -0.00067 -0.00054 -0.00045
Cr4 0.00081 -0.00185 -0.00101

F35 moved by -0.01500 0.00001 0.00000
F1 -0.00060 -0.00096 0.00024
F2 0.00043 -0.00020 -0.00005
F3 -0.00008 -0.00128 0.00090
F4 0.00037 0.00017 -0.00091
F5 -0.00038 -0.00008 -0.00023
F6 0.00016 0.00374 -0.00056
F7 0.00387 -0.00666 0.00186
F8 -0.00031 0.00049 -0.00057
F9 0.00120 -0.00601 0.00511
F10 0.00252 0.00105 -0.00066
F11 0.00042 -0.00066 0.00063
F12 0.00768 0.00070 -0.01228
F13 -0.00063 -0.00001 -0.00023
F14 -0.00249 -0.00325 0.00117
F15 -0.00370 -0.00173 0.01225
F16 -0.00489 0.00988 0.00086
F17 -0.00201 -0.00003 0.00203
F18 -0.00026 0.01178 0.00275
F19 -0.00921 0.00370 -0.00333
F20 0.00126 -0.00083 0.00129
F21 0.00374 -0.00222 -0.00113
F22 -0.00038 0.00010 0.00058
F23 -0.02511 -0.02246 -0.00134
F24 0.00094 -0.00027 0.00006
F25 0.00006 0.00094 0.00052
F26 -0.00063 -0.00094 0.00013
F27 0.00149 -0.00029 -0.00032
F28 -0.00267 -0.00053 0.00056
F29 0.00082 0.00018 0.00114
F30 -0.00043 -0.00016 0.00086
F31 -0.00026 -0.00082 -0.00019
F32 0.00034 0.00113 0.00039
F33 0.00012 0.00044 0.00009
F34 0.00041 0.00060 0.00161
F35 0.10434 0.03861 -0.03278
F36 -0.00040 -0.00088 -0.00041
S1 -0.00302 0.00000 0.00188
S2 -0.00321 0.00194 -0.00349
S3 -0.00052 0.00295 -0.00179
S4 0.00206 0.00160 0.00133
S5 0.00176 -0.00222 -0.00077
S6 0.00215 -0.00315 0.00044
Ca1 -0.00748 -0.00793 -0.00238
Ca2 -0.00110 0.00273 -0.00204
Ca3 0.00076 -0.00173 -0.00098
Ca4 0.00004 0.00143 -0.00303
Ca5 -0.01968 -0.01196 -0.00276
Ca6 0.00258 -0.00353 0.00250
Sc1 -0.00127 0.00029 0.00089
Sc2 -0.00116 -0.00387 0.00158
Sc3 0.00915 0.00379 0.00254
Sc4 -0.04730 -0.00928 0.03340
Cr1 -0.00408 0.00179 -0.00284
Cr2 0.00003 0.00158 -0.00105
Cr3 -0.00066 0.00010 -0.00257
Cr4 -0.00458 0.00222 -0.00094

F35 moved by 0.00099 0.01497 0.00000
F1 0.00065 0.00394 0.00174
F2 0.00020 0.00280 -0.00112
F3 -0.00215 0.00092 0.00548
F4 0.00006 0.00315 0.00140
F5 -0.00024 0.00241 -0.00230
F6 -0.00299 0.00613 -0.00206
F7 0.00130 0.00557 -0.00713
F8 -0.00015 0.00002 -0.00150
F9 0.00126 0.00582 -0.00733
F10 -0.00163 -0.00648 -0.00077
F11 -0.00029 -0.00105 -0.00051
F12 -0.00059 -0.00846 0.00684
F13 -0.00091 0.00288 0.00104
F14 0.00297 0.00397 0.00067
F15 0.00040 0.00028 -0.00533
F16 -0.00602 0.00681 0.00173
F17 -0.00140 -0.00008 0.00138
F18 -0.00469 0.00225 0.00683
F19 0.00668 -0.00506 0.00125
F20 0.00135 -0.00055 0.00110
F21 -0.00067 0.00424 0.00023
F22 -0.00055 0.00051 0.00061
F23 0.01801 0.00683 -0.00045
F24 0.00046 0.00171 -0.00039
F25 0.00127 0.00148 -0.00178
F26 -0.00013 0.00070 -0.00102
F27 0.00013 0.00121 -0.00104
F28 -0.00139 0.00335 0.00265
F29 -0.00126 0.00072 -0.00070
F30 0.00041 0.00120 0.00011
F31 -0.00113 0.00186 -0.00117
F32 0.00042 0.00180 -0.00164
F33 0.00085 0.00216 -0.00115
F34 0.00029 0.00250 0.00120
F35 -0.04775 -0.07789 -0.01197
F36 0.00005 0.00057 -0.00098
S1 -0.00219 0.00100 0.00283
S2 -0.00335 0.00145 -0.00377
S3 -0.00023 0.00241 -0.00190
S4 0.00167 0.00221 0.00215
S5 0.00102 -0.00334 -0.00111
S6 0.00260 -0.00253 0.00045
Ca1 0.00875 0.01463 0.00418
Ca2 -0.00162 -0.00587 -0.00097
Ca3 0.00116 -0.00639 -0.00099
Ca4 0.00071 0.00002 0.00065
Ca5 0.01435 0.02212 0.00777
Ca6 -0.00120 -0.00044 0.00172
Sc1 -0.00198 -0.00313 0.00551
Sc2 0.00030 -0.00886 -0.00293
Sc3 0.00056 -0.00788 0.00069
Sc4 0.01374 0.02655 -0.00739
Cr1 0.00349 0.00103 0.00859
Cr2 -0.00023 -0.00320 0.00082
Cr3 -0.00034 -0.00303 -0.00277
Cr4 0.00016 -0.00497 0.00252

F35 moved by -0.00099 -0.01497 0.00000
F1 -0.00079 -0.00369 0.00006
F2 -0.00026 -0.00304 0.00137
F3 0.00115 -0.00339 -0.00284
F4 0.00074 -0.00215 -0.00261
F5 0.00028 -0.00173 0.00195
F6 0.00225 -0.00456 0.00451
F7 -0.00113 -0.00646 0.00745
F8 0.00013 -0.00065 0.00211
F9 -0.00125 -0.00613 0.00657
F10 0.00034 0.00625 0.00278
F11 0.00027 0.00001 0.00149
F12 0.00035 0.00742 -0.00625
F13 -0.00086 -0.00137 0.00010
F14 -0.00052 -0.00404 0.00142
F15 -0.00092 -0.00047 0.00081
F16 0.00881 -0.00536 -0.00325
F17 -0.00138 0.00020 0.00079
F18 0.00871 -0.00214 -0.00750
F19 -0.00228 0.00495 -0.00218
F20 0.00072 -0.00105 0.00077
F21 0.00179 -0.00343 -0.00118
F22 -0.00009 -0.00031 -0.00013
F23 -0.01944 -0.00914 0.00167
F24 0.00124 -0.00133 -0.00002
F25 -0.00075 0.00081 0.00124
F26 -0.00072 -0.00124 0.00011
F27 0.00206 -0.00093 0.00011
F28 -0.00369 -0.00230 0.00063
F29 0.00145 0.00004 0.00193
F30 -0.00110 -0.00080 0.00137
F31 -0.00052 -0.00185 0.00029
F32 0.00033 0.00088 0.00096
F33 0.00021 -0.00033 0.00035
F34 0.00033 -0.00067 0.00124
F35 0.04568 0.07509 0.01176
F36 -0.00017 -0.00038 -0.00004
S1 -0.00311 -0.00026 0.00178
S2 -0.00324 0.00202 -0.00354
S3 -0.00061 0.00330 -0.00173
S4 0.00214 0.00141 0.00151
S5 0.00192 -0.00203 -0.00055
S6 0.00192 -0.00343 0.00056
Ca1 -0.00211 -0.01830 -0.00449
Ca2 -0.00034 0.00612 -0.00278
Ca3 0.00042 0.00114 -0.00076
Ca4 0.00067 0.00008 -0.00121
Ca5 -0.01826 -0.02142 -0.00532
Ca6 -0.00023 -0.00565 0.00079
Sc1 -0.00159 0.00147 -0.00014
Sc2 -0.00238 0.00908 0.00144
Sc3 -0.00016 0.00981 -0.00308
Sc4 -0.00987 -0.02265 0.00597
Cr1 -0.00096 0.00105 -0.00939
Cr2 -0.00003 0.00355 -0.00225
Cr3 -0.00101 0.00263 -0.00020
Cr4 -0.00396 0.00534 -0.00451

F35 moved by 0.00208 0.00369 0.01439
F1 0.00040 0.00214 0.00063
F2 0.00033 0.00135 -0.00178
F3 -0.00281 0.00226 0.00711
F4 0.00034 0.00115 -0.00036
F5 -0.00061 0.00123 -0.00271
F6 0.00118 -0.00257 -0.00229
F7 0.00128 -0.00781 -0.00017
F8 0.00095 -0.00166 -0.00237
F9 -0.00248 -0.00356 -0.00265
F10 0.00226 -0.00887 0.02048
F11 -0.00009 -0.00219 0.00087
F12 0.01260 0.00092 0.04046
F13 -0.00068 0.00033 -0.00116
F14 0.00211 0.00254 -0.00050
F15 -0.00206 -0.00156 0.00830
F16 -0.00709 0.00821 -0.00234
F17 -0.00193 -0.00024 0.00435
F18 -0.00446 0.01251 0.00171
F19 -0.00183 -0.00002 -0.00258
F20 0.00180 -0.00067 0.00224
F21 0.00017 0.00266 -0.00154
F22 -0.00056 0.00029 0.00130
F23 0.00844 0.00237 -0.00908
F24 0.00071 0.00049 0.00047
F25 -0.00095 0.00056 0.00087
F26 -0.00060 -0.00099 0.00062
F27 0.00156 -0.00022 -0.00038
F28 0.00017 0.00325 0.00081
F29 0.00144 -0.00040 0.00173
F30 -0.00061 -0.00014 0.00081
F31 -0.00089 -0.00188 -0.00063
F32 0.00037 0.00144 0.00093
F33 0.00054 0.00087 -0.00040
F34 0.00006 0.00175 0.00169
F35 0.00523 -0.03765 -0.14956
F36 -0.00005 -0.00142 -0.00024
S1 -0.00265 0.00048 0.00301
S2 -0.00329 0.00160 -0.00305
S3 0.00041 0.00279 -0.00123
S4 0.00189 0.00172 0.00195
S5 0.00076 -0.00257 -0.00185
S6 0.00205 -0.00305 -0.00149
Ca1 0.00686 0.00444 0.01017
Ca2 -0.00100 -0.00100 0.00083
Ca3 0.00051 -0.00382 -0.00148
Ca4 0.00052 0.00195 -0.00507
Ca5 0.01601 0.01550 0.02082
Ca6 -0.00295 0.00092 -0.00274
Sc1 -0.00145 0.00025 0.00034
Sc2 -0.00129 -0.00581 0.00597
Sc3 0.00193 -0.00390 0.00681
Sc4 -0.03016 0.00247 0.06027
Cr1 0.00130 0.01204 -0.00234
Cr2 -0.00006 0.00070 -0.00031
Cr3 0.00018 -0.00287 -0.00563
Cr4 -0.00363 0.00367 0.00039

F35 moved by -0.00208 -0.00369 -0.01439
F1 -0.00055 -0.00190 0.00117
F2 -0.00039 -0.00161 0.00204
F3 0.00183 -0.00476 -0.00450
F4 0.00047 -0.00017 -0.00087
F5 0.00065 -0.00055 0.00235
F6 -0.00182 0.00398 0.00488
F7 -0.00101 0.00701 0.00027
F8 -0.00098 0.00103 0.00296
F9 0.00242 0.00307 0.00213
F10 -0.00368 0.00894 -0.01926
F11 0.00007 0.00112 0.00009
F12 -0.01230 -0.00184 -0.03805
F13 -0.00109 0.00117 0.00230
F14 0.00030 -0.00267 0.00259
F15 0.00153 0.00139 -0.01268
F16 0.00981 -0.00670 0.00097
F17 -0.00085 0.00036 -0.00216
F18 0.00851 -0.01226 -0.00251
F19 0.00603 0.00002 0.00155
F20 0.00027 -0.00095 -0.00035
F21 0.00099 -0.00191 0.00055
F22 -0.00007 -0.00009 -0.00082
F23 -0.00943 -0.00458 0.01037
F24 0.00100 -0.00013 -0.00087
F25 0.00148 0.00174 -0.00139
F26 -0.00025 0.00044 -0.00152
F27 0.00063 0.00051 -0.00057
F28 -0.00531 -0.00224 0.00250
F29 -0.00125 0.00116 -0.00048
F30 -0.00007 0.00054 0.00067
F31 -0.00075 0.00190 -0.00024
F32 0.00039 0.00124 -0.00162
F33 0.00051 0.00095 -0.00036
F34 0.00057 0.00006 0.00077
F35 -0.00435 0.03648 0.14641
F36 -0.00007 0.00157 -0.00079
S1 -0.00267 0.00023 0.00158
S2 -0.00330 0.00187 -0.00426
S3 -0.00125 0.00291 -0.00241
S4 0.00192 0.00190 0.00171
S5 0.00218 -0.00279 0.00019
S6 0.00249 -0.00291 0.00251
Ca1 -0.00035 -0.00877 -0.01086
Ca2 -0.00096 0.00131 -0.00461
Ca3 0.00107 -0.00140 -0.00029
Ca4 0.00086 -0.00180 0.00449
Ca5 -0.02041 -0.01499 -0.01883
Ca6 0.00148 -0.00695 0.00526
Sc1 -0.00212 -0.00190 0.00499
Sc2 -0.00083 0.00609 -0.00737
Sc3 -0.00150 0.00580 -0.00923
Sc4 0.03106 0.00030 -0.05902
Cr1 0.00115 -0.01014 0.00136
Cr2 -0.00021 -0.00033 -0.00109
Cr3 -0.00153 0.00252 0.00264
Cr4 -0.00015 -0.00332 -0.00231

F36 moved by 0.01500 -0.00001 0.00000
F1 -0.00009 0.00045 0.00118
F2 -0.00001 -0.00012 0.00023
F3 -0.00039 -0.00126 0.00126
F4 -0.00380 -0.00020 -0.00118
F5 -0.00187 0.00056 -0.00098
F6 -0.00036 0.00072 0.00138
F7 0.00335 0.00024 -0.00258
F8 0.00438 0.00024 0.00651
F9 0.00006 -0.00029 -0.00013
F10 -0.00063 -0.00023 0.00100
F11 0.00932 -0.00051 -0.00069
F12 0.00223 -0.00127 0.00148
F13 -0.00016 0.00105 0.00077
F14 0.00111 -0.00009 0.00108
F15 -0.00119 0.00764 -0.00515
F16 0.00146 0.00070 -0.00018
F17 -0.00256 -0.00310 -0.00339
F18 0.00209 0.00018 -0.00050
F19 0.00101 -0.00083 0.00027
F20 0.00379 -0.00070 0.00234
F21 0.00067 0.00031 -0.00047
F22 -0.00140 0.00038 0.00105
F23 -0.00102 -0.00120 0.00056
F24 0.00036 0.00053 -0.00248
F25 0.00003 0.00108 -0.00027
F26 -0.00088 -0.00207 0.00288
F27 0.00609 0.01036 0.00408
F28 -0.00277 0.00070 0.00205
F29 0.00019 0.00006 0.00083
F30 0.00744 -0.01083 -0.00481
F31 -0.00063 -0.00008 -0.00032
F32 -0.00210 0.00070 -0.00050
F33 0.00018 0.00095 -0.00006
F34 0.00049 0.00098 0.00115
F35 -0.00020 -0.00110 -0.00062
F36 -0.05923 0.00310 -0.00854
S1 -0.00276 -0.00022 0.00203
S2 -0.00312 0.00201 -0.00372
S3 -0.00049 0.00281 -0.00184
S4 0.00196 0.00191 0.00180
S5 0.00164 -0.00283 -0.00063
S6 0.00215 -0.00290 0.00072
Ca1 0.00329 -0.00133 0.00028
Ca2 -0.00105 -0.00005 -0.00219
Ca3 0.00056 -0.00288 -0.00219
Ca4 0.01113 0.00569 0.00631
Ca5 -0.00290 0.00036 0.00050
Ca6 0.00558 -0.00427 0.00205
Sc1 0.00131 -0.00009 0.00220
Sc2 -0.00098 0.00023 -0.00066
Sc3 0.00197 0.00002 -0.00354
Sc4 0.00169 -0.00004 0.00162
Cr1 0.00099 0.00125 -0.00074
Cr2 0.03176 -0.00561 0.00057
Cr3 -0.00149 0.00005 0.00065
Cr4 -0.01605 -0.00116 -0.00048

F36 moved by -0.01500 0.00001 0.00000
F1 -0.00004 -0.00021 0.00062
F2 -0.00006 -0.00013 0.00003
F3 -0.00064 -0.00118 0.00144
F4 0.00458 0.00136 0.00007
F5 0.00192 0.00011 0.00077
F6 -0.00029 0.00075 0.00116
F7 -0.00307 -0.00105 0.00266
F8 -0.00443 -0.00087 -0.00607
F9 -0.00012 -0.00015 -0.00048
F10 -0.00068 0.00005 0.00088
F11 -0.00942 -0.00054 0.00163
F12 -0.00237 0.00036 -0.00061
F13 -0.00161 0.00043 0.00034
F14 0.00132 -0.00002 0.00102
F15 0.00057 -0.00780 0.00079
F16 0.00119 0.00083 -0.00127
F17 -0.00020 0.00322 0.00563
F18 0.00204 0.00002 -0.00030
F19 0.00330 0.00080 -0.00125
F20 -0.00169 -0.00090 -0.00042
F21 0.00047 0.00048 -0.00050
F22 0.00075 -0.00018 -0.00054
F23 -0.00007 -0.00112 0.00063
F24 0.00136 -0.00017 0.00208
F25 0.00050 0.00122 -0.00026
F26 0.00000 0.00149 -0.00374
F27 -0.00397 -0.01042 -0.00513
F28 -0.00229 0.00036 0.00123
F29 0.00000 0.00069 0.00042
F30 -0.00798 0.01082 0.00617
F31 -0.00102 0.00009 -0.00055
F32 0.00284 0.00208 -0.00031
F33 0.00087 0.00088 -0.00072
F34 0.00013 0.00084 0.00132
F35 -0.00089 -0.00128 -0.00050
F36 0.05912 -0.00455 0.00699
S1 -0.00255 0.00095 0.00257
S2 -0.00347 0.00146 -0.00359
S3 -0.00035 0.00290 -0.00179
S4 0.00186 0.00171 0.00186
S5 0.00130 -0.00255 -0.00103
S6 0.00238 -0.00306 0.00029
Ca1 0.00368 -0.00141 0.00055
Ca2 -0.00092 0.00034 -0.00158
Ca3 0.00102 -0.00236 0.00041
Ca4 -0.00932 -0.00504 -0.00633
Ca5 -0.00254 -0.00083 0.00136
Ca6 -0.00732 -0.00130 0.00033
Sc1 -0.00487 -0.00153 0.00321
Sc2 -0.00109 -0.00008 -0.00085
Sc3 -0.00161 0.00200 0.00116
Sc4 0.00209 0.00360 -0.00294
Cr1 0.00150 0.00076 -0.00012
Cr2 -0.03213 0.00687 -0.00169
Cr3 0.00014 -0.00045 -0.00368
Cr4 0.01228 0.00168 -0.00137

F36 moved by 0.00099 0.01497 0.00000
F1 0.00009 -0.00027 0.00236
F2 -0.00051 -0.00034 0.00204
F3 -0.00095 0.00014 0.00265
F4 -0.00213 0.02398 0.01501
F5 0.00127 -0.00604 0.01405
F6 -0.00067 0.00204 0.00263
F7 0.00380 -0.00569 -0.00118
F8 -0.00281 -0.00567 -0.00231
F9 -0.00016 0.00030 -0.00061
F10 -0.00063 0.00081 0.00076
F11 -0.00051 -0.00658 -0.00285
F12 -0.00195 0.00229 -0.00253
F13 -0.00099 -0.00049 0.00164
F14 0.00248 0.00146 0.00183
F15 0.01053 0.02340 -0.01084
F16 0.00264 -0.00034 -0.00007
F17 -0.00721 0.00838 0.01374
F18 0.00177 0.00536 -0.00172
F19 0.00178 0.00250 -0.00382
F20 0.00344 -0.00120 0.00418
F21 -0.00061 0.00206 -0.00023
F22 0.00005 -0.00023 0.00289
F23 -0.00134 -0.00305 -0.00056
F24 0.00177 -0.00415 0.00004
F25 0.00086 0.00145 -0.00102
F26 -0.00178 -0.00502 0.00052
F27 0.01566 0.00121 0.00409
F28 -0.00307 0.00007 0.00274
F29 -0.00050 0.00056 0.00023
F30 -0.01477 -0.00049 0.00412
F31 -0.00080 -0.00041 0.00000
F32 0.00003 0.01346 -0.01749
F33 0.00034 0.00000 -0.00072
F34 -0.00016 -0.00022 0.00415
F35 0.00043 -0.00078 -0.00236
F36 -0.00061 -0.20975 -0.05342
S1 -0.00254 0.00142 0.00217
S2 -0.00329 0.00238 -0.00382
S3 0.00016 0.00239 -0.00201
S4 0.00259 0.00201 0.00199
S5 0.00052 -0.00455 -0.00042
S6 0.00180 -0.00313 0.00140
Ca1 0.00356 -0.00130 0.00013
Ca2 -0.00114 0.00031 -0.00437
Ca3 0.00091 -0.00085 -0.00421
Ca4 0.00006 0.01269 -0.00224
Ca5 -0.00257 -0.00431 0.00272
Ca6 0.00267 0.00328 0.00613
Sc1 -0.00157 0.00457 0.01132
Sc2 0.00077 -0.00902 -0.00893
Sc3 -0.00249 0.00836 -0.00576
Sc4 -0.00179 -0.00071 0.01205
Cr1 0.00157 0.00025 -0.00028
Cr2 -0.00229 0.12581 0.03126
Cr3 0.00098 0.00255 -0.01037
Cr4 -0.00252 0.01909 -0.00472

F36 moved by -0.00099 -0.01497 0.00000
F1 -0.00023 0.00053 -0.00058
F2 0.00046 0.00013 -0.00184
F3 -0.00008 -0.00261 0.00004
F4 0.00300 -0.02346 -0.01659
F5 -0.00124 0.00696 -0.01448
F6 0.00004 -0.00060 -0.00015
F7 -0.00358 0.00482 0.00139
F8 0.00285 0.00501 0.00302
F9 0.00009 -0.00074 -0.00001
F10 -0.00068 -0.00100 0.00113
F11 0.00050 0.00548 0.00386
F12 0.00179 -0.00322 0.00338
F13 -0.00077 0.00202 -0.00050
F14 -0.00009 -0.00159 0.00024
F15 -0.01070 -0.02284 0.00634
F16 0.00000 0.00187 -0.00137
F17 0.00431 -0.00814 -0.01130
F18 0.00237 -0.00522 0.00091
F19 0.00252 -0.00255 0.00285
F20 -0.00135 -0.00042 -0.00229
F21 0.00177 -0.00128 -0.00075
F22 -0.00069 0.00042 -0.00242
F23 0.00025 0.00072 0.00176
F24 -0.00005 0.00454 -0.00055
F25 -0.00032 0.00086 0.00048
F26 0.00091 0.00452 -0.00151
F27 -0.01375 -0.00090 -0.00508
F28 -0.00199 0.00098 0.00053
F29 0.00068 0.00022 0.00100
F30 0.01429 0.00104 -0.00262
F31 -0.00085 0.00043 -0.00089
F32 0.00074 -0.01109 0.01720
F33 0.00072 0.00185 -0.00008
F34 0.00078 0.00205 -0.00171
F35 -0.00151 -0.00161 0.00124
F36 -0.00021 0.22092 0.05702
S1 -0.00276 -0.00071 0.00244
S2 -0.00331 0.00109 -0.00349
S3 -0.00101 0.00333 -0.00162
S4 0.00121 0.00161 0.00167
S5 0.00243 -0.00080 -0.00126
S6 0.00273 -0.00284 -0.00041
Ca1 0.00342 -0.00143 0.00069
Ca2 -0.00083 -0.00005 0.00065
Ca3 0.00068 -0.00439 0.00250
Ca4 0.00187 -0.01202 0.00226
Ca5 -0.00287 0.00388 -0.00086
Ca6 -0.00486 -0.00815 -0.00390
Sc1 -0.00201 -0.00641 -0.00594
Sc2 -0.00289 0.00929 0.00765
Sc3 0.00293 -0.00643 0.00337
Sc4 0.00553 0.00443 -0.01334
Cr1 0.00091 0.00174 -0.00054
Cr2 0.00264 -0.13851 -0.03766
Cr3 -0.00233 -0.00286 0.00740
Cr4 -0.00127 -0.01889 0.00269

F36 moved by 0.00208 0.00369 0.01439
F1 0.00042 0.00138 0.00335
F2 -0.00050 0.00003 0.00223
F3 -0.00115 0.00113 0.00318
F4 -0.00176 0.01704 0.00499
F5 0.00049 0.00519 0.01481
F6 -0.00079 0.00149 0.00317
F7 -0.00086 -0.00375 0.00096
F8 0.00520 -0.00243 0.00528
F9 0.00026 -0.00032 0.00060
F10 -0.00067 -0.00046 0.00133
F11 0.00221 -0.00374 -0.00492
F12 -0.00039 -0.00045 -0.00069
F13 -0.00076 0.00118 0.00169
F14 0.00201 0.00069 0.00184
F15 0.00127 0.00511 -0.01050
F16 0.00288 -0.00017 0.00115
F17 -0.00726 0.00942 0.00728
F18 0.00194 0.00151 -0.00088
F19 0.00202 -0.00039 -0.00149
F20 0.00404 -0.00049 0.00421
F21 -0.00014 0.00117 -0.00021
F22 -0.00025 0.00074 0.00312
F23 -0.00124 -0.00241 0.00127
F24 -0.00073 -0.00176 0.00507
F25 -0.00068 0.00030 0.00016
F26 0.00017 -0.00441 0.00498
F27 0.00938 0.00368 0.00026
F28 -0.00354 0.00099 0.00402
F29 0.00101 -0.00060 0.00139
F30 -0.00647 -0.00051 -0.00117
F31 -0.00077 -0.00064 0.00072
F32 0.00031 -0.00612 -0.00987
F33 0.00035 0.00077 0.00164
F34 -0.00014 0.00037 0.00451
F35 -0.00037 -0.00152 -0.00059
F36 -0.01539 -0.10347 -0.08791
S1 -0.00267 0.00037 0.00180
S2 -0.00311 0.00220 -0.00395
S3 -0.00033 0.00249 -0.00180
S4 0.00229 0.00206 0.00174
S5 0.00116 -0.00342 -0.00009
S6 0.00191 -0.00282 0.00135
Ca1 0.00368 -0.00144 -0.00233
Ca2 -0.00107 -0.00051 -0.00554
Ca3 0.00051 -0.00285 -0.00651
Ca4 0.00559 0.00829 0.01046
Ca5 -0.00281 -0.00065 0.00096
Ca6 0.00424 -0.00344 0.01292
Sc1 -0.00075 0.00773 0.00055
Sc2 0.00009 -0.00519 -0.00680
Sc3 -0.00168 0.00402 -0.01198
Sc4 0.00145 0.00504 0.00393
Cr1 0.00129 0.00207 -0.00281
Cr2 0.00446 0.06468 0.05102
Cr3 0.00126 -0.00285 -0.00965
Cr4 -0.00543 0.00563 0.00174

F36 moved by -0.00208 -0.00369 -0.01439
F1 -0.00057 -0.00112 -0.00155
F2 0.00044 -0.00028 -0.00198
F3 0.00011 -0.00355 -0.00046
F4 0.00259 -0.01617 -0.00617
F5 -0.00041 -0.00482 -0.01560
F6 0.00014 -0.00004 -0.00064
F7 0.00113 0.00292 -0.00078
F8 -0.00538 0.00183 -0.00479
F9 -0.00033 -0.00013 -0.00120
F10 -0.00064 0.00027 0.00056
F11 -0.00217 0.00266 0.00585
F12 0.00029 -0.00050 0.00160
F13 -0.00101 0.00034 -0.00053
F14 0.00040 -0.00082 0.00026
F15 -0.00190 -0.00543 0.00609
F16 -0.00024 0.00171 -0.00260
F17 0.00432 -0.00906 -0.00498
F18 0.00220 -0.00137 0.00008
F19 0.00227 0.00033 0.00056
F20 -0.00189 -0.00112 -0.00227
F21 0.00129 -0.00040 -0.00075
F22 -0.00040 -0.00053 -0.00261
F23 0.00016 0.00012 -0.00006
F24 0.00237 0.00210 -0.00537
F25 0.00120 0.00198 -0.00069
F26 -0.00100 0.00379 -0.00578
F27 -0.00724 -0.00344 -0.00115
F28 -0.00151 0.00007 -0.00074
F29 -0.00081 0.00134 -0.00015
F30 0.00574 0.00099 0.00271
F31 -0.00088 0.00064 -0.00158
F32 0.00042 0.00888 0.00912
F33 0.00070 0.00106 -0.00241
F34 0.00076 0.00145 -0.00204
F35 -0.00072 -0.00086 -0.00050
F36 0.01417 0.10689 0.08677
S1 -0.00263 0.00035 0.00279
S2 -0.00348 0.00128 -0.00336
S3 -0.00051 0.00322 -0.00183
S4 0.00152 0.00156 0.00191
S5 0.00178 -0.00196 -0.00157
S6 0.00262 -0.00314 -0.00033
Ca1 0.00330 -0.00132 0.00314
Ca2 -0.00089 0.00080 0.00176
Ca3 0.00106 -0.00239 0.00470
Ca4 -0.00316 -0.00720 -0.01006
Ca5 -0.00263 0.00023 0.00087
Ca6 -0.00568 -0.00255 -0.01036
Sc1 -0.00279 -0.00928 0.00483
Sc2 -0.00218 0.00542 0.00534
Sc3 0.00212 -0.00211 0.00963
Sc4 0.00232 -0.00141 -0.00534
Cr1 0.00119 -0.00004 0.00194
Cr2 -0.00446 -0.06837 -0.05313
Cr3 -0.00258 0.00242 0.00660
Cr4 0.00167 -0.00525 -0.00379

S1 moved by 0.01500 -0.00001 0.00000
F1 -0.00009 0.00001 0.00089
F2 0.00002 -0.00033 0.00021
F3 -0.00104 -0.00104 0.00131
F4 0.00119 0.00048 -0.00084
F5 0.00001 0.00033 -0.00019
F6 -0.00026 0.00071 0.00124
F7 0.00003 -0.00031 -0.00002
F8 0.00014 -0.00020 0.00031
F9 0.00019 -0.00053 0.00046
F10 -0.00051 0.00009 0.00136
F11 0.00004 -0.00057 0.00051
F12 0.00793 0.00501 0.00350
F13 -0.00089 0.00071 0.00042
F14 0.00075 -0.00014 0.00025
F15 0.00133 -0.00165 -0.00296
F16 0.00129 0.00075 -0.00060
F17 -0.00203 -0.00021 0.00120
F18 0.00410 -0.00070 -0.00187
F19 0.00117 -0.00168 -0.00318
F20 0.00113 -0.00087 0.00099
F21 0.00183 -0.00065 0.00039
F22 -0.00048 -0.00021 0.00031
F23 -0.00051 -0.00098 0.00072
F24 0.00089 -0.00004 -0.00017
F25 0.00004 0.00127 -0.00094
F26 -0.00049 -0.00050 -0.00032
F27 0.00137 0.00025 -0.00041
F28 -0.00251 0.00045 0.00178
F29 0.00043 -0.00005 0.00013
F30 -0.00051 0.00046 0.00063
F31 -0.00078 -0.00017 -0.00042
F32 -0.00033 0.00146 0.00063
F33 0.00051 0.00077 -0.00041
F34 0.00030 0.00082 0.00131
F35 -0.00017 -0.00075 -0.00070
F36 -0.00017 0.00022 -0.00055
S1 -0.17171 0.01048 -0.02751
S2 -0.00439 -0.00588 -0.00289
S3 0.08190 -0.05210 0.01080
S4 0.00782 -0.00651 0.03157
S5 0.06044 0.04678 0.02548
S6 0.01423 0.00739 -0.03938
Ca1 0.00339 -0.00155 0.00023
Ca2 -0.00085 0.00060 -0.00189
Ca3 0.00070 -0.00226 -0.00100
Ca4 0.00080 0.00057 -0.00026
Ca5 -0.00399 -0.00019 0.00067
Ca6 -0.00089 -0.00310 0.00171
Sc1 -0.00158 -0.00001 0.00276
Sc2 -0.00199 0.00044 -0.00037
Sc3 0.00017 0.00096 -0.00133
Sc4 0.00333 0.00139 -0.00007
Cr1 0.00106 0.00071 -0.00039
Cr2 0.00021 0.00021 -0.00087
Cr3 -0.00036 -0.00002 -0.00153
Cr4 -0.00202 -0.00016 -0.00070

S1 moved by -0.01500 0.00001 0.00000
F1 -0.00005 0.00024 0.00091
F2 -0.00008 0.00008 0.00003
F3 0.00002 -0.00141 0.00138
F4 -0.00039 0.00055 -0.00041
F5 0.00003 0.00037 -0.00018
F6 -0.00040 0.00074 0.00129
F7 0.00022 -0.00051 0.00018
F8 -0.00015 -0.00042 0.00030
F9 -0.00026 0.00008 -0.00105
F10 -0.00079 -0.00028 0.00054
F11 -0.00004 -0.00048 0.00046
F12 -0.00828 -0.00624 -0.00278
F13 -0.00088 0.00079 0.00071
F14 0.00163 -0.00002 0.00190
F15 -0.00183 0.00137 -0.00141
F16 0.00135 0.00078 -0.00084
F17 -0.00077 0.00035 0.00096
F18 0.00015 0.00080 0.00100
F19 0.00301 0.00178 0.00234
F20 0.00095 -0.00073 0.00090
F21 -0.00071 0.00145 -0.00140
F22 -0.00016 0.00041 0.00017
F23 -0.00058 -0.00131 0.00050
F24 0.00081 0.00043 -0.00023
F25 0.00048 0.00103 0.00042
F26 -0.00035 -0.00003 -0.00057
F27 0.00081 0.00004 -0.00054
F28 -0.00254 0.00061 0.00150
F29 -0.00023 0.00081 0.00112
F30 -0.00015 -0.00005 0.00085
F31 -0.00087 0.00019 -0.00045
F32 0.00107 0.00132 -0.00131
F33 0.00055 0.00107 -0.00035
F34 0.00033 0.00101 0.00114
F35 -0.00092 -0.00162 -0.00039
F36 0.00004 -0.00002 -0.00048
S1 0.17121 -0.01726 0.02715
S2 -0.00213 0.00938 -0.00432
S3 -0.09037 0.06243 -0.01317
S4 -0.00396 0.01013 -0.02773
S5 -0.05449 -0.04913 -0.02386
S6 -0.00976 -0.01340 0.04067
Ca1 0.00359 -0.00119 0.00058
Ca2 -0.00112 -0.00032 -0.00188
Ca3 0.00087 -0.00299 -0.00076
Ca4 0.00058 -0.00045 -0.00033
Ca5 -0.00156 -0.00021 0.00114
Ca6 -0.00056 -0.00298 0.00082
Sc1 -0.00199 -0.00168 0.00253
Sc2 -0.00005 -0.00016 -0.00103
Sc3 0.00025 0.00098 -0.00102
Sc4 0.00050 0.00214 -0.00130
Cr1 0.00143 0.00129 -0.00049
Cr2 -0.00047 0.00009 -0.00050
Cr3 -0.00098 -0.00040 -0.00145
Cr4 -0.00178 0.00052 -0.00125

S1 moved by 0.00099 0.01497 0.00000
F1 -0.00011 0.00005 0.00098
F2 -0.00001 -0.00050 0.00042
F3 -0.00159 -0.00193 0.00168
F4 0.00039 0.00036 -0.00208
F5 -0.00011 0.00064 -0.00080
F6 -0.00042 0.00078 0.00191
F7 0.00007 -0.00029 -0.00004
F8 0.00030 0.00031 0.00097
F9 0.00038 -0.00056 0.00095
F10 -0.00079 -0.00022 0.00056
F11 0.00067 -0.00003 0.00047
F12 0.00397 0.00312 0.00267
F13 -0.00082 0.00065 0.00047
F14 0.00098 -0.00069 0.00050
F15 -0.00101 -0.00002 -0.00225
F16 0.00131 0.00073 -0.00044
F17 -0.00284 0.00323 -0.00208
F18 0.00098 0.00113 0.00073
F19 -0.00058 0.00611 0.00419
F20 0.00124 -0.00079 0.00083
F21 0.00134 -0.00045 -0.00015
F22 -0.00058 -0.00025 0.00017
F23 -0.00059 -0.00092 0.00080
F24 0.00060 0.00085 -0.00020
F25 -0.00031 0.00098 0.00007
F26 -0.00017 0.00024 -0.00026
F27 0.00055 -0.00012 -0.00059
F28 -0.00251 0.00058 0.00171
F29 0.00066 0.00077 0.00134
F30 0.00012 0.00111 0.00021
F31 -0.00075 0.00002 -0.00021
F32 0.00142 0.00661 0.00006
F33 0.00047 0.00118 0.00026
F34 0.00035 0.00085 0.00120
F35 -0.00015 -0.00056 -0.00064
F36 -0.00064 0.00119 -0.00071
S1 -0.00070 -0.16154 -0.07063
S2 -0.01118 -0.00025 -0.00605
S3 -0.05791 0.06384 0.00054
S4 0.00373 -0.02099 0.03130
S5 0.06677 0.09209 0.02395
S6 -0.00202 -0.00497 0.01513
Ca1 0.00385 -0.00152 0.00008
Ca2 -0.00089 0.00070 -0.00256
Ca3 0.00060 -0.00268 -0.00126
Ca4 0.00080 -0.00018 0.00001
Ca5 -0.00413 -0.00249 -0.00100
Ca6 0.00015 0.01445 0.00011
Sc1 -0.00140 -0.00253 -0.00002
Sc2 -0.00108 0.00225 -0.00113
Sc3 0.00032 0.00071 -0.00146
Sc4 0.00314 0.00055 0.00081
Cr1 0.00074 0.00102 -0.00191
Cr2 0.00099 -0.00178 0.00203
Cr3 -0.00064 -0.00017 -0.00006
Cr4 -0.00280 -0.00071 -0.00062

S1 moved by -0.00099 -0.01497 0.00000
F1 -0.00003 0.00020 0.00081
F2 -0.00005 0.00025 -0.00018
F3 0.00056 -0.00052 0.00102
F4 0.00045 0.00066 0.00084
F5 0.00015 0.00003 0.00044
F6 -0.00022 0.00068 0.00061
F7 0.00018 -0.00054 0.00020
F8 -0.00032 -0.00097 -0.00038
F9 -0.00045 0.00012 -0.00157
F10 -0.00053 0.00003 0.00132
F11 -0.00070 -0.00104 0.00051
F12 -0.00425 -0.00422 -0.00184
F13 -0.00095 0.00084 0.00065
F14 0.00141 0.00055 0.00163
F15 0.00047 -0.00019 -0.00206
F16 0.00133 0.00080 -0.00101
F17 0.00009 -0.00319 0.00436
F18 0.00317 -0.00093 -0.00156
F19 0.00499 -0.00639 -0.00538
F20 0.00083 -0.00081 0.00106
F21 -0.00017 0.00123 -0.00080
F22 -0.00005 0.00044 0.00032
F23 -0.00049 -0.00140 0.00038
F24 0.00110 -0.00048 -0.00021
F25 0.00083 0.00131 -0.00060
F26 -0.00069 -0.00079 -0.00064
F27 0.00164 0.00038 -0.00034
F28 -0.00255 0.00048 0.00156
F29 -0.00046 -0.00003 -0.00011
F30 -0.00080 -0.00073 0.00128
F31 -0.00090 -0.00001 -0.00066
F32 -0.00068 -0.00392 -0.00075
F33 0.00058 0.00065 -0.00103
F34 0.00027 0.00097 0.00125
F35 -0.00093 -0.00182 -0.00046
F36 0.00054 -0.00104 -0.00032
S1 -0.00541 0.16239 0.07183
S2 0.00451 0.00367 -0.00118
S3 0.05501 -0.05786 -0.00332
S4 0.00017 0.02447 -0.02744
S5 -0.06119 -0.09599 -0.02287
S6 0.00672 -0.00100 -0.01439
Ca1 0.00313 -0.00123 0.00076
Ca2 -0.00108 -0.00041 -0.00121
Ca3 0.00098 -0.00256 -0.00050
Ca4 0.00057 0.00031 -0.00062
Ca5 -0.00126 0.00196 0.00302
Ca6 -0.00162 -0.02164 0.00224
Sc1 -0.00218 0.00088 0.00535
Sc2 -0.00099 -0.00206 -0.00030
Sc3 0.00009 0.00128 -0.00086
Sc4 0.00053 0.00307 -0.00217
Cr1 0.00175 0.00100 0.00107
Cr2 -0.00124 0.00218 -0.00346
Cr3 -0.00068 -0.00024 -0.00297
Cr4 -0.00098 0.00114 -0.00134

S1 moved by 0.00208 0.00369 0.01439
F1 -0.00016 -0.00013 0.00122
F2 -0.00005 -0.00057 0.00083
F3 -0.00124 -0.00204 0.00187
F4 0.00069 -0.00062 -0.00086
F5 0.00006 0.00007 0.00011
F6 -0.00058 0.00130 0.00257
F7 0.00023 -0.00059 0.00024
F8 -0.00005 -0.00015 0.00102
F9 0.00051 -0.00033 0.00158
F10 -0.00063 -0.00001 0.00090
F11 0.00055 -0.00044 0.00009
F12 0.00709 0.00471 0.00500
F13 -0.00087 0.00057 0.00079
F14 -0.00001 -0.00153 0.00432
F15 -0.00130 0.00036 -0.00207
F16 0.00158 0.00035 -0.00005
F17 -0.00143 -0.00127 0.00008
F18 0.00190 0.00157 -0.00008
F19 -0.00078 0.00537 0.00472
F20 0.00109 -0.00108 0.00101
F21 0.00226 -0.00028 0.00092
F22 -0.00031 -0.00025 0.00034
F23 -0.00047 -0.00111 0.00111
F24 0.00074 0.00028 -0.00035
F25 -0.00025 0.00166 -0.00089
F26 -0.00028 0.00008 -0.00064
F27 0.00099 -0.00031 -0.00041
F28 -0.00269 0.00037 0.00199
F29 0.00043 0.00244 0.00182
F30 -0.00028 0.00014 0.00061
F31 -0.00067 0.00040 -0.00007
F32 0.00081 0.00335 -0.00107
F33 0.00038 0.00126 0.00035
F34 0.00030 0.00065 0.00168
F35 -0.00001 -0.00051 -0.00007
F36 -0.00047 0.00025 -0.00099
S1 -0.05190 -0.10684 -0.15263
S2 -0.00742 0.00564 -0.01532
S3 -0.00742 0.01570 0.01488
S4 0.01056 -0.00351 0.05962
S5 0.06847 0.06574 0.03966
S6 -0.01977 0.01000 0.02908
Ca1 0.00377 -0.00089 -0.00099
Ca2 -0.00112 0.00082 -0.00354
Ca3 0.00072 -0.00254 -0.00166
Ca4 0.00097 0.00082 0.00105
Ca5 -0.00105 -0.00098 0.00974
Ca6 -0.00028 -0.00019 -0.00005
Sc1 -0.00074 -0.00315 0.00319
Sc2 -0.00051 -0.00050 -0.00276
Sc3 0.00013 0.00169 -0.00262
Sc4 0.00124 0.00212 -0.00084
Cr1 0.00009 -0.00051 -0.00283
Cr2 0.00022 0.00099 0.00083
Cr3 -0.00056 0.00095 -0.00122
Cr4 -0.00229 0.00066 -0.00121

S1 moved by -0.00208 -0.00369 -0.01439
F1 0.00002 0.00039 0.00056
F2 -0.00001 0.00034 -0.00060
F3 0.00023 -0.00039 0.00081
F4 0.00010 0.00160 -0.00032
F5 -0.00003 0.00060 -0.00046
F6 -0.00007 0.00016 -0.00007
F7 0.00002 -0.00026 -0.00008
F8 0.00004 -0.00049 -0.00042
F9 -0.00059 -0.00009 -0.00224
F10 -0.00067 -0.00018 0.00099
F11 -0.00057 -0.00063 0.00090
F12 -0.00751 -0.00590 -0.00425
F13 -0.00090 0.00093 0.00034
F14 0.00246 0.00146 -0.00230
F15 0.00077 -0.00059 -0.00225
F16 0.00106 0.00118 -0.00140
F17 -0.00136 0.00140 0.00214
F18 0.00223 -0.00140 -0.00072
F19 0.00518 -0.00558 -0.00587
F20 0.00099 -0.00051 0.00088
F21 -0.00118 0.00110 -0.00194
F22 -0.00033 0.00047 0.00014
F23 -0.00062 -0.00121 0.00008
F24 0.00097 0.00011 -0.00006
F25 0.00079 0.00061 0.00032
F26 -0.00057 -0.00063 -0.00026
F27 0.00121 0.00058 -0.00052
F28 -0.00237 0.00068 0.00127
F29 -0.00025 -0.00168 -0.00059
F30 -0.00042 0.00025 0.00088
F31 -0.00098 -0.00039 -0.00082
F32 -0.00010 -0.00069 0.00040
F33 0.00068 0.00058 -0.00115
F34 0.00033 0.00119 0.00076
F35 -0.00111 -0.00189 -0.00105
F36 0.00036 -0.00010 -0.00003
S1 0.04148 0.10323 0.15414
S2 0.00085 -0.00196 0.00803
S3 0.00680 -0.01003 -0.01886
S4 -0.00660 0.00737 -0.05535
S5 -0.06015 -0.06686 -0.03775
S6 0.02401 -0.01594 -0.02774
Ca1 0.00321 -0.00183 0.00186
Ca2 -0.00084 -0.00057 -0.00018
Ca3 0.00085 -0.00272 -0.00007
Ca4 0.00040 -0.00070 -0.00170
Ca5 -0.00460 0.00045 -0.00852
Ca6 -0.00114 -0.00575 0.00251
Sc1 -0.00281 0.00153 0.00219
Sc2 -0.00157 0.00070 0.00131
Sc3 0.00028 0.00028 0.00030
Sc4 0.00257 0.00148 -0.00047
Cr1 0.00240 0.00251 0.00205
Cr2 -0.00047 -0.00059 -0.00229
Cr3 -0.00078 -0.00140 -0.00177
Cr4 -0.00151 -0.00026 -0.00076

S2 moved by 0.01500 -0.00001 0.00000
F1 -0.00003 0.00018 0.00080
F2 -0.00005 0.00004 -0.00002
F3 0.00400 -0.00302 0.00208
F4 0.00039 0.00052 -0.00068
F5 0.00000 0.00033 -0.00016
F6 -0.00037 0.00081 0.00131
F7 0.00010 -0.00050 0.00012
F8 0.00002 -0.00041 0.00022
F9 -0.00007 -0.00010 -0.00030
F10 0.00115 0.00142 0.00175
F11 -0.00019 -0.00062 0.00066
F12 -0.00036 -0.00100 0.00005
F13 -0.00087 0.00081 0.00052
F14 0.00125 0.00002 0.00102
F15 -0.00014 0.00021 -0.00118
F16 0.00149 0.00063 -0.00083
F17 -0.00163 -0.00098 0.00141
F18 0.00185 0.00016 -0.00027
F19 0.00228 -0.00004 -0.00039
F20 0.00144 -0.00349 0.00195
F21 0.00040 0.00047 -0.00079
F22 0.00180 0.00205 -0.00063
F23 -0.00062 -0.00136 0.00057
F24 0.00077 0.00047 -0.00015
F25 0.00012 0.00180 -0.00010
F26 -0.00024 0.00000 -0.00072
F27 0.00125 0.00016 -0.00038
F28 -0.00270 0.00048 0.00117
F29 0.00040 0.00017 -0.00043
F30 -0.00050 0.00039 0.00078
F31 -0.00091 0.00037 -0.00049
F32 0.00029 0.00076 -0.00023
F33 0.00061 0.00102 -0.00050
F34 0.00029 0.00117 0.00102
F35 -0.00064 -0.00125 -0.00052
F36 0.00012 0.00009 -0.00034
S1 -0.00379 -0.00736 0.00010
S2 -0.16299 0.01144 0.01878
S3 0.00414 0.00717 -0.02938
S4 0.09128 -0.04534 -0.03241
S5 0.01502 -0.00569 0.03930
S6 0.04739 0.04398 0.00117
Ca1 0.00234 -0.00031 0.00061
Ca2 -0.00103 -0.00018 -0.00160
Ca3 0.00067 -0.00324 -0.00041
Ca4 0.00043 -0.00034 -0.00100
Ca5 -0.00290 -0.00016 0.00113
Ca6 -0.00118 -0.00238 0.00149
Sc1 -0.00245 -0.00214 0.00345
Sc2 -0.00076 -0.00007 -0.00083
Sc3 0.00007 0.00114 -0.00068
Sc4 0.00247 0.00202 -0.00093
Cr1 0.00169 0.00020 -0.00034
Cr2 0.00003 0.00016 -0.00122
Cr3 0.00100 -0.00084 -0.00251
Cr4 -0.00195 0.00013 -0.00107

S2 moved by -0.01500 0.00001 0.00000
F1 -0.00011 0.00008 0.00098
F2 -0.00001 -0.00027 0.00025
F3 -0.00474 0.00049 0.00067
F4 0.00042 0.00047 -0.00054
F5 0.00003 0.00035 -0.00022
F6 -0.00028 0.00064 0.00122
F7 0.00016 -0.00033 0.00004
F8 -0.00004 -0.00023 0.00037
F9 0.00001 -0.00034 -0.00030
F10 -0.00246 -0.00159 0.00019
F11 0.00017 -0.00043 0.00032
F12 0.00024 0.00006 0.00084
F13 -0.00090 0.00069 0.00060
F14 0.00116 -0.00013 0.00106
F15 -0.00041 -0.00041 -0.00313
F16 0.00114 0.00090 -0.00063
F17 -0.00117 0.00110 0.00082
F18 0.00229 0.00000 -0.00054
F19 0.00202 -0.00001 -0.00056
F20 0.00058 0.00192 -0.00005
F21 0.00074 0.00032 -0.00020
F22 -0.00250 -0.00197 0.00115
F23 -0.00046 -0.00096 0.00061
F24 0.00092 -0.00005 -0.00025
F25 0.00046 0.00053 -0.00042
F26 -0.00061 -0.00053 -0.00018
F27 0.00094 0.00012 -0.00056
F28 -0.00233 0.00061 0.00204
F29 -0.00023 0.00058 0.00167
F30 -0.00019 0.00000 0.00070
F31 -0.00075 -0.00034 -0.00039
F32 0.00047 0.00194 -0.00044
F33 0.00045 0.00083 -0.00028
F34 0.00033 0.00068 0.00142
F35 -0.00046 -0.00114 -0.00058
F36 -0.00023 0.00009 -0.00068
S1 -0.00153 0.00821 0.00440
S2 0.16208 -0.01596 -0.02509
S3 -0.00499 -0.00152 0.02569
S4 -0.09542 0.05355 0.03657
S5 -0.01231 0.00039 -0.04133
S6 -0.04064 -0.04655 -0.00131
Ca1 0.00469 -0.00237 0.00031
Ca2 -0.00094 0.00044 -0.00214
Ca3 0.00089 -0.00205 -0.00134
Ca4 0.00091 0.00043 0.00038
Ca5 -0.00254 -0.00026 0.00073
Ca6 -0.00027 -0.00367 0.00098
Sc1 -0.00114 0.00046 0.00189
Sc2 -0.00133 0.00028 -0.00059
Sc3 0.00033 0.00082 -0.00163
Sc4 0.00129 0.00159 -0.00042
Cr1 0.00081 0.00176 -0.00056
Cr2 -0.00030 0.00019 -0.00019
Cr3 -0.00225 0.00031 -0.00050
Cr4 -0.00184 0.00025 -0.00088

S2 moved by 0.00099 0.01497 0.00000
F1 0.00009 0.00057 0.00106
F2 -0.00010 0.00002 0.00012
F3 -0.00218 0.00207 0.00140
F4 0.00012 0.00023 -0.00020
F5 -0.00003 0.00061 -0.00052
F6 -0.00048 0.00062 0.00142
F7 -0.00014 -0.00007 0.00003
F8 0.00016 -0.00016 0.00011
F9 0.00006 -0.00035 -0.00007
F10 0.00023 -0.00022 0.00208
F11 -0.00027 -0.00012 0.00071
F12 -0.00035 -0.00165 0.00011
F13 -0.00087 0.00102 0.00053
F14 0.00121 -0.00024 0.00116
F15 0.00048 0.00065 0.00025
F16 0.00128 0.00106 -0.00101
F17 -0.00062 0.00052 0.00046
F18 0.00156 -0.00042 -0.00038
F19 0.00238 -0.00005 -0.00026
F20 -0.00131 0.00307 -0.00050
F21 0.00037 0.00029 -0.00118
F22 0.00042 0.00166 -0.00066
F23 -0.00057 -0.00112 0.00029
F24 0.00088 0.00045 -0.00026
F25 0.00048 0.00283 0.00028
F26 -0.00042 0.00017 -0.00106
F27 0.00117 0.00063 -0.00067
F28 -0.00250 0.00213 0.00014
F29 -0.00168 -0.00002 0.00110
F30 -0.00043 0.00064 0.00063
F31 -0.00092 0.00004 -0.00031
F32 0.00074 0.00146 -0.00019
F33 0.00056 0.00095 -0.00029
F34 0.00030 0.00112 0.00137
F35 -0.00075 -0.00146 -0.00059
F36 0.00022 0.00070 -0.00023
S1 -0.01039 -0.00157 0.00760
S2 -0.00199 -0.18851 0.02899
S3 0.00466 0.00196 -0.05041
S4 -0.05329 0.05238 0.01534
S5 -0.01017 0.00945 -0.01823
S6 0.07244 0.11442 0.01207
Ca1 0.00493 -0.00130 0.00191
Ca2 -0.00111 -0.00014 -0.00182
Ca3 0.00071 -0.00254 -0.00183
Ca4 0.00134 -0.00001 0.00360
Ca5 -0.00330 0.00052 0.00109
Ca6 -0.00119 -0.00299 0.00097
Sc1 -0.00298 -0.00060 0.00298
Sc2 -0.00025 0.00033 -0.00057
Sc3 -0.00015 -0.00002 -0.00019
Sc4 0.00287 0.00244 -0.00157
Cr1 0.00225 0.00113 -0.00209
Cr2 -0.00029 -0.00068 -0.00053
Cr3 -0.00118 -0.00088 -0.00145
Cr4 -0.00179 -0.00103 -0.00075

S2 moved by -0.00099 -0.01497 0.00000
F1 -0.00023 -0.00033 0.00074
F2 0.00004 -0.00027 0.00013
F3 0.00125 -0.00453 0.00132
F4 0.00068 0.00074 -0.00101
F5 0.00007 0.00006 0.00017
F6 -0.00017 0.00084 0.00110
F7 0.00040 -0.00076 0.00013
F8 -0.00018 -0.00049 0.00049
F9 -0.00013 -0.00010 -0.00054
F10 -0.00152 0.00007 -0.00018
F11 0.00027 -0.00095 0.00025
F12 0.00023 0.00074 0.00077
F13 -0.00090 0.00048 0.00060
F14 0.00120 0.00011 0.00094
F15 -0.00106 -0.00085 -0.00466
F16 0.00136 0.00048 -0.00043
F17 -0.00220 -0.00042 0.00174
F18 0.00257 0.00060 -0.00042
F19 0.00190 0.00003 -0.00069
F20 0.00349 -0.00485 0.00242
F21 0.00077 0.00049 0.00020
F22 -0.00114 -0.00160 0.00120
F23 -0.00052 -0.00118 0.00092
F24 0.00082 -0.00009 -0.00015
F25 0.00007 -0.00051 -0.00079
F26 -0.00043 -0.00074 0.00018
F27 0.00103 -0.00037 -0.00027
F28 -0.00256 -0.00110 0.00319
F29 0.00186 0.00071 0.00010
F30 -0.00027 -0.00026 0.00086
F31 -0.00073 -0.00004 -0.00056
F32 0.00001 0.00120 -0.00048
F33 0.00050 0.00087 -0.00049
F34 0.00032 0.00069 0.00109
F35 -0.00034 -0.00091 -0.00051
F36 -0.00035 -0.00056 -0.00081
S1 0.00499 0.00237 -0.00296
S2 -0.00749 0.18600 -0.03322
S3 -0.00546 0.00383 0.04631
S4 0.05501 -0.04823 -0.01197
S5 0.01315 -0.01487 0.01664
S6 -0.06298 -0.11457 -0.01347
Ca1 0.00205 -0.00149 -0.00113
Ca2 -0.00085 0.00044 -0.00195
Ca3 0.00086 -0.00269 0.00009
Ca4 -0.00002 0.00006 -0.00432
Ca5 -0.00214 -0.00097 0.00073
Ca6 -0.00024 -0.00310 0.00154
Sc1 -0.00063 -0.00098 0.00236
Sc2 -0.00184 -0.00010 -0.00089
Sc3 0.00058 0.00199 -0.00218
Sc4 0.00088 0.00111 0.00026
Cr1 0.00028 0.00088 0.00124
Cr2 0.00002 0.00111 -0.00090
Cr3 -0.00012 0.00055 -0.00156
Cr4 -0.00200 0.00145 -0.00120

S2 moved by 0.00208 0.00369 0.01439
F1 0.00000 0.00040 0.00097
F2 -0.00006 0.00006 0.00038
F3 -0.00143 -0.00050 0.00148
F4 0.00043 0.00066 -0.00026
F5 0.00003 0.00028 -0.00012
F6 -0.00067 0.00124 0.00250
F7 0.00016 -0.00057 0.00026
F8 -0.00006 -0.00042 0.00039
F9 0.00028 0.00007 0.00061
F10 0.00128 0.00224 0.00297
F11 -0.00003 -0.00057 0.00031
F12 -0.00047 -0.00099 0.00075
F13 -0.00089 0.00076 0.00077
F14 0.00128 0.00016 0.00141
F15 0.00054 0.00106 -0.00007
F16 0.00179 0.00039 -0.00083
F17 -0.00147 -0.00011 0.00082
F18 0.00196 0.00002 -0.00010
F19 0.00243 -0.00038 -0.00025
F20 0.00168 -0.00126 0.00181
F21 0.00063 0.00098 0.00001
F22 -0.00022 0.00054 0.00134
F23 -0.00063 -0.00153 0.00086
F24 0.00068 0.00128 -0.00022
F25 0.00056 0.00361 0.00022
F26 -0.00027 0.00056 -0.00088
F27 0.00101 -0.00025 -0.00043
F28 -0.00249 -0.00012 0.00129
F29 -0.00067 0.00095 0.00110
F30 -0.00023 -0.00012 0.00068
F31 -0.00092 0.00117 -0.00014
F32 -0.00013 0.00112 -0.00187
F33 0.00056 0.00149 -0.00002
F34 0.00034 0.00137 0.00119
F35 -0.00076 -0.00137 0.00010
F36 -0.00003 0.00008 -0.00067
S1 -0.00395 -0.00347 -0.00786
S2 -0.00162 -0.01369 -0.07055
S3 -0.00602 -0.01959 0.00878
S4 -0.02026 0.02297 0.02454
S5 0.01740 -0.01620 0.01137
S6 0.01189 0.02507 0.02403
Ca1 0.00327 0.00170 0.00196
Ca2 -0.00101 -0.00057 -0.00265
Ca3 0.00096 -0.00432 -0.00107
Ca4 0.00134 0.00303 0.00285
Ca5 -0.00276 -0.00029 0.00026
Ca6 -0.00098 -0.00317 0.00124
Sc1 -0.00229 -0.00407 0.00387
Sc2 -0.00119 -0.00070 -0.00248
Sc3 -0.00005 0.00146 -0.00087
Sc4 0.00221 0.00202 -0.00251
Cr1 0.00186 -0.00164 -0.00306
Cr2 0.00005 0.00070 -0.00012
Cr3 -0.00094 -0.00230 -0.00293
Cr4 -0.00195 0.00074 -0.00118

S2 moved by -0.00208 -0.00369 -0.01439
F1 -0.00015 -0.00014 0.00083
F2 0.00000 -0.00031 -0.00013
F3 0.00041 -0.00190 0.00131
F4 0.00039 0.00032 -0.00096
F5 0.00001 0.00039 -0.00025
F6 0.00002 0.00021 0.00003
F7 0.00010 -0.00026 -0.00009
F8 0.00004 -0.00022 0.00021
F9 -0.00034 -0.00051 -0.00121
F10 -0.00249 -0.00236 -0.00103
F11 0.00001 -0.00049 0.00067
F12 0.00034 0.00006 0.00015
F13 -0.00088 0.00075 0.00036
F14 0.00113 -0.00029 0.00069
F15 -0.00111 -0.00128 -0.00429
F16 0.00085 0.00115 -0.00062
F17 -0.00130 0.00024 0.00135
F18 0.00218 0.00015 -0.00070
F19 0.00187 0.00034 -0.00071
F20 0.00044 -0.00043 0.00003
F21 0.00052 -0.00020 -0.00097
F22 -0.00050 -0.00043 -0.00083
F23 -0.00045 -0.00078 0.00034
F24 0.00103 -0.00092 -0.00019
F25 -0.00004 -0.00133 -0.00074
F26 -0.00059 -0.00111 -0.00003
F27 0.00118 0.00052 -0.00051
F28 -0.00256 0.00119 0.00198
F29 0.00088 -0.00021 0.00014
F30 -0.00045 0.00051 0.00081
F31 -0.00073 -0.00117 -0.00073
F32 0.00087 0.00155 0.00118
F33 0.00049 0.00034 -0.00076
F34 0.00028 0.00044 0.00128
F35 -0.00033 -0.00101 -0.00120
F36 -0.00009 0.00008 -0.00036
S1 -0.00125 0.00416 0.01238
S2 -0.00538 0.01840 0.06325
S3 0.00539 0.02546 -0.01223
S4 0.02465 -0.02006 -0.02117
S5 -0.01451 0.01114 -0.01295
S6 -0.00794 -0.03175 -0.02311
Ca1 0.00380 -0.00445 -0.00102
Ca2 -0.00095 0.00086 -0.00113
Ca3 0.00061 -0.00089 -0.00074
Ca4 0.00001 -0.00308 -0.00338
Ca5 -0.00268 -0.00015 0.00158
Ca6 -0.00044 -0.00290 0.00124
Sc1 -0.00128 0.00244 0.00146
Sc2 -0.00091 0.00092 0.00102
Sc3 0.00045 0.00048 -0.00145
Sc4 0.00154 0.00155 0.00115
Cr1 0.00062 0.00367 0.00222
Cr2 -0.00033 -0.00032 -0.00129
Cr3 -0.00042 0.00191 -0.00007
Cr4 -0.00183 -0.00035 -0.00078

S3 moved by 0.01500 -0.00001 0.00000
F1 -0.00011 0.00013 0.00105
F2 -0.00015 -0.00008 0.00016
F3 -0.00017 -0.00290 0.00156
F4 0.00059 0.00022 -0.00062
F5 0.00000 0.00055 -0.00033
F6 -0.00069 0.00089 0.00182
F7 0.00006 -0.00017 0.00017
F8 -0.00003 -0.00003 0.00056
F9 0.00042 -0.00031 0.00044
F10 -0.00087 0.00146 0.00439
F11 0.00014 -0.00020 0.00043
F12 0.00012 -0.00077 0.00156
F13 -0.00083 0.00078 0.00080
F14 0.00043 -0.00087 0.00255
F15 -0.00070 0.00055 -0.00220
F16 0.00158 0.00071 -0.00041
F17 -0.00167 0.00092 -0.00020
F18 0.00078 -0.00028 0.00147
F19 0.00177 0.00114 0.00031
F20 0.00106 -0.00104 0.00070
F21 0.00164 0.00085 -0.00278
F22 -0.00030 0.00005 0.00014
F23 -0.00061 -0.00087 0.00107
F24 0.00085 0.00038 -0.00033
F25 0.00063 0.00180 0.00019
F26 -0.00030 0.00004 -0.00057
F27 0.00076 0.00022 -0.00071
F28 -0.00274 0.00054 0.00184
F29 0.00015 -0.00054 0.00026
F30 0.00009 -0.00033 0.00084
F31 -0.00085 0.00044 -0.00032
F32 0.00010 0.00173 -0.00072
F33 0.00058 0.00103 -0.00006
F34 0.00035 0.00082 0.00128
F35 -0.00044 -0.00101 0.00026
F36 -0.00013 0.00068 -0.00056
S1 0.08718 -0.06433 -0.00232
S2 0.00147 0.00662 -0.01140
S3 -0.16327 0.06353 -0.01255
S4 -0.00458 0.00323 -0.01293
S5 0.05440 0.00789 0.02039
S6 0.02355 -0.01219 0.01414
Ca1 0.00369 -0.00067 -0.00134
Ca2 -0.00151 0.00015 -0.00248
Ca3 0.00092 -0.00271 -0.00104
Ca4 0.00082 -0.00039 0.00072
Ca5 -0.00544 -0.00072 -0.00213
Ca6 -0.00058 -0.00598 0.00062
Sc1 -0.00242 -0.00190 0.00186
Sc2 0.00286 0.00088 0.00104
Sc3 0.00026 0.00068 -0.00175
Sc4 0.00278 0.00140 -0.00211
Cr1 0.00163 -0.00099 -0.00155
Cr2 -0.00018 -0.00143 0.00004
Cr3 -0.00113 0.00046 -0.00018
Cr4 -0.00182 -0.00008 -0.00108

S3 moved by -0.01500 0.00001 0.00000
F1 -0.00004 0.00012 0.00074
F2 0.00008 -0.00016 0.00008
F3 -0.00084 0.00045 0.00113
F4 0.00013 0.00077 -0.00066
F5 0.00003 0.00012 -0.00003
F6 0.00003 0.00057 0.00071
F7 0.00019 -0.00066 -0.00001
F8 0.00001 -0.00061 0.00004
F9 -0.00048 -0.00014 -0.00104
F10 -0.00041 -0.00164 -0.00245
F11 -0.00015 -0.00086 0.00055
F12 -0.00022 -0.00016 -0.00066
F13 -0.00093 0.00072 0.00033
F14 0.00198 0.00073 -0.00042
F15 0.00014 -0.00075 -0.00213
F16 0.00106 0.00083 -0.00104
F17 -0.00111 -0.00078 0.00239
F18 0.00334 0.00046 -0.00227
F19 0.00251 -0.00116 -0.00127
F20 0.00102 -0.00056 0.00119
F21 -0.00057 -0.00006 0.00172
F22 -0.00034 0.00016 0.00034
F23 -0.00048 -0.00143 0.00014
F24 0.00085 0.00001 -0.00008
F25 -0.00010 0.00049 -0.00073
F26 -0.00055 -0.00057 -0.00033
F27 0.00144 0.00005 -0.00023
F28 -0.00232 0.00051 0.00144
F29 0.00003 0.00131 0.00099
F30 -0.00078 0.00074 0.00064
F31 -0.00080 -0.00043 -0.00056
F32 0.00061 0.00095 0.00005
F33 0.00047 0.00081 -0.00072
F34 0.00027 0.00101 0.00117
F35 -0.00065 -0.00137 -0.00135
F36 0.00001 -0.00051 -0.00046
S1 -0.08507 0.06041 0.00544
S2 -0.00768 -0.00294 0.00424
S3 0.15429 -0.05305 0.01079
S4 0.00841 0.00040 0.01640
S5 -0.05046 -0.01329 -0.02164
S6 -0.01958 0.00582 -0.01380
Ca1 0.00327 -0.00206 0.00217
Ca2 -0.00047 0.00012 -0.00126
Ca3 0.00066 -0.00255 -0.00071
Ca4 0.00056 0.00051 -0.00134
Ca5 -0.00008 0.00032 0.00399
Ca6 -0.00085 -0.00012 0.00183
Sc1 -0.00113 0.00025 0.00348
Sc2 -0.00485 -0.00062 -0.00255
Sc3 0.00015 0.00128 -0.00059
Sc4 0.00099 0.00215 0.00077
Cr1 0.00083 0.00297 0.00069
Cr2 -0.00004 0.00181 -0.00144
Cr3 -0.00021 -0.00088 -0.00280
Cr4 -0.00199 0.00045 -0.00088

S3 moved by 0.00099 0.01497 0.00000
F1 -0.00005 0.00029 0.00109
F2 0.00012 0.00016 0.00034
F3 -0.00045 -0.00145 0.00150
F4 0.00073 0.00174 0.00026
F5 0.00014 0.00005 0.00029
F6 -0.00035 0.00115 0.00176
F7 0.00035 -0.00109 0.00030
F8 -0.00015 -0.00051 0.00058
F9 0.00012 0.00005 0.00001
F10 0.00009 -0.00059 0.00287
F11 0.00015 -0.00087 0.00014
F12 -0.00069 0.00229 0.00287
F13 -0.00098 0.00053 0.00096
F14 0.00123 0.00078 0.00074
F15 -0.00155 0.00030 -0.00177
F16 0.00163 0.00052 -0.00058
F17 -0.00118 0.00004 0.00046
F18 0.00306 -0.00045 -0.00126
F19 0.00187 -0.00065 0.00058
F20 0.00117 -0.00100 0.00115
F21 0.00119 0.00230 -0.00015
F22 -0.00019 0.00027 0.00053
F23 -0.00077 -0.00149 0.00060
F24 0.00082 0.00038 -0.00036
F25 0.00059 0.00158 -0.00057
F26 -0.00040 -0.00007 -0.00076
F27 0.00127 0.00004 -0.00057
F28 -0.00270 0.00074 0.00133
F29 -0.00077 0.00244 0.00127
F30 -0.00074 0.00005 0.00073
F31 -0.00076 0.00062 -0.00029
F32 0.00068 0.00066 -0.00159
F33 0.00043 0.00122 -0.00030
F34 0.00032 0.00097 0.00137
F35 -0.00064 -0.00162 -0.00043
F36 -0.00011 -0.00035 -0.00077
S1 -0.05312 0.06089 0.00690
S2 0.00127 0.00097 -0.02790
S3 0.04630 -0.07576 0.00957
S4 -0.00433 0.00822 0.00189
S5 0.00266 -0.02066 0.00121
S6 0.00917 0.02124 0.00035
Ca1 0.00393 -0.00020 0.00009
Ca2 -0.00080 -0.00035 -0.00279
Ca3 0.00089 -0.00323 -0.00115
Ca4 0.00098 0.00098 0.00047
Ca5 -0.00285 0.00012 0.00287
Ca6 -0.00238 -0.00396 0.00126
Sc1 -0.00131 -0.00209 0.00453
Sc2 -0.00269 -0.00354 -0.00119
Sc3 0.00005 0.00140 -0.00160
Sc4 0.00265 0.00436 -0.00120
Cr1 0.00033 -0.00083 -0.00188
Cr2 -0.00167 0.00178 -0.00088
Cr3 -0.00095 0.00002 -0.00156
Cr4 -0.00142 0.00160 -0.00135

S3 moved by -0.00099 -0.01497 0.00000
F1 -0.00009 -0.00004 0.00070
F2 -0.00018 -0.00039 -0.00011
F3 -0.00059 -0.00101 0.00121
F4 0.00003 -0.00065 -0.00147
F5 -0.00010 0.00063 -0.00064
F6 -0.00029 0.00030 0.00074
F7 -0.00009 0.00024 -0.00014
F8 0.00013 -0.00015 0.00003
F9 -0.00019 -0.00049 -0.00063
F10 -0.00139 0.00040 -0.00099
F11 -0.00017 -0.00020 0.00083
F12 0.00058 -0.00335 -0.00212
F13 -0.00079 0.00097 0.00019
F14 0.00118 -0.00089 0.00135
F15 0.00101 -0.00051 -0.00256
F16 0.00101 0.00101 -0.00086
F17 -0.00161 0.00007 0.00175
F18 0.00111 0.00058 0.00047
F19 0.00243 0.00059 -0.00155
F20 0.00091 -0.00060 0.00073
F21 -0.00004 -0.00149 -0.00092
F22 -0.00044 -0.00007 -0.00005
F23 -0.00032 -0.00083 0.00059
F24 0.00088 0.00000 -0.00004
F25 -0.00006 0.00071 0.00003
F26 -0.00045 -0.00047 -0.00014
F27 0.00092 0.00024 -0.00037
F28 -0.00236 0.00032 0.00193
F29 0.00096 -0.00168 -0.00004
F30 0.00005 0.00034 0.00076
F31 -0.00089 -0.00061 -0.00059
F32 0.00008 0.00202 0.00090
F33 0.00062 0.00062 -0.00049
F34 0.00030 0.00086 0.00108
F35 -0.00045 -0.00076 -0.00067
F36 -0.00001 0.00051 -0.00026
S1 0.04961 -0.06014 -0.00264
S2 -0.00798 0.00277 0.02061
S3 -0.04885 0.08118 -0.01140
S4 0.00805 -0.00463 0.00189
S5 0.00009 0.01520 -0.00302
S6 -0.00441 -0.02706 -0.00057
Ca1 0.00306 -0.00254 0.00075
Ca2 -0.00118 0.00059 -0.00095
Ca3 0.00069 -0.00203 -0.00060
Ca4 0.00039 -0.00084 -0.00108
Ca5 -0.00257 -0.00051 -0.00101
Ca6 0.00097 -0.00206 0.00122
Sc1 -0.00227 0.00043 0.00084
Sc2 0.00067 0.00373 -0.00016
Sc3 0.00037 0.00057 -0.00075
Sc4 0.00106 -0.00076 -0.00016
Cr1 0.00216 0.00285 0.00106
Cr2 0.00136 -0.00142 -0.00058
Cr3 -0.00039 -0.00043 -0.00144
Cr4 -0.00235 -0.00116 -0.00064

S3 moved by 0.00208 0.00369 0.01439
F1 -0.00014 0.00020 0.00103
F2 -0.00016 0.00029 -0.00020
F3 -0.00028 0.00032 -0.00003
F4 0.00061 0.00149 0.00028
F5 0.00008 0.00026 0.00043
F6 -0.00045 0.00063 0.00090
F7 0.00036 -0.00053 0.00029
F8 -0.00024 -0.00032 0.00064
F9 0.00000 -0.00024 -0.00058
F10 0.00020 0.00022 0.00538
F11 0.00005 -0.00065 0.00037
F12 -0.00042 0.00469 0.00343
F13 -0.00088 0.00107 0.00111
F14 0.00132 -0.00026 0.00091
F15 0.00009 -0.00065 -0.00279
F16 0.00135 0.00069 -0.00053
F17 -0.00182 0.00028 0.00095
F18 0.00336 -0.00002 0.00238
F19 0.00174 0.00079 0.00030
F20 0.00148 -0.00113 0.00083
F21 -0.00050 0.00011 0.00295
F22 -0.00121 -0.00080 0.00032
F23 -0.00056 -0.00099 0.00109
F24 0.00094 -0.00009 -0.00036
F25 0.00073 0.00169 -0.00064
F26 -0.00048 -0.00083 -0.00067
F27 0.00086 -0.00021 -0.00021
F28 -0.00260 0.00022 0.00234
F29 -0.00071 -0.00040 -0.00119
F30 -0.00011 -0.00061 0.00113
F31 -0.00087 0.00020 -0.00065
F32 0.00096 0.00019 -0.00016
F33 0.00059 0.00062 -0.00092
F34 0.00040 0.00108 0.00098
F35 -0.00057 -0.00135 0.00017
F36 -0.00010 -0.00015 -0.00051
S1 0.00676 0.00863 0.01778
S2 -0.02830 -0.04297 0.01541
S3 -0.01870 0.00231 -0.24325
S4 0.01469 0.00468 -0.00202
S5 0.00193 -0.01099 0.00060
S6 0.02204 0.03292 0.19492
Ca1 0.00248 -0.00063 0.00002
Ca2 -0.00140 -0.00061 -0.00129
Ca3 0.00079 -0.00202 -0.00066
Ca4 0.00069 0.00155 0.00057
Ca5 -0.00417 0.00248 0.00134
Ca6 0.00014 -0.00334 0.00158
Sc1 -0.00299 0.00064 0.00450
Sc2 0.00210 0.00013 0.00087
Sc3 0.00049 0.00092 -0.00245
Sc4 0.00111 0.00181 -0.00158
Cr1 0.00190 -0.00120 0.00051
Cr2 -0.00060 -0.00020 -0.00258
Cr3 -0.00018 -0.00098 -0.00106
Cr4 -0.00165 0.00102 -0.00198

S3 moved by -0.00208 -0.00369 -0.01439
F1 -0.00001 0.00004 0.00076
F2 0.00011 -0.00055 0.00045
F3 -0.00076 -0.00272 0.00270
F4 0.00020 -0.00052 -0.00152
F5 -0.00004 0.00041 -0.00079
F6 -0.00019 0.00083 0.00161
F7 -0.00010 -0.00032 -0.00013
F8 0.00021 -0.00034 -0.00005
F9 -0.00008 -0.00019 -0.00004
F10 -0.00148 -0.00038 -0.00345
F11 -0.00008 -0.00044 0.00060
F12 0.00026 -0.00583 -0.00263
F13 -0.00089 0.00043 0.00001
F14 0.00110 0.00015 0.00116
F15 -0.00062 0.00043 -0.00153
F16 0.00128 0.00084 -0.00092
F17 -0.00097 -0.00018 0.00130
F18 0.00075 0.00020 -0.00330
F19 0.00257 -0.00087 -0.00133
F20 0.00061 -0.00049 0.00107
F21 0.00165 0.00072 -0.00419
F22 0.00055 0.00097 0.00018
F23 -0.00052 -0.00133 0.00009
F24 0.00077 0.00046 -0.00004
F25 -0.00023 0.00059 0.00010
F26 -0.00038 0.00026 -0.00022
F27 0.00133 0.00048 -0.00072
F28 -0.00245 0.00083 0.00093
F29 0.00092 0.00110 0.00237
F30 -0.00057 0.00098 0.00037
F31 -0.00078 -0.00021 -0.00023
F32 -0.00018 0.00249 -0.00048
F33 0.00047 0.00120 0.00013
F34 0.00023 0.00074 0.00148
F35 -0.00051 -0.00102 -0.00130
F36 -0.00001 0.00029 -0.00051
S1 -0.01197 -0.00819 -0.01349
S2 0.02117 0.04579 -0.02231
S3 0.01908 0.00510 0.22480
S4 -0.01078 -0.00100 0.00572
S5 0.00095 0.00578 -0.00241
S6 -0.01830 -0.03963 -0.17860
Ca1 0.00449 -0.00212 0.00085
Ca2 -0.00055 0.00091 -0.00247
Ca3 0.00078 -0.00320 -0.00110
Ca4 0.00067 -0.00137 -0.00120
Ca5 -0.00120 -0.00300 0.00057
Ca6 -0.00156 -0.00260 0.00089
Sc1 -0.00062 -0.00222 0.00083
Sc2 -0.00433 0.00007 -0.00234
Sc3 -0.00007 0.00106 0.00012
Sc4 0.00262 0.00178 0.00029
Cr1 0.00061 0.00321 -0.00130
Cr2 0.00033 0.00058 0.00115
Cr3 -0.00113 0.00056 -0.00197
Cr4 -0.00214 -0.00058 0.00001

S4 moved by 0.01500 -0.00001 0.00000
F1 0.00008 0.00037 0.00080
F2 0.00007 0.00020 -0.00022
F3 -0.00008 0.00315 -0.00315
F4 0.00055 0.00256 -0.00249
F5 -0.00005 0.00075 -0.00062
F6 -0.00036 0.00064 0.00113
F7 0.00005 -0.00031 0.00009
F8 0.00005 -0.00025 0.00028
F9 0.00012 -0.00026 -0.00014
F10 -0.00239 -0.00121 0.00119
F11 -0.00011 -0.00019 0.00077
F12 -0.00024 -0.00079 0.00062
F13 -0.00087 0.00087 0.00059
F14 0.00095 -0.00009 0.00090
F15 0.00008 0.00021 -0.00072
F16 0.00158 0.00046 -0.00020
F17 -0.00069 0.00127 0.00098
F18 0.00226 -0.00076 -0.00095
F19 0.00232 -0.00055 -0.00064
F20 0.00070 -0.00055 0.00079
F21 0.00095 0.00044 -0.00054
F22 0.00020 0.00013 0.00001
F23 -0.00057 -0.00121 0.00010
F24 0.00076 0.00061 -0.00025
F25 0.00222 -0.00135 -0.00025
F26 -0.00022 0.00033 -0.00061
F27 0.00084 0.00015 -0.00046
F28 -0.00230 0.00134 0.00037
F29 0.00055 0.00075 0.00127
F30 -0.00004 0.00044 0.00064
F31 -0.00083 0.00027 -0.00045
F32 0.00012 0.00193 -0.00077
F33 0.00059 0.00115 -0.00026
F34 0.00020 0.00105 0.00108
F35 -0.00070 -0.00142 -0.00050
F36 -0.00001 0.00078 -0.00029
S1 0.00338 0.00188 0.00997
S2 0.09399 -0.06121 -0.02518
S3 -0.00692 -0.00295 0.01394
S4 -0.17255 0.04874 0.03829
S5 0.01927 -0.00777 -0.01733
S6 0.05537 0.02031 -0.01576
Ca1 0.00811 -0.00073 0.00121
Ca2 -0.00100 -0.00020 -0.00175
Ca3 0.00077 -0.00370 -0.00060
Ca4 0.00057 -0.00283 -0.00042
Ca5 -0.00269 -0.00001 0.00083
Ca6 -0.00086 -0.00299 0.00043
Sc1 -0.00217 -0.00222 0.00196
Sc2 -0.00144 0.00008 0.00118
Sc3 -0.00073 0.00067 -0.00020
Sc4 0.00202 0.00292 -0.00130
Cr1 0.00146 0.00043 -0.00132
Cr2 0.00031 -0.00162 -0.00067
Cr3 -0.00049 0.00060 -0.00039
Cr4 -0.00199 -0.00035 -0.00101

S4 moved by -0.01500 0.00001 0.00000
F1 -0.00023 -0.00012 0.00099
F2 -0.00012 -0.00043 0.00045
F3 -0.00098 -0.00564 0.00598
F4 0.00029 -0.00154 0.00121
F5 0.00009 -0.00006 0.00024
F6 -0.00028 0.00081 0.00138
F7 0.00020 -0.00052 0.00007
F8 -0.00007 -0.00039 0.00031
F9 -0.00020 -0.00017 -0.00047
F10 0.00101 0.00096 0.00070
F11 0.00009 -0.00086 0.00022
F12 0.00012 -0.00015 0.00028
F13 -0.00090 0.00064 0.00054
F14 0.00146 -0.00003 0.00118
F15 -0.00062 -0.00040 -0.00359
F16 0.00104 0.00107 -0.00124
F17 -0.00209 -0.00117 0.00125
F18 0.00189 0.00091 0.00014
F19 0.00198 0.00050 -0.00032
F20 0.00138 -0.00104 0.00110
F21 0.00019 0.00034 -0.00043
F22 -0.00083 0.00007 0.00047
F23 -0.00051 -0.00110 0.00108
F24 0.00094 -0.00020 -0.00014
F25 -0.00168 0.00375 -0.00024
F26 -0.00062 -0.00087 -0.00029
F27 0.00134 0.00014 -0.00048
F28 -0.00274 -0.00027 0.00286
F29 -0.00034 -0.00001 -0.00005
F30 -0.00064 -0.00005 0.00084
F31 -0.00083 -0.00026 -0.00043
F32 0.00065 0.00078 0.00012
F33 0.00047 0.00069 -0.00052
F34 0.00042 0.00079 0.00136
F35 -0.00040 -0.00097 -0.00062
F36 -0.00011 -0.00060 -0.00073
S1 -0.00839 -0.00091 -0.00547
S2 -0.09270 0.05987 0.01756
S3 0.00605 0.00860 -0.01746
S4 0.16759 -0.04023 -0.03443
S5 -0.01686 0.00192 0.01588
S6 -0.04971 -0.02605 0.01641
Ca1 -0.00109 -0.00201 -0.00026
Ca2 -0.00096 0.00046 -0.00199
Ca3 0.00080 -0.00158 -0.00114
Ca4 0.00078 0.00290 -0.00021
Ca5 -0.00274 -0.00042 0.00104
Ca6 -0.00057 -0.00306 0.00205
Sc1 -0.00147 0.00056 0.00338
Sc2 -0.00068 0.00014 -0.00257
Sc3 0.00113 0.00130 -0.00211
Sc4 0.00173 0.00068 -0.00005
Cr1 0.00110 0.00163 0.00046
Cr2 -0.00059 0.00193 -0.00075
Cr3 -0.00080 -0.00108 -0.00264
Cr4 -0.00179 0.00073 -0.00094

S4 moved by 0.00099 0.01497 0.00000
F1 -0.00013 -0.00018 0.00083
F2 0.00003 -0.00032 -0.00006
F3 0.00583 0.00073 -0.00311
F4 0.00129 0.00069 -0.00287
F5 0.00002 0.00045 -0.00027
F6 -0.00006 0.00039 0.00055
F7 0.00006 -0.00025 0.00006
F8 -0.00004 -0.00031 0.00029
F9 0.00022 -0.00066 -0.00097
F10 0.00021 0.00145 0.00069
F11 -0.00014 -0.00040 0.00078
F12 -0.00100 -0.00069 -0.00032
F13 -0.00090 0.00068 0.00048
F14 0.00100 -0.00034 0.00082
F15 -0.00002 -0.00014 -0.00231
F16 0.00143 0.00098 -0.00028
F17 -0.00047 0.00194 0.00179
F18 0.00216 0.00022 -0.00019
F19 0.00211 0.00024 -0.00082
F20 -0.00015 0.00043 0.00007
F21 0.00082 0.00002 -0.00057
F22 -0.00013 -0.00029 -0.00004
F23 -0.00052 -0.00089 0.00067
F24 0.00092 -0.00075 -0.00027
F25 -0.00354 0.00244 0.00013
F26 -0.00047 -0.00059 -0.00029
F27 0.00092 0.00043 -0.00051
F28 -0.00254 0.00020 0.00194
F29 0.00142 0.00041 0.00105
F30 -0.00023 0.00034 0.00078
F31 -0.00065 -0.00063 -0.00064
F32 0.00033 0.00177 0.00088
F33 0.00043 0.00051 -0.00053
F34 0.00016 0.00048 0.00132
F35 -0.00034 -0.00082 -0.00077
F36 0.00004 0.00032 -0.00030
S1 -0.01064 -0.02166 0.00419
S2 -0.04554 0.05117 0.01075
S3 0.00047 0.00881 0.00032
S4 0.03440 -0.08547 0.05151
S5 0.01343 0.05894 -0.05314
S6 0.00268 -0.01979 -0.00902
Ca1 0.00353 -0.00261 -0.00158
Ca2 -0.00092 0.00090 -0.00152
Ca3 0.00051 -0.00184 -0.00052
Ca4 -0.00038 -0.00061 -0.00074
Ca5 -0.00280 -0.00059 0.00153
Ca6 -0.00084 -0.00208 0.00116
Sc1 0.00049 0.00000 0.00092
Sc2 -0.00133 0.00141 0.00056
Sc3 0.00017 0.00100 -0.00153
Sc4 0.00201 0.00117 -0.00047
Cr1 -0.00115 0.00216 0.00139
Cr2 -0.00043 -0.00129 -0.00081
Cr3 0.00020 0.00265 -0.00005
Cr4 -0.00175 -0.00014 -0.00102

S4 moved by -0.00099 -0.01497 0.00000
F1 -0.00001 0.00042 0.00095
F2 -0.00009 0.00007 0.00029
F3 -0.00686 -0.00316 0.00585
F4 -0.00047 0.00031 0.00164
F5 0.00002 0.00022 -0.00008
F6 -0.00058 0.00107 0.00196
F7 0.00020 -0.00058 0.00010
F8 0.00002 -0.00034 0.00031
F9 -0.00027 0.00021 0.00034
F10 -0.00154 -0.00156 0.00123
F11 0.00013 -0.00067 0.00019
F12 0.00089 -0.00022 0.00119
F13 -0.00087 0.00082 0.00064
F14 0.00141 0.00021 0.00128
F15 -0.00055 -0.00005 -0.00204
F16 0.00121 0.00054 -0.00116
F17 -0.00238 -0.00195 0.00039
F18 0.00197 -0.00005 -0.00062
F19 0.00217 -0.00026 -0.00014
F20 0.00226 -0.00206 0.00184
F21 0.00033 0.00076 -0.00041
F22 -0.00052 0.00046 0.00054
F23 -0.00056 -0.00142 0.00053
F24 0.00078 0.00111 -0.00013
F25 0.00400 -0.00011 -0.00065
F26 -0.00040 0.00003 -0.00060
F27 0.00128 -0.00016 -0.00043
F28 -0.00253 0.00084 0.00134
F29 -0.00123 0.00036 0.00021
F30 -0.00046 0.00005 0.00071
F31 -0.00099 0.00064 -0.00025
F32 0.00040 0.00089 -0.00157
F33 0.00062 0.00131 -0.00026
F34 0.00047 0.00135 0.00113
F35 -0.00074 -0.00155 -0.00033
F36 -0.00016 -0.00016 -0.00073
S1 0.00520 0.02250 0.00070
S2 0.04064 -0.04798 -0.01789
S3 -0.00150 -0.00309 -0.00400
S4 -0.03172 0.08934 -0.04675
S5 -0.01046 -0.06443 0.04983
S6 0.00173 0.01387 0.01017
Ca1 0.00342 -0.00009 0.00237
Ca2 -0.00105 -0.00061 -0.00222
Ca3 0.00107 -0.00338 -0.00123
Ca4 0.00178 0.00081 0.00013
Ca5 -0.00265 0.00014 0.00030
Ca6 -0.00060 -0.00398 0.00133
Sc1 -0.00397 -0.00156 0.00438
Sc2 -0.00076 -0.00119 -0.00197
Sc3 0.00025 0.00099 -0.00083
Sc4 0.00175 0.00241 -0.00086
Cr1 0.00355 -0.00022 -0.00218
Cr2 0.00017 0.00168 -0.00064
Cr3 -0.00156 -0.00313 -0.00300
Cr4 -0.00204 0.00054 -0.00094

S4 moved by 0.00208 0.00369 0.01439
F1 -0.00007 0.00021 0.00103
F2 -0.00003 -0.00035 0.00030
F3 -0.00291 -0.00562 0.00210
F4 0.00032 -0.00029 -0.00003
F5 -0.00001 0.00054 -0.00067
F6 -0.00034 0.00061 0.00143
F7 0.00003 0.00000 -0.00012
F8 0.00010 -0.00001 0.00012
F9 0.00037 -0.00078 0.00034
F10 -0.00020 -0.00023 0.00084
F11 0.00001 -0.00014 0.00056
F12 0.00118 0.00063 0.00033
F13 -0.00089 0.00073 0.00040
F14 0.00069 -0.00074 0.00158
F15 -0.00009 -0.00073 -0.00312
F16 0.00144 0.00150 -0.00115
F17 -0.00160 0.00116 0.00063
F18 0.00198 -0.00028 -0.00128
F19 0.00124 0.00104 -0.00046
F20 0.00012 0.00029 -0.00024
F21 0.00144 -0.00029 -0.00028
F22 -0.00004 -0.00058 0.00042
F23 -0.00067 -0.00076 0.00057
F24 0.00079 0.00001 -0.00023
F25 -0.00243 0.00228 0.00092
F26 -0.00026 -0.00001 -0.00043
F27 0.00088 0.00075 -0.00091
F28 -0.00285 0.00063 0.00220
F29 0.00173 0.00086 0.00133
F30 -0.00017 0.00039 0.00055
F31 -0.00075 -0.00030 -0.00026
F32 0.00125 0.00209 -0.00082
F33 0.00048 0.00098 0.00007
F34 0.00020 0.00059 0.00158
F35 -0.00004 -0.00084 -0.00062
F36 -0.00005 0.00038 -0.00056
S1 0.02443 0.02140 0.04978
S2 -0.03570 0.02210 0.02120
S3 -0.01493 0.00457 -0.00150
S4 0.02485 0.02808 -0.17402
S5 -0.00814 -0.06787 0.11087
S6 0.01299 -0.00447 -0.00621
Ca1 0.00258 -0.00303 -0.00117
Ca2 -0.00100 0.00072 -0.00232
Ca3 0.00056 -0.00241 -0.00117
Ca4 -0.00084 -0.00073 -0.00030
Ca5 -0.00381 -0.00061 -0.00205
Ca6 0.00010 -0.00431 0.00185
Sc1 -0.00140 -0.00271 0.00125
Sc2 -0.00075 0.00035 -0.00006
Sc3 0.00066 -0.00010 -0.00088
Sc4 0.00155 0.00174 0.00039
Cr1 0.00014 0.00286 -0.00145
Cr2 -0.00085 -0.00040 0.00074
Cr3 0.00058 0.00187 -0.00074
Cr4 -0.00167 -0.00078 -0.00039

S4 moved by -0.00208 -0.00369 -0.01439
F1 -0.00007 0.00003 0.00077
F2 -0.00004 0.00010 -0.00005
F3 0.00192 0.00310 0.00054
F4 0.00050 0.00126 -0.00117
F5 0.00005 0.00013 0.00033
F6 -0.00030 0.00085 0.00110
F7 0.00022 -0.00083 0.00028
F8 -0.00013 -0.00063 0.00049
F9 -0.00044 0.00034 -0.00096
F10 -0.00110 0.00008 0.00104
F11 -0.00002 -0.00093 0.00041
F12 -0.00133 -0.00159 0.00056
F13 -0.00088 0.00077 0.00074
F14 0.00173 0.00062 0.00052
F15 -0.00047 0.00055 -0.00120
F16 0.00121 0.00003 -0.00027
F17 -0.00118 -0.00105 0.00154
F18 0.00215 0.00046 0.00049
F19 0.00308 -0.00109 -0.00050
F20 0.00196 -0.00194 0.00213
F21 -0.00031 0.00108 -0.00069
F22 -0.00059 0.00076 0.00005
F23 -0.00041 -0.00155 0.00064
F24 0.00093 0.00033 -0.00019
F25 0.00296 -0.00005 -0.00151
F26 -0.00060 -0.00055 -0.00047
F27 0.00132 -0.00048 -0.00002
F28 -0.00221 0.00042 0.00108
F29 -0.00151 -0.00007 -0.00009
F30 -0.00052 -0.00001 0.00094
F31 -0.00089 0.00030 -0.00062
F32 -0.00052 0.00054 0.00015
F33 0.00057 0.00084 -0.00086
F34 0.00042 0.00123 0.00088
F35 -0.00106 -0.00153 -0.00048
F36 -0.00006 -0.00022 -0.00047
S1 -0.03006 -0.02074 -0.04620
S2 0.02892 -0.01823 -0.02805
S3 0.01431 0.00118 -0.00224
S4 -0.01962 -0.02960 0.18662
S5 0.01032 0.06758 -0.12083
S6 -0.00890 -0.00162 0.00727
Ca1 0.00442 0.00025 0.00194
Ca2 -0.00097 -0.00043 -0.00144
Ca3 0.00102 -0.00281 -0.00060
Ca4 0.00223 0.00087 -0.00027
Ca5 -0.00163 0.00015 0.00394
Ca6 -0.00155 -0.00176 0.00061
Sc1 -0.00212 0.00111 0.00414
Sc2 -0.00133 -0.00013 -0.00143
Sc3 -0.00026 0.00208 -0.00150
Sc4 0.00222 0.00182 -0.00176
Cr1 0.00229 -0.00084 0.00063
Cr2 0.00057 0.00081 -0.00219
Cr3 -0.00196 -0.00219 -0.00220
Cr4 -0.00211 0.00119 -0.00159

S5 moved by 0.01500 -0.00001 0.00000
F1 -0.00004 0.00018 0.00081
F2 -0.00016 0.00003 0.00015
F3 0.00280 0.00056 0.00096
F4 0.00029 -0.00018 0.00074
F5 0.00012 -0.00021 0.00026
F6 -0.00025 0.00079 0.00099
F7 0.00020 -0.00095 0.00008
F8 -0.00007 -0.00077 0.00005
F9 -0.00047 0.00003 -0.00137
F10 -0.00019 -0.00005 0.00052
F11 -0.00022 -0.00096 0.00054
F12 -0.00157 -0.00192 0.00014
F13 -0.00094 0.00074 0.00049
F14 0.00218 0.00093 0.00009
F15 0.00001 -0.00054 -0.00202
F16 0.00127 0.00090 -0.00136
F17 -0.00100 -0.00086 0.00266
F18 0.00297 0.00112 -0.00029
F19 0.00313 -0.00113 -0.00090
F20 0.00114 -0.00073 0.00106
F21 -0.00096 0.00137 -0.00099
F22 -0.00035 0.00056 0.00036
F23 -0.00064 -0.00161 0.00018
F24 0.00093 0.00005 -0.00010
F25 0.00060 0.00022 -0.00080
F26 -0.00052 -0.00056 -0.00036
F27 0.00159 0.00027 -0.00050
F28 -0.00260 0.00034 0.00173
F29 -0.00043 0.00022 0.00010
F30 -0.00087 -0.00024 0.00093
F31 -0.00089 -0.00004 -0.00059
F32 0.00285 0.00733 0.00006
F33 0.00058 0.00081 -0.00080
F34 0.00032 0.00108 0.00113
F35 -0.00084 -0.00162 -0.00114
F36 0.00011 -0.00087 -0.00062
S1 0.05347 0.05918 0.04387
S2 0.01029 -0.01084 0.01434
S3 0.05158 0.00047 -0.00848
S4 0.02016 0.01263 -0.01360
S5 -0.13927 -0.06211 -0.05292
S6 -0.00096 -0.00798 0.01370
Ca1 0.00209 -0.00130 0.00096
Ca2 -0.00085 -0.00039 -0.00123
Ca3 0.00091 -0.00256 -0.00068
Ca4 0.00061 0.00061 -0.00115
Ca5 -0.00123 0.00050 0.00579
Ca6 -0.00088 0.00014 0.00142
Sc1 -0.00248 0.00073 0.00371
Sc2 -0.00151 -0.00197 -0.00345
Sc3 0.00045 0.00141 -0.00072
Sc4 0.00172 0.00230 0.00021
Cr1 0.00173 0.00131 0.00082
Cr2 -0.00136 0.00374 -0.00092
Cr3 -0.00087 -0.00123 -0.00273
Cr4 -0.00148 0.00103 -0.00117

S5 moved by -0.01500 0.00001 0.00000
F1 -0.00011 0.00007 0.00099
F2 0.00010 -0.00028 0.00009
F3 -0.00384 -0.00298 0.00173
F4 0.00057 0.00112 -0.00198
F5 -0.00009 0.00089 -0.00063
F6 -0.00040 0.00066 0.00153
F7 0.00005 0.00012 0.00008
F8 0.00005 0.00013 0.00056
F9 0.00040 -0.00047 0.00076
F10 -0.00113 -0.00015 0.00135
F11 0.00021 -0.00009 0.00043
F12 0.00147 0.00098 0.00076
F13 -0.00083 0.00076 0.00064
F14 0.00023 -0.00105 0.00201
F15 -0.00058 0.00035 -0.00232
F16 0.00137 0.00063 -0.00009
F17 -0.00180 0.00097 -0.00048
F18 0.00116 -0.00096 -0.00050
F19 0.00116 0.00109 -0.00004
F20 0.00094 -0.00087 0.00083
F21 0.00211 -0.00059 0.00003
F22 -0.00029 -0.00037 0.00013
F23 -0.00044 -0.00070 0.00102
F24 0.00076 0.00035 -0.00030
F25 -0.00010 0.00206 0.00025
F26 -0.00032 0.00003 -0.00053
F27 0.00058 0.00001 -0.00044
F28 -0.00245 0.00072 0.00153
F29 0.00065 0.00052 0.00114
F30 0.00020 0.00063 0.00055
F31 -0.00076 0.00005 -0.00028
F32 -0.00211 -0.00443 -0.00073
F33 0.00048 0.00103 0.00003
F34 0.00030 0.00075 0.00132
F35 -0.00025 -0.00076 0.00004
F36 -0.00023 0.00106 -0.00042
S1 -0.06148 -0.06136 -0.04256
S2 -0.01702 0.01434 -0.02145
S3 -0.05326 0.00484 0.00450
S4 -0.01599 -0.00888 0.01639
S5 0.14539 0.05985 0.05552
S6 0.00564 0.00202 -0.01265
Ca1 0.00489 -0.00145 -0.00013
Ca2 -0.00111 0.00067 -0.00253
Ca3 0.00067 -0.00269 -0.00107
Ca4 0.00075 -0.00049 0.00055
Ca5 -0.00421 -0.00093 -0.00394
Ca6 -0.00055 -0.00628 0.00106
Sc1 -0.00109 -0.00243 0.00154
Sc2 -0.00059 0.00222 0.00200
Sc3 -0.00003 0.00055 -0.00162
Sc4 0.00204 0.00126 -0.00157
Cr1 0.00076 0.00070 -0.00167
Cr2 0.00105 -0.00345 -0.00041
Cr3 -0.00045 0.00080 -0.00027
Cr4 -0.00231 -0.00065 -0.00079

S5 moved by 0.00099 0.01497 0.00000
F1 -0.00001 0.00023 0.00112
F2 -0.00018 0.00034 0.00026
F3 0.00040 -0.00089 0.00164
F4 0.00006 0.00495 -0.00162
F5 0.00020 -0.00070 0.00191
F6 -0.00040 0.00115 0.00149
F7 0.00060 -0.00157 0.00046
F8 -0.00024 -0.00083 0.00085
F9 -0.00047 0.00040 -0.00091
F10 -0.00086 0.00020 0.00159
F11 0.00015 -0.00121 0.00016
F12 0.00219 -0.00088 0.00254
F13 -0.00086 0.00102 0.00128
F14 0.00220 0.00131 0.00036
F15 -0.00018 -0.00100 -0.00262
F16 0.00168 0.00019 -0.00036
F17 -0.00162 -0.00198 0.00144
F18 0.00237 0.00005 -0.00067
F19 0.00229 -0.00122 0.00038
F20 0.00095 -0.00103 0.00113
F21 -0.00106 0.00183 -0.00136
F22 -0.00030 -0.00001 0.00037
F23 -0.00068 -0.00171 0.00081
F24 0.00121 -0.00081 -0.00066
F25 0.00094 0.00369 -0.00005
F26 -0.00082 -0.00094 -0.00110
F27 0.00236 -0.00095 0.00027
F28 -0.00268 0.00033 0.00179
F29 -0.00075 0.00144 -0.00020
F30 -0.00149 -0.00052 0.00130
F31 -0.00092 0.00062 -0.00055
F32 0.00538 0.01084 0.00060
F33 0.00053 0.00076 -0.00137
F34 0.00029 0.00090 0.00136
F35 -0.00103 -0.00185 -0.00025
F36 -0.00019 -0.00187 -0.00078
S1 0.04743 0.09438 0.04271
S2 -0.00551 0.01332 -0.01938
S3 0.01351 -0.01583 -0.00774
S4 -0.00168 0.06447 -0.08331
S5 -0.06730 -0.17270 0.05145
S6 0.00292 -0.00424 0.00894
Ca1 0.00358 -0.00012 0.00014
Ca2 -0.00110 -0.00103 -0.00178
Ca3 0.00103 -0.00266 -0.00070
Ca4 0.00066 0.00245 -0.00008
Ca5 -0.00159 0.00181 0.00437
Ca6 0.00031 -0.00279 0.00228
Sc1 -0.00186 0.00067 0.01138
Sc2 -0.00051 -0.00395 -0.00328
Sc3 -0.00011 0.00232 -0.00286
Sc4 0.00106 0.00379 -0.00094
Cr1 0.00186 -0.00071 0.00013
Cr2 0.00143 0.00719 -0.00693
Cr3 -0.00060 0.00098 -0.00247
Cr4 -0.00239 0.00231 -0.00255

S5 moved by -0.00099 -0.01497 0.00000
F1 -0.00013 0.00001 0.00067
F2 0.00013 -0.00058 -0.00003
F3 -0.00143 -0.00157 0.00104
F4 0.00076 -0.00380 0.00026
F5 -0.00016 0.00136 -0.00221
F6 -0.00024 0.00031 0.00102
F7 -0.00034 0.00071 -0.00029
F8 0.00022 0.00017 -0.00024
F9 0.00040 -0.00084 0.00030
F10 -0.00045 -0.00037 0.00030
F11 -0.00017 0.00013 0.00082
F12 -0.00240 -0.00014 -0.00172
F13 -0.00090 0.00048 -0.00014
F14 0.00020 -0.00143 0.00174
F15 -0.00039 0.00078 -0.00170
F16 0.00097 0.00133 -0.00108
F17 -0.00116 0.00210 0.00077
F18 0.00176 0.00012 -0.00015
F19 0.00203 0.00117 -0.00135
F20 0.00112 -0.00057 0.00075
F21 0.00222 -0.00104 0.00038
F22 -0.00035 0.00019 0.00011
F23 -0.00040 -0.00062 0.00039
F24 0.00050 0.00116 0.00024
F25 -0.00038 -0.00135 -0.00046
F26 -0.00005 0.00037 0.00018
F27 -0.00013 0.00122 -0.00119
F28 -0.00238 0.00072 0.00147
F29 0.00091 -0.00066 0.00143
F30 0.00077 0.00091 0.00020
F31 -0.00073 -0.00060 -0.00034
F32 -0.00445 -0.00776 -0.00117
F33 0.00052 0.00106 0.00055
F34 0.00034 0.00093 0.00108
F35 -0.00006 -0.00054 -0.00086
F36 0.00007 0.00199 -0.00024
S1 -0.05597 -0.09532 -0.04042
S2 -0.00126 -0.00973 0.01216
S3 -0.01455 0.02172 0.00405
S4 0.00560 -0.06096 0.08986
S5 0.07335 0.16813 -0.05362
S6 0.00185 -0.00168 -0.00793
Ca1 0.00341 -0.00260 0.00069
Ca2 -0.00087 0.00130 -0.00197
Ca3 0.00055 -0.00259 -0.00103
Ca4 0.00072 -0.00227 -0.00054
Ca5 -0.00386 -0.00229 -0.00248
Ca6 -0.00179 -0.00321 0.00015
Sc1 -0.00170 -0.00227 -0.00578
Sc2 -0.00158 0.00412 0.00189
Sc3 0.00051 -0.00032 0.00050
Sc4 0.00273 -0.00016 -0.00039
Cr1 0.00062 0.00268 -0.00096
Cr2 -0.00164 -0.00670 0.00522
Cr3 -0.00073 -0.00136 -0.00052
Cr4 -0.00141 -0.00187 0.00055

S5 moved by 0.00208 0.00369 0.01439
F1 -0.00006 0.00020 0.00046
F2 0.00014 0.00050 -0.00087
F3 0.00310 -0.00025 -0.00005
F4 -0.00092 -0.00139 0.00592
F5 -0.00003 0.00045 0.00004
F6 0.00020 0.00016 -0.00065
F7 0.00022 -0.00094 0.00011
F8 -0.00005 -0.00075 -0.00003
F9 -0.00059 -0.00016 -0.00221
F10 -0.00043 0.00055 0.00043
F11 -0.00032 -0.00093 0.00087
F12 -0.00208 -0.00246 -0.00085
F13 -0.00088 0.00093 0.00047
F14 0.00151 0.00065 -0.00108
F15 0.00018 -0.00033 -0.00130
F16 0.00115 0.00092 -0.00140
F17 -0.00032 -0.00014 0.00362
F18 0.00297 -0.00047 -0.00016
F19 0.00256 -0.00063 -0.00057
F20 0.00130 -0.00105 0.00112
F21 -0.00024 0.00097 -0.00139
F22 -0.00049 0.00089 0.00010
F23 -0.00065 -0.00154 -0.00002
F24 0.00113 -0.00054 -0.00012
F25 0.00197 0.00046 -0.00006
F26 -0.00088 -0.00108 -0.00025
F27 0.00138 -0.00008 0.00016
F28 -0.00247 0.00035 0.00145
F29 -0.00153 -0.00033 -0.00037
F30 -0.00050 0.00023 0.00109
F31 -0.00084 -0.00048 -0.00103
F32 0.00183 0.00682 0.00152
F33 0.00054 0.00035 -0.00162
F34 0.00040 0.00115 0.00068
F35 -0.00077 -0.00168 -0.00151
F36 0.00013 -0.00014 0.00002
S1 0.03812 0.05017 0.04576
S2 0.03675 -0.01641 0.00638
S3 0.02950 -0.00132 -0.00577
S4 -0.01231 -0.03202 0.11312
S5 -0.08315 0.00592 -0.17669
S6 -0.01210 -0.01404 0.00459
Ca1 0.00258 -0.00144 0.00141
Ca2 -0.00086 -0.00044 0.00006
Ca3 0.00107 -0.00233 0.00014
Ca4 0.00112 0.00017 -0.00179
Ca5 -0.00148 0.00113 0.00558
Ca6 -0.00160 0.00113 0.00119
Sc1 -0.00108 0.00557 0.00499
Sc2 -0.00336 -0.00024 0.00353
Sc3 0.00049 0.00095 0.00005
Sc4 0.00224 0.00331 0.00000
Cr1 0.00103 0.00148 0.00330
Cr2 0.00049 -0.00100 -0.00507
Cr3 -0.00194 -0.00154 -0.00186
Cr4 -0.00199 0.00066 -0.00148

S5 moved by -0.00208 -0.00369 -0.01439
F1 -0.00009 0.00003 0.00133
F2 -0.00020 -0.00074 0.00110
F3 -0.00404 -0.00220 0.00271
F4 0.00181 0.00252 -0.00724
F5 0.00007 0.00021 -0.00037
F6 -0.00084 0.00130 0.00315
F7 0.00004 0.00007 0.00005
F8 0.00003 0.00009 0.00063
F9 0.00051 -0.00027 0.00155
F10 -0.00087 -0.00071 0.00146
F11 0.00029 -0.00016 0.00012
F12 0.00178 0.00138 0.00167
F13 -0.00089 0.00057 0.00066
F14 0.00091 -0.00075 0.00319
F15 -0.00075 0.00012 -0.00299
F16 0.00149 0.00060 -0.00005
F17 -0.00245 0.00029 -0.00139
F18 0.00116 0.00066 -0.00070
F19 0.00180 0.00055 -0.00042
F20 0.00079 -0.00058 0.00077
F21 0.00136 -0.00016 0.00039
F22 -0.00016 -0.00069 0.00038
F23 -0.00044 -0.00079 0.00120
F24 0.00058 0.00089 -0.00029
F25 -0.00142 0.00185 -0.00044
F26 0.00001 0.00051 -0.00065
F27 0.00083 0.00034 -0.00108
F28 -0.00258 0.00069 0.00182
F29 0.00168 0.00109 0.00159
F30 -0.00021 0.00015 0.00040
F31 -0.00081 0.00049 0.00015
F32 -0.00113 -0.00416 -0.00227
F33 0.00051 0.00147 0.00081
F34 0.00023 0.00067 0.00176
F35 -0.00033 -0.00071 0.00038
F36 -0.00024 0.00027 -0.00104
S1 -0.04884 -0.05328 -0.04516
S2 -0.04286 0.01962 -0.01329
S3 -0.03054 0.00709 0.00189
S4 0.01689 0.03142 -0.10166
S5 0.09043 -0.00307 0.17120
S6 0.01662 0.00794 -0.00350
Ca1 0.00440 -0.00129 -0.00057
Ca2 -0.00111 0.00071 -0.00379
Ca3 0.00051 -0.00290 -0.00189
Ca4 0.00027 -0.00001 0.00116
Ca5 -0.00395 -0.00163 -0.00354
Ca6 0.00011 -0.00707 0.00119
Sc1 -0.00245 -0.00707 0.00044
Sc2 0.00133 0.00039 -0.00500
Sc3 -0.00008 0.00105 -0.00239
Sc4 0.00157 0.00030 -0.00132
Cr1 0.00143 0.00051 -0.00407
Cr2 -0.00074 0.00146 0.00356
Cr3 0.00057 0.00114 -0.00111
Cr4 -0.00181 -0.00021 -0.00051

S6 moved by 0.01500 -0.00001 0.00000
F1 -0.00023 -0.00016 0.00110
F2 0.00005 -0.00063 0.00056
F3 0.00125 -0.00054 0.00181
F4 0.00087 -0.00009 -0.00051
F5 0.00010 0.00007 0.00019
F6 -0.00002 0.00056 0.00129
F7 0.00021 -0.00035 0.00007
F8 -0.00014 -0.00035 0.00046
F9 -0.00022 -0.00035 -0.00040
F10 0.00003 -0.00122 -0.00091
F11 0.00013 -0.00079 0.00013
F12 -0.00001 0.00092 0.00053
F13 -0.00092 0.00058 0.00061
F14 0.00134 0.00006 0.00087
F15 -0.00054 -0.00025 -0.00334
F16 0.00101 0.00087 -0.00052
F17 -0.00171 0.00003 0.00093
F18 0.00362 0.00090 0.00017
F19 0.00221 -0.00026 -0.00083
F20 0.00142 -0.00098 0.00103
F21 0.00055 -0.00041 0.00147
F22 -0.00117 -0.00095 0.00038
F23 -0.00028 -0.00089 0.00094
F24 0.00080 -0.00024 -0.00023
F25 -0.00029 0.00072 -0.00042
F26 -0.00067 -0.00062 -0.00040
F27 0.00115 -0.00010 -0.00034
F28 -0.00244 -0.00001 0.00286
F29 -0.00057 -0.00021 0.00029
F30 -0.00042 -0.00006 0.00081
F31 -0.00063 -0.00090 -0.00035
F32 0.00030 0.00087 -0.00051
F33 0.00024 0.00082 -0.00022
F34 0.00031 0.00069 0.00151
F35 -0.00043 -0.00086 -0.00088
F36 -0.00017 -0.00037 -0.00075
S1 0.00928 -0.00474 -0.02098
S2 0.03983 0.06501 -0.01566
S3 0.02131 0.00813 0.01518
S4 0.05401 -0.00147 0.00653
S5 -0.00178 -0.00195 -0.01560
S6 -0.12429 -0.06372 0.02882
Ca1 0.00154 -0.00362 0.00042
Ca2 -0.00061 0.00087 -0.00242
Ca3 0.00047 -0.00144 -0.00155
Ca4 0.00105 0.00220 0.00053
Ca5 -0.00118 -0.00098 0.00066
Ca6 -0.00046 -0.00308 0.00186
Sc1 0.00120 -0.00019 0.00328
Sc2 -0.00295 0.00074 -0.00199
Sc3 0.00061 0.00127 -0.00257
Sc4 0.00060 0.00051 -0.00018
Cr1 -0.00107 0.00498 -0.00023
Cr2 -0.00016 0.00129 -0.00078
Cr3 -0.00011 -0.00010 -0.00179
Cr4 -0.00186 0.00074 -0.00098

S6 moved by -0.01500 0.00001 0.00000
F1 0.00008 0.00041 0.00068
F2 -0.00011 0.00039 -0.00033
F3 -0.00229 -0.00190 0.00089
F4 -0.00007 0.00107 -0.00070
F5 -0.00006 0.00060 -0.00055
F6 -0.00063 0.00089 0.00123
F7 0.00004 -0.00048 0.00009
F8 0.00013 -0.00029 0.00014
F9 0.00016 -0.00010 -0.00020
F10 -0.00125 0.00099 0.00280
F11 -0.00015 -0.00026 0.00086
F12 -0.00010 -0.00188 0.00035
F13 -0.00084 0.00092 0.00051
F14 0.00107 -0.00018 0.00122
F15 -0.00003 0.00006 -0.00097
F16 0.00162 0.00067 -0.00093
F17 -0.00107 0.00009 0.00128
F18 0.00051 -0.00074 -0.00098
F19 0.00208 0.00022 -0.00012
F20 0.00064 -0.00059 0.00085
F21 0.00059 0.00120 -0.00247
F22 0.00053 0.00115 0.00009
F23 -0.00081 -0.00142 0.00025
F24 0.00090 0.00064 -0.00018
F25 0.00090 0.00158 -0.00010
F26 -0.00018 0.00009 -0.00051
F27 0.00105 0.00038 -0.00060
F28 -0.00261 0.00106 0.00041
F29 0.00070 0.00098 0.00092
F30 -0.00027 0.00046 0.00067
F31 -0.00102 0.00093 -0.00053
F32 0.00044 0.00180 -0.00015
F33 0.00081 0.00101 -0.00057
F34 0.00031 0.00115 0.00093
F35 -0.00066 -0.00152 -0.00022
F36 0.00006 0.00054 -0.00027
S1 -0.01471 0.00561 0.02549
S2 -0.04820 -0.06469 0.00970
S3 -0.02184 -0.00258 -0.01778
S4 -0.05105 0.00453 -0.00268
S5 0.00483 -0.00347 0.01377
S6 0.13111 0.06159 -0.03004
Ca1 0.00542 0.00091 0.00043
Ca2 -0.00136 -0.00061 -0.00132
Ca3 0.00111 -0.00383 -0.00019
Ca4 0.00032 -0.00212 -0.00116
Ca5 -0.00428 0.00055 0.00119
Ca6 -0.00100 -0.00298 0.00060
Sc1 -0.00475 -0.00144 0.00210
Sc2 0.00087 -0.00054 0.00055
Sc3 -0.00019 0.00069 0.00024
Sc4 0.00318 0.00309 -0.00118
Cr1 0.00349 -0.00305 -0.00070
Cr2 -0.00010 -0.00092 -0.00066
Cr3 -0.00122 -0.00034 -0.00121
Cr4 -0.00193 -0.00037 -0.00098

S6 moved by 0.00099 0.01497 0.00000
F1 -0.00027 -0.00050 0.00077
F2 0.00001 -0.00045 -0.00005
F3 -0.00011 -0.00056 -0.00026
F4 0.00033 0.00067 -0.00114
F5 0.00008 0.00016 0.00019
F6 -0.00002 0.00032 0.00001
F7 0.00024 -0.00041 0.00013
F8 -0.00015 -0.00036 0.00049
F9 -0.00066 -0.00022 -0.00136
F10 -0.00148 0.00255 -0.00016
F11 -0.00009 -0.00078 0.00058
F12 -0.00002 0.00121 0.00050
F13 -0.00089 0.00068 0.00054
F14 0.00121 -0.00023 0.00075
F15 -0.00028 -0.00082 -0.00300
F16 0.00120 0.00067 -0.00029
F17 -0.00123 -0.00053 0.00144
F18 0.00272 0.00052 -0.00026
F19 0.00205 0.00031 -0.00067
F20 0.00013 -0.00061 0.00078
F21 0.00041 -0.00054 -0.00075
F22 0.00006 -0.00051 -0.00039
F23 -0.00037 -0.00088 0.00107
F24 0.00116 -0.00116 -0.00015
F25 -0.00007 0.00172 0.00003
F26 -0.00046 -0.00145 -0.00015
F27 0.00109 0.00012 -0.00021
F28 -0.00252 -0.00059 0.00290
F29 -0.00050 0.00378 0.00621
F30 -0.00034 0.00019 0.00113
F31 -0.00094 -0.00105 -0.00085
F32 0.00014 0.00189 0.00088
F33 0.00064 0.00018 -0.00098
F34 0.00032 0.00042 0.00127
F35 -0.00037 -0.00073 -0.00077
F36 0.00001 -0.00010 -0.00033
S1 0.00838 -0.00247 0.01356
S2 0.04225 0.11493 -0.00908
S3 -0.00799 0.02811 0.03229
S4 0.02830 -0.01670 0.00219
S5 -0.00356 -0.00357 -0.01227
S6 -0.06602 -0.13084 -0.03281
Ca1 0.00146 -0.00288 -0.00163
Ca2 -0.00092 0.00098 -0.00118
Ca3 0.00073 -0.00071 -0.00034
Ca4 0.00056 0.00086 -0.00165
Ca5 -0.00205 -0.00079 0.00088
Ca6 -0.00040 -0.00236 0.00189
Sc1 -0.00356 0.00239 0.00103
Sc2 -0.00119 0.00123 0.00059
Sc3 0.00062 0.00172 -0.00260
Sc4 0.00091 0.00081 -0.00002
Cr1 0.00415 0.00401 0.00574
Cr2 -0.00010 -0.00010 -0.00160
Cr3 -0.00057 0.00205 -0.00150
Cr4 -0.00184 0.00036 -0.00140

S6 moved by -0.00099 -0.01497 0.00000
F1 0.00012 0.00075 0.00102
F2 -0.00007 0.00021 0.00028
F3 -0.00089 -0.00196 0.00303
F4 0.00047 0.00033 -0.00008
F5 -0.00004 0.00052 -0.00055
F6 -0.00063 0.00113 0.00249
F7 0.00001 -0.00042 0.00003
F8 0.00013 -0.00028 0.00011
F9 0.00059 -0.00022 0.00074
F10 0.00017 -0.00266 0.00209
F11 0.00008 -0.00027 0.00040
F12 -0.00010 -0.00216 0.00040
F13 -0.00088 0.00082 0.00059
F14 0.00120 0.00011 0.00134
F15 -0.00029 0.00064 -0.00132
F16 0.00144 0.00086 -0.00115
F17 -0.00156 0.00064 0.00075
F18 0.00140 -0.00037 -0.00055
F19 0.00224 -0.00033 -0.00026
F20 0.00195 -0.00098 0.00110
F21 0.00073 0.00133 -0.00028
F22 -0.00074 0.00066 0.00090
F23 -0.00071 -0.00143 0.00013
F24 0.00054 0.00152 -0.00025
F25 0.00065 0.00065 -0.00052
F26 -0.00038 0.00088 -0.00075
F27 0.00110 0.00016 -0.00073
F28 -0.00254 0.00165 0.00037
F29 0.00067 -0.00300 -0.00484
F30 -0.00034 0.00020 0.00036
F31 -0.00072 0.00107 -0.00003
F32 0.00060 0.00081 -0.00154
F33 0.00043 0.00164 0.00019
F34 0.00030 0.00140 0.00118
F35 -0.00072 -0.00165 -0.00032
F36 -0.00013 0.00027 -0.00070
S1 -0.01396 0.00356 -0.00873
S2 -0.05408 -0.11664 0.00378
S3 0.00709 -0.02208 -0.03530
S4 -0.02489 0.02042 0.00180
S5 0.00687 -0.00178 0.01061
S6 0.07612 0.12910 0.03024
Ca1 0.00555 0.00017 0.00246
Ca2 -0.00105 -0.00070 -0.00256
Ca3 0.00084 -0.00452 -0.00141
Ca4 0.00079 -0.00072 0.00107
Ca5 -0.00342 0.00037 0.00097
Ca6 -0.00104 -0.00373 0.00059
Sc1 -0.00013 -0.00398 0.00428
Sc2 -0.00086 -0.00102 -0.00200
Sc3 -0.00021 0.00024 0.00026
Sc4 0.00287 0.00278 -0.00135
Cr1 -0.00155 -0.00208 -0.00647
Cr2 -0.00017 0.00045 0.00017
Cr3 -0.00073 -0.00242 -0.00149
Cr4 -0.00195 0.00002 -0.00057

S6 moved by 0.00208 0.00369 0.01439
F1 -0.00005 -0.00007 0.00041
F2 0.00003 -0.00014 -0.00080
F3 -0.00061 -0.00243 0.00323
F4 0.00017 0.00046 -0.00216
F5 -0.00014 0.00085 -0.00108
F6 0.00041 -0.00057 -0.00140
F7 -0.00023 0.00011 -0.00033
F8 0.00037 -0.00006 -0.00027
F9 -0.00115 -0.00078 -0.00217
F10 -0.00113 -0.00081 0.01004
F11 -0.00028 -0.00023 0.00110
F12 -0.00009 -0.00224 -0.00158
F13 -0.00083 0.00081 -0.00025
F14 0.00106 -0.00055 0.00039
F15 -0.00037 -0.00041 -0.00157
F16 0.00051 0.00130 -0.00114
F17 -0.00063 -0.00055 0.00213
F18 0.00118 0.00004 -0.00134
F19 0.00206 0.00081 -0.00045
F20 0.00012 -0.00039 0.00062
F21 0.00006 -0.00025 -0.00173
F22 0.00037 0.00044 -0.00065
F23 -0.00033 -0.00079 -0.00015
F24 0.00100 -0.00049 0.00017
F25 -0.00155 0.00010 0.00062
F26 -0.00053 -0.00068 0.00011
F27 0.00140 0.00116 -0.00072
F28 -0.00202 0.00042 0.00186
F29 -0.00020 0.00634 0.00742
F30 -0.00061 0.00168 0.00036
F31 -0.00091 -0.00241 -0.00085
F32 0.00023 0.00206 0.00217
F33 0.00055 0.00040 -0.00073
F34 0.00020 0.00060 0.00107
F35 -0.00043 -0.00109 -0.00267
F36 0.00015 0.00083 0.00009
S1 -0.03646 0.01552 0.03148
S2 0.01513 0.05042 0.01368
S3 0.01430 0.00955 0.18552
S4 -0.00039 -0.01136 -0.00003
S5 0.01231 0.00450 -0.00510
S6 -0.00360 -0.07521 -0.24874
Ca1 0.00407 -0.00675 0.00347
Ca2 -0.00091 0.00096 0.00016
Ca3 0.00060 -0.00163 -0.00011
Ca4 0.00045 -0.00282 -0.00297
Ca5 -0.00342 0.00019 0.00361
Ca6 -0.00172 -0.00210 0.00151
Sc1 -0.00209 0.00179 -0.00085
Sc2 -0.00040 0.00170 0.00373
Sc3 0.00032 0.00021 0.00027
Sc4 0.00333 0.00228 0.00220
Cr1 0.00338 0.01220 0.00523
Cr2 0.00037 -0.00191 -0.00101
Cr3 -0.00076 0.00104 -0.00195
Cr4 -0.00208 -0.00208 0.00016

S6 moved by -0.00208 -0.00369 -0.01439
F1 -0.00009 0.00032 0.00139
F2 -0.00009 -0.00011 0.00103
F3 -0.00040 -0.00002 -0.00050
F4 0.00065 0.00054 0.00095
F5 0.00018 -0.00017 0.00072
F6 -0.00104 0.00199 0.00385
F7 0.00049 -0.00095 0.00049
F8 -0.00040 -0.00059 0.00087
F9 0.00105 0.00032 0.00151
F10 -0.00014 0.00064 -0.00767
F11 0.00026 -0.00084 -0.00013
F12 -0.00006 0.00133 0.00248
F13 -0.00094 0.00069 0.00137
F14 0.00135 0.00043 0.00168
F15 -0.00017 0.00021 -0.00278
F16 0.00211 0.00025 -0.00031
F17 -0.00217 0.00065 0.00007
F18 0.00299 0.00012 0.00051
F19 0.00225 -0.00088 -0.00056
F20 0.00199 -0.00125 0.00128
F21 0.00108 0.00105 0.00067
F22 -0.00106 -0.00031 0.00117
F23 -0.00074 -0.00151 0.00133
F24 0.00071 0.00083 -0.00057
F25 0.00202 0.00217 -0.00111
F26 -0.00033 0.00009 -0.00099
F27 0.00079 -0.00089 -0.00022
F28 -0.00302 0.00065 0.00143
F29 0.00037 -0.00533 -0.00599
F30 -0.00007 -0.00132 0.00113
F31 -0.00074 0.00234 -0.00003
F32 0.00054 0.00062 -0.00283
F33 0.00050 0.00141 -0.00005
F34 0.00041 0.00121 0.00140
F35 -0.00065 -0.00129 0.00150
F36 -0.00027 -0.00069 -0.00113
S1 0.03186 -0.01520 -0.02765
S2 -0.02178 -0.04698 -0.02058
S3 -0.01411 -0.00320 -0.20506
S4 0.00451 0.01494 0.00357
S5 -0.00959 -0.00978 0.00342
S6 0.00630 0.06858 0.26531
Ca1 0.00291 0.00382 -0.00259
Ca2 -0.00105 -0.00067 -0.00389
Ca3 0.00096 -0.00356 -0.00168
Ca4 0.00091 0.00304 0.00242
Ca5 -0.00199 -0.00061 -0.00166
Ca6 0.00031 -0.00391 0.00098
Sc1 -0.00149 -0.00336 0.00614
Sc2 -0.00167 -0.00149 -0.00508
Sc3 0.00010 0.00174 -0.00262
Sc4 0.00036 0.00132 -0.00348
Cr1 -0.00082 -0.00977 -0.00593
Cr2 -0.00065 0.00229 -0.00041
Cr3 -0.00054 -0.00142 -0.00107
Cr4 -0.00170 0.00249 -0.00213

Ca1 moved by 0.01500 -0.00001 0.00000
F1 -0.00365 0.00060 0.00097
F2 0.00018 -0.00094 0.00053
F3 0.00958 -0.00564 -0.01659
F4 0.00032 0.00067 -0.00038
F5 -0.00102 0.00052 -0.00073
F6 0.00032 0.00127 0.00121
F7 0.00319 -0.00205 0.00144
F8 -0.00121 0.00031 -0.00203
F9 0.00039 -0.00139 -0.00012
F10 0.00393 -0.00008 0.00096
F11 0.00022 -0.00070 0.00047
F12 0.00090 -0.00061 -0.00003
F13 -0.00021 0.00158 -0.00080
F14 0.00074 0.00008 0.00089
F15 -0.00063 -0.00044 -0.00157
F16 0.04789 -0.00218 0.00785
F17 -0.00207 0.00007 0.00295
F18 0.00244 0.00066 -0.00061
F19 -0.00052 0.00137 0.00096
F20 0.00339 -0.00048 0.00078
F21 0.00099 0.00032 -0.00072
F22 -0.00361 0.00072 0.00018
F23 0.01091 -0.00491 -0.00389
F24 0.00008 0.00259 0.00032
F25 0.00047 0.00126 -0.00019
F26 -0.00069 -0.00015 -0.00071
F27 0.00102 0.00025 -0.00057
F28 0.01143 0.01525 0.00631
F29 0.00002 0.00080 0.00047
F30 -0.00006 0.00035 0.00061
F31 -0.00018 0.00020 -0.00044
F32 0.00033 0.00153 -0.00016
F33 -0.00008 0.00099 -0.00042
F34 0.00347 0.00373 0.00092
F35 0.01044 0.00352 0.00046
F36 -0.00026 0.00016 -0.00032
S1 -0.00275 0.00073 0.00252
S2 -0.00447 0.00324 -0.00414
S3 -0.00022 0.00327 -0.00299
S4 0.00650 0.00156 0.00027
S5 0.00007 -0.00251 -0.00163
S6 0.00035 -0.00488 0.00190
Ca1 -0.13498 -0.00435 0.01722
Ca2 -0.00139 -0.00145 -0.00113
Ca3 0.00191 0.00335 0.00225
Ca4 0.00114 0.00061 -0.00097
Ca5 -0.00077 0.00246 0.00367
Ca6 -0.00002 -0.00221 0.00056
Sc1 -0.00054 -0.00202 0.00284
Sc2 -0.00097 -0.00025 -0.00107
Sc3 0.05065 -0.00279 0.00000
Sc4 -0.00742 -0.00475 -0.00872
Cr1 -0.00125 0.00094 -0.00062
Cr2 0.00002 -0.00001 -0.00118
Cr3 -0.00012 -0.01067 -0.00783
Cr4 -0.00401 0.00047 0.00103

Ca1 moved by -0.01500 0.00001 0.00000
F1 0.00351 -0.00025 0.00083
F2 -0.00025 0.00072 -0.00028
F3 -0.01070 0.00289 0.01888
F4 0.00048 0.00032 -0.00083
F5 0.00104 0.00020 0.00031
F6 -0.00100 0.00022 0.00136
F7 -0.00295 0.00120 -0.00127
F8 0.00121 -0.00094 0.00254
F9 -0.00041 0.00095 -0.00045
F10 -0.00521 -0.00017 0.00103
F11 -0.00024 -0.00037 0.00049
F12 -0.00101 -0.00033 0.00095
F13 -0.00154 -0.00006 0.00192
F14 0.00167 -0.00019 0.00120
F15 0.00006 0.00025 -0.00276
F16 -0.04030 0.00258 -0.00764
F17 -0.00070 0.00004 -0.00077
F18 0.00169 -0.00049 -0.00018
F19 0.00481 -0.00143 -0.00195
F20 -0.00133 -0.00113 0.00111
F21 0.00016 0.00047 -0.00024
F22 0.00301 -0.00049 0.00035
F23 -0.01313 0.00261 0.00613
F24 0.00163 -0.00224 -0.00074
F25 0.00010 0.00105 -0.00037
F26 -0.00016 -0.00038 -0.00020
F27 0.00117 0.00003 -0.00038
F28 -0.01777 -0.01563 -0.00289
F29 0.00013 -0.00002 0.00075
F30 -0.00062 0.00005 0.00086
F31 -0.00147 -0.00010 -0.00043
F32 0.00042 0.00115 -0.00055
F33 0.00114 0.00087 -0.00035
F34 -0.00283 -0.00193 0.00156
F35 -0.01159 -0.00587 -0.00144
F36 0.00014 -0.00001 -0.00072
S1 -0.00255 -0.00001 0.00209
S2 -0.00213 0.00021 -0.00315
S3 -0.00064 0.00242 -0.00063
S4 -0.00270 0.00205 0.00338
S5 0.00286 -0.00286 -0.00004
S6 0.00422 -0.00105 -0.00085
Ca1 0.13934 0.00493 -0.01943
Ca2 -0.00060 0.00168 -0.00266
Ca3 -0.00029 -0.00869 -0.00406
Ca4 0.00024 -0.00047 0.00038
Ca5 -0.00474 -0.00287 -0.00182
Ca6 -0.00142 -0.00383 0.00197
Sc1 -0.00305 0.00035 0.00252
Sc2 -0.00112 0.00040 -0.00040
Sc3 -0.05005 0.00432 -0.00193
Sc4 0.01138 0.00841 0.00732
Cr1 0.00370 0.00076 -0.00024
Cr2 -0.00029 0.00037 -0.00019
Cr3 -0.00133 0.01040 0.00484
Cr4 0.00018 -0.00009 -0.00295

Ca1 moved by 0.00099 0.01497 0.00000
F1 -0.00135 -0.00395 0.00259
F2 -0.00102 -0.00668 0.00312
F3 -0.00706 0.00925 0.01877
F4 0.00067 -0.00220 -0.00152
F5 0.00050 -0.00162 0.00494
F6 0.00133 -0.00541 -0.00291
F7 -0.00130 0.00546 0.00090
F8 -0.00079 0.00199 0.00355
F9 -0.00211 -0.00546 -0.00159
F10 -0.00048 0.05257 -0.02504
F11 0.00012 0.00053 0.00068
F12 -0.00156 0.00085 -0.00411
F13 -0.00013 -0.00055 0.00543
F14 0.00115 -0.00348 0.00103
F15 0.00054 0.00174 -0.00622
F16 -0.00812 0.01058 -0.00295
F17 0.00001 0.00108 -0.00446
F18 0.00314 -0.00276 -0.00181
F19 0.00219 0.00203 -0.00207
F20 -0.00155 -0.00185 -0.00309
F21 0.00088 -0.00307 -0.00044
F22 0.00113 -0.00077 -0.00262
F23 0.00478 0.01380 0.00380
F24 0.00279 -0.00650 -0.00126
F25 -0.00442 -0.00236 0.00324
F26 -0.00146 -0.00375 -0.00054
F27 0.00162 -0.00053 0.00038
F28 0.01029 0.02460 0.00713
F29 0.00544 -0.00372 0.00430
F30 -0.00094 -0.00048 0.00161
F31 -0.00107 -0.01264 -0.00057
F32 0.00032 0.00006 0.00171
F33 0.00020 -0.00348 -0.00141
F34 0.00321 -0.01058 -0.00434
F35 0.00682 0.01567 0.00184
F36 -0.00003 0.00014 -0.00058
S1 -0.00284 0.00025 0.00287
S2 -0.00234 0.00187 -0.00062
S3 0.00029 0.00401 -0.00151
S4 0.00285 0.00048 0.00026
S5 0.00145 -0.00143 -0.00129
S6 -0.00013 -0.00450 -0.00423
Ca1 -0.00956 -0.14331 -0.00446
Ca2 -0.00119 0.01374 -0.00464
Ca3 0.00397 0.01364 0.00308
Ca4 0.00111 -0.00082 0.00386
Ca5 0.00267 0.00634 0.00808
Ca6 -0.00055 -0.00705 0.00473
Sc1 -0.00233 0.01082 -0.00071
Sc2 -0.00135 0.01244 0.00119
Sc3 0.00933 -0.00763 -0.02216
Sc4 -0.00877 -0.00814 0.01815
Cr1 0.00306 0.03743 -0.00647
Cr2 -0.00019 0.00354 -0.00476
Cr3 -0.00766 0.01155 0.01810
Cr4 -0.00140 -0.00178 -0.00697

Ca1 moved by -0.00099 -0.01497 0.00000
F1 0.00117 0.00408 -0.00084
F2 0.00098 0.00644 -0.00291
F3 0.00623 -0.01169 -0.01663
F4 0.00015 0.00317 0.00028
F5 -0.00043 0.00224 -0.00524
F6 -0.00194 0.00680 0.00538
F7 0.00156 -0.00632 -0.00069
F8 0.00075 -0.00265 -0.00289
F9 0.00203 0.00497 0.00094
F10 -0.00084 -0.04814 0.02440
F11 -0.00014 -0.00159 0.00031
F12 0.00146 -0.00176 0.00499
F13 -0.00166 0.00202 -0.00435
F14 0.00126 0.00336 0.00104
F15 -0.00110 -0.00193 0.00190
F16 0.01078 -0.00896 0.00154
F17 -0.00279 -0.00099 0.00669
F18 0.00099 0.00297 0.00099
F19 0.00208 -0.00202 0.00113
F20 0.00363 0.00023 0.00501
F21 0.00027 0.00385 -0.00055
F22 -0.00176 0.00095 0.00311
F23 -0.00575 -0.01610 -0.00267
F24 -0.00108 0.00684 0.00087
F25 0.00490 0.00464 -0.00375
F26 0.00061 0.00319 -0.00034
F27 0.00058 0.00080 -0.00132
F28 -0.01716 -0.02514 -0.00385
F29 -0.00520 0.00445 -0.00299
F30 0.00025 0.00086 -0.00012
F31 -0.00058 0.01263 -0.00030
F32 0.00043 0.00262 -0.00235
F33 0.00085 0.00530 0.00064
F34 -0.00266 0.01252 0.00692
F35 -0.00760 -0.01702 -0.00191
F36 -0.00009 0.00001 -0.00043
S1 -0.00247 0.00047 0.00173
S2 -0.00424 0.00161 -0.00664
S3 -0.00112 0.00171 -0.00212
S4 0.00097 0.00311 0.00340
S5 0.00149 -0.00393 -0.00038
S6 0.00464 -0.00150 0.00522
Ca1 0.01803 0.13595 0.00745
Ca2 -0.00073 -0.01347 0.00095
Ca3 -0.00250 -0.01890 -0.00485
Ca4 0.00026 0.00097 -0.00450
Ca5 -0.00806 -0.00682 -0.00614
Ca6 -0.00089 0.00098 -0.00228
Sc1 -0.00124 -0.01243 0.00597
Sc2 -0.00076 -0.01220 -0.00253
Sc3 -0.00912 0.01000 0.01974
Sc4 0.01246 0.01151 -0.01953
Cr1 -0.00061 -0.03507 0.00547
Cr2 -0.00008 -0.00312 0.00330
Cr3 0.00640 -0.01176 -0.02129
Cr4 -0.00238 0.00226 0.00498

Ca1 moved by 0.00208 0.00369 0.01439
F1 -0.00016 0.00486 0.00518
F2 -0.00058 -0.00126 0.00257
F3 -0.01743 0.01218 0.05216
F4 0.00058 0.00140 -0.00226
F5 -0.00002 0.00373 -0.00375
F6 -0.00095 -0.00106 0.00464
F7 -0.00139 0.00488 -0.00868
F8 -0.00034 0.00152 -0.00291
F9 0.00138 -0.00290 0.00414
F10 -0.00008 -0.01169 0.01314
F11 0.00003 -0.00171 -0.00390
F12 -0.00446 -0.00315 -0.00693
F13 -0.00140 0.00415 0.00052
F14 0.00103 -0.00161 0.00122
F15 0.00158 -0.00011 -0.01136
F16 0.02070 0.00154 0.01025
F17 0.00025 -0.00077 -0.00621
F18 0.00362 -0.00753 -0.00236
F19 0.00466 -0.00266 -0.00483
F20 -0.00267 -0.00405 -0.00194
F21 0.00065 -0.00143 -0.00130
F22 0.00324 -0.00195 0.00056
F23 -0.00442 0.00754 0.01263
F24 0.00299 -0.00692 -0.00193
F25 -0.00025 0.00146 0.00102
F26 -0.00059 -0.00134 -0.00112
F27 -0.00080 0.00208 -0.00224
F28 0.00047 0.01202 0.01514
F29 0.00090 0.00064 0.00195
F30 0.00122 0.00191 -0.00106
F31 -0.00074 -0.00106 0.00085
F32 0.00053 0.00235 -0.00384
F33 0.00044 0.00040 0.00166
F34 0.00084 -0.00541 0.00712
F35 0.00541 0.00827 0.00996
F36 -0.00020 -0.00014 -0.00315
S1 -0.00288 0.00005 0.00114
S2 -0.00306 0.00339 -0.00192
S3 -0.00190 0.00298 -0.00202
S4 0.00339 -0.00047 0.00012
S5 0.00183 -0.00266 -0.00004
S6 0.00144 -0.00554 0.00305
Ca1 -0.00010 -0.04319 -0.13103
Ca2 -0.00202 0.00123 -0.00788
Ca3 0.00360 0.00257 -0.00630
Ca4 0.00101 0.00214 0.00857
Ca5 0.00314 0.01317 0.00549
Ca6 0.00041 -0.00115 0.01207
Sc1 -0.00324 0.00143 0.00179
Sc2 -0.00110 0.00511 -0.00095
Sc3 0.00532 -0.02300 -0.00971
Sc4 -0.01115 0.01544 0.03637
Cr1 0.00002 -0.00110 -0.00942
Cr2 -0.00045 -0.00330 0.00587
Cr3 -0.00942 0.02717 0.01052
Cr4 0.00132 -0.00851 0.00936

Ca1 moved by -0.00208 -0.00369 -0.01439
F1 -0.00001 -0.00469 -0.00339
F2 0.00052 0.00098 -0.00231
F3 0.01831 -0.01649 -0.05345
F4 0.00023 -0.00042 0.00106
F5 0.00008 -0.00308 0.00348
F6 0.00029 0.00253 -0.00207
F7 0.00167 -0.00565 0.00874
F8 0.00027 -0.00213 0.00357
F9 -0.00143 0.00246 -0.00471
F10 -0.00117 0.01158 -0.01099
F11 -0.00006 0.00066 0.00488
F12 0.00433 0.00220 0.00780
F13 -0.00038 -0.00263 0.00066
F14 0.00138 0.00148 0.00089
F15 -0.00213 -0.00008 0.00701
F16 -0.01755 -0.00022 -0.01178
F17 -0.00303 0.00090 0.00842
F18 0.00053 0.00764 0.00157
F19 -0.00037 0.00264 0.00391
F20 0.00477 0.00249 0.00383
F21 0.00050 0.00219 0.00035
F22 -0.00391 0.00217 -0.00011
F23 0.00264 -0.00967 -0.01066
F24 -0.00130 0.00735 0.00153
F25 0.00081 0.00084 -0.00158
F26 -0.00026 0.00082 0.00020
F27 0.00298 -0.00180 0.00130
F28 -0.00566 -0.01106 -0.01171
F29 -0.00075 0.00013 -0.00074
F30 -0.00190 -0.00152 0.00255
F31 -0.00091 0.00112 -0.00173
F32 0.00022 0.00032 0.00315
F33 0.00061 0.00143 -0.00246
F34 -0.00020 0.00725 -0.00478
F35 -0.00607 -0.00895 -0.00943
F36 0.00009 0.00032 0.00213
S1 -0.00243 0.00066 0.00345
S2 -0.00353 0.00005 -0.00547
S3 0.00106 0.00272 -0.00163
S4 0.00039 0.00413 0.00358
S5 0.00113 -0.00271 -0.00161
S6 0.00311 -0.00039 -0.00203
Ca1 0.00502 0.04073 0.13329
Ca2 0.00006 -0.00092 0.00410
Ca3 -0.00202 -0.00778 0.00465
Ca4 0.00035 -0.00204 -0.00917
Ca5 -0.00852 -0.01354 -0.00367
Ca6 -0.00184 -0.00492 -0.00960
Sc1 -0.00032 -0.00312 0.00361
Sc2 -0.00100 -0.00486 -0.00056
Sc3 -0.00483 0.02505 0.00704
Sc4 0.01464 -0.01171 -0.03746
Cr1 0.00243 0.00287 0.00857
Cr2 0.00018 0.00368 -0.00734
Cr3 0.00822 -0.02787 -0.01358
Cr4 -0.00506 0.00881 -0.01134

Ca2 moved by 0.01500 -0.00001 0.00000
F1 0.01738 0.00697 -0.00332
F2 0.00400 -0.00854 0.00224
F3 -0.00033 -0.00044 0.00127
F4 -0.00236 0.00152 0.00088
F5 -0.00268 0.00141 -0.00247
F6 -0.00485 -0.00198 0.00121
F7 -0.00005 -0.00028 0.00000
F8 0.00119 -0.00022 -0.00110
F9 0.00613 -0.00200 0.00022
F10 -0.00093 -0.00318 0.00098
F11 -0.00003 -0.00032 0.00073
F12 0.00008 -0.00074 0.00045
F13 0.00546 0.00086 0.00027
F14 0.00476 -0.00436 0.00383
F15 -0.00033 -0.00027 -0.00215
F16 0.00397 -0.00180 0.00038
F17 -0.00077 0.00017 -0.00011
F18 0.00050 -0.00274 0.00051
F19 0.00212 -0.00025 -0.00070
F20 0.00037 -0.00062 0.00020
F21 0.00686 -0.00050 -0.00246
F22 0.00019 -0.00071 0.00197
F23 -0.00278 -0.00332 0.00045
F24 0.00336 -0.00201 0.00065
F25 0.00395 0.00165 -0.00184
F26 -0.00272 -0.00141 0.00106
F27 0.00154 -0.00022 -0.00062
F28 -0.00751 0.00076 0.00337
F29 -0.00442 0.00191 -0.00019
F30 -0.00079 0.00044 0.00104
F31 0.00178 -0.00495 -0.00115
F32 0.00032 0.00166 0.00210
F33 0.01492 0.00031 -0.00314
F34 0.00952 -0.00479 0.00351
F35 -0.00042 -0.00184 -0.00043
F36 -0.00013 -0.00007 -0.00056
S1 -0.00252 0.00045 0.00211
S2 -0.00334 0.00161 -0.00365
S3 -0.00094 0.00308 -0.00224
S4 0.00188 0.00187 0.00180
S5 0.00160 -0.00281 -0.00068
S6 0.00264 -0.00294 0.00050
Ca1 0.00311 -0.00159 -0.00056
Ca2 -0.12619 -0.00381 0.00465
Ca3 0.02711 -0.00682 0.00326
Ca4 0.00121 0.00077 -0.00076
Ca5 -0.00993 -0.00048 0.00130
Ca6 -0.00082 -0.00260 0.00181
Sc1 -0.00401 -0.00772 -0.01244
Sc2 0.04488 0.01506 -0.01231
Sc3 0.00953 0.01815 0.00487
Sc4 0.00276 0.00354 -0.00006
Cr1 0.00354 0.01622 0.00533
Cr2 0.00139 -0.00057 -0.00068
Cr3 -0.00608 -0.00013 0.00320
Cr4 -0.00321 -0.00140 -0.00251

Ca2 moved by -0.01500 0.00001 0.00000
F1 -0.01587 -0.00523 0.00493
F2 -0.00669 0.00862 -0.00169
F3 -0.00071 -0.00198 0.00142
F4 0.00317 -0.00056 -0.00217
F5 0.00272 -0.00076 0.00206
F6 0.00418 0.00354 0.00135
F7 0.00027 -0.00052 0.00016
F8 -0.00118 -0.00041 0.00169
F9 -0.00625 0.00148 -0.00087
F10 -0.00039 0.00300 0.00091
F11 0.00001 -0.00071 0.00028
F12 -0.00021 -0.00018 0.00043
F13 -0.00720 0.00067 0.00089
F14 -0.00155 0.00353 -0.00116
F15 -0.00023 0.00008 -0.00218
F16 -0.00129 0.00332 -0.00182
F17 -0.00199 -0.00005 0.00229
F18 0.00362 0.00296 -0.00134
F19 0.00219 0.00021 -0.00026
F20 0.00168 -0.00099 0.00169
F21 -0.00600 0.00110 0.00172
F22 -0.00078 0.00089 -0.00146
F23 0.00168 0.00098 0.00074
F24 -0.00164 0.00236 -0.00106
F25 -0.00343 0.00064 0.00131
F26 0.00187 0.00087 -0.00194
F27 0.00069 0.00048 -0.00031
F28 0.00244 0.00025 -0.00009
F29 0.00460 -0.00115 0.00144
F30 0.00007 -0.00006 0.00045
F31 -0.00387 0.00485 -0.00013
F32 0.00044 0.00103 -0.00278
F33 -0.01299 0.00121 0.00136
F34 -0.00885 0.00671 -0.00122
F35 -0.00068 -0.00054 -0.00068
F36 0.00001 0.00022 -0.00047
S1 -0.00279 0.00028 0.00249
S2 -0.00325 0.00186 -0.00366
S3 0.00010 0.00263 -0.00139
S4 0.00193 0.00174 0.00186
S5 0.00134 -0.00256 -0.00098
S6 0.00189 -0.00302 0.00050
Ca1 0.00389 -0.00117 0.00139
Ca2 0.12393 0.00378 -0.00780
Ca3 -0.02555 0.00173 -0.00538
Ca4 0.00017 -0.00063 0.00014
Ca5 0.00446 0.00012 0.00050
Ca6 -0.00063 -0.00346 0.00068
Sc1 0.00039 0.00606 0.01774
Sc2 -0.04705 -0.01535 0.01138
Sc3 -0.00915 -0.01598 -0.00714
Sc4 0.00101 0.00001 -0.00126
Cr1 -0.00091 -0.01429 -0.00623
Cr2 -0.00166 0.00098 -0.00067
Cr3 0.00467 -0.00032 -0.00607
Cr4 -0.00057 0.00169 0.00040

Ca2 moved by 0.00099 0.01497 0.00000
F1 0.01399 0.01596 -0.00154
F2 -0.00160 0.01616 -0.00466
F3 0.00013 -0.00532 0.00295
F4 -0.00043 0.00747 0.00446
F5 -0.00135 0.00218 -0.00571
F6 -0.00196 -0.00046 0.00042
F7 0.00258 -0.00651 0.00006
F8 -0.00113 -0.00391 -0.00214
F9 -0.00621 -0.01031 -0.00706
F10 -0.00180 -0.00795 0.00081
F11 0.00003 -0.00408 -0.00312
F12 -0.00042 -0.00374 0.00237
F13 -0.00212 0.01356 0.00337
F14 0.00223 0.01183 -0.00081
F15 -0.00046 -0.00190 -0.00081
F16 0.00270 -0.00556 0.00082
F17 -0.00266 -0.00137 0.00562
F18 0.00164 -0.00606 0.00224
F19 0.00388 -0.00452 0.00150
F20 0.00371 -0.00070 0.00366
F21 -0.00109 0.00994 -0.00350
F22 -0.00262 0.00030 0.00316
F23 -0.00341 -0.00734 -0.00058
F24 -0.00122 0.00712 -0.00037
F25 0.00287 0.00163 -0.00511
F26 0.00086 0.00361 -0.00250
F27 -0.00188 0.00205 -0.00307
F28 -0.00322 -0.00271 0.00355
F29 -0.00401 0.00111 -0.00328
F30 0.00260 0.00208 -0.00179
F31 -0.00317 0.00993 -0.00160
F32 0.00048 0.00260 -0.00505
F33 -0.00072 0.01131 0.00051
F34 -0.00714 0.02516 -0.00894
F35 -0.00312 -0.00705 0.00011
F36 -0.00026 0.00027 -0.00122
S1 -0.00219 0.00089 0.00280
S2 -0.00361 0.00146 -0.00428
S3 -0.00044 0.00240 -0.00252
S4 0.00158 0.00259 0.00227
S5 0.00095 -0.00382 -0.00106
S6 0.00303 -0.00219 0.00104
Ca1 0.00189 0.01235 -0.00185
Ca2 -0.01354 -0.11919 0.02301
Ca3 0.00059 -0.01842 -0.00735
Ca4 0.00024 0.00024 -0.00081
Ca5 -0.00419 0.02344 -0.01305
Ca6 0.00000 0.00209 0.00005
Sc1 -0.00322 -0.00818 0.01723
Sc2 0.00387 -0.01373 -0.01008
Sc3 0.01146 0.02262 0.00553
Sc4 0.00232 0.01537 -0.00225
Cr1 0.01559 0.01143 0.01794
Cr2 0.00035 -0.00694 0.00493
Cr3 0.00299 0.00205 -0.02213
Cr4 -0.00314 0.01072 0.01777

Ca2 moved by -0.00099 -0.01497 0.00000
F1 -0.01268 -0.01461 0.00325
F2 0.00151 -0.01648 0.00495
F3 -0.00116 0.00289 -0.00023
F4 0.00124 -0.00647 -0.00565
F5 0.00137 -0.00147 0.00532
F6 0.00137 0.00187 0.00209
F7 -0.00233 0.00568 0.00008
F8 0.00111 0.00326 0.00271
F9 0.00621 0.00950 0.00647
F10 0.00050 0.00774 0.00110
F11 -0.00005 0.00302 0.00409
F12 0.00031 0.00281 -0.00150
F13 0.00022 -0.01093 -0.00105
F14 0.00068 -0.01245 0.00332
F15 -0.00010 0.00171 -0.00353
F16 -0.00009 0.00707 -0.00228
F17 -0.00012 0.00149 -0.00342
F18 0.00251 0.00616 -0.00304
F19 0.00041 0.00449 -0.00247
F20 -0.00162 -0.00089 -0.00177
F21 0.00192 -0.00974 0.00320
F22 0.00197 -0.00007 -0.00267
F23 0.00232 0.00502 0.00177
F24 0.00291 -0.00670 -0.00006
F25 -0.00236 0.00063 0.00461
F26 -0.00170 -0.00414 0.00156
F27 0.00406 -0.00177 0.00212
F28 -0.00181 0.00379 -0.00027
F29 0.00425 -0.00039 0.00454
F30 -0.00327 -0.00168 0.00326
F31 0.00139 -0.01009 0.00056
F32 0.00027 0.00007 0.00434
F33 0.00183 -0.00948 -0.00141
F34 0.00724 -0.02214 0.00995
F35 0.00206 0.00468 -0.00124
F36 0.00014 -0.00010 0.00019
S1 -0.00312 -0.00017 0.00179
S2 -0.00298 0.00201 -0.00302
S3 -0.00040 0.00331 -0.00112
S4 0.00223 0.00103 0.00138
S5 0.00199 -0.00154 -0.00061
S6 0.00150 -0.00377 -0.00004
Ca1 0.00505 -0.01504 0.00264
Ca2 0.01066 0.11762 -0.02742
Ca3 0.00101 0.01299 0.00565
Ca4 0.00114 -0.00013 0.00023
Ca5 -0.00121 -0.02409 0.01513
Ca6 -0.00144 -0.00815 0.00246
Sc1 -0.00032 0.00666 -0.01176
Sc2 -0.00600 0.01422 0.00856
Sc3 -0.01089 -0.02063 -0.00781
Sc4 0.00143 -0.01175 0.00095
Cr1 -0.01333 -0.00931 -0.01902
Cr2 -0.00062 0.00728 -0.00634
Cr3 -0.00435 -0.00252 0.01905
Cr4 -0.00065 -0.01032 -0.01963

Ca2 moved by 0.00208 0.00369 0.01439
F1 0.00437 0.00593 0.01030
F2 0.00013 -0.00052 0.01323
F3 -0.00122 0.00338 0.00186
F4 0.00008 0.00043 -0.00330
F5 0.00007 -0.00089 -0.00081
F6 -0.00404 0.00256 0.01209
F7 0.00266 -0.00571 0.00026
F8 -0.00273 -0.00413 0.00012
F9 0.00035 -0.00730 0.00787
F10 -0.00162 -0.00753 0.00115
F11 0.00039 -0.00526 -0.00617
F12 -0.00058 -0.00097 -0.00003
F13 -0.00271 0.00732 0.00970
F14 0.00342 0.00039 0.01053
F15 0.00004 -0.00013 -0.00449
F16 0.00308 -0.00127 0.00254
F17 -0.00056 0.00150 -0.00487
F18 0.00250 0.00309 -0.00077
F19 0.00223 -0.00014 -0.00073
F20 -0.00099 0.00093 -0.00236
F21 0.00166 0.00176 0.01131
F22 0.00127 0.00270 -0.00105
F23 -0.00113 -0.00225 0.00254
F24 0.00104 0.00229 -0.00511
F25 0.00027 -0.00221 -0.00328
F26 0.00080 0.00184 -0.00560
F27 -0.00225 -0.00004 -0.00425
F28 -0.00581 0.00229 0.00672
F29 0.00003 -0.00283 -0.00148
F30 0.00267 0.00052 -0.00272
F31 -0.00339 -0.00519 0.00676
F32 0.00062 0.00100 -0.01092
F33 -0.00707 0.00488 0.01100
F34 0.00612 -0.00885 0.01527
F35 -0.00100 -0.00186 0.00210
F36 -0.00041 -0.00229 -0.00369
S1 -0.00252 -0.00014 0.00089
S2 -0.00312 0.00170 -0.00462
S3 -0.00108 0.00192 -0.00116
S4 0.00194 0.00233 0.00140
S5 0.00198 -0.00293 0.00095
S6 0.00197 -0.00208 0.00256
Ca1 0.00378 -0.00076 -0.00564
Ca2 -0.01321 -0.00621 -0.10684
Ca3 0.00822 -0.01519 -0.00682
Ca4 0.00007 -0.00145 0.00811
Ca5 -0.00366 -0.00732 -0.00706
Ca6 0.00062 -0.00080 0.00587
Sc1 -0.00663 0.00947 0.02890
Sc2 -0.00094 -0.00921 -0.01248
Sc3 0.00645 0.01052 -0.01113
Sc4 0.00160 0.00407 -0.00167
Cr1 0.01111 0.02615 -0.00077
Cr2 0.00073 0.00225 0.01101
Cr3 -0.00263 -0.01346 0.01356
Cr4 -0.00277 0.01770 0.02119

Ca2 moved by -0.00208 -0.00369 -0.01439
F1 -0.00447 -0.00554 -0.00856
F2 -0.00015 0.00021 -0.01299
F3 0.00019 -0.00583 0.00082
F4 0.00071 0.00060 0.00213
F5 -0.00003 0.00155 0.00051
F6 0.00344 -0.00114 -0.00965
F7 -0.00239 0.00484 -0.00008
F8 0.00268 0.00346 0.00050
F9 -0.00046 0.00673 -0.00866
F10 0.00031 0.00739 0.00073
F11 -0.00041 0.00418 0.00715
F12 0.00046 0.00003 0.00093
F13 0.00071 -0.00421 -0.00716
F14 -0.00074 -0.00081 -0.00828
F15 -0.00060 -0.00007 0.00018
F16 -0.00047 0.00283 -0.00399
F17 -0.00223 -0.00139 0.00707
F18 0.00164 -0.00298 -0.00001
F19 0.00207 0.00009 -0.00022
F20 0.00307 -0.00255 0.00424
F21 -0.00074 -0.00137 -0.01187
F22 -0.00192 -0.00251 0.00151
F23 0.00007 -0.00004 -0.00133
F24 0.00064 -0.00193 0.00474
F25 0.00025 0.00453 0.00273
F26 -0.00165 -0.00239 0.00469
F27 0.00443 0.00029 0.00328
F28 0.00077 -0.00121 -0.00347
F29 0.00016 0.00359 0.00273
F30 -0.00334 -0.00014 0.00419
F31 0.00100 0.00487 -0.00862
F32 0.00012 0.00169 0.01025
F33 0.00914 -0.00344 -0.01281
F34 -0.00572 0.01143 -0.01335
F35 -0.00009 -0.00053 -0.00321
F36 0.00029 0.00244 0.00266
S1 -0.00278 0.00087 0.00371
S2 -0.00347 0.00177 -0.00269
S3 0.00023 0.00378 -0.00249
S4 0.00187 0.00128 0.00227
S5 0.00095 -0.00244 -0.00262
S6 0.00256 -0.00388 -0.00154
Ca1 0.00319 -0.00200 0.00649
Ca2 0.01139 0.00549 0.10401
Ca3 -0.00673 0.01003 0.00523
Ca4 0.00130 0.00161 -0.00871
Ca5 -0.00178 0.00700 0.00884
Ca6 -0.00205 -0.00523 -0.00341
Sc1 0.00319 -0.01120 -0.02364
Sc2 -0.00110 0.00950 0.01081
Sc3 -0.00603 -0.00869 0.00864
Sc4 0.00215 -0.00044 0.00029
Cr1 -0.00874 -0.02437 0.00002
Cr2 -0.00097 -0.00187 -0.01245
Cr3 0.00127 0.01319 -0.01653
Cr4 -0.00104 -0.01711 -0.02305

Ca3 moved by 0.01500 -0.00001 0.00000
F1 0.00963 0.00408 -0.00043
F2 0.00907 0.00147 0.00177
F3 -0.00287 -0.00285 0.00222
F4 0.00092 -0.00061 -0.00189
F5 0.00135 -0.00009 0.00129
F6 0.00178 0.00160 -0.00003
F7 0.00010 -0.00014 -0.00003
F8 -0.00053 -0.00017 0.00102
F9 -0.00295 0.00053 -0.00147
F10 -0.00019 0.00385 0.00112
F11 0.00028 -0.00014 0.00111
F12 -0.00013 -0.00027 0.00031
F13 -0.00297 0.00033 0.00029
F14 0.00188 -0.00122 0.00240
F15 -0.00031 0.00026 -0.00266
F16 -0.00130 0.00280 -0.00128
F17 -0.00465 -0.00010 0.00209
F18 0.00207 0.00155 -0.00106
F19 0.00215 0.00031 -0.00058
F20 0.00644 0.00059 -0.00157
F21 -0.00031 0.00104 -0.00136
F22 0.00992 -0.01231 0.00801
F23 0.00108 0.00013 0.00012
F24 -0.00584 0.00271 -0.00077
F25 -0.00451 0.00069 0.00175
F26 0.00597 0.00011 -0.00188
F27 0.00081 0.00014 -0.00047
F28 0.00734 0.00574 0.00133
F29 0.00568 -0.00193 0.00207
F30 -0.00009 0.00013 0.00057
F31 0.02343 -0.01638 -0.00138
F32 0.00004 0.00072 -0.00305
F33 0.00699 0.00202 -0.00577
F34 -0.00735 -0.00113 0.00678
F35 -0.00052 -0.00082 -0.00094
F36 -0.00029 0.00021 -0.00079
S1 -0.00274 0.00018 0.00229
S2 -0.00340 0.00167 -0.00344
S3 -0.00029 0.00294 -0.00186
S4 0.00189 0.00153 0.00167
S5 0.00159 -0.00245 -0.00062
S6 0.00194 -0.00302 0.00037
Ca1 0.00454 0.00180 0.00239
Ca2 0.02536 -0.00189 0.00279
Ca3 -0.11780 0.02513 -0.01447
Ca4 -0.00585 -0.00221 0.00548
Ca5 -0.00188 -0.00082 0.00155
Ca6 -0.00026 -0.00355 0.00082
Sc1 0.00849 0.01493 0.01898
Sc2 -0.00691 -0.00319 0.00320
Sc3 -0.00759 -0.01414 -0.00808
Sc4 0.00147 0.00047 -0.00032
Cr1 -0.00110 -0.01676 -0.00204
Cr2 -0.00017 0.00115 0.00007
Cr3 0.04216 0.00529 -0.01454
Cr4 -0.00140 0.00004 -0.00110

Ca3 moved by -0.01500 0.00001 0.00000
F1 -0.01059 -0.00365 0.00301
F2 -0.00909 -0.00183 -0.00133
F3 0.00186 0.00033 0.00048
F4 -0.00012 0.00160 0.00069
F5 -0.00132 0.00076 -0.00163
F6 -0.00241 -0.00017 0.00253
F7 0.00016 -0.00070 0.00020
F8 0.00050 -0.00047 -0.00041
F9 0.00289 -0.00097 0.00085
F10 -0.00111 -0.00402 0.00076
F11 -0.00029 -0.00092 -0.00014
F12 0.00002 -0.00066 0.00058
F13 0.00120 0.00116 0.00081
F14 0.00050 0.00111 -0.00033
F15 -0.00025 -0.00046 -0.00167
F16 0.00391 -0.00128 -0.00019
F17 0.00185 0.00020 0.00019
F18 0.00207 -0.00140 0.00027
F19 0.00214 -0.00035 -0.00037
F20 -0.00402 -0.00198 0.00307
F21 0.00149 -0.00027 0.00039
F22 -0.01171 0.01356 -0.00847
F23 -0.00216 -0.00241 0.00111
F24 0.00751 -0.00228 0.00044
F25 0.00504 0.00161 -0.00228
F26 -0.00695 -0.00072 0.00096
F27 0.00139 0.00014 -0.00047
F28 -0.01248 -0.00473 0.00200
F29 -0.00551 0.00268 -0.00083
F30 -0.00059 0.00026 0.00091
F31 -0.02392 0.01480 0.00054
F32 0.00069 0.00195 0.00240
F33 -0.00714 -0.00110 0.00514
F34 0.00910 0.00316 -0.00415
F35 -0.00056 -0.00156 -0.00017
F36 0.00016 -0.00004 -0.00023
S1 -0.00257 0.00055 0.00231
S2 -0.00319 0.00180 -0.00387
S3 -0.00055 0.00277 -0.00178
S4 0.00192 0.00209 0.00199
S5 0.00135 -0.00292 -0.00105
S6 0.00258 -0.00295 0.00064
Ca1 0.00235 -0.00453 -0.00152
Ca2 -0.02731 0.00200 -0.00621
Ca3 0.11971 -0.02927 0.01295
Ca4 0.00731 0.00229 -0.00602
Ca5 -0.00357 0.00037 0.00031
Ca6 -0.00119 -0.00251 0.00163
Sc1 -0.01189 -0.01675 -0.01382
Sc2 0.00486 0.00353 -0.00474
Sc3 0.00825 0.01611 0.00565
Sc4 0.00227 0.00311 -0.00104
Cr1 0.00354 0.01871 0.00121
Cr2 -0.00009 -0.00078 -0.00152
Cr3 -0.04346 -0.00540 0.01106
Cr4 -0.00240 0.00037 -0.00085

Ca3 moved by 0.00099 0.01497 0.00000
F1 0.00260 0.01456 0.00114
F2 -0.00145 0.00757 -0.00176
F3 -0.00164 -0.00324 0.00308
F4 -0.00015 0.00265 0.00218
F5 -0.00126 0.00396 -0.00637
F6 -0.00029 -0.00262 0.00652
F7 -0.00026 -0.00049 -0.00103
F8 0.00190 -0.00050 -0.00332
F9 0.00196 -0.00401 0.00372
F10 -0.00113 -0.01237 0.00182
F11 0.00014 0.00060 0.00062
F12 -0.00024 -0.00157 0.00104
F13 -0.00032 0.00326 0.00001
F14 0.00026 -0.00057 0.00412
F15 -0.00043 -0.00042 -0.00160
F16 0.00383 -0.00193 -0.00163
F17 -0.00172 0.00010 0.00544
F18 0.00233 -0.00424 0.00184
F19 0.00287 -0.00211 -0.00020
F20 0.00459 0.00840 -0.00174
F21 0.00179 -0.00042 0.00199
F22 -0.00904 0.01669 -0.00544
F23 -0.00222 -0.00743 -0.00401
F24 -0.00325 0.01274 -0.00177
F25 0.00097 -0.00213 -0.00303
F26 -0.00094 0.01207 -0.00365
F27 0.00028 0.00103 -0.00138
F28 0.00538 0.03433 0.00826
F29 -0.00083 -0.00556 -0.00243
F30 0.00056 0.00110 -0.00047
F31 -0.02140 0.02229 0.00218
F32 -0.00019 0.00056 -0.00798
F33 0.00366 0.01203 -0.00388
F34 -0.00146 0.01185 0.00014
F35 -0.00144 -0.00487 -0.00077
F36 -0.00034 0.00187 -0.00120
S1 -0.00229 0.00027 0.00237
S2 -0.00390 0.00183 -0.00537
S3 -0.00049 0.00226 -0.00104
S4 0.00084 0.00263 0.00196
S5 0.00155 -0.00271 -0.00052
S6 0.00344 -0.00115 0.00085
Ca1 0.00963 0.01475 0.00100
Ca2 -0.00354 -0.01534 -0.01014
Ca3 0.01963 -0.14879 -0.00262
Ca4 -0.00091 -0.00990 -0.00660
Ca5 -0.00295 0.00565 -0.00385
Ca6 -0.00064 -0.00259 0.00004
Sc1 0.01428 0.00921 0.02753
Sc2 -0.00062 0.00320 -0.01808
Sc3 -0.01480 0.00683 0.02749
Sc4 0.00306 0.00841 0.00075
Cr1 -0.00448 0.03154 -0.00075
Cr2 0.00034 -0.00391 0.00546
Cr3 0.00158 -0.01227 -0.01118
Cr4 -0.00267 -0.00317 0.00221

Ca3 moved by -0.00099 -0.01497 0.00000
F1 -0.00270 -0.01417 0.00071
F2 0.00143 -0.00790 0.00218
F3 0.00056 0.00086 -0.00034
F4 0.00095 -0.00168 -0.00339
F5 0.00129 -0.00326 0.00600
F6 -0.00038 0.00410 -0.00408
F7 0.00051 -0.00033 0.00117
F8 -0.00191 -0.00014 0.00390
F9 -0.00204 0.00355 -0.00435
F10 -0.00018 0.01218 0.00007
F11 -0.00015 -0.00166 0.00034
F12 0.00012 0.00065 -0.00016
F13 -0.00146 -0.00174 0.00114
F14 0.00215 0.00042 -0.00204
F15 -0.00013 0.00024 -0.00275
F16 -0.00119 0.00348 0.00016
F17 -0.00106 0.00003 -0.00328
F18 0.00181 0.00438 -0.00265
F19 0.00143 0.00208 -0.00077
F20 -0.00230 -0.00987 0.00326
F21 -0.00063 0.00116 -0.00295
F22 0.00776 -0.01617 0.00546
F23 0.00115 0.00512 0.00518
F24 0.00496 -0.01240 0.00138
F25 -0.00048 0.00440 0.00252
F26 -0.00009 -0.01290 0.00235
F27 0.00191 -0.00076 0.00044
F28 -0.00997 -0.03018 -0.00347
F29 0.00107 0.00637 0.00374
F30 -0.00125 -0.00071 0.00196
F31 0.02151 -0.02378 -0.00307
F32 0.00093 0.00210 0.00732
F33 -0.00359 -0.01096 0.00312
F34 0.00223 -0.00993 0.00231
F35 0.00035 0.00249 -0.00036
F36 0.00021 -0.00172 0.00016
S1 -0.00301 0.00046 0.00224
S2 -0.00270 0.00162 -0.00194
S3 -0.00035 0.00344 -0.00259
S4 0.00296 0.00099 0.00170
S5 0.00140 -0.00266 -0.00115
S6 0.00110 -0.00480 0.00015
Ca1 -0.00255 -0.01741 -0.00014
Ca2 0.00154 0.01576 0.00635
Ca3 -0.01879 0.14239 0.00012
Ca4 0.00232 0.00995 0.00612
Ca5 -0.00249 -0.00608 0.00572
Ca6 -0.00080 -0.00349 0.00247
Sc1 -0.01802 -0.01076 -0.02240
Sc2 -0.00143 -0.00280 0.01668
Sc3 0.01499 -0.00502 -0.02955
Sc4 0.00070 -0.00483 -0.00205
Cr1 0.00717 -0.02969 -0.00011
Cr2 -0.00061 0.00430 -0.00689
Cr3 -0.00292 0.01170 0.00821
Cr4 -0.00112 0.00354 -0.00416

Ca3 moved by 0.00208 0.00369 0.01439
F1 -0.00269 0.00125 0.01075
F2 0.00741 0.00609 0.01819
F3 -0.00219 0.00399 0.00694
F4 0.00116 -0.00140 -0.00611
F5 -0.00065 0.00150 -0.00995
F6 -0.00193 0.00470 0.00760
F7 -0.00028 -0.00108 -0.00209
F8 0.00204 -0.00180 -0.00462
F9 0.00109 -0.00059 0.00348
F10 -0.00069 -0.00357 0.00286
F11 0.00161 -0.00284 -0.00603
F12 -0.00117 -0.00038 -0.00158
F13 -0.00097 -0.00217 -0.00580
F14 0.00373 0.00321 0.00086
F15 -0.00022 0.00148 -0.00766
F16 0.00532 -0.00318 0.00167
F17 -0.00238 0.00152 -0.00136
F18 0.00172 0.00451 -0.00256
F19 0.00267 -0.00017 -0.00255
F20 0.00433 0.00041 0.01242
F21 -0.00241 0.00431 -0.00302
F22 0.00721 -0.00552 0.01478
F23 -0.00312 -0.00672 -0.00231
F24 -0.00138 0.00079 0.00029
F25 -0.00403 -0.00194 0.00206
F26 -0.00668 -0.00193 0.00736
F27 0.00052 0.00023 -0.00273
F28 0.00073 0.01879 0.01561
F29 0.00351 -0.00515 0.00393
F30 0.00024 0.00023 -0.00210
F31 -0.00316 0.00541 0.00777
F32 -0.00085 -0.00050 -0.00887
F33 -0.00009 0.00538 0.01389
F34 -0.00258 0.00060 0.01877
F35 -0.00067 -0.00217 -0.00123
F36 -0.00140 -0.00261 -0.00533
S1 -0.00269 -0.00005 0.00163
S2 -0.00301 0.00080 -0.00403
S3 -0.00058 0.00246 -0.00132
S4 0.00190 0.00230 0.00143
S5 0.00169 -0.00252 0.00023
S6 0.00186 -0.00198 0.00131
Ca1 0.00815 0.00660 -0.00607
Ca2 0.00579 -0.01050 -0.00841
Ca3 -0.02177 -0.03629 -0.13402
Ca4 0.00610 -0.01130 0.02632
Ca5 -0.00261 -0.00189 0.00136
Ca6 -0.00036 -0.00326 0.00828
Sc1 0.01924 0.02457 0.00205
Sc2 -0.00507 -0.02289 0.01448
Sc3 -0.01109 0.02640 0.01961
Sc4 0.00252 0.00276 0.00663
Cr1 -0.00047 0.00724 -0.01254
Cr2 0.00012 0.00275 0.01524
Cr3 -0.00066 -0.00968 -0.01721
Cr4 -0.00260 0.00374 0.01168

Ca3 moved by -0.00208 -0.00369 -0.01439
F1 0.00192 -0.00072 -0.00820
F2 -0.00682 -0.00703 -0.01586
F3 0.00115 -0.00642 -0.00424
F4 -0.00035 0.00240 0.00488
F5 0.00070 -0.00084 0.00955
F6 0.00128 -0.00323 -0.00502
F7 0.00053 0.00023 0.00225
F8 -0.00206 0.00114 0.00522
F9 -0.00115 0.00012 -0.00405
F10 -0.00063 0.00332 -0.00097
F11 -0.00164 0.00177 0.00702
F12 0.00104 -0.00056 0.00247
F13 -0.00082 0.00367 0.00693
F14 -0.00129 -0.00331 0.00125
F15 -0.00033 -0.00169 0.00335
F16 -0.00266 0.00470 -0.00310
F17 -0.00039 -0.00141 0.00351
F18 0.00242 -0.00433 0.00176
F19 0.00163 0.00012 0.00159
F20 -0.00192 -0.00167 -0.01129
F21 0.00354 -0.00351 0.00205
F22 -0.00835 0.00615 -0.01456
F23 0.00203 0.00441 0.00353
F24 0.00313 -0.00043 -0.00074
F25 0.00460 0.00423 -0.00263
F26 0.00543 0.00058 -0.01004
F27 0.00168 0.00005 0.00179
F28 -0.00566 -0.01626 -0.01181
F29 -0.00334 0.00594 -0.00274
F30 -0.00093 0.00016 0.00359
F31 0.00141 -0.00536 -0.00854
F32 0.00162 0.00319 0.00817
F33 0.00110 -0.00361 -0.01479
F34 0.00335 0.00129 -0.01626
F35 -0.00042 -0.00021 0.00014
F36 0.00129 0.00276 0.00431
S1 -0.00261 0.00077 0.00297
S2 -0.00358 0.00266 -0.00327
S3 -0.00026 0.00324 -0.00231
S4 0.00191 0.00132 0.00222
S5 0.00125 -0.00285 -0.00188
S6 0.00266 -0.00399 -0.00030
Ca1 -0.00117 -0.00933 0.00685
Ca2 -0.00766 0.01069 0.00446
Ca3 0.02414 0.02976 0.13167
Ca4 -0.00480 0.01166 -0.02722
Ca5 -0.00283 0.00146 0.00046
Ca6 -0.00107 -0.00277 -0.00579
Sc1 -0.02311 -0.02645 0.00353
Sc2 0.00295 0.02290 -0.01588
Sc3 0.01132 -0.02416 -0.02189
Sc4 0.00124 0.00085 -0.00800
Cr1 0.00300 -0.00500 0.01174
Cr2 -0.00040 -0.00240 -0.01663
Cr3 -0.00069 0.00928 0.01441
Cr4 -0.00118 -0.00333 -0.01364

Ca4 moved by 0.01500 -0.00001 0.00000
F1 -0.00006 -0.00007 0.00119
F2 0.00015 0.00021 -0.00045
F3 -0.00340 -0.00063 0.00216
F4 0.00072 -0.00195 -0.00215
F5 -0.00008 0.00055 -0.00244
F6 -0.00020 0.00070 0.00094
F7 0.00286 -0.00231 0.00178
F8 -0.00285 -0.00123 0.00124
F9 -0.00015 -0.00014 -0.00042
F10 -0.00069 -0.00002 0.00085
F11 0.00842 -0.00001 0.00358
F12 -0.00024 -0.00155 0.00219
F13 -0.00105 0.00303 0.00384
F14 0.00104 0.00000 0.00092
F15 0.00774 -0.00385 0.00084
F16 0.00110 0.00081 -0.00048
F17 0.00010 -0.00416 0.00583
F18 0.00231 0.00056 -0.00071
F19 0.00160 0.00056 -0.00145
F20 0.02033 0.00127 0.01827
F21 0.00073 0.00055 -0.00053
F22 0.00266 -0.00130 0.00120
F23 -0.00043 -0.00160 0.00034
F24 -0.00461 -0.00320 0.00407
F25 -0.00009 0.00080 -0.00011
F26 0.00597 0.00239 -0.00074
F27 -0.00292 0.00128 -0.00100
F28 -0.00185 0.00015 0.00090
F29 0.00081 0.00038 0.00071
F30 0.00418 0.00183 0.00086
F31 -0.00134 0.00077 -0.00089
F32 0.00077 -0.00043 0.00105
F33 0.00123 0.00077 0.00020
F34 -0.00254 0.00042 0.00250
F35 0.00011 -0.00121 -0.00082
F36 0.00987 -0.00175 0.00264
S1 -0.00255 0.00046 0.00255
S2 -0.00352 0.00244 -0.00312
S3 -0.00029 0.00314 -0.00190
S4 0.00181 0.00073 0.00052
S5 0.00140 -0.00271 -0.00037
S6 0.00262 -0.00312 0.00027
Ca1 0.00393 -0.00096 0.00060
Ca2 -0.00046 -0.00036 -0.00247
Ca3 -0.00585 -0.00382 0.00601
Ca4 -0.10081 0.00533 -0.03497
Ca5 -0.00225 -0.00027 0.00089
Ca6 0.02465 -0.00407 0.01190
Sc1 -0.00597 0.00434 -0.00160
Sc2 -0.00153 0.00001 0.00050
Sc3 0.00079 0.00073 -0.00070
Sc4 -0.00343 0.00290 0.00321
Cr1 0.00130 0.00030 -0.00012
Cr2 -0.00161 0.01332 0.00550
Cr3 0.04236 0.00074 -0.01739
Cr4 -0.00060 -0.01079 -0.01525

Ca4 moved by -0.01500 0.00001 0.00000
F1 -0.00009 0.00032 0.00060
F2 -0.00021 -0.00045 0.00068
F3 0.00237 -0.00187 0.00049
F4 0.00009 0.00294 0.00093
F5 0.00012 0.00013 0.00207
F6 -0.00045 0.00076 0.00158
F7 -0.00257 0.00145 -0.00161
F8 0.00282 0.00060 -0.00061
F9 0.00009 -0.00031 -0.00019
F10 -0.00061 -0.00017 0.00104
F11 -0.00724 -0.00145 -0.00342
F12 0.00016 0.00059 -0.00127
F13 -0.00072 -0.00152 -0.00269
F14 0.00137 -0.00011 0.00117
F15 -0.00824 0.00366 -0.00521
F16 0.00153 0.00072 -0.00097
F17 -0.00472 0.00496 -0.00358
F18 0.00183 -0.00038 -0.00011
F19 0.00267 -0.00061 0.00049
F20 -0.01633 -0.00263 -0.01453
F21 0.00041 0.00024 -0.00044
F22 -0.00356 0.00158 -0.00047
F23 -0.00066 -0.00072 0.00085
F24 0.00627 0.00374 -0.00459
F25 0.00061 0.00149 -0.00042
F26 -0.00686 -0.00266 -0.00029
F27 0.00510 -0.00100 0.00007
F28 -0.00319 0.00090 0.00237
F29 -0.00062 0.00036 0.00055
F30 -0.00485 -0.00143 0.00060
F31 -0.00029 -0.00074 0.00001
F32 -0.00004 0.00311 -0.00174
F33 -0.00020 0.00106 -0.00096
F34 0.00318 0.00143 -0.00012
F35 -0.00118 -0.00117 -0.00030
F36 -0.01058 0.00143 -0.00432
S1 -0.00276 0.00025 0.00204
S2 -0.00304 0.00104 -0.00421
S3 -0.00055 0.00257 -0.00174
S4 0.00201 0.00288 0.00313
S5 0.00154 -0.00265 -0.00129
S6 0.00190 -0.00284 0.00077
Ca1 0.00303 -0.00175 0.00026
Ca2 -0.00150 0.00061 -0.00128
Ca3 0.00731 -0.00147 -0.00785
Ca4 0.10165 -0.00579 0.03393
Ca5 -0.00319 -0.00017 0.00096
Ca6 -0.02610 -0.00185 -0.00983
Sc1 0.00267 -0.00598 0.00693
Sc2 -0.00057 0.00019 -0.00194
Sc3 -0.00036 0.00123 -0.00164
Sc4 0.00712 0.00067 -0.00441
Cr1 0.00117 0.00170 -0.00075
Cr2 0.00138 -0.01294 -0.00691
Cr3 -0.04369 -0.00107 0.01495
Cr4 -0.00323 0.01110 0.01319

Ca4 moved by 0.00099 0.01497 0.00000
F1 -0.00001 0.00149 0.00085
F2 -0.00017 -0.00116 0.00130
F3 -0.00094 0.00119 0.00015
F4 0.00055 -0.00496 -0.00261
F5 -0.00066 0.00168 -0.00488
F6 -0.00057 0.00007 0.00296
F7 -0.00210 0.00603 -0.00156
F8 0.00108 0.00222 -0.00164
F9 0.00059 -0.00158 0.00156
F10 -0.00110 -0.00375 0.00015
F11 -0.00101 0.00954 0.00076
F12 -0.00177 0.00004 0.00319
F13 -0.00073 0.00005 -0.00155
F14 0.00106 -0.00144 0.00218
F15 -0.00398 0.01741 -0.01161
F16 0.00025 0.00209 -0.00207
F17 -0.00184 0.00939 -0.00172
F18 0.00223 -0.00323 0.00194
F19 0.00386 -0.00013 0.00190
F20 0.00705 0.00639 0.00333
F21 0.00103 -0.00121 0.00091
F22 -0.00102 0.00926 0.00028
F23 0.00035 0.00111 0.00106
F24 -0.00554 0.00661 0.00424
F25 -0.00384 -0.00337 0.00097
F26 -0.00883 0.03887 -0.02114
F27 -0.00067 -0.00065 -0.00188
F28 -0.00192 0.00241 0.00044
F29 0.00350 -0.00506 0.00306
F30 0.00131 -0.00194 -0.00376
F31 0.00001 -0.00154 0.00165
F32 -0.00191 -0.00483 -0.00245
F33 -0.00106 0.00156 0.00552
F34 0.00082 0.00301 -0.00089
F35 -0.00185 -0.00112 0.00156
F36 0.00569 0.01176 0.00360
S1 -0.00213 0.00009 0.00311
S2 -0.00367 0.00186 -0.00033
S3 -0.00086 0.00382 -0.00048
S4 -0.00098 0.00121 0.00146
S5 0.00201 -0.00035 -0.00139
S6 0.00446 -0.00234 -0.00305
Ca1 0.00406 -0.00230 0.00277
Ca2 -0.00025 0.00027 -0.00365
Ca3 -0.00190 -0.01240 -0.00957
Ca4 -0.00006 -0.09702 0.03629
Ca5 -0.00278 0.00233 -0.00289
Ca6 -0.00480 -0.01723 -0.00288
Sc1 0.01596 0.02330 -0.01097
Sc2 -0.00153 0.00572 -0.00341
Sc3 0.00021 -0.00394 0.00365
Sc4 0.00535 -0.00241 -0.01662
Cr1 0.00011 0.00823 -0.00441
Cr2 0.00515 0.01551 0.01261
Cr3 -0.00080 -0.01747 0.00352
Cr4 -0.00522 -0.00310 0.01045

Ca4 moved by -0.00099 -0.01497 0.00000
F1 -0.00014 -0.00126 0.00096
F2 0.00011 0.00090 -0.00104
F3 -0.00011 -0.00355 0.00257
F4 0.00026 0.00593 0.00141
F5 0.00071 -0.00103 0.00455
F6 -0.00007 0.00138 -0.00045
F7 0.00236 -0.00687 0.00170
F8 -0.00110 -0.00288 0.00222
F9 -0.00066 0.00113 -0.00218
F10 -0.00022 0.00358 0.00171
F11 0.00107 -0.01064 0.00009
F12 0.00166 -0.00093 -0.00230
F13 -0.00105 0.00142 0.00266
F14 0.00135 0.00131 -0.00008
F15 0.00313 -0.01714 0.00623
F16 0.00238 -0.00054 0.00062
F17 -0.00108 -0.00925 0.00392
F18 0.00191 0.00342 -0.00274
F19 0.00042 0.00012 -0.00288
F20 -0.00503 -0.00810 -0.00149
F21 0.00012 0.00199 -0.00187
F22 0.00036 -0.00909 0.00024
F23 -0.00143 -0.00341 0.00013
F24 0.00733 -0.00636 -0.00467
F25 0.00439 0.00566 -0.00152
F26 0.00815 -0.04232 0.02269
F27 0.00289 0.00089 0.00095
F28 -0.00314 -0.00134 0.00284
F29 -0.00332 0.00582 -0.00184
F30 -0.00203 0.00233 0.00534
F31 -0.00166 0.00152 -0.00254
F32 0.00271 0.00755 0.00182
F33 0.00212 0.00024 -0.00634
F34 -0.00020 -0.00122 0.00341
F35 0.00078 -0.00124 -0.00268
F36 -0.00638 -0.01203 -0.00525
S1 -0.00317 0.00064 0.00149
S2 -0.00288 0.00178 -0.00688
S3 0.00002 0.00190 -0.00315
S4 0.00476 0.00239 0.00221
S5 0.00093 -0.00500 -0.00029
S6 0.00010 -0.00361 0.00403
Ca1 0.00292 -0.00049 -0.00192
Ca2 -0.00172 0.00006 -0.00011
Ca3 0.00348 0.00730 0.00773
Ca4 0.00232 0.10000 -0.03774
Ca5 -0.00266 -0.00280 0.00473
Ca6 0.00340 0.01105 0.00548
Sc1 -0.01973 -0.02507 0.01653
Sc2 -0.00057 -0.00550 0.00195
Sc3 0.00020 0.00590 -0.00599
Sc4 -0.00162 0.00590 0.01534
Cr1 0.00239 -0.00621 0.00362
Cr2 -0.00554 -0.01507 -0.01421
Cr3 -0.00053 0.01707 -0.00668
Cr4 0.00148 0.00369 -0.01237

Ca4 moved by 0.00208 0.00369 0.01439
F1 0.00024 -0.00227 -0.00464
F2 0.00016 0.00154 -0.00459
F3 0.00034 -0.00737 -0.00149
F4 0.00082 -0.00590 -0.00407
F5 -0.00125 0.00028 -0.00639
F6 0.00038 0.00072 -0.00197
F7 0.00174 -0.00062 -0.00550
F8 0.00158 -0.00075 -0.00508
F9 -0.00088 0.00092 -0.00291
F10 -0.00064 0.00056 -0.00013
F11 -0.00232 0.00128 0.00741
F12 0.00265 0.00442 -0.00173
F13 -0.00037 -0.00357 -0.00623
F14 0.00064 0.00056 -0.00039
F15 0.00599 -0.01084 0.01675
F16 0.00015 0.00047 -0.00435
F17 -0.00407 0.00095 0.01979
F18 0.00183 0.00590 -0.00208
F19 -0.00050 0.00336 -0.00408
F20 0.02241 0.00162 0.02627
F21 0.00089 0.00103 -0.00133
F22 0.00421 0.00200 0.00876
F23 -0.00194 -0.00335 -0.00434
F24 0.00075 0.00631 0.00342
F25 0.00173 0.00243 -0.00033
F26 0.00589 -0.00791 0.01521
F27 0.00078 -0.00290 -0.00070
F28 -0.00130 -0.00264 -0.00505
F29 -0.00111 0.00236 -0.00043
F30 0.00013 -0.00406 -0.00085
F31 -0.00200 0.00373 -0.00235
F32 0.00044 -0.00079 0.01043
F33 0.00217 0.00340 -0.00268
F34 0.00026 0.00227 -0.00460
F35 0.00180 -0.00046 -0.00540
F36 0.00815 -0.00020 0.01049
S1 -0.00247 0.00060 0.00382
S2 -0.00408 0.00574 -0.00054
S3 0.00048 0.00380 -0.00092
S4 0.00109 0.00112 0.00168
S5 0.00078 -0.00184 -0.00234
S6 0.00366 -0.00420 -0.00286
Ca1 0.00304 0.00253 0.00892
Ca2 -0.00116 -0.00038 0.00620
Ca3 0.00487 -0.01179 0.02561
Ca4 -0.04523 0.01415 -0.14063
Ca5 -0.00276 -0.00489 0.00420
Ca6 0.01018 -0.01485 0.00086
Sc1 -0.00820 -0.01394 -0.00427
Sc2 -0.00169 -0.00144 0.00677
Sc3 0.00062 0.00531 0.01598
Sc4 -0.00152 -0.00931 0.02379
Cr1 0.00166 -0.00285 0.00389
Cr2 0.00299 0.02553 0.00485
Cr3 -0.00325 0.00222 -0.00375
Cr4 -0.00857 0.01197 0.01386

Ca4 moved by -0.00208 -0.00369 -0.01439
F1 -0.00037 0.00253 0.00643
F2 -0.00023 -0.00177 0.00482
F3 -0.00138 0.00493 0.00421
F4 -0.00001 0.00690 0.00285
F5 0.00130 0.00041 0.00603
F6 -0.00103 0.00074 0.00451
F7 -0.00154 -0.00020 0.00572
F8 -0.00159 0.00010 0.00566
F9 0.00082 -0.00137 0.00232
F10 -0.00067 -0.00076 0.00203
F11 0.00288 -0.00255 -0.00686
F12 -0.00279 -0.00537 0.00260
F13 -0.00140 0.00507 0.00734
F14 0.00177 -0.00067 0.00249
F15 -0.00699 0.01185 -0.02249
F16 0.00249 0.00106 0.00291
F17 0.00123 -0.00085 -0.01754
F18 0.00230 -0.00575 0.00127
F19 0.00481 -0.00341 0.00311
F20 -0.01826 -0.00310 -0.02290
F21 0.00025 -0.00024 0.00036
F22 -0.00530 -0.00154 -0.00690
F23 0.00086 0.00103 0.00554
F24 0.00091 -0.00591 -0.00377
F25 -0.00123 -0.00016 -0.00018
F26 -0.00679 0.00696 -0.01594
F27 0.00142 0.00317 -0.00025
F28 -0.00377 0.00369 0.00830
F29 0.00133 -0.00164 0.00169
F30 -0.00084 0.00449 0.00234
F31 0.00034 -0.00369 0.00149
F32 0.00031 0.00347 -0.01118
F33 -0.00111 -0.00154 0.00195
F34 0.00034 -0.00045 0.00709
F35 -0.00290 -0.00193 0.00430
F36 -0.00946 -0.00056 -0.01263
S1 -0.00283 0.00011 0.00077
S2 -0.00250 -0.00216 -0.00674
S3 -0.00132 0.00190 -0.00270
S4 0.00273 0.00250 0.00198
S5 0.00216 -0.00354 0.00068
S6 0.00087 -0.00176 0.00388
Ca1 0.00394 -0.00524 -0.00812
Ca2 -0.00080 0.00064 -0.00997
Ca3 -0.00324 0.00632 -0.02709
Ca4 0.04624 -0.01409 0.13971
Ca5 -0.00268 0.00447 -0.00236
Ca6 -0.01179 0.00887 0.00175
Sc1 0.00474 0.01243 0.00953
Sc2 -0.00040 0.00163 -0.00822
Sc3 -0.00023 -0.00335 -0.01832
Sc4 0.00528 0.01304 -0.02524
Cr1 0.00082 0.00487 -0.00479
Cr2 -0.00335 -0.02532 -0.00626
Cr3 0.00191 -0.00268 0.00052
Cr4 0.00492 -0.01161 -0.01576

Ca5 moved by 0.01500 -0.00001 0.00000
F1 -0.00008 -0.00042 0.00120
F2 -0.00189 0.00090 -0.00053
F3 -0.00017 -0.00156 0.00053
F4 -0.00130 0.00036 -0.00063
F5 -0.00022 0.00033 -0.00014
F6 -0.00819 0.00224 0.00030
F7 -0.00043 -0.00244 0.00091
F8 0.00160 0.00084 0.00011
F9 0.00582 -0.00250 0.00725
F10 -0.00157 -0.00010 -0.00130
F11 0.00046 -0.00074 0.00072
F12 0.00882 0.00111 -0.00088
F13 -0.00040 0.00099 0.00063
F14 0.00420 0.00472 -0.00034
F15 -0.00355 0.00011 -0.00199
F16 0.00368 0.00020 -0.00051
F17 -0.00148 0.00027 0.00043
F18 -0.01516 0.00205 0.00088
F19 0.02335 -0.02335 0.00901
F20 0.00101 -0.00072 0.00087
F21 0.01002 -0.01845 -0.00395
F22 -0.00032 0.00016 0.00018
F23 -0.00543 0.00000 0.00161
F24 0.00097 0.00026 -0.00025
F25 0.00110 0.00131 -0.00133
F26 -0.00052 -0.00021 -0.00051
F27 0.00142 -0.00010 -0.00043
F28 -0.00316 0.00050 0.00198
F29 -0.00122 0.00040 0.00005
F30 -0.00051 0.00017 0.00083
F31 -0.00109 0.00110 -0.00090
F32 0.00034 0.00111 -0.00050
F33 0.00090 0.00086 0.00074
F34 0.00045 0.00101 0.00108
F35 0.01636 0.01322 0.01170
F36 -0.00024 0.00025 -0.00062
S1 -0.00386 -0.00100 0.00465
S2 -0.00347 0.00116 -0.00352
S3 -0.00310 0.00289 -0.00301
S4 0.00193 0.00174 0.00072
S5 0.00294 -0.00166 -0.00003
S6 0.00382 -0.00240 -0.00062
Ca1 0.00549 0.00385 0.00484
Ca2 -0.00818 -0.00095 -0.00154
Ca3 0.00163 -0.00291 -0.00081
Ca4 0.00116 -0.00003 -0.00038
Ca5 -0.10936 0.01637 -0.02670
Ca6 -0.00664 -0.00590 0.00636
Sc1 -0.00239 -0.00116 0.00254
Sc2 0.03913 -0.00386 0.00104
Sc3 -0.00032 -0.00101 -0.00240
Sc4 0.04714 0.01162 -0.01187
Cr1 0.00485 -0.00187 0.00753
Cr2 0.00028 0.00045 -0.00065
Cr3 -0.00103 -0.00025 -0.00091
Cr4 -0.00340 0.00102 -0.00146

Ca5 moved by -0.01500 0.00001 0.00000
F1 -0.00005 0.00068 0.00060
F2 0.00180 -0.00118 0.00079
F3 -0.00086 -0.00088 0.00217
F4 0.00211 0.00059 -0.00062
F5 0.00026 0.00035 -0.00022
F6 0.00750 -0.00087 0.00240
F7 0.00066 0.00165 -0.00076
F8 -0.00162 -0.00148 0.00049
F9 -0.00588 0.00203 -0.00785
F10 0.00023 -0.00011 0.00321
F11 -0.00048 -0.00032 0.00025
F12 -0.00917 -0.00232 0.00203
F13 -0.00137 0.00053 0.00051
F14 -0.00125 -0.00405 0.00237
F15 0.00299 -0.00028 -0.00238
F16 -0.00104 0.00132 -0.00094
F17 -0.00130 -0.00015 0.00177
F18 0.01933 -0.00196 -0.00182
F19 -0.01777 0.02163 -0.00903
F20 0.00107 -0.00089 0.00102
F21 -0.00929 0.02028 0.00311
F22 -0.00031 0.00004 0.00031
F23 0.00435 -0.00225 -0.00039
F24 0.00073 0.00013 -0.00016
F25 -0.00058 0.00099 0.00078
F26 -0.00032 -0.00032 -0.00040
F27 0.00078 0.00038 -0.00051
F28 -0.00190 0.00056 0.00130
F29 0.00139 0.00036 0.00119
F30 -0.00018 0.00022 0.00065
F31 -0.00059 -0.00107 0.00002
F32 0.00042 0.00158 -0.00019
F33 0.00018 0.00098 -0.00153
F34 0.00017 0.00083 0.00137
F35 -0.01876 -0.01711 -0.01340
F36 0.00012 -0.00008 -0.00041
S1 -0.00142 0.00172 -0.00008
S2 -0.00312 0.00230 -0.00379
S3 0.00226 0.00282 -0.00066
S4 0.00188 0.00189 0.00296
S5 -0.00003 -0.00374 -0.00163
S6 0.00072 -0.00356 0.00162
Ca1 0.00152 -0.00662 -0.00404
Ca2 0.00621 0.00110 -0.00219
Ca3 -0.00006 -0.00234 -0.00095
Ca4 0.00022 0.00015 -0.00021
Ca5 0.10389 -0.01489 0.02775
Ca6 0.00514 -0.00015 -0.00388
Sc1 -0.00121 -0.00051 0.00283
Sc2 -0.04114 0.00463 -0.00251
Sc3 0.00069 0.00294 0.00004
Sc4 -0.04340 -0.00860 0.01076
Cr1 -0.00207 0.00390 -0.00843
Cr2 -0.00055 -0.00006 -0.00076
Cr3 -0.00030 -0.00017 -0.00209
Cr4 -0.00038 -0.00065 -0.00050

Ca5 moved by 0.00099 0.01497 0.00000
F1 -0.00200 -0.00819 -0.00010
F2 0.00120 -0.00617 0.00429
F3 -0.00008 -0.00285 -0.00077
F4 0.00102 -0.00591 -0.00761
F5 0.00074 -0.00376 0.00189
F6 -0.00087 0.00652 0.00648
F7 0.00156 -0.00808 0.00252
F8 -0.00137 -0.00663 0.00162
F9 0.00144 0.01288 -0.01172
F10 -0.00071 0.00702 -0.00275
F11 -0.00086 -0.00357 0.00153
F12 0.00107 0.00784 0.00209
F13 -0.00111 -0.00613 -0.00302
F14 0.00286 0.01701 -0.00222
F15 -0.00085 -0.00122 0.00598
F16 0.00326 -0.00603 -0.00233
F17 -0.00143 -0.00016 0.00502
F18 0.00096 0.02278 -0.00413
F19 -0.01326 0.02440 -0.00799
F20 0.00109 -0.00139 0.00213
F21 -0.01164 0.04068 0.00466
F22 0.00005 -0.00083 0.00094
F23 -0.00192 -0.00848 -0.00243
F24 0.00146 -0.00202 0.00082
F25 -0.00074 0.00138 0.00196
F26 -0.00103 -0.00213 0.00149
F27 0.00262 -0.00257 -0.00007
F28 -0.00238 -0.00352 -0.00047
F29 0.00184 0.00071 0.00248
F30 -0.00201 -0.00221 0.00127
F31 0.00025 -0.00044 0.00183
F32 0.00039 0.00099 0.00137
F33 -0.00057 -0.00007 0.00436
F34 0.00028 -0.00251 0.00406
F35 0.01219 0.02013 0.00866
F36 0.00052 -0.00405 -0.00001
S1 -0.00270 -0.00194 0.00225
S2 -0.00326 0.00244 -0.00392
S3 -0.00111 0.00319 0.00095
S4 0.00211 0.00143 0.00145
S5 0.00226 -0.00063 0.00004
S6 0.00160 -0.00347 0.00110
Ca1 0.00626 0.00540 0.01254
Ca2 -0.00177 0.02397 -0.01549
Ca3 0.00026 0.00325 -0.00406
Ca4 0.00067 0.00264 -0.00583
Ca5 0.00648 -0.15537 0.03362
Ca6 -0.00413 0.00451 -0.01617
Sc1 -0.00141 0.00059 -0.00414
Sc2 -0.00251 -0.00146 0.00501
Sc3 -0.00215 0.02185 0.00105
Sc4 0.01433 0.00028 -0.01486
Cr1 -0.00443 -0.00809 -0.00923
Cr2 -0.00025 0.00985 0.00058
Cr3 -0.00026 0.00378 -0.00460
Cr4 -0.00179 0.01434 -0.00212

Ca5 moved by -0.00099 -0.01497 0.00000
F1 0.00184 0.00843 0.00190
F2 -0.00124 0.00592 -0.00403
F3 -0.00096 0.00039 0.00348
F4 -0.00021 0.00689 0.00636
F5 -0.00071 0.00444 -0.00227
F6 0.00021 -0.00500 -0.00390
F7 -0.00129 0.00723 -0.00237
F8 0.00134 0.00602 -0.00105
F9 -0.00164 -0.01332 0.01080
F10 -0.00061 -0.00725 0.00465
F11 0.00085 0.00249 -0.00057
F12 -0.00147 -0.00916 -0.00072
F13 -0.00065 0.00760 0.00413
F14 0.00067 -0.01543 0.00406
F15 0.00029 0.00101 -0.01029
F16 -0.00062 0.00762 0.00092
F17 -0.00135 0.00027 -0.00281
F18 0.00316 -0.02255 0.00332
F19 0.01891 -0.02536 0.00784
F20 0.00100 -0.00022 -0.00023
F21 0.01105 -0.03713 -0.00516
F22 -0.00070 0.00103 -0.00045
F23 0.00079 0.00614 0.00362
F24 0.00023 0.00242 -0.00122
F25 0.00127 0.00092 -0.00254
F26 0.00018 0.00160 -0.00239
F27 -0.00043 0.00285 -0.00089
F28 -0.00269 0.00457 0.00375
F29 -0.00168 0.00006 -0.00124
F30 0.00133 0.00260 0.00020
F31 -0.00191 0.00050 -0.00270
F32 0.00036 0.00171 -0.00207
F33 0.00162 0.00194 -0.00509
F34 0.00035 0.00434 -0.00158
F35 -0.01493 -0.02379 -0.01040
F36 -0.00064 0.00420 -0.00104
S1 -0.00256 0.00269 0.00229
S2 -0.00333 0.00103 -0.00340
S3 0.00027 0.00249 -0.00457
S4 0.00170 0.00220 0.00225
S5 0.00064 -0.00477 -0.00170
S6 0.00292 -0.00249 -0.00008
Ca1 0.00067 -0.00811 -0.01177
Ca2 -0.00023 -0.02346 0.01148
Ca3 0.00133 -0.00852 0.00227
Ca4 0.00071 -0.00249 0.00523
Ca5 -0.01048 0.15277 -0.03236
Ca6 0.00275 -0.01053 0.01876
Sc1 -0.00217 -0.00231 0.00950
Sc2 0.00041 0.00150 -0.00646
Sc3 0.00264 -0.01993 -0.00340
Sc4 -0.01073 0.00346 0.01357
Cr1 0.00703 0.01005 0.00850
Cr2 -0.00002 -0.00946 -0.00194
Cr3 -0.00107 -0.00419 0.00156
Cr4 -0.00202 -0.01395 0.00022

Ca5 moved by 0.00208 0.00369 0.01439
F1 0.00002 -0.00034 0.00149
F2 -0.00040 -0.00101 0.00332
F3 -0.00024 -0.00109 -0.00131
F4 0.00006 -0.00086 0.00064
F5 0.00040 -0.00084 0.00218
F6 -0.00439 0.00605 0.00674
F7 0.00044 -0.00037 0.00228
F8 -0.00032 0.00057 0.00289
F9 -0.00005 -0.01053 0.04274
F10 -0.00338 -0.00440 -0.00433
F11 0.00051 0.00108 0.00054
F12 0.00272 -0.00030 0.01295
F13 -0.00097 0.00088 0.00240
F14 0.00371 0.00301 0.00924
F15 -0.00069 0.00140 -0.00068
F16 0.00335 -0.00415 -0.00002
F17 -0.00137 0.00153 -0.00182
F18 0.00116 0.00139 0.00476
F19 0.00984 -0.00863 0.00983
F20 0.00064 0.00025 -0.00039
F21 -0.00519 0.01612 0.01023
F22 -0.00035 0.00118 -0.00106
F23 -0.00193 -0.00240 0.00452
F24 0.00043 0.00231 -0.00130
F25 0.00290 0.00131 -0.00614
F26 0.00007 0.00150 -0.00247
F27 0.00123 -0.00058 -0.00023
F28 -0.00286 -0.00008 0.00116
F29 -0.00474 0.00075 -0.00453
F30 -0.00047 -0.00037 0.00097
F31 -0.00257 0.00556 -0.00178
F32 0.00030 -0.00021 -0.00340
F33 0.00185 0.00348 -0.00185
F34 0.00069 0.00198 -0.00006
F35 0.00836 0.01172 0.02097
F36 -0.00035 0.00083 -0.00073
S1 -0.00292 -0.00222 0.01258
S2 -0.00311 0.00200 -0.00442
S3 -0.00387 0.00503 -0.00100
S4 0.00186 0.00231 -0.00154
S5 0.00653 0.00094 0.00261
S6 0.00204 -0.00307 0.00319
Ca1 0.00703 0.00756 0.00648
Ca2 -0.00166 -0.00773 -0.00960
Ca3 0.00135 -0.00584 -0.00008
Ca4 0.00071 -0.00297 0.00252
Ca5 -0.03898 -0.00312 -0.10641
Ca6 0.00185 -0.01261 0.00592
Sc1 -0.00319 -0.00407 0.01334
Sc2 0.00094 -0.00049 -0.01799
Sc3 -0.00202 0.00604 -0.00641
Sc4 0.00822 -0.00488 -0.02702
Cr1 0.02029 -0.00324 0.02227
Cr2 0.00000 0.00225 -0.00095
Cr3 -0.00114 -0.00314 0.00259
Cr4 -0.00213 0.00048 -0.00384

Ca5 moved by -0.00208 -0.00369 -0.01439
F1 -0.00016 0.00061 0.00028
F2 0.00034 0.00081 -0.00314
F3 -0.00080 -0.00133 0.00401
F4 0.00074 0.00187 -0.00179
F5 -0.00036 0.00151 -0.00253
F6 0.00382 -0.00465 -0.00433
F7 -0.00017 -0.00051 -0.00211
F8 0.00029 -0.00125 -0.00229
F9 -0.00065 0.01165 -0.04696
F10 0.00212 0.00423 0.00623
F11 -0.00054 -0.00215 0.00046
F12 -0.00309 -0.00103 -0.01157
F13 -0.00079 0.00063 -0.00127
F14 -0.00125 -0.00308 -0.00716
F15 0.00012 -0.00160 -0.00356
F16 -0.00073 0.00573 -0.00147
F17 -0.00141 -0.00140 0.00405
F18 0.00294 -0.00120 -0.00551
F19 -0.00535 0.00836 -0.01082
F20 0.00144 -0.00185 0.00228
F21 0.00617 -0.01519 -0.01143
F22 -0.00029 -0.00097 0.00154
F23 0.00084 0.00004 -0.00338
F24 0.00128 -0.00194 0.00090
F25 -0.00238 0.00095 0.00562
F26 -0.00093 -0.00206 0.00158
F27 0.00097 0.00084 -0.00070
F28 -0.00218 0.00114 0.00208
F29 0.00495 -0.00002 0.00578
F30 -0.00023 0.00074 0.00053
F31 0.00092 -0.00560 0.00089
F32 0.00044 0.00287 0.00277
F33 -0.00081 -0.00167 0.00104
F34 -0.00007 -0.00015 0.00249
F35 -0.01031 -0.01488 -0.02224
F36 0.00023 -0.00067 -0.00028
S1 -0.00214 0.00307 -0.00729
S2 -0.00348 0.00147 -0.00287
S3 0.00299 0.00073 -0.00263
S4 0.00196 0.00132 0.00520
S5 -0.00357 -0.00630 -0.00425
S6 0.00249 -0.00292 -0.00218
Ca1 -0.00011 -0.01038 -0.00558
Ca2 -0.00028 0.00796 0.00601
Ca3 0.00023 0.00060 -0.00164
Ca4 0.00067 0.00310 -0.00318
Ca5 0.03515 0.00215 0.11123
Ca6 -0.00328 0.00651 -0.00356
Sc1 -0.00036 0.00250 -0.00803
Sc2 -0.00302 0.00059 0.01657
Sc3 0.00246 -0.00407 0.00415
Sc4 -0.00447 0.00861 0.02562
Cr1 -0.01801 0.00543 -0.02328
Cr2 -0.00027 -0.00186 -0.00054
Cr3 -0.00020 0.00271 -0.00559
Cr4 -0.00166 -0.00005 0.00184

Ca6 moved by 0.01500 -0.00001 0.00000
F1 0.00024 -0.00005 0.00051
F2 -0.00032 -0.00032 0.00013
F3 0.00003 -0.00197 0.00070
F4 0.00026 0.00238 0.00067
F5 0.00073 0.00011 0.00187
F6 -0.00051 0.00074 0.00138
F7 -0.00759 0.00195 -0.00138
F8 0.00694 0.00206 0.00046
F9 -0.00019 -0.00010 -0.00075
F10 -0.00073 -0.00002 0.00077
F11 0.01839 0.00962 -0.00935
F12 0.01963 -0.01388 0.00820
F13 -0.00102 -0.00229 -0.00335
F14 0.00161 -0.00013 0.00112
F15 0.01455 0.00414 0.00523
F16 0.00168 0.00085 -0.00152
F17 0.00789 0.00221 0.01516
F18 -0.00074 -0.00085 0.00019
F19 0.01404 0.00345 -0.00869
F20 0.00095 -0.00088 0.00310
F21 0.00015 0.00044 -0.00059
F22 -0.00075 0.00022 -0.00074
F23 -0.00149 0.00008 0.00194
F24 0.00157 0.00104 -0.00063
F25 0.00051 0.00127 -0.00035
F26 -0.00125 0.00050 -0.00110
F27 0.00537 -0.00170 0.00029
F28 -0.00219 0.00066 0.00129
F29 -0.00018 0.00049 0.00048
F30 -0.00514 -0.00172 0.00159
F31 -0.00086 0.00004 -0.00051
F32 0.00039 0.00258 -0.00136
F33 0.00056 0.00084 -0.00080
F34 0.00087 0.00134 -0.00040
F35 -0.00383 -0.00147 -0.00229
F36 0.00662 0.00317 0.00295
S1 -0.00281 0.00121 0.00255
S2 -0.00375 0.00128 -0.00376
S3 -0.00028 0.00118 -0.00052
S4 0.00176 0.00169 0.00274
S5 0.00130 -0.00161 -0.00199
S6 0.00254 -0.00268 -0.00068
Ca1 0.00420 -0.00126 0.00143
Ca2 -0.00108 0.00087 -0.00067
Ca3 0.00126 -0.00257 -0.00059
Ca4 0.02608 -0.00581 0.00918
Ca5 -0.00857 -0.00328 0.00524
Ca6 -0.13809 -0.02111 -0.02219
Sc1 -0.00181 -0.00163 0.00398
Sc2 -0.00032 0.00064 -0.00154
Sc3 -0.00425 0.00019 -0.00034
Sc4 0.04720 0.00710 -0.01786
Cr1 0.00155 0.00089 -0.00016
Cr2 0.00002 -0.01161 -0.00538
Cr3 -0.00573 -0.00169 0.00295
Cr4 0.00481 0.02334 0.01336

Ca6 moved by -0.01500 0.00001 0.00000
F1 -0.00039 0.00029 0.00129
F2 0.00026 0.00007 0.00012
F3 -0.00108 -0.00046 0.00202
F4 0.00055 -0.00140 -0.00190
F5 -0.00067 0.00057 -0.00223
F6 -0.00014 0.00072 0.00116
F7 0.00781 -0.00267 0.00161
F8 -0.00694 -0.00267 0.00024
F9 0.00012 -0.00035 0.00015
F10 -0.00058 -0.00016 0.00113
F11 -0.02002 -0.01214 0.01099
F12 -0.02165 0.01436 -0.00852
F13 -0.00077 0.00380 0.00451
F14 0.00081 0.00001 0.00097
F15 -0.01215 -0.00369 -0.00935
F16 0.00095 0.00069 0.00006
F17 -0.01085 -0.00210 -0.01289
F18 0.00490 0.00095 -0.00097
F19 -0.00958 -0.00328 0.00742
F20 0.00107 -0.00073 -0.00125
F21 0.00099 0.00034 -0.00038
F22 0.00015 -0.00003 0.00123
F23 0.00045 -0.00238 -0.00071
F24 0.00014 -0.00069 0.00024
F25 0.00001 0.00102 -0.00018
F26 0.00041 -0.00101 0.00018
F27 -0.00320 0.00199 -0.00123
F28 -0.00286 0.00040 0.00198
F29 0.00038 0.00027 0.00077
F30 0.00446 0.00211 -0.00010
F31 -0.00080 -0.00003 -0.00036
F32 0.00037 0.00010 0.00068
F33 0.00050 0.00099 0.00002
F34 -0.00026 0.00048 0.00289
F35 0.00271 -0.00092 0.00125
F36 -0.00630 -0.00352 -0.00381
S1 -0.00248 -0.00057 0.00206
S2 -0.00284 0.00217 -0.00356
S3 -0.00056 0.00455 -0.00312
S4 0.00205 0.00191 0.00093
S5 0.00163 -0.00373 0.00030
S6 0.00200 -0.00328 0.00168
Ca1 0.00279 -0.00151 -0.00063
Ca2 -0.00088 -0.00058 -0.00310
Ca3 0.00032 -0.00267 -0.00116
Ca4 -0.02468 0.00577 -0.00937
Ca5 0.00321 0.00283 -0.00339
Ca6 0.13649 0.01481 0.02525
Sc1 -0.00179 -0.00001 0.00136
Sc2 -0.00179 -0.00039 0.00009
Sc3 0.00459 0.00179 -0.00193
Sc4 -0.04339 -0.00327 0.01588
Cr1 0.00094 0.00113 -0.00071
Cr2 -0.00031 0.01198 0.00397
Cr3 0.00447 0.00133 -0.00612
Cr4 -0.00839 -0.02318 -0.01543

Ca6 moved by 0.00099 0.01497 0.00000
F1 -0.00010 -0.00162 -0.00091
F2 -0.00045 -0.00283 0.00079
F3 -0.00095 0.00188 0.00045
F4 0.00105 -0.00838 -0.00369
F5 0.00107 -0.00139 -0.00420
F6 -0.00046 -0.00026 0.00188
F7 -0.00493 0.00998 -0.00381
F8 0.00493 0.01720 0.01185
F9 0.00064 -0.00153 0.00151
F10 -0.00083 -0.00084 -0.00008
F11 0.01342 0.01855 -0.00667
F12 -0.01132 0.01667 -0.00626
F13 -0.00172 -0.00475 -0.00585
F14 0.00065 -0.00300 0.00226
F15 0.00406 0.01236 -0.00404
F16 -0.00079 0.00360 -0.00447
F17 0.00051 0.00586 0.00633
F18 0.00155 -0.00336 0.00202
F19 0.00652 0.01318 -0.01462
F20 0.00168 0.00136 0.00293
F21 0.00155 -0.00285 0.00097
F22 -0.00042 0.00167 0.00031
F23 0.00085 0.00503 0.00136
F24 0.00132 0.00060 0.00293
F25 -0.00098 -0.00114 0.00029
F26 -0.00095 -0.00148 0.00231
F27 0.00185 -0.00523 -0.00055
F28 -0.00063 0.00160 -0.00093
F29 0.00152 -0.00184 0.00112
F30 -0.00224 -0.00435 0.00146
F31 -0.00079 -0.00200 -0.00009
F32 0.00025 -0.00395 0.00532
F33 0.00056 0.00008 0.00054
F34 0.00044 0.00114 0.00030
F35 -0.00024 0.00136 0.00267
F36 -0.00073 0.00556 -0.00191
S1 -0.00271 0.01905 0.00064
S2 -0.00268 0.00172 -0.00389
S3 -0.00337 0.00200 -0.00150
S4 0.00194 0.00275 0.00030
S5 0.00469 -0.00259 0.00290
S6 0.00224 -0.00227 0.00120
Ca1 0.00434 -0.00544 0.00338
Ca2 -0.00056 0.00528 -0.00088
Ca3 0.00030 -0.00213 -0.00117
Ca4 0.00120 -0.01430 -0.00828
Ca5 -0.00599 0.00726 -0.01034
Ca6 -0.02707 -0.12373 0.01273
Sc1 -0.00176 0.00666 -0.00321
Sc2 -0.00111 0.01015 -0.00245
Sc3 -0.00550 -0.00139 0.01665
Sc4 0.00712 -0.01767 -0.01000
Cr1 0.00098 0.00494 -0.00169
Cr2 -0.00465 0.02660 0.00167
Cr3 -0.00186 -0.00769 -0.00278
Cr4 0.01872 0.02390 0.01520

Ca6 moved by -0.00099 -0.01497 0.00000
F1 -0.00005 0.00186 0.00272
F2 0.00039 0.00258 -0.00054
F3 -0.00009 -0.00428 0.00226
F4 -0.00025 0.00940 0.00250
F5 -0.00104 0.00206 0.00389
F6 -0.00019 0.00172 0.00064
F7 0.00523 -0.01091 0.00399
F8 -0.00525 -0.01880 -0.01256
F9 -0.00070 0.00109 -0.00212
F10 -0.00048 0.00065 0.00196
F11 -0.01476 -0.02050 0.00807
F12 0.01058 -0.01736 0.00674
F13 -0.00005 0.00626 0.00702
F14 0.00176 0.00289 -0.00016
F15 -0.00442 -0.01255 -0.00033
F16 0.00343 -0.00208 0.00303
F17 -0.00338 -0.00589 -0.00437
F18 0.00257 0.00361 -0.00283
F19 -0.00196 -0.01302 0.01297
F20 0.00037 -0.00298 -0.00102
F21 -0.00040 0.00365 -0.00193
F22 -0.00019 -0.00147 0.00021
F23 -0.00194 -0.00738 -0.00019
F24 0.00038 -0.00028 -0.00336
F25 0.00151 0.00343 -0.00083
F26 0.00009 0.00091 -0.00321
F27 0.00034 0.00555 -0.00037
F28 -0.00443 -0.00054 0.00420
F29 -0.00133 0.00259 0.00012
F30 0.00156 0.00474 0.00002
F31 -0.00086 0.00200 -0.00078
F32 0.00050 0.00663 -0.00604
F33 0.00049 0.00174 -0.00132
F34 0.00017 0.00066 0.00221
F35 -0.00083 -0.00374 -0.00382
F36 0.00138 -0.00651 0.00112
S1 -0.00258 -0.01717 0.00406
S2 -0.00391 0.00175 -0.00341
S3 0.00247 0.00374 -0.00214
S4 0.00188 0.00087 0.00333
S5 -0.00170 -0.00273 -0.00454
S6 0.00230 -0.00369 -0.00020
Ca1 0.00264 0.00269 -0.00253
Ca2 -0.00141 -0.00500 -0.00291
Ca3 0.00128 -0.00310 -0.00061
Ca4 0.00008 0.01459 0.00761
Ca5 0.00052 -0.00776 0.01211
Ca6 0.02703 0.11926 -0.00801
Sc1 -0.00180 -0.00827 0.00860
Sc2 -0.00098 -0.00999 0.00098
Sc3 0.00592 0.00342 -0.01906
Sc4 -0.00342 0.02119 0.00884
Cr1 0.00151 -0.00293 0.00087
Cr2 0.00452 -0.02636 -0.00310
Cr3 0.00058 0.00736 -0.00045
Cr4 -0.02288 -0.02366 -0.01740

Ca6 moved by 0.00208 0.00369 0.01439
F1 -0.00072 -0.00375 -0.00273
F2 0.00031 0.00021 -0.00190
F3 0.00131 -0.00621 -0.00509
F4 0.00026 -0.00004 0.00118
F5 0.00228 -0.00423 0.00263
F6 0.00034 0.00121 -0.00109
F7 -0.00201 -0.00222 0.00200
F8 0.00171 0.01117 0.02513
F9 -0.00130 0.00113 -0.00367
F10 -0.00072 0.00046 -0.00139
F11 -0.00110 0.00459 0.01409
F12 0.00964 -0.00442 0.01338
F13 -0.00215 -0.00305 -0.00139
F14 0.00142 0.00125 0.00097
F15 0.00199 0.00078 0.01778
F16 -0.00071 0.00038 -0.00636
F17 0.01811 0.00890 0.07078
F18 0.00243 0.00651 0.00030
F19 0.00000 -0.00478 0.02404
F20 0.00432 0.00066 -0.00268
F21 0.00033 0.00197 0.00010
F22 -0.00422 0.00106 -0.00498
F23 0.00180 -0.00303 -0.00452
F24 -0.00081 0.00704 -0.00243
F25 0.00159 0.00167 -0.00175
F26 -0.00028 0.00247 -0.00147
F27 0.00374 -0.00297 0.00250
F28 0.00014 -0.00165 -0.00400
F29 -0.00146 0.00094 -0.00097
F30 -0.00451 -0.00245 0.00403
F31 -0.00085 0.00150 -0.00188
F32 0.00018 0.00090 0.00349
F33 0.00052 0.00115 -0.00306
F34 0.00216 0.00305 -0.00786
F35 -0.00207 -0.00008 -0.00395
F36 0.00130 0.00675 0.00984
S1 -0.00226 0.00389 0.00085
S2 -0.00296 0.00138 -0.00368
S3 -0.00171 0.00250 -0.00117
S4 0.00111 0.00199 0.00231
S5 0.00241 -0.00149 -0.00036
S6 0.00290 -0.00218 0.00055
Ca1 0.00310 0.00108 0.01134
Ca2 -0.00034 0.00029 0.00340
Ca3 0.00034 -0.00366 0.00648
Ca4 0.01447 -0.00898 -0.00197
Ca5 0.00066 -0.01583 0.00713
Ca6 -0.04784 -0.02342 -0.18074
Sc1 0.00000 -0.00655 0.00498
Sc2 -0.00118 -0.00302 -0.00004
Sc3 -0.00696 0.01470 0.02041
Sc4 -0.00391 -0.00487 -0.00814
Cr1 0.00168 -0.00072 0.00536
Cr2 -0.00181 0.00187 -0.01144
Cr3 -0.00633 -0.00636 0.03191
Cr4 0.01584 0.02248 -0.01626

Ca6 moved by -0.00208 -0.00369 -0.01439
F1 0.00058 0.00401 0.00451
F2 -0.00036 -0.00044 0.00212
F3 -0.00233 0.00372 0.00775
F4 0.00055 0.00101 -0.00242
F5 -0.00227 0.00495 -0.00304
F6 -0.00099 0.00024 0.00359
F7 0.00230 0.00138 -0.00189
F8 -0.00216 -0.01393 -0.02689
F9 0.00123 -0.00157 0.00305
F10 -0.00058 -0.00066 0.00328
F11 0.00114 -0.00564 -0.01321
F12 -0.01019 0.00387 -0.01263
F13 0.00038 0.00453 0.00247
F14 0.00099 -0.00136 0.00111
F15 -0.00253 -0.00098 -0.02211
F16 0.00335 0.00116 0.00493
F17 -0.01920 -0.00857 -0.06233
F18 0.00169 -0.00630 -0.00112
F19 0.00492 0.00566 -0.02634
F20 -0.00218 -0.00224 0.00455
F21 0.00082 -0.00118 -0.00108
F22 0.00354 -0.00085 0.00544
F23 -0.00293 0.00068 0.00571
F24 0.00250 -0.00656 0.00201
F25 -0.00106 0.00063 0.00122
F26 -0.00058 -0.00300 0.00059
F27 -0.00155 0.00324 -0.00347
F28 -0.00520 0.00270 0.00726
F29 0.00165 -0.00018 0.00221
F30 0.00385 0.00283 -0.00257
F31 -0.00080 -0.00147 0.00100
F32 0.00057 0.00177 -0.00412
F33 0.00053 0.00070 0.00228
F34 -0.00153 -0.00120 0.01026
F35 0.00102 -0.00233 0.00279
F36 -0.00142 -0.00658 -0.01084
S1 -0.00304 -0.00315 0.00378
S2 -0.00363 0.00208 -0.00361
S3 0.00086 0.00323 -0.00247
S4 0.00269 0.00162 0.00135
S5 0.00053 -0.00381 -0.00134
S6 0.00164 -0.00378 0.00044
Ca1 0.00385 -0.00378 -0.01049
Ca2 -0.00162 -0.00004 -0.00712
Ca3 0.00124 -0.00162 -0.00822
Ca4 -0.01285 0.00899 0.00117
Ca5 -0.00611 0.01544 -0.00524
Ca6 0.04466 0.01798 0.18038
Sc1 -0.00355 0.00484 0.00032
Sc2 -0.00092 0.00319 -0.00135
Sc3 0.00745 -0.01287 -0.02284
Sc4 0.00770 0.00854 0.00711
Cr1 0.00080 0.00272 -0.00620
Cr2 0.00154 -0.00137 0.01012
Cr3 0.00497 0.00585 -0.03451
Cr4 -0.01978 -0.02215 0.01464

Sc1 moved by 0.01500 -0.00001 0.00000
F1 0.00072 -0.00059 0.00013
F2 -0.00102 0.00032 -0.00034
F3 -0.00231 0.00464 0.00344
F4 0.00061 0.00071 -0.00079
F5 0.00014 0.00030 -0.00007
F6 -0.00567 0.00097 0.00203
F7 0.00002 -0.00053 0.00028
F8 -0.00020 -0.00051 0.00044
F9 -0.00424 -0.00090 0.00376
F10 -0.00547 -0.00041 0.00116
F11 -0.00257 -0.00062 0.00144
F12 -0.00046 -0.00071 0.00051
F13 -0.00099 0.00094 0.00099
F14 0.00179 0.00017 0.00080
F15 0.00057 -0.00115 -0.00022
F16 0.00193 0.00050 -0.00021
F17 0.00085 0.00285 -0.00235
F18 0.00201 0.00014 -0.00057
F19 0.00255 -0.00018 -0.00038
F20 -0.00887 -0.00346 -0.00049
F21 0.00001 0.00068 -0.00020
F22 0.00779 -0.00269 -0.00025
F23 -0.00068 -0.00124 0.00066
F24 0.03325 -0.01200 0.01170
F25 0.04027 0.02840 0.00889
F26 0.06010 0.02917 -0.01261
F27 0.00120 0.00052 -0.00153
F28 -0.00313 -0.00077 0.00128
F29 0.04165 -0.02741 0.01113
F30 -0.00032 0.00017 0.00241
F31 -0.01472 0.00168 0.00146
F32 0.01101 0.00095 -0.00592
F33 0.01946 0.00514 0.00640
F34 -0.00151 0.00160 0.00484
F35 -0.00106 -0.00134 -0.00010
F36 0.00303 0.00011 0.00009
S1 -0.00245 0.00073 0.00325
S2 -0.00395 0.00061 -0.00378
S3 -0.00107 0.00339 -0.00310
S4 0.00156 0.00405 0.00167
S5 0.00078 -0.00268 -0.00001
S6 0.00524 -0.00491 0.00025
Ca1 0.00475 -0.00203 -0.00112
Ca2 -0.00308 -0.00116 -0.00638
Ca3 0.01089 0.01296 0.01581
Ca4 -0.00367 0.01825 -0.01110
Ca5 -0.00330 0.00020 -0.00056
Ca6 -0.00072 -0.00302 0.00309
Sc1 -0.25764 -0.02825 -0.01114
Sc2 -0.00051 0.00007 0.00081
Sc3 -0.00037 0.00191 -0.00132
Sc4 0.00238 0.00213 -0.00159
Cr1 0.07616 0.00299 -0.01044
Cr2 -0.00474 -0.00077 -0.00115
Cr3 0.00375 -0.02993 -0.00905
Cr4 0.00045 -0.00001 -0.00201

Sc1 moved by -0.01500 0.00001 0.00000
F1 -0.00085 0.00089 0.00169
F2 0.00098 -0.00058 0.00055
F3 0.00126 -0.00703 -0.00072
F4 0.00020 0.00022 -0.00047
F5 -0.00011 0.00040 -0.00036
F6 0.00506 0.00047 0.00040
F7 0.00023 -0.00029 -0.00012
F8 0.00018 -0.00013 0.00016
F9 0.00413 0.00047 -0.00447
F10 0.00417 0.00030 0.00071
F11 0.00255 -0.00044 -0.00044
F12 0.00034 -0.00022 0.00037
F13 -0.00078 0.00056 0.00014
F14 0.00063 -0.00031 0.00132
F15 -0.00113 0.00097 -0.00412
F16 0.00069 0.00105 -0.00125
F17 -0.00363 -0.00272 0.00454
F18 0.00213 0.00002 -0.00024
F19 0.00174 0.00015 -0.00059
F20 0.01091 0.00185 0.00238
F21 0.00113 0.00009 -0.00077
F22 -0.00839 0.00290 0.00071
F23 -0.00039 -0.00106 0.00053
F24 -0.03286 0.01489 -0.01268
F25 -0.04489 -0.02984 -0.00879
F26 -0.05712 -0.02583 0.01035
F27 0.00094 -0.00023 0.00059
F28 -0.00192 0.00183 0.00198
F29 -0.03670 0.02483 -0.00783
F30 -0.00031 0.00023 -0.00092
F31 0.01314 -0.00171 -0.00257
F32 -0.01037 0.00185 0.00582
F33 -0.01855 -0.00363 -0.00782
F34 0.00210 0.00021 -0.00238
F35 -0.00002 -0.00102 -0.00102
F36 -0.00315 0.00010 -0.00113
S1 -0.00286 -0.00003 0.00135
S2 -0.00265 0.00287 -0.00350
S3 0.00023 0.00234 -0.00054
S4 0.00225 -0.00046 0.00199
S5 0.00217 -0.00262 -0.00165
S6 -0.00071 -0.00107 0.00075
Ca1 0.00223 -0.00076 0.00197
Ca2 0.00130 0.00146 0.00258
Ca3 -0.00949 -0.01803 -0.01741
Ca4 0.00497 -0.01807 0.01045
Ca5 -0.00212 -0.00064 0.00243
Ca6 -0.00070 -0.00306 -0.00060
Sc1 0.25236 0.02772 0.01538
Sc2 -0.00163 0.00021 -0.00220
Sc3 0.00079 0.00000 -0.00099
Sc4 0.00137 0.00142 0.00026
Cr1 -0.07381 -0.00146 0.01009
Cr2 0.00444 0.00109 0.00004
Cr3 -0.00502 0.02944 0.00600
Cr4 -0.00423 0.00037 0.00003

Sc1 moved by 0.00099 0.01497 0.00000
F1 -0.00062 -0.00392 -0.00422
F2 0.00012 0.00455 -0.00473
F3 0.00296 -0.01642 -0.00218
F4 0.00038 0.00276 -0.00168
F5 -0.00047 0.00228 -0.00417
F6 -0.00425 0.00598 0.01186
F7 0.00064 -0.00204 0.00120
F8 -0.00001 -0.00060 0.00083
F9 0.00314 0.00343 0.01000
F10 -0.00082 -0.00803 0.00397
F11 -0.00137 0.00007 0.00625
F12 -0.00077 -0.00349 0.00122
F13 -0.00063 0.00077 -0.00073
F14 0.00059 0.00352 -0.00094
F15 -0.00028 -0.00397 0.00295
F16 0.00230 -0.00223 -0.00038
F17 -0.00119 -0.00734 0.00877
F18 0.00211 -0.00096 -0.00036
F19 0.00300 -0.00262 0.00071
F20 0.00221 -0.00809 0.00168
F21 0.00047 0.00313 -0.00143
F22 -0.00192 -0.01079 -0.00151
F23 -0.00156 -0.00424 0.00059
F24 -0.03478 0.05828 -0.01656
F25 0.02591 0.03233 0.00337
F26 0.05177 0.05496 -0.01576
F27 -0.00092 0.00270 -0.00122
F28 -0.00266 -0.00434 -0.00102
F29 -0.01273 0.03101 -0.00412
F30 0.00187 0.00288 0.00063
F31 -0.00070 0.01971 -0.00173
F32 0.00097 0.01748 -0.00028
F33 0.00772 0.03916 0.04207
F34 0.00298 -0.00013 -0.00543
F35 -0.00169 -0.00343 0.00133
F36 0.00087 0.00557 0.00691
S1 -0.00180 -0.00137 0.00027
S2 -0.00462 0.00191 -0.00692
S3 -0.00154 0.00170 0.00004
S4 0.00050 0.00289 -0.00015
S5 0.00299 -0.00129 0.00517
S6 0.00308 0.00005 0.00227
Ca1 0.00239 0.01031 -0.00013
Ca2 -0.00798 -0.00696 0.01134
Ca3 0.01737 0.00731 0.02231
Ca4 0.00562 0.02516 -0.02169
Ca5 -0.00309 0.00130 -0.00296
Ca6 -0.00153 0.00448 -0.00640
Sc1 -0.04648 -0.27342 -0.01476
Sc2 0.00029 -0.00927 0.00069
Sc3 0.00129 0.00805 0.00329
Sc4 0.00310 0.00796 -0.00503
Cr1 0.00418 -0.01367 -0.03416
Cr2 -0.00061 -0.01617 0.00851
Cr3 -0.01360 0.04693 0.00635
Cr4 -0.00200 -0.00386 -0.00397

Sc1 moved by -0.00099 -0.01497 0.00000
F1 0.00049 0.00419 0.00599
F2 -0.00018 -0.00477 0.00496
F3 -0.00396 0.01396 0.00483
F4 0.00042 -0.00182 0.00045
F5 0.00051 -0.00157 0.00373
F6 0.00361 -0.00452 -0.00925
F7 -0.00040 0.00124 -0.00104
F8 -0.00001 -0.00002 -0.00023
F9 -0.00312 -0.00392 -0.01057
F10 -0.00048 0.00771 -0.00208
F11 0.00135 -0.00110 -0.00524
F12 0.00067 0.00256 -0.00031
F13 -0.00114 0.00075 0.00186
F14 0.00182 -0.00365 0.00307
F15 -0.00028 0.00378 -0.00724
F16 0.00033 0.00378 -0.00109
F17 -0.00157 0.00744 -0.00652
F18 0.00203 0.00109 -0.00042
F19 0.00129 0.00258 -0.00165
F20 -0.00012 0.00650 0.00021
F21 0.00069 -0.00236 0.00048
F22 0.00128 0.01090 0.00196
F23 0.00048 0.00194 0.00060
F24 0.03275 -0.05343 0.01491
F25 -0.02802 -0.03112 -0.00353
F26 -0.04855 -0.05274 0.01355
F27 0.00307 -0.00240 0.00025
F28 -0.00239 0.00539 0.00425
F29 0.01471 -0.03093 0.00612
F30 -0.00250 -0.00246 0.00083
F31 -0.00095 -0.01961 0.00084
F32 -0.00022 -0.01462 -0.00029
F33 -0.00655 -0.03720 -0.04116
F34 -0.00233 0.00199 0.00780
F35 0.00060 0.00104 -0.00243
F36 -0.00098 -0.00532 -0.00787
S1 -0.00350 0.00209 0.00436
S2 -0.00194 0.00151 -0.00035
S3 0.00070 0.00402 -0.00368
S4 0.00332 0.00085 0.00389
S5 -0.00007 -0.00402 -0.00693
S6 0.00144 -0.00598 -0.00126
Ca1 0.00457 -0.01300 0.00100
Ca2 0.00606 0.00713 -0.01512
Ca3 -0.01561 -0.01262 -0.02381
Ca4 -0.00412 -0.02492 0.02088
Ca5 -0.00236 -0.00170 0.00473
Ca6 0.00008 -0.01055 0.00882
Sc1 0.04330 0.26562 0.01956
Sc2 -0.00240 0.00948 -0.00221
Sc3 -0.00086 -0.00613 -0.00556
Sc4 0.00066 -0.00438 0.00364
Cr1 -0.00193 0.01581 0.03314
Cr2 0.00034 0.01642 -0.00961
Cr3 0.01197 -0.04708 -0.00929
Cr4 -0.00179 0.00416 0.00202

Sc1 moved by 0.00208 0.00369 0.01439
F1 -0.00247 -0.01246 -0.00767
F2 -0.00006 -0.00024 -0.00643
F3 -0.00060 -0.00243 0.00357
F4 0.00164 -0.00970 -0.01261
F5 -0.00159 0.00562 -0.01722
F6 -0.00357 0.00211 -0.00312
F7 -0.00118 0.00331 -0.00246
F8 0.00152 0.00116 -0.00378
F9 0.00619 0.00632 -0.00446
F10 -0.00108 0.00625 0.00291
F11 -0.00047 0.00155 0.00054
F12 -0.00136 0.00022 -0.00240
F13 -0.00042 -0.00435 -0.00811
F14 -0.00142 0.00173 -0.00760
F15 0.00054 0.00124 -0.00381
F16 0.00083 0.00040 -0.00170
F17 -0.00198 0.00003 0.00562
F18 0.00196 0.00311 -0.00393
F19 0.00190 0.00155 -0.00341
F20 0.00093 -0.00228 0.00546
F21 0.00131 0.00129 -0.00573
F22 0.00172 -0.00494 0.00604
F23 -0.00123 -0.00154 -0.00159
F24 0.00397 0.00846 0.01837
F25 0.00382 0.00844 0.01688
F26 0.00223 0.00177 0.02388
F27 -0.00619 0.00306 -0.00639
F28 -0.00239 -0.00359 -0.00048
F29 0.01799 -0.00575 0.02199
F30 0.00740 0.00360 -0.00492
F31 0.00095 0.00299 0.00118
F32 -0.00103 0.02173 0.05927
F33 0.01195 0.04230 0.10416
F34 0.00128 -0.00534 0.00596
F35 0.00081 0.00084 -0.00326
F36 0.00006 0.00970 -0.00283
S1 -0.00232 -0.00260 0.00304
S2 -0.00296 0.00189 -0.00346
S3 -0.00155 0.00445 -0.00004
S4 0.00084 0.00074 0.00038
S5 0.00282 0.00581 0.00081
S6 0.00338 -0.00404 -0.00223
Ca1 0.00352 -0.00178 -0.00005
Ca2 -0.01755 0.01319 0.02546
Ca3 0.02199 0.02479 -0.00216
Ca4 -0.00273 -0.00455 -0.00975
Ca5 -0.00303 -0.00637 0.01218
Ca6 0.00033 -0.00693 0.00324
Sc1 -0.05779 -0.08783 -0.27432
Sc2 0.00184 0.00275 0.02384
Sc3 0.00351 0.00681 0.01321
Sc4 0.00195 -0.00339 0.00703
Cr1 0.01285 -0.01613 -0.01217
Cr2 -0.00159 -0.00944 0.05809
Cr3 -0.00352 0.00345 -0.01755
Cr4 -0.00180 -0.00699 0.01251

Sc1 moved by -0.00208 -0.00369 -0.01439
F1 0.00230 0.01263 0.00944
F2 -0.00002 0.00000 0.00668
F3 -0.00046 0.00008 -0.00084
F4 -0.00084 0.01072 0.01143
F5 0.00163 -0.00496 0.01691
F6 0.00281 -0.00059 0.00579
F7 0.00144 -0.00417 0.00263
F8 -0.00155 -0.00182 0.00439
F9 -0.00606 -0.00667 0.00394
F10 -0.00023 -0.00653 -0.00099
F11 0.00046 -0.00265 0.00038
F12 0.00125 -0.00115 0.00328
F13 -0.00134 0.00583 0.00923
F14 0.00381 -0.00182 0.00965
F15 -0.00110 -0.00143 -0.00057
F16 0.00183 0.00112 0.00028
F17 -0.00080 0.00013 -0.00347
F18 0.00217 -0.00292 0.00312
F19 0.00239 -0.00159 0.00245
F20 0.00113 0.00073 -0.00355
F21 -0.00015 -0.00048 0.00475
F22 -0.00233 0.00517 -0.00547
F23 0.00013 -0.00079 0.00280
F24 -0.00196 -0.00841 -0.01867
F25 -0.00297 -0.00589 -0.01724
F26 -0.00375 -0.00286 -0.02448
F27 0.00844 -0.00283 0.00551
F28 -0.00269 0.00463 0.00378
F29 -0.01746 0.00625 -0.02091
F30 -0.00815 -0.00325 0.00645
F31 -0.00257 -0.00289 -0.00194
F32 0.00223 -0.02096 -0.06932
F33 -0.00993 -0.03514 -0.09442
F34 -0.00064 0.00712 -0.00340
F35 -0.00190 -0.00322 0.00218
F36 -0.00019 -0.00965 0.00180
S1 -0.00300 0.00334 0.00151
S2 -0.00364 0.00157 -0.00387
S3 0.00071 0.00124 -0.00360
S4 0.00298 0.00291 0.00329
S5 0.00015 -0.01122 -0.00243
S6 0.00113 -0.00187 0.00329
Ca1 0.00346 -0.00093 0.00082
Ca2 0.01538 -0.01280 -0.02904
Ca3 -0.02012 -0.02982 0.00021
Ca4 0.00411 0.00456 0.00936
Ca5 -0.00243 0.00589 -0.01033
Ca6 -0.00178 0.00089 -0.00070
Sc1 0.05220 0.08355 0.27873
Sc2 -0.00387 -0.00262 -0.02530
Sc3 -0.00309 -0.00475 -0.01561
Sc4 0.00181 0.00698 -0.00837
Cr1 -0.01032 0.01811 0.01071
Cr2 0.00136 0.00989 -0.06013
Cr3 0.00221 -0.00420 0.01434
Cr4 -0.00200 0.00749 -0.01447

Sc2 moved by 0.01500 -0.00001 0.00000
F1 0.00128 0.00476 -0.00112
F2 0.02737 0.03080 -0.02101
F3 -0.00069 -0.00119 0.00151
F4 0.01365 -0.00307 -0.00957
F5 0.00152 0.00179 -0.00167
F6 0.01427 0.00007 -0.00127
F7 0.00038 -0.00040 -0.00010
F8 -0.00060 -0.00048 0.00025
F9 -0.00722 0.00142 0.00160
F10 -0.00061 0.00070 0.00084
F11 -0.00016 -0.00061 0.00025
F12 -0.00014 0.00048 0.00011
F13 -0.00453 -0.00236 -0.00069
F14 0.10463 0.00618 0.01853
F15 0.00003 0.00006 -0.00213
F16 0.00051 0.00128 -0.00099
F17 -0.00147 0.00002 0.00161
F18 0.01614 -0.01249 0.00393
F19 0.00157 -0.00088 0.00007
F20 0.00098 -0.00088 0.00135
F21 0.09544 0.00137 0.01653
F22 0.00000 0.00018 0.00024
F23 0.00012 -0.00112 0.00026
F24 0.00023 0.00078 -0.00027
F25 -0.00095 0.00089 0.00045
F26 0.00030 0.00018 -0.00043
F27 -0.00072 0.00153 -0.00033
F28 -0.00143 -0.00026 0.00130
F29 0.00168 -0.00007 0.00121
F30 0.00147 0.00000 0.00012
F31 -0.00118 0.00106 0.00277
F32 0.00049 0.00132 0.00072
F33 -0.00065 0.00176 -0.00614
F34 -0.00070 0.00032 0.00226
F35 -0.00040 0.00016 -0.00116
F36 -0.00001 0.00195 0.00021
S1 -0.00361 0.00038 0.00295
S2 -0.00301 0.00252 -0.00404
S3 0.00341 0.00092 0.00147
S4 0.00152 0.00155 0.00224
S5 0.00104 -0.00209 -0.00335
S6 0.00035 -0.00302 0.00146
Ca1 0.00355 -0.00167 0.00044
Ca2 0.04492 0.00232 -0.00920
Ca3 -0.00506 -0.00185 -0.00434
Ca4 0.00020 -0.00039 -0.00080
Ca5 0.03741 -0.00471 -0.00172
Ca6 0.00002 -0.00317 0.00103
Sc1 -0.00122 0.00048 0.00517
Sc2 -0.33496 -0.01560 0.01270
Sc3 -0.00140 -0.00195 -0.00014
Sc4 -0.00238 0.00154 0.00015
Cr1 0.00132 -0.00342 -0.00731
Cr2 -0.00308 -0.00806 -0.00511
Cr3 0.00020 -0.00042 -0.00259
Cr4 0.00032 0.00137 0.00178

Sc2 moved by -0.01500 0.00001 0.00000
F1 -0.00152 -0.00463 0.00294
F2 -0.02784 -0.03056 0.02080
F3 -0.00035 -0.00125 0.00119
F4 -0.01265 0.00396 0.00812
F5 -0.00152 -0.00105 0.00128
F6 -0.01494 0.00164 0.00412
F7 -0.00010 -0.00047 0.00026
F8 0.00056 -0.00016 0.00035
F9 0.00727 -0.00179 -0.00200
F10 -0.00069 -0.00091 0.00103
F11 0.00014 -0.00046 0.00072
F12 0.00009 -0.00138 0.00077
F13 0.00278 0.00373 0.00177
F14 -0.11497 -0.00754 -0.01886
F15 -0.00061 -0.00027 -0.00217
F16 0.00211 0.00026 -0.00046
F17 -0.00132 0.00011 0.00061
F18 -0.01227 0.01306 -0.00506
F19 0.00261 0.00088 -0.00107
F20 0.00111 -0.00072 0.00053
F21 -0.08293 -0.00145 -0.01601
F22 -0.00065 0.00003 0.00025
F23 -0.00121 -0.00121 0.00092
F24 0.00148 -0.00039 -0.00013
F25 0.00152 0.00140 -0.00099
F26 -0.00116 -0.00073 -0.00046
F27 0.00285 -0.00126 -0.00063
F28 -0.00364 0.00134 0.00196
F29 -0.00150 0.00083 0.00001
F30 -0.00209 0.00040 0.00136
F31 -0.00039 -0.00106 -0.00365
F32 0.00025 0.00135 -0.00133
F33 0.00165 0.00006 0.00549
F34 0.00136 0.00148 0.00022
F35 -0.00059 -0.00252 0.00003
F36 -0.00012 -0.00172 -0.00121
S1 -0.00167 0.00034 0.00157
S2 -0.00358 0.00096 -0.00327
S3 -0.00429 0.00479 -0.00512
S4 0.00228 0.00207 0.00140
S5 0.00196 -0.00323 0.00170
S6 0.00417 -0.00294 -0.00043
Ca1 0.00340 -0.00107 0.00041
Ca2 -0.04700 -0.00150 0.00487
Ca3 0.00671 -0.00346 0.00273
Ca4 0.00116 0.00051 0.00017
Ca5 -0.04287 0.00354 0.00360
Ca6 -0.00144 -0.00292 0.00144
Sc1 -0.00234 -0.00215 0.00007
Sc2 0.33491 0.01703 -0.01225
Sc3 0.00192 0.00391 -0.00214
Sc4 0.00607 0.00238 -0.00149
Cr1 0.00084 0.00547 0.00657
Cr2 0.00287 0.00816 0.00351
Cr3 -0.00153 0.00000 -0.00043
Cr4 -0.00414 -0.00092 -0.00365

Sc2 moved by 0.00099 0.01497 0.00000
F1 0.00397 -0.00890 0.00379
F2 0.02686 0.09248 -0.05096
F3 0.00015 -0.00442 0.00132
F4 -0.00474 0.02907 0.03140
F5 0.00266 -0.00985 -0.00138
F6 0.00681 0.03385 0.01477
F7 0.00479 -0.01494 0.00243
F8 -0.00014 -0.00641 -0.00058
F9 0.00207 0.00354 -0.00319
F10 0.00004 -0.00330 -0.00109
F11 -0.00023 -0.00529 -0.00127
F12 0.00699 -0.00593 0.00595
F13 -0.00374 -0.00566 -0.00414
F14 0.02353 0.02146 0.00284
F15 -0.00220 -0.00631 0.00599
F16 0.00548 -0.00541 0.00121
F17 -0.00182 -0.00173 0.00446
F18 0.00141 0.06427 -0.03753
F19 -0.00461 -0.00840 0.00293
F20 0.00096 -0.00211 0.00323
F21 -0.00878 0.02468 -0.00428
F22 0.00093 -0.00150 0.00287
F23 -0.00526 -0.01211 -0.00284
F24 0.00055 0.00129 -0.00022
F25 0.00621 0.00410 -0.00519
F26 0.00038 0.00131 0.00008
F27 0.00518 -0.00260 -0.00180
F28 -0.00383 -0.00661 0.00353
F29 -0.00460 0.00351 -0.00433
F30 -0.00398 -0.00307 -0.00109
F31 -0.00176 0.01423 0.00454
F32 0.00082 0.00320 -0.00883
F33 0.00151 0.00670 0.00297
F34 -0.00191 -0.00125 0.00779
F35 0.00340 -0.01031 -0.00497
F36 0.00009 -0.00893 -0.00366
S1 -0.00241 0.00249 0.00113
S2 -0.00345 0.00201 -0.00456
S3 0.00056 -0.00095 -0.00076
S4 0.00185 0.00309 0.00179
S5 -0.00064 -0.00653 -0.00005
S6 0.00278 -0.00190 0.00185
Ca1 0.00318 0.01095 0.00245
Ca2 0.01728 -0.01489 -0.01037
Ca3 -0.00296 0.00062 -0.02531
Ca4 0.00057 0.00564 -0.00334
Ca5 -0.00428 -0.00152 0.00108
Ca6 -0.00016 0.00700 -0.00462
Sc1 -0.00182 -0.01012 0.00807
Sc2 -0.04102 -0.29604 0.03178
Sc3 -0.00346 0.03132 -0.00551
Sc4 -0.00277 0.06389 -0.00643
Cr1 -0.01391 -0.00857 0.02687
Cr2 -0.00335 0.02382 0.02634
Cr3 -0.00004 0.00363 -0.00819
Cr4 -0.00297 0.01741 0.00298

Sc2 moved by -0.00099 -0.01497 0.00000
F1 -0.00403 0.00916 -0.00193
F2 -0.02418 -0.08683 0.04570
F3 -0.00119 0.00198 0.00139
F4 0.00510 -0.02717 -0.03021
F5 -0.00258 0.01043 0.00090
F6 -0.00720 -0.03342 -0.01422
F7 -0.00457 0.01416 -0.00229
F8 0.00015 0.00577 0.00116
F9 -0.00216 -0.00404 0.00255
F10 -0.00136 0.00305 0.00300
F11 0.00022 0.00424 0.00223
F12 -0.00717 0.00501 -0.00510
F13 0.00193 0.00719 0.00527
F14 -0.02038 -0.02114 -0.00067
F15 0.00165 0.00614 -0.01038
F16 -0.00283 0.00694 -0.00263
F17 -0.00096 0.00184 -0.00227
F18 0.00323 -0.07156 0.04099
F19 0.00900 0.00840 -0.00392
F20 0.00112 0.00051 -0.00135
F21 0.00879 -0.02369 0.00317
F22 -0.00157 0.00171 -0.00238
F23 0.00418 0.00983 0.00406
F24 0.00114 -0.00088 -0.00019
F25 -0.00566 -0.00180 0.00464
F26 -0.00122 -0.00184 -0.00100
F27 -0.00301 0.00291 0.00084
F28 -0.00124 0.00767 -0.00023
F29 0.00477 -0.00275 0.00556
F30 0.00331 0.00348 0.00255
F31 0.00009 -0.01419 -0.00541
F32 -0.00007 -0.00051 0.00813
F33 -0.00045 -0.00484 -0.00380
F34 0.00253 0.00311 -0.00534
F35 -0.00456 0.00798 0.00390
F36 -0.00021 0.00915 0.00262
S1 -0.00288 -0.00178 0.00347
S2 -0.00314 0.00145 -0.00275
S3 -0.00144 0.00669 -0.00294
S4 0.00196 0.00052 0.00189
S5 0.00360 0.00119 -0.00166
S6 0.00176 -0.00406 -0.00085
Ca1 0.00381 -0.01369 -0.00169
Ca2 -0.01912 0.01483 0.00672
Ca3 0.00454 -0.00594 0.02347
Ca4 0.00081 -0.00552 0.00278
Ca5 -0.00111 0.00144 0.00071
Ca6 -0.00129 -0.01306 0.00717
Sc1 -0.00175 0.00844 -0.00267
Sc2 0.03609 0.29778 -0.03235
Sc3 0.00382 -0.02928 0.00309
Sc4 0.00659 -0.06084 0.00523
Cr1 0.01641 0.01064 -0.02771
Cr2 0.00304 -0.02367 -0.02755
Cr3 -0.00130 -0.00407 0.00519
Cr4 -0.00079 -0.01707 -0.00487

Sc2 moved by 0.00208 0.00369 0.01439
F1 -0.00078 0.00826 0.00459
F2 -0.00977 -0.02950 0.03867
F3 -0.00047 0.00060 -0.00029
F4 -0.00964 0.03208 0.06897
F5 0.00181 -0.00796 0.01112
F6 0.00903 0.02870 0.03970
F7 0.00067 -0.00273 0.00201
F8 -0.00117 -0.00202 0.00323
F9 0.00498 -0.00235 0.00235
F10 -0.00020 -0.01192 -0.00328
F11 0.00015 -0.00207 -0.00101
F12 -0.00064 0.00033 0.00293
F13 -0.00130 0.00275 0.00761
F14 0.04213 0.00595 0.02081
F15 -0.00053 0.00031 -0.00172
F16 0.00273 -0.00010 0.00061
F17 -0.00076 0.00112 -0.00298
F18 0.00304 -0.00736 0.01954
F19 0.00393 -0.00079 0.00345
F20 0.00056 0.00102 -0.00201
F21 0.01823 0.00331 0.01934
F22 -0.00100 0.00239 -0.00221
F23 -0.00052 -0.00215 0.00377
F24 0.00026 0.00313 -0.00346
F25 0.00903 0.00090 -0.01021
F26 -0.00010 0.00215 -0.00615
F27 0.00719 -0.00439 -0.00028
F28 -0.00345 0.00343 0.00286
F29 -0.00626 0.00013 -0.00922
F30 -0.00617 -0.00513 0.00031
F31 0.00249 0.00496 -0.00625
F32 0.00084 0.00031 -0.01565
F33 -0.00312 0.00244 -0.00972
F34 0.00184 0.00480 -0.00212
F35 -0.00174 -0.00525 0.00573
F36 0.00007 -0.00991 -0.00523
S1 -0.00239 0.00048 0.00011
S2 -0.00342 0.00206 -0.00570
S3 0.00203 0.00107 0.00035
S4 0.00365 0.00319 0.00203
S5 -0.00175 -0.00588 0.00428
S6 0.00093 -0.00139 0.00521
Ca1 0.00310 0.00341 0.00035
Ca2 -0.00231 -0.01153 -0.01259
Ca3 0.00297 -0.01861 0.01171
Ca4 0.00177 -0.00125 0.00688
Ca5 0.00347 0.00443 -0.01822
Ca6 -0.00127 -0.00216 0.00091
Sc1 -0.00029 -0.00163 0.02831
Sc2 -0.03864 -0.04628 -0.23588
Sc3 -0.00175 -0.00053 -0.01548
Sc4 0.00291 -0.00306 -0.01467
Cr1 -0.02384 0.01590 0.04545
Cr2 -0.00412 0.04360 0.02376
Cr3 -0.00140 -0.00608 0.00552
Cr4 -0.00083 0.00880 -0.00816

Sc2 moved by -0.00208 -0.00369 -0.01439
F1 0.00063 -0.00796 -0.00283
F2 0.00994 0.03003 -0.03821
F3 -0.00056 -0.00303 0.00297
F4 0.00878 -0.02631 -0.06329
F5 -0.00177 0.00857 -0.01138
F6 -0.00899 -0.03152 -0.04293
F7 -0.00039 0.00184 -0.00183
F8 0.00115 0.00136 -0.00261
F9 -0.00512 0.00189 -0.00306
F10 -0.00112 0.01178 0.00515
F11 -0.00018 0.00101 0.00201
F12 0.00057 -0.00129 -0.00199
F13 -0.00046 -0.00120 -0.00642
F14 -0.04001 -0.00589 -0.01811
F15 -0.00005 -0.00053 -0.00254
F16 -0.00010 0.00165 -0.00208
F17 -0.00202 -0.00100 0.00519
F18 0.00100 0.00762 -0.02072
F19 0.00033 0.00070 -0.00438
F20 0.00152 -0.00262 0.00389
F21 -0.01741 -0.00255 -0.02061
F22 0.00036 -0.00218 0.00269
F23 -0.00056 -0.00016 -0.00260
F24 0.00146 -0.00278 0.00306
F25 -0.00852 0.00140 0.00969
F26 -0.00076 -0.00272 0.00526
F27 -0.00495 0.00462 -0.00064
F28 -0.00160 -0.00235 0.00037
F29 0.00646 0.00062 0.01051
F30 0.00544 0.00545 0.00118
F31 -0.00419 -0.00502 0.00537
F32 -0.00008 0.00235 0.01499
F33 0.00426 -0.00067 0.00896
F34 -0.00121 -0.00296 0.00450
F35 0.00065 0.00285 -0.00691
F36 -0.00019 0.01005 0.00421
S1 -0.00290 0.00027 0.00446
S2 -0.00318 0.00142 -0.00161
S3 -0.00285 0.00464 -0.00402
S4 0.00018 0.00043 0.00166
S5 0.00464 0.00050 -0.00597
S6 0.00358 -0.00456 -0.00417
Ca1 0.00388 -0.00620 0.00055
Ca2 0.00022 0.01175 0.00915
Ca3 -0.00135 0.01349 -0.01335
Ca4 -0.00040 0.00141 -0.00751
Ca5 -0.00895 -0.00464 0.02016
Ca6 -0.00017 -0.00388 0.00151
Sc1 -0.00331 0.00003 -0.02302
Sc2 0.03806 0.04452 0.23291
Sc3 0.00218 0.00241 0.01312
Sc4 0.00081 0.00700 0.01332
Cr1 0.02659 -0.01409 -0.04666
Cr2 0.00375 -0.04286 -0.02503
Cr3 0.00006 0.00567 -0.00848
Cr4 -0.00295 -0.00836 0.00608

Sc3 moved by 0.01500 -0.00001 0.00000
F1 0.02361 0.02729 0.01133
F2 0.00019 0.00527 -0.00018
F3 -0.00417 -0.00177 -0.00063
F4 0.00058 0.00368 -0.00089
F5 0.02257 -0.01220 0.01120
F6 -0.00060 0.00100 0.00199
F7 -0.01196 0.00312 -0.00496
F8 0.01296 -0.00794 -0.00262
F9 -0.00062 -0.00004 -0.00052
F10 -0.00198 -0.00025 0.00116
F11 -0.00221 0.00114 0.00369
F12 -0.00344 0.00047 0.00000
F13 -0.01409 -0.00552 0.00901
F14 0.00285 -0.00145 0.00198
F15 0.00072 -0.00008 -0.00425
F16 0.09085 -0.05886 0.05449
F17 -0.00086 -0.00006 0.00131
F18 0.00193 -0.00126 -0.00033
F19 0.00871 -0.00109 -0.00303
F20 -0.00043 -0.00053 0.00210
F21 -0.00107 0.00003 -0.00021
F22 0.00276 -0.00025 -0.00072
F23 0.02900 0.02644 -0.00451
F24 0.00103 -0.00047 -0.00059
F25 0.00021 0.00117 -0.00044
F26 -0.00005 -0.00014 -0.00025
F27 0.00594 -0.00189 0.00109
F28 0.05191 -0.00470 -0.04380
F29 0.00018 0.00028 0.00046
F30 -0.00726 -0.00197 0.00205
F31 -0.00212 0.00046 -0.00050
F32 0.00044 0.00226 -0.00546
F33 0.00137 -0.00109 -0.00320
F34 -0.00648 0.00079 -0.00061
F35 -0.00946 -0.00028 0.00226
F36 0.00174 -0.00273 -0.00200
S1 -0.00269 0.00048 0.00220
S2 -0.00343 0.00138 -0.00380
S3 -0.00037 0.00269 -0.00149
S4 0.00097 0.00183 0.00244
S5 0.00171 -0.00301 -0.00049
S6 0.00267 -0.00259 0.00046
Ca1 0.05384 0.00469 -0.00323
Ca2 0.00846 0.01068 0.00054
Ca3 -0.00724 -0.01706 -0.00769
Ca4 0.00125 0.00002 0.00007
Ca5 -0.00321 -0.00257 -0.00072
Ca6 -0.00513 -0.00848 -0.00427
Sc1 -0.00236 0.00029 0.00590
Sc2 -0.00275 -0.00339 -0.00160
Sc3 -0.27451 0.02806 -0.02632
Sc4 0.01534 0.01689 0.01402
Cr1 0.00251 0.00058 -0.00049
Cr2 -0.00374 -0.00527 0.02041
Cr3 0.00212 0.00192 0.00239
Cr4 0.02395 0.00399 -0.02274

Sc3 moved by -0.01500 0.00001 0.00000
F1 -0.02361 -0.02758 -0.00982
F2 -0.00016 -0.00546 0.00041
F3 0.00312 -0.00064 0.00340
F4 0.00024 -0.00277 -0.00033
F5 -0.02223 0.01206 -0.01024
F6 -0.00004 0.00043 0.00052
F7 0.01214 -0.00400 0.00494
F8 -0.01368 0.00765 0.00438
F9 0.00055 -0.00042 -0.00009
F10 0.00068 -0.00001 0.00076
F11 0.00217 -0.00221 -0.00275
F12 0.00330 -0.00142 0.00087
F13 0.01239 0.00725 -0.00815
F14 -0.00045 0.00128 0.00013
F15 -0.00126 -0.00011 -0.00011
F16 -0.09313 0.06535 -0.06057
F17 -0.00193 0.00018 0.00092
F18 0.00222 0.00138 -0.00047
F19 -0.00438 0.00105 0.00205
F20 0.00253 -0.00106 -0.00021
F21 0.00223 0.00075 -0.00075
F22 -0.00342 0.00047 0.00118
F23 -0.02893 -0.02631 0.00569
F24 0.00065 0.00088 0.00019
F25 0.00030 0.00111 -0.00008
F26 -0.00080 -0.00039 -0.00065
F27 -0.00385 0.00219 -0.00204
F28 -0.05437 0.00539 0.04335
F29 0.00003 0.00047 0.00078
F30 0.00665 0.00237 -0.00057
F31 0.00047 -0.00046 -0.00038
F32 0.00031 0.00040 0.00488
F33 -0.00033 0.00287 0.00237
F34 0.00707 0.00110 0.00312
F35 0.00839 -0.00219 -0.00340
F36 -0.00185 0.00294 0.00101
S1 -0.00262 0.00024 0.00240
S2 -0.00316 0.00209 -0.00350
S3 -0.00048 0.00302 -0.00214
S4 0.00283 0.00179 0.00122
S5 0.00123 -0.00235 -0.00118
S6 0.00186 -0.00337 0.00054
Ca1 -0.04686 -0.00714 0.00373
Ca2 -0.01021 -0.01044 -0.00435
Ca3 0.00859 0.01177 0.00602
Ca4 0.00011 0.00008 -0.00066
Ca5 -0.00220 0.00219 0.00258
Ca6 0.00372 0.00238 0.00672
Sc1 -0.00120 -0.00193 -0.00056
Sc2 0.00058 0.00371 0.00018
Sc3 0.27620 -0.03273 0.03069
Sc4 -0.01167 -0.01310 -0.01524
Cr1 -0.00002 0.00150 -0.00037
Cr2 0.00347 0.00573 -0.02217
Cr3 -0.00340 -0.00240 -0.00546
Cr4 -0.02760 -0.00360 0.02120

Sc3 moved by 0.00099 0.01497 0.00000
F1 0.03051 0.11183 0.04128
F2 0.00480 -0.01259 0.00333
F3 -0.00119 0.00637 0.00755
F4 0.00111 -0.00432 0.00232
F5 -0.01805 0.03092 -0.02314
F6 0.00013 -0.00525 -0.00021
F7 -0.00650 0.01440 -0.00825
F8 0.00085 0.02080 0.00130
F9 0.00061 -0.00580 0.00157
F10 -0.00137 -0.00912 0.00475
F11 0.00104 0.00355 -0.00008
F12 -0.00329 -0.00259 -0.00377
F13 -0.00965 0.00889 0.01382
F14 0.00050 -0.00963 0.00339
F15 0.00041 0.00183 -0.01054
F16 -0.04785 0.05467 -0.03697
F17 -0.00143 0.00186 -0.00347
F18 0.00251 -0.01414 0.00135
F19 0.00486 -0.00942 -0.00914
F20 0.00138 0.00131 -0.00194
F21 0.00210 -0.00699 0.00232
F22 -0.00212 0.00359 -0.00542
F23 0.02093 0.04919 -0.00633
F24 0.00013 0.00160 -0.00121
F25 -0.00137 -0.00135 0.00033
F26 -0.00046 -0.00025 -0.00295
F27 -0.00341 0.00323 0.00114
F28 0.00158 0.02960 0.00554
F29 0.00216 -0.00257 0.00126
F30 0.00495 0.00290 0.00169
F31 -0.00045 -0.00715 -0.00247
F32 0.00030 -0.00098 0.00453
F33 -0.00058 -0.00720 -0.00864
F34 -0.00253 0.00543 -0.00630
F35 -0.00390 -0.00977 -0.00279
F36 -0.00091 0.00736 0.00082
S1 -0.00266 0.00008 0.00310
S2 -0.00314 0.00070 -0.00291
S3 -0.00072 0.00328 -0.00194
S4 0.00153 0.00183 0.00078
S5 0.00192 -0.00141 -0.00125
S6 0.00258 -0.00224 -0.00052
Ca1 0.00331 -0.00970 -0.02211
Ca2 0.01658 0.02127 0.00053
Ca3 -0.01472 0.00341 0.02522
Ca4 0.00048 -0.00485 0.00551
Ca5 -0.00475 0.02066 0.00098
Ca6 -0.00183 -0.00581 0.01594
Sc1 -0.00087 0.00627 0.00689
Sc2 -0.00404 0.03029 -0.00964
Sc3 0.01272 -0.31254 0.01183
Sc4 0.02072 0.02335 0.03388
Cr1 0.00097 0.01593 -0.00224
Cr2 -0.00126 0.00270 -0.02925
Cr3 0.00131 -0.01114 0.00640
Cr4 -0.00369 -0.03235 -0.00588

Sc3 moved by -0.00099 -0.01497 0.00000
F1 -0.03423 -0.12139 -0.04431
F2 -0.00499 0.01247 -0.00310
F3 0.00015 -0.00883 -0.00489
F4 -0.00030 0.00523 -0.00363
F5 0.01904 -0.03081 0.02448
F6 -0.00080 0.00672 0.00276
F7 0.00667 -0.01513 0.00837
F8 -0.00105 -0.02168 -0.00055
F9 -0.00065 0.00537 -0.00216
F10 0.00005 0.00899 -0.00286
F11 -0.00108 -0.00459 0.00110
F12 0.00317 0.00168 0.00462
F13 0.00803 -0.00755 -0.01284
F14 0.00191 0.00956 -0.00132
F15 -0.00098 -0.00200 0.00617
F16 0.04826 -0.05279 0.03399
F17 -0.00135 -0.00174 0.00568
F18 0.00161 0.01433 -0.00218
F19 -0.00059 0.00930 0.00804
F20 0.00070 -0.00293 0.00384
F21 -0.00095 0.00778 -0.00332
F22 0.00148 -0.00343 0.00592
F23 -0.01819 -0.04684 0.00771
F24 0.00158 -0.00124 0.00082
F25 0.00189 0.00364 -0.00084
F26 -0.00040 -0.00030 0.00208
F27 0.00560 -0.00300 -0.00208
F28 -0.00714 -0.02854 -0.00173
F29 -0.00196 0.00333 0.00001
F30 -0.00566 -0.00255 -0.00017
F31 -0.00120 0.00718 0.00163
F32 0.00045 0.00364 -0.00511
F33 0.00165 0.00907 0.00795
F34 0.00321 -0.00368 0.00879
F35 0.00283 0.00744 0.00169
F36 0.00081 -0.00719 -0.00181
S1 -0.00264 0.00063 0.00149
S2 -0.00344 0.00278 -0.00439
S3 -0.00013 0.00243 -0.00170
S4 0.00228 0.00178 0.00288
S5 0.00103 -0.00394 -0.00041
S6 0.00195 -0.00373 0.00153
Ca1 0.00377 0.00667 0.02290
Ca2 -0.01874 -0.02112 -0.00434
Ca3 0.01649 -0.00853 -0.02727
Ca4 0.00090 0.00497 -0.00614
Ca5 -0.00076 -0.02107 0.00090
Ca6 0.00035 -0.00039 -0.01344
Sc1 -0.00271 -0.00793 -0.00168
Sc2 0.00199 -0.03022 0.00835
Sc3 -0.01097 0.32026 -0.00988
Sc4 -0.01670 -0.01978 -0.03504
Cr1 0.00152 -0.01396 0.00132
Cr2 0.00104 -0.00214 0.02772
Cr3 -0.00267 0.01080 -0.00941
Cr4 0.00007 0.03296 0.00385

Sc3 moved by 0.00208 0.00369 0.01439
F1 0.02169 0.07325 0.05000
F2 0.00204 -0.00623 0.01006
F3 -0.00099 -0.00051 -0.00386
F4 -0.00043 0.01133 0.00340
F5 0.02803 -0.02693 0.04969
F6 -0.00092 0.00014 0.00418
F7 -0.00191 -0.00563 -0.00016
F8 -0.00373 0.01386 0.02574
F9 0.00037 -0.00167 0.00196
F10 -0.00126 0.00333 0.00008
F11 0.00256 -0.00335 -0.00715
F12 -0.00032 -0.00579 0.00027
F13 -0.00168 0.01062 0.01738
F14 0.00235 -0.00318 0.00436
F15 -0.00105 -0.00269 -0.00714
F16 0.04834 -0.03076 0.04873
F17 -0.00082 0.00017 -0.01034
F18 0.00189 -0.00664 0.00110
F19 0.00279 -0.00910 -0.00018
F20 -0.00071 -0.00118 -0.00609
F21 0.00016 -0.00124 0.00215
F22 -0.00322 -0.00176 -0.01093
F23 0.00333 0.01201 0.01976
F24 0.00164 -0.00399 -0.00406
F25 0.00082 0.00082 -0.00179
F26 -0.00104 -0.00210 -0.00637
F27 0.00253 0.00442 -0.00427
F28 -0.03474 0.01484 0.06315
F29 -0.00021 -0.00016 -0.00056
F30 0.00065 0.00417 -0.00359
F31 0.00011 -0.00515 -0.00071
F32 0.00039 0.00390 -0.01543
F33 -0.00118 -0.00594 -0.00618
F34 0.00051 -0.00271 -0.00482
F35 -0.00600 -0.00111 0.00728
F36 -0.00233 -0.00269 -0.00980
S1 -0.00281 0.00003 0.00111
S2 -0.00282 0.00236 -0.00350
S3 -0.00105 0.00257 -0.00292
S4 0.00261 0.00142 0.00193
S5 0.00205 -0.00406 0.00069
S6 0.00105 -0.00403 0.00222
Ca1 0.01052 -0.02289 -0.00876
Ca2 0.01028 0.01269 -0.01322
Ca3 -0.01050 0.02484 0.01928
Ca4 0.00118 0.00347 0.01709
Ca5 -0.00445 0.00683 -0.00499
Ca6 -0.00078 0.01285 0.02139
Sc1 -0.00179 0.00530 0.01749
Sc2 -0.00105 0.00294 -0.01645
Sc3 -0.05800 -0.05833 -0.30096
Sc4 0.01285 0.02607 0.00053
Cr1 0.00165 0.00353 -0.00111
Cr2 0.00266 -0.02200 0.03587
Cr3 0.00235 0.00400 0.01941
Cr4 -0.02144 -0.01999 0.00903

Sc3 moved by -0.00208 -0.00369 -0.01439
F1 -0.02326 -0.07778 -0.04890
F2 -0.00211 0.00598 -0.00982
F3 -0.00002 -0.00201 0.00647
F4 0.00123 -0.01029 -0.00458
F5 -0.02628 0.02494 -0.04733
F6 0.00028 0.00133 -0.00166
F7 0.00211 0.00472 0.00038
F8 0.00196 -0.01369 -0.02256
F9 -0.00044 0.00124 -0.00257
F10 -0.00005 -0.00344 0.00176
F11 -0.00257 0.00229 0.00813
F12 0.00024 0.00483 0.00066
F13 -0.00013 -0.00912 -0.01615
F14 0.00006 0.00305 -0.00225
F15 0.00045 0.00245 0.00285
F16 -0.04773 0.03399 -0.05060
F17 -0.00195 -0.00007 0.01252
F18 0.00224 0.00680 -0.00189
F19 0.00147 0.00898 -0.00069
F20 0.00279 -0.00043 0.00797
F21 0.00099 0.00202 -0.00311
F22 0.00262 0.00200 0.01153
F23 -0.00408 -0.01395 -0.01850
F24 0.00007 0.00438 0.00364
F25 -0.00027 0.00148 0.00124
F26 0.00019 0.00158 0.00545
F27 -0.00031 -0.00411 0.00331
F28 0.03313 -0.01421 -0.06295
F29 0.00039 0.00093 0.00178
F30 -0.00133 -0.00376 0.00507
F31 -0.00177 0.00520 -0.00018
F32 0.00035 -0.00119 0.01471
F33 0.00225 0.00780 0.00538
F34 0.00016 0.00453 0.00722
F35 0.00491 -0.00120 -0.00831
F36 0.00218 0.00289 0.00870
S1 -0.00250 0.00069 0.00347
S2 -0.00378 0.00110 -0.00380
S3 0.00020 0.00314 -0.00071
S4 0.00120 0.00220 0.00174
S5 0.00090 -0.00131 -0.00235
S6 0.00349 -0.00193 -0.00120
Ca1 -0.00349 0.02012 0.00984
Ca2 -0.01224 -0.01241 0.00951
Ca3 0.01228 -0.03030 -0.02109
Ca4 0.00022 -0.00331 -0.01768
Ca5 -0.00100 -0.00732 0.00676
Ca6 -0.00071 -0.01872 -0.01876
Sc1 -0.00179 -0.00701 -0.01208
Sc2 -0.00105 -0.00274 0.01494
Sc3 0.05813 0.06573 0.29711
Sc4 -0.00904 -0.02240 -0.00222
Cr1 0.00083 -0.00160 0.00031
Cr2 -0.00285 0.02206 -0.03711
Cr3 -0.00381 -0.00437 -0.02238
Cr4 0.01745 0.02021 -0.01103

Sc4 moved by 0.01500 -0.00001 0.00000
F1 -0.00110 -0.00210 0.00016
F2 0.00077 0.00003 -0.00015
F3 -0.00102 -0.00031 0.00225
F4 0.00046 0.00081 -0.00021
F5 0.00115 -0.00071 0.00151
F6 0.00226 -0.00049 -0.00007
F7 0.01497 -0.01565 0.00062
F8 -0.00965 -0.00272 0.00290
F9 -0.00092 -0.00235 0.00110
F10 0.00055 -0.00128 0.00443
F11 -0.00138 0.00141 -0.00256
F12 0.04141 0.00913 0.01835
F13 -0.00167 0.00263 0.00220
F14 -0.00022 0.00058 0.00061
F15 0.01986 -0.00058 -0.01018
F16 -0.00579 0.00353 -0.00127
F17 -0.00305 -0.00020 0.00324
F18 0.01657 -0.00036 -0.00190
F19 0.04397 -0.00115 0.00333
F20 0.00149 -0.00074 0.00085
F21 0.00202 -0.00035 -0.00041
F22 -0.00057 0.00012 0.00047
F23 0.01885 -0.00222 0.00422
F24 0.00074 -0.00024 -0.00010
F25 -0.00022 0.00082 0.00015
F26 -0.00051 -0.00139 0.00005
F27 -0.00142 0.00132 -0.00112
F28 -0.00119 -0.00246 -0.00152
F29 0.00084 0.00010 0.00097
F30 0.00114 0.00127 0.00009
F31 -0.00059 -0.00106 -0.00040
F32 0.00035 0.00093 -0.00014
F33 0.00026 0.00049 -0.00052
F34 0.00035 0.00074 0.00155
F35 0.04868 0.00779 -0.04332
F36 -0.00029 -0.00358 -0.00001
S1 -0.00123 0.00155 0.00108
S2 -0.00270 0.00269 -0.00363
S3 0.00046 0.00359 -0.00294
S4 0.00206 0.00193 0.00141
S5 0.00133 -0.00350 -0.00023
S6 0.00097 -0.00388 0.00247
Ca1 -0.00598 -0.01140 -0.00909
Ca2 -0.00011 0.00054 -0.00239
Ca3 0.00039 -0.00141 -0.00046
Ca4 -0.00461 0.00395 -0.00415
Ca5 0.04254 0.00966 -0.00161
Ca6 0.04461 -0.00088 -0.01158
Sc1 -0.00127 0.00038 0.00236
Sc2 -0.00527 -0.00444 0.00219
Sc3 0.01384 0.01880 0.00366
Sc4 -0.27884 -0.00317 0.04220
Cr1 -0.00050 0.00501 -0.00284
Cr2 -0.00073 0.00236 -0.00098
Cr3 0.00026 -0.00031 -0.00262
Cr4 0.00789 -0.01326 0.00199

Sc4 moved by -0.01500 0.00001 0.00000
F1 0.00095 0.00233 0.00162
F2 -0.00080 -0.00026 0.00037
F3 -0.00002 -0.00213 0.00044
F4 0.00035 0.00019 -0.00098
F5 -0.00116 0.00138 -0.00186
F6 -0.00289 0.00194 0.00253
F7 -0.01478 0.01436 -0.00041
F8 0.00972 0.00230 -0.00230
F9 0.00090 0.00188 -0.00164
F10 -0.00185 0.00110 -0.00255
F11 0.00144 -0.00238 0.00354
F12 -0.03570 -0.00855 -0.01465
F13 -0.00007 -0.00114 -0.00108
F14 0.00256 -0.00076 0.00148
F15 -0.02069 0.00028 0.00625
F16 0.00839 -0.00193 -0.00015
F17 0.00021 0.00032 -0.00106
F18 -0.01248 -0.00002 0.00096
F19 -0.04765 0.00241 -0.00465
F20 0.00060 -0.00085 0.00104
F21 -0.00079 0.00108 -0.00056
F22 -0.00008 0.00008 0.00002
F23 -0.02057 -0.00081 -0.00386
F24 0.00096 0.00062 -0.00030
F25 0.00075 0.00146 -0.00068
F26 -0.00035 0.00082 -0.00094
F27 0.00365 -0.00106 0.00019
F28 -0.00387 0.00347 0.00476
F29 -0.00064 0.00065 0.00028
F30 -0.00182 -0.00089 0.00141
F31 -0.00105 0.00106 -0.00047
F32 0.00040 0.00173 -0.00052
F33 0.00079 0.00134 -0.00026
F34 0.00028 0.00108 0.00089
F35 -0.04767 -0.00948 0.03888
F36 0.00012 0.00374 -0.00103
S1 -0.00407 -0.00089 0.00349
S2 -0.00388 0.00079 -0.00367
S3 -0.00133 0.00211 -0.00072
S4 0.00176 0.00169 0.00222
S5 0.00165 -0.00185 -0.00140
S6 0.00355 -0.00209 -0.00146
Ca1 0.01283 0.00863 0.00998
Ca2 -0.00186 -0.00023 -0.00137
Ca3 0.00119 -0.00383 -0.00128
Ca4 0.00594 -0.00374 0.00340
Ca5 -0.04800 -0.00946 0.00311
Ca6 -0.04598 -0.00546 0.01476
Sc1 -0.00229 -0.00200 0.00297
Sc2 0.00318 0.00443 -0.00351
Sc3 -0.01317 -0.01687 -0.00609
Sc4 0.28373 0.00481 -0.04229
Cr1 0.00293 -0.00298 0.00199
Cr2 0.00049 -0.00197 -0.00048
Cr3 -0.00159 -0.00012 -0.00037
Cr4 -0.01201 0.01366 -0.00400

Sc4 moved by 0.00099 0.01497 0.00000
F1 -0.00129 -0.00840 -0.00282
F2 -0.00358 -0.01207 0.00722
F3 -0.00049 -0.00024 -0.00094
F4 0.00222 -0.01446 -0.00950
F5 -0.00276 -0.00802 0.00251
F6 -0.00345 -0.00133 0.01397
F7 -0.00128 0.04968 0.00106
F8 0.00386 0.00139 0.00039
F9 0.00031 -0.00094 0.00358
F10 -0.00045 0.00457 0.00042
F11 0.00383 0.00328 0.00861
F12 0.01189 0.02568 0.00474
F13 0.00081 -0.00983 -0.00645
F14 0.00719 -0.00686 0.00447
F15 0.00279 0.01668 -0.01022
F16 -0.00250 0.00376 -0.00515
F17 -0.00203 0.00178 0.00227
F18 -0.00168 0.07653 0.01288
F19 -0.00854 0.02434 -0.00376
F20 0.00132 -0.00012 0.00190
F21 -0.00650 -0.00870 0.00226
F22 -0.00030 0.00034 0.00003
F23 0.00464 0.01845 0.00932
F24 0.00132 -0.00144 0.00121
F25 -0.00234 -0.00045 0.00203
F26 -0.00125 -0.00255 0.00206
F27 0.00931 -0.00759 0.00353
F28 -0.00121 -0.00414 -0.00518
F29 0.00255 -0.00128 0.00287
F30 -0.00524 -0.00623 0.00442
F31 -0.00098 -0.00331 0.00106
F32 0.00015 -0.00180 0.00544
F33 0.00044 -0.00109 0.00135
F34 0.00034 -0.00121 0.00081
F35 0.01324 0.02311 -0.00963
F36 -0.00187 -0.00265 0.00373
S1 -0.00292 -0.00082 0.00291
S2 -0.00305 0.00246 -0.00361
S3 -0.00074 0.00550 -0.00250
S4 0.00304 0.00112 0.00179
S5 0.00197 -0.00080 0.00020
S6 0.00088 -0.00395 0.00156
Ca1 -0.00370 -0.01133 0.01728
Ca2 0.00085 0.01361 -0.00330
Ca3 -0.00055 0.00418 -0.00142
Ca4 0.00143 -0.00382 -0.01131
Ca5 0.01047 -0.00206 -0.00713
Ca6 0.00749 -0.02250 -0.00237
Sc1 -0.00139 0.00540 -0.00437
Sc2 -0.00176 0.06253 -0.02185
Sc3 0.01602 0.02282 0.01682
Sc4 -0.02122 -0.27771 0.00570
Cr1 0.00431 0.00133 -0.01164
Cr2 0.00127 0.02030 -0.00658
Cr3 -0.00081 -0.00072 -0.00178
Cr4 -0.02989 0.03954 -0.01894

Sc4 moved by -0.00099 -0.01497 0.00000
F1 0.00114 0.00861 0.00463
F2 0.00351 0.01179 -0.00692
F3 -0.00054 -0.00222 0.00363
F4 -0.00141 0.01540 0.00823
F5 0.00286 0.00874 -0.00286
F6 0.00276 0.00278 -0.01127
F7 0.00385 -0.05775 -0.00011
F8 -0.00393 -0.00211 0.00021
F9 -0.00039 0.00054 -0.00421
F10 -0.00087 -0.00471 0.00142
F11 -0.00391 -0.00442 -0.00771
F12 -0.01175 -0.02675 -0.00372
F13 -0.00261 0.01133 0.00758
F14 -0.00470 0.00673 -0.00234
F15 -0.00326 -0.01677 0.00538
F16 0.00516 -0.00229 0.00371
F17 -0.00078 -0.00168 0.00002
F18 0.00486 -0.06650 -0.01320
F19 0.01295 -0.02452 0.00280
F20 0.00077 -0.00149 0.00001
F21 0.00755 0.00944 -0.00319
F22 -0.00034 -0.00015 0.00047
F23 -0.00655 -0.02170 -0.00952
F24 0.00038 0.00180 -0.00161
F25 0.00286 0.00275 -0.00256
F26 0.00039 0.00198 -0.00295
F27 -0.00711 0.00786 -0.00447
F28 -0.00384 0.00514 0.00846
F29 -0.00236 0.00205 -0.00162
F30 0.00455 0.00663 -0.00296
F31 -0.00068 0.00333 -0.00192
F32 0.00060 0.00449 -0.00616
F33 0.00062 0.00293 -0.00211
F34 0.00028 0.00301 0.00168
F35 -0.01470 -0.02581 0.00889
F36 0.00179 0.00273 -0.00483
S1 -0.00236 0.00150 0.00167
S2 -0.00355 0.00102 -0.00370
S3 -0.00011 0.00023 -0.00116
S4 0.00079 0.00249 0.00189
S5 0.00095 -0.00456 -0.00186
S6 0.00363 -0.00203 -0.00054
Ca1 0.01068 0.00876 -0.01641
Ca2 -0.00280 -0.01332 -0.00052
Ca3 0.00213 -0.00940 -0.00039
Ca4 -0.00009 0.00413 0.01059
Ca5 -0.01569 0.00119 0.00898
Ca6 -0.00883 0.01674 0.00467
Sc1 -0.00218 -0.00704 0.00971
Sc2 -0.00041 -0.06167 0.02015
Sc3 -0.01573 -0.02069 -0.01937
Sc4 0.02407 0.27984 -0.00645
Cr1 -0.00177 0.00059 0.01073
Cr2 -0.00157 -0.01993 0.00528
Cr3 -0.00051 0.00036 -0.00130
Cr4 0.02638 -0.03945 0.01713

Sc4 moved by 0.00208 0.00369 0.01439
F1 -0.00220 -0.00870 -0.00228
F2 -0.00064 -0.00298 0.00282
F3 0.00139 -0.00523 -0.00676
F4 0.00042 -0.00053 0.00154
F5 0.00099 -0.00569 0.01008
F6 -0.00049 0.00685 0.00359
F7 0.00371 0.00305 0.01658
F8 -0.00376 0.00099 0.01057
F9 0.00033 0.00351 -0.00186
F10 -0.00028 0.00563 -0.00795
F11 -0.00173 0.00906 0.00495
F12 0.02642 0.01023 0.03973
F13 -0.00099 0.00039 0.00414
F14 0.00333 0.00032 0.00367
F15 -0.01514 0.00052 0.08784
F16 0.00138 -0.00403 -0.00293
F17 0.00278 0.00208 -0.00894
F18 0.00232 0.02070 0.01817
F19 0.00517 0.00227 0.02623
F20 -0.00125 -0.00035 -0.00376
F21 -0.00143 -0.00033 0.00317
F22 -0.00051 0.00028 -0.00444
F23 0.00243 0.00007 0.03416
F24 0.00078 0.00124 -0.00203
F25 0.00254 0.00143 -0.00338
F26 0.00033 0.00346 -0.00457
F27 0.00298 -0.00091 0.00168
F28 -0.00266 -0.00876 -0.00650
F29 -0.00226 0.00112 -0.00254
F30 -0.00152 -0.00042 0.00294
F31 -0.00077 0.00199 -0.00150
F32 0.00035 0.00063 -0.00064
F33 0.00050 0.00038 -0.00308
F34 0.00137 0.00052 -0.00343
F35 -0.02098 0.00182 0.05595
F36 0.00167 0.01107 0.00185
S1 -0.00195 0.00161 0.00167
S2 -0.00341 0.00115 -0.00522
S3 -0.00178 0.00318 -0.00275
S4 0.00159 0.00188 0.00289
S5 0.00243 -0.00264 0.00011
S6 0.00225 -0.00271 0.00362
Ca1 -0.00698 0.01349 0.03649
Ca2 0.00015 0.00191 -0.00291
Ca3 0.00076 0.00050 0.00599
Ca4 0.00389 -0.01615 0.02463
Ca5 -0.00485 -0.01248 -0.02272
Ca6 -0.00939 -0.01558 -0.00464
Sc1 -0.00252 -0.00326 0.00979
Sc2 -0.00096 0.00907 -0.01813
Sc3 0.01971 0.04057 -0.00496
Sc4 0.00235 -0.06305 -0.27955
Cr1 0.00106 -0.00733 0.00966
Cr2 0.00010 -0.00246 -0.01097
Cr3 -0.00234 0.00058 0.01206
Cr4 -0.00451 0.00000 -0.01818

Sc4 moved by -0.00208 -0.00369 -0.01439
F1 0.00207 0.00901 0.00407
F2 0.00061 0.00280 -0.00265
F3 -0.00244 0.00281 0.00949
F4 0.00038 0.00156 -0.00270
F5 -0.00097 0.00638 -0.01048
F6 -0.00016 -0.00545 -0.00116
F7 -0.00364 -0.00338 -0.01648
F8 0.00379 -0.00166 -0.01000
F9 -0.00042 -0.00395 0.00118
F10 -0.00107 -0.00590 0.00985
F11 0.00167 -0.01003 -0.00390
F12 -0.02394 -0.01064 -0.03794
F13 -0.00077 0.00109 -0.00305
F14 -0.00094 -0.00040 -0.00160
F15 0.01206 -0.00179 -0.08486
F16 0.00126 0.00558 0.00145
F17 -0.00554 -0.00195 0.01115
F18 0.00173 -0.02023 -0.01937
F19 -0.00100 -0.00228 -0.02721
F20 0.00332 -0.00124 0.00563
F21 0.00261 0.00117 -0.00414
F22 -0.00012 -0.00007 0.00491
F23 -0.00559 -0.00501 -0.03669
F24 0.00092 -0.00083 0.00162
F25 -0.00201 0.00086 0.00283
F26 -0.00117 -0.00397 0.00365
F27 -0.00075 0.00116 -0.00259
F28 -0.00236 0.00988 0.00978
F29 0.00245 -0.00037 0.00378
F30 0.00081 0.00079 -0.00143
F31 -0.00088 -0.00197 0.00061
F32 0.00040 0.00205 -0.00001
F33 0.00056 0.00146 0.00228
F34 -0.00075 0.00133 0.00585
F35 0.02257 -0.00361 -0.05996
F36 -0.00176 -0.01083 -0.00284
S1 -0.00334 -0.00091 0.00291
S2 -0.00318 0.00229 -0.00209
S3 0.00092 0.00252 -0.00088
S4 0.00220 0.00174 0.00080
S5 0.00051 -0.00272 -0.00179
S6 0.00229 -0.00323 -0.00260
Ca1 0.01422 -0.01636 -0.03599
Ca2 -0.00212 -0.00168 -0.00078
Ca3 0.00082 -0.00580 -0.00771
Ca4 -0.00250 0.01609 -0.02503
Ca5 -0.00062 0.01187 0.02469
Ca6 0.00789 0.00951 0.00680
Sc1 -0.00106 0.00159 -0.00443
Sc2 -0.00115 -0.00918 0.01685
Sc3 -0.01953 -0.03891 0.00275
Sc4 0.00124 0.06906 0.27734
Cr1 0.00145 0.00941 -0.01044
Cr2 -0.00036 0.00280 0.00949
Cr3 0.00101 -0.00104 -0.01504
Cr4 0.00058 0.00054 0.01606

Cr1 moved by 0.01500 -0.00001 0.00000
F1 -0.00100 -0.00015 0.00085
F2 0.00310 0.00377 -0.00108
F3 -0.00019 -0.00203 0.00111
F4 -0.00035 0.00312 0.00287
F5 -0.00013 0.00067 -0.00035
F6 0.05391 0.00585 -0.02983
F7 0.00036 -0.00043 0.00007
F8 -0.00004 -0.00014 0.00022
F9 0.09982 -0.00005 0.04581
F10 0.02819 0.00940 0.00146
F11 0.00022 -0.00050 0.00035
F12 0.00108 0.00025 -0.00059
F13 -0.00068 0.00016 -0.00015
F14 -0.00781 -0.00150 -0.00053
F15 -0.00037 -0.00014 -0.00252
F16 0.00121 0.00152 -0.00089
F17 -0.00159 -0.00008 0.00128
F18 0.00258 -0.00308 0.00384
F19 -0.00030 0.00101 -0.00129
F20 0.00161 -0.00076 0.00118
F21 0.00727 -0.00166 -0.00322
F22 -0.00075 0.00019 0.00051
F23 -0.00077 -0.00163 0.00124
F24 -0.00206 -0.00018 -0.00004
F25 0.03938 -0.00690 -0.03136
F26 -0.00324 0.00392 -0.00234
F27 0.00077 0.00018 -0.00031
F28 -0.00280 0.00034 0.00163
F29 0.04587 0.00914 0.01895
F30 -0.00006 0.00041 0.00055
F31 0.03248 0.01186 0.00157
F32 -0.00283 0.00121 -0.00033
F33 -0.01094 0.00149 0.00210
F34 0.00038 0.00035 0.00178
F35 0.00481 0.00069 -0.00172
F36 -0.00031 0.00043 -0.00051
S1 -0.00284 -0.00013 0.00126
S2 -0.00286 0.00269 -0.00331
S3 -0.00003 0.00191 -0.00097
S4 0.00208 -0.00056 0.00129
S5 0.00195 -0.00209 -0.00127
S6 0.00000 0.00002 0.00226
Ca1 0.00101 0.00066 -0.00101
Ca2 0.00119 0.01451 0.00449
Ca3 -0.00145 -0.00833 -0.00088
Ca4 0.00075 -0.00108 0.00042
Ca5 0.00073 -0.00617 0.02194
Ca6 -0.00041 -0.00332 0.00172
Sc1 0.07312 -0.00266 0.00421
Sc2 -0.00080 -0.01513 -0.02320
Sc3 0.00148 0.00062 -0.00084
Sc4 0.00017 0.00496 -0.00145
Cr1 -0.35840 -0.02330 -0.01132
Cr2 0.00049 -0.00107 -0.00128
Cr3 -0.00052 0.00165 -0.00189
Cr4 -0.00234 0.00006 -0.00053

Cr1 moved by -0.01500 0.00001 0.00000
F1 0.00085 0.00039 0.00093
F2 -0.00318 -0.00400 0.00134
F3 -0.00084 -0.00043 0.00156
F4 0.00115 -0.00211 -0.00405
F5 0.00017 0.00000 0.00001
F6 -0.05609 -0.00391 0.03588
F7 -0.00011 -0.00041 0.00010
F8 0.00001 -0.00050 0.00038
F9 -0.09243 -0.00043 -0.03994
F10 -0.02931 -0.00859 0.00039
F11 -0.00023 -0.00056 0.00062
F12 -0.00119 -0.00118 0.00149
F13 -0.00109 0.00134 0.00129
F14 0.01018 0.00138 0.00262
F15 -0.00019 -0.00005 -0.00180
F16 0.00145 0.00002 -0.00056
F17 -0.00119 0.00019 0.00092
F18 0.00156 0.00322 -0.00461
F19 0.00459 -0.00104 0.00033
F20 0.00046 -0.00083 0.00070
F21 -0.00609 0.00243 0.00226
F22 0.00010 0.00001 -0.00003
F23 -0.00032 -0.00068 -0.00004
F24 0.00377 0.00057 -0.00036
F25 -0.03481 0.00956 0.02669
F26 0.00241 -0.00450 0.00145
F27 0.00142 0.00010 -0.00063
F28 -0.00227 0.00071 0.00164
F29 -0.05316 -0.00789 -0.02213
F30 -0.00062 -0.00002 0.00094
F31 -0.03446 -0.01286 -0.00250
F32 0.00359 0.00147 -0.00033
F33 0.01201 0.00021 -0.00284
F34 0.00029 0.00153 0.00066
F35 -0.00588 -0.00306 0.00064
F36 0.00019 -0.00027 -0.00052
S1 -0.00247 0.00086 0.00336
S2 -0.00374 0.00078 -0.00398
S3 -0.00082 0.00380 -0.00269
S4 0.00172 0.00417 0.00238
S5 0.00098 -0.00327 -0.00041
S6 0.00456 -0.00599 -0.00122
Ca1 0.00596 -0.00334 0.00181
Ca2 -0.00326 -0.01416 -0.00821
Ca3 0.00317 0.00307 -0.00085
Ca4 0.00062 0.00122 -0.00103
Ca5 -0.00618 0.00572 -0.02003
Ca6 -0.00103 -0.00274 0.00075
Sc1 -0.07686 0.00115 0.00070
Sc2 -0.00126 0.01530 0.02167
Sc3 -0.00105 0.00134 -0.00151
Sc4 0.00360 -0.00137 0.00008
Cr1 0.35854 0.02389 0.00934
Cr2 -0.00076 0.00145 -0.00017
Cr3 -0.00085 -0.00207 -0.00108
Cr4 -0.00145 0.00033 -0.00145

Cr1 moved by 0.00099 0.01497 0.00000
F1 -0.00116 -0.00732 -0.00246
F2 0.00466 -0.00032 -0.01245
F3 0.00227 -0.01314 -0.00312
F4 0.00067 0.00136 -0.00289
F5 0.00037 -0.00139 0.00032
F6 0.00161 0.03323 0.00278
F7 0.00126 -0.00366 0.00172
F8 -0.00051 -0.00190 0.00123
F9 0.00231 0.03815 -0.00159
F10 0.01056 0.15906 0.00468
F11 -0.00039 -0.00165 0.00182
F12 0.00053 -0.00109 0.00184
F13 -0.00097 -0.00267 -0.00263
F14 0.00137 0.00323 -0.00128
F15 -0.00062 -0.00181 0.00016
F16 0.00676 -0.00497 0.00245
F17 -0.00177 -0.00266 0.00439
F18 0.00135 0.00545 -0.00301
F19 0.00162 0.00012 0.00014
F20 0.00080 -0.00587 0.00424
F21 -0.00031 0.00421 -0.00527
F22 0.00110 -0.00433 0.00238
F23 -0.00358 -0.00533 0.00371
F24 -0.00188 -0.00411 0.00331
F25 0.00365 0.03333 -0.00058
F26 0.00415 -0.00081 0.00505
F27 0.00140 0.00014 -0.00025
F28 -0.00484 -0.00797 0.00015
F29 -0.00004 0.03244 -0.00029
F30 -0.00061 0.00022 0.00109
F31 0.02267 0.18531 -0.00456
F32 0.00037 0.00363 0.00367
F33 -0.00054 0.00248 0.00187
F34 -0.00359 -0.01030 0.00364
F35 -0.00092 -0.00105 0.01092
F36 0.00017 -0.00065 0.00074
S1 -0.00295 0.00036 0.00069
S2 -0.00405 0.00197 -0.00632
S3 -0.00236 0.00109 -0.00333
S4 0.00131 0.00288 0.00348
S5 0.00180 -0.00435 0.00004
S6 0.00612 0.00000 0.01076
Ca1 0.00342 0.03484 -0.01101
Ca2 0.01448 0.01044 0.02031
Ca3 -0.01712 0.02890 -0.00012
Ca4 -0.00001 0.00724 -0.00604
Ca5 -0.00537 -0.00942 0.00041
Ca6 -0.00082 0.00089 -0.00152
Sc1 0.00537 -0.01609 -0.01148
Sc2 -0.00549 -0.01036 0.01635
Sc3 -0.00016 0.01591 -0.00222
Sc4 0.00573 0.00214 -0.01000
Cr1 -0.04660 -0.50918 -0.01122
Cr2 -0.00023 -0.00054 -0.00206
Cr3 0.00149 0.01956 -0.00719
Cr4 -0.00230 0.00428 -0.00147

Cr1 moved by -0.00099 -0.01497 0.00000
F1 0.00102 0.00758 0.00424
F2 -0.00467 0.00011 0.01256
F3 -0.00331 0.01073 0.00584
F4 0.00013 -0.00034 0.00173
F5 -0.00033 0.00209 -0.00072
F6 -0.00187 -0.03163 -0.00063
F7 -0.00101 0.00284 -0.00156
F8 0.00049 0.00126 -0.00064
F9 -0.00296 -0.03860 0.00059
F10 -0.01340 -0.17790 -0.00329
F11 0.00037 0.00059 -0.00085
F12 -0.00066 0.00015 -0.00096
F13 -0.00080 0.00418 0.00375
F14 0.00102 -0.00329 0.00342
F15 0.00006 0.00161 -0.00449
F16 -0.00415 0.00653 -0.00393
F17 -0.00101 0.00277 -0.00216
F18 0.00279 -0.00534 0.00226
F19 0.00269 -0.00018 -0.00109
F20 0.00129 0.00426 -0.00233
F21 0.00147 -0.00339 0.00434
F22 -0.00173 0.00454 -0.00188
F23 0.00251 0.00303 -0.00255
F24 0.00349 0.00460 -0.00368
F25 -0.00327 -0.03085 0.00031
F26 -0.00490 0.00035 -0.00593
F27 0.00078 0.00015 -0.00071
F28 -0.00019 0.00903 0.00310
F29 0.00051 -0.03164 0.00173
F30 -0.00006 0.00018 0.00040
F31 -0.02211 -0.16634 0.00378
F32 0.00039 -0.00094 -0.00444
F33 0.00159 -0.00055 -0.00259
F34 0.00421 0.01214 -0.00118
F35 -0.00018 -0.00137 -0.01218
F36 -0.00029 0.00082 -0.00177
S1 -0.00235 0.00036 0.00392
S2 -0.00255 0.00149 -0.00097
S3 0.00154 0.00464 -0.00031
S4 0.00249 0.00074 0.00017
S5 0.00113 -0.00099 -0.00171
S6 -0.00160 -0.00596 -0.00973
Ca1 0.00354 -0.03791 0.01195
Ca2 -0.01628 -0.01018 -0.02388
Ca3 0.01855 -0.03394 -0.00163
Ca4 0.00137 -0.00713 0.00542
Ca5 -0.00006 0.00913 0.00127
Ca6 -0.00062 -0.00695 0.00399
Sc1 -0.00896 0.01394 0.01690
Sc2 0.00335 0.01029 -0.01794
Sc3 0.00058 -0.01399 -0.00005
Sc4 -0.00201 0.00151 0.00872
Cr1 0.04850 0.51081 0.01102
Cr2 -0.00004 0.00088 0.00069
Cr3 -0.00280 -0.02001 0.00414
Cr4 -0.00148 -0.00391 -0.00047

Cr1 moved by 0.00208 0.00369 0.01439
F1 -0.00080 -0.00312 0.00165
F2 0.00006 -0.00880 0.00037
F3 -0.00035 -0.00276 0.00279
F4 0.00198 -0.00612 -0.01094
F5 0.00008 0.00050 -0.00358
F6 -0.03972 0.00698 0.07989
F7 -0.00066 0.00191 -0.00143
F8 0.00042 0.00010 -0.00103
F9 0.06929 0.00836 0.07357
F10 0.00608 0.04300 0.02862
F11 0.00036 -0.00068 -0.00201
F12 -0.00169 0.00034 -0.00438
F13 -0.00116 -0.00256 -0.00295
F14 0.00330 -0.00410 -0.00427
F15 0.00032 0.00067 -0.00717
F16 0.00261 0.00077 0.00109
F17 -0.00173 -0.00014 0.00036
F18 0.00239 0.00592 -0.00889
F19 0.00133 0.00299 -0.00484
F20 0.00148 -0.00127 0.00280
F21 -0.00145 -0.00269 -0.01041
F22 0.00020 -0.00029 0.00250
F23 -0.00017 0.00097 0.00198
F24 -0.00245 0.00981 0.00163
F25 -0.01631 0.01389 0.06136
F26 0.00275 0.00992 -0.00129
F27 0.00029 0.00077 -0.00263
F28 -0.00365 -0.00124 0.00349
F29 0.03078 0.01038 0.04501
F30 0.00043 0.00086 -0.00152
F31 0.01108 0.04476 0.02871
F32 0.00073 0.00270 -0.01083
F33 -0.00227 0.00503 0.01582
F34 -0.00101 -0.00302 0.00623
F35 0.00233 0.00760 -0.00220
F36 -0.00033 0.00009 -0.00258
S1 -0.00271 -0.00114 -0.00031
S2 -0.00333 0.00032 -0.00650
S3 -0.00192 0.00097 -0.00069
S4 0.00093 0.00356 0.00080
S5 0.00281 -0.00257 0.00273
S6 0.00317 0.00396 0.00729
Ca1 0.00298 0.00215 -0.01011
Ca2 0.00868 0.02191 -0.00136
Ca3 -0.00543 0.00418 -0.01257
Ca4 0.00083 -0.00219 0.00367
Ca5 0.00478 -0.01231 0.02742
Ca6 -0.00044 -0.00335 0.00668
Sc1 -0.00080 -0.03648 -0.00245
Sc2 -0.00885 0.02241 0.04100
Sc3 0.00022 0.00292 -0.00168
Sc4 0.00029 -0.00836 0.01003
Cr1 -0.06468 -0.13814 -0.34946
Cr2 -0.00042 0.00185 0.01233
Cr3 0.00106 -0.00088 -0.00812
Cr4 -0.00153 -0.00037 0.00635

Cr1 moved by -0.00208 -0.00369 -0.01439
F1 0.00065 0.00336 0.00016
F2 -0.00010 0.00851 -0.00012
F3 -0.00068 0.00032 -0.00011
F4 -0.00117 0.00709 0.00973
F5 -0.00004 0.00017 0.00323
F6 0.03441 -0.00476 -0.07094
F7 0.00091 -0.00273 0.00160
F8 -0.00044 -0.00074 0.00164
F9 -0.06323 -0.00907 -0.07019
F10 -0.00737 -0.04355 -0.02609
F11 -0.00038 -0.00038 0.00298
F12 0.00157 -0.00126 0.00527
F13 -0.00061 0.00405 0.00408
F14 -0.00089 0.00399 0.00638
F15 -0.00088 -0.00086 0.00283
F16 0.00005 0.00077 -0.00252
F17 -0.00105 0.00027 0.00182
F18 0.00177 -0.00576 0.00809
F19 0.00296 -0.00302 0.00389
F20 0.00059 -0.00031 -0.00093
F21 0.00261 0.00343 0.00936
F22 -0.00084 0.00051 -0.00202
F23 -0.00091 -0.00328 -0.00076
F24 0.00414 -0.00938 -0.00206
F25 0.02008 -0.01123 -0.06440
F26 -0.00357 -0.01045 0.00035
F27 0.00190 -0.00050 0.00169
F28 -0.00142 0.00230 -0.00021
F29 -0.03426 -0.00924 -0.04528
F30 -0.00111 -0.00048 0.00301
F31 -0.01280 -0.04461 -0.03008
F32 0.00004 -0.00003 0.01008
F33 0.00332 -0.00320 -0.01656
F34 0.00167 0.00490 -0.00376
F35 -0.00341 -0.00991 0.00111
F36 0.00021 0.00007 0.00154
S1 -0.00260 0.00185 0.00490
S2 -0.00328 0.00318 -0.00079
S3 0.00109 0.00476 -0.00296
S4 0.00288 0.00006 0.00286
S5 0.00013 -0.00278 -0.00439
S6 0.00137 -0.00995 -0.00628
Ca1 0.00399 -0.00482 0.01089
Ca2 -0.01056 -0.02148 -0.00248
Ca3 0.00707 -0.00952 0.01078
Ca4 0.00055 0.00230 -0.00425
Ca5 -0.01007 0.01180 -0.02548
Ca6 -0.00100 -0.00272 -0.00420
Sc1 -0.00292 0.03478 0.00789
Sc2 0.00655 -0.02215 -0.04231
Sc3 0.00020 -0.00096 -0.00070
Sc4 0.00344 0.01190 -0.01137
Cr1 0.06613 0.13902 0.34194
Cr2 0.00015 -0.00146 -0.01373
Cr3 -0.00241 0.00041 0.00516
Cr4 -0.00226 0.00077 -0.00832

Cr2 moved by 0.01500 -0.00001 0.00000
F1 0.00036 0.00057 0.00065
F2 0.00029 0.00003 0.00114
F3 -0.00061 -0.00102 0.00149
F4 0.02636 -0.00272 -0.00143
F5 0.02662 0.00159 -0.00565
F6 -0.00022 0.00090 0.00152
F7 -0.00451 0.00035 0.00034
F8 -0.00510 0.00021 -0.00066
F9 -0.00012 -0.00019 -0.00019
F10 -0.00071 -0.00006 0.00094
F11 -0.00706 -0.00124 0.00098
F12 -0.00048 -0.00046 0.00030
F13 -0.00815 0.00117 0.00031
F14 0.00205 -0.00070 0.00100
F15 0.00034 0.00045 -0.00258
F16 0.00192 0.00064 -0.00099
F17 -0.00119 0.00012 0.00117
F18 0.00213 0.00041 -0.00047
F19 0.00250 0.00025 -0.00059
F20 0.00069 -0.00094 0.00097
F21 -0.00011 0.00117 -0.00007
F22 0.00005 -0.00001 0.00024
F23 -0.00032 -0.00120 0.00070
F24 0.00149 0.00083 0.00121
F25 0.00044 0.00107 0.00021
F26 0.00074 -0.00053 -0.00278
F27 0.11807 0.02500 -0.01017
F28 -0.00246 0.00053 0.00159
F29 0.00033 0.00051 0.00051
F30 0.13904 -0.01423 0.02335
F31 -0.00107 0.00008 -0.00030
F32 0.02551 0.00066 -0.00085
F33 0.00101 0.00086 -0.00056
F34 0.00015 0.00087 0.00147
F35 -0.00071 -0.00128 -0.00043
F36 0.03194 -0.00497 0.00053
S1 -0.00231 0.00145 0.00233
S2 -0.00313 0.00158 -0.00344
S3 -0.00050 0.00134 -0.00191
S4 0.00235 0.00148 0.00112
S5 0.00028 -0.00105 -0.00044
S6 0.00224 -0.00295 0.00105
Ca1 0.00364 -0.00143 0.00008
Ca2 0.00055 0.00051 -0.00135
Ca3 0.00074 -0.00215 -0.00072
Ca4 -0.00089 0.00552 0.00180
Ca5 -0.00230 -0.00037 0.00104
Ca6 -0.00048 -0.00765 0.00066
Sc1 -0.00638 -0.00102 0.00175
Sc2 -0.00406 -0.00287 -0.00358
Sc3 -0.00330 0.00002 0.00251
Sc4 0.00125 0.00326 -0.00071
Cr1 0.00186 0.00087 -0.00077
Cr2 -0.42702 -0.00116 -0.00406
Cr3 -0.00044 -0.00122 -0.00220
Cr4 0.08891 -0.00291 -0.00603

Cr2 moved by -0.01500 0.00001 0.00000
F1 -0.00054 -0.00034 0.00114
F2 -0.00031 -0.00027 -0.00092
F3 -0.00043 -0.00142 0.00120
F4 -0.02559 0.00413 0.00035
F5 -0.02676 -0.00112 0.00603
F6 -0.00042 0.00053 0.00097
F7 0.00479 -0.00122 -0.00015
F8 0.00503 -0.00088 0.00130
F9 0.00005 -0.00025 -0.00041
F10 -0.00060 -0.00013 0.00094
F11 0.00703 0.00005 0.00000
F12 0.00036 -0.00048 0.00059
F13 0.00638 0.00027 0.00093
F14 0.00032 0.00059 0.00110
F15 -0.00087 -0.00061 -0.00176
F16 0.00067 0.00093 -0.00047
F17 -0.00162 0.00002 0.00105
F18 0.00202 -0.00029 -0.00033
F19 0.00179 -0.00029 -0.00037
F20 0.00139 -0.00066 0.00091
F21 0.00130 -0.00037 -0.00088
F22 -0.00069 0.00021 0.00025
F23 -0.00075 -0.00109 0.00050
F24 0.00018 -0.00042 -0.00161
F25 0.00006 0.00121 -0.00075
F26 -0.00154 0.00000 0.00186
F27 -0.13231 -0.02523 0.00873
F28 -0.00258 0.00053 0.00166
F29 -0.00010 0.00024 0.00074
F30 -0.12283 0.01526 -0.02098
F31 -0.00058 -0.00007 -0.00058
F32 -0.02472 0.00225 -0.00045
F33 0.00004 0.00099 -0.00018
F34 0.00048 0.00096 0.00099
F35 -0.00037 -0.00110 -0.00067
F36 -0.03196 0.00432 -0.00186
S1 -0.00299 -0.00073 0.00226
S2 -0.00346 0.00191 -0.00388
S3 -0.00037 0.00436 -0.00174
S4 0.00145 0.00214 0.00256
S5 0.00269 -0.00428 -0.00124
S6 0.00229 -0.00302 -0.00001
Ca1 0.00333 -0.00131 0.00075
Ca2 -0.00250 -0.00027 -0.00248
Ca3 0.00083 -0.00311 -0.00101
Ca4 0.00212 -0.00537 -0.00241
Ca5 -0.00314 -0.00007 0.00080
Ca6 -0.00083 0.00159 0.00183
Sc1 0.00280 -0.00069 0.00344
Sc2 0.00189 0.00318 0.00227
Sc3 0.00392 0.00184 -0.00474
Sc4 0.00247 0.00035 -0.00064
Cr1 0.00061 0.00114 -0.00006
Cr2 0.42633 0.00148 0.00241
Cr3 -0.00087 0.00080 -0.00080
Cr4 -0.09269 0.00377 0.00379

Cr2 moved by 0.00099 0.01497 0.00000
F1 0.00159 0.00566 0.00325
F2 0.00200 0.00680 -0.00652
F3 0.00001 -0.00430 0.00137
F4 0.00097 0.08786 0.01525
F5 0.00687 0.03674 -0.03413
F6 0.00126 -0.00320 -0.00527
F7 -0.00462 -0.00343 0.00314
F8 0.00614 -0.00012 0.00484
F9 -0.00009 -0.00089 -0.00086
F10 -0.00058 -0.00200 0.00235
F11 0.00034 0.00020 0.00170
F12 0.00001 -0.00634 0.00195
F13 -0.00126 0.00652 0.00391
F14 -0.00407 -0.00289 -0.00351
F15 -0.00309 -0.01003 0.00120
F16 0.00409 -0.00113 0.00249
F17 0.00125 -0.00530 -0.00573
F18 0.00308 -0.01284 0.00053
F19 0.00297 -0.00592 0.00210
F20 -0.00046 -0.00170 -0.00203
F21 0.00534 -0.00214 -0.00297
F22 -0.00067 -0.00058 -0.00183
F23 -0.00143 -0.00372 0.00291
F24 0.00013 0.00447 -0.00446
F25 0.00035 0.00223 0.00031
F26 0.00136 0.00620 -0.00610
F27 0.01309 0.03434 -0.00469
F28 -0.00406 0.00099 0.00459
F29 0.00004 0.00152 0.00060
F30 0.01166 0.02818 -0.00121
F31 -0.00084 0.00198 -0.00167
F32 0.00083 0.04110 -0.02816
F33 0.00099 0.00374 -0.00029
F34 0.00080 0.00253 -0.00097
F35 -0.00194 -0.00447 0.00104
F36 -0.00447 0.13931 0.03844
S1 -0.00257 -0.00155 0.00361
S2 -0.00330 0.00083 -0.00288
S3 -0.00204 0.00446 -0.00243
S4 0.00017 0.00043 0.00176
S5 0.00497 0.00412 -0.00432
S6 0.00336 -0.00332 -0.00171
Ca1 0.00331 0.00195 -0.00405
Ca2 -0.00165 -0.00687 0.00223
Ca3 0.00174 -0.00677 0.00275
Ca4 0.01375 0.01488 0.02076
Ca5 -0.00244 0.00940 0.00054
Ca6 -0.01252 0.02399 -0.00241
Sc1 -0.00303 -0.01711 -0.00324
Sc2 -0.00929 0.02414 0.03887
Sc3 -0.00549 0.00362 -0.02372
Sc4 0.00402 0.02186 -0.00889
Cr1 0.00003 0.00039 0.00160
Cr2 -0.02984 -0.39748 -0.00492
Cr3 -0.00228 0.00212 0.00636
Cr4 0.00570 -0.01851 -0.00146

Cr2 moved by -0.00099 -0.01497 0.00000
F1 -0.00174 -0.00544 -0.00149
F2 -0.00207 -0.00708 0.00678
F3 -0.00104 0.00187 0.00132
F4 0.00057 -0.09684 -0.02161
F5 -0.00685 -0.03618 0.03272
F6 -0.00191 0.00465 0.00781
F7 0.00475 0.00271 -0.00296
F8 -0.00604 -0.00041 -0.00420
F9 0.00003 0.00044 0.00027
F10 -0.00073 0.00179 -0.00047
F11 -0.00035 -0.00118 -0.00067
F12 -0.00012 0.00542 -0.00105
F13 -0.00051 -0.00503 -0.00285
F14 0.00648 0.00277 0.00564
F15 0.00252 0.00982 -0.00552
F16 -0.00151 0.00271 -0.00397
F17 -0.00403 0.00542 0.00791
F18 0.00106 0.01300 -0.00131
F19 0.00133 0.00589 -0.00303
F20 0.00254 0.00011 0.00391
F21 -0.00420 0.00291 0.00202
F22 0.00003 0.00079 0.00230
F23 0.00037 0.00145 -0.00170
F24 0.00156 -0.00403 0.00404
F25 0.00015 0.00003 -0.00082
F26 -0.00220 -0.00669 0.00519
F27 -0.01008 -0.03359 0.00373
F28 -0.00098 0.00008 -0.00136
F29 0.00018 -0.00079 0.00066
F30 -0.01320 -0.02769 0.00256
F31 -0.00081 -0.00197 0.00080
F32 -0.00003 -0.03810 0.02843
F33 0.00007 -0.00189 -0.00045
F34 -0.00018 -0.00070 0.00339
F35 0.00085 0.00211 -0.00213
F36 0.00365 -0.12523 -0.03407
S1 -0.00273 0.00227 0.00096
S2 -0.00329 0.00264 -0.00444
S3 0.00120 0.00125 -0.00120
S4 0.00365 0.00321 0.00191
S5 -0.00205 -0.00951 0.00266
S6 0.00117 -0.00263 0.00273
Ca1 0.00367 -0.00472 0.00491
Ca2 -0.00030 0.00720 -0.00598
Ca3 -0.00018 0.00151 -0.00448
Ca4 -0.01229 -0.01469 -0.02123
Ca5 -0.00301 -0.00985 0.00127
Ca6 0.01098 -0.02993 0.00489
Sc1 -0.00055 0.01538 0.00838
Sc2 0.00724 -0.02404 -0.04054
Sc3 0.00598 -0.00183 0.02147
Sc4 -0.00024 -0.01828 0.00746
Cr1 0.00245 0.00165 -0.00248
Cr2 0.02945 0.39354 0.00352
Cr3 0.00093 -0.00257 -0.00932
Cr4 -0.00946 0.01821 -0.00034

Cr2 moved by 0.00208 0.00369 0.01439
F1 -0.00298 -0.00392 -0.00791
F2 0.00279 -0.00229 -0.00849
F3 0.00036 -0.00436 -0.00215
F4 0.00354 0.04366 0.03599
F5 -0.01090 -0.01109 0.10061
F6 0.00201 -0.00336 -0.00780
F7 0.00167 0.00339 0.00421
F8 -0.00728 0.00513 0.00886
F9 -0.00147 -0.00038 -0.00473
F10 -0.00059 0.00242 -0.00095
F11 -0.00121 0.00139 0.00718
F12 0.00220 -0.00092 0.00379
F13 -0.00133 0.00380 0.00470
F14 -0.00284 -0.00461 -0.00246
F15 -0.00277 -0.00563 0.00447
F16 -0.00644 0.00612 -0.00559
F17 0.00038 -0.00307 -0.00122
F18 0.00268 -0.00725 0.00129
F19 0.00150 -0.00048 0.00278
F20 -0.00029 -0.00234 -0.00197
F21 0.00458 -0.00348 -0.00112
F22 -0.00100 -0.00155 -0.00367
F23 0.00260 0.00470 0.00047
F24 0.00460 -0.00832 -0.00666
F25 0.00774 0.00485 -0.00701
F26 -0.00455 -0.00567 -0.00959
F27 0.02260 0.00864 0.02428
F28 0.00089 0.00063 -0.00561
F29 -0.00673 0.00377 -0.00548
F30 0.02289 0.00047 0.03237
F31 -0.00066 -0.00142 -0.00471
F32 0.00464 -0.02135 0.09668
F33 0.00005 -0.00458 -0.01327
F34 0.00120 0.00125 -0.00538
F35 -0.00058 -0.00055 -0.00018
F36 0.00382 0.06729 0.05239
S1 -0.00277 0.00268 0.00353
S2 -0.00377 0.00170 -0.00283
S3 -0.00012 0.00288 -0.00390
S4 0.00158 0.00134 0.00321
S5 0.00195 -0.00660 -0.00444
S6 0.00247 -0.00391 -0.00006
Ca1 0.00299 -0.00440 0.00695
Ca2 -0.00097 0.00387 0.00955
Ca3 0.00179 0.00231 0.01435
Ca4 0.00969 0.01694 0.00658
Ca5 -0.00255 0.00333 0.00033
Ca6 -0.00808 0.00561 -0.01054
Sc1 -0.00322 0.00382 0.05826
Sc2 -0.00755 0.03173 0.02700
Sc3 0.01877 -0.02710 0.03458
Sc4 0.00209 0.00120 -0.01141
Cr1 0.00048 -0.00048 0.01348
Cr2 -0.06309 -0.10126 -0.40458
Cr3 -0.00295 0.00876 0.00982
Cr4 0.01236 -0.00336 -0.02405

Cr2 moved by -0.00208 -0.00369 -0.01439
F1 0.00284 0.00411 0.00973
F2 -0.00287 0.00210 0.00877
F3 -0.00139 0.00190 0.00484
F4 -0.00237 -0.04714 -0.03899
F5 0.01173 0.01583 -0.11103
F6 -0.00266 0.00481 0.01030
F7 -0.00148 -0.00413 -0.00411
F8 0.00737 -0.00576 -0.00836
F9 0.00140 -0.00005 0.00411
F10 -0.00072 -0.00259 0.00283
F11 0.00118 -0.00240 -0.00615
F12 -0.00231 0.00001 -0.00291
F13 -0.00042 -0.00238 -0.00369
F14 0.00524 0.00453 0.00455
F15 0.00223 0.00546 -0.00880
F16 0.00905 -0.00457 0.00412
F17 -0.00317 0.00319 0.00348
F18 0.00145 0.00744 -0.00210
F19 0.00279 0.00045 -0.00375
F20 0.00237 0.00072 0.00387
F21 -0.00343 0.00428 0.00014
F22 0.00037 0.00173 0.00416
F23 -0.00369 -0.00701 0.00071
F24 -0.00287 0.00866 0.00619
F25 -0.00720 -0.00255 0.00646
F26 0.00368 0.00509 0.00860
F27 -0.01998 -0.00815 -0.02513
F28 -0.00594 0.00040 0.00886
F29 0.00691 -0.00300 0.00671
F30 -0.02397 -0.00012 -0.03136
F31 -0.00099 0.00145 0.00383
F32 -0.00395 0.02043 -0.08734
F33 0.00101 0.00643 0.01250
F34 -0.00058 0.00057 0.00783
F35 -0.00050 -0.00181 -0.00094
F36 -0.00419 -0.06278 -0.05265
S1 -0.00254 -0.00195 0.00106
S2 -0.00282 0.00177 -0.00447
S3 -0.00072 0.00284 0.00026
S4 0.00224 0.00227 0.00046
S5 0.00101 0.00129 0.00276
S6 0.00205 -0.00205 0.00105
Ca1 0.00399 0.00166 -0.00609
Ca2 -0.00100 -0.00359 -0.01330
Ca3 -0.00021 -0.00753 -0.01610
Ca4 -0.00829 -0.01668 -0.00728
Ca5 -0.00290 -0.00380 0.00153
Ca6 0.00665 -0.01174 0.01301
Sc1 -0.00039 -0.00561 -0.05257
Sc2 0.00550 -0.03178 -0.02842
Sc3 -0.01837 0.02926 -0.03700
Sc4 0.00167 0.00231 0.01010
Cr1 0.00200 0.00245 -0.01431
Cr2 0.06194 0.10136 0.40431
Cr3 0.00160 -0.00911 -0.01284
Cr4 -0.01618 0.00346 0.02256

Cr3 moved by 0.01500 -0.00001 0.00000
F1 0.00037 0.00041 -0.00290
F2 -0.00134 -0.00085 0.00095
F3 0.03271 -0.02545 -0.00414
F4 0.00028 0.00104 -0.00003
F5 -0.00020 0.00026 0.00027
F6 -0.00068 0.00062 0.00144
F7 -0.00026 -0.00002 0.00009
F8 0.00054 0.00050 0.00073
F9 0.00049 -0.00045 -0.00027
F10 -0.00090 0.00094 0.00066
F11 0.00038 -0.00170 -0.00361
F12 0.00056 -0.00066 0.00071
F13 -0.00039 0.00096 0.00148
F14 0.00157 -0.00028 0.00113
F15 -0.00179 -0.00026 -0.00076
F16 0.00351 -0.00011 -0.00128
F17 0.03693 0.00773 -0.02000
F18 0.00200 -0.00036 -0.00014
F19 0.00186 -0.00045 0.00032
F20 0.10862 0.00629 0.02075
F21 0.00041 -0.00005 -0.00002
F22 0.12361 0.01541 0.02194
F23 -0.00128 -0.00104 0.00138
F24 0.02604 -0.00549 -0.00390
F25 0.00192 0.00253 -0.00136
F26 -0.01006 0.00080 0.00131
F27 0.00185 -0.00007 -0.00018
F28 -0.00940 0.00061 0.00335
F29 -0.00180 0.00128 -0.00020
F30 -0.00112 -0.00003 0.00098
F31 -0.00157 -0.00423 0.00045
F32 0.00007 0.00201 0.00098
F33 0.00044 0.00439 -0.00304
F34 0.03892 0.00431 -0.02492
F35 -0.00055 -0.00085 0.00026
F36 -0.00086 0.00178 0.00117
S1 -0.00234 0.00036 0.00237
S2 -0.00167 0.00108 -0.00399
S3 -0.00088 0.00260 -0.00118
S4 0.00204 0.00267 0.00291
S5 0.00126 -0.00261 -0.00213
S6 0.00283 -0.00293 0.00029
Ca1 0.00414 -0.00849 -0.00711
Ca2 -0.00639 0.00421 -0.00421
Ca3 0.04360 -0.00332 -0.00670
Ca4 0.04371 -0.00293 -0.00866
Ca5 -0.00308 0.00021 0.00038
Ca6 -0.00580 -0.00390 -0.00364
Sc1 0.00247 -0.01396 0.00239
Sc2 -0.00018 0.00068 -0.00175
Sc3 0.00296 0.00282 0.00121
Sc4 0.00280 0.00158 -0.00250
Cr1 0.00141 0.00312 0.00082
Cr2 0.00007 -0.00143 -0.00269
Cr3 -0.43538 0.00962 0.04087
Cr4 -0.00229 0.00107 -0.00026

Cr3 moved by -0.01500 0.00001 0.00000
F1 -0.00048 -0.00016 0.00462
F2 0.00125 0.00061 -0.00071
F3 -0.03338 0.02268 0.00677
F4 0.00053 -0.00006 -0.00119
F5 0.00024 0.00042 -0.00065
F6 0.00003 0.00084 0.00108
F7 0.00052 -0.00081 0.00007
F8 -0.00056 -0.00115 -0.00014
F9 -0.00055 0.00000 -0.00034
F10 -0.00042 -0.00110 0.00123
F11 -0.00044 0.00066 0.00466
F12 -0.00068 -0.00026 0.00018
F13 -0.00137 0.00055 -0.00033
F14 0.00085 0.00016 0.00097
F15 0.00127 0.00007 -0.00358
F16 -0.00082 0.00163 -0.00015
F17 -0.03976 -0.00747 0.02167
F18 0.00214 0.00052 -0.00066
F19 0.00244 0.00042 -0.00129
F20 -0.12102 -0.00923 -0.02260
F21 0.00073 0.00084 -0.00094
F22 -0.10935 -0.01414 -0.01898
F23 0.00018 -0.00128 -0.00018
F24 -0.02435 0.00613 0.00362
F25 -0.00140 -0.00025 0.00084
F26 0.00927 -0.00119 -0.00219
F27 0.00034 0.00035 -0.00076
F28 0.00432 0.00040 -0.00017
F29 0.00203 -0.00052 0.00145
F30 0.00043 0.00042 0.00051
F31 -0.00013 0.00427 -0.00135
F32 0.00071 0.00065 -0.00167
F33 0.00069 -0.00250 0.00227
F34 -0.03809 -0.00266 0.02790
F35 -0.00054 -0.00152 -0.00136
F36 0.00077 -0.00164 -0.00220
S1 -0.00296 0.00036 0.00223
S2 -0.00492 0.00236 -0.00331
S3 0.00004 0.00311 -0.00243
S4 0.00173 0.00093 0.00076
S5 0.00168 -0.00276 0.00047
S6 0.00172 -0.00302 0.00069
Ca1 0.00293 0.00570 0.00785
Ca2 0.00436 -0.00387 0.00038
Ca3 -0.04202 -0.00218 0.00531
Ca4 -0.04234 0.00303 0.00761
Ca5 -0.00236 -0.00065 0.00147
Ca6 0.00441 -0.00214 0.00622
Sc1 -0.00632 0.01230 0.00289
Sc2 -0.00191 -0.00047 0.00031
Sc3 -0.00257 -0.00081 -0.00347
Sc4 0.00095 0.00200 0.00116
Cr1 0.00108 -0.00115 -0.00167
Cr2 -0.00035 0.00182 0.00129
Cr3 0.43317 -0.00957 -0.04245
Cr4 -0.00149 -0.00070 -0.00174

Cr3 moved by 0.00099 0.01497 0.00000
F1 0.00214 0.00656 0.00329
F2 -0.00131 -0.00112 0.00343
F3 -0.02408 0.17689 0.03096
F4 0.00027 -0.00157 0.00027
F5 -0.00049 0.00223 -0.00336
F6 -0.00097 -0.00069 0.00433
F7 -0.00095 0.00220 -0.00138
F8 0.00106 0.00153 -0.00143
F9 0.00076 -0.00342 0.00282
F10 -0.00058 -0.01347 0.00093
F11 0.00013 0.00186 -0.00271
F12 0.00072 0.00020 0.00122
F13 -0.00073 0.00226 0.00168
F14 0.00155 -0.00169 0.00349
F15 -0.00163 0.00170 -0.00148
F16 -0.00460 0.00357 -0.00846
F17 0.00880 0.04040 -0.03027
F18 0.00219 -0.00229 0.00139
F19 0.00203 -0.00034 0.00021
F20 0.01740 0.03102 0.00278
F21 0.00091 -0.00133 0.00198
F22 0.01492 0.03500 0.00280
F23 0.00098 -0.00048 -0.00198
F24 0.00637 0.08517 0.02692
F25 -0.00463 -0.00800 0.00182
F26 0.00661 0.00326 -0.00195
F27 0.00044 -0.00003 -0.00189
F28 -0.00088 0.00683 -0.00030
F29 0.00739 -0.00625 0.00293
F30 0.00041 0.00014 -0.00041
F31 -0.00439 -0.00818 0.00449
F32 0.00215 -0.00421 -0.01016
F33 0.00570 -0.00145 0.00817
F34 0.01021 0.04005 -0.02855
F35 -0.00086 -0.00397 -0.00254
F36 0.00013 0.00286 -0.00387
S1 -0.00244 0.00039 0.00350
S2 -0.00374 0.00100 -0.00560
S3 0.00022 0.00302 -0.00273
S4 0.00275 0.00469 0.00319
S5 0.00043 -0.00143 -0.00251
S6 0.00242 -0.00075 0.00119
Ca1 -0.00703 0.01054 0.02699
Ca2 -0.00126 0.00275 -0.01648
Ca3 0.00894 -0.01487 -0.00878
Ca4 0.00441 -0.01740 0.00611
Ca5 -0.00278 0.00379 -0.00317
Ca6 -0.00256 -0.01052 -0.00325
Sc1 -0.03101 0.04714 -0.00169
Sc2 -0.00120 0.00403 -0.00786
Sc3 0.00255 -0.01006 0.00587
Sc4 0.00183 0.00123 0.00023
Cr1 0.00310 0.02078 -0.00631
Cr2 -0.00112 0.00251 0.00795
Cr3 -0.01888 -0.42903 -0.00514
Cr4 -0.00168 -0.00307 0.00331

Cr3 moved by -0.00099 -0.01497 0.00000
F1 -0.00227 -0.00630 -0.00145
F2 0.00123 0.00082 -0.00316
F3 0.01911 -0.16321 -0.02358
F4 0.00053 0.00254 -0.00147
F5 0.00053 -0.00156 0.00301
F6 0.00033 0.00214 -0.00183
F7 0.00120 -0.00302 0.00153
F8 -0.00108 -0.00218 0.00202
F9 -0.00083 0.00298 -0.00345
F10 -0.00073 0.01328 0.00094
F11 -0.00014 -0.00296 0.00366
F12 -0.00084 -0.00111 -0.00034
F13 -0.00103 -0.00076 -0.00053
F14 0.00086 0.00156 -0.00139
F15 0.00109 -0.00186 -0.00291
F16 0.00719 -0.00200 0.00694
F17 -0.01143 -0.04058 0.03176
F18 0.00195 0.00247 -0.00220
F19 0.00226 0.00032 -0.00118
F20 -0.01485 -0.03237 -0.00083
F21 0.00024 0.00210 -0.00295
F22 -0.01601 -0.03514 -0.00242
F23 -0.00206 -0.00181 0.00317
F24 -0.00276 -0.09598 -0.03108
F25 0.00514 0.01030 -0.00236
F26 -0.00752 -0.00388 0.00106
F27 0.00176 0.00029 0.00096
F28 -0.00417 -0.00572 0.00359
F29 -0.00717 0.00699 -0.00168
F30 -0.00110 0.00024 0.00190
F31 0.00281 0.00821 -0.00544
F32 -0.00141 0.00689 0.00951
F33 -0.00473 0.00328 -0.00901
F34 -0.00965 -0.03783 0.03132
F35 -0.00022 0.00160 0.00142
F36 -0.00026 -0.00274 0.00284
S1 -0.00287 0.00034 0.00111
S2 -0.00281 0.00244 -0.00169
S3 -0.00106 0.00269 -0.00092
S4 0.00105 -0.00108 0.00051
S5 0.00249 -0.00392 0.00080
S6 0.00210 -0.00521 -0.00017
Ca1 0.01390 -0.01323 -0.02596
Ca2 -0.00073 -0.00234 0.01275
Ca3 -0.00737 0.00988 0.00695
Ca4 -0.00307 0.01765 -0.00655
Ca5 -0.00265 -0.00424 0.00503
Ca6 0.00114 0.00444 0.00585
Sc1 0.02761 -0.04907 0.00697
Sc2 -0.00089 -0.00378 0.00642
Sc3 -0.00212 0.01194 -0.00823
Sc4 0.00191 0.00232 -0.00152
Cr1 -0.00064 -0.01882 0.00550
Cr2 0.00086 -0.00210 -0.00942
Cr3 0.01946 0.42352 0.00147
Cr4 -0.00211 0.00350 -0.00529

Cr3 moved by 0.00208 0.00369 0.01439
F1 -0.00449 0.00013 -0.00499
F2 0.00278 0.00500 -0.00443
F3 -0.00849 0.07127 0.04579
F4 0.00080 -0.00237 -0.00407
F5 -0.00115 0.00215 -0.00837
F6 -0.00048 0.00145 0.00188
F7 -0.00030 -0.00055 -0.00343
F8 0.00148 -0.00253 -0.00704
F9 0.00026 0.00063 0.00040
F10 -0.00024 -0.00483 0.00265
F11 -0.00254 -0.00634 -0.00950
F12 -0.00209 0.00182 -0.00348
F13 -0.00075 -0.00319 -0.00890
F14 0.00006 0.00216 -0.00069
F15 0.00382 0.00228 -0.01125
F16 -0.00294 -0.00221 -0.00735
F17 -0.02021 -0.01917 0.10099
F18 0.00205 0.00290 -0.00215
F19 0.00276 0.00155 -0.00481
F20 0.04468 0.00886 0.04669
F21 0.00091 0.00249 -0.00268
F22 0.03957 0.01231 0.04436
F23 -0.00183 -0.00494 -0.00420
F24 0.00674 0.03634 0.04234
F25 -0.00365 -0.00230 0.00337
F26 0.00081 -0.00185 0.00556
F27 0.00046 -0.00068 -0.00265
F28 0.00317 -0.00199 -0.00203
F29 0.00526 -0.00173 0.00449
F30 0.00025 -0.00063 -0.00118
F31 0.00067 0.00762 0.00404
F32 0.00111 -0.00090 -0.00275
F33 0.00016 0.00796 0.00979
F34 -0.02448 -0.01009 0.13033
F35 0.00039 -0.00315 -0.00489
F36 0.00193 -0.00768 -0.00732
S1 -0.00260 0.00176 0.00252
S2 -0.00416 0.00158 -0.00549
S3 0.00093 0.00272 -0.00165
S4 0.00321 0.00397 0.00252
S5 0.00001 -0.00322 -0.00138
S6 0.00210 -0.00241 0.00025
Ca1 -0.00513 0.02012 0.01397
Ca2 0.00273 -0.01890 0.01383
Ca3 -0.00427 -0.01425 -0.01551
Ca4 -0.00862 0.00132 -0.00106
Ca5 -0.00221 -0.00217 0.00462
Ca6 0.00258 -0.00634 0.03236
Sc1 -0.01574 0.01748 -0.01540
Sc2 -0.00201 -0.00523 0.00617
Sc3 0.00494 0.00585 0.01935
Sc4 0.00091 0.00149 0.01307
Cr1 0.00133 0.00073 -0.00695
Cr2 -0.00102 0.00811 0.01069
Cr3 -0.01759 -0.10981 -0.42209
Cr4 -0.00169 0.00737 0.01559

Cr3 moved by -0.00208 -0.00369 -0.01439
F1 0.00428 0.00014 0.00674
F2 -0.00284 -0.00523 0.00469
F3 0.00660 -0.07083 -0.04316
F4 0.00000 0.00337 0.00285
F5 0.00118 -0.00146 0.00799
F6 -0.00017 0.00001 0.00066
F7 0.00056 -0.00030 0.00359
F8 -0.00149 0.00189 0.00763
F9 -0.00032 -0.00107 -0.00099
F10 -0.00107 0.00464 -0.00075
F11 0.00258 0.00531 0.01055
F12 0.00197 -0.00277 0.00437
F13 -0.00101 0.00470 0.01002
F14 0.00235 -0.00227 0.00278
F15 -0.00437 -0.00248 0.00689
F16 0.00555 0.00369 0.00585
F17 0.02060 0.02231 -0.10711
F18 0.00209 -0.00275 0.00134
F19 0.00153 -0.00161 0.00385
F20 -0.04432 -0.01051 -0.04473
F21 0.00024 -0.00170 0.00171
F22 -0.03928 -0.01222 -0.04427
F23 0.00073 0.00261 0.00540
F24 -0.00451 -0.03875 -0.04316
F25 0.00415 0.00457 -0.00389
F26 -0.00166 0.00128 -0.00649
F27 0.00172 0.00097 0.00170
F28 -0.00821 0.00304 0.00533
F29 -0.00503 0.00248 -0.00323
F30 -0.00092 0.00104 0.00266
F31 -0.00230 -0.00758 -0.00489
F32 -0.00035 0.00358 0.00201
F33 0.00088 -0.00610 -0.01051
F34 0.02158 0.00887 -0.11817
F35 -0.00148 0.00075 0.00378
F36 -0.00210 0.00787 0.00632
S1 -0.00271 -0.00106 0.00208
S2 -0.00240 0.00185 -0.00180
S3 -0.00178 0.00299 -0.00198
S4 0.00059 -0.00037 0.00114
S5 0.00293 -0.00214 -0.00028
S6 0.00244 -0.00355 0.00077
Ca1 0.01203 -0.02268 -0.01320
Ca2 -0.00472 0.01905 -0.01752
Ca3 0.00583 0.00900 0.01355
Ca4 0.01004 -0.00116 0.00064
Ca5 -0.00323 0.00175 -0.00277
Ca6 -0.00397 0.00039 -0.03007
Sc1 0.01210 -0.01904 0.02071
Sc2 -0.00008 0.00542 -0.00762
Sc3 -0.00443 -0.00387 -0.02162
Sc4 0.00284 0.00213 -0.01441
Cr1 0.00115 0.00128 0.00605
Cr2 0.00075 -0.00780 -0.01207
Cr3 0.01775 0.10927 0.41856
Cr4 -0.00211 -0.00703 -0.01757

Cr4 moved by 0.01500 -0.00001 0.00000
F1 0.00066 0.00227 0.00191
F2 -0.00009 0.00016 -0.00054
F3 -0.00025 -0.00151 0.00133
F4 -0.00467 0.00076 -0.00043
F5 -0.01690 0.00210 -0.00265
F6 -0.00035 0.00091 0.00090
F7 0.07190 -0.04051 0.02824
F8 0.06558 0.03804 -0.02360
F9 0.00010 -0.00004 -0.00052
F10 -0.00057 -0.00002 0.00069
F11 0.03284 0.00186 0.00106
F12 0.00536 0.00054 0.00191
F13 0.02789 0.00419 0.00568
F14 0.00071 0.00077 0.00113
F15 -0.00413 0.00202 0.00154
F16 0.00349 -0.00066 0.00382
F17 -0.00203 -0.00002 -0.00020
F18 0.00158 0.00479 -0.00062
F19 -0.00289 -0.00296 0.00004
F20 0.00149 -0.00074 0.00117
F21 0.00107 0.00035 -0.00084
F22 -0.00061 0.00021 0.00054
F23 -0.00787 -0.00250 -0.00348
F24 0.00040 0.00024 -0.00079
F25 0.00033 0.00126 -0.00062
F26 -0.00112 -0.00024 0.00096
F27 0.05285 -0.04846 0.02854
F28 -0.00575 0.00024 0.00319
F29 -0.00005 0.00038 0.00072
F30 0.06085 0.04967 -0.04141
F31 -0.00072 0.00028 -0.00051
F32 -0.00461 0.00145 -0.00037
F33 0.00038 0.00130 0.00000
F34 0.00054 0.00106 0.00125
F35 0.00216 0.00070 -0.00325
F36 -0.01424 0.00039 -0.00231
S1 -0.00278 -0.00054 0.00214
S2 -0.00335 0.00185 -0.00374
S3 -0.00033 0.00331 -0.00169
S4 0.00181 0.00196 0.00204
S5 0.00188 -0.00320 -0.00085
S6 0.00230 -0.00293 0.00029
Ca1 0.00140 -0.00074 0.00389
Ca2 -0.00231 -0.00100 -0.00228
Ca3 0.00129 -0.00344 -0.00149
Ca4 0.00207 -0.00335 -0.00663
Ca5 -0.00423 -0.00001 0.00084
Ca6 0.00582 0.01745 0.01365
Sc1 0.00055 -0.00108 0.00253
Sc2 0.00119 -0.00117 0.00036
Sc3 0.02594 -0.00252 -0.02437
Sc4 0.01182 -0.02708 0.00264
Cr1 0.00080 0.00063 0.00012
Cr2 0.09067 0.00139 0.00094
Cr3 -0.00108 0.00003 -0.00130
Cr4 -0.39661 0.00214 0.01041

Cr4 moved by -0.01500 0.00001 0.00000
F1 -0.00077 -0.00200 -0.00010
F2 0.00001 -0.00040 0.00080
F3 -0.00079 -0.00093 0.00137
F4 0.00548 0.00027 -0.00079
F5 0.01700 -0.00138 0.00238
F6 -0.00030 0.00055 0.00162
F7 -0.07480 0.04454 -0.03052
F8 -0.06087 -0.03453 0.02112
F9 -0.00017 -0.00041 -0.00009
F10 -0.00074 -0.00017 0.00119
F11 -0.03292 -0.00327 -0.00061
F12 -0.00547 -0.00146 -0.00103
F13 -0.02952 -0.00201 -0.00347
F14 0.00171 -0.00089 0.00097
F15 0.00355 -0.00225 -0.00586
F16 -0.00082 0.00219 -0.00525
F17 -0.00074 0.00013 0.00240
F18 0.00255 -0.00458 -0.00018
F19 0.00718 0.00292 -0.00100
F20 0.00058 -0.00086 0.00074
F21 0.00006 0.00042 -0.00013
F22 -0.00002 0.00000 -0.00006
F23 0.00676 0.00017 0.00465
F24 0.00131 0.00013 0.00037
F25 0.00020 0.00103 0.00008
F26 0.00026 -0.00031 -0.00187
F27 -0.04630 0.04445 -0.02678
F28 0.00069 0.00082 0.00010
F29 0.00024 0.00038 0.00052
F30 -0.06610 -0.05378 0.04672
F31 -0.00094 -0.00027 -0.00037
F32 0.00535 0.00125 -0.00034
F33 0.00069 0.00053 -0.00079
F34 0.00008 0.00077 0.00118
F35 -0.00324 -0.00308 0.00213
F36 0.01410 -0.00022 0.00118
S1 -0.00253 0.00126 0.00246
S2 -0.00324 0.00163 -0.00357
S3 -0.00051 0.00239 -0.00194
S4 0.00200 0.00165 0.00162
S5 0.00106 -0.00217 -0.00081
S6 0.00223 -0.00304 0.00072
Ca1 0.00559 -0.00201 -0.00305
Ca2 0.00033 0.00135 -0.00142
Ca3 0.00029 -0.00181 -0.00028
Ca4 -0.00057 0.00353 0.00607
Ca5 -0.00121 -0.00043 0.00100
Ca6 -0.00739 -0.02334 -0.01110
Sc1 -0.00413 -0.00057 0.00286
Sc2 -0.00327 0.00133 -0.00183
Sc3 -0.02561 0.00463 0.02176
Sc4 -0.00806 0.03066 -0.00401
Cr1 0.00169 0.00139 -0.00096
Cr2 -0.09093 -0.00179 -0.00181
Cr3 -0.00028 -0.00045 -0.00170
Cr4 0.39143 -0.00202 -0.01431

Cr4 moved by 0.00099 0.01497 0.00000
F1 0.00568 0.00655 -0.00250
F2 -0.00269 -0.00245 -0.00243
F3 -0.00068 -0.00097 0.00191
F4 0.00070 -0.00714 -0.00466
F5 -0.00410 0.01592 -0.01263
F6 -0.00005 -0.00201 0.00015
F7 -0.04764 0.07024 -0.02912
F8 0.03630 0.06553 -0.01382
F9 0.00024 -0.00263 0.00074
F10 -0.00071 -0.00299 0.00268
F11 0.00517 0.05748 0.03903
F12 -0.00183 -0.01232 0.00124
F13 0.00457 0.07921 0.07032
F14 0.00134 -0.00480 0.00039
F15 0.00270 -0.00384 -0.00677
F16 0.00067 0.00379 0.00316
F17 -0.00228 -0.00001 -0.00547
F18 0.00299 -0.01344 0.00136
F19 0.00321 -0.00649 0.00161
F20 0.00030 -0.00087 -0.00370
F21 0.00007 -0.00652 -0.00130
F22 -0.00064 0.00078 -0.00180
F23 0.00359 -0.00019 0.00879
F24 -0.00058 0.00401 -0.00081
F25 -0.00032 0.00053 0.00100
F26 0.00100 0.00409 -0.00148
F27 -0.02910 0.07136 -0.02784
F28 -0.00414 0.00414 0.00392
F29 0.00085 -0.00021 0.00138
F30 0.04689 0.07695 -0.04185
F31 -0.00133 -0.00092 -0.00157
F32 -0.00037 0.00018 0.01054
F33 0.00132 0.00110 -0.00154
F34 0.00033 0.00319 -0.00423
F35 -0.00239 -0.00608 0.00450
F36 -0.00240 0.01921 0.00034
S1 -0.00300 -0.00061 0.00304
S2 -0.00336 0.00051 -0.00277
S3 -0.00068 0.00429 -0.00131
S4 0.00136 0.00152 0.00097
S5 0.00234 -0.00067 -0.00102
S6 0.00282 -0.00284 -0.00199
Ca1 0.00363 -0.00338 -0.00788
Ca2 -0.00260 0.01071 0.01366
Ca3 0.00065 -0.00601 0.00364
Ca4 -0.01014 -0.00286 0.01382
Ca5 -0.00197 0.01388 -0.00256
Ca6 0.02309 0.02064 0.01630
Sc1 -0.00183 -0.00483 -0.00383
Sc2 0.00023 0.01719 0.00370
Sc3 0.00564 -0.03217 -0.01564
Sc4 -0.01098 0.04026 -0.00922
Cr1 0.00108 0.00509 -0.00202
Cr2 0.00250 -0.01787 0.00098
Cr3 0.00018 -0.00355 0.00674
Cr4 -0.02542 -0.44970 -0.00415

Cr4 moved by -0.00099 -0.01497 0.00000
F1 -0.00582 -0.00634 0.00428
F2 0.00264 0.00218 0.00270
F3 -0.00035 -0.00147 0.00078
F4 0.00014 0.00807 0.00340
F5 0.00416 -0.01524 0.01226
F6 -0.00058 0.00347 0.00238
F7 0.04355 -0.06711 0.02686
F8 -0.03266 -0.06390 0.01233
F9 -0.00029 0.00218 -0.00135
F10 -0.00060 0.00281 -0.00079
F11 -0.00516 -0.05593 -0.03419
F12 0.00174 0.01129 -0.00033
F13 -0.00629 -0.07944 -0.07400
F14 0.00106 0.00468 0.00172
F15 -0.00324 0.00365 0.00244
F16 0.00194 -0.00222 -0.00463
F17 -0.00050 0.00013 0.00765
F18 0.00116 0.01364 -0.00216
F19 0.00107 0.00648 -0.00256
F20 0.00178 -0.00073 0.00561
F21 0.00110 0.00733 0.00036
F22 -0.00001 -0.00057 0.00228
F23 -0.00466 -0.00209 -0.00761
F24 0.00228 -0.00362 0.00042
F25 0.00083 0.00175 -0.00154
F26 -0.00186 -0.00463 0.00058
F27 0.03473 -0.07322 0.02888
F28 -0.00090 -0.00309 -0.00067
F29 -0.00064 0.00096 -0.00011
F30 -0.05179 -0.07893 0.04648
F31 -0.00032 0.00092 0.00069
F32 0.00112 0.00248 -0.01116
F33 -0.00026 0.00073 0.00077
F34 0.00029 -0.00136 0.00666
F35 0.00133 0.00371 -0.00558
F36 0.00228 -0.01901 -0.00137
S1 -0.00230 0.00132 0.00154
S2 -0.00323 0.00297 -0.00454
S3 -0.00017 0.00143 -0.00235
S4 0.00245 0.00210 0.00269
S5 0.00061 -0.00468 -0.00064
S6 0.00171 -0.00312 0.00302
Ca1 0.00334 0.00061 0.00872
Ca2 0.00064 -0.01038 -0.01748
Ca3 0.00092 0.00078 -0.00540
Ca4 0.01153 0.00295 -0.01439
Ca5 -0.00345 -0.01432 0.00438
Ca6 -0.02423 -0.02654 -0.01365
Sc1 -0.00174 0.00320 0.00914
Sc2 -0.00236 -0.01697 -0.00516
Sc3 -0.00530 0.03411 0.01343
Sc4 0.01454 -0.03669 0.00775
Cr1 0.00138 -0.00306 0.00117
Cr2 -0.00283 0.01821 -0.00238
Cr3 -0.00153 0.00311 -0.00973
Cr4 0.02295 0.44739 0.00240

Cr4 moved by 0.00208 0.00369 0.01439
F1 0.00677 -0.00063 -0.00672
F2 -0.00437 -0.00558 -0.00136
F3 0.00003 -0.00341 -0.00277
F4 -0.00103 0.00613 0.00726
F5 -0.00162 -0.00362 0.01341
F6 0.00022 -0.00050 -0.00099
F7 0.02589 -0.01279 0.04247
F8 -0.00821 0.00448 0.04338
F9 -0.00082 -0.00121 -0.00226
F10 -0.00079 0.00125 -0.00092
F11 0.00545 0.04821 0.09648
F12 0.00316 -0.00356 0.00759
F13 0.00862 0.08434 0.15262
F14 0.00279 -0.00345 0.00212
F15 -0.00054 -0.00313 0.00633
F16 0.00273 0.00486 -0.00479
F17 -0.00200 -0.00195 -0.00447
F18 0.00202 -0.00057 0.00181
F19 0.00089 0.00002 0.00406
F20 -0.00111 -0.00214 -0.00716
F21 -0.00082 -0.00476 0.00117
F22 -0.00063 -0.00033 -0.00478
F23 0.00070 0.00264 0.00141
F24 -0.00029 -0.00023 -0.00469
F25 0.00215 0.00215 -0.00319
F26 0.00211 0.00222 -0.00716
F27 0.02349 -0.01851 0.03982
F28 -0.00211 0.00102 -0.00311
F29 -0.00182 0.00134 -0.00199
F30 -0.01246 -0.01188 0.04136
F31 -0.00173 -0.00144 -0.00381
F32 0.00023 0.00288 -0.00262
F33 0.00169 -0.00162 -0.00766
F34 0.00071 0.00225 -0.00960
F35 -0.00069 0.00122 0.00083
F36 -0.00197 0.00128 0.00315
S1 -0.00249 0.00034 0.00212
S2 -0.00341 0.00167 -0.00369
S3 -0.00057 0.00293 -0.00256
S4 0.00172 0.00171 0.00226
S5 0.00155 -0.00372 -0.00096
S6 0.00241 -0.00334 0.00110
Ca1 0.00516 -0.00761 0.01037
Ca2 -0.00292 0.02059 0.01954
Ca3 0.00070 -0.00049 0.01204
Ca4 -0.01552 0.01085 0.01615
Ca5 -0.00318 0.00216 -0.00243
Ca6 0.01980 0.02010 -0.01488
Sc1 -0.00248 -0.00471 0.01537
Sc2 0.00213 0.00774 -0.00787
Sc3 -0.01630 -0.01080 0.00645
Sc4 0.00282 -0.00988 -0.01540
Cr1 0.00159 0.00144 0.00665
Cr2 0.00691 -0.00432 -0.02263
Cr3 0.00022 0.00311 0.01597
Cr4 -0.04457 -0.11277 -0.42284

Cr4 moved by -0.00208 -0.00369 -0.01439
F1 -0.00697 0.00085 0.00854
F2 0.00435 0.00540 0.00159
F3 -0.00106 0.00095 0.00547
F4 0.00186 -0.00522 -0.00854
F5 0.00171 0.00427 -0.01390
F6 -0.00087 0.00196 0.00351
F7 -0.02583 0.01255 -0.04190
F8 0.00807 -0.00530 -0.04259
F9 0.00076 0.00078 0.00164
F10 -0.00052 -0.00143 0.00281
F11 -0.00535 -0.04208 -0.08679
F12 -0.00326 0.00265 -0.00667
F13 -0.01028 -0.09312 -0.16627
F14 -0.00039 0.00336 -0.00004
F15 -0.00001 0.00293 -0.01060
F16 -0.00015 -0.00337 0.00334
F17 -0.00079 0.00205 0.00670
F18 0.00211 0.00081 -0.00262
F19 0.00339 -0.00002 -0.00501
F20 0.00319 0.00052 0.00905
F21 0.00198 0.00559 -0.00216
F22 -0.00001 0.00053 0.00527
F23 -0.00179 -0.00497 -0.00030
F24 0.00197 0.00062 0.00427
F25 -0.00163 0.00015 0.00266
F26 -0.00292 -0.00274 0.00624
F27 -0.02061 0.01814 -0.04094
F28 -0.00292 0.00001 0.00637
F29 0.00201 -0.00058 0.00324
F30 0.01168 0.01219 -0.04038
F31 0.00008 0.00148 0.00294
F32 0.00051 -0.00020 0.00207
F33 -0.00063 0.00348 0.00690
F34 -0.00008 -0.00042 0.01210
F35 -0.00038 -0.00359 -0.00198
F36 0.00180 -0.00104 -0.00410
S1 -0.00282 0.00038 0.00249
S2 -0.00318 0.00180 -0.00362
S3 -0.00027 0.00279 -0.00107
S4 0.00209 0.00190 0.00140
S5 0.00139 -0.00163 -0.00071
S6 0.00212 -0.00262 -0.00011
Ca1 0.00178 0.00495 -0.00955
Ca2 0.00097 -0.02048 -0.02341
Ca3 0.00087 -0.00476 -0.01382
Ca4 0.01678 -0.01062 -0.01672
Ca5 -0.00226 -0.00266 0.00430
Ca6 -0.02111 -0.02604 0.01716
Sc1 -0.00109 0.00298 -0.01009
Sc2 -0.00426 -0.00759 0.00652
Sc3 0.01686 0.01299 -0.00857
Sc4 0.00097 0.01324 0.01405
Cr1 0.00090 0.00054 -0.00750
Cr2 -0.00714 0.00465 0.02134
Cr3 -0.00154 -0.00348 -0.01900
Cr4 0.04012 0.11647 0.42700
```

### The stretched cell

Its vectors, as rows in Å, are:

```
 6.4495  -0.0007  -0.0006
 0.7445  11.2350  -0.0098
 1.6392   2.9173  11.3642
```

It returned this stress in GPa, positive in tension:

```
 0.6835  -0.0019  -0.0002
-0.0019   0.6814   0.0000
-0.0002   0.0000   0.6849
```

So its pressure is -0.6826 GPa from the relaxed cell's -0.0007, at a volume +1.20% from it. The largest force left on an atom is 5.1 meV/Å. Its displaced cells returned these forces in eV/Å, with the shifts in Å:

```
at rest
F1 -0.00010 0.00004 0.00081
F2 -0.00004 -0.00013 0.00014
F3 -0.00057 -0.00096 0.00126
F4 0.00041 0.00025 -0.00062
F5 0.00006 0.00046 -0.00034
F6 -0.00036 0.00066 0.00122
F7 0.00010 -0.00051 0.00008
F8 0.00004 -0.00021 0.00036
F9 -0.00007 -0.00025 -0.00029
F10 -0.00075 -0.00050 0.00080
F11 -0.00002 -0.00046 0.00049
F12 0.00003 -0.00036 0.00056
F13 -0.00087 0.00075 0.00060
F14 0.00106 -0.00013 0.00098
F15 -0.00029 0.00000 -0.00198
F16 0.00141 0.00089 -0.00084
F17 -0.00133 0.00019 0.00111
F18 0.00204 0.00034 -0.00013
F19 0.00200 0.00008 -0.00054
F20 0.00092 -0.00078 0.00088
F21 0.00062 0.00038 -0.00038
F22 -0.00016 0.00019 0.00031
F23 -0.00046 -0.00111 0.00059
F24 0.00087 0.00009 -0.00029
F25 0.00016 0.00097 -0.00037
F26 -0.00043 -0.00029 -0.00044
F27 0.00093 0.00006 -0.00043
F28 -0.00250 0.00056 0.00156
F29 0.00004 0.00029 0.00056
F30 -0.00019 0.00012 0.00080
F31 -0.00073 0.00014 -0.00043
F32 0.00037 0.00106 -0.00028
F33 0.00052 0.00095 -0.00033
F34 0.00028 0.00092 0.00131
F35 -0.00049 -0.00110 -0.00063
F36 -0.00004 0.00026 -0.00033
S1 -0.00257 0.00039 0.00237
S2 -0.00321 0.00174 -0.00363
S3 -0.00040 0.00287 -0.00212
S4 0.00188 0.00175 0.00193
S5 0.00144 -0.00250 -0.00099
S6 0.00224 -0.00299 0.00082
Ca1 0.00330 -0.00135 0.00056
Ca2 -0.00087 0.00015 -0.00183
Ca3 0.00071 -0.00264 -0.00090
Ca4 0.00075 0.00001 -0.00041
Ca5 -0.00267 -0.00034 0.00091
Ca6 -0.00087 -0.00316 0.00108
Sc1 -0.00166 -0.00072 0.00272
Sc2 -0.00113 0.00040 -0.00077
Sc3 0.00020 0.00088 -0.00099
Sc4 0.00191 0.00139 -0.00089
Cr1 0.00136 0.00118 -0.00033
Cr2 -0.00017 0.00017 -0.00081
Cr3 -0.00072 -0.00027 -0.00142
Cr4 -0.00183 0.00018 -0.00105

F1 moved by 0.01500 0.00000 0.00000
F1 -0.09954 -0.04886 -0.00023
F2 0.01664 -0.01244 0.00496
F3 0.00002 -0.00204 0.00084
F4 0.00028 -0.00024 -0.00051
F5 0.00245 0.00026 0.00976
F6 -0.00034 0.00043 0.00102
F7 0.00125 -0.00176 0.00057
F8 -0.00301 -0.00099 0.00291
F9 0.00040 0.00097 0.00011
F10 -0.00061 0.00052 0.00053
F11 -0.00012 -0.00155 -0.00046
F12 0.00022 -0.00025 0.00067
F13 0.01117 -0.00432 -0.01608
F14 -0.00126 0.00163 -0.00019
F15 -0.00031 -0.00003 -0.00171
F16 -0.00348 -0.00267 -0.00328
F17 -0.00163 -0.00001 0.00185
F18 0.00214 0.00059 -0.00015
F19 0.00165 0.00059 -0.00029
F20 0.00238 -0.00042 0.00024
F21 0.00276 0.00139 -0.00148
F22 -0.00252 0.00014 0.00014
F23 0.00234 0.00153 0.00148
F24 0.00078 0.00012 0.00016
F25 0.00029 0.00115 -0.00025
F26 -0.00126 -0.00108 -0.00098
F27 -0.00033 0.00015 -0.00090
F28 0.01560 0.01850 -0.00673
F29 -0.00016 0.00053 0.00071
F30 0.00096 0.00018 0.00034
F31 0.00177 -0.00045 0.00062
F32 0.00029 0.00093 0.00076
F33 -0.00300 0.00394 0.00370
F34 0.01131 -0.00061 0.01053
F35 0.00002 -0.00047 -0.00040
F36 -0.00006 0.00041 0.00013
S1 -0.00259 0.00035 0.00229
S2 -0.00318 0.00190 -0.00360
S3 -0.00044 0.00289 -0.00219
S4 0.00203 0.00169 0.00192
S5 0.00147 -0.00245 -0.00100
S6 0.00209 -0.00317 0.00091
Ca1 -0.00022 -0.00252 0.00120
Ca2 0.01196 0.00891 -0.00267
Ca3 0.01101 -0.00076 -0.00542
Ca4 0.00077 0.00008 -0.00009
Ca5 -0.00271 -0.00212 0.00147
Ca6 -0.00055 -0.00318 0.00042
Sc1 -0.00088 -0.00130 0.00032
Sc2 0.00035 0.00418 -0.00269
Sc3 0.02390 0.02974 0.01019
Sc4 0.00091 0.00033 -0.00259
Cr1 0.00048 0.00027 -0.00066
Cr2 0.00027 0.00175 -0.00423
Cr3 -0.00043 0.00186 -0.00645
Cr4 -0.00116 0.00584 0.00448

F1 moved by -0.01500 0.00000 0.00000
F1 0.10008 0.05007 0.00235
F2 -0.01631 0.01181 -0.00452
F3 -0.00115 0.00014 0.00169
F4 0.00053 0.00076 -0.00072
F5 -0.00239 0.00072 -0.01046
F6 -0.00038 0.00088 0.00141
F7 -0.00105 0.00075 -0.00043
F8 0.00313 0.00056 -0.00225
F9 -0.00054 -0.00150 -0.00069
F10 -0.00088 -0.00156 0.00108
F11 0.00009 0.00065 0.00145
F12 -0.00018 -0.00048 0.00044
F13 -0.01315 0.00595 0.01771
F14 0.00340 -0.00188 0.00216
F15 -0.00027 0.00003 -0.00226
F16 0.00640 0.00439 0.00161
F17 -0.00103 0.00040 0.00035
F18 0.00195 0.00005 -0.00010
F19 0.00236 -0.00045 -0.00080
F20 -0.00054 -0.00113 0.00149
F21 -0.00154 -0.00068 0.00077
F22 0.00222 0.00023 0.00053
F23 -0.00341 -0.00390 -0.00031
F24 0.00096 0.00006 -0.00075
F25 0.00003 0.00078 -0.00050
F26 0.00039 0.00049 0.00008
F27 0.00219 -0.00002 0.00003
F28 -0.02029 -0.01682 0.00968
F29 0.00024 0.00005 0.00039
F30 -0.00135 0.00007 0.00126
F31 -0.00324 0.00070 -0.00150
F32 0.00045 0.00120 -0.00134
F33 0.00410 -0.00194 -0.00428
F34 -0.01104 0.00250 -0.00820
F35 -0.00101 -0.00176 -0.00087
F36 -0.00002 0.00011 -0.00081
S1 -0.00255 0.00042 0.00245
S2 -0.00324 0.00159 -0.00365
S3 -0.00037 0.00285 -0.00205
S4 0.00172 0.00182 0.00193
S5 0.00141 -0.00255 -0.00098
S6 0.00239 -0.00282 0.00073
Ca1 0.00681 -0.00019 -0.00012
Ca2 -0.01504 -0.00992 -0.00092
Ca3 -0.00884 -0.00482 0.00276
Ca4 0.00074 -0.00006 -0.00071
Ca5 -0.00264 0.00150 0.00034
Ca6 -0.00118 -0.00312 0.00177
Sc1 -0.00244 -0.00014 0.00513
Sc2 -0.00251 -0.00338 0.00111
Sc3 -0.02380 -0.02766 -0.01213
Sc4 0.00293 0.00250 0.00086
Cr1 0.00226 0.00216 0.00002
Cr2 -0.00060 -0.00144 0.00267
Cr3 -0.00109 -0.00245 0.00367
Cr4 -0.00255 -0.00554 -0.00660

F1 moved by 0.00099 0.01497 -0.00001
F1 -0.05735 -0.17420 -0.05269
F2 -0.00958 0.00311 -0.00399
F3 -0.00004 -0.00369 -0.00152
F4 0.00042 -0.00267 -0.00374
F5 0.00445 -0.00811 0.01303
F6 -0.00101 0.00292 0.00169
F7 0.00106 -0.00131 0.00181
F8 -0.00558 -0.00064 0.00869
F9 0.00049 0.00280 -0.00047
F10 -0.00053 0.00459 -0.00037
F11 -0.00045 -0.00061 0.00173
F12 0.00071 0.00104 0.00107
F13 -0.00161 -0.00777 -0.00253
F14 -0.00003 0.00701 -0.00289
F15 -0.00042 0.00017 -0.00031
F16 -0.01197 0.01567 -0.00652
F17 -0.00149 -0.00026 0.00267
F18 0.00166 0.00567 -0.00144
F19 0.00106 0.00278 0.00040
F20 0.00062 -0.00222 0.00213
F21 0.00105 0.00355 -0.00344
F22 -0.00008 -0.00254 -0.00026
F23 0.01260 0.01370 0.00198
F24 0.00180 -0.00215 0.00110
F25 0.00072 0.00222 0.00038
F26 -0.00107 -0.00152 0.00216
F27 0.00111 -0.00118 0.00010
F28 0.02015 0.00627 -0.01190
F29 -0.00088 0.00189 0.00131
F30 -0.00068 -0.00095 0.00168
F31 0.00019 0.00269 0.00152
F32 0.00034 0.00096 0.00432
F33 0.00264 0.01817 0.01964
F34 0.00281 -0.00480 0.00500
F35 0.00058 0.00262 0.00037
F36 0.00029 -0.00014 0.00107
S1 -0.00268 0.00032 0.00213
S2 -0.00318 0.00220 -0.00348
S3 -0.00040 0.00303 -0.00210
S4 0.00214 0.00144 0.00206
S5 0.00150 -0.00239 -0.00095
S6 0.00195 -0.00360 0.00082
Ca1 0.00355 -0.00569 0.00654
Ca2 0.00287 0.01315 -0.00048
Ca3 0.00549 0.01142 -0.00450
Ca4 0.00057 0.00140 -0.00330
Ca5 -0.00318 -0.00848 0.00264
Ca6 -0.00101 -0.00487 -0.00255
Sc1 -0.00231 -0.00466 -0.00915
Sc2 0.00333 -0.00861 0.00900
Sc3 0.02867 0.11645 0.04458
Sc4 -0.00037 -0.00694 -0.00767
Cr1 0.00107 -0.00626 -0.00170
Cr2 0.00030 0.00580 -0.00671
Cr3 -0.00046 0.00636 -0.00362
Cr4 0.00035 0.00686 -0.00336

F1 moved by -0.00099 -0.01497 0.00001
F1 0.05470 0.16644 0.05036
F2 0.00954 -0.00319 0.00423
F3 -0.00107 0.00172 0.00402
F4 0.00040 0.00317 0.00250
F5 -0.00435 0.00884 -0.01369
F6 0.00029 -0.00158 0.00074
F7 -0.00082 0.00023 -0.00162
F8 0.00554 0.00017 -0.00784
F9 -0.00064 -0.00329 -0.00012
F10 -0.00097 -0.00557 0.00196
F11 0.00041 -0.00032 -0.00074
F12 -0.00065 -0.00177 0.00008
F13 0.00003 0.00920 0.00350
F14 0.00215 -0.00735 0.00489
F15 -0.00016 -0.00018 -0.00361
F16 0.01445 -0.01355 0.00468
F17 -0.00117 0.00063 -0.00040
F18 0.00243 -0.00496 0.00118
F19 0.00294 -0.00260 -0.00145
F20 0.00122 0.00064 -0.00033
F21 0.00017 -0.00278 0.00269
F22 -0.00021 0.00288 0.00102
F23 -0.01326 -0.01563 -0.00084
F24 -0.00008 0.00238 -0.00167
F25 -0.00041 -0.00027 -0.00113
F26 0.00024 0.00097 -0.00303
F27 0.00074 0.00130 -0.00097
F28 -0.02474 -0.00523 0.01474
F29 0.00096 -0.00130 -0.00021
F30 0.00031 0.00118 -0.00009
F31 -0.00167 -0.00233 -0.00240
F32 0.00041 0.00117 -0.00490
F33 -0.00165 -0.01663 -0.02076
F34 -0.00213 0.00667 -0.00228
F35 -0.00155 -0.00480 -0.00162
F36 -0.00036 0.00066 -0.00172
S1 -0.00246 0.00045 0.00261
S2 -0.00325 0.00129 -0.00377
S3 -0.00040 0.00271 -0.00214
S4 0.00161 0.00206 0.00180
S5 0.00139 -0.00262 -0.00103
S6 0.00254 -0.00239 0.00082
Ca1 0.00306 0.00304 -0.00532
Ca2 -0.00591 -0.01393 -0.00306
Ca3 -0.00384 -0.01685 0.00248
Ca4 0.00093 -0.00137 0.00241
Ca5 -0.00214 0.00777 -0.00083
Ca6 -0.00072 -0.00145 0.00463
Sc1 -0.00102 0.00314 0.01464
Sc2 -0.00565 0.00929 -0.01052
Sc3 -0.02515 -0.10566 -0.04175
Sc4 0.00415 0.00968 0.00576
Cr1 0.00166 0.00856 0.00106
Cr2 -0.00063 -0.00547 0.00509
Cr3 -0.00105 -0.00685 0.00064
Cr4 -0.00398 -0.00633 0.00131

F1 moved by 0.00208 0.00369 0.01439
F1 -0.02816 -0.09926 -0.08278
F2 0.00228 -0.00185 -0.00508
F3 0.00021 -0.00395 -0.00017
F4 0.00081 -0.00230 -0.00134
F5 0.00889 0.00060 0.01797
F6 -0.00024 0.00116 -0.00037
F7 0.00030 0.00085 0.00090
F8 -0.00277 0.00113 0.00489
F9 -0.00015 0.00139 -0.00156
F10 -0.00056 0.00202 0.00010
F11 -0.00046 0.00096 0.00326
F12 0.00061 0.00065 0.00111
F13 -0.01237 -0.00037 0.00679
F14 0.00023 0.00018 -0.00095
F15 -0.00045 0.00016 0.00001
F16 -0.00705 0.00482 -0.00838
F17 -0.00129 -0.00038 0.00470
F18 0.00198 0.00241 -0.00054
F19 0.00138 0.00166 0.00015
F20 0.00108 -0.00210 0.00368
F21 0.00111 0.00114 -0.00191
F22 0.00082 -0.00269 0.00909
F23 0.00948 0.00937 0.00088
F24 0.00130 0.00025 0.00136
F25 0.00098 0.00216 -0.00001
F26 -0.00043 0.00023 0.00265
F27 0.00107 -0.00056 0.00095
F28 -0.00049 -0.00600 -0.00959
F29 -0.00111 0.00179 0.00081
F30 -0.00049 -0.00054 0.00240
F31 -0.00142 0.00392 -0.00088
F32 0.00035 0.00085 0.00573
F33 0.00333 0.01920 0.01354
F34 0.00802 -0.00106 0.00539
F35 0.00045 0.00066 -0.00091
F36 0.00032 0.00157 0.00212
S1 -0.00261 0.00044 0.00260
S2 -0.00329 0.00201 -0.00355
S3 -0.00026 0.00309 -0.00205
S4 0.00186 0.00162 0.00210
S5 0.00137 -0.00226 -0.00142
S6 0.00235 -0.00328 0.00038
Ca1 0.00302 -0.00103 0.00592
Ca2 -0.00196 0.00268 0.00914
Ca3 0.00218 0.00122 0.00675
Ca4 0.00098 0.00027 -0.00663
Ca5 -0.00253 -0.00356 0.00221
Ca6 -0.00123 -0.00530 -0.00301
Sc1 -0.00243 -0.00654 -0.00758
Sc2 -0.00166 0.00137 0.00467
Sc3 0.01979 0.07218 0.04872
Sc4 0.00051 -0.00433 -0.00492
Cr1 0.00117 -0.00400 0.00087
Cr2 -0.00025 0.00405 -0.01201
Cr3 -0.00420 0.00410 -0.00850
Cr4 -0.00024 -0.00082 -0.00774

F1 moved by -0.00208 -0.00369 -0.01439
F1 0.02636 0.09583 0.08438
F2 -0.00247 0.00170 0.00531
F3 -0.00135 0.00203 0.00271
F4 0.00001 0.00276 0.00007
F5 -0.00849 0.00042 -0.01821
F6 -0.00051 0.00018 0.00283
F7 -0.00007 -0.00189 -0.00075
F8 0.00281 -0.00157 -0.00415
F9 -0.00001 -0.00187 0.00102
F10 -0.00093 -0.00303 0.00150
F11 0.00042 -0.00189 -0.00229
F12 -0.00056 -0.00138 0.00001
F13 0.01046 0.00179 -0.00565
F14 0.00188 -0.00037 0.00288
F15 -0.00012 -0.00016 -0.00398
F16 0.00978 -0.00313 0.00662
F17 -0.00138 0.00078 -0.00248
F18 0.00211 -0.00170 0.00026
F19 0.00262 -0.00149 -0.00124
F20 0.00076 0.00055 -0.00192
F21 0.00013 -0.00035 0.00113
F22 -0.00113 0.00313 -0.00869
F23 -0.01027 -0.01145 0.00033
F24 0.00042 -0.00007 -0.00195
F25 -0.00068 -0.00022 -0.00071
F26 -0.00042 -0.00082 -0.00354
F27 0.00076 0.00068 -0.00182
F28 -0.00466 0.00690 0.01275
F29 0.00122 -0.00122 0.00029
F30 0.00013 0.00079 -0.00082
F31 0.00000 -0.00365 0.00006
F32 0.00039 0.00128 -0.00630
F33 -0.00236 -0.01782 -0.01443
F34 -0.00761 0.00290 -0.00274
F35 -0.00143 -0.00286 -0.00036
F36 -0.00040 -0.00105 -0.00279
S1 -0.00253 0.00033 0.00214
S2 -0.00314 0.00147 -0.00370
S3 -0.00054 0.00266 -0.00218
S4 0.00189 0.00189 0.00175
S5 0.00152 -0.00275 -0.00055
S6 0.00213 -0.00270 0.00126
Ca1 0.00357 -0.00164 -0.00479
Ca2 0.00013 -0.00246 -0.01284
Ca3 -0.00007 -0.00671 -0.00929
Ca4 0.00051 -0.00025 0.00584
Ca5 -0.00280 0.00285 -0.00038
Ca6 -0.00050 -0.00103 0.00516
Sc1 -0.00088 0.00512 0.01305
Sc2 -0.00056 -0.00069 -0.00612
Sc3 -0.01816 -0.06621 -0.04989
Sc4 0.00329 0.00707 0.00312
Cr1 0.00159 0.00636 -0.00158
Cr2 -0.00008 -0.00366 0.01034
Cr3 0.00281 -0.00466 0.00564
Cr4 -0.00342 0.00125 0.00570

F2 moved by 0.01500 0.00000 0.00000
F1 0.01619 -0.01040 0.00358
F2 -0.07193 -0.01009 0.01692
F3 -0.00062 -0.00022 0.00121
F4 0.00011 -0.00196 -0.00576
F5 -0.00013 -0.00174 -0.00237
F6 -0.00409 0.00487 0.00524
F7 -0.00061 0.00071 -0.00005
F8 0.00088 0.00032 0.00013
F9 0.00011 -0.00167 -0.00029
F10 -0.00098 -0.00122 0.00100
F11 -0.00004 0.00018 0.00106
F12 -0.00047 -0.00016 0.00034
F13 0.00404 0.00671 0.00615
F14 0.00904 0.00228 0.00096
F15 -0.00019 0.00032 -0.00247
F16 0.00229 0.00042 -0.00059
F17 -0.00102 0.00042 0.00017
F18 0.00083 0.01034 -0.00303
F19 0.00263 0.00037 -0.00063
F20 -0.00001 -0.00086 0.00093
F21 0.00349 -0.01610 0.01166
F22 0.00081 0.00008 0.00064
F23 -0.00078 -0.00116 0.00077
F24 0.00134 -0.00028 -0.00055
F25 0.00041 0.00058 -0.00058
F26 -0.00042 -0.00009 -0.00028
F27 0.00195 -0.00032 -0.00013
F28 -0.00400 0.00039 0.00186
F29 -0.00037 0.00013 0.00060
F30 -0.00117 -0.00013 0.00116
F31 -0.00205 -0.00715 -0.01193
F32 0.00041 0.00101 -0.00090
F33 0.00431 0.00098 -0.00044
F34 0.00305 0.00464 -0.00540
F35 -0.00094 -0.00083 -0.00026
F36 -0.00002 -0.00024 -0.00070
S1 -0.00251 0.00040 0.00233
S2 -0.00324 0.00168 -0.00363
S3 -0.00052 0.00302 -0.00227
S4 0.00197 0.00180 0.00191
S5 0.00132 -0.00264 -0.00077
S6 0.00232 -0.00296 0.00086
Ca1 0.00350 -0.00231 0.00022
Ca2 0.00186 -0.00125 -0.00156
Ca3 0.00960 -0.00423 0.00420
Ca4 0.00093 -0.00014 -0.00017
Ca5 -0.00447 0.00101 0.00046
Ca6 -0.00114 -0.00355 0.00157
Sc1 -0.00260 -0.00049 0.00277
Sc2 0.02704 0.02210 -0.01984
Sc3 0.00035 0.00557 -0.00015
Sc4 0.00263 -0.00215 -0.00069
Cr1 0.00454 0.00566 -0.00192
Cr2 0.00015 0.00229 0.00152
Cr3 -0.00201 -0.00149 0.00195
Cr4 -0.00190 -0.00242 -0.00477

F2 moved by -0.01500 0.00000 0.00000
F1 -0.01676 0.01095 -0.00209
F2 0.06952 0.01005 -0.01646
F3 -0.00051 -0.00169 0.00132
F4 0.00075 0.00242 0.00446
F5 0.00029 0.00265 0.00168
F6 0.00339 -0.00343 -0.00275
F7 0.00081 -0.00172 0.00021
F8 -0.00079 -0.00073 0.00059
F9 -0.00028 0.00115 -0.00029
F10 -0.00051 0.00022 0.00061
F11 0.00000 -0.00108 -0.00006
F12 0.00051 -0.00056 0.00078
F13 -0.00571 -0.00506 -0.00482
F14 -0.00688 -0.00268 0.00110
F15 -0.00038 -0.00032 -0.00149
F16 0.00052 0.00136 -0.00110
F17 -0.00164 -0.00002 0.00204
F18 0.00321 -0.00957 0.00274
F19 0.00138 -0.00021 -0.00045
F20 0.00183 -0.00070 0.00083
F21 -0.00228 0.01661 -0.01221
F22 -0.00110 0.00029 -0.00003
F23 -0.00014 -0.00104 0.00040
F24 0.00039 0.00046 -0.00003
F25 -0.00011 0.00136 -0.00016
F26 -0.00043 -0.00049 -0.00061
F27 -0.00008 0.00045 -0.00073
F28 -0.00097 0.00069 0.00127
F29 0.00048 0.00045 0.00051
F30 0.00078 0.00037 0.00044
F31 0.00046 0.00743 0.01105
F32 0.00033 0.00112 0.00031
F33 -0.00322 0.00088 -0.00032
F34 -0.00249 -0.00272 0.00790
F35 -0.00005 -0.00137 -0.00101
F36 -0.00005 0.00075 0.00002
S1 -0.00263 0.00037 0.00241
S2 -0.00319 0.00181 -0.00362
S3 -0.00028 0.00272 -0.00196
S4 0.00178 0.00170 0.00194
S5 0.00156 -0.00237 -0.00121
S6 0.00217 -0.00303 0.00078
Ca1 0.00312 -0.00040 0.00091
Ca2 -0.00170 0.00134 -0.00235
Ca3 -0.00816 -0.00097 -0.00619
Ca4 0.00057 0.00016 -0.00065
Ca5 -0.00085 -0.00166 0.00136
Ca6 -0.00059 -0.00277 0.00060
Sc1 -0.00072 -0.00093 0.00273
Sc2 -0.02885 -0.02169 0.01857
Sc3 -0.00006 -0.00384 -0.00187
Sc4 0.00120 0.00488 -0.00109
Cr1 -0.00176 -0.00332 0.00121
Cr2 -0.00050 -0.00193 -0.00309
Cr3 0.00055 0.00092 -0.00474
Cr4 -0.00174 0.00275 0.00261

F2 moved by 0.00099 0.01497 -0.00001
F1 -0.01119 0.00322 -0.00013
F2 -0.01359 -0.13642 0.06202
F3 -0.00069 0.00072 0.00066
F4 0.00172 -0.00944 -0.00855
F5 -0.00273 0.00334 0.00846
F6 -0.00135 0.01645 0.01191
F7 -0.00072 0.00266 0.00015
F8 -0.00043 0.00136 0.00177
F9 -0.00036 -0.00033 0.00158
F10 -0.00094 0.00185 0.00100
F11 0.00004 0.00059 0.00117
F12 -0.00071 0.00139 -0.00051
F13 0.00349 0.00374 0.00645
F14 0.01147 -0.00101 0.00313
F15 -0.00003 0.00133 -0.00339
F16 -0.00009 0.00331 -0.00150
F17 -0.00098 0.00093 -0.00101
F18 -0.00046 0.01870 -0.00522
F19 0.00225 0.00242 -0.00128
F20 0.00088 -0.00019 -0.00100
F21 -0.01541 0.00831 -0.01018
F22 -0.00123 0.00108 -0.00158
F23 0.00105 0.00281 0.00213
F24 0.00133 -0.00179 -0.00053
F25 -0.00175 0.00011 0.00116
F26 -0.00132 -0.00218 -0.00143
F27 0.00161 -0.00085 0.00039
F28 -0.00380 0.00809 -0.00062
F29 0.00167 -0.00069 0.00216
F30 -0.00093 -0.00068 0.00164
F31 -0.00343 -0.00393 0.00793
F32 0.00032 0.00014 0.00055
F33 0.00046 -0.00198 -0.00025
F34 0.00478 0.00240 -0.00587
F35 -0.00043 0.00180 0.00017
F36 -0.00004 -0.00002 -0.00015
S1 -0.00276 0.00003 0.00201
S2 -0.00307 0.00189 -0.00350
S3 -0.00039 0.00315 -0.00182
S4 0.00220 0.00155 0.00171
S5 0.00160 -0.00207 -0.00051
S6 0.00174 -0.00328 0.00095
Ca1 0.00255 -0.00780 0.00113
Ca2 -0.00888 0.01692 -0.00528
Ca3 0.00329 0.00472 0.00510
Ca4 0.00108 -0.00100 0.00150
Ca5 -0.00169 -0.00635 0.00141
Ca6 -0.00108 -0.00587 0.00214
Sc1 -0.00131 0.00394 0.00139
Sc2 0.02851 0.08439 -0.05536
Sc3 0.00540 -0.01151 -0.00473
Sc4 0.00202 -0.01057 -0.00076
Cr1 0.00553 0.00112 -0.00995
Cr2 0.00002 0.00711 -0.00469
Cr3 -0.00153 -0.00129 0.00437
Cr4 -0.00157 -0.00235 -0.00634

F2 moved by -0.00099 -0.01497 0.00001
F1 0.01084 -0.00328 0.00172
F2 0.01599 0.14157 -0.06695
F3 -0.00043 -0.00266 0.00186
F4 -0.00089 0.01007 0.00734
F5 0.00277 -0.00235 -0.00901
F6 0.00058 -0.01561 -0.00972
F7 0.00095 -0.00372 0.00001
F8 0.00050 -0.00180 -0.00105
F9 0.00020 -0.00012 -0.00216
F10 -0.00055 -0.00283 0.00060
F11 -0.00007 -0.00152 -0.00019
F12 0.00077 -0.00213 0.00164
F13 -0.00516 -0.00226 -0.00524
F14 -0.00953 0.00082 -0.00125
F15 -0.00054 -0.00134 -0.00055
F16 0.00291 -0.00156 -0.00018
F17 -0.00169 -0.00054 0.00325
F18 0.00461 -0.01828 0.00500
F19 0.00175 -0.00228 0.00021
F20 0.00095 -0.00139 0.00279
F21 0.01694 -0.00753 0.00957
F22 0.00093 -0.00073 0.00221
F23 -0.00199 -0.00504 -0.00096
F24 0.00040 0.00196 -0.00005
F25 0.00207 0.00185 -0.00189
F26 0.00046 0.00159 0.00056
F27 0.00023 0.00097 -0.00125
F28 -0.00124 -0.00685 0.00366
F29 -0.00158 0.00130 -0.00106
F30 0.00056 0.00092 -0.00005
F31 0.00197 0.00442 -0.00869
F32 0.00043 0.00199 -0.00110
F33 0.00060 0.00391 -0.00034
F34 -0.00418 -0.00059 0.00845
F35 -0.00054 -0.00402 -0.00145
F36 -0.00004 0.00054 -0.00051
S1 -0.00239 0.00074 0.00273
S2 -0.00335 0.00160 -0.00374
S3 -0.00041 0.00259 -0.00243
S4 0.00155 0.00196 0.00214
S5 0.00129 -0.00294 -0.00147
S6 0.00274 -0.00270 0.00069
Ca1 0.00402 0.00510 0.00001
Ca2 0.00726 -0.01653 0.00163
Ca3 -0.00191 -0.00983 -0.00709
Ca4 0.00041 0.00104 -0.00235
Ca5 -0.00364 0.00568 0.00044
Ca6 -0.00065 -0.00044 -0.00001
Sc1 -0.00200 -0.00544 0.00399
Sc2 -0.03335 -0.08888 0.05910
Sc3 -0.00489 0.01330 0.00274
Sc4 0.00180 0.01345 -0.00104
Cr1 -0.00285 0.00105 0.00936
Cr2 -0.00037 -0.00678 0.00306
Cr3 0.00009 0.00078 -0.00724
Cr4 -0.00209 0.00275 0.00425

F2 moved by 0.00208 0.00369 0.01439
F1 0.00376 -0.00475 -0.00379
F2 0.00386 0.02531 -0.09313
F3 -0.00035 -0.00257 0.00119
F4 -0.00293 0.00140 0.00857
F5 -0.00326 0.00632 0.00177
F6 0.00131 0.00670 -0.00515
F7 0.00007 0.00003 -0.00003
F8 0.00033 0.00053 -0.00014
F9 -0.00151 0.00076 -0.00329
F10 -0.00055 0.00212 0.00083
F11 -0.00022 0.00038 0.00204
F12 0.00053 -0.00079 0.00097
F13 0.00336 0.00414 0.00145
F14 -0.00375 -0.00004 -0.00270
F15 -0.00042 -0.00039 -0.00077
F16 0.00109 0.00067 -0.00169
F17 -0.00156 -0.00034 0.00347
F18 0.00358 -0.00944 0.00319
F19 0.00177 -0.00052 -0.00040
F20 0.00022 -0.00207 0.00340
F21 0.01145 -0.01291 0.00236
F22 0.00214 -0.00170 0.00223
F23 -0.00083 -0.00189 -0.00075
F24 0.00061 -0.00001 0.00085
F25 -0.00060 0.00234 0.00070
F26 0.00054 0.00046 0.00239
F27 0.00046 0.00054 0.00016
F28 -0.00194 -0.00275 -0.00088
F29 0.00056 0.00139 0.00125
F30 0.00025 0.00081 0.00158
F31 -0.01112 0.01628 0.02085
F32 0.00037 0.00132 0.00379
F33 0.00345 0.00269 0.00097
F34 -0.00319 -0.00152 0.00351
F35 -0.00037 -0.00157 -0.00200
F36 0.00006 0.00199 0.00124
S1 -0.00253 0.00057 0.00290
S2 -0.00330 0.00174 -0.00333
S3 -0.00036 0.00317 -0.00240
S4 0.00164 0.00157 0.00210
S5 0.00148 -0.00229 -0.00179
S6 0.00255 -0.00323 -0.00002
Ca1 0.00350 -0.00030 0.00224
Ca2 -0.00021 -0.00063 0.01125
Ca3 0.00249 -0.00168 0.01375
Ca4 0.00033 0.00083 -0.00467
Ca5 -0.00332 0.00239 0.00323
Ca6 -0.00094 -0.00323 -0.00069
Sc1 -0.00210 -0.00398 -0.00287
Sc2 -0.00927 -0.01874 0.03519
Sc3 0.00123 0.00161 0.00711
Sc4 0.00185 0.00470 0.00010
Cr1 0.00172 -0.01021 0.00060
Cr2 0.00091 -0.00455 -0.00837
Cr3 -0.00028 0.00241 -0.00501
Cr4 -0.00243 -0.00311 -0.00336

F2 moved by -0.00208 -0.00369 -0.01439
F1 -0.00391 0.00476 0.00548
F2 -0.00362 -0.02524 0.09601
F3 -0.00078 0.00067 0.00135
F4 0.00366 -0.00099 -0.00967
F5 0.00329 -0.00527 -0.00240
F6 -0.00206 -0.00540 0.00767
F7 0.00015 -0.00105 0.00018
F8 -0.00025 -0.00096 0.00085
F9 0.00136 -0.00125 0.00277
F10 -0.00095 -0.00314 0.00079
F11 0.00018 -0.00131 -0.00107
F12 -0.00049 0.00006 0.00014
F13 -0.00503 -0.00261 -0.00028
F14 0.00590 -0.00017 0.00465
F15 -0.00015 0.00039 -0.00322
F16 0.00173 0.00109 0.00001
F17 -0.00110 0.00074 -0.00126
F18 0.00050 0.01024 -0.00345
F19 0.00224 0.00068 -0.00068
F20 0.00165 0.00053 -0.00166
F21 -0.01018 0.01357 -0.00322
F22 -0.00252 0.00210 -0.00164
F23 -0.00010 -0.00032 0.00193
F24 0.00112 0.00019 -0.00144
F25 0.00092 -0.00042 -0.00142
F26 -0.00141 -0.00107 -0.00330
F27 0.00138 -0.00041 -0.00102
F28 -0.00305 0.00387 0.00406
F29 -0.00046 -0.00083 -0.00015
F30 -0.00063 -0.00056 0.00000
F31 0.01013 -0.01649 -0.02248
F32 0.00037 0.00081 -0.00438
F33 -0.00246 -0.00081 -0.00160
F34 0.00379 0.00335 -0.00084
F35 -0.00061 -0.00063 0.00074
F36 -0.00014 -0.00147 -0.00192
S1 -0.00261 0.00020 0.00183
S2 -0.00312 0.00174 -0.00393
S3 -0.00045 0.00258 -0.00183
S4 0.00211 0.00194 0.00175
S5 0.00141 -0.00271 -0.00018
S6 0.00193 -0.00275 0.00166
Ca1 0.00310 -0.00240 -0.00114
Ca2 -0.00153 0.00098 -0.01500
Ca3 -0.00157 -0.00295 -0.01728
Ca4 0.00117 -0.00083 0.00391
Ca5 -0.00200 -0.00311 -0.00141
Ca6 -0.00079 -0.00310 0.00287
Sc1 -0.00121 0.00257 0.00833
Sc2 0.00672 0.01891 -0.03696
Sc3 -0.00083 0.00019 -0.00909
Sc4 0.00197 -0.00197 -0.00187
Cr1 0.00106 0.01267 -0.00138
Cr2 -0.00124 0.00486 0.00676
Cr3 -0.00115 -0.00298 0.00215
Cr4 -0.00124 0.00348 0.00129

F3 moved by 0.01500 0.00000 0.00000
F1 0.00047 0.00052 0.00141
F2 -0.00009 -0.00025 0.00040
F3 -0.05085 0.02733 0.02717
F4 0.00049 0.00004 -0.00089
F5 0.00009 0.00065 -0.00070
F6 -0.00030 0.00034 0.00119
F7 -0.00010 -0.00013 -0.00034
F8 0.00016 -0.00028 0.00014
F9 -0.00019 -0.00057 -0.00018
F10 -0.00104 -0.00392 0.00127
F11 -0.00010 -0.00052 0.00021
F12 -0.00031 -0.00021 0.00014
F13 -0.00096 0.00081 0.00062
F14 0.00108 -0.00034 0.00109
F15 0.00008 0.00034 -0.00280
F16 0.00175 0.00174 0.00378
F17 -0.00082 -0.00163 -0.00447
F18 0.00214 0.00008 -0.00014
F19 0.00221 0.00014 -0.00088
F20 0.00191 0.01162 0.00555
F21 0.00064 0.00018 -0.00025
F22 0.00755 -0.00804 -0.00135
F23 0.00082 -0.00096 -0.00066
F24 -0.00106 -0.00783 -0.00193
F25 -0.00052 0.00021 0.00003
F26 0.00039 -0.00078 -0.00060
F27 0.00081 0.00003 -0.00056
F28 0.00143 0.00252 -0.00139
F29 0.00087 -0.00036 0.00091
F30 -0.00009 0.00009 0.00069
F31 -0.00086 -0.00078 -0.00025
F32 0.00047 0.00065 -0.00082
F33 0.00069 0.00053 0.00025
F34 -0.00410 0.00310 0.00352
F35 -0.00093 -0.00270 -0.00260
F36 0.00007 -0.00016 -0.00088
S1 -0.00307 -0.00055 0.00202
S2 0.00014 0.00005 -0.00468
S3 -0.00007 0.00293 -0.00197
S4 0.00158 0.00697 -0.00165
S5 0.00445 -0.00188 0.00173
S6 0.00376 -0.00265 0.00038
Ca1 0.01348 -0.00818 -0.01498
Ca2 -0.00067 0.00074 -0.00273
Ca3 -0.00172 -0.00367 -0.00207
Ca4 -0.00208 -0.00019 0.00098
Ca5 -0.00233 0.00010 0.00105
Ca6 -0.00034 -0.00361 0.00295
Sc1 -0.00341 0.00277 0.00201
Sc2 -0.00129 0.00105 -0.00086
Sc3 -0.00352 0.00046 -0.00081
Sc4 0.00141 0.00146 0.00115
Cr1 0.00167 0.00385 -0.00093
Cr2 -0.00026 0.00066 -0.00001
Cr3 0.03220 -0.02173 -0.00781
Cr4 -0.00157 -0.00002 -0.00047

F3 moved by -0.01500 0.00000 0.00000
F1 -0.00069 -0.00044 0.00020
F2 0.00002 0.00000 -0.00013
F3 0.05003 -0.02972 -0.02466
F4 0.00032 0.00046 -0.00036
F5 0.00002 0.00028 0.00001
F6 -0.00041 0.00098 0.00124
F7 0.00031 -0.00089 0.00050
F8 -0.00009 -0.00014 0.00058
F9 0.00005 0.00008 -0.00040
F10 -0.00045 0.00292 0.00035
F11 0.00007 -0.00039 0.00078
F12 0.00036 -0.00052 0.00098
F13 -0.00078 0.00069 0.00056
F14 0.00103 0.00009 0.00086
F15 -0.00065 -0.00035 -0.00115
F16 0.00104 0.00003 -0.00542
F17 -0.00190 0.00198 0.00673
F18 0.00195 0.00060 -0.00013
F19 0.00180 0.00002 -0.00020
F20 -0.00010 -0.01344 -0.00391
F21 0.00060 0.00058 -0.00052
F22 -0.00772 0.00811 0.00190
F23 -0.00173 -0.00125 0.00182
F24 0.00270 0.00815 0.00137
F25 0.00084 0.00174 -0.00078
F26 -0.00125 0.00019 -0.00029
F27 0.00104 0.00010 -0.00031
F28 -0.00646 -0.00143 0.00459
F29 -0.00079 0.00095 0.00020
F30 -0.00028 0.00016 0.00091
F31 -0.00058 0.00108 -0.00062
F32 0.00027 0.00149 0.00027
F33 0.00035 0.00138 -0.00091
F34 0.00470 -0.00110 -0.00100
F35 -0.00005 0.00050 0.00134
F36 -0.00015 0.00070 0.00022
S1 -0.00208 0.00132 0.00273
S2 -0.00674 0.00348 -0.00257
S3 -0.00074 0.00282 -0.00227
S4 0.00224 -0.00334 0.00535
S5 -0.00155 -0.00309 -0.00372
S6 0.00070 -0.00335 0.00125
Ca1 -0.00672 0.00561 0.01632
Ca2 -0.00106 -0.00047 -0.00090
Ca3 0.00312 -0.00158 0.00027
Ca4 0.00358 0.00023 -0.00180
Ca5 -0.00300 -0.00077 0.00079
Ca6 -0.00140 -0.00269 -0.00082
Sc1 0.00013 -0.00430 0.00344
Sc2 -0.00097 -0.00027 -0.00065
Sc3 0.00395 0.00130 -0.00119
Sc4 0.00241 0.00134 -0.00293
Cr1 0.00105 -0.00152 0.00027
Cr2 -0.00008 -0.00035 -0.00162
Cr3 -0.03396 0.02167 0.00503
Cr4 -0.00210 0.00038 -0.00163

F3 moved by 0.00099 0.01497 -0.00001
F1 -0.00115 -0.00253 -0.00142
F2 0.00069 0.00151 -0.00205
F3 0.02305 -0.21218 -0.05041
F4 0.00047 0.00167 -0.00103
F5 0.00019 -0.00019 0.00072
F6 -0.00046 0.00190 0.00109
F7 0.00069 -0.00190 0.00127
F8 -0.00034 -0.00064 0.00170
F9 0.00000 0.00142 -0.00079
F10 -0.00163 0.01041 0.00121
F11 -0.00018 0.00004 0.00294
F12 0.00017 -0.00149 0.00127
F13 -0.00088 0.00021 -0.00001
F14 0.00084 0.00100 0.00006
F15 -0.00090 -0.00161 0.00064
F16 0.00654 -0.00322 0.00374
F17 -0.00474 -0.00400 0.01378
F18 0.00193 0.00109 -0.00064
F19 0.00193 -0.00047 0.00021
F20 0.01552 0.00657 0.00799
F21 0.00047 0.00151 -0.00149
F22 -0.01214 -0.00107 -0.00105
F23 -0.00314 -0.00226 0.00339
F24 -0.00862 0.02624 0.00583
F25 0.00234 0.00434 -0.00128
F26 -0.00054 0.00229 -0.00019
F27 0.00104 0.00047 -0.00011
F28 -0.00319 -0.00422 -0.00018
F29 -0.00272 0.00320 -0.00052
F30 -0.00028 0.00051 0.00113
F31 -0.00010 0.00557 -0.00128
F32 0.00004 0.00329 0.00209
F33 -0.00012 0.00273 -0.00203
F34 0.00326 0.01742 -0.01490
F35 -0.00042 0.00107 0.00254
F36 -0.00005 0.00157 0.00169
S1 -0.00241 -0.00035 0.00167
S2 -0.00448 0.00475 -0.00361
S3 -0.00199 0.00276 -0.00041
S4 0.00518 0.00328 -0.00323
S5 0.00337 -0.00221 -0.00022
S6 0.00309 -0.00260 -0.00049
Ca1 -0.00032 0.00948 0.01129
Ca2 -0.00007 -0.00387 0.00388
Ca3 -0.00110 -0.00456 0.00516
Ca4 0.00114 0.00221 -0.00737
Ca5 -0.00300 -0.00197 0.00147
Ca6 -0.00155 -0.00011 -0.00456
Sc1 0.00396 -0.01574 0.00453
Sc2 -0.00111 -0.00274 0.00184
Sc3 -0.00071 0.00852 -0.00220
Sc4 0.00283 0.00228 -0.00543
Cr1 0.00065 -0.01035 0.00129
Cr2 0.00002 -0.00274 -0.00331
Cr3 -0.01877 0.15316 0.02914
Cr4 -0.00210 0.00055 -0.00337

F3 moved by -0.00099 -0.01497 0.00001
F1 0.00095 0.00267 0.00305
F2 -0.00077 -0.00175 0.00233
F3 -0.02723 0.22516 0.05693
F4 0.00035 -0.00117 -0.00021
F5 -0.00009 0.00114 -0.00144
F6 -0.00029 -0.00058 0.00137
F7 -0.00048 0.00087 -0.00112
F8 0.00042 0.00021 -0.00101
F9 -0.00014 -0.00193 0.00025
F10 0.00010 -0.01133 0.00045
F11 0.00014 -0.00096 -0.00198
F12 -0.00012 0.00075 -0.00016
F13 -0.00086 0.00130 0.00120
F14 0.00128 -0.00125 0.00191
F15 0.00033 0.00161 -0.00462
F16 -0.00380 0.00497 -0.00552
F17 0.00207 0.00460 -0.01164
F18 0.00216 -0.00043 0.00038
F19 0.00209 0.00062 -0.00129
F20 -0.01400 -0.00824 -0.00637
F21 0.00077 -0.00075 0.00073
F22 0.01197 0.00161 0.00174
F23 0.00219 0.00003 -0.00223
F24 0.01054 -0.02660 -0.00658
F25 -0.00203 -0.00242 0.00055
F26 -0.00029 -0.00287 -0.00070
F27 0.00080 -0.00034 -0.00076
F28 -0.00176 0.00537 0.00326
F29 0.00283 -0.00264 0.00162
F30 -0.00009 -0.00026 0.00045
F31 -0.00136 -0.00529 0.00043
F32 0.00071 -0.00118 -0.00271
F33 0.00118 -0.00082 0.00142
F34 -0.00277 -0.01597 0.01797
F35 -0.00057 -0.00332 -0.00383
F36 -0.00003 -0.00106 -0.00238
S1 -0.00272 0.00112 0.00306
S2 -0.00192 -0.00126 -0.00368
S3 0.00117 0.00299 -0.00381
S4 -0.00135 0.00029 0.00702
S5 -0.00046 -0.00278 -0.00177
S6 0.00142 -0.00332 0.00209
Ca1 0.00669 -0.01200 -0.00956
Ca2 -0.00169 0.00416 -0.00759
Ca3 0.00253 -0.00080 -0.00702
Ca4 0.00035 -0.00224 0.00659
Ca5 -0.00234 0.00132 0.00034
Ca6 -0.00018 -0.00623 0.00674
Sc1 -0.00739 0.01444 0.00088
Sc2 -0.00114 0.00353 -0.00341
Sc3 0.00114 -0.00682 0.00032
Sc4 0.00099 0.00051 0.00368
Cr1 0.00210 0.01272 -0.00198
Cr2 -0.00036 0.00308 0.00174
Cr3 0.02066 -0.16827 -0.03644
Cr4 -0.00157 -0.00019 0.00131

F3 moved by 0.00208 0.00369 0.01439
F1 -0.00071 -0.00320 -0.00040
F2 0.00009 -0.00031 -0.00031
F3 0.02478 -0.10404 -0.10413
F4 0.00033 0.00060 0.00017
F5 0.00058 -0.00117 0.00294
F6 -0.00043 0.00149 0.00114
F7 0.00063 -0.00138 0.00192
F8 -0.00074 -0.00025 0.00336
F9 -0.00005 0.00078 -0.00078
F10 -0.00116 0.00886 -0.00179
F11 -0.00003 0.00073 0.00315
F12 0.00115 -0.00034 0.00261
F13 -0.00094 0.00042 0.00178
F14 0.00109 0.00011 0.00107
F15 -0.00116 -0.00065 0.00147
F16 0.01125 -0.00149 0.00961
F17 -0.00669 0.00596 0.01284
F18 0.00180 0.00135 0.00049
F19 0.00146 0.00051 0.00130
F20 0.01141 0.00930 0.00310
F21 0.00062 0.00066 -0.00007
F22 -0.00651 -0.00167 -0.00372
F23 -0.00330 -0.00086 0.00537
F24 -0.00522 0.01731 -0.00106
F25 0.00193 0.00244 -0.00181
F26 -0.00033 0.00139 -0.00100
F27 0.00134 -0.00017 0.00032
F28 -0.00601 -0.00397 0.00147
F29 -0.00213 0.00159 -0.00101
F30 -0.00060 -0.00006 0.00156
F31 -0.00068 0.00201 -0.00141
F32 0.00019 0.00155 0.00147
F33 0.00031 0.00104 -0.00249
F34 0.00207 -0.00941 -0.00714
F35 -0.00009 0.00317 0.00471
F36 -0.00010 0.00179 0.00163
S1 -0.00262 0.00038 0.00256
S2 -0.00263 0.00233 -0.00382
S3 -0.00056 0.00298 -0.00296
S4 -0.00098 -0.00068 0.00263
S5 0.00188 -0.00214 -0.00174
S6 0.00297 -0.00419 0.00239
Ca1 -0.01224 0.01825 0.04732
Ca2 -0.00069 0.00070 -0.00025
Ca3 0.00078 -0.00165 0.00561
Ca4 0.00126 -0.00066 -0.00478
Ca5 -0.00348 -0.00268 -0.00092
Ca6 -0.00158 -0.00322 -0.00617
Sc1 0.00161 -0.00781 0.00587
Sc2 -0.00099 -0.00040 -0.00166
Sc3 -0.00257 0.00881 -0.00777
Sc4 0.00298 -0.00056 -0.00936
Cr1 0.00100 -0.00566 0.00255
Cr2 0.00000 -0.00050 -0.00490
Cr3 -0.00625 0.06182 0.04484
Cr4 -0.00187 0.00079 -0.00584

F3 moved by -0.00208 -0.00369 -0.01439
F1 0.00048 0.00324 0.00198
F2 -0.00015 0.00006 0.00057
F3 -0.02505 0.10345 0.10329
F4 0.00048 -0.00012 -0.00139
F5 -0.00046 0.00207 -0.00359
F6 -0.00029 -0.00015 0.00129
F7 -0.00041 0.00034 -0.00174
F8 0.00081 -0.00018 -0.00262
F9 -0.00009 -0.00127 0.00020
F10 -0.00033 -0.00973 0.00333
F11 -0.00001 -0.00164 -0.00214
F12 -0.00108 -0.00038 -0.00146
F13 -0.00080 0.00107 -0.00059
F14 0.00102 -0.00036 0.00089
F15 0.00058 0.00065 -0.00539
F16 -0.00820 0.00323 -0.01103
F17 0.00420 -0.00583 -0.01083
F18 0.00229 -0.00064 -0.00074
F19 0.00253 -0.00033 -0.00235
F20 -0.00969 -0.01107 -0.00129
F21 0.00062 0.00010 -0.00068
F22 0.00611 0.00214 0.00435
F23 0.00228 -0.00136 -0.00410
F24 0.00694 -0.01712 0.00056
F25 -0.00160 -0.00049 0.00104
F26 -0.00053 -0.00196 0.00011
F27 0.00052 0.00028 -0.00118
F28 0.00100 0.00501 0.00160
F29 0.00221 -0.00100 0.00211
F30 0.00021 0.00030 0.00004
F31 -0.00077 -0.00168 0.00055
F32 0.00056 0.00057 -0.00202
F33 0.00073 0.00087 0.00183
F34 -0.00155 0.01136 0.00964
F35 -0.00087 -0.00529 -0.00588
F36 0.00003 -0.00127 -0.00229
S1 -0.00252 0.00040 0.00219
S2 -0.00379 0.00113 -0.00346
S3 -0.00023 0.00276 -0.00128
S4 0.00471 0.00419 0.00131
S5 0.00099 -0.00288 -0.00025
S6 0.00151 -0.00178 -0.00074
Ca1 0.01721 -0.01915 -0.04277
Ca2 -0.00105 -0.00042 -0.00337
Ca3 0.00064 -0.00365 -0.00736
Ca4 0.00023 0.00067 0.00390
Ca5 -0.00187 0.00195 0.00271
Ca6 -0.00016 -0.00310 0.00829
Sc1 -0.00492 0.00631 -0.00040
Sc2 -0.00126 0.00117 0.00011
Sc3 0.00294 -0.00691 0.00575
Sc4 0.00086 0.00329 0.00745
Cr1 0.00171 0.00793 -0.00317
Cr2 -0.00034 0.00085 0.00323
Cr3 0.00558 -0.06525 -0.04788
Cr4 -0.00180 -0.00039 0.00369

F4 moved by 0.01500 0.00000 0.00000
F1 -0.00023 0.00006 0.00124
F2 -0.00037 0.00120 -0.00359
F3 -0.00048 -0.00091 0.00116
F4 -0.04013 0.01007 0.01302
F5 -0.00272 -0.00053 0.00086
F6 0.00062 -0.00106 -0.00195
F7 0.00049 -0.00119 0.00035
F8 0.00025 -0.00038 0.00053
F9 0.00034 -0.00042 -0.00055
F10 -0.00070 -0.00086 0.00075
F11 0.00039 -0.00057 0.00045
F12 0.00028 -0.00062 0.00082
F13 0.00019 0.00124 0.00107
F14 0.00148 0.00405 0.00617
F15 -0.00042 -0.00040 -0.00166
F16 0.00158 0.00075 -0.00075
F17 -0.00129 0.00018 0.00093
F18 0.00147 -0.00212 0.00027
F19 0.00191 -0.00019 -0.00035
F20 0.00090 -0.00074 0.00072
F21 0.00548 -0.00342 -0.00404
F22 -0.00024 0.00024 0.00020
F23 -0.00060 -0.00137 0.00063
F24 0.00089 0.00008 -0.00050
F25 0.00061 0.00105 -0.00083
F26 -0.00053 -0.00026 -0.00068
F27 0.00631 -0.00891 -0.00260
F28 -0.00266 0.00069 0.00165
F29 -0.00032 0.00037 0.00021
F30 0.00248 0.00904 0.00379
F31 -0.00059 0.00015 -0.00086
F32 -0.00027 0.00133 -0.00171
F33 0.00047 0.00091 -0.00052
F34 0.00044 0.00114 0.00100
F35 -0.00047 -0.00144 -0.00062
F36 -0.00413 -0.00203 -0.00143
S1 -0.00191 0.00019 0.00259
S2 -0.00326 0.00148 -0.00353
S3 -0.00040 0.00334 -0.00211
S4 0.00203 0.00251 0.00166
S5 0.00136 -0.00300 -0.00185
S6 0.00270 -0.00309 0.00054
Ca1 0.00322 -0.00107 0.00066
Ca2 -0.00365 -0.00051 -0.00160
Ca3 0.00123 -0.00322 -0.00006
Ca4 0.00107 0.00016 -0.00004
Ca5 -0.00437 0.00044 0.00063
Ca6 -0.00102 -0.00247 0.00080
Sc1 -0.00146 -0.00078 0.00400
Sc2 0.01266 -0.00451 -0.00878
Sc3 0.00034 0.00160 -0.00210
Sc4 0.00199 0.00316 -0.00133
Cr1 0.00064 0.00150 0.00128
Cr2 0.02625 -0.00123 -0.00103
Cr3 -0.00084 -0.00037 -0.00096
Cr4 -0.00685 0.00078 -0.00194

F4 moved by -0.01500 0.00000 0.00000
F1 0.00003 0.00003 0.00038
F2 0.00027 -0.00146 0.00387
F3 -0.00065 -0.00101 0.00137
F4 0.04109 -0.00924 -0.01445
F5 0.00285 0.00133 -0.00148
F6 -0.00135 0.00241 0.00445
F7 -0.00030 0.00018 -0.00020
F8 -0.00016 -0.00004 0.00018
F9 -0.00049 -0.00008 -0.00002
F10 -0.00080 -0.00014 0.00086
F11 -0.00042 -0.00033 0.00054
F12 -0.00023 -0.00011 0.00030
F13 -0.00193 0.00028 0.00011
F14 0.00065 -0.00436 -0.00429
F15 -0.00016 0.00039 -0.00230
F16 0.00124 0.00102 -0.00093
F17 -0.00137 0.00020 0.00129
F18 0.00262 0.00282 -0.00054
F19 0.00211 0.00035 -0.00073
F20 0.00094 -0.00083 0.00105
F21 -0.00418 0.00409 0.00317
F22 -0.00007 0.00013 0.00041
F23 -0.00033 -0.00085 0.00055
F24 0.00085 0.00010 -0.00008
F25 -0.00030 0.00089 0.00009
F26 -0.00032 -0.00033 -0.00022
F27 -0.00459 0.00930 0.00183
F28 -0.00233 0.00042 0.00148
F29 0.00041 0.00021 0.00090
F30 -0.00277 -0.00858 -0.00209
F31 -0.00087 0.00014 0.00000
F32 0.00101 0.00081 0.00110
F33 0.00057 0.00099 -0.00014
F34 0.00012 0.00070 0.00162
F35 -0.00051 -0.00077 -0.00065
F36 0.00407 0.00247 0.00072
S1 -0.00324 0.00055 0.00217
S2 -0.00317 0.00200 -0.00371
S3 -0.00037 0.00239 -0.00212
S4 0.00174 0.00098 0.00219
S5 0.00153 -0.00197 -0.00017
S6 0.00179 -0.00290 0.00109
Ca1 0.00338 -0.00162 0.00046
Ca2 0.00190 0.00081 -0.00203
Ca3 0.00019 -0.00204 -0.00175
Ca4 0.00044 -0.00012 -0.00076
Ca5 -0.00096 -0.00109 0.00120
Ca6 -0.00072 -0.00382 0.00135
Sc1 -0.00187 -0.00067 0.00147
Sc2 -0.01516 0.00553 0.00762
Sc3 0.00004 0.00017 0.00009
Sc4 0.00184 -0.00038 -0.00045
Cr1 0.00210 0.00086 -0.00196
Cr2 -0.02656 0.00082 -0.00083
Cr3 -0.00060 -0.00017 -0.00188
Cr4 0.00320 -0.00046 -0.00014

F4 moved by 0.00099 0.01497 -0.00001
F1 -0.00062 -0.00286 -0.00098
F2 -0.00224 -0.00961 0.00396
F3 -0.00077 0.00049 0.00130
F4 0.00745 -0.16669 -0.06754
F5 -0.00247 0.02280 -0.01723
F6 -0.00337 0.00777 0.01429
F7 -0.00126 0.00519 -0.00179
F8 0.00020 0.00243 -0.00152
F9 0.00016 0.00009 0.00151
F10 -0.00086 0.00079 0.00076
F11 0.00005 0.00220 0.00144
F12 -0.00060 0.00251 -0.00070
F13 -0.00091 -0.00205 -0.00346
F14 0.01008 0.00124 0.00732
F15 0.00058 0.00366 -0.00387
F16 -0.00066 0.00268 -0.00258
F17 -0.00200 0.00206 0.00275
F18 0.00042 0.01447 -0.00043
F19 0.00212 0.00329 -0.00182
F20 0.00133 -0.00020 0.00189
F21 -0.00691 0.00081 0.00111
F22 -0.00001 0.00062 0.00089
F23 0.00048 0.00153 -0.00001
F24 0.00055 0.00054 0.00147
F25 -0.00226 -0.00044 0.00182
F26 -0.00030 -0.00065 0.00210
F27 -0.01069 0.00353 -0.00084
F28 -0.00146 0.00049 -0.00010
F29 0.00220 -0.00102 0.00267
F30 0.01198 0.00666 0.00179
F31 -0.00083 -0.00128 0.00084
F32 0.00011 -0.00304 0.01389
F33 0.00060 0.00076 0.00257
F34 -0.00002 0.00001 0.00227
F35 -0.00014 0.00152 -0.00068
F36 -0.00101 0.02356 0.01092
S1 -0.00265 0.00008 0.00135
S2 -0.00321 0.00155 -0.00344
S3 -0.00050 0.00395 -0.00134
S4 0.00380 0.00182 0.00097
S5 0.00065 0.00126 -0.00321
S6 0.00168 -0.00282 0.00081
Ca1 0.00348 -0.00408 0.00218
Ca2 0.00001 0.00709 -0.00392
Ca3 -0.00037 -0.00035 -0.00326
Ca4 -0.00169 -0.00520 -0.00541
Ca5 -0.00283 -0.00680 0.00119
Ca6 0.00098 -0.01206 0.00252
Sc1 -0.00142 0.00157 -0.00841
Sc2 -0.00260 0.02705 0.01648
Sc3 0.00347 -0.00394 0.01101
Sc4 0.00213 -0.01320 0.00186
Cr1 0.00401 0.00184 -0.00776
Cr2 -0.00158 0.08804 0.02162
Cr3 -0.00018 -0.00226 -0.00397
Cr4 -0.00193 -0.00739 0.00671

F4 moved by -0.00099 -0.01497 0.00001
F1 0.00040 0.00290 0.00260
F2 0.00216 0.00941 -0.00358
F3 -0.00036 -0.00239 0.00123
F4 -0.00641 0.15864 0.06409
F5 0.00254 -0.02120 0.01610
F6 0.00262 -0.00649 -0.01186
F7 0.00148 -0.00621 0.00194
F8 -0.00013 -0.00286 0.00222
F9 -0.00031 -0.00057 -0.00207
F10 -0.00063 -0.00179 0.00084
F11 -0.00009 -0.00312 -0.00046
F12 0.00066 -0.00322 0.00182
F13 -0.00084 0.00351 0.00462
F14 -0.00802 -0.00141 -0.00539
F15 -0.00115 -0.00364 -0.00010
F16 0.00346 -0.00091 0.00089
F17 -0.00068 -0.00165 -0.00049
F18 0.00370 -0.01394 0.00009
F19 0.00188 -0.00312 0.00073
F20 0.00051 -0.00135 -0.00011
F21 0.00817 0.00002 -0.00184
F22 -0.00030 -0.00024 -0.00026
F23 -0.00141 -0.00375 0.00117
F24 0.00118 -0.00036 -0.00204
F25 0.00257 0.00238 -0.00255
F26 -0.00056 0.00005 -0.00297
F27 0.01238 -0.00348 -0.00005
F28 -0.00353 0.00061 0.00322
F29 -0.00211 0.00160 -0.00157
F30 -0.01212 -0.00637 -0.00018
F31 -0.00062 0.00158 -0.00169
F32 0.00064 0.00503 -0.01436
F33 0.00045 0.00114 -0.00319
F34 0.00058 0.00182 0.00038
F35 -0.00084 -0.00372 -0.00060
F36 0.00090 -0.02254 -0.01134
S1 -0.00250 0.00069 0.00339
S2 -0.00321 0.00194 -0.00383
S3 -0.00029 0.00176 -0.00289
S4 -0.00006 0.00170 0.00289
S5 0.00221 -0.00632 0.00132
S6 0.00280 -0.00316 0.00085
Ca1 0.00312 0.00138 -0.00103
Ca2 -0.00175 -0.00678 0.00020
Ca3 0.00179 -0.00491 0.00141
Ca4 0.00314 0.00518 0.00452
Ca5 -0.00250 0.00607 0.00063
Ca6 -0.00267 0.00566 -0.00035
Sc1 -0.00189 -0.00300 0.01379
Sc2 0.00079 -0.02729 -0.02016
Sc3 -0.00302 0.00572 -0.01290
Sc4 0.00168 0.01598 -0.00362
Cr1 -0.00127 0.00052 0.00709
Cr2 0.00063 -0.07897 -0.01892
Cr3 -0.00126 0.00170 0.00109
Cr4 -0.00174 0.00780 -0.00872

F4 moved by 0.00208 0.00369 0.01439
F1 -0.00014 -0.00365 0.00048
F2 -0.00546 -0.00951 0.01221
F3 -0.00086 -0.00097 0.00217
F4 0.00981 -0.10276 -0.12519
F5 -0.00096 -0.00265 -0.01238
F6 -0.00468 0.01054 0.01975
F7 -0.00134 0.00352 -0.00197
F8 0.00112 0.00120 -0.00227
F9 0.00028 0.00075 0.00214
F10 -0.00082 0.00192 0.00200
F11 0.00007 0.00115 0.00047
F12 -0.00135 0.00135 -0.00175
F13 -0.00104 -0.00300 -0.00430
F14 0.01406 0.00592 0.00820
F15 0.00070 0.00253 -0.00462
F16 0.00086 0.00124 -0.00128
F17 -0.00197 0.00094 0.00290
F18 0.00075 0.01498 -0.00455
F19 0.00235 0.00257 -0.00271
F20 0.00135 -0.00095 0.00237
F21 -0.00948 0.00298 -0.00134
F22 0.00017 -0.00016 0.00165
F23 -0.00019 0.00004 0.00012
F24 0.00052 0.00054 0.00162
F25 -0.00288 0.00035 0.00302
F26 -0.00006 -0.00028 0.00249
F27 -0.00879 0.00319 -0.00315
F28 -0.00220 -0.00046 0.00146
F29 0.00268 -0.00032 0.00376
F30 0.01086 0.00749 -0.00050
F31 -0.00111 -0.00015 0.00216
F32 -0.00040 0.00284 0.01462
F33 0.00074 0.00158 0.00441
F34 -0.00034 -0.00076 0.00405
F35 -0.00010 0.00134 -0.00092
F36 -0.00134 0.02072 0.00410
S1 -0.00264 -0.00101 0.00226
S2 -0.00322 0.00196 -0.00328
S3 -0.00056 0.00408 -0.00133
S4 0.00074 0.00008 0.00268
S5 0.00268 -0.00195 0.00353
S6 0.00225 -0.00344 -0.00056
Ca1 0.00354 -0.00289 -0.00038
Ca2 0.00047 0.00642 -0.00640
Ca3 -0.00070 0.00057 -0.00727
Ca4 -0.00129 -0.00315 -0.00441
Ca5 -0.00288 -0.00837 0.00380
Ca6 0.00077 -0.00836 0.00371
Sc1 -0.00172 -0.00106 -0.01147
Sc2 -0.00596 0.03055 0.05175
Sc3 0.00082 0.00257 0.00519
Sc4 0.00226 -0.01024 0.00390
Cr1 0.00517 -0.00098 -0.01181
Cr2 0.00197 0.03673 0.03712
Cr3 -0.00005 -0.00008 -0.00569
Cr4 -0.00233 -0.00547 0.00945

F4 moved by -0.00208 -0.00369 -0.01439
F1 -0.00006 0.00378 0.00116
F2 0.00552 0.00948 -0.01215
F3 -0.00027 -0.00094 0.00035
F4 -0.01006 0.10367 0.12826
F5 0.00111 0.00326 0.01177
F6 0.00400 -0.00944 -0.01773
F7 0.00156 -0.00459 0.00214
F8 -0.00104 -0.00165 0.00299
F9 -0.00044 -0.00126 -0.00271
F10 -0.00068 -0.00297 -0.00041
F11 -0.00010 -0.00208 0.00050
F12 0.00142 -0.00209 0.00290
F13 -0.00070 0.00452 0.00554
F14 -0.01229 -0.00629 -0.00637
F15 -0.00128 -0.00254 0.00068
F16 0.00197 0.00051 -0.00039
F17 -0.00070 -0.00054 -0.00069
F18 0.00335 -0.01448 0.00443
F19 0.00165 -0.00242 0.00166
F20 0.00049 -0.00060 -0.00062
F21 0.01089 -0.00219 0.00070
F22 -0.00049 0.00055 -0.00104
F23 -0.00075 -0.00228 0.00106
F24 0.00120 -0.00033 -0.00221
F25 0.00322 0.00158 -0.00378
F26 -0.00079 -0.00029 -0.00340
F27 0.01066 -0.00318 0.00223
F28 -0.00280 0.00159 0.00168
F29 -0.00261 0.00090 -0.00270
F30 -0.01117 -0.00721 0.00204
F31 -0.00033 0.00044 -0.00304
F32 0.00112 -0.00057 -0.01502
F33 0.00030 0.00033 -0.00508
F34 0.00091 0.00262 -0.00145
F35 -0.00089 -0.00358 -0.00034
F36 0.00123 -0.02002 -0.00483
S1 -0.00251 0.00179 0.00244
S2 -0.00321 0.00153 -0.00398
S3 -0.00023 0.00164 -0.00290
S4 0.00303 0.00341 0.00121
S5 0.00013 -0.00314 -0.00539
S6 0.00223 -0.00253 0.00222
Ca1 0.00306 0.00022 0.00151
Ca2 -0.00225 -0.00621 0.00272
Ca3 0.00214 -0.00590 0.00552
Ca4 0.00278 0.00315 0.00361
Ca5 -0.00245 0.00778 -0.00205
Ca6 -0.00250 0.00204 -0.00156
Sc1 -0.00160 -0.00039 0.01697
Sc2 0.00512 -0.03402 -0.05911
Sc3 -0.00044 -0.00078 -0.00730
Sc4 0.00155 0.01314 -0.00572
Cr1 -0.00249 0.00339 0.01129
Cr2 -0.00263 -0.03220 -0.03690
Cr3 -0.00139 -0.00050 0.00288
Cr4 -0.00136 0.00592 -0.01157

F5 moved by 0.01500 0.00000 0.00000
F1 0.00232 0.00428 0.00837
F2 -0.00026 -0.00288 -0.00255
F3 -0.00053 -0.00083 0.00177
F4 -0.00239 -0.00201 -0.00069
F5 -0.07286 0.02715 -0.02358
F6 -0.00036 0.00029 0.00083
F7 0.00914 0.00956 0.00159
F8 0.01946 -0.01651 -0.00551
F9 0.00000 -0.00033 -0.00029
F10 -0.00072 -0.00098 0.00099
F11 0.00098 -0.00004 0.00044
F12 0.00059 -0.00032 0.00050
F13 0.00514 0.00080 -0.00037
F14 0.00060 0.00011 0.00073
F15 -0.00057 0.00039 -0.00186
F16 0.00676 -0.00158 0.00099
F17 -0.00149 0.00029 0.00132
F18 0.00205 0.00009 -0.00012
F19 0.00145 -0.00040 -0.00074
F20 0.00109 -0.00071 0.00122
F21 0.00105 -0.00002 -0.00053
F22 -0.00014 0.00027 0.00093
F23 -0.00315 -0.00244 -0.00100
F24 0.00074 0.00049 -0.00006
F25 0.00005 0.00092 -0.00018
F26 -0.00042 -0.00010 0.00002
F27 0.00473 0.00250 -0.00881
F28 -0.00609 0.00150 0.00278
F29 0.00011 0.00025 0.00067
F30 0.00728 -0.00207 0.01163
F31 -0.00066 0.00024 -0.00060
F32 -0.00354 0.00058 0.00243
F33 0.00057 0.00163 0.00034
F34 0.00058 0.00119 0.00151
F35 -0.00010 -0.00138 -0.00126
F36 -0.00193 0.00167 0.00010
S1 -0.00258 0.00027 0.00245
S2 -0.00322 0.00169 -0.00360
S3 -0.00042 0.00299 -0.00208
S4 0.00180 0.00176 0.00189
S5 0.00154 -0.00234 -0.00109
S6 0.00232 -0.00294 0.00063
Ca1 0.00229 -0.00077 0.00049
Ca2 -0.00349 -0.00103 -0.00112
Ca3 0.00202 -0.00398 -0.00145
Ca4 0.00063 -0.00069 -0.00154
Ca5 -0.00290 0.00039 0.00114
Ca6 -0.00015 -0.00217 0.00308
Sc1 -0.00154 -0.00122 0.00115
Sc2 0.00029 0.00283 0.00023
Sc3 0.02261 -0.01815 0.02787
Sc4 0.00302 -0.00134 0.00066
Cr1 0.00125 0.00153 -0.00035
Cr2 0.02681 0.00522 -0.01744
Cr3 -0.00093 -0.00079 -0.00246
Cr4 -0.01872 -0.00287 0.00054

F5 moved by -0.01500 0.00000 0.00000
F1 -0.00252 -0.00423 -0.00686
F2 0.00016 0.00260 0.00281
F3 -0.00060 -0.00109 0.00076
F4 0.00318 0.00264 -0.00055
F5 0.07269 -0.02779 0.02425
F6 -0.00039 0.00104 0.00160
F7 -0.00875 -0.01027 -0.00138
F8 -0.01983 0.01672 0.00634
F9 -0.00016 -0.00017 -0.00028
F10 -0.00077 -0.00002 0.00061
F11 -0.00101 -0.00086 0.00056
F12 -0.00053 -0.00040 0.00063
F13 -0.00681 0.00069 0.00155
F14 0.00152 -0.00036 0.00123
F15 -0.00001 -0.00040 -0.00209
F16 -0.00390 0.00333 -0.00267
F17 -0.00117 0.00010 0.00091
F18 0.00204 0.00060 -0.00014
F19 0.00256 0.00056 -0.00034
F20 0.00075 -0.00085 0.00054
F21 0.00019 0.00077 -0.00023
F22 -0.00018 0.00011 -0.00032
F23 0.00221 0.00021 0.00218
F24 0.00099 -0.00031 -0.00053
F25 0.00027 0.00102 -0.00055
F26 -0.00045 -0.00049 -0.00091
F27 -0.00299 -0.00247 0.00822
F28 0.00111 -0.00039 0.00034
F29 -0.00002 0.00033 0.00042
F30 -0.00754 0.00221 -0.00967
F31 -0.00079 0.00004 -0.00026
F32 0.00428 0.00158 -0.00314
F33 0.00047 0.00026 -0.00101
F34 -0.00002 0.00064 0.00109
F35 -0.00088 -0.00082 -0.00001
F36 0.00185 -0.00121 -0.00085
S1 -0.00256 0.00051 0.00229
S2 -0.00320 0.00179 -0.00365
S3 -0.00038 0.00276 -0.00216
S4 0.00195 0.00174 0.00196
S5 0.00135 -0.00267 -0.00089
S6 0.00217 -0.00305 0.00100
Ca1 0.00431 -0.00194 0.00065
Ca2 0.00173 0.00136 -0.00251
Ca3 -0.00060 -0.00129 -0.00034
Ca4 0.00088 0.00072 0.00073
Ca5 -0.00244 -0.00107 0.00069
Ca6 -0.00161 -0.00414 -0.00095
Sc1 -0.00178 -0.00021 0.00437
Sc2 -0.00252 -0.00205 -0.00180
Sc3 -0.02206 0.02045 -0.03070
Sc4 0.00084 0.00409 -0.00244
Cr1 0.00151 0.00084 -0.00031
Cr2 -0.02683 -0.00460 0.01490
Cr3 -0.00052 0.00025 -0.00037
Cr4 0.01499 0.00322 -0.00276

F5 moved by 0.00099 0.01497 -0.00001
F1 -0.00017 -0.00815 0.00362
F2 -0.00220 0.00266 0.00548
F3 -0.00038 -0.00163 -0.00025
F4 -0.00069 0.02176 -0.00896
F5 0.02308 -0.09454 0.07326
F6 -0.00061 0.00198 0.00234
F7 0.01037 0.00464 0.00379
F8 -0.02096 0.00743 0.00730
F9 -0.00021 0.00040 -0.00051
F10 -0.00072 0.00142 -0.00012
F11 -0.00030 -0.00164 0.00154
F12 0.00069 0.00110 0.00135
F13 -0.00109 -0.00177 0.00143
F14 0.00220 0.00111 0.00178
F15 -0.00056 0.00013 -0.00030
F16 -0.00872 0.00684 -0.00516
F17 -0.00120 0.00009 0.00131
F18 0.00178 0.00427 -0.00035
F19 0.00144 0.00201 0.00020
F20 0.00071 -0.00104 0.00055
F21 -0.00045 0.00164 -0.00005
F22 -0.00020 -0.00025 -0.00026
F23 0.00264 0.00507 -0.00077
F24 0.00135 -0.00147 -0.00066
F25 0.00074 0.00131 -0.00102
F26 -0.00090 -0.00142 -0.00088
F27 0.00875 -0.00319 -0.00174
F28 0.00082 -0.00134 -0.00347
F29 -0.00055 0.00062 0.00003
F30 -0.00730 -0.00375 0.00057
F31 -0.00077 0.00016 -0.00009
F32 0.00034 -0.00035 -0.01319
F33 0.00038 0.00002 -0.00122
F34 0.00044 -0.00010 0.00108
F35 -0.00004 0.00089 -0.00032
F36 0.00008 -0.00622 0.00640
S1 -0.00260 0.00067 0.00203
S2 -0.00324 0.00202 -0.00376
S3 -0.00021 0.00259 -0.00215
S4 0.00228 0.00182 0.00208
S5 0.00097 -0.00339 -0.00060
S6 0.00198 -0.00315 0.00139
Ca1 0.00339 -0.00335 0.00453
Ca2 -0.00002 0.00181 -0.00367
Ca3 0.00040 0.00088 -0.00056
Ca4 0.00097 0.00137 -0.00087
Ca5 -0.00268 -0.00430 0.00077
Ca6 -0.00104 -0.00473 -0.00308
Sc1 -0.00169 0.00114 0.00765
Sc2 0.00033 -0.00935 -0.00670
Sc3 -0.00982 0.03101 -0.03198
Sc4 0.00085 -0.00685 -0.00480
Cr1 0.00168 -0.00055 0.00023
Cr2 0.00284 0.03669 -0.02389
Cr3 -0.00083 0.00165 -0.00008
Cr4 -0.00115 0.01536 -0.00925

F5 moved by -0.00099 -0.01497 0.00001
F1 -0.00001 0.00822 -0.00195
F2 0.00220 -0.00295 -0.00532
F3 -0.00075 -0.00030 0.00277
F4 0.00153 -0.02207 0.00825
F5 -0.02216 0.09540 -0.07365
F6 -0.00013 -0.00066 0.00007
F7 -0.00987 -0.00555 -0.00357
F8 0.02059 -0.00779 -0.00649
F9 0.00005 -0.00090 -0.00005
F10 -0.00078 -0.00241 0.00172
F11 0.00026 0.00071 -0.00056
F12 -0.00063 -0.00183 -0.00022
F13 -0.00066 0.00329 -0.00023
F14 -0.00009 -0.00136 0.00018
F15 -0.00001 -0.00015 -0.00365
F16 0.01146 -0.00501 0.00346
F17 -0.00146 0.00030 0.00091
F18 0.00231 -0.00360 0.00009
F19 0.00257 -0.00185 -0.00126
F20 0.00113 -0.00052 0.00121
F21 0.00170 -0.00087 -0.00071
F22 -0.00011 0.00062 0.00087
F23 -0.00353 -0.00718 0.00187
F24 0.00038 0.00166 0.00007
F25 -0.00042 0.00064 0.00028
F26 0.00004 0.00084 -0.00002
F27 -0.00687 0.00336 0.00087
F28 -0.00579 0.00243 0.00657
F29 0.00064 -0.00004 0.00106
F30 0.00687 0.00403 0.00096
F31 -0.00068 0.00012 -0.00077
F32 0.00041 0.00255 0.01258
F33 0.00066 0.00188 0.00057
F34 0.00012 0.00193 0.00154
F35 -0.00093 -0.00309 -0.00095
F36 -0.00016 0.00673 -0.00704
S1 -0.00255 0.00011 0.00271
S2 -0.00319 0.00146 -0.00349
S3 -0.00060 0.00315 -0.00209
S4 0.00147 0.00168 0.00178
S5 0.00193 -0.00161 -0.00139
S6 0.00250 -0.00284 0.00025
Ca1 0.00321 0.00066 -0.00339
Ca2 -0.00173 -0.00153 0.00000
Ca3 0.00103 -0.00615 -0.00124
Ca4 0.00053 -0.00132 0.00007
Ca5 -0.00265 0.00362 0.00105
Ca6 -0.00070 -0.00156 0.00522
Sc1 -0.00163 -0.00259 -0.00215
Sc2 -0.00260 0.01016 0.00523
Sc3 0.00950 -0.02890 0.02850
Sc4 0.00295 0.00963 0.00296
Cr1 0.00108 0.00290 -0.00089
Cr2 -0.00316 -0.03635 0.02301
Cr3 -0.00061 -0.00217 -0.00275
Cr4 -0.00250 -0.01488 0.00714

F5 moved by 0.00208 0.00369 0.01439
F1 0.00972 0.01066 0.01579
F2 -0.00251 0.00871 0.00131
F3 -0.00086 -0.00005 0.00400
F4 0.00091 -0.01064 -0.01099
F5 -0.02506 0.05314 -0.20822
F6 -0.00047 0.00084 0.00128
F7 0.00254 0.00623 -0.00419
F8 0.00099 0.00167 -0.01092
F9 0.00021 -0.00026 0.00030
F10 -0.00070 -0.00251 0.00212
F11 0.00031 0.00105 -0.00007
F12 -0.00072 -0.00004 -0.00091
F13 0.00046 -0.00070 -0.00621
F14 0.00064 0.00075 -0.00023
F15 0.00040 0.00184 -0.00390
F16 0.01989 -0.00939 0.00648
F17 -0.00209 0.00100 0.00372
F18 0.00209 0.00016 -0.00100
F19 0.00234 -0.00031 -0.00257
F20 0.00170 -0.00045 0.00314
F21 0.00071 0.00082 -0.00186
F22 0.00035 0.00057 0.00323
F23 -0.00594 -0.00924 -0.00267
F24 -0.00010 0.00273 0.00185
F25 -0.00162 0.00034 0.00168
F26 0.00046 0.00114 0.00255
F27 -0.01087 0.00148 -0.00211
F28 -0.00792 0.00002 0.01008
F29 0.00168 -0.00027 0.00234
F30 0.01483 0.00049 0.00495
F31 -0.00098 0.00168 0.00083
F32 -0.00056 -0.00636 0.02699
F33 0.00100 0.00408 0.00429
F34 0.00004 0.00149 0.00449
F35 -0.00030 -0.00269 -0.00263
F36 -0.00102 0.01268 0.01350
S1 -0.00258 -0.00012 0.00273
S2 -0.00317 0.00144 -0.00349
S3 -0.00048 0.00326 -0.00164
S4 0.00154 0.00173 0.00153
S5 0.00171 -0.00091 -0.00121
S6 0.00254 -0.00269 -0.00005
Ca1 0.00269 0.00330 -0.00326
Ca2 -0.00316 -0.00472 -0.00125
Ca3 0.00223 -0.00800 -0.00919
Ca4 -0.00142 -0.00421 -0.00546
Ca5 -0.00267 0.00077 0.00268
Ca6 0.00114 -0.00745 0.00392
Sc1 -0.00153 -0.00405 -0.01224
Sc2 -0.00198 -0.00243 0.00923
Sc3 0.00884 -0.01549 0.04592
Sc4 0.00341 0.00155 0.00770
Cr1 0.00129 0.00135 -0.00364
Cr2 -0.00133 -0.02258 0.10555
Cr3 -0.00032 -0.00304 -0.00862
Cr4 -0.00616 -0.00836 0.01434

F5 moved by -0.00208 -0.00369 -0.01439
F1 -0.01024 -0.01078 -0.01456
F2 0.00251 -0.00907 -0.00105
F3 -0.00028 -0.00187 -0.00147
F4 -0.00010 0.01131 0.00949
F5 0.02747 -0.05075 0.20145
F6 -0.00028 0.00049 0.00119
F7 -0.00237 -0.00733 0.00427
F8 -0.00064 -0.00232 0.01157
F9 -0.00035 -0.00023 -0.00084
F10 -0.00079 0.00151 -0.00052
F11 -0.00034 -0.00198 0.00101
F12 0.00076 -0.00071 0.00202
F13 -0.00223 0.00222 0.00742
F14 0.00149 -0.00099 0.00220
F15 -0.00096 -0.00184 -0.00010
F16 -0.01736 0.01127 -0.00829
F17 -0.00058 -0.00060 -0.00152
F18 0.00200 0.00051 0.00073
F19 0.00167 0.00045 0.00150
F20 0.00014 -0.00111 -0.00138
F21 0.00052 -0.00005 0.00110
F22 -0.00067 -0.00020 -0.00263
F23 0.00506 0.00704 0.00394
F24 0.00182 -0.00253 -0.00242
F25 0.00192 0.00159 -0.00240
F26 -0.00130 -0.00172 -0.00343
F27 0.01261 -0.00130 0.00107
F28 0.00299 0.00112 -0.00703
F29 -0.00158 0.00084 -0.00123
F30 -0.01489 -0.00028 -0.00329
F31 -0.00047 -0.00139 -0.00168
F32 0.00128 0.00833 -0.02714
F33 0.00004 -0.00218 -0.00491
F34 0.00050 0.00034 -0.00186
F35 -0.00069 0.00048 0.00139
F36 0.00089 -0.01189 -0.01376
S1 -0.00257 0.00089 0.00200
S2 -0.00326 0.00204 -0.00376
S3 -0.00032 0.00248 -0.00260
S4 0.00222 0.00178 0.00232
S5 0.00118 -0.00408 -0.00075
S6 0.00194 -0.00329 0.00169
Ca1 0.00394 -0.00602 0.00435
Ca2 0.00145 0.00503 -0.00250
Ca3 -0.00084 0.00276 0.00738
Ca4 0.00289 0.00420 0.00467
Ca5 -0.00267 -0.00144 -0.00087
Ca6 -0.00285 0.00116 -0.00167
Sc1 -0.00179 0.00258 0.01757
Sc2 -0.00027 0.00310 -0.01084
Sc3 -0.01001 0.01983 -0.05089
Sc4 0.00040 0.00135 -0.00950
Cr1 0.00146 0.00101 0.00293
Cr2 0.00039 0.01910 -0.09797
Cr3 -0.00112 0.00248 0.00579
Cr4 0.00246 0.00864 -0.01621

F6 moved by 0.01500 0.00000 0.00000
F1 -0.00008 -0.00060 0.00113
F2 -0.00380 -0.00089 0.00263
F3 -0.00051 -0.00106 0.00120
F4 0.00140 -0.00287 -0.00455
F5 0.00008 0.00020 -0.00037
F6 -0.09686 0.00481 0.06733
F7 -0.00008 -0.00035 0.00007
F8 0.00012 -0.00021 0.00033
F9 0.02355 -0.00226 -0.00304
F10 -0.00232 -0.00737 0.00044
F11 0.00004 -0.00053 0.00015
F12 -0.00036 -0.00028 0.00049
F13 -0.00083 0.00053 0.00053
F14 0.01324 -0.00657 -0.00774
F15 -0.00028 0.00020 -0.00250
F16 0.00198 0.00058 -0.00048
F17 -0.00128 0.00027 0.00068
F18 -0.00140 0.00330 -0.00382
F19 0.00255 0.00069 -0.00133
F20 0.00083 -0.00061 0.00077
F21 0.00190 0.00399 0.00561
F22 -0.00007 0.00022 0.00042
F23 -0.00070 -0.00060 0.00082
F24 0.00116 0.00095 -0.00029
F25 0.00954 0.00264 -0.01136
F26 -0.00030 0.00032 -0.00065
F27 0.00107 -0.00008 -0.00067
F28 -0.00283 0.00049 0.00200
F29 -0.00496 0.00083 0.00567
F30 -0.00032 0.00005 0.00060
F31 0.00073 0.00869 -0.00496
F32 0.00066 0.00117 -0.00174
F33 0.00311 0.00041 0.00319
F34 0.00056 0.00133 0.00178
F35 -0.00110 -0.00323 0.00146
F36 -0.00008 -0.00010 -0.00073
S1 -0.00249 0.00028 0.00212
S2 -0.00325 0.00160 -0.00392
S3 -0.00075 0.00286 -0.00219
S4 0.00185 0.00200 0.00185
S5 0.00152 -0.00258 -0.00046
S6 0.00253 -0.00272 0.00141
Ca1 0.00393 0.00022 -0.00059
Ca2 -0.00524 -0.00118 -0.00476
Ca3 0.00277 -0.00277 -0.00286
Ca4 0.00087 -0.00026 0.00039
Ca5 -0.01007 -0.00030 -0.00240
Ca6 -0.00104 -0.00328 0.00181
Sc1 -0.00687 -0.00436 0.00124
Sc2 0.01380 0.00667 0.00523
Sc3 -0.00006 0.00137 -0.00170
Sc4 0.00428 -0.00176 -0.00060
Cr1 0.05706 -0.00118 -0.04693
Cr2 -0.00007 0.00177 0.00121
Cr3 -0.00106 -0.00093 -0.00135
Cr4 -0.00186 0.00048 -0.00056

F6 moved by -0.01500 0.00000 0.00000
F1 -0.00012 0.00069 0.00049
F2 0.00369 0.00053 -0.00235
F3 -0.00062 -0.00087 0.00133
F4 -0.00057 0.00326 0.00319
F5 0.00003 0.00071 -0.00031
F6 0.09413 -0.00301 -0.06110
F7 0.00030 -0.00068 0.00009
F8 -0.00004 -0.00022 0.00039
F9 -0.02285 0.00168 0.00224
F10 0.00079 0.00635 0.00120
F11 -0.00008 -0.00039 0.00082
F12 0.00041 -0.00045 0.00063
F13 -0.00091 0.00098 0.00067
F14 -0.01135 0.00656 0.01001
F15 -0.00029 -0.00020 -0.00147
F16 0.00083 0.00119 -0.00120
F17 -0.00138 0.00012 0.00154
F18 0.00553 -0.00255 0.00343
F19 0.00147 -0.00054 0.00026
F20 0.00101 -0.00095 0.00099
F21 -0.00065 -0.00317 -0.00626
F22 -0.00024 0.00015 0.00020
F23 -0.00022 -0.00162 0.00036
F24 0.00057 -0.00075 -0.00029
F25 -0.00913 -0.00067 0.01049
F26 -0.00055 -0.00089 -0.00025
F27 0.00079 0.00021 -0.00019
F28 -0.00217 0.00062 0.00113
F29 0.00506 -0.00025 -0.00454
F30 -0.00007 0.00020 0.00099
F31 -0.00223 -0.00831 0.00406
F32 0.00009 0.00096 0.00114
F33 -0.00208 0.00154 -0.00387
F34 -0.00001 0.00051 0.00084
F35 0.00010 0.00100 -0.00271
F36 0.00000 0.00061 0.00006
S1 -0.00266 0.00050 0.00262
S2 -0.00317 0.00188 -0.00333
S3 -0.00005 0.00288 -0.00204
S4 0.00191 0.00151 0.00200
S5 0.00136 -0.00243 -0.00151
S6 0.00196 -0.00326 0.00023
Ca1 0.00268 -0.00292 0.00171
Ca2 0.00354 0.00143 0.00107
Ca3 -0.00136 -0.00249 0.00102
Ca4 0.00063 0.00028 -0.00119
Ca5 0.00481 -0.00034 0.00413
Ca6 -0.00070 -0.00303 0.00034
Sc1 0.00351 0.00288 0.00427
Sc2 -0.01618 -0.00611 -0.00708
Sc3 0.00046 0.00040 -0.00030
Sc4 -0.00047 0.00449 -0.00118
Cr1 -0.05285 0.00311 0.04302
Cr2 -0.00027 -0.00140 -0.00279
Cr3 -0.00038 0.00037 -0.00149
Cr4 -0.00180 -0.00010 -0.00154

F6 moved by 0.00099 0.01497 -0.00001
F1 -0.00033 0.00227 0.00078
F2 0.00393 0.01586 0.00202
F3 -0.00088 0.00030 0.00183
F4 -0.00126 0.00732 0.00793
F5 -0.00032 0.00179 -0.00045
F6 -0.00266 -0.07097 -0.03142
F7 -0.00038 0.00111 -0.00053
F8 0.00020 0.00063 0.00017
F9 -0.00316 -0.00445 -0.00203
F10 -0.00555 0.00436 0.00823
F11 0.00000 0.00013 0.00075
F12 -0.00034 -0.00041 -0.00033
F13 -0.00050 0.00222 0.00158
F14 -0.00727 -0.00272 0.00310
F15 -0.00011 0.00039 -0.00288
F16 0.00030 0.00245 -0.00140
F17 -0.00128 0.00045 0.00077
F18 0.00257 -0.00699 -0.00492
F19 0.00236 0.00025 -0.00155
F20 0.00097 -0.00044 0.00046
F21 0.00667 -0.00211 0.00320
F22 -0.00042 0.00058 -0.00013
F23 0.00052 0.00120 -0.00006
F24 0.00113 -0.00040 -0.00057
F25 -0.00339 -0.00402 0.00201
F26 -0.00081 -0.00116 -0.00061
F27 0.00041 0.00053 -0.00023
F28 -0.00214 0.00234 0.00143
F29 0.00258 -0.00276 0.00377
F30 0.00029 0.00058 0.00103
F31 0.00698 -0.00063 -0.01173
F32 0.00030 0.00079 0.00131
F33 -0.00104 -0.00006 -0.00335
F34 0.00063 0.00186 -0.00004
F35 -0.00292 0.00347 -0.00449
F36 -0.00005 0.00154 0.00011
S1 -0.00259 0.00044 0.00293
S2 -0.00313 0.00162 -0.00310
S3 -0.00025 0.00327 -0.00234
S4 0.00179 0.00144 0.00188
S5 0.00149 -0.00212 -0.00162
S6 0.00211 -0.00336 -0.00028
Ca1 0.00386 -0.00726 0.00025
Ca2 -0.00384 -0.00081 0.00058
Ca3 0.00169 -0.00595 0.00380
Ca4 0.00073 -0.00063 -0.00023
Ca5 -0.00158 0.00509 0.00458
Ca6 -0.00088 -0.00416 0.00183
Sc1 -0.00174 0.00427 0.00257
Sc2 -0.00089 0.03303 0.02146
Sc3 0.00049 -0.00489 -0.00018
Sc4 0.00095 -0.00078 0.00571
Cr1 0.00945 0.03325 -0.00573
Cr2 0.00003 -0.00359 -0.00394
Cr3 -0.00086 -0.00166 -0.00029
Cr4 -0.00166 -0.00251 -0.00162

F6 moved by -0.00099 -0.01497 0.00001
F1 0.00011 -0.00218 0.00082
F2 -0.00386 -0.01554 -0.00162
F3 -0.00025 -0.00222 0.00069
F4 0.00206 -0.00675 -0.00909
F5 0.00043 -0.00086 -0.00022
F6 0.00230 0.07126 0.03155
F7 0.00059 -0.00214 0.00069
F8 -0.00013 -0.00105 0.00055
F9 0.00284 0.00399 0.00145
F10 0.00421 -0.00541 -0.00686
F11 -0.00004 -0.00104 0.00025
F12 0.00039 -0.00031 0.00146
F13 -0.00123 -0.00071 -0.00038
F14 0.00931 0.00241 -0.00116
F15 -0.00046 -0.00039 -0.00107
F16 0.00250 -0.00068 -0.00029
F17 -0.00138 -0.00006 0.00145
F18 0.00154 0.00769 0.00461
F19 0.00164 -0.00009 0.00048
F20 0.00086 -0.00112 0.00130
F21 -0.00537 0.00280 -0.00396
F22 0.00010 -0.00021 0.00074
F23 -0.00145 -0.00342 0.00123
F24 0.00061 0.00055 0.00000
F25 0.00359 0.00596 -0.00266
F26 -0.00005 0.00055 -0.00026
F27 0.00144 -0.00040 -0.00063
F28 -0.00285 -0.00122 0.00169
F29 -0.00242 0.00335 -0.00256
F30 -0.00066 -0.00033 0.00058
F31 -0.00824 0.00098 0.01062
F32 0.00044 0.00133 -0.00184
F33 0.00206 0.00193 0.00267
F34 -0.00007 -0.00003 0.00265
F35 0.00204 -0.00580 0.00329
F36 -0.00003 -0.00101 -0.00077
S1 -0.00256 0.00033 0.00181
S2 -0.00329 0.00186 -0.00414
S3 -0.00055 0.00248 -0.00191
S4 0.00196 0.00206 0.00198
S5 0.00140 -0.00289 -0.00037
S6 0.00238 -0.00263 0.00191
Ca1 0.00273 0.00458 0.00091
Ca2 0.00206 0.00116 -0.00419
Ca3 -0.00026 0.00071 -0.00554
Ca4 0.00077 0.00066 -0.00061
Ca5 -0.00372 -0.00581 -0.00271
Ca6 -0.00085 -0.00216 0.00031
Sc1 -0.00156 -0.00564 0.00282
Sc2 -0.00160 -0.03152 -0.02116
Sc3 -0.00007 0.00664 -0.00179
Sc4 0.00287 0.00356 -0.00757
Cr1 -0.00719 -0.03113 0.00558
Cr2 -0.00036 0.00390 0.00227
Cr3 -0.00059 0.00114 -0.00254
Cr4 -0.00201 0.00287 -0.00050

F6 moved by 0.00208 0.00369 0.01439
F1 -0.00035 0.00098 -0.00086
F2 0.00432 0.01386 -0.00880
F3 -0.00066 -0.00079 0.00136
F4 -0.00299 0.01455 0.01711
F5 -0.00041 0.00189 -0.00059
F6 0.04725 -0.05256 -0.17334
F7 0.00046 -0.00120 0.00016
F8 0.00015 0.00004 0.00018
F9 -0.00670 -0.00146 -0.01446
F10 -0.00313 0.01462 0.00376
F11 -0.00021 -0.00008 0.00187
F12 0.00146 -0.00117 0.00152
F13 -0.00046 0.00215 0.00091
F14 -0.01551 0.00230 0.00146
F15 -0.00059 -0.00088 0.00007
F16 0.00018 0.00186 -0.00216
F17 -0.00143 -0.00014 0.00264
F18 0.00207 -0.01540 0.02006
F19 0.00088 -0.00134 -0.00010
F20 0.00104 -0.00137 0.00121
F21 0.01387 0.00255 0.00531
F22 -0.00028 -0.00038 0.00018
F23 -0.00045 -0.00122 -0.00133
F24 0.00161 -0.00359 0.00050
F25 -0.01791 -0.00236 0.01137
F26 -0.00135 -0.00387 0.00150
F27 0.00043 0.00063 0.00035
F28 -0.00175 0.00110 0.00012
F29 0.00924 -0.00197 0.01847
F30 0.00031 0.00067 0.00167
F31 -0.00459 -0.01420 -0.00146
F32 0.00019 0.00092 0.00644
F33 0.00146 -0.00270 -0.00379
F34 0.00009 0.00031 -0.00071
F35 0.00038 -0.00310 -0.00444
F36 0.00007 0.00190 0.00129
S1 -0.00261 0.00100 0.00364
S2 -0.00317 0.00181 -0.00239
S3 0.00014 0.00340 -0.00268
S4 0.00172 0.00106 0.00222
S5 0.00119 -0.00219 -0.00289
S6 0.00230 -0.00419 -0.00155
Ca1 0.00346 -0.00664 0.00464
Ca2 -0.00219 -0.00100 0.00951
Ca3 -0.00002 0.00171 0.00519
Ca4 0.00046 0.00149 -0.00390
Ca5 -0.00444 0.00612 0.00587
Ca6 -0.00079 -0.00283 -0.00111
Sc1 -0.00161 0.01021 -0.00485
Sc2 -0.00196 0.02290 0.04459
Sc3 0.00095 -0.00198 0.00231
Sc4 0.00080 0.01247 0.00040
Cr1 -0.01812 0.01240 0.06663
Cr2 0.00016 -0.00698 -0.00878
Cr3 -0.00065 0.00228 -0.00135
Cr4 -0.00213 -0.00155 -0.00298

F6 moved by -0.00208 -0.00369 -0.01439
F1 0.00014 -0.00090 0.00246
F2 -0.00435 -0.01399 0.00882
F3 -0.00048 -0.00112 0.00117
F4 0.00373 -0.01376 -0.01795
F5 0.00051 -0.00093 -0.00014
F6 -0.05147 0.05068 0.17585
F7 -0.00025 0.00019 -0.00001
F8 -0.00007 -0.00045 0.00052
F9 0.00629 0.00098 0.01410
F10 0.00167 -0.01575 -0.00214
F11 0.00017 -0.00083 -0.00088
F12 -0.00141 0.00044 -0.00042
F13 -0.00127 -0.00063 0.00026
F14 0.01736 -0.00261 0.00034
F15 0.00002 0.00087 -0.00405
F16 0.00262 -0.00007 0.00047
F17 -0.00123 0.00053 -0.00041
F18 0.00200 0.01562 -0.01977
F19 0.00312 0.00150 -0.00101
F20 0.00080 -0.00020 0.00056
F21 -0.01228 -0.00175 -0.00597
F22 -0.00003 0.00075 0.00044
F23 -0.00046 -0.00095 0.00248
F24 0.00011 0.00377 -0.00106
F25 0.01842 0.00436 -0.01211
F26 0.00050 0.00329 -0.00237
F27 0.00140 -0.00048 -0.00122
F28 -0.00323 0.00002 0.00300
F29 -0.00928 0.00258 -0.01787
F30 -0.00066 -0.00040 -0.00007
F31 0.00305 0.01451 0.00079
F32 0.00055 0.00122 -0.00697
F33 -0.00038 0.00458 0.00321
F34 0.00047 0.00152 0.00333
F35 -0.00138 0.00099 0.00308
F36 -0.00015 -0.00133 -0.00194
S1 -0.00253 -0.00023 0.00111
S2 -0.00325 0.00167 -0.00486
S3 -0.00094 0.00235 -0.00156
S4 0.00203 0.00245 0.00163
S5 0.00171 -0.00280 0.00090
S6 0.00219 -0.00179 0.00318
Ca1 0.00315 0.00388 -0.00355
Ca2 0.00045 0.00137 -0.01307
Ca3 0.00145 -0.00689 -0.00700
Ca4 0.00103 -0.00146 0.00307
Ca5 -0.00088 -0.00673 -0.00385
Ca6 -0.00094 -0.00349 0.00328
Sc1 -0.00172 -0.01172 0.01015
Sc2 -0.00091 -0.01829 -0.04081
Sc3 -0.00053 0.00368 -0.00425
Sc4 0.00300 -0.00964 -0.00198
Cr1 0.02517 -0.01078 -0.07341
Cr2 -0.00049 0.00716 0.00711
Cr3 -0.00080 -0.00281 -0.00151
Cr4 -0.00154 0.00187 0.00090

F7 moved by 0.01500 0.00000 0.00000
F1 0.00104 0.00091 0.00060
F2 -0.00075 -0.00092 0.00040
F3 -0.00077 -0.00036 0.00168
F4 0.00080 -0.00117 -0.00184
F5 0.00891 0.00986 -0.00155
F6 -0.00057 0.00018 0.00173
F7 -0.12938 0.08328 -0.05715
F8 0.02427 -0.00115 -0.00228
F9 0.00001 -0.00073 0.00013
F10 -0.00090 -0.00109 0.00128
F11 0.00237 0.00229 0.01359
F12 -0.00225 0.00548 0.00008
F13 -0.00030 -0.00635 -0.00662
F14 0.00146 -0.00108 0.00109
F15 0.00267 -0.00540 -0.01150
F16 0.00258 0.00166 -0.00186
F17 -0.00064 0.00062 0.00079
F18 0.00237 -0.00959 0.00033
F19 0.00634 -0.00100 -0.00106
F20 0.00085 -0.00048 0.00133
F21 0.00013 -0.00086 -0.00033
F22 -0.00004 0.00037 0.00035
F23 0.01335 -0.00760 0.02225
F24 0.00100 0.00035 0.00000
F25 -0.00019 0.00065 0.00009
F26 -0.00059 -0.00010 -0.00014
F27 0.01298 -0.01099 0.00585
F28 -0.00208 0.00207 0.00218
F29 0.00042 -0.00004 0.00091
F30 -0.00787 -0.00017 0.00160
F31 -0.00084 -0.00033 -0.00036
F32 0.00055 0.00088 0.00087
F33 0.00067 0.00086 -0.00019
F34 0.00017 0.00109 0.00087
F35 -0.00427 0.00025 0.00079
F36 0.00294 0.00366 -0.00241
S1 -0.00265 0.00033 0.00250
S2 -0.00324 0.00148 -0.00352
S3 -0.00046 0.00308 -0.00194
S4 0.00179 0.00169 0.00185
S5 0.00152 -0.00206 -0.00103
S6 0.00233 -0.00289 0.00042
Ca1 0.00633 -0.00298 -0.00112
Ca2 -0.00100 0.00262 0.00015
Ca3 0.00068 -0.00301 -0.00120
Ca4 0.00339 -0.00243 0.00147
Ca5 -0.00312 0.00115 0.00092
Ca6 -0.00849 -0.00788 0.00104
Sc1 -0.00175 -0.00018 0.00123
Sc2 -0.00095 0.00512 -0.00141
Sc3 -0.01172 -0.00497 0.00040
Sc4 0.01700 -0.00063 0.00112
Cr1 0.00162 0.00232 -0.00149
Cr2 -0.00483 -0.00402 0.00241
Cr3 -0.00110 -0.00132 -0.00156
Cr4 0.07041 -0.05047 0.02823

F7 moved by -0.01500 0.00000 0.00000
F1 -0.00125 -0.00083 0.00100
F2 0.00068 0.00066 -0.00012
F3 -0.00036 -0.00156 0.00085
F4 0.00002 0.00164 0.00059
F5 -0.00896 -0.00924 0.00082
F6 -0.00017 0.00113 0.00070
F7 0.12645 -0.08011 0.05542
F8 -0.02331 0.00058 0.00297
F9 -0.00017 0.00023 -0.00068
F10 -0.00059 0.00008 0.00034
F11 -0.00249 -0.00317 -0.01246
F12 0.00225 -0.00620 0.00104
F13 -0.00149 0.00784 0.00773
F14 0.00065 0.00082 0.00086
F15 -0.00317 0.00547 0.00758
F16 0.00020 0.00012 0.00016
F17 -0.00203 -0.00022 0.00143
F18 0.00170 0.01024 -0.00059
F19 -0.00230 0.00119 -0.00003
F20 0.00099 -0.00108 0.00044
F21 0.00112 0.00161 -0.00043
F22 -0.00027 0.00001 0.00027
F23 -0.01439 0.00567 -0.02164
F24 0.00073 -0.00015 -0.00058
F25 0.00050 0.00128 -0.00081
F26 -0.00026 -0.00048 -0.00075
F27 -0.01101 0.01095 -0.00659
F28 -0.00290 -0.00095 0.00094
F29 -0.00032 0.00061 0.00019
F30 0.00741 0.00047 -0.00003
F31 -0.00061 0.00060 -0.00049
F32 0.00020 0.00125 -0.00142
F33 0.00038 0.00104 -0.00046
F34 0.00039 0.00075 0.00174
F35 0.00326 -0.00254 -0.00202
F36 -0.00304 -0.00315 0.00182
S1 -0.00249 0.00044 0.00224
S2 -0.00319 0.00200 -0.00373
S3 -0.00034 0.00266 -0.00229
S4 0.00196 0.00181 0.00200
S5 0.00137 -0.00295 -0.00095
S6 0.00216 -0.00310 0.00121
Ca1 0.00026 0.00028 0.00218
Ca2 -0.00074 -0.00231 -0.00381
Ca3 0.00075 -0.00226 -0.00060
Ca4 -0.00191 0.00244 -0.00226
Ca5 -0.00219 -0.00179 0.00090
Ca6 0.00682 0.00149 0.00108
Sc1 -0.00157 -0.00126 0.00421
Sc2 -0.00131 -0.00429 -0.00013
Sc3 0.01212 0.00674 -0.00225
Sc4 -0.01324 0.00369 -0.00291
Cr1 0.00114 0.00005 0.00080
Cr2 0.00442 0.00437 -0.00405
Cr3 -0.00035 0.00077 -0.00129
Cr4 -0.07133 0.04667 -0.02815

F7 moved by 0.00099 0.01497 -0.00001
F1 -0.00127 -0.00057 0.00259
F2 0.00114 0.00296 -0.00027
F3 -0.00020 -0.00234 0.00071
F4 -0.00025 0.00594 0.00216
F5 0.01042 0.00550 0.00404
F6 -0.00021 0.00225 0.00007
F7 0.07238 -0.17294 0.04070
F8 -0.00594 -0.01070 0.00454
F9 -0.00042 0.00142 -0.00198
F10 -0.00072 0.00054 -0.00047
F11 0.00030 -0.01243 -0.00456
F12 0.01244 0.01057 0.00688
F13 -0.00689 0.01346 0.01018
F14 0.00072 0.00274 0.00064
F15 -0.00819 0.00255 0.01378
F16 0.00270 -0.00239 0.00056
F17 -0.00196 -0.00106 0.00256
F18 0.00142 0.02180 -0.00137
F19 -0.00612 0.00046 0.00012
F20 0.00092 -0.00139 0.00070
F21 0.00109 0.00406 -0.00073
F22 -0.00014 -0.00032 0.00058
F23 -0.01407 -0.00830 -0.01427
F24 0.00092 -0.00056 -0.00097
F25 0.00115 0.00187 -0.00143
F26 -0.00030 -0.00067 -0.00126
F27 -0.01745 0.00867 -0.00785
F28 -0.00304 -0.00181 0.00223
F29 -0.00104 0.00121 -0.00036
F30 0.00476 0.00737 -0.00494
F31 -0.00063 0.00165 -0.00049
F32 0.00041 0.00250 -0.00520
F33 0.00036 0.00144 -0.00057
F34 0.00030 0.00061 0.00266
F35 0.00549 0.00481 -0.01083
F36 0.00074 -0.00476 -0.00269
S1 -0.00249 0.00051 0.00216
S2 -0.00330 0.00206 -0.00385
S3 -0.00017 0.00224 -0.00206
S4 0.00198 0.00189 0.00231
S5 0.00094 -0.00350 -0.00115
S6 0.00232 -0.00297 0.00129
Ca1 0.00192 0.00459 0.00464
Ca2 -0.00080 -0.00578 -0.00557
Ca3 0.00100 -0.00280 -0.00162
Ca4 -0.00095 0.00641 -0.00173
Ca5 -0.00477 -0.00782 0.00323
Ca6 0.00097 0.00699 -0.00369
Sc1 -0.00179 -0.00234 0.00694
Sc2 -0.00099 -0.01369 0.00045
Sc3 0.00294 0.01477 -0.01053
Sc4 -0.01150 0.05301 -0.00806
Cr1 0.00139 -0.00202 0.00283
Cr2 0.00032 -0.00325 0.00386
Cr3 -0.00036 0.00223 -0.00225
Cr4 -0.03535 0.06537 -0.02265

F7 moved by -0.00099 -0.01497 0.00001
F1 0.00107 0.00069 -0.00096
F2 -0.00120 -0.00316 0.00052
F3 -0.00093 0.00041 0.00184
F4 0.00106 -0.00538 -0.00337
F5 -0.01056 -0.00465 -0.00480
F6 -0.00053 -0.00091 0.00232
F7 -0.07387 0.16945 -0.04203
F8 0.00576 0.01037 -0.00387
F9 0.00025 -0.00190 0.00140
F10 -0.00078 -0.00156 0.00207
F11 -0.00058 0.01159 0.00527
F12 -0.01205 -0.01104 -0.00559
F13 0.00532 -0.01212 -0.00908
F14 0.00138 -0.00296 0.00131
F15 0.00747 -0.00262 -0.01743
F16 0.00010 0.00413 -0.00220
F17 -0.00071 0.00144 -0.00033
F18 0.00267 -0.02065 0.00109
F19 0.00993 -0.00035 -0.00118
F20 0.00092 -0.00017 0.00105
F21 0.00017 -0.00326 -0.00004
F22 -0.00018 0.00069 0.00004
F23 0.01312 0.00573 0.01544
F24 0.00080 0.00076 0.00037
F25 -0.00082 0.00008 0.00069
F26 -0.00054 0.00010 0.00036
F27 0.01947 -0.00851 0.00707
F28 -0.00196 0.00292 0.00094
F29 0.00112 -0.00062 0.00144
F30 -0.00510 -0.00724 0.00664
F31 -0.00082 -0.00134 -0.00038
F32 0.00034 -0.00034 0.00460
F33 0.00068 0.00048 -0.00009
F34 0.00025 0.00123 -0.00003
F35 -0.00631 -0.00696 0.00930
F36 -0.00078 0.00531 0.00196
S1 -0.00265 0.00026 0.00257
S2 -0.00313 0.00142 -0.00340
S3 -0.00063 0.00350 -0.00217
S4 0.00177 0.00162 0.00154
S5 0.00194 -0.00151 -0.00083
S6 0.00217 -0.00301 0.00034
Ca1 0.00468 -0.00717 -0.00362
Ca2 -0.00095 0.00603 0.00193
Ca3 0.00043 -0.00250 -0.00019
Ca4 0.00240 -0.00631 0.00099
Ca5 -0.00059 0.00710 -0.00137
Ca6 -0.00265 -0.01310 0.00584
Sc1 -0.00154 0.00085 -0.00145
Sc2 -0.00127 0.01428 -0.00192
Sc3 -0.00260 -0.01306 0.00838
Sc4 0.01309 -0.04397 0.00552
Cr1 0.00137 0.00436 -0.00346
Cr2 -0.00070 0.00341 -0.00541
Cr3 -0.00107 -0.00276 -0.00059
Cr4 0.03592 -0.06907 0.02293

F7 moved by 0.00208 0.00369 0.01439
F1 0.00022 0.00161 0.00157
F2 0.00004 0.00060 -0.00003
F3 -0.00090 -0.00005 0.00276
F4 0.00056 -0.00034 -0.00171
F5 0.00514 0.00629 -0.00466
F6 -0.00036 0.00041 0.00124
F7 -0.05143 0.01067 -0.07443
F8 0.00185 -0.00029 -0.00492
F9 -0.00006 -0.00050 -0.00011
F10 -0.00081 -0.00168 0.00170
F11 0.01414 -0.00522 0.01785
F12 0.00252 0.00632 -0.00116
F13 -0.00594 0.00579 -0.00458
F14 0.00098 0.00002 0.00073
F15 -0.00641 0.00838 0.00208
F16 0.00061 0.00111 -0.00008
F17 -0.00158 0.00035 0.00273
F18 0.00206 0.00029 -0.00039
F19 0.00212 -0.00018 -0.00258
F20 0.00137 -0.00058 0.00229
F21 0.00063 0.00057 -0.00076
F22 -0.00006 0.00032 0.00134
F23 0.01695 -0.01237 0.01550
F24 0.00096 0.00014 0.00041
F25 -0.00025 0.00078 0.00014
F26 -0.00071 -0.00087 0.00066
F27 0.00496 -0.00430 -0.00277
F28 -0.00196 0.00181 0.00330
F29 0.00044 0.00007 0.00106
F30 -0.00117 -0.00222 0.00085
F31 -0.00072 0.00011 -0.00010
F32 0.00035 0.00086 -0.00001
F33 0.00052 0.00127 0.00051
F34 0.00003 0.00109 0.00264
F35 -0.00119 -0.00644 -0.00112
F36 -0.00176 -0.00158 0.00015
S1 -0.00265 0.00031 0.00253
S2 -0.00319 0.00174 -0.00349
S3 -0.00027 0.00294 -0.00196
S4 0.00189 0.00176 0.00183
S5 0.00133 -0.00236 -0.00109
S6 0.00226 -0.00293 0.00050
Ca1 0.00450 0.00062 -0.00749
Ca2 -0.00095 -0.00100 -0.00232
Ca3 0.00068 -0.00376 -0.00296
Ca4 0.00230 -0.00030 -0.00583
Ca5 -0.00244 0.00027 0.00296
Ca6 -0.00282 -0.00486 0.00295
Sc1 -0.00150 0.00000 0.00080
Sc2 -0.00125 -0.00022 0.00077
Sc3 -0.00505 -0.00399 -0.00070
Sc4 0.00089 0.01423 0.01405
Cr1 0.00137 0.00210 -0.00155
Cr2 -0.00039 0.00163 0.00400
Cr3 -0.00067 -0.00116 -0.00475
Cr4 0.02500 -0.01724 0.04164

F7 moved by -0.00208 -0.00369 -0.01439
F1 -0.00044 -0.00153 0.00005
F2 -0.00011 -0.00087 0.00032
F3 -0.00023 -0.00187 -0.00024
F4 0.00026 0.00083 0.00047
F5 -0.00508 -0.00542 0.00407
F6 -0.00036 0.00091 0.00120
F7 0.05171 -0.01131 0.07470
F8 -0.00188 -0.00010 0.00565
F9 -0.00008 0.00000 -0.00045
F10 -0.00068 0.00069 -0.00009
F11 -0.01359 0.00414 -0.01611
F12 -0.00245 -0.00699 0.00224
F13 0.00427 -0.00438 0.00582
F14 0.00114 -0.00028 0.00123
F15 0.00567 -0.00819 -0.00597
F16 0.00223 0.00066 -0.00161
F17 -0.00108 0.00005 -0.00052
F18 0.00203 0.00027 0.00013
F19 0.00192 0.00034 0.00151
F20 0.00047 -0.00098 -0.00053
F21 0.00061 0.00018 0.00001
F22 -0.00025 0.00005 -0.00073
F23 -0.01839 0.01058 -0.01468
F24 0.00078 0.00004 -0.00099
F25 0.00056 0.00115 -0.00089
F26 -0.00014 0.00028 -0.00155
F27 -0.00312 0.00443 0.00188
F28 -0.00305 -0.00070 -0.00019
F29 -0.00035 0.00051 0.00005
F30 0.00081 0.00246 0.00074
F31 -0.00073 0.00017 -0.00076
F32 0.00040 0.00127 -0.00057
F33 0.00052 0.00063 -0.00116
F34 0.00053 0.00074 -0.00003
F35 0.00020 0.00428 -0.00010
F36 0.00165 0.00209 -0.00082
S1 -0.00249 0.00046 0.00221
S2 -0.00323 0.00174 -0.00376
S3 -0.00053 0.00280 -0.00228
S4 0.00186 0.00174 0.00203
S5 0.00156 -0.00265 -0.00088
S6 0.00222 -0.00306 0.00114
Ca1 0.00209 -0.00338 0.00870
Ca2 -0.00080 0.00132 -0.00135
Ca3 0.00075 -0.00150 0.00116
Ca4 -0.00078 0.00031 0.00501
Ca5 -0.00289 -0.00093 -0.00115
Ca6 0.00107 -0.00146 -0.00074
Sc1 -0.00182 -0.00144 0.00466
Sc2 -0.00100 0.00106 -0.00234
Sc3 0.00552 0.00577 -0.00134
Sc4 0.00300 -0.01184 -0.01601
Cr1 0.00135 0.00026 0.00088
Cr2 0.00006 -0.00130 -0.00563
Cr3 -0.00078 0.00062 0.00192
Cr4 -0.02870 0.01733 -0.04432

F8 moved by 0.01500 0.00000 0.00000
F1 -0.00319 -0.00535 -0.00028
F2 0.00080 -0.00065 0.00045
F3 -0.00044 -0.00135 0.00054
F4 0.00061 0.00039 0.00044
F5 0.01992 -0.02201 0.00333
F6 -0.00028 0.00082 0.00128
F7 0.02348 -0.00790 0.00054
F8 -0.13167 -0.03116 0.04454
F9 -0.00018 -0.00002 -0.00040
F10 -0.00069 0.00016 0.00048
F11 0.00227 -0.00473 -0.00942
F12 -0.00002 -0.00275 0.00051
F13 0.00136 0.01154 0.00921
F14 0.00094 0.00015 0.00113
F15 0.00131 -0.00043 -0.00148
F16 -0.00485 0.00215 -0.00094
F17 -0.00121 -0.00007 0.00159
F18 0.00262 0.00033 0.00000
F19 0.00404 0.00701 -0.00035
F20 0.00071 -0.00105 -0.00010
F21 0.00080 0.00102 -0.00011
F22 -0.00030 0.00000 -0.00037
F23 0.00611 0.00253 -0.00047
F24 0.00079 -0.00032 -0.00062
F25 0.00034 0.00111 -0.00071
F26 -0.00013 -0.00035 -0.00118
F27 -0.00665 0.00133 -0.00099
F28 0.00317 0.00002 -0.00334
F29 -0.00014 0.00044 0.00025
F30 0.01493 0.01060 -0.00674
F31 -0.00057 0.00006 -0.00051
F32 0.00081 0.00093 -0.00072
F33 0.00029 0.00050 -0.00083
F34 0.00045 0.00049 0.00130
F35 -0.00018 -0.00125 0.00036
F36 0.00429 -0.00291 0.00527
S1 -0.00244 0.00066 0.00223
S2 -0.00319 0.00190 -0.00372
S3 -0.00041 0.00274 -0.00230
S4 0.00194 0.00172 0.00204
S5 0.00140 -0.00271 -0.00097
S6 0.00211 -0.00312 0.00124
Ca1 0.00208 -0.00205 0.00067
Ca2 0.00026 -0.00105 -0.00446
Ca3 0.00020 -0.00076 0.00077
Ca4 -0.00208 0.00126 0.00130
Ca5 -0.00114 -0.00172 0.00072
Ca6 0.00618 0.00117 0.00053
Sc1 -0.00185 -0.00073 0.00429
Sc2 -0.00167 0.00025 -0.00183
Sc3 0.01286 0.00179 -0.00423
Sc4 -0.00769 0.00575 -0.00455
Cr1 0.00133 0.00068 0.00022
Cr2 -0.00512 0.00656 -0.00928
Cr3 -0.00019 0.00076 -0.00025
Cr4 0.05804 0.02759 -0.02410

F8 moved by -0.01500 0.00000 0.00000
F1 0.00296 0.00539 0.00189
F2 -0.00087 0.00039 -0.00018
F3 -0.00069 -0.00056 0.00199
F4 0.00020 0.00008 -0.00168
F5 -0.01936 0.02225 -0.00407
F6 -0.00044 0.00050 0.00116
F7 -0.02410 0.00697 -0.00031
F8 0.13579 0.03552 -0.04573
F9 0.00004 -0.00049 -0.00016
F10 -0.00080 -0.00118 0.00113
F11 -0.00223 0.00388 0.01048
F12 0.00011 0.00201 0.00062
F13 -0.00302 -0.01010 -0.00813
F14 0.00116 -0.00041 0.00082
F15 -0.00190 0.00044 -0.00246
F16 0.00764 -0.00035 -0.00062
F17 -0.00147 0.00047 0.00058
F18 0.00147 0.00034 -0.00025
F19 -0.00010 -0.00681 -0.00073
F20 0.00113 -0.00051 0.00186
F21 0.00045 -0.00028 -0.00064
F22 -0.00002 0.00038 0.00098
F23 -0.00696 -0.00468 0.00154
F24 0.00094 0.00051 0.00004
F25 -0.00003 0.00082 -0.00004
F26 -0.00072 -0.00023 0.00030
F27 0.00860 -0.00109 0.00005
F28 -0.00814 0.00110 0.00647
F29 0.00023 0.00013 0.00086
F30 -0.01545 -0.01055 0.00852
F31 -0.00088 0.00023 -0.00035
F32 -0.00008 0.00119 0.00018
F33 0.00075 0.00140 0.00018
F34 0.00011 0.00135 0.00131
F35 -0.00078 -0.00096 -0.00163
F36 -0.00437 0.00343 -0.00583
S1 -0.00270 0.00010 0.00251
S2 -0.00323 0.00158 -0.00353
S3 -0.00039 0.00300 -0.00194
S4 0.00181 0.00179 0.00181
S5 0.00150 -0.00230 -0.00100
S6 0.00237 -0.00287 0.00040
Ca1 0.00448 -0.00064 0.00046
Ca2 -0.00201 0.00135 0.00080
Ca3 0.00123 -0.00451 -0.00256
Ca4 0.00358 -0.00125 -0.00213
Ca5 -0.00419 0.00109 0.00109
Ca6 -0.00793 -0.00751 0.00163
Sc1 -0.00147 -0.00073 0.00114
Sc2 -0.00058 0.00057 0.00030
Sc3 -0.01190 -0.00036 0.00130
Sc4 0.01146 -0.00310 0.00275
Cr1 0.00138 0.00170 -0.00088
Cr2 0.00493 -0.00624 0.00761
Cr3 -0.00126 -0.00132 -0.00257
Cr4 -0.06606 -0.03095 0.02467

F8 moved by 0.00099 0.01497 -0.00001
F1 -0.00107 -0.00064 0.00235
F2 0.00054 0.00140 0.00046
F3 -0.00063 -0.00140 0.00130
F4 0.00025 0.00293 0.00028
F5 -0.01504 0.00769 0.00211
F6 -0.00036 0.00151 0.00126
F7 0.00090 -0.01149 0.00280
F8 -0.04076 -0.11950 -0.00144
F9 -0.00038 0.00065 -0.00109
F10 -0.00073 0.00013 0.00046
F11 -0.00353 -0.00868 -0.00121
F12 -0.00392 0.00428 0.00125
F13 0.00871 0.01278 0.00551
F14 0.00124 0.00160 0.00086
F15 0.00175 -0.00062 -0.00050
F16 0.00207 -0.00333 -0.00373
F17 -0.00059 -0.00097 0.00654
F18 0.00230 0.00365 -0.00076
F19 0.00879 0.01160 -0.00185
F20 0.00073 -0.00115 0.00123
F21 0.00039 0.00249 -0.00054
F22 0.00021 -0.00021 0.00097
F23 0.00150 -0.00343 -0.00213
F24 0.00103 -0.00076 -0.00035
F25 0.00049 0.00139 -0.00074
F26 -0.00041 -0.00077 -0.00058
F27 -0.00045 0.00755 -0.00682
F28 -0.00469 -0.00002 0.00388
F29 -0.00035 0.00073 0.00027
F30 0.01194 0.00331 -0.00528
F31 -0.00069 0.00088 -0.00023
F32 0.00060 0.00175 -0.00331
F33 0.00043 0.00126 -0.00004
F34 0.00003 0.00046 0.00291
F35 -0.00126 -0.00077 -0.00194
F36 0.00077 -0.00532 -0.00095
S1 -0.00247 0.00101 0.00237
S2 -0.00330 0.00192 -0.00376
S3 -0.00012 0.00268 -0.00211
S4 0.00195 0.00175 0.00224
S5 0.00102 -0.00293 -0.00124
S6 0.00220 -0.00304 0.00112
Ca1 0.00376 0.00087 0.00179
Ca2 -0.00073 -0.00348 -0.00499
Ca3 0.00084 -0.00272 -0.00230
Ca4 -0.00033 0.00273 -0.00126
Ca5 -0.00143 -0.00671 0.00328
Ca6 0.00187 0.01472 0.00883
Sc1 -0.00185 -0.00099 0.00446
Sc2 -0.00129 -0.00562 -0.00103
Sc3 -0.00567 0.02294 0.00761
Sc4 -0.00123 0.00362 0.00020
Cr1 0.00154 -0.00044 0.00051
Cr2 0.00013 0.00062 0.00424
Cr3 0.00012 0.00158 -0.00424
Cr4 0.03534 0.06253 -0.01667

F8 moved by -0.00099 -0.01497 0.00001
F1 0.00088 0.00079 -0.00072
F2 -0.00061 -0.00163 -0.00019
F3 -0.00050 -0.00051 0.00125
F4 0.00057 -0.00242 -0.00152
F5 0.01549 -0.00679 -0.00288
F6 -0.00039 -0.00019 0.00117
F7 -0.00052 0.01045 -0.00270
F8 0.04356 0.12017 -0.00071
F9 0.00021 -0.00114 0.00052
F10 -0.00077 -0.00115 0.00115
F11 0.00358 0.00776 0.00211
F12 0.00388 -0.00491 -0.00011
F13 -0.01078 -0.01158 -0.00445
F14 0.00088 -0.00184 0.00109
F15 -0.00229 0.00060 -0.00346
F16 0.00078 0.00503 0.00218
F17 -0.00206 0.00135 -0.00422
F18 0.00179 -0.00296 0.00049
F19 -0.00456 -0.01109 0.00073
F20 0.00111 -0.00041 0.00054
F21 0.00084 -0.00172 -0.00022
F22 -0.00052 0.00058 -0.00034
F23 -0.00243 0.00115 0.00326
F24 0.00070 0.00095 -0.00024
F25 -0.00017 0.00055 0.00002
F26 -0.00044 0.00019 -0.00031
F27 0.00227 -0.00765 0.00617
F28 -0.00039 0.00112 -0.00068
F29 0.00043 -0.00015 0.00082
F30 -0.01247 -0.00305 0.00696
F31 -0.00076 -0.00058 -0.00063
F32 0.00015 0.00040 0.00273
F33 0.00062 0.00065 -0.00060
F34 0.00053 0.00137 -0.00027
F35 0.00027 -0.00146 0.00064
F36 -0.00090 0.00585 0.00021
S1 -0.00267 -0.00023 0.00237
S2 -0.00313 0.00156 -0.00349
S3 -0.00068 0.00307 -0.00213
S4 0.00180 0.00176 0.00161
S5 0.00186 -0.00207 -0.00074
S6 0.00229 -0.00294 0.00051
Ca1 0.00282 -0.00353 -0.00069
Ca2 -0.00103 0.00377 0.00135
Ca3 0.00060 -0.00258 0.00047
Ca4 0.00182 -0.00268 0.00044
Ca5 -0.00389 0.00600 -0.00142
Ca6 -0.00339 -0.02020 -0.00557
Sc1 -0.00147 -0.00047 0.00099
Sc2 -0.00096 0.00637 -0.00050
Sc3 0.00632 -0.02099 -0.00988
Sc4 0.00502 -0.00073 -0.00193
Cr1 0.00122 0.00280 -0.00118
Cr2 -0.00043 -0.00040 -0.00578
Cr3 -0.00155 -0.00212 0.00134
Cr4 -0.04236 -0.06411 0.01638

F8 moved by 0.00208 0.00369 0.01439
F1 0.00173 0.00694 0.00321
F2 -0.00001 0.00155 -0.00054
F3 -0.00078 0.00020 0.00385
F4 0.00056 -0.00086 -0.00245
F5 -0.00707 0.00662 -0.01140
F6 -0.00037 0.00071 0.00112
F7 0.00078 0.00002 -0.00518
F8 0.01558 -0.03787 -0.11071
F9 -0.00003 -0.00022 -0.00035
F10 -0.00067 -0.00192 0.00171
F11 -0.01132 -0.00349 0.01016
F12 -0.00328 0.00305 -0.00215
F13 0.00913 0.00916 -0.00659
F14 0.00092 0.00066 0.00041
F15 0.00200 0.00122 -0.00357
F16 0.00591 -0.00364 0.01720
F17 -0.00075 -0.00027 0.00810
F18 0.00203 0.00150 -0.00101
F19 0.00366 0.00270 -0.00483
F20 0.00137 -0.00060 0.00312
F21 0.00062 0.00115 -0.00105
F22 0.00037 0.00038 0.00262
F23 -0.00517 -0.00659 -0.00207
F24 0.00090 0.00020 0.00096
F25 -0.00032 0.00083 0.00032
F26 -0.00062 -0.00082 0.00133
F27 0.00091 -0.00496 0.00002
F28 -0.01109 0.00148 0.01048
F29 0.00049 0.00015 0.00122
F30 -0.00537 -0.00410 -0.00217
F31 -0.00078 0.00069 0.00007
F32 0.00039 0.00066 0.00048
F33 0.00064 0.00205 0.00140
F34 -0.00019 0.00135 0.00393
F35 0.00017 -0.00279 -0.00314
F36 0.00667 -0.00460 0.00499
S1 -0.00253 0.00118 0.00289
S2 -0.00329 0.00163 -0.00352
S3 -0.00009 0.00305 -0.00192
S4 0.00187 0.00174 0.00185
S5 0.00110 -0.00213 -0.00145
S6 0.00236 -0.00285 0.00036
Ca1 0.00111 0.00240 -0.00283
Ca2 -0.00199 -0.00309 -0.00240
Ca3 0.00136 -0.00583 -0.00506
Ca4 0.00102 -0.00098 -0.00537
Ca5 -0.00234 -0.00087 0.00371
Ca6 0.00073 0.01369 0.02599
Sc1 -0.00159 -0.00027 -0.00076
Sc2 -0.00129 -0.00191 0.00203
Sc3 -0.00027 0.00619 0.02135
Sc4 0.00237 0.00252 0.00879
Cr1 0.00133 0.00161 -0.00155
Cr2 -0.00170 0.00542 0.00705
Cr3 -0.00003 -0.00136 -0.00882
Cr4 -0.00500 0.00934 0.04018

F8 moved by -0.00208 -0.00369 -0.01439
F1 -0.00199 -0.00697 -0.00160
F2 -0.00006 -0.00181 0.00085
F3 -0.00036 -0.00212 -0.00134
F4 0.00025 0.00140 0.00123
F5 0.00705 -0.00556 0.01091
F6 -0.00035 0.00061 0.00133
F7 -0.00034 -0.00116 0.00537
F8 -0.01754 0.03613 0.11192
F9 -0.00011 -0.00028 -0.00021
F10 -0.00082 0.00093 -0.00010
F11 0.01095 0.00245 -0.00895
F12 0.00330 -0.00380 0.00322
F13 -0.01104 -0.00779 0.00794
F14 0.00119 -0.00091 0.00156
F15 -0.00252 -0.00123 -0.00043
F16 -0.00323 0.00559 -0.01951
F17 -0.00190 0.00063 -0.00580
F18 0.00206 -0.00084 0.00075
F19 0.00032 -0.00259 0.00372
F20 0.00046 -0.00097 -0.00136
F21 0.00062 -0.00039 0.00030
F22 -0.00068 -0.00002 -0.00202
F23 0.00430 0.00444 0.00331
F24 0.00084 -0.00004 -0.00155
F25 0.00063 0.00111 -0.00107
F26 -0.00023 0.00022 -0.00224
F27 0.00086 0.00513 -0.00096
F28 0.00628 -0.00038 -0.00755
F29 -0.00040 0.00043 -0.00011
F30 0.00518 0.00444 0.00364
F31 -0.00067 -0.00041 -0.00093
F32 0.00036 0.00148 -0.00110
F33 0.00040 -0.00016 -0.00205
F34 0.00074 0.00047 -0.00130
F35 -0.00115 0.00058 0.00190
F36 -0.00658 0.00500 -0.00555
S1 -0.00261 -0.00039 0.00185
S2 -0.00314 0.00186 -0.00373
S3 -0.00071 0.00270 -0.00232
S4 0.00188 0.00176 0.00201
S5 0.00179 -0.00288 -0.00053
S6 0.00212 -0.00314 0.00128
Ca1 0.00552 -0.00515 0.00393
Ca2 0.00026 0.00340 -0.00132
Ca3 0.00005 0.00061 0.00327
Ca4 0.00046 0.00103 0.00459
Ca5 -0.00299 0.00022 -0.00189
Ca6 -0.00204 -0.01792 -0.02169
Sc1 -0.00173 -0.00116 0.00625
Sc2 -0.00096 0.00269 -0.00362
Sc3 0.00233 -0.00518 -0.02573
Sc4 0.00141 0.00039 -0.01058
Cr1 0.00139 0.00075 0.00089
Cr2 0.00135 -0.00510 -0.00858
Cr3 -0.00140 0.00085 0.00598
Cr4 0.00135 -0.00893 -0.04228

F9 moved by 0.01500 0.00000 0.00000
F1 0.00036 0.00058 0.00055
F2 0.00017 -0.00041 -0.00130
F3 -0.00068 -0.00088 0.00128
F4 0.00083 0.00047 -0.00034
F5 0.00015 0.00032 -0.00002
F6 0.02243 -0.00383 -0.00763
F7 0.00020 -0.00086 0.00017
F8 -0.00007 -0.00051 0.00049
F9 -0.13652 0.00395 -0.06983
F10 0.00123 0.01035 0.00215
F11 -0.00014 -0.00056 0.00093
F12 -0.00108 -0.00170 0.00200
F13 -0.00100 0.00120 0.00101
F14 0.01139 0.00569 0.00846
F15 -0.00027 -0.00020 -0.00122
F16 0.00094 0.00047 -0.00106
F17 -0.00134 0.00004 0.00167
F18 0.00240 0.00074 -0.00076
F19 0.00378 -0.00136 0.00111
F20 0.00089 -0.00110 0.00107
F21 -0.00172 0.00030 -0.00306
F22 -0.00008 0.00009 0.00019
F23 -0.00004 -0.00162 0.00021
F24 0.00084 -0.00105 -0.00034
F25 -0.00919 0.00036 -0.00129
F26 -0.00006 -0.00150 -0.00012
F27 0.00109 0.00001 -0.00017
F28 -0.00207 0.00038 0.00106
F29 0.01793 -0.00238 0.01165
F30 -0.00035 0.00001 0.00108
F31 0.00162 -0.01252 0.00316
F32 0.00050 0.00099 0.00097
F33 0.00525 0.00576 -0.00600
F34 -0.00036 0.00053 0.00059
F35 -0.00179 0.00004 -0.00315
F36 0.00005 0.00013 -0.00001
S1 -0.00237 0.00078 0.00280
S2 -0.00326 0.00184 -0.00333
S3 0.00005 0.00298 -0.00216
S4 0.00203 0.00195 0.00225
S5 0.00103 -0.00289 -0.00138
S6 0.00206 -0.00357 -0.00006
Ca1 0.00370 -0.00340 0.00248
Ca2 0.00511 -0.00657 -0.00053
Ca3 -0.00206 -0.00040 0.00009
Ca4 0.00063 0.00067 -0.00146
Ca5 0.00337 0.00093 -0.00038
Ca6 -0.00102 -0.00246 -0.00038
Sc1 -0.00578 0.00284 0.00803
Sc2 -0.00833 0.00300 0.00509
Sc3 -0.00034 0.00155 -0.00063
Sc4 0.00105 0.00184 -0.00050
Cr1 0.09122 -0.00207 0.05220
Cr2 -0.00025 0.00011 -0.00226
Cr3 -0.00024 0.00052 -0.00141
Cr4 -0.00171 0.00046 -0.00194

F9 moved by -0.01500 0.00000 0.00000
F1 -0.00058 -0.00049 0.00108
F2 -0.00022 0.00017 0.00158
F3 -0.00044 -0.00104 0.00125
F4 -0.00001 0.00004 -0.00089
F5 -0.00004 0.00061 -0.00067
F6 -0.02397 0.00528 0.01026
F7 0.00002 -0.00017 -0.00001
F8 0.00014 0.00008 0.00023
F9 0.14340 -0.00500 0.07535
F10 -0.00268 -0.01151 -0.00053
F11 0.00011 -0.00035 0.00004
F12 0.00113 0.00097 -0.00090
F13 -0.00074 0.00029 0.00017
F14 -0.00921 -0.00582 -0.00632
F15 -0.00030 0.00021 -0.00276
F16 0.00186 0.00131 -0.00062
F17 -0.00132 0.00036 0.00055
F18 0.00170 -0.00008 0.00050
F19 0.00020 0.00155 -0.00220
F20 0.00095 -0.00045 0.00070
F21 0.00308 0.00040 0.00219
F22 -0.00024 0.00029 0.00042
F23 -0.00087 -0.00059 0.00097
F24 0.00087 0.00126 -0.00025
F25 0.00959 0.00156 0.00080
F26 -0.00079 0.00094 -0.00078
F27 0.00075 0.00013 -0.00070
F28 -0.00293 0.00073 0.00208
F29 -0.01812 0.00302 -0.01080
F30 -0.00002 0.00024 0.00050
F31 -0.00296 0.01295 -0.00400
F32 0.00024 0.00114 -0.00158
F33 -0.00419 -0.00373 0.00532
F34 0.00092 0.00130 0.00204
F35 0.00087 -0.00222 0.00187
F36 -0.00013 0.00039 -0.00067
S1 -0.00278 -0.00002 0.00193
S2 -0.00316 0.00165 -0.00392
S3 -0.00085 0.00276 -0.00207
S4 0.00173 0.00156 0.00159
S5 0.00187 -0.00211 -0.00059
S6 0.00242 -0.00241 0.00170
Ca1 0.00289 0.00070 -0.00138
Ca2 -0.00678 0.00704 -0.00313
Ca3 0.00348 -0.00490 -0.00191
Ca4 0.00086 -0.00066 0.00066
Ca5 -0.00867 -0.00158 0.00206
Ca6 -0.00071 -0.00387 0.00255
Sc1 0.00258 -0.00436 -0.00251
Sc2 0.00591 -0.00225 -0.00673
Sc3 0.00076 0.00020 -0.00136
Sc4 0.00274 0.00094 -0.00125
Cr1 -0.09494 0.00452 -0.05898
Cr2 -0.00009 0.00022 0.00066
Cr3 -0.00120 -0.00108 -0.00144
Cr4 -0.00196 -0.00009 -0.00015

F9 moved by 0.00099 0.01497 -0.00001
F1 0.00117 0.00305 0.00155
F2 -0.00144 -0.00017 0.00131
F3 -0.00090 0.00075 0.00194
F4 0.00027 0.00059 0.00037
F5 -0.00001 0.00111 -0.00049
F6 -0.00071 -0.00376 0.00066
F7 -0.00037 0.00116 -0.00054
F8 0.00026 0.00065 0.00014
F9 -0.00503 -0.04710 0.01608
F10 0.00708 0.00024 0.00701
F11 0.00009 0.00011 0.00036
F12 0.00016 0.00027 -0.00100
F13 -0.00093 0.00289 0.00260
F14 0.00568 -0.00129 0.00603
F15 -0.00011 0.00050 -0.00341
F16 0.00041 0.00299 -0.00135
F17 -0.00123 0.00068 0.00011
F18 0.00233 -0.00266 0.00022
F19 0.00086 0.00104 -0.00184
F20 0.00086 -0.00010 0.00023
F21 -0.00195 -0.00075 0.00791
F22 -0.00031 0.00100 -0.00022
F23 0.00037 0.00067 0.00053
F24 0.00077 0.00077 -0.00103
F25 -0.00100 -0.00306 -0.00133
F26 -0.00046 -0.00003 -0.00169
F27 0.00080 0.00027 -0.00041
F28 -0.00226 0.00224 0.00196
F29 0.00075 -0.00498 0.00084
F30 -0.00007 0.00031 0.00079
F31 -0.01566 0.00688 -0.01261
F32 0.00035 0.00068 -0.00119
F33 0.00616 0.00478 -0.00556
F34 0.00026 0.00286 -0.00035
F35 0.00496 0.00436 -0.00615
F36 -0.00011 0.00079 -0.00053
S1 -0.00285 0.00010 0.00241
S2 -0.00310 0.00162 -0.00330
S3 -0.00046 0.00315 -0.00219
S4 0.00184 0.00137 0.00149
S5 0.00165 -0.00196 -0.00113
S6 0.00211 -0.00303 0.00023
Ca1 0.00221 -0.00658 -0.00062
Ca2 -0.00239 -0.01052 -0.00618
Ca3 0.00131 -0.00625 -0.00033
Ca4 0.00082 -0.00128 0.00104
Ca5 -0.00446 0.01314 -0.01288
Ca6 -0.00076 -0.00444 0.00269
Sc1 -0.00252 0.00300 0.00865
Sc2 0.00015 0.00433 -0.00371
Sc3 0.00033 -0.00455 -0.00111
Sc4 -0.00024 0.00073 0.00343
Cr1 0.00817 0.03956 0.00270
Cr2 -0.00014 -0.00054 -0.00092
Cr3 -0.00092 -0.00334 0.00032
Cr4 -0.00163 -0.00224 -0.00154

F9 moved by -0.00099 -0.01497 0.00001
F1 -0.00135 -0.00294 0.00007
F2 0.00135 -0.00010 -0.00102
F3 -0.00023 -0.00266 0.00058
F4 0.00055 -0.00011 -0.00161
F5 0.00013 -0.00019 -0.00018
F6 0.00014 0.00502 0.00169
F7 0.00058 -0.00218 0.00071
F8 -0.00019 -0.00107 0.00058
F9 0.00443 0.04585 -0.01720
F10 -0.00879 -0.00127 -0.00557
F11 -0.00013 -0.00102 0.00063
F12 -0.00010 -0.00099 0.00212
F13 -0.00081 -0.00135 -0.00137
F14 -0.00350 0.00101 -0.00402
F15 -0.00046 -0.00049 -0.00054
F16 0.00240 -0.00123 -0.00034
F17 -0.00144 -0.00029 0.00211
F18 0.00176 0.00334 -0.00049
F19 0.00313 -0.00086 0.00076
F20 0.00098 -0.00146 0.00152
F21 0.00316 0.00145 -0.00859
F22 0.00000 -0.00063 0.00082
F23 -0.00130 -0.00287 0.00064
F24 0.00096 -0.00062 0.00044
F25 0.00127 0.00495 0.00074
F26 -0.00040 -0.00058 0.00080
F27 0.00106 -0.00015 -0.00045
F28 -0.00272 -0.00112 0.00117
F29 -0.00052 0.00552 0.00035
F30 -0.00032 -0.00007 0.00081
F31 0.01378 -0.00640 0.01138
F32 0.00040 0.00144 0.00064
F33 -0.00496 -0.00280 0.00478
F34 0.00029 -0.00100 0.00293
F35 -0.00606 -0.00668 0.00502
F36 0.00003 -0.00027 -0.00014
S1 -0.00230 0.00067 0.00234
S2 -0.00332 0.00187 -0.00395
S3 -0.00035 0.00260 -0.00205
S4 0.00192 0.00213 0.00237
S5 0.00124 -0.00304 -0.00086
S6 0.00238 -0.00296 0.00140
Ca1 0.00441 0.00388 0.00177
Ca2 0.00066 0.01113 0.00257
Ca3 0.00012 0.00099 -0.00146
Ca4 0.00068 0.00131 -0.00186
Ca5 -0.00080 -0.01366 0.01489
Ca6 -0.00098 -0.00188 -0.00054
Sc1 -0.00080 -0.00431 -0.00320
Sc2 -0.00242 -0.00346 0.00222
Sc3 0.00006 0.00629 -0.00089
Sc4 0.00408 0.00203 -0.00525
Cr1 -0.00475 -0.03706 -0.00283
Cr2 -0.00020 0.00088 -0.00073
Cr3 -0.00053 0.00280 -0.00313
Cr4 -0.00204 0.00260 -0.00060

F9 moved by 0.00208 0.00369 0.01439
F1 0.00065 0.00065 -0.00035
F2 -0.00035 0.00163 -0.00327
F3 -0.00056 -0.00104 0.00106
F4 0.00017 0.00210 0.00167
F5 0.00004 0.00039 0.00028
F6 -0.00003 -0.00253 -0.01353
F7 0.00038 -0.00179 0.00047
F8 -0.00004 -0.00080 0.00046
F9 -0.08542 0.00963 -0.15792
F10 0.00459 0.01241 0.00171
F11 -0.00027 -0.00066 0.00165
F12 -0.00146 -0.00293 0.00400
F13 -0.00084 0.00197 0.00136
F14 0.01281 0.00684 0.00750
F15 -0.00046 -0.00063 0.00032
F16 0.00081 0.00088 -0.00187
F17 -0.00133 -0.00018 0.00255
F18 0.00146 -0.00036 0.00030
F19 0.00622 -0.00389 0.00229
F20 0.00093 -0.00132 0.00118
F21 -0.00833 0.00916 0.01222
F22 -0.00013 -0.00033 0.00021
F23 -0.00064 -0.00237 -0.00088
F24 0.00151 -0.00335 0.00008
F25 -0.00242 -0.00276 0.02251
F26 -0.00120 -0.00318 0.00088
F27 0.00135 -0.00006 0.00031
F28 -0.00191 0.00033 0.00041
F29 0.01735 -0.00310 0.00745
F30 -0.00060 -0.00001 0.00156
F31 0.00141 -0.01260 -0.00286
F32 0.00015 0.00094 0.00413
F33 0.00053 -0.00189 -0.00529
F34 -0.00028 0.00064 -0.00054
F35 -0.00428 -0.00572 -0.00259
F36 0.00012 0.00009 0.00061
S1 -0.00194 0.00151 0.00388
S2 -0.00321 0.00192 -0.00270
S3 0.00036 0.00320 -0.00255
S4 0.00202 0.00107 0.00262
S5 0.00044 -0.00292 -0.00259
S6 0.00212 -0.00402 -0.00090
Ca1 0.00324 -0.00416 0.00517
Ca2 -0.00002 -0.00964 0.00723
Ca3 -0.00063 0.00075 0.00224
Ca4 0.00065 0.00162 -0.00327
Ca5 0.00494 -0.00826 0.04305
Ca6 -0.00129 -0.00157 -0.00240
Sc1 0.00119 0.01012 -0.00210
Sc2 0.00037 -0.00118 0.00280
Sc3 -0.00001 0.00141 0.00087
Sc4 0.00259 0.00508 -0.00228
Cr1 0.05216 0.00678 0.07264
Cr2 -0.00007 -0.00062 -0.00527
Cr3 -0.00068 0.00213 -0.00115
Cr4 -0.00198 0.00063 -0.00337

F9 moved by -0.00208 -0.00369 -0.01439
F1 -0.00086 -0.00058 0.00195
F2 0.00029 -0.00187 0.00351
F3 -0.00057 -0.00088 0.00147
F4 0.00064 -0.00160 -0.00291
F5 0.00007 0.00054 -0.00098
F6 -0.00044 0.00379 0.01597
F7 -0.00017 0.00076 -0.00032
F8 0.00011 0.00037 0.00025
F9 0.09036 -0.00953 0.15803
F10 -0.00615 -0.01353 -0.00009
F11 0.00024 -0.00027 -0.00066
F12 0.00146 0.00215 -0.00283
F13 -0.00090 -0.00047 -0.00019
F14 -0.01042 -0.00693 -0.00540
F15 -0.00011 0.00063 -0.00428
F16 0.00200 0.00090 0.00017
F17 -0.00133 0.00057 -0.00031
F18 0.00263 0.00103 -0.00058
F19 -0.00212 0.00398 -0.00336
F20 0.00091 -0.00025 0.00060
F21 0.00935 -0.00816 -0.01265
F22 -0.00018 0.00069 0.00041
F23 -0.00029 0.00015 0.00203
F24 0.00022 0.00354 -0.00064
F25 0.00270 0.00482 -0.02414
F26 0.00034 0.00260 -0.00175
F27 0.00050 0.00019 -0.00118
F28 -0.00308 0.00078 0.00271
F29 -0.01748 0.00374 -0.00632
F30 0.00023 0.00026 0.00004
F31 -0.00271 0.01288 0.00217
F32 0.00060 0.00119 -0.00469
F33 0.00044 0.00372 0.00473
F34 0.00083 0.00118 0.00317
F35 0.00332 0.00353 0.00122
F36 -0.00020 0.00043 -0.00127
S1 -0.00320 -0.00073 0.00086
S2 -0.00321 0.00156 -0.00455
S3 -0.00116 0.00254 -0.00169
S4 0.00173 0.00243 0.00124
S5 0.00244 -0.00209 0.00060
S6 0.00237 -0.00196 0.00254
Ca1 0.00335 0.00144 -0.00405
Ca2 -0.00170 0.01019 -0.01071
Ca3 0.00206 -0.00598 -0.00405
Ca4 0.00085 -0.00158 0.00244
Ca5 -0.00968 0.00621 -0.03785
Ca6 -0.00045 -0.00472 0.00453
Sc1 -0.00451 -0.01163 0.00738
Sc2 -0.00263 0.00200 -0.00419
Sc3 0.00043 0.00035 -0.00282
Sc4 0.00122 -0.00227 0.00057
Cr1 -0.05524 -0.00418 -0.07735
Cr2 -0.00027 0.00093 0.00365
Cr3 -0.00076 -0.00266 -0.00172
Cr4 -0.00169 -0.00026 0.00128

F10 moved by 0.01500 0.00000 0.00000
F1 0.00003 0.00025 0.00092
F2 -0.00027 -0.00031 0.00042
F3 -0.00086 -0.00181 0.00109
F4 0.00046 0.00013 -0.00068
F5 0.00008 0.00049 -0.00031
F6 -0.00188 -0.00411 0.00015
F7 -0.00005 -0.00047 0.00002
F8 0.00009 -0.00020 0.00042
F9 0.00188 0.00767 0.00305
F10 -0.02963 -0.01088 -0.00540
F11 -0.00003 -0.00041 0.00049
F12 0.00000 -0.00034 0.00089
F13 -0.00090 0.00087 0.00076
F14 0.00166 -0.00004 0.00127
F15 -0.00027 0.00010 -0.00174
F16 0.00152 -0.00009 -0.00030
F17 -0.00124 0.00030 0.00089
F18 0.00195 0.00038 -0.00009
F19 0.00229 -0.00003 -0.00055
F20 0.00075 -0.00069 0.00074
F21 0.00021 0.00052 0.00015
F22 0.00000 0.00032 0.00020
F23 -0.00027 -0.00023 -0.00052
F24 0.00107 0.00018 -0.00040
F25 0.00309 0.00662 -0.00271
F26 -0.00024 -0.00048 -0.00048
F27 0.00093 0.00005 -0.00044
F28 -0.00269 0.00083 0.00145
F29 0.00266 -0.00885 0.00344
F30 -0.00019 0.00009 0.00082
F31 -0.00565 0.00376 -0.00047
F32 0.00056 0.00099 -0.00048
F33 0.00110 0.00095 -0.00058
F34 0.00032 0.00113 0.00127
F35 -0.00367 -0.00188 0.00283
F36 -0.00002 0.00028 -0.00036
S1 -0.00247 0.00025 0.00240
S2 -0.00172 0.00220 -0.00249
S3 -0.00057 0.00361 -0.00142
S4 0.00030 0.00275 0.00241
S5 0.00189 -0.00273 -0.00078
S6 0.00284 -0.00389 0.00039
Ca1 0.00866 -0.00119 0.00036
Ca2 -0.00114 -0.00098 -0.00246
Ca3 0.00114 -0.00312 -0.00089
Ca4 0.00072 -0.00037 -0.00028
Ca5 -0.00352 -0.00033 -0.00183
Ca6 -0.00094 -0.00331 0.00107
Sc1 -0.00634 -0.00064 0.00296
Sc2 -0.00106 0.00112 -0.00041
Sc3 -0.00108 0.00026 -0.00124
Sc4 0.00307 0.00150 -0.00063
Cr1 0.03049 0.00970 -0.00004
Cr2 -0.00022 0.00024 -0.00074
Cr3 -0.00093 -0.00024 -0.00101
Cr4 -0.00175 0.00011 -0.00117

F10 moved by -0.01500 0.00000 0.00000
F1 -0.00024 -0.00017 0.00069
F2 0.00020 0.00005 -0.00015
F3 -0.00028 -0.00011 0.00144
F4 0.00036 0.00036 -0.00057
F5 0.00003 0.00043 -0.00038
F6 0.00122 0.00546 0.00225
F7 0.00026 -0.00055 0.00014
F8 -0.00002 -0.00023 0.00029
F9 -0.00203 -0.00797 -0.00356
F10 0.02835 0.01017 0.00733
F11 0.00000 -0.00050 0.00049
F12 0.00005 -0.00039 0.00022
F13 -0.00085 0.00063 0.00042
F14 0.00046 -0.00021 0.00068
F15 -0.00031 -0.00010 -0.00223
F16 0.00128 0.00184 -0.00137
F17 -0.00142 0.00009 0.00133
F18 0.00214 0.00030 -0.00018
F19 0.00172 0.00019 -0.00053
F20 0.00109 -0.00088 0.00103
F21 0.00103 0.00024 -0.00091
F22 -0.00032 0.00005 0.00041
F23 -0.00065 -0.00200 0.00170
F24 0.00066 0.00001 -0.00018
F25 -0.00280 -0.00457 0.00194
F26 -0.00061 -0.00010 -0.00040
F27 0.00092 0.00008 -0.00043
F28 -0.00228 0.00028 0.00167
F29 -0.00258 0.00963 -0.00240
F30 -0.00018 0.00016 0.00078
F31 0.00417 -0.00364 -0.00040
F32 0.00019 0.00114 -0.00009
F33 -0.00006 0.00096 -0.00006
F34 0.00023 0.00070 0.00135
F35 0.00265 -0.00031 -0.00417
F36 -0.00006 0.00024 -0.00031
S1 -0.00268 0.00052 0.00233
S2 -0.00472 0.00126 -0.00480
S3 -0.00021 0.00213 -0.00281
S4 0.00348 0.00076 0.00144
S5 0.00100 -0.00228 -0.00120
S6 0.00163 -0.00209 0.00133
Ca1 -0.00207 -0.00105 0.00052
Ca2 -0.00059 0.00128 -0.00117
Ca3 0.00026 -0.00211 -0.00092
Ca4 0.00078 0.00041 -0.00054
Ca5 -0.00180 -0.00036 0.00365
Ca6 -0.00079 -0.00299 0.00109
Sc1 0.00303 -0.00084 0.00248
Sc2 -0.00120 -0.00032 -0.00109
Sc3 0.00148 0.00152 -0.00075
Sc4 0.00073 0.00127 -0.00114
Cr1 -0.02796 -0.00846 -0.00063
Cr2 -0.00012 0.00009 -0.00088
Cr3 -0.00051 -0.00029 -0.00185
Cr4 -0.00191 0.00025 -0.00093

F10 moved by 0.00099 0.01497 -0.00001
F1 0.00094 0.00507 0.00201
F2 -0.00078 0.00224 0.00241
F3 -0.00397 0.01004 0.00851
F4 0.00005 0.00154 0.00164
F5 -0.00042 0.00241 -0.00285
F6 -0.00737 0.00564 0.01666
F7 -0.00050 0.00060 -0.00135
F8 0.00071 0.00039 -0.00136
F9 0.01107 0.00022 0.01193
F10 -0.01390 -0.25830 0.01961
F11 0.00014 0.00003 -0.00018
F12 -0.00055 -0.00097 0.00020
F13 -0.00082 0.00267 0.00109
F14 0.00084 0.00020 0.00320
F15 -0.00011 0.00041 -0.00272
F16 -0.00625 0.00441 -0.00462
F17 -0.00155 0.00128 0.00105
F18 0.00242 -0.00356 0.00205
F19 0.00289 -0.00151 -0.00054
F20 0.00180 0.00150 0.00058
F21 0.00115 0.00022 0.00236
F22 -0.00110 0.00243 0.00023
F23 0.00210 -0.00094 -0.00405
F24 -0.00025 0.00645 -0.00102
F25 0.01206 0.00418 -0.00963
F26 0.00012 0.00354 -0.00291
F27 0.00033 0.00058 -0.00097
F28 0.00254 0.00711 0.00130
F29 -0.01460 0.00569 -0.00843
F30 0.00042 0.00062 0.00019
F31 0.00076 0.03423 0.00171
F32 0.00045 0.00067 -0.00475
F33 0.00085 0.00370 0.00024
F34 0.00149 0.00668 0.00037
F35 -0.00182 -0.00720 -0.00836
F36 -0.00018 0.00118 -0.00093
S1 -0.00238 0.00025 0.00252
S2 -0.00189 0.00128 -0.00160
S3 0.00117 0.00244 -0.00172
S4 0.00084 0.00324 0.00148
S5 0.00144 -0.00222 -0.00045
S6 0.00109 -0.00056 -0.00037
Ca1 0.00416 0.04038 -0.01918
Ca2 -0.00399 -0.00746 -0.00718
Ca3 0.00467 -0.01508 -0.00179
Ca4 0.00082 -0.00367 0.00131
Ca5 -0.00271 0.00689 -0.00559
Ca6 -0.00080 -0.00397 0.00190
Sc1 -0.00222 -0.00854 0.01142
Sc2 -0.00034 -0.00264 -0.01246
Sc3 0.00011 -0.00819 0.00465
Sc4 0.00069 0.00594 0.00422
Cr1 0.01226 0.16638 -0.00031
Cr2 -0.00013 -0.00174 0.00222
Cr3 0.00019 -0.01347 -0.00279
Cr4 -0.00175 -0.00276 0.00102

F10 moved by -0.00099 -0.01497 0.00001
F1 -0.00116 -0.00499 -0.00038
F2 0.00069 -0.00252 -0.00207
F3 0.00289 -0.01206 -0.00610
F4 0.00076 -0.00107 -0.00286
F5 0.00054 -0.00149 0.00220
F6 0.00652 -0.00441 -0.01402
F7 0.00070 -0.00159 0.00151
F8 -0.00063 -0.00080 0.00209
F9 -0.01101 -0.00088 -0.01232
F10 0.01103 0.24411 -0.02048
F11 -0.00017 -0.00093 0.00116
F12 0.00060 0.00027 0.00091
F13 -0.00092 -0.00116 0.00014
F14 0.00127 -0.00048 -0.00122
F15 -0.00046 -0.00039 -0.00125
F16 0.00917 -0.00261 0.00296
F17 -0.00111 -0.00087 0.00113
F18 0.00167 0.00420 -0.00229
F19 0.00112 0.00169 -0.00054
F20 0.00002 -0.00304 0.00115
F21 0.00010 0.00051 -0.00307
F22 0.00080 -0.00204 0.00035
F23 -0.00304 -0.00119 0.00527
F24 0.00200 -0.00627 0.00042
F25 -0.01158 -0.00233 0.00873
F26 -0.00098 -0.00413 0.00199
F27 0.00152 -0.00046 0.00011
F28 -0.00763 -0.00603 0.00184
F29 0.01447 -0.00517 0.00943
F30 -0.00080 -0.00038 0.00141
F31 -0.00214 -0.03314 -0.00253
F32 0.00030 0.00144 0.00416
F33 0.00020 -0.00182 -0.00090
F34 -0.00091 -0.00481 0.00223
F35 0.00085 0.00511 0.00686
F36 0.00010 -0.00065 0.00026
S1 -0.00276 0.00052 0.00224
S2 -0.00456 0.00219 -0.00564
S3 -0.00193 0.00335 -0.00246
S4 0.00295 0.00023 0.00234
S5 0.00143 -0.00275 -0.00154
S6 0.00332 -0.00549 0.00197
Ca1 0.00246 -0.04746 0.02264
Ca2 0.00219 0.00777 0.00341
Ca3 -0.00316 0.00974 0.00000
Ca4 0.00068 0.00364 -0.00209
Ca5 -0.00260 -0.00749 0.00741
Ca6 -0.00093 -0.00240 0.00027
Sc1 -0.00114 0.00717 -0.00592
Sc2 -0.00190 0.00351 0.01081
Sc3 0.00031 0.00991 -0.00673
Sc4 0.00307 -0.00325 -0.00595
Cr1 -0.00824 -0.14691 -0.00006
Cr2 -0.00021 0.00210 -0.00386
Cr3 -0.00167 0.01291 0.00005
Cr4 -0.00191 0.00311 -0.00316

F10 moved by 0.00208 0.00369 0.01439
F1 -0.00009 0.00021 0.00074
F2 -0.00005 0.00062 0.00066
F3 -0.00100 0.00198 0.00036
F4 0.00027 0.00053 0.00115
F5 0.00012 0.00006 0.00055
F6 -0.00268 0.00869 0.00601
F7 0.00040 -0.00150 0.00086
F8 -0.00010 -0.00039 0.00096
F9 0.00420 0.00690 0.00230
F10 -0.01343 -0.04428 -0.05646
F11 -0.00003 -0.00021 0.00100
F12 0.00119 0.00043 0.00323
F13 -0.00085 0.00098 0.00121
F14 0.00106 0.00040 0.00214
F15 -0.00063 0.00027 0.00015
F16 0.00196 0.00008 -0.00114
F17 -0.00128 0.00089 0.00109
F18 0.00181 0.00103 0.00180
F19 0.00164 0.00022 0.00087
F20 0.00086 0.00011 0.00037
F21 0.00090 0.00076 0.00178
F22 -0.00028 0.00101 -0.00032
F23 -0.00137 -0.00237 0.00091
F24 0.00084 0.00089 -0.00063
F25 0.00135 -0.00270 -0.00327
F26 -0.00054 -0.00013 -0.00107
F27 0.00113 -0.00035 -0.00007
F28 -0.00290 0.00037 0.00083
F29 -0.00074 -0.00480 -0.00160
F30 -0.00038 -0.00028 0.00115
F31 -0.00118 0.00838 -0.00498
F32 0.00040 0.00027 -0.00043
F33 0.00077 0.00112 -0.00157
F34 0.00076 0.00212 0.00014
F35 0.00022 -0.00479 0.01756
F36 -0.00001 0.00031 -0.00007
S1 -0.00222 0.00004 0.00249
S2 -0.00217 0.00251 -0.00160
S3 0.00299 0.00436 0.00121
S4 0.00177 0.00193 0.00176
S5 0.00109 -0.00185 -0.00146
S6 0.00028 -0.00339 0.00825
Ca1 0.00396 -0.01051 0.01197
Ca2 -0.00164 -0.00204 -0.00287
Ca3 0.00187 -0.00492 0.00051
Ca4 0.00068 -0.00159 -0.00088
Ca5 -0.00493 -0.00190 -0.00506
Ca6 -0.00103 -0.00428 -0.00076
Sc1 -0.00219 0.00028 0.00586
Sc2 -0.00097 -0.00229 -0.00709
Sc3 0.00017 0.00207 -0.00125
Sc4 0.00511 0.00201 -0.00861
Cr1 0.00803 0.04407 0.02641
Cr2 -0.00016 0.00098 -0.00225
Cr3 -0.00077 -0.00342 -0.00013
Cr4 -0.00205 0.00109 -0.00271

F10 moved by -0.00208 -0.00369 -0.01439
F1 -0.00012 -0.00012 0.00087
F2 -0.00001 -0.00086 -0.00041
F3 -0.00013 -0.00393 0.00221
F4 0.00054 -0.00002 -0.00240
F5 -0.00001 0.00088 -0.00126
F6 0.00188 -0.00719 -0.00358
F7 -0.00018 0.00046 -0.00072
F8 0.00018 -0.00005 -0.00026
F9 -0.00428 -0.00721 -0.00288
F10 0.01201 0.04292 0.05886
F11 -0.00001 -0.00072 -0.00002
F12 -0.00114 -0.00117 -0.00211
F13 -0.00088 0.00052 -0.00004
F14 0.00105 -0.00065 -0.00020
F15 0.00006 -0.00028 -0.00411
F16 0.00082 0.00170 -0.00056
F17 -0.00139 -0.00051 0.00115
F18 0.00227 -0.00036 -0.00209
F19 0.00237 -0.00007 -0.00196
F20 0.00098 -0.00169 0.00141
F21 0.00034 0.00001 -0.00258
F22 -0.00003 -0.00065 0.00095
F23 0.00045 0.00015 0.00022
F24 0.00089 -0.00072 0.00006
F25 -0.00107 0.00463 0.00261
F26 -0.00031 -0.00047 0.00020
F27 0.00071 0.00048 -0.00080
F28 -0.00206 0.00076 0.00230
F29 0.00088 0.00536 0.00277
F30 0.00000 0.00054 0.00043
F31 -0.00028 -0.00821 0.00406
F32 0.00035 0.00187 -0.00011
F33 0.00027 0.00078 0.00092
F34 -0.00021 -0.00031 0.00250
F35 -0.00113 0.00242 -0.01827
F36 -0.00007 0.00021 -0.00060
S1 -0.00295 0.00076 0.00227
S2 -0.00430 0.00093 -0.00568
S3 -0.00388 0.00134 -0.00563
S4 0.00199 0.00156 0.00209
S5 0.00180 -0.00317 -0.00052
S6 0.00422 -0.00260 -0.00704
Ca1 0.00261 0.00788 -0.01114
Ca2 -0.00010 0.00235 -0.00074
Ca3 -0.00046 -0.00031 -0.00232
Ca4 0.00082 0.00165 0.00005
Ca5 -0.00042 0.00123 0.00695
Ca6 -0.00071 -0.00201 0.00292
Sc1 -0.00113 -0.00171 -0.00048
Sc2 -0.00127 0.00307 0.00563
Sc3 0.00024 -0.00034 -0.00068
Sc4 -0.00125 0.00081 0.00686
Cr1 -0.00530 -0.04143 -0.02762
Cr2 -0.00018 -0.00067 0.00064
Cr3 -0.00066 0.00290 -0.00275
Cr4 -0.00162 -0.00072 0.00063

F11 moved by 0.01500 0.00000 0.00000
F1 -0.00021 -0.00038 0.00049
F2 -0.00005 -0.00006 -0.00008
F3 -0.00065 -0.00111 0.00131
F4 0.00081 0.00029 -0.00060
F5 0.00105 0.00012 -0.00007
F6 -0.00030 0.00068 0.00101
F7 0.00259 -0.00026 0.01401
F8 0.00226 -0.00397 -0.01069
F9 -0.00020 -0.00013 -0.00056
F10 -0.00076 -0.00035 0.00076
F11 -0.07318 -0.01753 0.00531
F12 -0.00298 0.00032 -0.00025
F13 -0.00557 0.00042 0.00034
F14 0.00111 -0.00001 0.00086
F15 0.00661 -0.00326 0.00104
F16 0.00113 0.00093 -0.00147
F17 0.00319 0.00096 0.00579
F18 0.00212 0.00028 -0.00011
F19 0.00398 0.00162 -0.00297
F20 -0.00169 -0.00128 -0.00068
F21 0.00053 0.00054 -0.00043
F22 0.00126 -0.00028 -0.00124
F23 0.00050 -0.00133 0.00081
F24 0.00170 -0.00029 0.00061
F25 0.00041 0.00114 -0.00042
F26 0.00106 0.00212 -0.00308
F27 0.00247 -0.00452 -0.00350
F28 -0.00210 0.00036 0.00104
F29 -0.00010 0.00067 0.00032
F30 0.00281 0.00713 0.00579
F31 -0.00089 0.00032 -0.00061
F32 0.00097 0.00119 0.00017
F33 0.00082 0.00098 -0.00072
F34 0.00010 0.00084 0.00134
F35 -0.00091 -0.00136 -0.00059
F36 0.00910 -0.00089 0.00089
S1 -0.00253 0.00101 0.00275
S2 -0.00338 0.00150 -0.00356
S3 -0.00026 0.00301 -0.00211
S4 0.00179 0.00163 0.00198
S5 0.00124 -0.00234 -0.00130
S6 0.00238 -0.00308 0.00056
Ca1 0.00352 -0.00124 0.00054
Ca2 -0.00089 0.00018 -0.00145
Ca3 0.00098 -0.00250 0.00065
Ca4 0.00639 -0.00065 -0.00213
Ca5 -0.00220 -0.00121 0.00161
Ca6 0.01766 0.00916 -0.00571
Sc1 -0.00414 -0.00192 0.00295
Sc2 -0.00127 0.00016 -0.00053
Sc3 -0.00196 0.00212 0.00168
Sc4 0.00047 0.00538 -0.00343
Cr1 0.00157 0.00079 0.00013
Cr2 -0.00720 0.00098 -0.00124
Cr3 -0.00024 -0.00009 -0.00416
Cr4 0.03129 0.00322 -0.00106

F11 moved by -0.01500 0.00000 0.00000
F1 -0.00001 0.00047 0.00115
F2 -0.00001 -0.00018 0.00036
F3 -0.00048 -0.00080 0.00122
F4 0.00000 0.00020 -0.00065
F5 -0.00094 0.00081 -0.00063
F6 -0.00042 0.00065 0.00143
F7 -0.00227 -0.00085 -0.01404
F8 -0.00225 0.00347 0.01125
F9 0.00006 -0.00036 -0.00001
F10 -0.00073 -0.00066 0.00085
F11 0.07257 0.01468 -0.00459
F12 0.00300 -0.00110 0.00139
F13 0.00381 0.00126 0.00108
F14 0.00100 -0.00023 0.00109
F15 -0.00719 0.00334 -0.00508
F16 0.00168 0.00083 -0.00020
F17 -0.00586 -0.00054 -0.00349
F18 0.00198 0.00040 -0.00016
F19 0.00005 -0.00144 0.00182
F20 0.00355 -0.00029 0.00244
F21 0.00072 0.00023 -0.00033
F22 -0.00159 0.00065 0.00191
F23 -0.00142 -0.00090 0.00037
F24 0.00002 0.00046 -0.00118
F25 -0.00011 0.00080 -0.00033
F26 -0.00192 -0.00275 0.00223
F27 -0.00073 0.00461 0.00258
F28 -0.00289 0.00075 0.00211
F29 0.00019 -0.00009 0.00079
F30 -0.00309 -0.00700 -0.00429
F31 -0.00056 -0.00004 -0.00024
F32 -0.00023 0.00093 -0.00076
F33 0.00022 0.00092 0.00009
F34 0.00045 0.00099 0.00131
F35 -0.00007 -0.00085 -0.00068
F36 -0.00911 0.00129 -0.00161
S1 -0.00261 -0.00024 0.00200
S2 -0.00304 0.00199 -0.00369
S3 -0.00054 0.00273 -0.00213
S4 0.00197 0.00188 0.00187
S5 0.00165 -0.00267 -0.00068
S6 0.00211 -0.00291 0.00108
Ca1 0.00308 -0.00145 0.00056
Ca2 -0.00085 0.00007 -0.00227
Ca3 0.00044 -0.00277 -0.00249
Ca4 -0.00586 0.00107 0.00204
Ca5 -0.00312 0.00053 0.00023
Ca6 -0.01797 -0.01410 0.00736
Sc1 0.00084 0.00050 0.00248
Sc2 -0.00099 0.00060 -0.00101
Sc3 0.00240 -0.00034 -0.00370
Sc4 0.00325 -0.00253 0.00172
Cr1 0.00114 0.00157 -0.00080
Cr2 0.00687 -0.00053 -0.00030
Cr3 -0.00115 -0.00044 0.00125
Cr4 -0.03488 -0.00264 -0.00071

F11 moved by 0.00099 0.01497 -0.00001
F1 -0.00120 -0.00006 0.00245
F2 0.00059 0.00090 0.00065
F3 -0.00064 -0.00048 0.00237
F4 0.00031 0.00293 0.00040
F5 0.00053 -0.00075 0.00150
F6 -0.00043 0.00125 0.00145
F7 0.00302 -0.01268 -0.00101
F8 -0.00412 -0.00837 -0.00073
F9 -0.00019 0.00033 -0.00064
F10 -0.00070 -0.00002 0.00094
F11 -0.02144 -0.09482 -0.04369
F12 -0.00164 0.00638 -0.00680
F13 -0.00178 0.00880 0.01820
F14 0.00112 0.00122 0.00087
F15 -0.00080 0.00110 -0.00485
F16 0.00199 -0.00027 0.00020
F17 0.00123 0.00026 0.00607
F18 0.00167 0.00264 -0.00112
F19 0.00291 0.00145 -0.00399
F20 0.00117 -0.00157 0.00581
F21 0.00052 0.00213 -0.00064
F22 0.00024 -0.00026 0.00204
F23 -0.00092 -0.00299 0.00024
F24 0.00122 -0.00209 -0.00055
F25 0.00028 0.00140 -0.00066
F26 -0.00008 -0.00227 -0.00079
F27 -0.00688 0.00705 0.00143
F28 -0.00297 0.00016 0.00278
F29 -0.00013 0.00066 0.00044
F30 0.01026 0.01010 0.00403
F31 -0.00059 0.00036 -0.00012
F32 0.00056 0.00186 -0.00333
F33 0.00032 0.00099 0.00009
F34 0.00014 0.00009 0.00414
F35 -0.00040 -0.00168 -0.00224
F36 0.00061 -0.00577 -0.00203
S1 -0.00262 0.00092 0.00238
S2 -0.00331 0.00214 -0.00376
S3 -0.00007 0.00255 -0.00218
S4 0.00219 0.00184 0.00227
S5 0.00102 -0.00306 -0.00120
S6 0.00199 -0.00322 0.00119
Ca1 0.00315 -0.00026 -0.00087
Ca2 -0.00072 -0.00339 -0.00575
Ca3 0.00112 -0.00159 -0.00347
Ca4 0.00254 0.01001 -0.00169
Ca5 -0.00284 -0.00342 0.00345
Ca6 0.01040 0.01596 -0.00008
Sc1 -0.00192 -0.00022 0.00477
Sc2 -0.00119 -0.00435 -0.00112
Sc3 0.00172 0.00489 -0.00494
Sc4 0.00369 0.00537 0.00763
Cr1 0.00142 0.00003 -0.00016
Cr2 -0.00124 0.00089 0.00104
Cr3 -0.00180 0.00226 -0.00800
Cr4 0.00286 0.05465 0.02758

F11 moved by -0.00099 -0.01497 0.00001
F1 0.00100 0.00015 -0.00083
F2 -0.00066 -0.00114 -0.00038
F3 -0.00049 -0.00146 0.00016
F4 0.00050 -0.00242 -0.00163
F5 -0.00042 0.00170 -0.00220
F6 -0.00031 0.00007 0.00098
F7 -0.00273 0.01166 0.00142
F8 0.00415 0.00799 0.00160
F9 0.00003 -0.00082 0.00007
F10 -0.00079 -0.00099 0.00067
F11 0.02037 0.09559 0.04876
F12 0.00167 -0.00696 0.00777
F13 0.00006 -0.00729 -0.01721
F14 0.00100 -0.00146 0.00108
F15 0.00024 -0.00112 0.00089
F16 0.00083 0.00203 -0.00187
F17 -0.00384 0.00011 -0.00379
F18 0.00242 -0.00196 0.00086
F19 0.00112 -0.00128 0.00288
F20 0.00066 -0.00004 -0.00405
F21 0.00072 -0.00136 -0.00013
F22 -0.00054 0.00062 -0.00144
F23 0.00000 0.00076 0.00094
F24 0.00050 0.00228 -0.00006
F25 0.00005 0.00055 -0.00008
F26 -0.00075 0.00171 -0.00012
F27 0.00886 -0.00708 -0.00238
F28 -0.00203 0.00095 0.00035
F29 0.00020 -0.00007 0.00066
F30 -0.01088 -0.01013 -0.00259
F31 -0.00086 -0.00006 -0.00074
F32 0.00019 0.00028 0.00277
F33 0.00072 0.00091 -0.00075
F34 0.00041 0.00175 -0.00152
F35 -0.00059 -0.00055 0.00097
F36 -0.00070 0.00631 0.00138
S1 -0.00253 -0.00014 0.00236
S2 -0.00311 0.00134 -0.00349
S3 -0.00073 0.00320 -0.00206
S4 0.00156 0.00166 0.00159
S5 0.00186 -0.00194 -0.00078
S6 0.00249 -0.00276 0.00044
Ca1 0.00345 -0.00243 0.00198
Ca2 -0.00103 0.00369 0.00211
Ca3 0.00031 -0.00368 0.00169
Ca4 -0.00112 -0.00991 0.00094
Ca5 -0.00250 0.00274 -0.00160
Ca6 -0.01093 -0.02146 0.00180
Sc1 -0.00141 -0.00128 0.00069
Sc2 -0.00107 0.00513 -0.00041
Sc3 -0.00132 -0.00315 0.00293
Sc4 0.00014 -0.00249 -0.00938
Cr1 0.00133 0.00232 -0.00050
Cr2 0.00092 -0.00065 -0.00270
Cr3 0.00037 -0.00276 0.00516
Cr4 -0.00661 -0.05662 -0.03320

F11 moved by 0.00208 0.00369 0.01439
F1 -0.00129 0.00122 0.00376
F2 0.00065 0.00074 0.00156
F3 -0.00087 0.00154 0.00361
F4 0.00039 0.00184 -0.00060
F5 0.00024 0.00112 -0.00062
F6 -0.00069 0.00107 0.00261
F7 0.01339 -0.00894 0.01780
F8 -0.01015 -0.00359 0.00984
F9 0.00031 -0.00025 0.00073
F10 -0.00074 -0.00101 0.00151
F11 -0.00893 -0.06762 -0.14014
F12 -0.00134 -0.00185 -0.00205
F13 -0.00212 0.01733 0.02016
F14 0.00099 0.00074 0.00116
F15 -0.00037 0.00066 -0.00791
F16 0.00215 -0.00010 0.00149
F17 0.00115 0.00268 0.00288
F18 0.00212 -0.00009 -0.00064
F19 0.00263 -0.00016 -0.00263
F20 0.00207 0.00151 0.01213
F21 0.00071 0.00156 -0.00048
F22 0.00023 0.00053 0.00339
F23 -0.00012 -0.00259 0.00217
F24 0.00255 -0.00216 0.00145
F25 -0.00063 0.00032 0.00026
F26 -0.00276 -0.00416 0.00245
F27 -0.00679 0.00465 -0.00457
F28 -0.00358 0.00117 0.00455
F29 0.00082 -0.00042 0.00137
F30 0.00862 0.00630 -0.00348
F31 -0.00041 -0.00041 0.00091
F32 0.00047 0.00099 -0.00457
F33 0.00008 0.00107 0.00204
F34 0.00021 0.00003 0.00610
F35 -0.00066 -0.00224 -0.00037
F36 0.00009 -0.00452 -0.00503
S1 -0.00256 0.00058 0.00204
S2 -0.00311 0.00202 -0.00390
S3 -0.00036 0.00250 -0.00216
S4 0.00220 0.00201 0.00200
S5 0.00138 -0.00291 -0.00067
S6 0.00185 -0.00296 0.00147
Ca1 0.00327 -0.00087 -0.00418
Ca2 -0.00067 -0.00416 -0.00846
Ca3 0.00144 -0.00228 -0.00788
Ca4 0.00626 0.00228 0.00501
Ca5 -0.00243 -0.00019 0.00139
Ca6 -0.00519 -0.00301 0.01665
Sc1 -0.00111 0.00466 0.00178
Sc2 -0.00136 -0.00241 -0.00187
Sc3 0.00342 0.00116 -0.00942
Sc4 -0.00079 0.01083 0.00369
Cr1 0.00128 0.00213 -0.00302
Cr2 -0.00081 0.00153 0.00590
Cr3 -0.00483 -0.00228 -0.01207
Cr4 0.00385 0.04445 0.08286

F11 moved by -0.00208 -0.00369 -0.01439
F1 0.00111 -0.00113 -0.00215
F2 -0.00073 -0.00101 -0.00128
F3 -0.00026 -0.00344 -0.00108
F4 0.00042 -0.00133 -0.00062
F5 -0.00013 -0.00020 -0.00003
F6 -0.00005 0.00025 -0.00017
F7 -0.01362 0.00808 -0.01823
F8 0.01044 0.00326 -0.00926
F9 -0.00047 -0.00025 -0.00128
F10 -0.00076 0.00000 0.00009
F11 0.00972 0.07319 0.14927
F12 0.00142 0.00103 0.00326
F13 0.00043 -0.01623 -0.01945
F14 0.00113 -0.00101 0.00080
F15 -0.00019 -0.00071 0.00397
F16 0.00067 0.00188 -0.00318
F17 -0.00375 -0.00224 -0.00071
F18 0.00198 0.00073 0.00039
F19 0.00136 0.00030 0.00160
F20 -0.00025 -0.00300 -0.01011
F21 0.00053 -0.00083 -0.00027
F22 -0.00053 -0.00016 -0.00279
F23 -0.00081 0.00041 -0.00099
F24 -0.00081 0.00233 -0.00204
F25 0.00095 0.00162 -0.00100
F26 0.00190 0.00357 -0.00335
F27 0.00871 -0.00449 0.00386
F28 -0.00142 -0.00004 -0.00143
F29 -0.00073 0.00100 -0.00029
F30 -0.00907 -0.00603 0.00523
F31 -0.00104 0.00069 -0.00178
F32 0.00027 0.00115 0.00399
F33 0.00096 0.00082 -0.00271
F34 0.00036 0.00180 -0.00350
F35 -0.00033 0.00004 -0.00087
F36 -0.00020 0.00510 0.00436
S1 -0.00258 0.00019 0.00270
S2 -0.00332 0.00146 -0.00335
S3 -0.00044 0.00324 -0.00207
S4 0.00155 0.00150 0.00185
S5 0.00151 -0.00210 -0.00130
S6 0.00263 -0.00303 0.00017
Ca1 0.00333 -0.00185 0.00531
Ca2 -0.00109 0.00455 0.00486
Ca3 0.00000 -0.00297 0.00608
Ca4 -0.00518 -0.00211 -0.00539
Ca5 -0.00290 -0.00043 0.00040
Ca6 0.00347 -0.00332 -0.01441
Sc1 -0.00222 -0.00609 0.00371
Sc2 -0.00088 0.00325 0.00030
Sc3 -0.00305 0.00054 0.00744
Sc4 0.00458 -0.00809 -0.00564
Cr1 0.00149 0.00025 0.00235
Cr2 0.00048 -0.00129 -0.00758
Cr3 0.00331 0.00172 0.00924
Cr4 -0.00769 -0.05058 -0.09293

F12 moved by 0.01500 0.00000 0.00000
F1 0.00009 0.00070 0.00122
F2 -0.00052 -0.00083 0.00092
F3 -0.00090 -0.00079 0.00242
F4 0.00066 -0.00041 -0.00193
F5 0.00062 0.00109 -0.00135
F6 -0.00074 0.00032 0.00285
F7 -0.00207 0.01184 -0.00018
F8 -0.00005 -0.00412 -0.00206
F9 -0.00117 -0.00005 -0.00169
F10 -0.00077 -0.00108 0.00217
F11 -0.00302 -0.00187 -0.00015
F12 -0.12813 0.00100 -0.03716
F13 -0.00129 0.00105 0.00047
F14 0.00283 0.00029 0.00109
F15 0.01999 0.00653 -0.01471
F16 0.00124 0.00124 -0.00068
F17 0.00002 -0.00014 0.00482
F18 0.01378 -0.01799 0.00659
F19 0.03584 -0.00327 -0.00822
F20 0.00058 -0.00103 0.00109
F21 -0.00134 0.00064 -0.00044
F22 0.00020 -0.00006 0.00075
F23 0.00420 0.00480 0.00677
F24 0.00093 -0.00012 -0.00006
F25 -0.00025 0.00117 0.00015
F26 -0.00028 0.00003 -0.00044
F27 0.00011 0.00054 -0.00096
F28 -0.00238 0.00156 0.00256
F29 0.00033 0.00043 0.00104
F30 0.00007 0.00044 0.00032
F31 -0.00086 0.00014 -0.00015
F32 0.00058 0.00198 -0.00056
F33 0.00061 0.00116 0.00018
F34 0.00003 0.00076 0.00218
F35 -0.00797 -0.00102 0.01341
F36 0.00216 -0.00165 -0.00050
S1 0.00489 0.00358 0.00734
S2 -0.00348 0.00147 -0.00390
S3 -0.00020 0.00230 -0.00236
S4 0.00168 0.00084 0.00344
S5 -0.00002 -0.00015 -0.00323
S6 0.00228 -0.00297 0.00081
Ca1 0.00420 -0.00291 -0.00366
Ca2 -0.00074 -0.00020 -0.00229
Ca3 0.00064 -0.00280 -0.00197
Ca4 0.00053 -0.00164 0.00276
Ca5 0.00625 0.00006 0.00290
Ca6 0.01791 -0.01420 0.01048
Sc1 -0.00205 -0.00137 0.00167
Sc2 -0.00128 0.00734 -0.00310
Sc3 -0.00306 -0.00203 -0.00001
Sc4 0.03416 0.00890 0.01393
Cr1 0.00249 0.00170 -0.00223
Cr2 -0.00058 0.00029 0.00147
Cr3 -0.00012 0.00044 -0.00377
Cr4 0.00355 -0.00189 0.00200

F12 moved by -0.01500 0.00000 0.00000
F1 -0.00031 -0.00063 0.00039
F2 0.00046 0.00058 -0.00065
F3 -0.00023 -0.00112 0.00010
F4 0.00015 0.00089 0.00070
F5 -0.00051 -0.00017 0.00067
F6 0.00003 0.00100 -0.00043
F7 0.00242 -0.01300 0.00037
F8 0.00008 0.00370 0.00278
F9 0.00104 -0.00045 0.00114
F10 -0.00072 0.00007 -0.00057
F11 0.00296 0.00105 0.00111
F12 0.13113 0.00048 0.04016
F13 -0.00045 0.00046 0.00073
F14 -0.00075 -0.00055 0.00086
F15 -0.02100 -0.00672 0.01114
F16 0.00155 0.00054 -0.00101
F17 -0.00271 0.00054 -0.00252
F18 -0.00985 0.01912 -0.00701
F19 -0.03148 0.00348 0.00693
F20 0.00126 -0.00053 0.00066
F21 0.00262 0.00009 -0.00030
F22 -0.00051 0.00043 -0.00014
F23 -0.00521 -0.00720 -0.00581
F24 0.00081 0.00030 -0.00051
F25 0.00056 0.00076 -0.00090
F26 -0.00057 -0.00062 -0.00045
F27 0.00174 -0.00042 0.00010
F28 -0.00261 -0.00047 0.00054
F29 -0.00024 0.00015 0.00007
F30 -0.00043 -0.00020 0.00128
F31 -0.00059 0.00014 -0.00071
F32 0.00017 0.00014 0.00000
F33 0.00043 0.00074 -0.00083
F34 0.00052 0.00107 0.00044
F35 0.00735 -0.00112 -0.01452
F36 -0.00222 0.00210 -0.00016
S1 -0.00988 -0.00273 -0.00252
S2 -0.00294 0.00204 -0.00335
S3 -0.00061 0.00342 -0.00194
S4 0.00207 0.00266 0.00041
S5 0.00294 -0.00479 0.00128
S6 0.00219 -0.00304 0.00088
Ca1 0.00237 0.00019 0.00481
Ca2 -0.00100 0.00052 -0.00138
Ca3 0.00078 -0.00246 0.00017
Ca4 0.00088 0.00166 -0.00360
Ca5 -0.01131 -0.00041 -0.00151
Ca6 -0.01773 0.00656 -0.00724
Sc1 -0.00127 -0.00007 0.00378
Sc2 -0.00101 -0.00660 0.00159
Sc3 0.00355 0.00387 -0.00196
Sc4 -0.03566 -0.00747 -0.01834
Cr1 0.00022 0.00068 0.00157
Cr2 0.00024 0.00008 -0.00309
Cr3 -0.00131 -0.00099 0.00092
Cr4 -0.00724 0.00221 -0.00415

F12 moved by 0.00099 0.01497 -0.00001
F1 0.00003 0.00149 0.00152
F2 0.00013 0.00158 -0.00073
F3 -0.00043 -0.00208 0.00163
F4 0.00017 0.00309 0.00038
F5 0.00013 0.00197 -0.00045
F6 -0.00030 0.00057 0.00049
F7 0.00567 0.01059 0.00341
F8 -0.00231 0.00425 0.00287
F9 -0.00149 0.00048 -0.00303
F10 -0.00073 -0.00117 0.00190
F11 0.00050 0.00601 -0.00280
F12 -0.00847 -0.05954 0.00072
F13 -0.00094 0.00342 0.00274
F14 0.00180 0.00189 0.00043
F15 0.00491 -0.00237 -0.00536
F16 0.00180 0.00049 0.00055
F17 -0.00145 -0.00053 -0.00255
F18 -0.00907 0.00247 -0.00504
F19 0.00826 -0.00625 0.00073
F20 0.00083 -0.00122 0.00002
F21 -0.00038 0.00294 -0.00134
F22 -0.00040 -0.00015 -0.00004
F23 0.00028 -0.00076 0.00256
F24 0.00060 0.00081 -0.00087
F25 0.00061 0.00175 -0.00063
F26 0.00000 0.00082 -0.00144
F27 -0.00062 0.00208 -0.00114
F28 -0.00298 0.00086 0.00284
F29 -0.00055 0.00107 0.00033
F30 0.00128 0.00204 0.00007
F31 -0.00085 0.00111 -0.00066
F32 0.00053 0.00267 -0.00177
F33 0.00062 0.00153 -0.00065
F34 0.00037 0.00136 0.00104
F35 -0.00216 -0.00882 0.00395
F36 -0.00067 0.00286 -0.00090
S1 0.00306 0.00364 0.00615
S2 -0.00373 0.00060 -0.00379
S3 -0.00069 0.00531 0.00230
S4 0.00154 0.00147 0.00327
S5 -0.00008 -0.00263 -0.00273
S6 0.00361 -0.00150 -0.00152
Ca1 0.00321 -0.00011 -0.00279
Ca2 -0.00116 -0.00313 -0.00150
Ca3 0.00092 -0.00379 -0.00062
Ca4 -0.00033 0.00038 0.00483
Ca5 -0.00055 0.00787 -0.00050
Ca6 -0.01145 0.01303 -0.00404
Sc1 -0.00193 -0.00373 0.00422
Sc2 -0.00023 -0.00473 0.00116
Sc3 0.00092 -0.00152 -0.00591
Sc4 0.01166 0.02783 0.00239
Cr1 0.00217 0.00056 0.00057
Cr2 -0.00018 -0.00560 0.00030
Cr3 -0.00087 0.00039 0.00065
Cr4 -0.00046 -0.01166 -0.00124

F12 moved by -0.00099 -0.01497 0.00001
F1 -0.00023 -0.00139 0.00010
F2 -0.00020 -0.00183 0.00101
F3 -0.00070 0.00016 0.00091
F4 0.00064 -0.00259 -0.00162
F5 -0.00002 -0.00104 -0.00025
F6 -0.00044 0.00074 0.00195
F7 -0.00568 -0.01190 -0.00338
F8 0.00245 -0.00475 -0.00219
F9 0.00131 -0.00097 0.00244
F10 -0.00077 0.00015 -0.00026
F11 -0.00053 -0.00705 0.00388
F12 0.00807 0.05855 0.00035
F13 -0.00080 -0.00192 -0.00156
F14 0.00032 -0.00213 0.00152
F15 -0.00542 0.00245 0.00134
F16 0.00101 0.00129 -0.00223
F17 -0.00122 0.00093 0.00476
F18 0.01297 -0.00184 0.00472
F19 -0.00432 0.00636 -0.00177
F20 0.00100 -0.00034 0.00175
F21 0.00161 -0.00216 0.00056
F22 0.00009 0.00052 0.00066
F23 -0.00118 -0.00139 -0.00132
F24 0.00113 -0.00063 0.00029
F25 -0.00029 0.00019 -0.00011
F26 -0.00086 -0.00140 0.00055
F27 0.00247 -0.00195 0.00028
F28 -0.00202 0.00026 0.00030
F29 0.00063 -0.00048 0.00077
F30 -0.00166 -0.00179 0.00152
F31 -0.00060 -0.00082 -0.00020
F32 0.00022 -0.00053 0.00120
F33 0.00042 0.00038 0.00001
F34 0.00019 0.00048 0.00158
F35 0.00123 0.00666 -0.00492
F36 0.00058 -0.00232 0.00022
S1 -0.00807 -0.00280 -0.00135
S2 -0.00270 0.00286 -0.00346
S3 -0.00013 0.00055 -0.00639
S4 0.00221 0.00204 0.00060
S5 0.00295 -0.00239 0.00076
S6 0.00090 -0.00444 0.00311
Ca1 0.00339 -0.00262 0.00386
Ca2 -0.00060 0.00342 -0.00215
Ca3 0.00051 -0.00149 -0.00119
Ca4 0.00183 -0.00039 -0.00561
Ca5 -0.00444 -0.00812 0.00179
Ca6 0.01031 -0.01953 0.00656
Sc1 -0.00139 0.00226 0.00123
Sc2 -0.00201 0.00554 -0.00271
Sc3 -0.00054 0.00322 0.00394
Sc4 -0.00814 -0.02489 -0.00434
Cr1 0.00059 0.00182 -0.00125
Cr2 -0.00016 0.00591 -0.00192
Cr3 -0.00057 -0.00094 -0.00348
Cr4 -0.00322 0.01207 -0.00085

F12 moved by 0.00208 0.00369 0.01439
F1 0.00006 0.00095 0.00145
F2 -0.00027 -0.00081 0.00074
F3 -0.00098 -0.00050 0.00341
F4 0.00063 -0.00036 -0.00258
F5 0.00008 0.00167 -0.00214
F6 -0.00046 -0.00026 0.00244
F7 0.00076 0.00978 -0.00228
F8 -0.00062 0.00109 -0.00215
F9 0.00085 -0.00164 0.00251
F10 -0.00042 -0.00109 0.00394
F11 -0.00104 -0.00598 -0.00119
F12 -0.05390 -0.01225 -0.08839
F13 -0.00101 0.00087 -0.00022
F14 0.00045 -0.00183 0.00062
F15 -0.00266 -0.00084 -0.01052
F16 0.00058 0.00235 -0.00006
F17 -0.00065 -0.00068 0.00388
F18 0.00684 -0.00929 -0.00145
F19 0.00674 -0.00142 -0.00556
F20 0.00110 -0.00133 0.00205
F21 0.00082 -0.00140 -0.00137
F22 0.00004 -0.00025 0.00137
F23 0.00227 0.00294 0.00356
F24 0.00102 -0.00048 0.00019
F25 -0.00070 0.00115 0.00104
F26 -0.00054 -0.00077 0.00030
F27 0.00020 0.00068 -0.00135
F28 -0.00251 0.00166 0.00302
F29 0.00101 0.00038 0.00186
F30 0.00026 0.00060 -0.00011
F31 -0.00064 -0.00050 0.00021
F32 0.00052 0.00212 -0.00049
F33 0.00044 0.00100 0.00087
F34 0.00001 0.00052 0.00292
F35 0.01001 0.00239 0.03659
F36 0.00101 -0.00212 -0.00105
S1 0.00242 0.00329 0.00739
S2 -0.00373 0.00114 -0.00329
S3 0.00055 0.00550 0.00105
S4 0.00191 0.00085 0.00250
S5 0.00059 -0.00019 -0.00336
S6 0.00268 -0.00260 -0.00171
Ca1 0.00294 -0.00550 -0.00691
Ca2 -0.00090 0.00112 -0.00277
Ca3 0.00063 -0.00236 -0.00308
Ca4 0.00209 0.00243 -0.00167
Ca5 -0.00197 0.00368 0.01201
Ca6 0.00508 -0.00624 0.01389
Sc1 -0.00171 -0.00079 0.00003
Sc2 -0.00125 0.00529 0.00047
Sc3 -0.00042 -0.00398 -0.00121
Sc4 0.02148 0.01100 0.03653
Cr1 0.00072 0.00248 -0.00527
Cr2 -0.00036 0.00019 0.00269
Cr3 -0.00046 0.00072 -0.00528
Cr4 0.00058 -0.00237 0.00595

F12 moved by -0.00208 -0.00369 -0.01439
F1 -0.00027 -0.00086 0.00017
F2 0.00020 0.00055 -0.00045
F3 -0.00015 -0.00143 -0.00087
F4 0.00019 0.00086 0.00133
F5 0.00003 -0.00074 0.00145
F6 -0.00029 0.00159 0.00001
F7 -0.00056 -0.01085 0.00247
F8 0.00069 -0.00149 0.00288
F9 -0.00099 0.00114 -0.00303
F10 -0.00107 0.00010 -0.00236
F11 0.00100 0.00506 0.00213
F12 0.05597 0.01173 0.09189
F13 -0.00073 0.00064 0.00141
F14 0.00167 0.00157 0.00134
F15 0.00217 0.00085 0.00650
F16 0.00225 -0.00059 -0.00160
F17 -0.00200 0.00107 -0.00168
F18 -0.00267 0.00991 0.00127
F19 -0.00297 0.00163 0.00453
F20 0.00074 -0.00024 -0.00028
F21 0.00043 0.00214 0.00062
F22 -0.00035 0.00061 -0.00076
F23 -0.00320 -0.00513 -0.00236
F24 0.00071 0.00067 -0.00078
F25 0.00102 0.00080 -0.00176
F26 -0.00031 0.00019 -0.00119
F27 0.00164 -0.00055 0.00049
F28 -0.00250 -0.00055 0.00012
F29 -0.00092 0.00021 -0.00077
F30 -0.00063 -0.00034 0.00169
F31 -0.00081 0.00079 -0.00106
F32 0.00023 0.00003 -0.00009
F33 0.00060 0.00090 -0.00151
F34 0.00055 0.00130 -0.00029
F35 -0.01142 -0.00468 -0.03938
F36 -0.00109 0.00264 0.00038
S1 -0.00746 -0.00245 -0.00257
S2 -0.00270 0.00233 -0.00396
S3 -0.00133 0.00033 -0.00523
S4 0.00184 0.00264 0.00135
S5 0.00233 -0.00474 0.00136
S6 0.00181 -0.00338 0.00333
Ca1 0.00367 0.00286 0.00804
Ca2 -0.00085 -0.00081 -0.00091
Ca3 0.00080 -0.00291 0.00127
Ca4 -0.00058 -0.00240 0.00089
Ca5 -0.00309 -0.00391 -0.01064
Ca6 -0.00648 -0.00032 -0.01160
Sc1 -0.00161 -0.00067 0.00542
Sc2 -0.00102 -0.00445 -0.00204
Sc3 0.00084 0.00573 -0.00082
Sc4 -0.01995 -0.00877 -0.03908
Cr1 0.00204 -0.00015 0.00458
Cr2 0.00002 0.00012 -0.00428
Cr3 -0.00099 -0.00125 0.00243
Cr4 -0.00425 0.00266 -0.00804

F13 moved by 0.01500 0.00000 0.00000
F1 0.01219 -0.00164 -0.01264
F2 0.00480 0.00383 0.00275
F3 -0.00066 -0.00096 0.00120
F4 0.00146 0.00014 -0.00092
F5 0.00600 -0.00013 0.00039
F6 -0.00032 0.00102 0.00154
F7 0.00072 -0.00665 -0.00371
F8 0.00221 0.00953 0.00817
F9 -0.00020 -0.00030 -0.00022
F10 -0.00077 -0.00045 0.00081
F11 -0.00471 -0.00111 -0.00005
F12 -0.00039 -0.00041 0.00049
F13 -0.04047 0.00050 0.00164
F14 0.00184 -0.00107 0.00101
F15 0.00002 -0.00016 -0.00227
F16 0.00068 0.00233 -0.00194
F17 -0.00135 0.00016 0.00118
F18 0.00215 0.00051 -0.00024
F19 0.00240 0.00041 -0.00055
F20 0.00092 -0.00076 0.00076
F21 0.00019 0.00164 -0.00023
F22 -0.00023 0.00023 -0.00014
F23 0.00074 -0.00050 0.00094
F24 0.00083 0.00009 -0.00031
F25 0.00007 0.00093 -0.00033
F26 -0.00037 -0.00033 -0.00065
F27 0.00357 0.00202 0.00849
F28 -0.00040 0.00063 0.00138
F29 0.00014 0.00024 0.00057
F30 0.00176 -0.00187 -0.00558
F31 -0.00094 0.00011 -0.00029
F32 0.00078 0.00106 -0.00047
F33 0.00041 0.00044 -0.00071
F34 -0.00040 0.00095 0.00209
F35 -0.00074 -0.00111 -0.00037
F36 0.00070 0.00012 -0.00026
S1 -0.00258 0.00044 0.00236
S2 -0.00320 0.00175 -0.00364
S3 -0.00036 0.00278 -0.00210
S4 0.00189 0.00174 0.00192
S5 0.00140 -0.00248 -0.00098
S6 0.00220 -0.00299 0.00088
Ca1 0.00395 -0.00068 -0.00020
Ca2 0.00558 -0.00104 -0.00372
Ca3 -0.00137 -0.00193 -0.00079
Ca4 0.00055 0.00020 0.00014
Ca5 -0.00220 -0.00060 0.00082
Ca6 -0.00095 -0.00394 -0.00002
Sc1 -0.00176 -0.00047 0.00316
Sc2 -0.00461 -0.00200 -0.00007
Sc3 -0.01321 -0.00737 0.00239
Sc4 0.00109 0.00314 -0.00137
Cr1 0.00155 0.00108 -0.00061
Cr2 -0.00747 0.00029 -0.00049
Cr3 -0.00023 -0.00014 -0.00136
Cr4 0.02723 0.00280 0.00218

F13 moved by -0.01500 0.00000 0.00000
F1 -0.01213 0.00164 0.01384
F2 -0.00494 -0.00419 -0.00253
F3 -0.00047 -0.00095 0.00132
F4 -0.00065 0.00035 -0.00030
F5 -0.00594 0.00109 -0.00100
F6 -0.00040 0.00029 0.00089
F7 -0.00046 0.00567 0.00394
F8 -0.00217 -0.00972 -0.00728
F9 0.00006 -0.00020 -0.00035
F10 -0.00072 -0.00055 0.00080
F11 0.00467 0.00011 0.00094
F12 0.00045 -0.00032 0.00064
F13 0.03873 0.00162 0.00068
F14 0.00027 0.00080 0.00094
F15 -0.00059 0.00015 -0.00168
F16 0.00210 -0.00055 0.00025
F17 -0.00131 0.00022 0.00103
F18 0.00194 0.00015 -0.00002
F19 0.00160 -0.00025 -0.00052
F20 0.00092 -0.00080 0.00099
F21 0.00107 -0.00088 -0.00053
F22 -0.00008 0.00015 0.00074
F23 -0.00165 -0.00169 0.00024
F24 0.00090 0.00010 -0.00027
F25 0.00024 0.00101 -0.00042
F26 -0.00049 -0.00025 -0.00025
F27 -0.00177 -0.00187 -0.00918
F28 -0.00457 0.00049 0.00173
F29 -0.00005 0.00034 0.00054
F30 -0.00207 0.00215 0.00729
F31 -0.00051 0.00017 -0.00057
F32 -0.00003 0.00107 -0.00009
F33 0.00062 0.00145 0.00006
F34 0.00096 0.00089 0.00053
F35 -0.00025 -0.00110 -0.00089
F36 -0.00077 0.00042 -0.00040
S1 -0.00257 0.00033 0.00238
S2 -0.00322 0.00173 -0.00361
S3 -0.00045 0.00296 -0.00214
S4 0.00187 0.00176 0.00193
S5 0.00149 -0.00253 -0.00100
S6 0.00228 -0.00299 0.00075
Ca1 0.00265 -0.00203 0.00133
Ca2 -0.00736 0.00145 0.00012
Ca3 0.00278 -0.00333 -0.00097
Ca4 0.00092 -0.00017 -0.00093
Ca5 -0.00313 -0.00007 0.00100
Ca6 -0.00076 -0.00235 0.00216
Sc1 -0.00156 -0.00098 0.00230
Sc2 0.00235 0.00285 -0.00148
Sc3 0.01356 0.00894 -0.00427
Sc4 0.00272 -0.00034 -0.00044
Cr1 0.00117 0.00129 -0.00004
Cr2 0.00714 0.00005 -0.00125
Cr3 -0.00120 -0.00040 -0.00146
Cr4 -0.03097 -0.00318 -0.00550

F13 moved by 0.00099 0.01497 -0.00001
F1 -0.00447 -0.00816 0.00170
F2 0.00611 0.00275 0.00228
F3 -0.00051 -0.00151 0.00106
F4 0.00095 -0.00254 -0.00387
F5 0.00051 -0.00212 -0.00117
F6 -0.00060 0.00216 0.00233
F7 -0.00698 0.01241 0.00282
F8 0.01110 0.01203 0.00533
F9 0.00035 0.00182 0.00039
F10 -0.00063 0.00140 0.00054
F11 -0.00075 0.00755 0.01593
F12 0.00029 0.00227 -0.00004
F13 -0.00411 -0.10330 -0.10352
F14 -0.00095 0.00322 0.00010
F15 -0.00071 0.00136 -0.00134
F16 0.00283 0.00182 -0.00344
F17 -0.00133 0.00034 0.00349
F18 0.00207 0.00543 -0.00140
F19 0.00163 0.00249 -0.00146
F20 0.00138 -0.00087 0.00278
F21 0.00301 0.00682 -0.00140
F22 -0.00009 -0.00025 0.00135
F23 -0.00106 -0.00081 -0.00097
F24 0.00114 -0.00051 0.00085
F25 -0.00035 0.00109 0.00056
F26 -0.00091 -0.00124 0.00139
F27 0.00469 -0.00742 -0.00244
F28 -0.00222 -0.00138 0.00024
F29 0.00052 0.00047 0.00138
F30 -0.00542 -0.00689 -0.00051
F31 0.00057 0.00143 0.00160
F32 0.00031 0.00058 0.00166
F33 -0.00140 0.00189 0.00385
F34 0.00045 -0.00196 0.00564
F35 0.00023 0.00093 -0.00169
F36 0.00032 -0.00107 0.00036
S1 -0.00261 0.00031 0.00221
S2 -0.00316 0.00200 -0.00370
S3 -0.00037 0.00267 -0.00178
S4 0.00199 0.00168 0.00191
S5 0.00143 -0.00225 -0.00088
S6 0.00207 -0.00305 0.00093
Ca1 0.00416 -0.00259 0.00415
Ca2 -0.00005 0.00927 -0.00227
Ca3 0.00018 -0.00015 -0.00448
Ca4 0.00300 -0.00073 -0.00498
Ca5 -0.00244 -0.00707 0.00273
Ca6 -0.00392 -0.00845 -0.00116
Sc1 -0.00147 -0.00067 -0.00244
Sc2 -0.00415 -0.00598 0.00320
Sc3 -0.00714 0.00919 0.00812
Sc4 0.00374 -0.00901 0.00119
Cr1 0.00087 -0.00215 -0.00278
Cr2 -0.00020 0.00589 0.00097
Cr3 -0.00047 0.00130 -0.00597
Cr4 0.00272 0.07955 0.07062

F13 moved by -0.00099 -0.01497 0.00001
F1 0.00415 0.00834 0.00005
F2 -0.00628 -0.00299 -0.00205
F3 -0.00062 -0.00041 0.00148
F4 -0.00014 0.00309 0.00268
F5 -0.00038 0.00303 0.00047
F6 -0.00014 -0.00085 0.00009
F7 0.00708 -0.01327 -0.00250
F8 -0.01077 -0.01216 -0.00435
F9 -0.00052 -0.00235 -0.00096
F10 -0.00087 -0.00242 0.00107
F11 0.00071 -0.00849 -0.01483
F12 -0.00024 -0.00301 0.00117
F13 0.00228 0.10341 0.10090
F14 0.00310 -0.00350 0.00187
F15 0.00013 -0.00137 -0.00261
F16 0.00000 -0.00006 0.00174
F17 -0.00133 0.00006 -0.00127
F18 0.00201 -0.00478 0.00114
F19 0.00238 -0.00234 0.00039
F20 0.00046 -0.00068 -0.00102
F21 -0.00183 -0.00619 0.00065
F22 -0.00023 0.00062 -0.00074
F23 0.00012 -0.00143 0.00214
F24 0.00059 0.00071 -0.00144
F25 0.00067 0.00084 -0.00130
F26 0.00006 0.00067 -0.00230
F27 -0.00290 0.00754 0.00142
F28 -0.00277 0.00249 0.00291
F29 -0.00044 0.00011 -0.00030
F30 0.00506 0.00712 0.00198
F31 -0.00205 -0.00115 -0.00249
F32 0.00044 0.00156 -0.00228
F33 0.00249 0.00001 -0.00455
F34 0.00010 0.00384 -0.00301
F35 -0.00121 -0.00315 0.00042
F36 -0.00039 0.00156 -0.00104
S1 -0.00253 0.00046 0.00254
S2 -0.00327 0.00148 -0.00355
S3 -0.00043 0.00307 -0.00246
S4 0.00176 0.00183 0.00194
S5 0.00146 -0.00276 -0.00110
S6 0.00242 -0.00293 0.00071
Ca1 0.00244 -0.00006 -0.00304
Ca2 -0.00161 -0.00992 -0.00230
Ca3 0.00126 -0.00517 0.00267
Ca4 -0.00150 0.00076 0.00418
Ca5 -0.00290 0.00646 -0.00093
Ca6 0.00219 0.00216 0.00330
Sc1 -0.00185 -0.00078 0.00797
Sc2 0.00194 0.00676 -0.00478
Sc3 0.00760 -0.00730 -0.01017
Sc4 0.00008 0.01184 -0.00297
Cr1 0.00191 0.00454 0.00214
Cr2 -0.00013 -0.00562 -0.00254
Cr3 -0.00098 -0.00185 0.00313
Cr4 -0.00640 -0.07736 -0.06827

F13 moved by 0.00208 0.00369 0.01439
F1 -0.01579 -0.00398 0.00845
F2 0.00730 0.00632 -0.00023
F3 -0.00053 -0.00167 0.00256
F4 0.00113 -0.00437 -0.00546
F5 -0.00002 0.00060 -0.00740
F6 -0.00050 0.00203 0.00164
F7 -0.00848 0.01160 -0.00655
F8 0.01138 0.00814 -0.00720
F9 0.00041 0.00213 0.00014
F10 -0.00056 0.00041 0.00123
F11 -0.00114 0.01872 0.01989
F12 -0.00009 0.00236 -0.00094
F13 -0.00626 -0.12760 -0.21180
F14 -0.00093 0.00296 -0.00123
F15 -0.00063 0.00173 -0.00222
F16 -0.00009 -0.00204 -0.00145
F17 -0.00158 0.00035 0.00545
F18 0.00196 0.00479 -0.00170
F19 0.00184 0.00213 -0.00225
F20 0.00217 -0.00082 0.00464
F21 0.00192 0.00450 -0.00321
F22 -0.00027 -0.00022 0.00285
F23 -0.00199 -0.00264 -0.00261
F24 0.00088 0.00061 0.00196
F25 -0.00066 0.00112 0.00125
F26 -0.00101 -0.00098 0.00287
F27 0.01512 -0.00488 0.01030
F28 -0.00153 -0.00206 0.00155
F29 0.00081 0.00051 0.00195
F30 -0.01199 -0.00496 0.00758
F31 0.00077 0.00265 0.00206
F32 0.00030 0.00027 0.00444
F33 -0.00155 0.00326 0.00563
F34 0.00035 -0.00132 0.01171
F35 0.00041 -0.00022 -0.00280
F36 0.00034 0.00090 0.00065
S1 -0.00271 0.00030 0.00258
S2 -0.00323 0.00177 -0.00344
S3 -0.00018 0.00314 -0.00164
S4 0.00191 0.00166 0.00177
S5 0.00136 -0.00180 -0.00119
S6 0.00224 -0.00303 0.00011
Ca1 0.00230 0.00306 0.00032
Ca2 0.00011 0.00129 0.00301
Ca3 0.00014 -0.00254 -0.00787
Ca4 0.00438 -0.00231 -0.00813
Ca5 -0.00250 -0.00539 0.00398
Ca6 -0.00540 -0.01046 0.00053
Sc1 -0.00122 -0.00186 -0.00672
Sc2 -0.00343 -0.00581 0.00827
Sc3 0.00529 0.01426 0.01401
Sc4 0.00385 -0.00774 0.00466
Cr1 0.00066 -0.00257 -0.00353
Cr2 -0.00144 0.00492 0.00321
Cr3 0.00022 0.00107 -0.01219
Cr4 0.00633 0.09171 0.16049

F13 moved by -0.00208 -0.00369 -0.01439
F1 0.01578 0.00413 -0.00678
F2 -0.00747 -0.00662 0.00055
F3 -0.00060 -0.00022 0.00000
F4 -0.00031 0.00487 0.00420
F5 0.00015 0.00032 0.00664
F6 -0.00025 -0.00070 0.00082
F7 0.00861 -0.01265 0.00647
F8 -0.01119 -0.00862 0.00763
F9 -0.00057 -0.00265 -0.00069
F10 -0.00094 -0.00144 0.00038
F11 0.00108 -0.01922 -0.01853
F12 0.00014 -0.00308 0.00204
F13 0.00410 0.12072 0.20048
F14 0.00306 -0.00319 0.00323
F15 0.00006 -0.00173 -0.00177
F16 0.00290 0.00377 -0.00019
F17 -0.00107 0.00006 -0.00323
F18 0.00213 -0.00411 0.00143
F19 0.00217 -0.00197 0.00115
F20 -0.00034 -0.00074 -0.00285
F21 -0.00066 -0.00368 0.00249
F22 -0.00003 0.00060 -0.00222
F23 0.00105 0.00039 0.00378
F24 0.00085 -0.00043 -0.00255
F25 0.00097 0.00081 -0.00198
F26 0.00016 0.00039 -0.00376
F27 -0.01298 0.00487 -0.01092
F28 -0.00348 0.00319 0.00162
F29 -0.00072 0.00006 -0.00086
F30 0.01142 0.00508 -0.00593
F31 -0.00224 -0.00238 -0.00292
F32 0.00045 0.00185 -0.00504
F33 0.00264 -0.00135 -0.00631
F34 0.00020 0.00318 -0.00921
F35 -0.00139 -0.00200 0.00153
F36 -0.00042 -0.00040 -0.00135
S1 -0.00244 0.00047 0.00216
S2 -0.00320 0.00171 -0.00381
S3 -0.00063 0.00260 -0.00259
S4 0.00184 0.00185 0.00208
S5 0.00153 -0.00321 -0.00078
S6 0.00224 -0.00295 0.00153
Ca1 0.00429 -0.00573 0.00074
Ca2 -0.00173 -0.00242 -0.00799
Ca3 0.00131 -0.00276 0.00602
Ca4 -0.00283 0.00231 0.00728
Ca5 -0.00283 0.00472 -0.00217
Ca6 0.00360 0.00408 0.00169
Sc1 -0.00210 0.00045 0.01219
Sc2 0.00115 0.00652 -0.00987
Sc3 -0.00465 -0.01232 -0.01617
Sc4 -0.00003 0.01054 -0.00639
Cr1 0.00212 0.00497 0.00284
Cr2 0.00109 -0.00456 -0.00461
Cr3 -0.00169 -0.00167 0.00936
Cr4 -0.01014 -0.08171 -0.14883

F14 moved by 0.01500 0.00000 0.00000
F1 -0.00245 -0.00094 0.00054
F2 0.00796 0.01000 -0.00873
F3 -0.00054 -0.00118 0.00135
F4 0.00075 0.00939 0.01084
F5 -0.00041 0.00165 -0.00103
F6 0.01200 -0.00860 -0.01554
F7 0.00051 -0.00087 0.00003
F8 -0.00007 -0.00002 0.00018
F9 0.01023 0.00363 0.00927
F10 -0.00015 -0.00076 0.00078
F11 0.00004 -0.00040 0.00040
F12 0.00182 0.00026 -0.00048
F13 -0.00007 -0.00133 -0.00106
F14 -0.20275 -0.01127 -0.02254
F15 -0.00044 -0.00022 -0.00175
F16 0.00110 0.00111 -0.00099
F17 -0.00151 0.00023 0.00147
F18 0.00726 -0.01360 0.00517
F19 -0.00072 0.00110 -0.00159
F20 0.00121 -0.00075 0.00101
F21 0.06187 -0.00506 -0.00570
F22 -0.00048 0.00018 0.00035
F23 -0.00056 -0.00105 0.00039
F24 0.00086 0.00018 0.00001
F25 0.00109 0.00109 -0.00044
F26 -0.00062 -0.00039 -0.00014
F27 -0.00015 0.00032 -0.00066
F28 -0.00250 0.00086 0.00134
F29 0.00013 0.00036 0.00041
F30 0.00082 0.00072 0.00073
F31 0.00123 0.00033 -0.00052
F32 0.00028 0.00107 0.00115
F33 -0.00181 0.00083 0.00211
F34 0.00110 -0.00099 0.00378
F35 0.00301 0.00032 -0.00067
F36 -0.00014 0.00155 0.00019
S1 -0.00297 0.00019 0.00124
S2 -0.00317 0.00174 -0.00356
S3 -0.00118 0.00296 -0.00192
S4 0.00163 0.00159 0.00147
S5 0.00238 -0.00162 -0.00100
S6 0.00239 -0.00299 0.00065
Ca1 0.00287 -0.00139 0.00047
Ca2 -0.00025 0.00298 -0.00224
Ca3 0.00146 -0.00363 0.00186
Ca4 0.00059 -0.00014 -0.00093
Ca5 -0.00191 -0.00214 0.00320
Ca6 -0.00049 -0.00375 0.00138
Sc1 -0.00111 -0.00138 0.00012
Sc2 0.10921 0.01523 0.02247
Sc3 0.00182 0.00010 0.00015
Sc4 0.00068 0.00723 -0.00013
Cr1 -0.00764 0.00206 0.00290
Cr2 0.00071 -0.00515 -0.00373
Cr3 -0.00039 0.00004 -0.00266
Cr4 -0.00234 0.00034 0.00057

F14 moved by -0.01500 0.00000 0.00000
F1 0.00222 0.00094 0.00110
F2 -0.00797 -0.00998 0.00875
F3 -0.00059 -0.00074 0.00117
F4 -0.00008 -0.00872 -0.01185
F5 0.00050 -0.00071 0.00033
F6 -0.01258 0.00967 0.01758
F7 -0.00030 -0.00016 0.00013
F8 0.00015 -0.00039 0.00053
F9 -0.01037 -0.00422 -0.00996
F10 -0.00134 -0.00026 0.00082
F11 -0.00007 -0.00051 0.00059
F12 -0.00176 -0.00099 0.00162
F13 -0.00164 0.00284 0.00226
F14 0.19497 0.01008 0.02252
F15 -0.00014 0.00022 -0.00220
F16 0.00172 0.00065 -0.00070
F17 -0.00115 0.00016 0.00075
F18 -0.00321 0.01395 -0.00532
F19 0.00471 -0.00091 0.00049
F20 0.00063 -0.00081 0.00075
F21 -0.06106 0.00571 0.00524
F22 0.00017 0.00019 0.00026
F23 -0.00038 -0.00117 0.00078
F24 0.00088 0.00000 -0.00058
F25 -0.00075 0.00085 -0.00032
F26 -0.00025 -0.00020 -0.00073
F27 0.00200 -0.00020 -0.00021
F28 -0.00250 0.00026 0.00178
F29 -0.00007 0.00022 0.00069
F30 -0.00119 -0.00047 0.00087
F31 -0.00267 -0.00005 -0.00037
F32 0.00046 0.00105 -0.00169
F33 0.00287 0.00104 -0.00262
F34 -0.00053 0.00286 -0.00121
F35 -0.00399 -0.00254 -0.00061
F36 0.00006 -0.00101 -0.00085
S1 -0.00215 0.00058 0.00347
S2 -0.00326 0.00174 -0.00369
S3 0.00034 0.00280 -0.00233
S4 0.00212 0.00192 0.00238
S5 0.00053 -0.00337 -0.00096
S6 0.00211 -0.00300 0.00097
Ca1 0.00374 -0.00130 0.00066
Ca2 -0.00240 -0.00203 -0.00191
Ca3 0.00004 -0.00164 -0.00362
Ca4 0.00091 0.00016 0.00011
Ca5 -0.00414 0.00072 -0.00126
Ca6 -0.00125 -0.00257 0.00078
Sc1 -0.00222 -0.00010 0.00524
Sc2 -0.09964 -0.01307 -0.02162
Sc3 -0.00138 0.00168 -0.00212
Sc4 0.00318 -0.00438 -0.00164
Cr1 0.01033 0.00032 -0.00348
Cr2 -0.00102 0.00542 0.00208
Cr3 -0.00107 -0.00058 -0.00016
Cr4 -0.00135 0.00002 -0.00267

F14 moved by 0.00099 0.01497 -0.00001
F1 0.00150 0.00709 -0.00101
F2 0.00298 -0.00059 -0.00042
F3 -0.00077 0.00016 0.00125
F4 0.00465 0.00184 0.00559
F5 0.00027 0.00176 0.00017
F6 -0.00614 -0.00201 0.00422
F7 -0.00081 0.00237 -0.00038
F8 0.00031 0.00149 0.00069
F9 0.00630 -0.00148 0.00704
F10 -0.00063 -0.00018 0.00125
F11 0.00009 0.00087 0.00104
F12 0.00055 0.00164 -0.00182
F13 -0.00176 0.00404 0.00294
F14 -0.02173 -0.04251 0.00025
F15 -0.00020 0.00100 -0.00357
F16 0.00031 0.00293 -0.00134
F17 -0.00123 0.00077 -0.00005
F18 -0.00411 -0.00050 -0.00196
F19 0.00012 0.00370 -0.00313
F20 0.00076 -0.00040 0.00025
F21 0.00969 -0.00669 0.00018
F22 -0.00024 0.00067 -0.00051
F23 0.00062 0.00179 0.00127
F24 0.00082 -0.00005 -0.00059
F25 -0.00091 0.00005 0.00070
F26 -0.00042 -0.00050 -0.00085
F27 0.00061 0.00076 0.00016
F28 -0.00176 0.00218 0.00119
F29 0.00149 -0.00080 0.00140
F30 0.00014 0.00052 0.00118
F31 -0.00112 -0.00305 -0.00135
F32 0.00032 0.00054 0.00078
F33 0.00057 -0.00113 -0.00515
F34 0.00005 0.00271 -0.00179
F35 0.00260 0.00255 0.00054
F36 -0.00007 0.00186 0.00011
S1 -0.00262 -0.00026 0.00103
S2 -0.00314 0.00157 -0.00337
S3 -0.00125 0.00375 -0.00241
S4 0.00183 0.00150 0.00128
S5 0.00244 -0.00122 -0.00072
S6 0.00237 -0.00316 0.00034
Ca1 0.00342 -0.00467 -0.00015
Ca2 -0.00285 0.01120 -0.00240
Ca3 -0.00037 -0.00312 0.00285
Ca4 0.00078 -0.00136 0.00050
Ca5 -0.00139 0.01133 0.00014
Ca6 -0.00094 -0.00612 0.00315
Sc1 -0.00141 0.00270 0.00343
Sc2 0.01208 0.02262 0.00035
Sc3 -0.00098 -0.00830 -0.00148
Sc4 0.00259 -0.00502 0.00111
Cr1 -0.00053 0.00456 -0.00496
Cr2 -0.00073 -0.00301 -0.00487
Cr3 -0.00092 -0.00184 0.00117
Cr4 -0.00105 -0.00455 -0.00328

F14 moved by -0.00099 -0.01497 0.00001
F1 -0.00169 -0.00692 0.00258
F2 -0.00303 0.00025 0.00075
F3 -0.00036 -0.00208 0.00127
F4 -0.00379 -0.00145 -0.00685
F5 -0.00015 -0.00084 -0.00084
F6 0.00534 0.00346 -0.00169
F7 0.00103 -0.00341 0.00054
F8 -0.00024 -0.00193 0.00003
F9 -0.00652 0.00104 -0.00768
F10 -0.00087 -0.00081 0.00035
F11 -0.00013 -0.00180 -0.00005
F12 -0.00052 -0.00240 0.00299
F13 0.00000 -0.00253 -0.00174
F14 0.02580 0.04351 0.00197
F15 -0.00037 -0.00101 -0.00037
F16 0.00251 -0.00117 -0.00035
F17 -0.00144 -0.00037 0.00228
F18 0.00829 0.00129 0.00171
F19 0.00394 -0.00359 0.00209
F20 0.00108 -0.00116 0.00152
F21 -0.00851 0.00758 -0.00099
F22 -0.00007 -0.00030 0.00113
F23 -0.00155 -0.00402 -0.00010
F24 0.00092 0.00022 0.00000
F25 0.00122 0.00189 -0.00142
F26 -0.00044 -0.00009 -0.00004
F27 0.00125 -0.00064 -0.00101
F28 -0.00322 -0.00108 0.00193
F29 -0.00140 0.00139 -0.00031
F30 -0.00053 -0.00028 0.00041
F31 -0.00035 0.00333 0.00049
F32 0.00043 0.00159 -0.00135
F33 0.00048 0.00301 0.00454
F34 0.00050 -0.00088 0.00440
F35 -0.00365 -0.00482 -0.00183
F36 0.00000 -0.00136 -0.00078
S1 -0.00252 0.00105 0.00370
S2 -0.00329 0.00191 -0.00388
S3 0.00044 0.00199 -0.00181
S4 0.00192 0.00201 0.00257
S5 0.00044 -0.00379 -0.00124
S6 0.00211 -0.00282 0.00130
Ca1 0.00319 0.00199 0.00130
Ca2 0.00062 -0.01048 -0.00167
Ca3 0.00179 -0.00212 -0.00466
Ca4 0.00071 0.00139 -0.00132
Ca5 -0.00495 -0.01338 0.00191
Ca6 -0.00080 -0.00019 -0.00103
Sc1 -0.00192 -0.00415 0.00199
Sc2 -0.01473 -0.02228 -0.00198
Sc3 0.00137 0.01006 -0.00051
Sc4 0.00124 0.00778 -0.00293
Cr1 0.00335 -0.00222 0.00424
Cr2 0.00038 0.00340 0.00325
Cr3 -0.00052 0.00130 -0.00400
Cr4 -0.00261 0.00495 0.00116

F14 moved by 0.00208 0.00369 0.01439
F1 -0.00112 -0.00202 -0.00048
F2 0.00159 0.00308 -0.00526
F3 -0.00051 -0.00160 0.00158
F4 0.00662 0.00761 0.00746
F5 -0.00019 0.00172 -0.00169
F6 -0.00875 0.00148 0.00107
F7 0.00003 -0.00017 -0.00022
F8 0.00024 0.00011 -0.00015
F9 0.00973 0.00421 0.00692
F10 -0.00036 0.00164 0.00150
F11 -0.00009 -0.00021 0.00083
F12 0.00049 -0.00032 -0.00041
F13 -0.00096 0.00045 -0.00105
F14 -0.05079 -0.01152 -0.04455
F15 -0.00024 -0.00025 -0.00202
F16 0.00114 0.00111 -0.00112
F17 -0.00144 -0.00027 0.00212
F18 0.00511 -0.00617 -0.00007
F19 0.00109 0.00038 -0.00176
F20 0.00112 -0.00122 0.00145
F21 0.00915 -0.00224 -0.00324
F22 -0.00021 -0.00044 0.00079
F23 -0.00055 -0.00096 -0.00001
F24 0.00132 -0.00091 0.00062
F25 -0.00040 0.00129 0.00136
F26 -0.00092 -0.00109 0.00096
F27 0.00025 0.00104 -0.00029
F28 -0.00239 0.00025 0.00124
F29 0.00084 0.00065 0.00220
F30 0.00054 0.00090 0.00091
F31 -0.00001 -0.00086 -0.00006
F32 0.00034 0.00144 0.00284
F33 0.00009 -0.00090 0.00818
F34 0.00050 -0.00063 0.00289
F35 0.00064 -0.00036 -0.00176
F36 -0.00003 0.00158 0.00042
S1 -0.00344 -0.00018 0.00519
S2 -0.00321 0.00179 -0.00321
S3 0.00072 0.00270 -0.00237
S4 0.00169 0.00145 0.00226
S5 0.00091 -0.00264 -0.00269
S6 0.00213 -0.00329 0.00018
Ca1 0.00314 -0.00222 0.00055
Ca2 -0.00053 0.00258 0.00657
Ca3 0.00178 -0.00007 -0.00075
Ca4 0.00062 0.00072 -0.00193
Ca5 -0.00306 0.00018 0.01027
Ca6 -0.00076 -0.00283 0.00126
Sc1 -0.00175 -0.00169 -0.00527
Sc2 0.03166 0.00786 0.01917
Sc3 0.00097 0.00067 0.00160
Sc4 0.00152 0.00370 0.00148
Cr1 -0.00157 0.00002 -0.00566
Cr2 -0.00022 -0.00565 -0.00448
Cr3 -0.00066 0.00167 -0.00323
Cr4 -0.00164 -0.00159 -0.00016

F14 moved by -0.00208 -0.00369 -0.01439
F1 0.00091 0.00208 0.00211
F2 -0.00170 -0.00336 0.00557
F3 -0.00062 -0.00031 0.00095
F4 -0.00560 -0.00697 -0.00855
F5 0.00030 -0.00078 0.00098
F6 0.00811 -0.00017 0.00142
F7 0.00017 -0.00085 0.00038
F8 -0.00016 -0.00053 0.00086
F9 -0.01014 -0.00486 -0.00767
F10 -0.00113 -0.00267 0.00011
F11 0.00006 -0.00070 0.00015
F12 -0.00044 -0.00040 0.00152
F13 -0.00078 0.00105 0.00223
F14 0.05261 0.01118 0.04733
F15 -0.00033 0.00026 -0.00195
F16 0.00168 0.00065 -0.00056
F17 -0.00122 0.00066 0.00009
F18 -0.00102 0.00686 -0.00023
F19 0.00291 -0.00021 0.00067
F20 0.00072 -0.00034 0.00032
F21 -0.00784 0.00301 0.00248
F22 -0.00010 0.00082 -0.00017
F23 -0.00038 -0.00125 0.00119
F24 0.00040 0.00111 -0.00120
F25 0.00070 0.00065 -0.00211
F26 0.00008 0.00052 -0.00185
F27 0.00160 -0.00091 -0.00058
F28 -0.00260 0.00087 0.00189
F29 -0.00075 -0.00008 -0.00109
F30 -0.00090 -0.00064 0.00068
F31 -0.00145 0.00116 -0.00079
F32 0.00040 0.00068 -0.00342
F33 0.00096 0.00287 -0.00900
F34 0.00006 0.00248 -0.00027
F35 -0.00161 -0.00183 0.00051
F36 -0.00005 -0.00105 -0.00109
S1 -0.00172 0.00092 -0.00041
S2 -0.00322 0.00170 -0.00404
S3 -0.00151 0.00304 -0.00186
S4 0.00206 0.00205 0.00159
S5 0.00198 -0.00237 0.00070
S6 0.00236 -0.00269 0.00146
Ca1 0.00347 -0.00048 0.00056
Ca2 -0.00138 -0.00208 -0.01034
Ca3 -0.00036 -0.00521 -0.00109
Ca4 0.00087 -0.00070 0.00112
Ca5 -0.00226 -0.00083 -0.00847
Ca6 -0.00097 -0.00349 0.00092
Sc1 -0.00157 0.00025 0.01076
Sc2 -0.03357 -0.00720 -0.02129
Sc3 -0.00056 0.00110 -0.00357
Sc4 0.00231 -0.00096 -0.00325
Cr1 0.00435 0.00233 0.00499
Cr2 -0.00010 0.00593 0.00286
Cr3 -0.00079 -0.00223 0.00039
Cr4 -0.00203 0.00194 -0.00192

F15 moved by 0.01500 0.00000 0.00000
F1 -0.00012 -0.00009 0.00068
F2 0.00005 0.00012 -0.00007
F3 -0.00020 -0.00159 0.00047
F4 0.00028 0.00112 0.00021
F5 -0.00022 0.00021 0.00047
F6 -0.00035 0.00083 0.00085
F7 0.00298 -0.00855 -0.00459
F8 0.00164 0.00169 0.00196
F9 -0.00005 -0.00007 -0.00052
F10 -0.00073 -0.00033 0.00040
F11 0.00686 -0.00152 -0.00033
F12 0.02070 0.00357 -0.00608
F13 -0.00057 0.00031 0.00030
F14 0.00091 -0.00003 0.00102
F15 -0.07836 -0.00378 0.01524
F16 0.00169 0.00065 -0.00086
F17 0.00420 0.00290 -0.01123
F18 0.00056 0.00445 -0.00116
F19 0.00862 -0.00658 0.01816
F20 0.00221 -0.00068 0.00136
F21 0.00087 0.00059 -0.00037
F22 -0.00118 0.00048 0.00019
F23 -0.00305 -0.00306 -0.00079
F24 0.00067 0.00090 -0.00063
F25 0.00031 0.00102 -0.00059
F26 -0.00074 -0.00176 0.00039
F27 0.00205 -0.00028 -0.00006
F28 -0.00258 0.00023 0.00131
F29 -0.00017 0.00024 0.00038
F30 -0.00095 -0.00018 0.00110
F31 -0.00066 0.00032 -0.00052
F32 0.00029 0.00130 -0.00074
F33 0.00043 0.00097 -0.00050
F34 0.00065 0.00129 0.00011
F35 0.00286 -0.00067 -0.00312
F36 -0.00091 0.01091 -0.00125
S1 -0.00127 -0.00031 0.00137
S2 -0.00308 0.00246 -0.00307
S3 -0.00079 0.00171 -0.00143
S4 0.00219 0.00199 0.00203
S5 0.00172 -0.00244 -0.00060
S6 0.00201 -0.00297 0.00074
Ca1 0.00299 -0.00051 0.00231
Ca2 -0.00092 -0.00002 -0.00144
Ca3 0.00069 -0.00278 -0.00078
Ca4 0.00876 -0.00328 0.00509
Ca5 -0.00592 -0.00075 0.00109
Ca6 0.01053 -0.00043 0.00052
Sc1 -0.00083 -0.00081 0.00346
Sc2 -0.00078 -0.00152 -0.00056
Sc3 0.00113 0.00151 -0.00208
Sc4 0.02201 0.00316 -0.01714
Cr1 0.00127 0.00084 0.00038
Cr2 0.00042 -0.00273 -0.00279
Cr3 -0.00223 -0.00148 0.00329
Cr4 -0.00571 0.00347 -0.00158

F15 moved by -0.01500 0.00000 0.00000
F1 -0.00008 0.00018 0.00094
F2 -0.00013 -0.00038 0.00036
F3 -0.00093 -0.00032 0.00206
F4 0.00054 -0.00063 -0.00145
F5 0.00034 0.00072 -0.00116
F6 -0.00036 0.00048 0.00159
F7 -0.00287 0.00755 0.00471
F8 -0.00157 -0.00216 -0.00130
F9 -0.00009 -0.00043 -0.00005
F10 -0.00077 -0.00068 0.00122
F11 -0.00694 0.00043 0.00134
F12 -0.02031 -0.00407 0.00682
F13 -0.00118 0.00119 0.00088
F14 0.00121 -0.00022 0.00093
F15 0.08060 0.00426 -0.01844
F16 0.00112 0.00113 -0.00083
F17 -0.00693 -0.00256 0.01373
F18 0.00352 -0.00386 0.00094
F19 -0.00461 0.00685 -0.01958
F20 -0.00040 -0.00088 0.00040
F21 0.00036 0.00017 -0.00039
F22 0.00088 -0.00011 0.00042
F23 0.00214 0.00086 0.00198
F24 0.00107 -0.00073 0.00006
F25 0.00000 0.00091 -0.00015
F26 -0.00011 0.00121 -0.00129
F27 -0.00019 0.00041 -0.00081
F28 -0.00240 0.00089 0.00182
F29 0.00026 0.00034 0.00073
F30 0.00056 0.00042 0.00049
F31 -0.00079 -0.00005 -0.00034
F32 0.00045 0.00083 0.00018
F33 0.00061 0.00093 -0.00015
F34 -0.00010 0.00055 0.00253
F35 -0.00398 -0.00156 0.00196
F36 0.00093 -0.01039 0.00059
S1 -0.00392 0.00111 0.00339
S2 -0.00336 0.00101 -0.00418
S3 -0.00001 0.00405 -0.00281
S4 0.00155 0.00151 0.00184
S5 0.00117 -0.00256 -0.00139
S6 0.00248 -0.00301 0.00088
Ca1 0.00361 -0.00221 -0.00121
Ca2 -0.00083 0.00033 -0.00222
Ca3 0.00074 -0.00249 -0.00103
Ca4 -0.00736 0.00327 -0.00586
Ca5 0.00060 0.00006 0.00078
Ca6 -0.01503 -0.00646 0.00150
Sc1 -0.00250 -0.00064 0.00199
Sc2 -0.00147 0.00236 -0.00099
Sc3 -0.00076 0.00023 0.00012
Sc4 -0.01822 -0.00032 0.01501
Cr1 0.00145 0.00154 -0.00105
Cr2 -0.00076 0.00305 0.00117
Cr3 0.00080 0.00094 -0.00619
Cr4 0.00211 -0.00307 -0.00046

F15 moved by 0.00099 0.01497 -0.00001
F1 -0.00014 0.00021 0.00093
F2 0.00029 0.00121 -0.00067
F3 -0.00020 -0.00264 0.00091
F4 0.00000 0.00398 0.00118
F5 0.00043 0.00057 0.00153
F6 -0.00016 0.00105 0.00015
F7 -0.00507 0.00188 0.00834
F8 -0.00029 -0.00066 0.00195
F9 -0.00027 0.00027 -0.00105
F10 -0.00064 -0.00010 0.00095
F11 -0.00283 0.00082 0.00129
F12 0.00799 -0.00300 -0.00097
F13 -0.00100 0.00211 0.00205
F14 0.00082 0.00090 0.00048
F15 -0.00951 -0.05879 0.03229
F16 0.00186 -0.00001 -0.00027
F17 0.00112 -0.00208 -0.00200
F18 0.00281 0.00644 -0.00608
F19 -0.00354 -0.00381 -0.00575
F20 -0.00083 -0.00163 -0.00076
F21 0.00083 0.00165 -0.00095
F22 0.00019 -0.00053 -0.00096
F23 -0.00172 -0.00407 -0.00004
F24 0.00097 0.00043 -0.00114
F25 0.00096 0.00193 -0.00076
F26 0.00031 0.00286 -0.00291
F27 0.00128 0.00125 -0.00023
F28 -0.00274 -0.00009 0.00179
F29 -0.00073 0.00133 0.00008
F30 -0.00061 0.00122 0.00100
F31 -0.00080 0.00110 -0.00079
F32 0.00047 0.00296 -0.00191
F33 0.00063 0.00127 -0.00112
F34 0.00040 0.00113 0.00062
F35 0.00154 -0.00081 -0.00282
F36 0.00735 0.02309 -0.00171
S1 -0.00378 0.00044 0.00292
S2 -0.00291 0.00247 -0.00267
S3 0.00019 0.00312 -0.00277
S4 0.00218 0.00169 0.00130
S5 0.00105 -0.00335 -0.00092
S6 0.00209 -0.00366 0.00072
Ca1 0.00295 0.00061 0.00032
Ca2 -0.00105 -0.00164 -0.00137
Ca3 0.00106 -0.00299 0.00073
Ca4 -0.00162 0.01547 -0.01240
Ca5 -0.00269 -0.00166 0.00275
Ca6 0.00340 0.00921 -0.00180
Sc1 -0.00265 -0.00447 0.00533
Sc2 -0.00091 -0.00585 0.00110
Sc3 0.00029 0.00287 -0.00424
Sc4 0.00274 0.01871 -0.00571
Cr1 0.00133 -0.00056 0.00101
Cr2 0.00036 -0.00988 -0.00427
Cr3 -0.00100 0.00138 0.00096
Cr4 0.00000 -0.00334 -0.00362

F15 moved by -0.00099 -0.01497 0.00001
F1 -0.00007 -0.00012 0.00069
F2 -0.00036 -0.00145 0.00094
F3 -0.00093 0.00072 0.00163
F4 0.00081 -0.00350 -0.00243
F5 -0.00032 0.00037 -0.00225
F6 -0.00058 0.00027 0.00228
F7 0.00538 -0.00293 -0.00833
F8 0.00037 0.00025 -0.00124
F9 0.00012 -0.00077 0.00050
F10 -0.00085 -0.00091 0.00067
F11 0.00285 -0.00172 -0.00031
F12 -0.00797 0.00218 0.00208
F13 -0.00074 -0.00060 -0.00086
F14 0.00129 -0.00116 0.00147
F15 0.00903 0.05998 -0.03771
F16 0.00095 0.00178 -0.00141
F17 -0.00375 0.00251 0.00415
F18 0.00131 -0.00571 0.00566
F19 0.00765 0.00384 0.00478
F20 0.00270 0.00007 0.00254
F21 0.00042 -0.00090 0.00018
F22 -0.00051 0.00091 0.00159
F23 0.00080 0.00189 0.00124
F24 0.00076 -0.00024 0.00056
F25 -0.00064 0.00001 0.00003
F26 -0.00117 -0.00345 0.00202
F27 0.00054 -0.00112 -0.00064
F28 -0.00226 0.00121 0.00135
F29 0.00082 -0.00075 0.00103
F30 0.00026 -0.00096 0.00059
F31 -0.00065 -0.00081 -0.00007
F32 0.00027 -0.00083 0.00136
F33 0.00041 0.00063 0.00048
F34 0.00015 0.00071 0.00201
F35 -0.00264 -0.00141 0.00166
F36 -0.00775 -0.02336 0.00115
S1 -0.00139 0.00034 0.00183
S2 -0.00351 0.00101 -0.00457
S3 -0.00099 0.00264 -0.00148
S4 0.00157 0.00182 0.00254
S5 0.00184 -0.00165 -0.00104
S6 0.00239 -0.00233 0.00091
Ca1 0.00365 -0.00332 0.00077
Ca2 -0.00070 0.00195 -0.00230
Ca3 0.00037 -0.00229 -0.00255
Ca4 0.00334 -0.01573 0.01244
Ca5 -0.00264 0.00106 -0.00093
Ca6 -0.00524 -0.01549 0.00401
Sc1 -0.00066 0.00302 0.00009
Sc2 -0.00135 0.00664 -0.00262
Sc3 0.00012 -0.00117 0.00226
Sc4 0.00105 -0.01605 0.00447
Cr1 0.00141 0.00293 -0.00170
Cr2 -0.00072 0.01028 0.00272
Cr3 -0.00045 -0.00194 -0.00378
Cr4 -0.00366 0.00366 0.00155

F15 moved by 0.00208 0.00369 0.01439
F1 0.00015 0.00163 0.00238
F2 -0.00041 -0.00110 0.00155
F3 -0.00122 0.00113 0.00395
F4 0.00060 -0.00054 -0.00228
F5 0.00023 0.00206 -0.00208
F6 -0.00081 -0.00005 0.00326
F7 -0.00989 0.01458 0.00290
F8 0.00062 0.00131 -0.00101
F9 0.00062 -0.00152 0.00205
F10 -0.00048 -0.00110 0.00306
F11 0.00306 -0.00319 -0.00503
F12 -0.00791 -0.00297 -0.00660
F13 -0.00115 0.00167 0.00058
F14 0.00120 -0.00141 0.00120
F15 0.00291 0.01714 -0.14854
F16 0.00138 0.00212 0.00059
F17 -0.01271 -0.00319 0.01034
F18 0.00214 -0.01130 0.00017
F19 0.02217 -0.01008 0.01548
F20 0.00357 -0.00085 0.00409
F21 0.00039 -0.00120 -0.00075
F22 -0.00050 0.00016 0.00353
F23 0.00277 0.00462 0.00600
F24 0.00096 -0.00169 0.00029
F25 -0.00108 0.00054 0.00089
F26 -0.00186 -0.00688 0.00392
F27 -0.00042 0.00095 -0.00170
F28 -0.00290 0.00231 0.00419
F29 0.00125 -0.00045 0.00199
F30 0.00073 0.00083 -0.00054
F31 -0.00054 -0.00095 0.00056
F32 0.00024 0.00111 -0.00199
F33 0.00022 0.00077 0.00156
F34 -0.00024 0.00013 0.00473
F35 -0.01292 -0.00287 0.01130
F36 -0.00111 -0.00079 -0.00662
S1 -0.00343 0.00027 0.00258
S2 -0.00223 0.00424 -0.00208
S3 -0.00035 0.00314 -0.00293
S4 0.00331 0.00156 0.00077
S5 0.00156 -0.00315 -0.00007
S6 0.00107 -0.00385 0.00174
Ca1 0.00372 -0.00464 -0.00741
Ca2 -0.00091 0.00096 -0.00431
Ca3 0.00035 -0.00219 -0.00593
Ca4 0.00329 -0.00308 0.01560
Ca5 -0.00291 0.00698 0.00080
Ca6 0.00863 -0.00208 0.01975
Sc1 0.00005 0.00312 0.00038
Sc2 -0.00106 0.00627 -0.00180
Sc3 -0.00159 -0.00631 -0.00453
Sc4 -0.00110 -0.00138 0.07766
Cr1 0.00100 0.00298 -0.00532
Cr2 -0.00034 0.00059 0.00391
Cr3 0.00036 0.00058 -0.00954
Cr4 0.00168 -0.00498 0.00733

F15 moved by -0.00208 -0.00369 -0.01439
F1 -0.00036 -0.00155 -0.00076
F2 0.00035 0.00085 -0.00127
F3 0.00010 -0.00306 -0.00143
F4 0.00021 0.00107 0.00108
F5 -0.00012 -0.00114 0.00144
F6 0.00006 0.00139 -0.00082
F7 0.01029 -0.01588 -0.00276
F8 -0.00054 -0.00172 0.00179
F9 -0.00078 0.00104 -0.00261
F10 -0.00101 0.00010 -0.00147
F11 -0.00309 0.00234 0.00598
F12 0.00795 0.00219 0.00794
F13 -0.00059 -0.00016 0.00063
F14 0.00091 0.00117 0.00077
F15 -0.00547 -0.01752 0.15043
F16 0.00145 -0.00037 -0.00227
F17 0.00986 0.00352 -0.00809
F18 0.00193 0.01207 -0.00036
F19 -0.01872 0.01052 -0.01692
F20 -0.00170 -0.00071 -0.00232
F21 0.00085 0.00197 0.00000
F22 0.00017 0.00021 -0.00291
F23 -0.00375 -0.00691 -0.00486
F24 0.00076 0.00187 -0.00089
F25 0.00141 0.00140 -0.00162
F26 0.00099 0.00621 -0.00476
F27 0.00228 -0.00082 0.00085
F28 -0.00210 -0.00121 -0.00106
F29 -0.00117 0.00102 -0.00090
F30 -0.00112 -0.00057 0.00214
F31 -0.00091 0.00125 -0.00142
F32 0.00050 0.00104 0.00138
F33 0.00082 0.00113 -0.00221
F34 0.00079 0.00170 -0.00211
F35 0.01223 0.00069 -0.01284
F36 0.00109 0.00161 0.00594
S1 -0.00170 0.00050 0.00213
S2 -0.00418 -0.00071 -0.00514
S3 -0.00047 0.00258 -0.00130
S4 0.00046 0.00194 0.00308
S5 0.00134 -0.00187 -0.00189
S6 0.00340 -0.00214 -0.00008
Ca1 0.00288 0.00199 0.00859
Ca2 -0.00084 -0.00066 0.00063
Ca3 0.00108 -0.00307 0.00412
Ca4 -0.00140 0.00205 -0.01506
Ca5 -0.00244 -0.00769 0.00096
Ca6 -0.01071 -0.00427 -0.01754
Sc1 -0.00335 -0.00455 0.00511
Sc2 -0.00119 -0.00552 0.00022
Sc3 0.00202 0.00813 0.00249
Sc4 0.00712 0.00537 -0.08632
Cr1 0.00176 -0.00064 0.00467
Cr2 0.00001 -0.00038 -0.00558
Cr3 -0.00181 -0.00113 0.00673
Cr4 -0.00537 0.00533 -0.00953

F16 moved by 0.01500 0.00000 0.00000
F1 -0.00512 -0.01287 -0.00398
F2 0.00085 -0.00169 0.00008
F3 -0.00016 0.00418 0.00998
F4 0.00058 -0.00184 -0.00069
F5 0.00544 -0.01007 0.02115
F6 0.00022 -0.00048 0.00016
F7 0.00130 0.00071 -0.00123
F8 -0.00624 0.00090 0.00564
F9 -0.00052 -0.00122 -0.00058
F10 -0.00061 -0.00816 0.00334
F11 -0.00029 0.00015 0.00115
F12 -0.00012 0.00004 -0.00039
F13 -0.00157 0.00223 -0.00125
F14 0.00074 -0.00121 0.00102
F15 0.00000 0.00044 -0.00216
F16 -0.16509 0.08344 -0.08031
F17 -0.00178 0.00059 0.00236
F18 0.00259 -0.00048 -0.00036
F19 0.00174 0.00124 -0.00004
F20 0.00201 -0.00015 0.00102
F21 0.00098 -0.00048 -0.00025
F22 -0.00176 0.00048 -0.00076
F23 0.01715 0.00915 0.00288
F24 0.00031 0.00141 0.00014
F25 -0.00059 0.00035 0.00011
F26 -0.00049 -0.00041 -0.00038
F27 -0.00022 0.00000 -0.00007
F28 0.01412 0.00105 -0.00786
F29 0.00088 -0.00038 0.00099
F30 0.00068 0.00002 0.00136
F31 -0.00044 -0.00135 -0.00074
F32 0.00025 0.00036 0.00260
F33 0.00014 -0.00016 -0.00139
F34 0.00113 0.00359 0.00149
F35 0.00536 -0.00855 -0.00808
F36 0.00011 0.00160 0.00096
S1 -0.00260 0.00038 0.00265
S2 -0.00302 0.00168 -0.00316
S3 -0.00014 0.00315 -0.00219
S4 0.00212 0.00183 0.00197
S5 0.00138 -0.00216 -0.00124
S6 0.00196 -0.00309 0.00011
Ca1 0.03923 -0.01272 0.01509
Ca2 0.00175 0.00138 -0.00073
Ca3 -0.00191 0.00006 0.00298
Ca4 0.00053 -0.00105 -0.00133
Ca5 -0.00044 0.00152 0.00223
Ca6 -0.00050 -0.00532 -0.00051
Sc1 -0.00105 0.00021 0.00186
Sc2 -0.00190 0.00459 -0.00027
Sc3 0.09489 -0.05345 0.04968
Sc4 -0.00516 -0.00191 0.00109
Cr1 0.00123 0.00658 -0.00038
Cr2 0.00042 0.00295 -0.00977
Cr3 0.00138 -0.00635 -0.00453
Cr4 0.00043 -0.00069 0.00055

F16 moved by -0.01500 0.00000 0.00000
F1 0.00476 0.01296 0.00551
F2 -0.00092 0.00143 0.00020
F3 -0.00087 -0.00616 -0.00754
F4 0.00024 0.00232 -0.00055
F5 -0.00522 0.01083 -0.02150
F6 -0.00094 0.00180 0.00228
F7 -0.00107 -0.00174 0.00142
F8 0.00625 -0.00124 -0.00514
F9 0.00040 0.00071 0.00003
F10 -0.00084 0.00731 -0.00178
F11 0.00026 -0.00106 -0.00017
F12 0.00019 -0.00077 0.00151
F13 -0.00014 -0.00070 0.00241
F14 0.00137 0.00096 0.00094
F15 -0.00058 -0.00044 -0.00179
F16 0.16659 -0.07824 0.07582
F17 -0.00089 -0.00020 -0.00015
F18 0.00150 0.00115 0.00011
F19 0.00223 -0.00108 -0.00105
F20 -0.00017 -0.00141 0.00074
F21 0.00027 0.00124 -0.00051
F22 0.00145 -0.00009 0.00140
F23 -0.01793 -0.01124 -0.00154
F24 0.00142 -0.00123 -0.00072
F25 0.00092 0.00159 -0.00087
F26 -0.00037 -0.00017 -0.00051
F27 0.00205 0.00014 -0.00080
F28 -0.01905 -0.00007 0.01094
F29 -0.00080 0.00097 0.00012
F30 -0.00102 0.00024 0.00023
F31 -0.00101 0.00165 -0.00012
F32 0.00049 0.00176 -0.00314
F33 0.00090 0.00206 0.00074
F34 -0.00054 -0.00176 0.00113
F35 -0.00628 0.00646 0.00689
F36 -0.00019 -0.00106 -0.00162
S1 -0.00255 0.00039 0.00210
S2 -0.00341 0.00180 -0.00410
S3 -0.00066 0.00259 -0.00205
S4 0.00165 0.00168 0.00187
S5 0.00150 -0.00284 -0.00074
S6 0.00253 -0.00290 0.00154
Ca1 -0.03696 0.01119 -0.01549
Ca2 -0.00352 -0.00110 -0.00294
Ca3 0.00337 -0.00531 -0.00476
Ca4 0.00097 0.00107 0.00051
Ca5 -0.00492 -0.00212 -0.00038
Ca6 -0.00122 -0.00098 0.00270
Sc1 -0.00227 -0.00167 0.00358
Sc2 -0.00035 -0.00378 -0.00128
Sc3 -0.08906 0.05050 -0.04737
Sc4 0.00898 0.00464 -0.00295
Cr1 0.00147 -0.00428 -0.00029
Cr2 -0.00074 -0.00261 0.00806
Cr3 -0.00288 0.00580 0.00166
Cr4 -0.00418 0.00102 -0.00259

F16 moved by 0.00099 0.01497 -0.00001
F1 -0.00387 0.01387 0.00136
F2 -0.00044 0.00224 -0.00064
F3 0.00032 -0.00477 0.00035
F4 0.00028 0.00192 -0.00068
F5 -0.00205 0.00585 -0.01091
F6 -0.00062 0.00217 0.00179
F7 0.00096 -0.00375 0.00096
F8 0.00087 -0.00439 -0.00325
F9 -0.00052 0.00183 -0.00080
F10 -0.00172 0.00255 -0.00064
F11 0.00002 -0.00158 -0.00021
F12 0.00037 -0.00077 0.00209
F13 0.00051 0.00170 -0.00295
F14 0.00127 0.00184 0.00067
F15 -0.00051 -0.00086 -0.00043
F16 0.06999 -0.06627 0.03595
F17 -0.00140 -0.00041 0.00197
F18 0.00170 0.00239 -0.00001
F19 0.00288 -0.00014 0.00128
F20 0.00102 -0.00126 0.00159
F21 0.00026 0.00218 -0.00072
F22 0.00005 -0.00009 0.00193
F23 -0.00019 -0.00847 0.00342
F24 0.00083 0.00040 -0.00016
F25 0.00087 0.00190 -0.00093
F26 -0.00028 0.00020 -0.00026
F27 0.00113 0.00017 -0.00101
F28 -0.00892 -0.00278 0.00677
F29 -0.00081 0.00128 0.00000
F30 -0.00031 0.00026 0.00015
F31 -0.00078 0.00268 -0.00019
F32 0.00043 0.00176 -0.00189
F33 0.00071 0.00274 0.00095
F34 0.00115 0.00211 0.00417
F35 -0.00880 0.00487 0.00603
F36 -0.00010 -0.00075 -0.00094
S1 -0.00259 0.00036 0.00197
S2 -0.00334 0.00203 -0.00404
S3 -0.00045 0.00266 -0.00213
S4 0.00164 0.00197 0.00264
S5 0.00157 -0.00302 -0.00073
S6 0.00231 -0.00310 0.00130
Ca1 0.00317 0.00831 0.00016
Ca2 -0.00323 -0.00584 -0.00198
Ca3 0.00260 -0.00524 -0.00429
Ca4 0.00078 0.00123 -0.00109
Ca5 -0.00306 -0.00674 -0.00212
Ca6 -0.00077 -0.00050 -0.00015
Sc1 -0.00189 -0.00357 0.00307
Sc2 -0.00069 -0.00542 -0.00015
Sc3 -0.05161 0.05240 -0.03358
Sc4 0.00421 0.00397 -0.00686
Cr1 0.00205 -0.00423 0.00098
Cr2 -0.00025 -0.00151 0.00456
Cr3 -0.00144 0.00214 -0.00515
Cr4 -0.00312 0.00342 0.00278

F16 moved by -0.00099 -0.01497 0.00001
F1 0.00383 -0.01412 0.00030
F2 0.00038 -0.00249 0.00092
F3 -0.00142 0.00287 0.00224
F4 0.00053 -0.00141 -0.00055
F5 0.00214 -0.00492 0.01017
F6 -0.00012 -0.00085 0.00065
F7 -0.00073 0.00270 -0.00082
F8 -0.00080 0.00399 0.00384
F9 0.00035 -0.00231 0.00024
F10 0.00020 -0.00358 0.00225
F11 -0.00005 0.00065 0.00119
F12 -0.00031 0.00003 -0.00096
F13 -0.00227 -0.00019 0.00417
F14 0.00085 -0.00209 0.00129
F15 -0.00006 0.00085 -0.00352
F16 -0.06942 0.06843 -0.03896
F17 -0.00127 0.00080 0.00026
F18 0.00239 -0.00172 -0.00025
F19 0.00115 0.00028 -0.00234
F20 0.00083 -0.00030 0.00018
F21 0.00098 -0.00141 -0.00003
F22 -0.00037 0.00048 -0.00131
F23 -0.00072 0.00622 -0.00227
F24 0.00089 -0.00020 -0.00043
F25 -0.00054 0.00004 0.00020
F26 -0.00057 -0.00078 -0.00064
F27 0.00071 -0.00003 0.00015
F28 0.00392 0.00392 -0.00365
F29 0.00089 -0.00070 0.00108
F30 -0.00006 0.00000 0.00143
F31 -0.00067 -0.00239 -0.00067
F32 0.00031 0.00037 0.00130
F33 0.00033 -0.00084 -0.00161
F34 -0.00061 -0.00028 -0.00156
F35 0.00762 -0.00699 -0.00717
F36 0.00002 0.00127 0.00026
S1 -0.00256 0.00042 0.00276
S2 -0.00309 0.00146 -0.00321
S3 -0.00035 0.00309 -0.00210
S4 0.00211 0.00154 0.00122
S5 0.00131 -0.00199 -0.00124
S6 0.00218 -0.00288 0.00034
Ca1 0.00370 -0.01104 0.00105
Ca2 0.00150 0.00614 -0.00168
Ca3 -0.00118 -0.00006 0.00251
Ca4 0.00072 -0.00121 0.00027
Ca5 -0.00227 0.00602 0.00388
Ca6 -0.00096 -0.00580 0.00231
Sc1 -0.00143 0.00210 0.00240
Sc2 -0.00156 0.00619 -0.00141
Sc3 0.05403 -0.05072 0.03285
Sc4 -0.00038 -0.00113 0.00504
Cr1 0.00073 0.00658 -0.00164
Cr2 -0.00009 0.00181 -0.00617
Cr3 0.00000 -0.00274 0.00229
Cr4 -0.00057 -0.00309 -0.00485

F16 moved by 0.00208 0.00369 0.01439
F1 -0.00403 -0.00329 -0.00545
F2 0.00022 -0.00038 -0.00078
F3 0.00402 0.00287 0.01059
F4 0.00049 -0.00127 -0.00067
F5 0.00193 -0.00370 0.00782
F6 -0.00004 0.00034 0.00001
F7 -0.00051 0.00022 0.00067
F8 -0.00065 -0.00402 0.01953
F9 -0.00047 -0.00033 -0.00130
F10 -0.00046 -0.00436 0.00134
F11 -0.00066 0.00037 0.00255
F12 0.00024 0.00091 0.00122
F13 -0.00166 -0.00126 -0.00039
F14 0.00093 -0.00024 0.00076
F15 -0.00032 0.00039 -0.00034
F16 -0.07696 0.03566 -0.07246
F17 -0.00166 0.00047 0.00399
F18 0.00205 0.00163 -0.00004
F19 0.00245 0.00175 0.00036
F20 0.00224 0.00000 0.00185
F21 0.00072 0.00032 -0.00038
F22 -0.00130 0.00180 0.00167
F23 0.00820 0.00297 -0.00115
F24 0.00032 0.00207 0.00044
F25 -0.00004 0.00065 -0.00024
F26 -0.00048 0.00004 0.00013
F27 0.00123 -0.00099 0.00049
F28 0.00203 0.00236 -0.00707
F29 0.00022 -0.00002 0.00059
F30 -0.00102 -0.00079 0.00178
F31 -0.00065 0.00010 -0.00078
F32 0.00031 0.00047 0.00224
F33 0.00046 0.00092 -0.00090
F34 0.00144 0.00378 0.00105
F35 -0.00311 0.00167 -0.00214
F36 0.00049 0.00074 0.00131
S1 -0.00247 0.00062 0.00287
S2 -0.00329 0.00152 -0.00368
S3 -0.00009 0.00297 -0.00200
S4 0.00225 0.00217 0.00153
S5 0.00089 -0.00223 -0.00158
S6 0.00243 -0.00264 0.00034
Ca1 0.01433 -0.00295 0.01317
Ca2 -0.00013 0.00022 0.00099
Ca3 0.00034 -0.00375 0.00133
Ca4 0.00095 -0.00110 -0.00399
Ca5 -0.00229 -0.00313 0.00141
Ca6 -0.00157 -0.00633 -0.00398
Sc1 -0.00115 -0.00105 0.00154
Sc2 -0.00135 0.00130 0.00039
Sc3 0.05177 -0.02824 0.04618
Sc4 0.00109 -0.00259 -0.00296
Cr1 0.00142 0.00354 0.00096
Cr2 -0.00040 0.00317 -0.00604
Cr3 -0.00109 -0.00770 -0.00730
Cr4 0.00255 0.00432 -0.00549

F16 moved by -0.00208 -0.00369 -0.01439
F1 0.00377 0.00344 0.00708
F2 -0.00029 0.00014 0.00106
F3 -0.00533 -0.00485 -0.00832
F4 0.00033 0.00177 -0.00057
F5 -0.00184 0.00469 -0.00862
F6 -0.00071 0.00098 0.00243
F7 0.00072 -0.00125 -0.00053
F8 0.00077 0.00343 -0.01824
F9 0.00031 -0.00017 0.00075
F10 -0.00104 0.00336 0.00028
F11 0.00062 -0.00129 -0.00158
F12 -0.00020 -0.00164 -0.00011
F13 -0.00007 0.00277 0.00154
F14 0.00118 -0.00001 0.00119
F15 -0.00025 -0.00040 -0.00364
F16 0.07878 -0.03264 0.07048
F17 -0.00101 -0.00008 -0.00178
F18 0.00205 -0.00096 -0.00023
F19 0.00157 -0.00159 -0.00144
F20 -0.00041 -0.00157 -0.00008
F21 0.00053 0.00044 -0.00039
F22 0.00101 -0.00145 -0.00107
F23 -0.00908 -0.00519 0.00230
F24 0.00141 -0.00191 -0.00103
F25 0.00035 0.00128 -0.00048
F26 -0.00038 -0.00064 -0.00102
F27 0.00061 0.00111 -0.00135
F28 -0.00704 -0.00122 0.01021
F29 -0.00013 0.00060 0.00050
F30 0.00063 0.00104 -0.00020
F31 -0.00080 0.00019 -0.00007
F32 0.00044 0.00166 -0.00282
F33 0.00058 0.00098 0.00027
F34 -0.00090 -0.00198 0.00159
F35 0.00212 -0.00387 0.00084
F36 -0.00056 -0.00023 -0.00198
S1 -0.00267 0.00015 0.00186
S2 -0.00313 0.00196 -0.00357
S3 -0.00072 0.00278 -0.00223
S4 0.00149 0.00133 0.00232
S5 0.00200 -0.00278 -0.00040
S6 0.00206 -0.00335 0.00130
Ca1 -0.00798 0.00038 -0.01200
Ca2 -0.00163 0.00007 -0.00467
Ca3 0.00109 -0.00152 -0.00317
Ca4 0.00054 0.00113 0.00319
Ca5 -0.00304 0.00247 0.00044
Ca6 -0.00017 0.00000 0.00614
Sc1 -0.00217 -0.00039 0.00390
Sc2 -0.00090 -0.00051 -0.00192
Sc3 -0.04993 0.02864 -0.04813
Sc4 0.00271 0.00539 0.00122
Cr1 0.00135 -0.00117 -0.00166
Cr2 0.00005 -0.00284 0.00446
Cr3 -0.00035 0.00725 0.00449
Cr4 -0.00616 -0.00391 0.00344

F17 moved by 0.01500 0.00000 0.00000
F1 -0.00041 -0.00010 0.00093
F2 0.00028 0.00021 -0.00024
F3 0.00000 -0.00444 -0.00361
F4 0.00045 -0.00042 -0.00112
F5 -0.00010 0.00060 -0.00115
F6 -0.00031 0.00071 0.00109
F7 0.00080 -0.00118 -0.00012
F8 0.00017 0.00053 0.00076
F9 -0.00008 -0.00014 -0.00031
F10 -0.00066 -0.00073 0.00091
F11 0.00452 0.00175 0.00176
F12 0.00141 -0.00057 0.00112
F13 -0.00089 0.00075 0.00032
F14 0.00088 -0.00001 0.00086
F15 0.00532 0.00209 -0.01522
F16 0.00096 0.00085 -0.00111
F17 -0.06448 -0.00550 0.01735
F18 0.00204 0.00095 -0.00047
F19 0.00058 -0.00051 -0.00006
F20 0.01123 0.00250 -0.00372
F21 0.00075 0.00053 -0.00056
F22 0.00221 -0.00486 0.02246
F23 -0.00064 -0.00143 0.00014
F24 -0.00290 0.00359 0.00023
F25 -0.00007 0.00106 -0.00023
F26 -0.00050 -0.00272 0.00180
F27 0.00036 0.00015 -0.00059
F28 -0.00175 0.00045 0.00138
F29 0.00011 0.00019 0.00077
F30 0.00046 0.00022 0.00054
F31 -0.00042 0.00077 -0.00038
F32 0.00019 0.00082 0.00017
F33 0.00012 0.00107 0.00005
F34 -0.00126 0.00394 -0.00762
F35 0.00011 -0.00115 -0.00127
F36 -0.00121 -0.00540 -0.00473
S1 -0.00315 -0.00091 0.00271
S2 -0.00339 0.00248 -0.00390
S3 -0.00066 0.00308 -0.00258
S4 0.00250 0.00251 0.00138
S5 0.00181 -0.00275 0.00004
S6 0.00193 -0.00281 0.00162
Ca1 0.00266 0.00007 0.00198
Ca2 -0.00026 -0.00114 -0.00069
Ca3 -0.00254 -0.00277 -0.00139
Ca4 0.00180 0.00009 -0.00327
Ca5 -0.00275 -0.00039 0.00097
Ca6 0.00863 -0.00221 0.01634
Sc1 0.00060 -0.00064 0.00175
Sc2 -0.00121 -0.00001 0.00000
Sc3 0.00072 0.00082 -0.00042
Sc4 0.00026 0.00082 0.00372
Cr1 0.00117 0.00079 -0.00054
Cr2 0.00006 0.00282 0.00035
Cr3 0.03716 0.00626 -0.02675
Cr4 -0.00247 -0.00068 -0.00141

F17 moved by -0.01500 0.00000 0.00000
F1 0.00019 0.00018 0.00068
F2 -0.00034 -0.00046 0.00051
F3 -0.00108 0.00247 0.00612
F4 0.00036 0.00091 -0.00012
F5 0.00021 0.00033 0.00045
F6 -0.00041 0.00061 0.00134
F7 -0.00059 0.00016 0.00026
F8 -0.00009 -0.00093 -0.00003
F9 -0.00006 -0.00036 -0.00026
F10 -0.00084 -0.00028 0.00070
F11 -0.00452 -0.00273 -0.00090
F12 -0.00132 -0.00016 0.00000
F13 -0.00085 0.00075 0.00085
F14 0.00123 -0.00024 0.00110
F15 -0.00581 -0.00203 0.01097
F16 0.00185 0.00092 -0.00058
F17 0.05977 0.00671 -0.01590
F18 0.00205 -0.00027 0.00020
F19 0.00340 0.00066 -0.00101
F20 -0.00948 -0.00415 0.00579
F21 0.00050 0.00023 -0.00020
F22 -0.00253 0.00517 -0.02146
F23 -0.00029 -0.00079 0.00103
F24 0.00461 -0.00325 -0.00088
F25 0.00038 0.00088 -0.00052
F26 -0.00039 0.00206 -0.00263
F27 0.00150 -0.00002 -0.00028
F28 -0.00323 0.00067 0.00175
F29 -0.00002 0.00039 0.00035
F30 -0.00084 0.00002 0.00105
F31 -0.00102 -0.00048 -0.00048
F32 0.00055 0.00131 -0.00073
F33 0.00091 0.00084 -0.00069
F34 0.00191 -0.00206 0.01016
F35 -0.00108 -0.00106 -0.00001
F36 0.00105 0.00593 0.00405
S1 -0.00199 0.00165 0.00205
S2 -0.00302 0.00101 -0.00336
S3 -0.00014 0.00265 -0.00166
S4 0.00126 0.00099 0.00247
S5 0.00108 -0.00225 -0.00202
S6 0.00254 -0.00318 0.00004
Ca1 0.00393 -0.00274 -0.00082
Ca2 -0.00148 0.00142 -0.00294
Ca3 0.00395 -0.00250 -0.00046
Ca4 0.00124 -0.00062 0.00232
Ca5 -0.00259 -0.00029 0.00086
Ca6 -0.01010 -0.00411 -0.01412
Sc1 -0.00385 -0.00083 0.00369
Sc2 -0.00105 0.00080 -0.00153
Sc3 -0.00031 0.00094 -0.00155
Sc4 0.00355 0.00195 -0.00543
Cr1 0.00155 0.00156 -0.00012
Cr2 -0.00039 -0.00249 -0.00197
Cr3 -0.03849 -0.00695 0.02450
Cr4 -0.00122 0.00108 -0.00063

F17 moved by 0.00099 0.01497 -0.00001
F1 -0.00033 -0.00040 0.00034
F2 0.00021 0.00062 -0.00067
F3 -0.00235 -0.00539 0.00844
F4 0.00040 0.00206 -0.00036
F5 0.00014 0.00037 0.00044
F6 -0.00028 0.00092 0.00079
F7 0.00056 -0.00183 0.00049
F8 -0.00022 -0.00130 0.00025
F9 -0.00023 0.00025 -0.00078
F10 -0.00064 0.00055 0.00125
F11 0.00102 -0.00027 0.00302
F12 -0.00022 -0.00109 -0.00008
F13 -0.00090 0.00089 0.00069
F14 0.00108 0.00045 0.00033
F15 0.00280 -0.00236 -0.00609
F16 0.00177 0.00025 -0.00047
F17 -0.01159 -0.05786 0.03514
F18 0.00208 0.00074 -0.00080
F19 0.00185 -0.00048 -0.00085
F20 0.00358 -0.00219 0.00006
F21 0.00039 0.00097 -0.00110
F22 -0.00311 -0.00435 -0.00188
F23 -0.00074 -0.00186 0.00046
F24 0.00126 0.01410 -0.01121
F25 0.00089 0.00265 -0.00055
F26 -0.00091 0.00046 -0.00091
F27 0.00130 0.00050 -0.00013
F28 -0.00245 -0.00037 0.00145
F29 -0.00096 0.00161 0.00027
F30 -0.00059 0.00060 0.00104
F31 -0.00046 0.00150 -0.00092
F32 0.00025 0.00263 0.00009
F33 0.00011 0.00140 -0.00141
F34 0.00218 -0.00175 -0.00495
F35 -0.00036 -0.00126 -0.00098
F36 -0.00313 0.00792 0.00697
S1 -0.00289 0.00323 0.00052
S2 -0.00421 0.00229 -0.00384
S3 0.00040 0.00283 -0.00204
S4 0.00303 0.00342 0.00227
S5 0.00065 -0.00433 -0.00053
S6 0.00219 -0.00353 0.00045
Ca1 0.00326 -0.00028 -0.00045
Ca2 -0.00073 -0.00134 0.00010
Ca3 0.00035 -0.00258 0.00059
Ca4 -0.00269 0.00944 -0.00159
Ca5 -0.00246 -0.00061 0.00248
Ca6 0.00160 0.00318 0.00827
Sc1 0.00126 -0.00819 0.00418
Sc2 -0.00116 -0.00141 0.00082
Sc3 0.00011 0.00268 -0.00126
Sc4 0.00153 0.00307 0.00113
Cr1 0.00122 -0.00153 0.00021
Cr2 -0.00011 -0.00489 -0.00266
Cr3 0.00838 0.03973 -0.03289
Cr4 -0.00195 0.00015 -0.00313

F17 moved by -0.00099 -0.01497 0.00001
F1 0.00012 0.00049 0.00127
F2 -0.00027 -0.00086 0.00094
F3 0.00118 0.00344 -0.00582
F4 0.00042 -0.00155 -0.00088
F5 -0.00003 0.00056 -0.00114
F6 -0.00046 0.00041 0.00165
F7 -0.00035 0.00080 -0.00033
F8 0.00030 0.00089 0.00048
F9 0.00008 -0.00074 0.00022
F10 -0.00086 -0.00156 0.00036
F11 -0.00107 -0.00064 -0.00204
F12 0.00028 0.00034 0.00120
F13 -0.00084 0.00061 0.00050
F14 0.00103 -0.00069 0.00162
F15 -0.00339 0.00231 0.00215
F16 0.00105 0.00151 -0.00121
F17 0.00887 0.05809 -0.03387
F18 0.00201 -0.00008 0.00053
F19 0.00215 0.00061 -0.00021
F20 -0.00170 0.00065 0.00171
F21 0.00085 -0.00020 0.00033
F22 0.00270 0.00478 0.00234
F23 -0.00019 -0.00036 0.00072
F24 0.00039 -0.01442 0.01106
F25 -0.00057 -0.00071 -0.00018
F26 0.00008 -0.00102 0.00001
F27 0.00054 -0.00037 -0.00074
F28 -0.00255 0.00147 0.00167
F29 0.00106 -0.00102 0.00083
F30 0.00022 -0.00035 0.00054
F31 -0.00099 -0.00119 0.00007
F32 0.00050 -0.00049 -0.00067
F33 0.00094 0.00051 0.00077
F34 -0.00160 0.00366 0.00752
F35 -0.00063 -0.00096 -0.00028
F36 0.00314 -0.00753 -0.00782
S1 -0.00227 -0.00239 0.00416
S2 -0.00223 0.00120 -0.00342
S3 -0.00119 0.00292 -0.00220
S4 0.00076 0.00016 0.00160
S5 0.00222 -0.00071 -0.00143
S6 0.00230 -0.00246 0.00118
Ca1 0.00333 -0.00239 0.00156
Ca2 -0.00101 0.00161 -0.00374
Ca3 0.00108 -0.00272 -0.00238
Ca4 0.00432 -0.00938 0.00075
Ca5 -0.00288 -0.00004 -0.00065
Ca6 -0.00321 -0.00932 -0.00564
Sc1 -0.00463 0.00673 0.00126
Sc2 -0.00109 0.00219 -0.00235
Sc3 0.00030 -0.00091 -0.00071
Sc4 0.00230 -0.00026 -0.00293
Cr1 0.00153 0.00387 -0.00090
Cr2 -0.00023 0.00521 0.00106
Cr3 -0.00992 -0.03988 0.03040
Cr4 -0.00173 0.00019 0.00103

F17 moved by 0.00208 0.00369 0.01439
F1 0.00052 0.00134 0.00383
F2 -0.00084 -0.00190 0.00290
F3 -0.00638 0.01019 0.01191
F4 0.00024 0.00217 0.00080
F5 0.00026 0.00063 0.00230
F6 -0.00074 0.00043 0.00275
F7 -0.00001 0.00049 0.00147
F8 0.00047 0.00470 0.00590
F9 0.00043 -0.00111 0.00119
F10 -0.00092 -0.00029 0.00092
F11 0.00519 0.00429 0.00134
F12 0.00360 -0.00427 0.00369
F13 -0.00081 0.00307 0.00433
F14 0.00139 -0.00112 0.00207
F15 -0.01072 -0.00245 0.00691
F16 0.00264 0.00148 0.00173
F17 0.00624 0.01863 -0.22533
F18 0.00210 -0.00290 0.00097
F19 0.00007 -0.00371 0.00448
F20 -0.00816 -0.00141 -0.00593
F21 0.00061 -0.00066 0.00056
F22 0.01809 -0.00694 0.02172
F23 -0.00010 0.00088 0.00355
F24 0.00317 -0.01012 -0.00471
F25 -0.00020 0.00011 -0.00050
F26 -0.00020 -0.00128 -0.00302
F27 0.00088 0.00114 -0.00039
F28 -0.00411 0.00236 0.00475
F29 0.00064 -0.00045 0.00057
F30 -0.00002 0.00127 0.00078
F31 -0.00096 -0.00287 -0.00008
F32 0.00047 0.00121 -0.00410
F33 0.00071 -0.00087 -0.00023
F34 -0.00839 -0.00803 0.02130
F35 -0.00126 -0.00082 0.00247
F36 -0.00517 0.01358 0.00457
S1 -0.00261 -0.00189 0.00158
S2 -0.00323 0.00138 -0.00384
S3 -0.00144 0.00237 -0.00201
S4 0.00211 0.00285 0.00135
S5 0.00272 -0.00280 0.00129
S6 0.00202 -0.00279 0.00170
Ca1 0.00492 -0.00627 -0.00557
Ca2 -0.00193 0.00395 -0.00818
Ca3 0.00120 0.00140 -0.00425
Ca4 0.00469 -0.00074 0.01777
Ca5 -0.00325 0.00332 -0.00242
Ca6 0.01138 0.00147 0.05847
Sc1 -0.00399 0.00498 0.00608
Sc2 -0.00069 0.00303 -0.00517
Sc3 0.00041 -0.00305 -0.01116
Sc4 0.00369 0.00276 -0.01033
Cr1 0.00148 0.00366 -0.00180
Cr2 -0.00008 -0.00736 -0.00189
Cr3 -0.01280 -0.01695 0.09843
Cr4 -0.00314 -0.00610 -0.00553

F17 moved by -0.00208 -0.00369 -0.01439
F1 -0.00073 -0.00127 -0.00222
F2 0.00076 0.00164 -0.00262
F3 0.00511 -0.01196 -0.00920
F4 0.00058 -0.00169 -0.00203
F5 -0.00013 0.00028 -0.00298
F6 0.00002 0.00089 -0.00033
F7 0.00021 -0.00153 -0.00130
F8 -0.00041 -0.00524 -0.00526
F9 -0.00057 0.00061 -0.00178
F10 -0.00058 -0.00071 0.00067
F11 -0.00534 -0.00524 -0.00027
F12 -0.00365 0.00363 -0.00260
F13 -0.00094 -0.00157 -0.00314
F14 0.00073 0.00087 -0.00011
F15 0.01034 0.00250 -0.01085
F16 0.00016 0.00030 -0.00343
F17 -0.00544 -0.01518 0.22511
F18 0.00199 0.00361 -0.00123
F19 0.00401 0.00396 -0.00564
F20 0.00998 -0.00011 0.00748
F21 0.00064 0.00142 -0.00131
F22 -0.01788 0.00705 -0.02049
F23 -0.00083 -0.00310 -0.00240
F24 -0.00140 0.01045 0.00390
F25 0.00053 0.00184 -0.00027
F26 -0.00065 0.00074 0.00209
F27 0.00098 -0.00102 -0.00047
F28 -0.00088 -0.00124 -0.00164
F29 -0.00057 0.00103 0.00052
F30 -0.00037 -0.00104 0.00083
F31 -0.00049 0.00314 -0.00079
F32 0.00027 0.00091 0.00357
F33 0.00033 0.00275 -0.00046
F34 0.00878 0.00971 -0.01843
F35 0.00028 -0.00139 -0.00376
F36 0.00521 -0.01325 -0.00526
S1 -0.00254 0.00264 0.00319
S2 -0.00318 0.00209 -0.00339
S3 0.00063 0.00338 -0.00222
S4 0.00163 0.00066 0.00251
S5 0.00018 -0.00217 -0.00329
S6 0.00248 -0.00320 -0.00008
Ca1 0.00169 0.00355 0.00673
Ca2 0.00017 -0.00361 0.00452
Ca3 0.00024 -0.00665 0.00252
Ca4 -0.00298 0.00065 -0.01869
Ca5 -0.00208 -0.00406 0.00427
Ca6 -0.01455 -0.00788 -0.06197
Sc1 0.00069 -0.00651 -0.00059
Sc2 -0.00156 -0.00224 0.00363
Sc3 -0.00003 0.00483 0.00924
Sc4 0.00012 0.00000 0.00854
Cr1 0.00125 -0.00130 0.00119
Cr2 -0.00025 0.00772 0.00022
Cr3 0.00868 0.01376 -0.09361
Cr4 -0.00048 0.00654 0.00337

F18 moved by 0.01500 0.00000 0.00000
F1 0.00000 -0.00035 0.00083
F2 -0.00126 -0.00262 0.00259
F3 -0.00047 -0.00108 0.00103
F4 -0.00016 -0.00137 -0.00149
F5 0.00006 0.00019 -0.00023
F6 -0.00384 0.00140 0.00163
F7 0.00041 -0.00111 0.00021
F8 0.00061 0.00000 0.00020
F9 0.00027 0.00002 -0.00103
F10 -0.00085 -0.00012 0.00048
F11 0.00005 -0.00084 0.00065
F12 0.01195 -0.01238 0.00694
F13 -0.00077 0.00078 0.00049
F14 0.00626 -0.00659 0.00504
F15 -0.00175 0.00086 -0.00190
F16 0.00195 0.00050 -0.00082
F17 -0.00134 0.00023 0.00116
F18 -0.04789 -0.00060 -0.00244
F19 0.01674 0.01745 -0.00157
F20 0.00091 -0.00081 0.00096
F21 0.01111 0.01676 -0.00721
F22 -0.00012 0.00013 0.00035
F23 -0.00176 -0.00125 0.00025
F24 0.00091 0.00001 -0.00026
F25 0.00017 0.00101 -0.00041
F26 -0.00046 -0.00035 -0.00037
F27 0.00121 -0.00014 -0.00038
F28 -0.00260 0.00030 0.00157
F29 -0.00009 0.00030 0.00048
F30 -0.00043 0.00000 0.00084
F31 -0.00086 0.00033 -0.00035
F32 0.00036 0.00100 -0.00035
F33 0.00064 0.00093 -0.00003
F34 0.00020 0.00085 0.00138
F35 0.00172 -0.00857 -0.00620
F36 -0.00001 -0.00003 -0.00041
S1 -0.00119 -0.00063 0.00247
S2 -0.00343 0.00129 -0.00360
S3 -0.00166 0.00372 -0.00095
S4 0.00205 0.00181 0.00184
S5 0.00221 -0.00228 -0.00032
S6 0.00368 -0.00246 -0.00036
Ca1 0.00371 -0.00027 0.00182
Ca2 -0.00238 -0.00022 -0.00107
Ca3 0.00070 -0.00236 -0.00137
Ca4 0.00099 0.00016 -0.00067
Ca5 -0.02034 -0.00015 0.00287
Ca6 -0.00371 -0.00346 0.00195
Sc1 -0.00172 -0.00071 0.00260
Sc2 0.01431 -0.00225 -0.00101
Sc3 -0.00001 0.00134 -0.00128
Sc4 0.01722 -0.00082 -0.00155
Cr1 0.00201 0.00037 0.00005
Cr2 -0.00012 0.00115 -0.00040
Cr3 -0.00079 -0.00011 -0.00147
Cr4 -0.00223 0.00106 -0.00121

F18 moved by -0.01500 0.00000 0.00000
F1 -0.00020 0.00044 0.00079
F2 0.00112 0.00230 -0.00223
F3 -0.00066 -0.00084 0.00150
F4 0.00099 0.00184 0.00022
F5 0.00006 0.00073 -0.00046
F6 0.00309 -0.00009 0.00094
F7 -0.00026 0.00020 -0.00007
F8 -0.00054 -0.00043 0.00051
F9 -0.00043 -0.00051 0.00043
F10 -0.00065 -0.00088 0.00113
F11 -0.00009 -0.00008 0.00033
F12 -0.01168 0.01128 -0.00564
F13 -0.00098 0.00074 0.00071
F14 -0.00421 0.00653 -0.00320
F15 0.00120 -0.00084 -0.00211
F16 0.00086 0.00127 -0.00086
F17 -0.00132 0.00016 0.00106
F18 0.05204 0.00171 0.00178
F19 -0.01308 -0.01787 0.00050
F20 0.00093 -0.00076 0.00080
F21 -0.00965 -0.01552 0.00627
F22 -0.00019 0.00024 0.00026
F23 0.00086 -0.00095 0.00095
F24 0.00082 0.00018 -0.00032
F25 0.00014 0.00093 -0.00033
F26 -0.00039 -0.00023 -0.00052
F27 0.00064 0.00027 -0.00049
F28 -0.00239 0.00082 0.00156
F29 0.00018 0.00028 0.00064
F30 0.00005 0.00025 0.00075
F31 -0.00060 -0.00004 -0.00050
F32 0.00039 0.00114 -0.00023
F33 0.00041 0.00097 -0.00062
F34 0.00035 0.00099 0.00124
F35 -0.00274 0.00624 0.00486
F36 -0.00006 0.00055 -0.00027
S1 -0.00402 0.00143 0.00229
S2 -0.00299 0.00219 -0.00365
S3 0.00088 0.00201 -0.00324
S4 0.00170 0.00169 0.00202
S5 0.00066 -0.00273 -0.00167
S6 0.00081 -0.00352 0.00200
Ca1 0.00290 -0.00242 -0.00071
Ca2 0.00066 0.00049 -0.00257
Ca3 0.00072 -0.00290 -0.00045
Ca4 0.00051 -0.00013 -0.00013
Ca5 0.01498 -0.00049 -0.00096
Ca6 0.00195 -0.00283 0.00018
Sc1 -0.00160 -0.00074 0.00285
Sc2 -0.01641 0.00238 -0.00023
Sc3 0.00039 0.00042 -0.00071
Sc4 -0.01344 0.00418 -0.00021
Cr1 0.00075 0.00198 -0.00074
Cr2 -0.00022 -0.00081 -0.00120
Cr3 -0.00065 -0.00042 -0.00137
Cr4 -0.00140 -0.00071 -0.00088

F18 moved by 0.00099 0.01497 -0.00001
F1 0.00017 0.00531 0.00153
F2 0.00994 0.01770 -0.01610
F3 -0.00082 -0.00018 0.00211
F4 -0.00211 0.01460 0.01140
F5 -0.00020 0.00439 -0.00149
F6 0.00231 -0.00695 -0.01330
F7 -0.00966 0.02110 -0.00405
F8 0.00008 0.00312 0.00072
F9 0.00036 -0.00327 -0.00033
F10 -0.00072 -0.00435 0.00248
F11 -0.00006 0.00183 -0.00049
F12 -0.01759 0.00232 -0.00716
F13 -0.00068 0.00584 0.00388
F14 -0.01244 -0.00064 -0.00355
F15 0.00372 0.00584 -0.01607
F16 0.00062 0.00298 0.00007
F17 -0.00073 0.00058 -0.00245
F18 -0.00250 -0.20585 0.04443
F19 0.02702 0.00927 -0.00033
F20 0.00069 -0.00037 -0.00048
F21 0.02328 0.00788 -0.00611
F22 -0.00053 0.00082 -0.00070
F23 0.00446 0.00660 0.00801
F24 0.00051 0.00148 -0.00105
F25 0.00125 0.00083 -0.00149
F26 -0.00005 0.00121 -0.00212
F27 -0.00188 0.00284 -0.00106
F28 -0.00262 0.00395 0.00305
F29 -0.00067 0.00010 -0.00063
F30 0.00200 0.00268 0.00029
F31 -0.00036 -0.00062 -0.00251
F32 0.00031 0.00147 -0.00054
F33 0.00045 0.00095 -0.00289
F34 0.00087 0.00306 -0.00122
F35 -0.01214 0.00228 0.01312
F36 0.00003 0.00540 -0.00018
S1 -0.00306 0.00131 0.00365
S2 -0.00315 0.00119 -0.00356
S3 -0.00096 0.00247 -0.00206
S4 0.00108 0.00196 0.00159
S5 0.00249 -0.00265 -0.00157
S6 0.00315 -0.00258 0.00050
Ca1 0.00384 -0.00418 -0.00656
Ca2 -0.00383 -0.00584 0.00335
Ca3 0.00216 -0.00705 0.00448
Ca4 0.00117 -0.00331 0.00620
Ca5 -0.00176 0.02228 -0.00375
Ca6 -0.00184 -0.00672 0.00864
Sc1 -0.00160 -0.00177 0.00612
Sc2 -0.01309 0.06571 -0.02137
Sc3 -0.00104 -0.01297 -0.00405
Sc4 0.00446 0.05971 0.00052
Cr1 -0.00183 0.00681 0.00493
Cr2 0.00020 -0.01244 -0.00502
Cr3 -0.00115 -0.00269 0.00215
Cr4 0.00262 -0.01341 0.00102

F18 moved by -0.00099 -0.01497 0.00001
F1 -0.00039 -0.00523 0.00006
F2 -0.00977 -0.01762 0.01609
F3 -0.00031 -0.00171 0.00039
F4 0.00289 -0.01395 -0.01247
F5 0.00030 -0.00347 0.00081
F6 -0.00306 0.00803 0.01592
F7 0.01008 -0.02258 0.00430
F8 0.00001 -0.00353 0.00000
F9 -0.00051 0.00275 -0.00023
F10 -0.00078 0.00336 -0.00090
F11 0.00004 -0.00273 0.00151
F12 0.01789 -0.00286 0.00838
F13 -0.00105 -0.00436 -0.00269
F14 0.01436 0.00020 0.00550
F15 -0.00438 -0.00585 0.01239
F16 0.00217 -0.00119 -0.00178
F17 -0.00195 -0.00017 0.00468
F18 0.00639 0.20868 -0.04071
F19 -0.02361 -0.00912 -0.00080
F20 0.00115 -0.00117 0.00225
F21 -0.02160 -0.00719 0.00528
F22 0.00022 -0.00043 0.00130
F23 -0.00548 -0.00887 -0.00698
F24 0.00122 -0.00130 0.00048
F25 -0.00096 0.00109 0.00075
F26 -0.00081 -0.00182 0.00124
F27 0.00376 -0.00274 0.00022
F28 -0.00236 -0.00283 0.00004
F29 0.00077 0.00046 0.00176
F30 -0.00238 -0.00245 0.00133
F31 -0.00109 0.00085 0.00164
F32 0.00043 0.00063 0.00002
F33 0.00060 0.00092 0.00222
F34 -0.00030 -0.00121 0.00381
F35 0.01137 -0.00433 -0.01459
F36 -0.00011 -0.00487 -0.00046
S1 -0.00207 -0.00060 0.00111
S2 -0.00328 0.00230 -0.00369
S3 0.00013 0.00334 -0.00222
S4 0.00269 0.00153 0.00227
S5 0.00041 -0.00232 -0.00042
S6 0.00132 -0.00343 0.00115
Ca1 0.00275 0.00143 0.00778
Ca2 0.00205 0.00621 -0.00698
Ca3 -0.00072 0.00179 -0.00620
Ca4 0.00032 0.00331 -0.00708
Ca5 -0.00342 -0.02304 0.00545
Ca6 0.00013 0.00032 -0.00652
Sc1 -0.00171 0.00040 -0.00070
Sc2 0.01001 -0.05770 0.01617
Sc3 0.00151 0.01474 0.00213
Sc4 -0.00008 -0.06601 -0.00248
Cr1 0.00459 -0.00441 -0.00565
Cr2 -0.00053 0.01277 0.00329
Cr3 -0.00029 0.00211 -0.00496
Cr4 -0.00639 0.01387 -0.00322

F18 moved by 0.00208 0.00369 0.01439
F1 -0.00005 0.00003 0.00092
F2 -0.00055 -0.00084 0.00144
F3 -0.00062 -0.00127 0.00219
F4 0.00010 0.00331 -0.00227
F5 0.00001 0.00119 -0.00143
F6 -0.00356 -0.00532 0.01893
F7 -0.00186 0.00361 -0.00096
F8 0.00024 0.00002 -0.00031
F9 -0.00052 -0.00058 0.00005
F10 -0.00071 0.00068 0.00259
F11 0.00000 -0.00090 -0.00001
F12 0.00359 -0.00629 -0.00162
F13 -0.00092 0.00080 0.00015
F14 0.00344 -0.00312 0.00027
F15 -0.00048 -0.00406 -0.00365
F16 0.00106 0.00148 -0.00051
F17 -0.00150 -0.00033 0.00154
F18 -0.00733 -0.00991 -0.04873
F19 0.00913 0.00560 -0.00634
F20 0.00109 -0.00123 0.00132
F21 0.00111 0.00064 -0.00572
F22 -0.00015 -0.00025 0.00080
F23 0.00023 0.00058 0.00079
F24 0.00095 -0.00035 -0.00001
F25 -0.00114 0.00124 0.00122
F26 -0.00047 -0.00065 0.00012
F27 0.00037 0.00063 -0.00083
F28 -0.00249 0.00076 0.00218
F29 0.00101 0.00049 0.00219
F30 0.00025 0.00066 0.00044
F31 -0.00110 -0.00077 0.00030
F32 0.00039 0.00169 0.00027
F33 0.00067 0.00077 0.00053
F34 0.00009 0.00049 0.00205
F35 -0.00630 0.00634 0.00293
F36 -0.00010 0.00026 -0.00044
S1 -0.00357 0.00155 0.00283
S2 -0.00310 0.00152 -0.00333
S3 0.00081 0.00195 0.00063
S4 0.00119 0.00204 0.00100
S5 0.00195 -0.00280 -0.00079
S6 0.00323 -0.00270 -0.00043
Ca1 0.00327 -0.00332 -0.00262
Ca2 -0.00092 0.00109 -0.00156
Ca3 0.00046 -0.00152 -0.00214
Ca4 0.00063 0.00141 -0.00094
Ca5 -0.00300 0.00162 0.00607
Ca6 -0.00098 -0.00178 0.00300
Sc1 -0.00181 -0.00086 0.00012
Sc2 0.00213 -0.01734 0.02172
Sc3 -0.00004 -0.00083 -0.00072
Sc4 0.00315 0.02711 0.01589
Cr1 0.00468 -0.00019 -0.00719
Cr2 -0.00014 -0.00188 -0.00037
Cr3 -0.00060 0.00083 -0.00271
Cr4 -0.00103 -0.00130 0.00113

F18 moved by -0.00208 -0.00369 -0.01439
F1 -0.00016 0.00004 0.00070
F2 0.00042 0.00050 -0.00107
F3 -0.00050 -0.00066 0.00035
F4 0.00071 -0.00278 0.00100
F5 0.00011 -0.00026 0.00073
F6 0.00288 0.00687 -0.01701
F7 0.00204 -0.00458 0.00109
F8 -0.00016 -0.00045 0.00103
F9 0.00037 0.00009 -0.00058
F10 -0.00079 -0.00169 -0.00097
F11 -0.00004 -0.00003 0.00099
F12 -0.00359 0.00556 0.00266
F13 -0.00082 0.00070 0.00103
F14 -0.00130 0.00289 0.00171
F15 -0.00010 0.00400 -0.00033
F16 0.00176 0.00028 -0.00116
F17 -0.00116 0.00072 0.00069
F18 0.01113 0.01064 0.04795
F19 -0.00509 -0.00541 0.00535
F20 0.00075 -0.00033 0.00045
F21 0.00000 0.00001 0.00498
F22 -0.00016 0.00062 -0.00018
F23 -0.00115 -0.00280 0.00040
F24 0.00078 0.00053 -0.00058
F25 0.00147 0.00071 -0.00194
F26 -0.00038 0.00006 -0.00101
F27 0.00147 -0.00050 -0.00004
F28 -0.00251 0.00034 0.00096
F29 -0.00092 0.00010 -0.00110
F30 -0.00062 -0.00041 0.00114
F31 -0.00035 0.00108 -0.00115
F32 0.00036 0.00045 -0.00085
F33 0.00037 0.00114 -0.00116
F34 0.00046 0.00134 0.00059
F35 0.00546 -0.00869 -0.00424
F36 0.00002 0.00026 -0.00023
S1 -0.00158 -0.00077 0.00191
S2 -0.00332 0.00196 -0.00392
S3 -0.00157 0.00381 -0.00478
S4 0.00255 0.00148 0.00283
S5 0.00095 -0.00220 -0.00115
S6 0.00127 -0.00327 0.00205
Ca1 0.00333 0.00064 0.00372
Ca2 -0.00081 -0.00077 -0.00215
Ca3 0.00097 -0.00375 0.00030
Ca4 0.00086 -0.00137 0.00014
Ca5 -0.00229 -0.00231 -0.00427
Ca6 -0.00074 -0.00453 -0.00082
Sc1 -0.00151 -0.00062 0.00531
Sc2 -0.00427 0.01800 -0.02279
Sc3 0.00044 0.00259 -0.00128
Sc4 0.00074 -0.02427 -0.01724
Cr1 -0.00196 0.00255 0.00652
Cr2 -0.00021 0.00219 -0.00122
Cr3 -0.00085 -0.00136 -0.00014
Cr4 -0.00262 0.00165 -0.00320

F19 moved by 0.01500 0.00000 0.00000
F1 -0.00046 -0.00087 0.00045
F2 0.00059 0.00009 -0.00026
F3 -0.00036 -0.00105 0.00070
F4 0.00030 0.00038 -0.00027
F5 -0.00051 -0.00006 0.00022
F6 0.00017 0.00098 -0.00011
F7 0.00445 -0.00897 0.00172
F8 0.00216 0.00636 0.00012
F9 0.00172 -0.00150 0.00410
F10 -0.00047 0.00036 0.00015
F11 0.00197 0.00032 0.00068
F12 0.03354 0.00377 -0.00006
F13 -0.00047 0.00035 0.00047
F14 -0.00166 -0.00187 0.00087
F15 0.00626 -0.00608 0.02014
F16 0.00117 0.00177 -0.00057
F17 -0.00275 0.00014 -0.00074
F18 0.01706 0.02505 -0.00112
F19 -0.14710 0.02815 0.00120
F20 0.00124 -0.00070 0.00097
F21 0.00523 -0.00306 -0.00140
F22 -0.00038 0.00027 0.00024
F23 0.00258 -0.01929 -0.01705
F24 0.00087 -0.00005 -0.00027
F25 0.00017 0.00079 -0.00017
F26 -0.00060 -0.00089 -0.00008
F27 0.00136 -0.00024 -0.00023
F28 -0.00273 -0.00091 0.00035
F29 0.00029 0.00012 0.00064
F30 -0.00001 -0.00009 0.00093
F31 -0.00043 -0.00025 -0.00039
F32 0.00029 0.00065 0.00017
F33 0.00031 0.00063 -0.00023
F34 0.00044 0.00076 0.00113
F35 0.01077 0.00259 -0.00746
F36 -0.00116 -0.00006 -0.00023
S1 -0.00346 -0.00233 0.00017
S2 -0.00309 0.00196 -0.00343
S3 -0.00080 0.00262 -0.00246
S4 0.00205 0.00174 0.00094
S5 0.00241 -0.00247 -0.00075
S6 0.00232 -0.00309 0.00071
Ca1 0.00081 -0.00110 0.00351
Ca2 -0.00090 0.00183 -0.00215
Ca3 0.00071 -0.00193 -0.00054
Ca4 0.00023 0.00174 -0.00353
Ca5 0.01414 -0.01324 0.00787
Ca6 0.01039 -0.00072 -0.00227
Sc1 -0.00127 0.00012 0.00223
Sc2 -0.00151 -0.00631 0.00277
Sc3 0.00642 0.00317 -0.00176
Sc4 0.04646 -0.01266 -0.00067
Cr1 -0.00102 0.00085 -0.00071
Cr2 0.00017 0.00099 -0.00173
Cr3 -0.00100 -0.00038 -0.00073
Cr4 -0.00679 0.00165 -0.00208

F19 moved by -0.01500 0.00000 0.00000
F1 0.00025 0.00097 0.00117
F2 -0.00066 -0.00033 0.00052
F3 -0.00077 -0.00086 0.00182
F4 0.00051 0.00013 -0.00095
F5 0.00061 0.00099 -0.00091
F6 -0.00091 0.00034 0.00253
F7 -0.00419 0.00768 -0.00152
F8 -0.00198 -0.00674 0.00059
F9 -0.00186 0.00101 -0.00473
F10 -0.00103 -0.00137 0.00144
F11 -0.00196 -0.00121 0.00032
F12 -0.03378 -0.00439 0.00162
F13 -0.00127 0.00116 0.00072
F14 0.00377 0.00160 0.00109
F15 -0.00697 0.00598 -0.02367
F16 0.00166 0.00000 -0.00111
F17 0.00007 0.00026 0.00293
F18 -0.01275 -0.02371 0.00086
F19 0.14560 -0.02800 -0.00237
F20 0.00060 -0.00085 0.00080
F21 -0.00401 0.00387 0.00066
F22 0.00007 0.00011 0.00037
F23 -0.00375 0.01684 0.01798
F24 0.00086 0.00024 -0.00031
F25 0.00015 0.00115 -0.00059
F26 -0.00026 0.00031 -0.00081
F27 0.00051 0.00036 -0.00063
F28 -0.00227 0.00202 0.00277
F29 -0.00021 0.00046 0.00047
F30 -0.00037 0.00033 0.00067
F31 -0.00102 0.00054 -0.00048
F32 0.00045 0.00148 -0.00074
F33 0.00074 0.00127 -0.00042
F34 0.00012 0.00109 0.00148
F35 -0.01164 -0.00476 0.00596
F36 0.00106 0.00060 -0.00045
S1 -0.00163 0.00304 0.00456
S2 -0.00334 0.00152 -0.00382
S3 -0.00003 0.00311 -0.00179
S4 0.00171 0.00177 0.00290
S5 0.00049 -0.00253 -0.00122
S6 0.00218 -0.00289 0.00090
Ca1 0.00581 -0.00155 -0.00232
Ca2 -0.00086 -0.00154 -0.00151
Ca3 0.00072 -0.00335 -0.00126
Ca4 0.00127 -0.00170 0.00269
Ca5 -0.02091 0.01407 -0.00691
Ca6 -0.01231 -0.00587 0.00491
Sc1 -0.00205 -0.00156 0.00323
Sc2 -0.00067 0.00704 -0.00428
Sc3 -0.00598 -0.00150 -0.00028
Sc4 -0.03543 0.01400 -0.00092
Cr1 0.00376 0.00151 0.00009
Cr2 -0.00051 -0.00067 0.00010
Cr3 -0.00045 -0.00017 -0.00209
Cr4 0.00301 -0.00123 -0.00006

F19 moved by 0.00099 0.01497 -0.00001
F1 0.00039 0.00264 0.00167
F2 0.00029 0.00222 -0.00115
F3 -0.00049 -0.00152 0.00180
F4 0.00013 0.00349 0.00121
F5 -0.00045 0.00239 -0.00113
F6 0.00029 0.00081 -0.00047
F7 -0.00071 -0.00055 -0.00006
F8 0.00696 0.01094 -0.00067
F9 -0.00141 0.00071 -0.00417
F10 -0.00084 -0.00204 0.00133
F11 0.00164 0.00086 -0.00028
F12 -0.00111 -0.00620 0.00094
F13 -0.00052 0.00312 0.00206
F14 0.00189 0.00335 0.00021
F15 -0.00659 -0.00371 -0.00950
F16 0.00254 0.00066 0.00082
F17 -0.00200 -0.00032 -0.00278
F18 0.02090 0.01006 0.00095
F19 0.02084 -0.07881 0.00680
F20 0.00094 -0.00092 0.00038
F21 -0.00045 0.00458 -0.00048
F22 -0.00037 0.00018 0.00002
F23 -0.01590 0.01040 0.02104
F24 0.00061 0.00104 -0.00081
F25 0.00082 0.00153 -0.00111
F26 -0.00012 0.00075 -0.00132
F27 0.00016 0.00157 -0.00100
F28 -0.00306 0.00203 0.00346
F29 -0.00076 0.00092 -0.00007
F30 0.00106 0.00159 0.00010
F31 -0.00089 0.00126 -0.00089
F32 0.00044 0.00210 -0.00172
F33 0.00068 0.00167 -0.00101
F34 0.00038 0.00170 0.00084
F35 -0.00340 -0.00553 0.00079
F36 -0.00089 0.00282 -0.00118
S1 -0.00438 0.00634 0.00628
S2 -0.00321 0.00171 -0.00394
S3 0.00075 0.00213 -0.00123
S4 0.00138 0.00199 0.00297
S5 0.00042 -0.00360 -0.00114
S6 0.00199 -0.00267 0.00163
Ca1 0.00450 0.00060 -0.00269
Ca2 -0.00110 -0.00413 -0.00078
Ca3 0.00104 -0.00469 -0.00054
Ca4 0.00129 -0.00014 0.00291
Ca5 -0.02035 0.02188 -0.00892
Ca6 0.00236 0.00943 -0.00656
Sc1 -0.00179 -0.00324 0.00496
Sc2 -0.00214 -0.00824 0.00090
Sc3 -0.00055 -0.00798 -0.00750
Sc4 0.00275 0.02567 -0.00477
Cr1 0.00217 0.00121 0.00258
Cr2 0.00011 -0.00561 0.00007
Cr3 -0.00117 -0.00060 0.00042
Cr4 -0.00488 -0.00589 0.00073

F19 moved by -0.00099 -0.01497 0.00001
F1 -0.00060 -0.00254 -0.00005
F2 -0.00036 -0.00247 0.00142
F3 -0.00064 -0.00040 0.00074
F4 0.00068 -0.00299 -0.00245
F5 0.00057 -0.00146 0.00044
F6 -0.00104 0.00051 0.00290
F7 0.00090 -0.00040 0.00020
F8 -0.00711 -0.01171 0.00144
F9 0.00124 -0.00120 0.00358
F10 -0.00065 0.00102 0.00028
F11 -0.00169 -0.00177 0.00126
F12 0.00117 0.00543 0.00012
F13 -0.00122 -0.00162 -0.00087
F14 0.00024 -0.00357 0.00173
F15 0.00596 0.00386 0.00538
F16 0.00027 0.00112 -0.00250
F17 -0.00065 0.00071 0.00502
F18 -0.01631 -0.00923 -0.00118
F19 -0.01577 0.07836 -0.00760
F20 0.00090 -0.00064 0.00138
F21 0.00169 -0.00380 -0.00028
F22 0.00006 0.00019 0.00059
F23 0.01535 -0.01265 -0.02031
F24 0.00112 -0.00085 0.00022
F25 -0.00050 0.00041 0.00038
F26 -0.00073 -0.00133 0.00043
F27 0.00169 -0.00144 0.00015
F28 -0.00193 -0.00091 -0.00033
F29 0.00085 -0.00033 0.00116
F30 -0.00144 -0.00135 0.00149
F31 -0.00056 -0.00097 0.00002
F32 0.00031 0.00003 0.00116
F33 0.00036 0.00023 0.00036
F34 0.00018 0.00013 0.00178
F35 0.00236 0.00328 -0.00200
F36 0.00081 -0.00229 0.00052
S1 -0.00081 -0.00545 -0.00143
S2 -0.00321 0.00178 -0.00331
S3 -0.00155 0.00360 -0.00299
S4 0.00237 0.00152 0.00089
S5 0.00246 -0.00142 -0.00083
S6 0.00249 -0.00332 0.00001
Ca1 0.00211 -0.00331 0.00379
Ca2 -0.00065 0.00442 -0.00287
Ca3 0.00039 -0.00059 -0.00126
Ca4 0.00021 0.00013 -0.00369
Ca5 0.01389 -0.02187 0.01017
Ca6 -0.00439 -0.01597 0.00938
Sc1 -0.00153 0.00179 0.00049
Sc2 -0.00013 0.00903 -0.00244
Sc3 0.00092 0.00970 0.00557
Sc4 0.00094 -0.02277 0.00297
Cr1 0.00060 0.00116 -0.00325
Cr2 -0.00045 0.00593 -0.00169
Cr3 -0.00027 0.00005 -0.00326
Cr4 0.00128 0.00625 -0.00286

F19 moved by 0.00208 0.00369 0.01439
F1 0.00022 0.00144 0.00141
F2 0.00003 -0.00023 0.00011
F3 -0.00085 -0.00037 0.00301
F4 0.00051 -0.00018 -0.00203
F5 -0.00033 0.00159 -0.00266
F6 -0.00090 -0.00019 0.00145
F7 -0.00007 -0.00086 -0.00190
F8 0.00222 0.00215 -0.00391
F9 0.00141 -0.00152 0.00225
F10 -0.00074 -0.00077 0.00227
F11 -0.00168 -0.00320 -0.00066
F12 -0.00343 0.00036 -0.00392
F13 -0.00075 0.00040 -0.00053
F14 -0.00007 -0.00193 0.00034
F15 0.01735 -0.00806 0.01426
F16 0.00214 0.00264 -0.00001
F17 -0.00121 -0.00027 0.00501
F18 0.00743 0.00591 -0.00580
F19 -0.00966 -0.00846 -0.08162
F20 0.00122 -0.00102 0.00195
F21 0.00263 -0.00224 -0.00166
F22 0.00005 -0.00003 0.00150
F23 -0.01872 0.02131 0.01565
F24 0.00098 -0.00046 0.00025
F25 -0.00051 0.00097 0.00077
F26 -0.00061 -0.00114 0.00058
F27 0.00073 0.00019 -0.00096
F28 -0.00267 0.00237 0.00351
F29 0.00080 0.00025 0.00171
F30 0.00014 0.00020 0.00022
F31 -0.00062 -0.00043 0.00008
F32 0.00041 0.00146 -0.00009
F33 0.00045 0.00095 0.00076
F34 -0.00001 0.00065 0.00277
F35 0.00275 -0.00029 -0.00385
F36 0.00029 -0.00233 -0.00086
S1 -0.00580 0.00611 0.00736
S2 -0.00311 0.00195 -0.00351
S3 0.00057 0.00365 -0.00152
S4 0.00161 0.00148 0.00219
S5 0.00093 -0.00189 -0.00122
S6 0.00186 -0.00309 0.00119
Ca1 0.00464 -0.00246 -0.00394
Ca2 -0.00113 0.00118 -0.00234
Ca3 0.00069 -0.00276 -0.00285
Ca4 -0.00007 0.00257 -0.00395
Ca5 0.00187 -0.00265 0.01012
Ca6 -0.00495 -0.01114 0.02511
Sc1 -0.00154 -0.00012 0.00008
Sc2 -0.00082 0.00081 0.00292
Sc3 -0.00162 -0.00875 -0.00019
Sc4 0.01058 0.00221 0.02536
Cr1 0.00052 0.00180 -0.00402
Cr2 -0.00016 0.00125 0.00193
Cr3 -0.00013 0.00027 -0.00535
Cr4 -0.00271 0.00075 0.00319

F19 moved by -0.00208 -0.00369 -0.01439
F1 -0.00043 -0.00136 0.00021
F2 -0.00011 -0.00002 0.00017
F3 -0.00028 -0.00156 -0.00047
F4 0.00031 0.00067 0.00078
F5 0.00044 -0.00066 0.00197
F6 0.00015 0.00152 0.00100
F7 0.00026 -0.00010 0.00204
F8 -0.00212 -0.00254 0.00463
F9 -0.00157 0.00103 -0.00279
F10 -0.00075 -0.00023 -0.00066
F11 0.00161 0.00225 0.00162
F12 0.00345 -0.00113 0.00493
F13 -0.00099 0.00111 0.00172
F14 0.00218 0.00167 0.00162
F15 -0.01739 0.00777 -0.01781
F16 0.00067 -0.00089 -0.00167
F17 -0.00145 0.00067 -0.00278
F18 -0.00340 -0.00537 0.00547
F19 0.01356 0.01001 0.07934
F20 0.00062 -0.00055 -0.00018
F21 -0.00141 0.00300 0.00090
F22 -0.00036 0.00040 -0.00088
F23 0.01836 -0.02410 -0.01477
F24 0.00075 0.00065 -0.00084
F25 0.00083 0.00097 -0.00150
F26 -0.00025 0.00055 -0.00147
F27 0.00111 -0.00005 0.00009
F28 -0.00233 -0.00126 -0.00038
F29 -0.00070 0.00034 -0.00061
F30 -0.00051 0.00005 0.00136
F31 -0.00083 0.00072 -0.00094
F32 0.00033 0.00068 -0.00049
F33 0.00060 0.00096 -0.00140
F34 0.00056 0.00118 -0.00013
F35 -0.00379 -0.00191 0.00266
F36 -0.00036 0.00284 0.00018
S1 0.00054 -0.00517 -0.00246
S2 -0.00331 0.00154 -0.00374
S3 -0.00138 0.00213 -0.00271
S4 0.00214 0.00203 0.00166
S5 0.00197 -0.00310 -0.00074
S6 0.00262 -0.00289 0.00046
Ca1 0.00197 -0.00024 0.00504
Ca2 -0.00062 -0.00087 -0.00134
Ca3 0.00073 -0.00251 0.00103
Ca4 0.00157 -0.00253 0.00314
Ca5 -0.00723 0.00207 -0.00824
Ca6 0.00265 0.00402 -0.02188
Sc1 -0.00178 -0.00133 0.00537
Sc2 -0.00142 0.00005 -0.00450
Sc3 0.00201 0.01051 -0.00184
Sc4 -0.00687 0.00057 -0.02723
Cr1 0.00224 0.00055 0.00333
Cr2 -0.00018 -0.00092 -0.00352
Cr3 -0.00132 -0.00081 0.00249
Cr4 -0.00095 -0.00040 -0.00524

F20 moved by 0.01500 0.00000 0.00000
F1 0.00136 -0.00035 0.00087
F2 -0.00095 -0.00010 -0.00048
F3 0.00033 0.01389 0.00837
F4 0.00039 0.00066 -0.00028
F5 0.00023 0.00025 0.00050
F6 -0.00044 0.00072 0.00134
F7 0.00004 -0.00051 0.00056
F8 -0.00018 -0.00039 0.00091
F9 -0.00010 -0.00031 -0.00026
F10 -0.00091 0.00040 0.00053
F11 -0.00263 0.00000 0.00203
F12 -0.00031 -0.00043 0.00082
F13 -0.00087 0.00122 0.00179
F14 0.00135 -0.00031 0.00120
F15 0.00102 -0.00183 0.00102
F16 0.00250 0.00091 0.00038
F17 0.00905 0.00218 -0.01046
F18 0.00204 0.00011 0.00010
F19 0.00233 0.00008 -0.00028
F20 -0.20857 -0.02542 -0.05339
F21 0.00043 0.00025 -0.00011
F22 0.04496 -0.00112 0.00068
F23 -0.00049 -0.00097 0.00114
F24 0.01159 -0.01505 -0.00176
F25 0.00067 0.00067 -0.00045
F26 0.01318 0.01586 -0.00173
F27 0.00107 0.00019 -0.00031
F28 -0.00309 -0.00039 0.00049
F29 0.00033 0.00073 0.00014
F30 -0.00030 0.00026 0.00118
F31 -0.00228 -0.00018 -0.00069
F32 0.00112 0.00121 -0.00055
F33 0.00254 0.00061 -0.00060
F34 -0.00033 -0.00330 0.01620
F35 -0.00070 -0.00078 0.00011
F36 0.00263 0.00238 0.00175
S1 -0.00249 0.00057 0.00237
S2 -0.00288 -0.00028 -0.00255
S3 -0.00038 0.00299 -0.00171
S4 0.00154 0.00066 0.00134
S5 0.00155 -0.00260 -0.00071
S6 0.00262 -0.00385 0.00006
Ca1 0.00557 -0.00405 -0.00285
Ca2 -0.00154 0.00282 -0.00457
Ca3 0.00519 -0.00040 0.00220
Ca4 0.01483 0.00422 0.01301
Ca5 -0.00269 -0.00029 0.00049
Ca6 -0.00084 -0.00252 0.00425
Sc1 -0.01158 0.00103 0.00367
Sc2 -0.00119 0.00034 -0.00125
Sc3 -0.00126 0.00129 -0.00269
Sc4 0.00233 0.00165 -0.00330
Cr1 0.00192 0.00093 0.00011
Cr2 -0.00052 -0.00128 -0.00176
Cr3 0.11438 0.00821 0.02630
Cr4 -0.00138 -0.00060 -0.00318

F20 moved by -0.01500 0.00000 0.00000
F1 -0.00156 0.00044 0.00076
F2 0.00089 -0.00015 0.00076
F3 -0.00168 -0.01557 -0.00578
F4 0.00042 -0.00017 -0.00096
F5 -0.00011 0.00068 -0.00119
F6 -0.00027 0.00060 0.00109
F7 0.00018 -0.00053 -0.00040
F8 0.00025 -0.00004 -0.00019
F9 -0.00004 -0.00019 -0.00032
F10 -0.00058 -0.00140 0.00107
F11 0.00261 -0.00087 -0.00092
F12 0.00037 -0.00030 0.00031
F13 -0.00087 0.00030 -0.00058
F14 0.00077 0.00005 0.00076
F15 -0.00158 0.00187 -0.00505
F16 0.00031 0.00086 -0.00206
F17 -0.01166 -0.00172 0.01244
F18 0.00205 0.00057 -0.00036
F19 0.00168 0.00008 -0.00081
F20 0.19956 0.02331 0.05273
F21 0.00082 0.00051 -0.00064
F22 -0.04503 0.00152 0.00013
F23 -0.00044 -0.00125 0.00003
F24 -0.00977 0.01494 0.00114
F25 -0.00037 0.00125 -0.00029
F26 -0.01408 -0.01676 0.00083
F27 0.00077 -0.00006 -0.00056
F28 -0.00187 0.00149 0.00260
F29 -0.00022 -0.00016 0.00098
F30 -0.00006 -0.00001 0.00041
F31 0.00082 0.00051 -0.00020
F32 -0.00037 0.00091 -0.00003
F33 -0.00148 0.00128 -0.00004
F34 0.00060 0.00508 -0.01346
F35 -0.00028 -0.00143 -0.00137
F36 -0.00275 -0.00192 -0.00248
S1 -0.00265 0.00020 0.00238
S2 -0.00352 0.00379 -0.00470
S3 -0.00042 0.00276 -0.00253
S4 0.00220 0.00283 0.00250
S5 0.00134 -0.00241 -0.00126
S6 0.00187 -0.00213 0.00158
Ca1 0.00106 0.00136 0.00397
Ca2 -0.00020 -0.00250 0.00089
Ca3 -0.00416 -0.00507 -0.00354
Ca4 -0.01522 -0.00441 -0.01547
Ca5 -0.00264 -0.00039 0.00134
Ca6 -0.00081 -0.00378 -0.00208
Sc1 0.00823 -0.00241 0.00175
Sc2 -0.00107 0.00046 -0.00028
Sc3 0.00164 0.00046 0.00070
Sc4 0.00148 0.00113 0.00155
Cr1 0.00079 0.00140 -0.00077
Cr2 0.00017 0.00164 0.00016
Cr3 -0.10264 -0.00757 -0.02558
Cr4 -0.00229 0.00093 0.00103

F20 moved by 0.00099 0.01497 -0.00001
F1 0.00034 -0.00143 -0.00025
F2 -0.00018 0.00049 -0.00141
F3 0.01223 0.00673 0.00896
F4 0.00045 0.00085 -0.00093
F5 0.00013 0.00019 0.00010
F6 -0.00019 0.00099 0.00051
F7 0.00039 -0.00114 0.00044
F8 -0.00024 -0.00057 0.00072
F9 -0.00039 0.00045 -0.00097
F10 -0.00067 0.00181 0.00113
F11 -0.00068 -0.00115 0.00319
F12 -0.00025 -0.00080 0.00015
F13 -0.00085 0.00069 0.00065
F14 0.00110 0.00024 0.00044
F15 -0.00010 -0.00099 -0.00164
F16 0.00211 0.00036 0.00010
F17 0.00268 -0.00134 -0.00035
F18 0.00202 0.00072 -0.00068
F19 0.00210 -0.00007 -0.00074
F20 -0.03649 -0.05819 -0.00854
F21 0.00041 0.00080 -0.00106
F22 0.00453 -0.00648 0.00120
F23 -0.00066 -0.00132 0.00093
F24 -0.00675 0.00008 -0.00163
F25 0.00120 0.00277 -0.00044
F26 0.01442 0.01259 0.00067
F27 0.00093 0.00027 -0.00023
F28 -0.00334 -0.00088 0.00283
F29 -0.00080 0.00202 0.00016
F30 -0.00017 0.00031 0.00113
F31 -0.00150 0.00310 -0.00219
F32 0.00070 0.00228 0.00146
F33 0.00130 0.00126 -0.00156
F34 -0.00344 -0.00290 0.00042
F35 -0.00048 -0.00084 -0.00050
F36 0.00025 0.00002 0.00023
S1 -0.00263 0.00042 0.00209
S2 -0.00555 0.00509 -0.00452
S3 -0.00063 0.00271 -0.00235
S4 0.00214 0.00276 0.00265
S5 0.00152 -0.00269 -0.00121
S6 0.00205 -0.00293 0.00117
Ca1 0.00376 -0.00267 -0.00278
Ca2 -0.00075 0.00039 -0.00027
Ca3 0.00161 0.00612 -0.00105
Ca4 0.00364 0.00788 0.00087
Ca5 -0.00258 -0.00093 0.00211
Ca6 -0.00096 -0.00098 0.00225
Sc1 -0.00494 -0.00756 0.00351
Sc2 -0.00120 -0.00088 0.00136
Sc3 0.00036 0.00297 -0.00208
Sc4 0.00199 0.00207 -0.00077
Cr1 0.00143 -0.00375 0.00058
Cr2 -0.00032 -0.00077 -0.00222
Cr3 0.01285 0.03169 0.00091
Cr4 -0.00175 0.00013 -0.00254

F20 moved by -0.00099 -0.01497 0.00001
F1 -0.00056 0.00152 0.00186
F2 0.00011 -0.00073 0.00168
F3 -0.01291 -0.00838 -0.00617
F4 0.00036 -0.00035 -0.00031
F5 -0.00002 0.00075 -0.00080
F6 -0.00053 0.00033 0.00193
F7 -0.00018 0.00011 -0.00028
F8 0.00032 0.00015 0.00000
F9 0.00026 -0.00094 0.00041
F10 -0.00083 -0.00283 0.00048
F11 0.00065 0.00026 -0.00219
F12 0.00030 0.00006 0.00097
F13 -0.00089 0.00082 0.00054
F14 0.00101 -0.00049 0.00152
F15 -0.00047 0.00097 -0.00230
F16 0.00071 0.00140 -0.00178
F17 -0.00533 0.00169 0.00262
F18 0.00207 -0.00005 0.00042
F19 0.00191 0.00022 -0.00034
F20 0.03897 0.05673 0.00999
F21 0.00083 -0.00004 0.00030
F22 -0.00489 0.00683 -0.00062
F23 -0.00027 -0.00090 0.00024
F24 0.00863 0.00011 0.00105
F25 -0.00090 -0.00083 -0.00030
F26 -0.01573 -0.01352 -0.00161
F27 0.00092 -0.00013 -0.00063
F28 -0.00165 0.00198 0.00029
F29 0.00089 -0.00144 0.00096
F30 -0.00020 -0.00006 0.00047
F31 0.00006 -0.00284 0.00137
F32 0.00004 -0.00015 -0.00204
F33 -0.00025 0.00066 0.00093
F34 0.00394 0.00480 0.00208
F35 -0.00051 -0.00137 -0.00076
F36 -0.00032 0.00052 -0.00088
S1 -0.00251 0.00035 0.00265
S2 -0.00097 -0.00147 -0.00276
S3 -0.00018 0.00303 -0.00189
S4 0.00160 0.00077 0.00121
S5 0.00137 -0.00231 -0.00077
S6 0.00244 -0.00305 0.00046
Ca1 0.00285 -0.00001 0.00389
Ca2 -0.00100 -0.00012 -0.00338
Ca3 -0.00030 -0.01150 -0.00050
Ca4 -0.00199 -0.00779 -0.00158
Ca5 -0.00275 0.00026 -0.00029
Ca6 -0.00078 -0.00531 -0.00012
Sc1 0.00166 0.00610 0.00193
Sc2 -0.00105 0.00166 -0.00290
Sc3 0.00004 -0.00121 0.00011
Sc4 0.00183 0.00073 -0.00102
Cr1 0.00129 0.00612 -0.00125
Cr2 -0.00002 0.00108 0.00061
Cr3 -0.01495 -0.03240 -0.00393
Cr4 -0.00192 0.00022 0.00043

F20 moved by 0.00208 0.00369 0.01439
F1 -0.00041 0.00085 0.00312
F2 -0.00014 -0.00180 0.00267
F3 0.00729 0.00937 0.00381
F4 0.00026 0.00141 0.00061
F5 0.00042 0.00003 0.00216
F6 -0.00043 0.00035 0.00149
F7 0.00059 -0.00086 0.00162
F8 -0.00099 0.00008 0.00277
F9 0.00002 -0.00071 -0.00003
F10 -0.00089 -0.00008 0.00041
F11 -0.00197 0.00422 0.01129
F12 0.00013 -0.00131 0.00184
F13 -0.00097 0.00262 0.00403
F14 0.00123 -0.00068 0.00158
F15 0.00037 -0.00206 0.00200
F16 0.00184 0.00144 0.00030
F17 -0.00368 -0.00042 -0.00653
F18 0.00211 -0.00091 0.00053
F19 0.00215 -0.00044 0.00061
F20 -0.08409 -0.02325 -0.08325
F21 0.00066 -0.00020 0.00035
F22 0.00917 -0.00095 -0.00701
F23 0.00002 0.00023 0.00232
F24 -0.00035 -0.00346 -0.00419
F25 0.00105 0.00103 -0.00121
F26 0.00696 0.00821 -0.00632
F27 0.00058 0.00075 0.00002
F28 -0.00448 0.00288 0.00597
F29 -0.00053 0.00060 -0.00039
F30 0.00022 0.00084 0.00137
F31 -0.00038 -0.00313 -0.00071
F32 0.00064 0.00151 -0.00097
F33 -0.00007 -0.00119 -0.00247
F34 0.01455 -0.00279 0.01663
F35 -0.00083 -0.00082 0.00077
F36 0.00165 0.00341 0.00231
S1 -0.00253 0.00030 0.00238
S2 -0.00291 0.00101 -0.00259
S3 -0.00068 0.00305 -0.00225
S4 0.00177 0.00108 0.00113
S5 0.00158 -0.00241 -0.00089
S6 0.00232 -0.00325 0.00052
Ca1 0.00355 -0.00577 -0.00250
Ca2 -0.00164 0.00318 -0.00564
Ca3 0.00034 -0.00153 0.01045
Ca4 0.01519 0.00337 0.02100
Ca5 -0.00272 0.00065 -0.00044
Ca6 0.00116 -0.00084 -0.00254
Sc1 -0.00509 -0.00148 0.00750
Sc2 -0.00078 0.00219 -0.00376
Sc3 0.00115 -0.00135 -0.00782
Sc4 0.00189 0.00250 -0.00596
Cr1 0.00166 0.00303 0.00092
Cr2 -0.00023 -0.00306 -0.00347
Cr3 0.03596 0.00885 0.04497
Cr4 -0.00154 -0.00428 -0.00851

F20 moved by -0.00208 -0.00369 -0.01439
F1 0.00021 -0.00077 -0.00151
F2 0.00007 0.00154 -0.00240
F3 -0.00823 -0.01117 -0.00134
F4 0.00056 -0.00094 -0.00185
F5 -0.00031 0.00089 -0.00286
F6 -0.00028 0.00097 0.00093
F7 -0.00039 -0.00016 -0.00147
F8 0.00108 -0.00050 -0.00208
F9 -0.00017 0.00022 -0.00055
F10 -0.00061 -0.00092 0.00119
F11 0.00199 -0.00525 -0.01059
F12 -0.00007 0.00060 -0.00073
F13 -0.00077 -0.00113 -0.00287
F14 0.00089 0.00042 0.00038
F15 -0.00096 0.00210 -0.00601
F16 0.00096 0.00034 -0.00200
F17 0.00093 0.00084 0.00885
F18 0.00197 0.00159 -0.00079
F19 0.00186 0.00061 -0.00170
F20 0.08605 0.02225 0.08524
F21 0.00058 0.00096 -0.00110
F22 -0.00950 0.00131 0.00754
F23 -0.00094 -0.00244 -0.00116
F24 0.00195 0.00376 0.00364
F25 -0.00074 0.00091 0.00046
F26 -0.00781 -0.00882 0.00555
F27 0.00128 -0.00063 -0.00089
F28 -0.00053 -0.00175 -0.00280
F29 0.00061 -0.00002 0.00150
F30 -0.00061 -0.00061 0.00022
F31 -0.00107 0.00343 -0.00017
F32 0.00010 0.00061 0.00044
F33 0.00110 0.00309 0.00180
F34 -0.01346 0.00450 -0.01355
F35 -0.00014 -0.00139 -0.00205
F36 -0.00176 -0.00294 -0.00302
S1 -0.00261 0.00047 0.00237
S2 -0.00350 0.00247 -0.00466
S3 -0.00012 0.00269 -0.00199
S4 0.00198 0.00241 0.00272
S5 0.00131 -0.00260 -0.00109
S6 0.00216 -0.00274 0.00111
Ca1 0.00304 0.00307 0.00368
Ca2 -0.00011 -0.00285 0.00200
Ca3 0.00066 -0.00415 -0.01156
Ca4 -0.01541 -0.00347 -0.02306
Ca5 -0.00261 -0.00134 0.00227
Ca6 -0.00291 -0.00552 0.00470
Sc1 0.00181 -0.00002 -0.00205
Sc2 -0.00148 -0.00139 0.00223
Sc3 -0.00074 0.00310 0.00587
Sc4 0.00192 0.00025 0.00423
Cr1 0.00106 -0.00068 -0.00156
Cr2 -0.00011 0.00345 0.00184
Cr3 -0.03588 -0.00938 -0.04779
Cr4 -0.00213 0.00472 0.00648

F21 moved by 0.01500 0.00000 0.00000
F1 0.00203 0.00034 0.00093
F2 0.00296 -0.01633 0.01504
F3 -0.00055 -0.00110 0.00129
F4 0.00522 -0.00753 -0.00977
F5 0.00049 -0.00064 -0.00002
F6 0.00097 0.00654 0.01300
F7 -0.00039 -0.00002 0.00004
F8 0.00021 -0.00045 0.00039
F9 -0.00250 -0.00263 -0.00848
F10 -0.00115 0.00005 0.00101
F11 -0.00011 -0.00055 0.00062
F12 -0.00195 -0.00122 0.00127
F13 -0.00132 0.00319 0.00137
F14 0.06273 0.00485 -0.00052
F15 -0.00003 0.00019 -0.00230
F16 0.00176 0.00050 -0.00070
F17 -0.00121 -0.00004 0.00114
F18 0.01238 0.02184 -0.00655
F19 0.00661 -0.00130 0.00125
F20 0.00072 -0.00097 0.00100
F21 -0.18067 0.02369 -0.00656
F22 0.00014 -0.00003 0.00047
F23 -0.00037 -0.00131 0.00069
F24 0.00092 -0.00009 -0.00037
F25 -0.00047 0.00113 -0.00031
F26 -0.00031 -0.00027 -0.00039
F27 0.00205 -0.00009 -0.00028
F28 -0.00248 -0.00007 0.00179
F29 0.00003 0.00041 0.00099
F30 -0.00121 -0.00027 0.00086
F31 -0.00219 0.00052 -0.00001
F32 0.00046 0.00123 -0.00128
F33 0.00196 0.00079 -0.00109
F34 -0.00076 0.00183 0.00034
F35 -0.00362 -0.00210 -0.00031
F36 0.00005 -0.00091 -0.00078
S1 -0.00137 0.00103 0.00372
S2 -0.00338 0.00157 -0.00351
S3 0.00071 0.00338 -0.00345
S4 0.00224 0.00194 0.00272
S5 -0.00001 -0.00394 -0.00124
S6 0.00223 -0.00314 0.00038
Ca1 0.00369 -0.00107 0.00051
Ca2 0.00508 -0.00243 -0.00002
Ca3 -0.00015 -0.00137 -0.00414
Ca4 0.00091 0.00046 -0.00022
Ca5 0.00659 -0.01123 -0.00279
Ca6 -0.00127 -0.00217 0.00066
Sc1 -0.00220 -0.00079 0.00355
Sc2 0.07991 -0.01275 0.00724
Sc3 -0.00139 0.00245 -0.00159
Sc4 0.00323 -0.00554 -0.00128
Cr1 0.00806 -0.00021 -0.00293
Cr2 -0.00086 0.00493 0.00215
Cr3 -0.00088 0.00006 -0.00115
Cr4 -0.00134 -0.00035 -0.00239

F21 moved by -0.01500 0.00000 0.00000
F1 -0.00227 -0.00025 0.00068
F2 -0.00281 0.01644 -0.01509
F3 -0.00059 -0.00080 0.00123
F4 -0.00444 0.00824 0.00881
F5 -0.00037 0.00158 -0.00067
F6 -0.00158 -0.00537 -0.01083
F7 0.00060 -0.00101 0.00013
F8 -0.00014 0.00003 0.00032
F9 0.00229 0.00219 0.00803
F10 -0.00033 -0.00107 0.00058
F11 0.00008 -0.00036 0.00036
F12 0.00202 0.00051 -0.00015
F13 -0.00044 -0.00173 -0.00019
F14 -0.06021 -0.00525 0.00208
F15 -0.00054 -0.00019 -0.00165
F16 0.00104 0.00127 -0.00099
F17 -0.00146 0.00043 0.00108
F18 -0.00839 -0.02175 0.00648
F19 -0.00263 0.00146 -0.00234
F20 0.00111 -0.00058 0.00076
F21 0.19135 -0.02303 0.00804
F22 -0.00046 0.00041 0.00014
F23 -0.00056 -0.00090 0.00048
F24 0.00081 0.00028 -0.00021
F25 0.00079 0.00080 -0.00044
F26 -0.00054 -0.00032 -0.00050
F27 -0.00022 0.00023 -0.00059
F28 -0.00251 0.00120 0.00133
F29 0.00006 0.00017 0.00012
F30 0.00086 0.00051 0.00073
F31 0.00076 -0.00025 -0.00084
F32 0.00028 0.00089 0.00073
F33 -0.00094 0.00111 0.00042
F34 0.00132 0.00001 0.00227
F35 0.00264 -0.00009 -0.00097
F36 -0.00013 0.00146 0.00012
S1 -0.00376 -0.00027 0.00104
S2 -0.00304 0.00193 -0.00374
S3 -0.00145 0.00235 -0.00080
S4 0.00151 0.00156 0.00114
S5 0.00290 -0.00106 -0.00075
S6 0.00223 -0.00285 0.00127
Ca1 0.00291 -0.00164 0.00063
Ca2 -0.00654 0.00304 -0.00402
Ca3 0.00158 -0.00392 0.00239
Ca4 0.00059 -0.00044 -0.00060
Ca5 -0.01146 0.00959 0.00450
Ca6 -0.00045 -0.00416 0.00149
Sc1 -0.00111 -0.00065 0.00190
Sc2 -0.09271 0.01458 -0.01011
Sc3 0.00182 -0.00072 -0.00038
Sc4 0.00054 0.00840 -0.00051
Cr1 -0.00546 0.00257 0.00227
Cr2 0.00051 -0.00469 -0.00383
Cr3 -0.00056 -0.00062 -0.00169
Cr4 -0.00232 0.00074 0.00032

F21 moved by 0.00099 0.01497 -0.00001
F1 0.00107 0.00316 0.00065
F2 -0.01634 0.00780 -0.01272
F3 -0.00076 0.00018 0.00129
F4 -0.00302 0.00032 0.00180
F5 -0.00031 0.00166 -0.00014
F6 0.00326 -0.00159 0.00445
F7 -0.00115 0.00325 -0.00050
F8 0.00070 0.00183 0.00054
F9 -0.00029 -0.00146 0.00843
F10 -0.00063 -0.00061 0.00122
F11 0.00013 0.00127 0.00128
F12 0.00015 0.00210 -0.00190
F13 0.00038 0.00738 0.00307
F14 -0.00019 -0.00653 0.00072
F15 -0.00006 0.00127 -0.00399
F16 0.00058 0.00271 -0.00125
F17 -0.00117 0.00076 -0.00013
F18 0.01862 0.00822 -0.00415
F19 -0.00110 0.00437 -0.00374
F20 0.00077 -0.00037 0.00020
F21 0.01061 -0.08168 0.00697
F22 -0.00027 0.00067 -0.00037
F23 0.00056 0.00162 0.00148
F24 0.00092 -0.00004 -0.00052
F25 -0.00053 0.00012 0.00045
F26 -0.00054 -0.00047 -0.00080
F27 0.00108 0.00060 0.00012
F28 -0.00226 0.00224 0.00134
F29 0.00109 -0.00061 0.00120
F30 -0.00038 0.00086 0.00147
F31 -0.00103 -0.00298 -0.00173
F32 0.00028 0.00055 0.00078
F33 0.00138 -0.00086 -0.00266
F34 -0.00002 0.00286 -0.00187
F35 0.00183 0.00243 0.00045
F36 -0.00011 0.00185 0.00004
S1 -0.00349 -0.00033 0.00211
S2 -0.00315 0.00164 -0.00304
S3 0.00009 0.00468 -0.00296
S4 0.00194 0.00143 0.00137
S5 0.00226 -0.00131 -0.00091
S6 0.00149 -0.00380 0.00048
Ca1 0.00326 -0.00472 -0.00042
Ca2 -0.00184 0.00884 -0.00111
Ca3 0.00129 -0.00340 0.00302
Ca4 0.00090 -0.00156 0.00062
Ca5 -0.01890 0.03629 0.00827
Ca6 -0.00085 -0.00634 0.00343
Sc1 -0.00141 0.00194 0.00296
Sc2 0.00697 0.02384 -0.00335
Sc3 -0.00027 -0.00621 -0.00079
Sc4 0.00136 -0.00816 0.00069
Cr1 -0.00031 0.00506 -0.00444
Cr2 0.00055 -0.00213 -0.00406
Cr3 -0.00117 -0.00192 0.00123
Cr4 -0.00181 -0.00671 -0.00457

F21 moved by -0.00099 -0.01497 0.00001
F1 -0.00127 -0.00308 0.00097
F2 0.01594 -0.00802 0.01276
F3 -0.00037 -0.00210 0.00123
F4 0.00383 0.00008 -0.00311
F5 0.00043 -0.00075 -0.00054
F6 -0.00402 0.00300 -0.00194
F7 0.00137 -0.00429 0.00067
F8 -0.00062 -0.00227 0.00018
F9 0.00013 0.00105 -0.00905
F10 -0.00086 -0.00037 0.00038
F11 -0.00016 -0.00219 -0.00029
F12 -0.00012 -0.00285 0.00306
F13 -0.00209 -0.00578 -0.00188
F14 0.00243 0.00636 0.00132
F15 -0.00051 -0.00128 0.00005
F16 0.00224 -0.00095 -0.00043
F17 -0.00149 -0.00036 0.00237
F18 -0.01497 -0.00760 0.00401
F19 0.00520 -0.00429 0.00274
F20 0.00106 -0.00120 0.00157
F21 -0.01142 0.08462 -0.00658
F22 -0.00004 -0.00030 0.00099
F23 -0.00149 -0.00385 -0.00031
F24 0.00081 0.00022 -0.00007
F25 0.00084 0.00182 -0.00117
F26 -0.00031 -0.00012 -0.00008
F27 0.00078 -0.00048 -0.00098
F28 -0.00273 -0.00114 0.00178
F29 -0.00100 0.00119 -0.00009
F30 -0.00001 -0.00062 0.00013
F31 -0.00043 0.00325 0.00089
F32 0.00047 0.00158 -0.00135
F33 -0.00032 0.00274 0.00201
F34 0.00056 -0.00102 0.00448
F35 -0.00287 -0.00466 -0.00173
F36 0.00003 -0.00135 -0.00072
S1 -0.00165 0.00111 0.00262
S2 -0.00327 0.00185 -0.00421
S3 -0.00087 0.00106 -0.00128
S4 0.00181 0.00208 0.00249
S5 0.00062 -0.00370 -0.00107
S6 0.00298 -0.00218 0.00116
Ca1 0.00334 0.00202 0.00157
Ca2 0.00044 -0.00807 -0.00317
Ca3 0.00013 -0.00185 -0.00484
Ca4 0.00060 0.00158 -0.00145
Ca5 0.01537 -0.03961 -0.00696
Ca6 -0.00088 0.00004 -0.00132
Sc1 -0.00191 -0.00338 0.00248
Sc2 -0.00873 -0.02316 0.00187
Sc3 0.00065 0.00800 -0.00119
Sc4 0.00247 0.01094 -0.00249
Cr1 0.00309 -0.00272 0.00371
Cr2 -0.00088 0.00253 0.00246
Cr3 -0.00028 0.00138 -0.00407
Cr4 -0.00186 0.00708 0.00242

F21 moved by 0.00208 0.00369 0.01439
F1 -0.00063 -0.00203 0.00016
F2 0.00775 -0.01039 0.00267
F3 -0.00048 -0.00177 0.00184
F4 -0.00333 0.00096 -0.00211
F5 -0.00013 0.00095 -0.00180
F6 0.00628 0.00386 0.00745
F7 -0.00022 0.00015 -0.00038
F8 0.00048 0.00010 -0.00026
F9 -0.00285 0.00714 0.01142
F10 -0.00026 0.00211 0.00239
F11 -0.00004 -0.00028 0.00066
F12 -0.00026 -0.00076 -0.00073
F13 -0.00048 0.00168 -0.00133
F14 0.00299 -0.00018 -0.00157
F15 -0.00019 -0.00021 -0.00277
F16 0.00137 0.00095 -0.00085
F17 -0.00145 -0.00038 0.00194
F18 0.00105 -0.00002 -0.00509
F19 0.00080 0.00096 -0.00226
F20 0.00111 -0.00137 0.00159
F21 -0.02654 -0.01051 -0.05013
F22 -0.00014 -0.00050 0.00094
F23 -0.00047 -0.00095 0.00025
F24 0.00098 -0.00057 0.00029
F25 -0.00098 0.00125 0.00189
F26 -0.00053 -0.00076 0.00060
F27 0.00096 0.00080 -0.00047
F28 -0.00245 -0.00018 0.00172
F29 0.00148 0.00061 0.00255
F30 -0.00021 0.00102 0.00084
F31 -0.00020 -0.00041 0.00112
F32 0.00030 0.00161 0.00137
F33 0.00001 0.00086 0.00155
F34 0.00026 -0.00061 0.00314
F35 0.00030 0.00022 -0.00162
F36 -0.00003 0.00077 -0.00008
S1 -0.00184 0.00055 0.00367
S2 -0.00352 0.00105 -0.00280
S3 -0.00213 0.00393 0.00040
S4 0.00189 0.00161 0.00212
S5 0.00100 -0.00315 -0.00160
S6 0.00387 -0.00353 -0.00063
Ca1 0.00312 -0.00213 -0.00043
Ca2 -0.00141 0.00041 0.00942
Ca3 -0.00007 -0.00026 -0.00328
Ca4 0.00076 0.00097 -0.00132
Ca5 -0.00875 0.01220 0.01255
Ca6 -0.00100 -0.00246 0.00183
Sc1 -0.00140 -0.00090 -0.00203
Sc2 0.02645 0.00013 0.01900
Sc3 0.00014 0.00194 0.00088
Sc4 0.00199 0.00076 0.00227
Cr1 -0.00095 -0.00229 -0.00986
Cr2 0.00030 -0.00225 -0.00137
Cr3 -0.00042 0.00166 -0.00352
Cr4 -0.00211 -0.00233 -0.00021

F21 moved by -0.00208 -0.00369 -0.01439
F1 0.00043 0.00211 0.00146
F2 -0.00789 0.01021 -0.00227
F3 -0.00065 -0.00015 0.00069
F4 0.00410 -0.00048 0.00083
F5 0.00024 -0.00002 0.00110
F6 -0.00723 -0.00261 -0.00511
F7 0.00042 -0.00116 0.00053
F8 -0.00040 -0.00052 0.00097
F9 0.00287 -0.00787 -0.01231
F10 -0.00123 -0.00312 -0.00076
F11 0.00001 -0.00063 0.00032
F12 0.00030 0.00004 0.00182
F13 -0.00126 -0.00018 0.00250
F14 -0.00087 -0.00005 0.00358
F15 -0.00038 0.00021 -0.00122
F16 0.00145 0.00082 -0.00083
F17 -0.00121 0.00076 0.00028
F18 0.00317 0.00086 0.00476
F19 0.00321 -0.00078 0.00116
F20 0.00072 -0.00019 0.00018
F21 0.02737 0.01095 0.04918
F22 -0.00018 0.00087 -0.00032
F23 -0.00045 -0.00126 0.00093
F24 0.00076 0.00075 -0.00087
F25 0.00130 0.00070 -0.00264
F26 -0.00032 0.00018 -0.00149
F27 0.00089 -0.00066 -0.00040
F28 -0.00254 0.00129 0.00142
F29 -0.00140 -0.00002 -0.00144
F30 -0.00016 -0.00076 0.00075
F31 -0.00125 0.00071 -0.00196
F32 0.00044 0.00053 -0.00194
F33 0.00103 0.00105 -0.00217
F34 0.00030 0.00244 -0.00051
F35 -0.00127 -0.00240 0.00037
F36 -0.00005 -0.00025 -0.00060
S1 -0.00328 0.00022 0.00110
S2 -0.00291 0.00242 -0.00444
S3 0.00129 0.00183 -0.00453
S4 0.00187 0.00189 0.00174
S5 0.00189 -0.00187 -0.00038
S6 0.00064 -0.00247 0.00229
Ca1 0.00348 -0.00056 0.00152
Ca2 -0.00010 0.00028 -0.01340
Ca3 0.00150 -0.00501 0.00144
Ca4 0.00074 -0.00094 0.00052
Ca5 0.00350 -0.01296 -0.01051
Ca6 -0.00073 -0.00385 0.00036
Sc1 -0.00192 -0.00058 0.00746
Sc2 -0.02860 0.00076 -0.02004
Sc3 0.00026 -0.00018 -0.00287
Sc4 0.00184 0.00193 -0.00403
Cr1 0.00369 0.00463 0.00920
Cr2 -0.00064 0.00258 -0.00023
Cr3 -0.00102 -0.00219 0.00067
Cr4 -0.00156 0.00268 -0.00186

F22 moved by 0.01500 0.00000 0.00000
F1 -0.00248 0.00028 0.00206
F2 0.00092 -0.00128 0.00276
F3 0.00703 -0.01340 -0.00313
F4 0.00032 0.00040 -0.00030
F5 0.00007 0.00042 0.00019
F6 -0.00028 0.00039 0.00114
F7 0.00022 -0.00050 0.00016
F8 -0.00010 0.00016 0.00083
F9 0.00001 -0.00041 -0.00023
F10 -0.00059 -0.00147 0.00090
F11 0.00140 -0.00016 0.00060
F12 0.00038 -0.00063 0.00078
F13 -0.00094 0.00083 0.00046
F14 0.00073 -0.00019 0.00099
F15 -0.00131 0.00042 -0.00229
F16 -0.00019 0.00119 -0.00191
F17 0.00118 -0.00284 0.02019
F18 0.00208 -0.00005 -0.00003
F19 0.00178 -0.00012 -0.00024
F20 0.04580 0.00091 0.00353
F21 0.00092 0.00024 -0.00036
F22 -0.18855 0.00811 -0.04599
F23 -0.00011 -0.00032 0.00093
F24 0.00036 0.01499 0.00318
F25 0.00032 0.00133 -0.00075
F26 -0.00101 -0.01093 -0.00457
F27 0.00086 0.00014 -0.00033
F28 0.00115 0.00367 0.00704
F29 -0.00058 0.00004 0.00057
F30 -0.00013 0.00021 0.00073
F31 0.00223 -0.00206 -0.00073
F32 -0.00025 0.00119 -0.00015
F33 -0.00219 0.00042 -0.00095
F34 0.00809 0.00565 -0.00974
F35 -0.00044 -0.00134 -0.00084
F36 -0.00110 0.00070 -0.00022
S1 -0.00271 0.00015 0.00246
S2 -0.00126 0.00218 -0.00380
S3 -0.00038 0.00300 -0.00300
S4 0.00235 0.00190 0.00210
S5 0.00140 -0.00248 -0.00116
S6 0.00144 -0.00258 0.00148
Ca1 0.00017 0.00031 0.00423
Ca2 -0.00036 -0.00211 0.00036
Ca3 0.01015 -0.01015 0.00681
Ca4 0.00373 -0.00068 0.00504
Ca5 -0.00267 0.00004 0.00078
Ca6 -0.00130 -0.00323 -0.00280
Sc1 0.00658 -0.00278 0.00414
Sc2 -0.00082 0.00161 -0.00181
Sc3 0.00317 -0.00113 -0.00390
Sc4 0.00167 0.00142 -0.00108
Cr1 0.00093 0.00259 -0.00010
Cr2 0.00019 -0.00020 -0.00147
Cr3 0.10442 0.00629 0.01868
Cr4 -0.00212 -0.00012 -0.00126

F22 moved by -0.01500 0.00000 0.00000
F1 0.00226 -0.00017 -0.00054
F2 -0.00099 0.00100 -0.00242
F3 -0.00823 0.01178 0.00576
F4 0.00049 0.00010 -0.00093
F5 0.00003 0.00051 -0.00089
F6 -0.00044 0.00092 0.00129
F7 -0.00001 -0.00052 0.00000
F8 0.00018 -0.00058 -0.00012
F9 -0.00014 -0.00009 -0.00034
F10 -0.00091 0.00046 0.00071
F11 -0.00145 -0.00075 0.00037
F12 -0.00033 -0.00009 0.00034
F13 -0.00079 0.00068 0.00073
F14 0.00138 -0.00007 0.00097
F15 0.00074 -0.00042 -0.00167
F16 0.00302 0.00056 0.00020
F17 -0.00357 0.00327 -0.01817
F18 0.00201 0.00071 -0.00023
F19 0.00223 0.00028 -0.00084
F20 -0.04418 -0.00258 -0.00206
F21 0.00032 0.00051 -0.00039
F22 0.20050 -0.00575 0.04884
F23 -0.00083 -0.00189 0.00024
F24 0.00156 -0.01501 -0.00380
F25 0.00000 0.00060 0.00000
F26 0.00004 0.01035 0.00368
F27 0.00099 -0.00001 -0.00054
F28 -0.00617 -0.00251 -0.00382
F29 0.00066 0.00054 0.00054
F30 -0.00024 0.00004 0.00087
F31 -0.00365 0.00229 -0.00013
F32 0.00100 0.00094 -0.00042
F33 0.00324 0.00156 0.00028
F34 -0.00757 -0.00388 0.01261
F35 -0.00054 -0.00087 -0.00042
F36 0.00103 -0.00017 -0.00044
S1 -0.00243 0.00063 0.00229
S2 -0.00514 0.00130 -0.00345
S3 -0.00042 0.00274 -0.00123
S4 0.00140 0.00161 0.00176
S5 0.00148 -0.00253 -0.00083
S6 0.00306 -0.00339 0.00014
Ca1 0.00643 -0.00304 -0.00315
Ca2 -0.00146 0.00242 -0.00403
Ca3 -0.00752 0.00393 -0.00775
Ca4 -0.00191 0.00063 -0.00619
Ca5 -0.00267 -0.00071 0.00104
Ca6 -0.00044 -0.00309 0.00497
Sc1 -0.00998 0.00126 0.00126
Sc2 -0.00142 -0.00080 0.00025
Sc3 -0.00269 0.00292 0.00199
Sc4 0.00216 0.00137 -0.00071
Cr1 0.00180 -0.00019 -0.00056
Cr2 -0.00053 0.00053 -0.00015
Cr3 -0.11963 -0.00781 -0.02408
Cr4 -0.00155 0.00049 -0.00083

F22 moved by 0.00099 0.01497 -0.00001
F1 -0.00031 -0.00265 -0.00145
F2 -0.00008 0.00071 -0.00189
F3 -0.00819 -0.00262 0.00035
F4 0.00045 0.00069 -0.00108
F5 0.00014 0.00002 0.00019
F6 -0.00032 0.00104 0.00052
F7 0.00029 -0.00103 0.00033
F8 -0.00016 -0.00057 0.00072
F9 -0.00016 0.00056 -0.00101
F10 -0.00060 0.00166 0.00109
F11 -0.00039 -0.00084 0.00104
F12 -0.00020 -0.00071 0.00025
F13 -0.00083 0.00032 0.00027
F14 0.00103 0.00036 0.00020
F15 -0.00006 -0.00072 -0.00187
F16 0.00158 0.00060 0.00082
F17 -0.00616 -0.00429 -0.00302
F18 0.00199 0.00094 -0.00074
F19 0.00207 0.00005 -0.00075
F20 0.00262 -0.00722 0.00178
F21 0.00042 0.00087 -0.00119
F22 -0.00660 -0.06192 0.00082
F23 -0.00052 -0.00117 0.00101
F24 0.01092 0.00615 0.00388
F25 0.00139 0.00287 -0.00047
F26 -0.00541 0.01305 0.00634
F27 0.00109 0.00014 -0.00025
F28 -0.00081 -0.00110 0.00395
F29 -0.00127 0.00237 0.00020
F30 -0.00036 0.00020 0.00108
F31 -0.00140 0.00245 -0.00097
F32 0.00059 0.00229 0.00202
F33 0.00159 0.00556 -0.00240
F34 0.00146 -0.00079 0.00124
F35 -0.00048 -0.00072 -0.00055
F36 0.00016 -0.00007 0.00036
S1 -0.00287 0.00007 0.00213
S2 -0.00131 0.00300 -0.00364
S3 -0.00045 0.00306 -0.00310
S4 0.00197 0.00131 0.00143
S5 0.00189 -0.00263 -0.00029
S6 0.00118 -0.00347 0.00146
Ca1 0.00367 -0.00224 -0.00119
Ca2 -0.00164 0.00026 0.00104
Ca3 -0.00934 0.01260 -0.00760
Ca4 -0.00027 0.00921 -0.00072
Ca5 -0.00261 -0.00123 0.00223
Ca6 -0.00076 -0.00164 0.00142
Sc1 -0.00387 -0.01142 0.00080
Sc2 -0.00103 -0.00106 0.00183
Sc3 0.00004 0.00417 -0.00397
Sc4 0.00190 0.00162 -0.00078
Cr1 0.00142 -0.00304 0.00049
Cr2 -0.00025 -0.00047 -0.00240
Cr3 0.02074 0.03457 0.00173
Cr4 -0.00175 0.00086 -0.00171

F22 moved by -0.00099 -0.01497 0.00001
F1 0.00010 0.00274 0.00303
F2 0.00001 -0.00096 0.00216
F3 0.00691 0.00065 0.00216
F4 0.00036 -0.00019 -0.00016
F5 -0.00003 0.00091 -0.00088
F6 -0.00040 0.00028 0.00192
F7 -0.00009 0.00001 -0.00017
F8 0.00024 0.00015 0.00000
F9 0.00003 -0.00106 0.00044
F10 -0.00089 -0.00267 0.00053
F11 0.00035 -0.00006 -0.00003
F12 0.00025 -0.00003 0.00088
F13 -0.00091 0.00119 0.00092
F14 0.00108 -0.00061 0.00176
F15 -0.00051 0.00070 -0.00207
F16 0.00122 0.00117 -0.00249
F17 0.00358 0.00458 0.00540
F18 0.00209 -0.00027 0.00047
F19 0.00194 0.00010 -0.00032
F20 -0.00070 0.00568 0.00000
F21 0.00082 -0.00011 0.00043
F22 0.00518 0.06268 -0.00051
F23 -0.00041 -0.00105 0.00016
F24 -0.00953 -0.00615 -0.00463
F25 -0.00108 -0.00093 -0.00028
F26 0.00479 -0.01399 -0.00746
F27 0.00076 -0.00001 -0.00062
F28 -0.00417 0.00220 -0.00081
F29 0.00137 -0.00179 0.00091
F30 -0.00002 0.00006 0.00051
F31 -0.00006 -0.00214 0.00011
F32 0.00015 -0.00016 -0.00260
F33 -0.00056 -0.00377 0.00181
F34 -0.00088 0.00268 0.00130
F35 -0.00050 -0.00149 -0.00072
F36 -0.00024 0.00061 -0.00102
S1 -0.00227 0.00069 0.00261
S2 -0.00507 0.00052 -0.00362
S3 -0.00035 0.00268 -0.00115
S4 0.00177 0.00220 0.00240
S5 0.00101 -0.00237 -0.00167
S6 0.00330 -0.00251 0.00018
Ca1 0.00293 -0.00043 0.00232
Ca2 -0.00010 0.00000 -0.00470
Ca3 0.01129 -0.01804 0.00621
Ca4 0.00179 -0.00916 -0.00016
Ca5 -0.00273 0.00057 -0.00041
Ca6 -0.00098 -0.00465 0.00069
Sc1 0.00057 0.00996 0.00468
Sc2 -0.00123 0.00185 -0.00336
Sc3 0.00037 -0.00238 0.00199
Sc4 0.00192 0.00118 -0.00102
Cr1 0.00130 0.00539 -0.00116
Cr2 -0.00009 0.00076 0.00079
Cr3 -0.02159 -0.03471 -0.00437
Cr4 -0.00192 -0.00052 -0.00040

F22 moved by 0.00208 0.00369 0.01439
F1 -0.00064 -0.00123 0.00960
F2 0.00040 -0.00190 0.00231
F3 -0.00302 -0.00418 -0.00303
F4 0.00031 0.00093 0.00052
F5 0.00068 -0.00024 0.00286
F6 -0.00024 0.00029 0.00100
F7 0.00020 -0.00038 0.00112
F8 -0.00067 0.00042 0.00275
F9 -0.00020 -0.00056 -0.00041
F10 -0.00079 -0.00014 0.00027
F11 -0.00143 0.00126 0.00349
F12 0.00044 -0.00084 0.00161
F13 -0.00130 0.00169 0.00283
F14 0.00105 -0.00081 0.00146
F15 -0.00047 -0.00133 0.00154
F16 0.00020 0.00249 0.00054
F17 0.01846 -0.00456 0.02101
F18 0.00208 -0.00052 0.00046
F19 0.00193 -0.00021 0.00071
F20 0.00711 -0.00130 -0.00604
F21 0.00077 -0.00018 0.00020
F22 -0.07056 -0.01051 -0.07856
F23 0.00056 0.00088 0.00219
F24 0.00632 0.00832 -0.00045
F25 0.00114 0.00155 -0.00136
F26 -0.00342 0.00967 -0.00213
F27 0.00108 0.00027 0.00018
F28 0.00214 0.00365 0.00700
F29 -0.00087 0.00085 -0.00064
F30 -0.00034 0.00034 0.00148
F31 0.00087 -0.00292 -0.00137
F32 0.00043 0.00159 0.00033
F33 -0.00061 -0.00259 -0.00316
F34 -0.00306 0.00126 -0.00445
F35 -0.00079 -0.00067 0.00035
F36 0.00062 0.00271 0.00197
S1 -0.00259 0.00021 0.00243
S2 -0.00325 0.00144 -0.00235
S3 -0.00050 0.00319 -0.00245
S4 0.00177 0.00143 0.00208
S5 0.00164 -0.00243 -0.00102
S6 0.00202 -0.00365 0.00034
Ca1 0.00295 -0.00403 0.00162
Ca2 0.00065 0.00257 -0.00304
Ca3 0.00580 -0.00433 0.01253
Ca4 0.00263 0.00157 0.00541
Ca5 -0.00272 0.00016 -0.00020
Ca6 -0.00181 -0.00267 -0.00437
Sc1 -0.00167 -0.00539 0.00870
Sc2 -0.00107 0.00265 -0.00325
Sc3 -0.00042 -0.00395 -0.01164
Sc4 0.00210 0.00125 -0.00542
Cr1 0.00156 0.00231 0.00156
Cr2 -0.00015 -0.00201 -0.00469
Cr3 0.03640 0.01023 0.04333
Cr4 -0.00156 -0.00164 -0.00573

F22 moved by -0.00208 -0.00369 -0.01439
F1 0.00041 0.00124 -0.00775
F2 -0.00046 0.00164 -0.00203
F3 0.00196 0.00218 0.00549
F4 0.00051 -0.00044 -0.00176
F5 -0.00056 0.00116 -0.00353
F6 -0.00048 0.00102 0.00143
F7 0.00000 -0.00064 -0.00096
F8 0.00075 -0.00085 -0.00203
F9 0.00006 0.00006 -0.00016
F10 -0.00070 -0.00087 0.00133
F11 0.00143 -0.00218 -0.00251
F12 -0.00039 0.00012 -0.00049
F13 -0.00045 -0.00018 -0.00164
F14 0.00106 0.00055 0.00049
F15 -0.00011 0.00135 -0.00552
F16 0.00258 -0.00069 -0.00222
F17 -0.02188 0.00520 -0.01948
F18 0.00201 0.00120 -0.00072
F19 0.00208 0.00038 -0.00179
F20 -0.00521 -0.00024 0.00791
F21 0.00048 0.00094 -0.00096
F22 0.07070 0.01137 0.08023
F23 -0.00148 -0.00308 -0.00101
F24 -0.00474 -0.00820 -0.00008
F25 -0.00082 0.00039 0.00061
F26 0.00262 -0.01032 0.00130
F27 0.00078 -0.00014 -0.00104
F28 -0.00698 -0.00248 -0.00376
F29 0.00095 -0.00027 0.00175
F30 -0.00004 -0.00010 0.00012
F31 -0.00230 0.00318 0.00050
F32 0.00032 0.00054 -0.00088
F33 0.00165 0.00451 0.00248
F34 0.00363 0.00059 0.00700
F35 -0.00019 -0.00153 -0.00162
F36 -0.00071 -0.00220 -0.00264
S1 -0.00255 0.00057 0.00232
S2 -0.00319 0.00204 -0.00489
S3 -0.00030 0.00255 -0.00179
S4 0.00199 0.00207 0.00178
S5 0.00125 -0.00258 -0.00097
S6 0.00247 -0.00233 0.00129
Ca1 0.00364 0.00133 -0.00043
Ca2 -0.00238 -0.00225 -0.00059
Ca3 -0.00400 -0.00127 -0.01411
Ca4 -0.00065 -0.00178 -0.00746
Ca5 -0.00262 -0.00084 0.00203
Ca6 0.00008 -0.00366 0.00653
Sc1 -0.00164 0.00387 -0.00327
Sc2 -0.00119 -0.00184 0.00171
Sc3 0.00082 0.00565 0.00958
Sc4 0.00171 0.00151 0.00365
Cr1 0.00116 0.00006 -0.00220
Cr2 -0.00018 0.00237 0.00304
Cr3 -0.03860 -0.01067 -0.04591
Cr4 -0.00211 0.00203 0.00363

F23 moved by 0.01500 0.00000 0.00000
F1 0.00274 0.01272 0.00736
F2 -0.00035 0.00141 -0.00059
F3 0.00071 -0.00374 -0.00115
F4 0.00028 0.00120 -0.00055
F5 -0.00260 0.00373 -0.00650
F6 -0.00060 0.00166 0.00100
F7 0.01400 -0.01512 0.02043
F8 0.00653 0.00131 -0.00586
F9 0.00035 0.00056 -0.00073
F10 -0.00056 0.00207 -0.00083
F11 0.00094 -0.00098 0.00086
F12 0.00470 0.00005 0.00261
F13 0.00032 0.00008 -0.00098
F14 0.00097 0.00096 0.00062
F15 -0.00288 -0.00109 0.00206
F16 0.01879 -0.00005 0.00579
F17 -0.00150 -0.00007 0.00157
F18 0.00073 0.00539 -0.00053
F19 0.00525 -0.01574 -0.01619
F20 0.00089 -0.00098 0.00143
F21 0.00072 0.00139 -0.00066
F22 0.00021 0.00011 0.00133
F23 -0.10050 -0.02975 -0.00403
F24 0.00096 0.00001 -0.00016
F25 0.00063 0.00132 -0.00065
F26 -0.00043 -0.00023 -0.00008
F27 0.00223 -0.00048 -0.00049
F28 -0.01318 0.00010 0.00458
F29 -0.00051 0.00068 0.00030
F30 -0.00047 -0.00007 0.00058
F31 -0.00078 0.00143 -0.00033
F32 0.00040 0.00133 -0.00092
F33 0.00072 0.00217 0.00070
F34 0.00043 0.00092 0.00236
F35 0.02281 0.01553 0.00063
F36 -0.00050 -0.00050 -0.00081
S1 -0.00253 0.00035 0.00246
S2 -0.00330 0.00172 -0.00371
S3 -0.00046 0.00266 -0.00207
S4 0.00185 0.00178 0.00180
S5 0.00135 -0.00263 -0.00105
S6 0.00250 -0.00284 0.00094
Ca1 0.01253 0.00379 -0.00342
Ca2 -0.00301 -0.00253 -0.00143
Ca3 0.00230 -0.00441 -0.00330
Ca4 0.00087 0.00089 -0.00208
Ca5 -0.00740 -0.00149 0.00049
Ca6 -0.00183 -0.00162 0.00329
Sc1 -0.00178 -0.00172 0.00232
Sc2 -0.00048 -0.00430 0.00035
Sc3 0.02655 0.01437 -0.00561
Sc4 0.02104 0.00512 -0.00175
Cr1 0.00116 -0.00178 0.00084
Cr2 0.00005 -0.00078 0.00267
Cr3 -0.00140 0.00119 -0.00302
Cr4 -0.00928 0.00489 0.00010

F23 moved by -0.01500 0.00000 0.00000
F1 -0.00302 -0.01282 -0.00584
F2 0.00028 -0.00167 0.00087
F3 -0.00184 0.00178 0.00362
F4 0.00054 -0.00072 -0.00068
F5 0.00276 -0.00280 0.00587
F6 -0.00013 -0.00035 0.00144
F7 -0.01374 0.01393 -0.01986
F8 -0.00654 -0.00176 0.00668
F9 -0.00048 -0.00106 0.00017
F10 -0.00095 -0.00305 0.00243
F11 -0.00098 0.00008 0.00014
F12 -0.00471 -0.00078 -0.00150
F13 -0.00207 0.00143 0.00218
F14 0.00115 -0.00123 0.00134
F15 0.00230 0.00108 -0.00604
F16 -0.01628 0.00173 -0.00762
F17 -0.00116 0.00046 0.00063
F18 0.00335 -0.00475 0.00026
F19 -0.00108 0.01603 0.01523
F20 0.00094 -0.00059 0.00033
F21 0.00052 -0.00065 -0.00009
F22 -0.00051 0.00027 -0.00073
F23 0.09882 0.02853 0.00491
F24 0.00077 0.00017 -0.00042
F25 -0.00032 0.00062 -0.00010
F26 -0.00043 -0.00036 -0.00081
F27 -0.00037 0.00060 -0.00037
F28 0.00826 0.00132 -0.00127
F29 0.00060 -0.00010 0.00081
F30 0.00008 0.00032 0.00102
F31 -0.00068 -0.00115 -0.00054
F32 0.00034 0.00080 0.00036
F33 0.00032 -0.00028 -0.00136
F34 0.00012 0.00091 0.00025
F35 -0.02320 -0.01715 -0.00182
F36 0.00043 0.00104 0.00014
S1 -0.00261 0.00042 0.00228
S2 -0.00312 0.00176 -0.00354
S3 -0.00035 0.00308 -0.00216
S4 0.00190 0.00172 0.00205
S5 0.00155 -0.00238 -0.00093
S6 0.00199 -0.00314 0.00069
Ca1 -0.00489 -0.00660 0.00353
Ca2 0.00129 0.00286 -0.00224
Ca3 -0.00089 -0.00087 0.00151
Ca4 0.00063 -0.00088 0.00128
Ca5 0.00201 0.00083 0.00130
Ca6 0.00007 -0.00473 -0.00109
Sc1 -0.00154 0.00028 0.00313
Sc2 -0.00177 0.00513 -0.00190
Sc3 -0.02728 -0.01455 0.00358
Sc4 -0.01670 -0.00176 0.00071
Cr1 0.00157 0.00414 -0.00151
Cr2 -0.00039 0.00110 -0.00430
Cr3 -0.00005 -0.00171 0.00022
Cr4 0.00565 -0.00454 -0.00221

F23 moved by 0.00099 0.01497 -0.00001
F1 0.00279 0.01525 0.00790
F2 -0.00011 0.00390 -0.00172
F3 -0.00035 -0.00227 0.00166
F4 0.00014 0.00297 -0.00004
F5 -0.00142 0.00683 -0.01053
F6 0.00014 0.00300 0.00040
F7 -0.00570 -0.00793 -0.00798
F8 0.00405 -0.00262 -0.00563
F9 -0.00055 0.00160 -0.00202
F10 0.00015 -0.00030 -0.00075
F11 -0.00018 -0.00236 -0.00054
F12 0.00634 -0.00042 0.00405
F13 -0.00021 0.00100 -0.00122
F14 0.00111 0.00284 0.00036
F15 -0.00243 -0.00293 0.00530
F16 0.01267 -0.00709 0.00439
F17 -0.00166 -0.00055 0.00344
F18 0.00181 0.00840 -0.00036
F19 -0.01597 0.01176 0.02157
F20 0.00106 -0.00101 0.00234
F21 0.00043 0.00319 -0.00091
F22 0.00065 0.00008 0.00234
F23 -0.03479 -0.12163 -0.04455
F24 0.00072 0.00081 -0.00003
F25 0.00105 0.00183 -0.00107
F26 -0.00018 0.00023 0.00014
F27 0.00120 0.00044 -0.00116
F28 -0.00688 0.02462 0.02997
F29 -0.00094 0.00131 -0.00019
F30 -0.00022 0.00045 -0.00002
F31 -0.00101 0.00297 -0.00045
F32 0.00044 0.00191 -0.00201
F33 0.00098 0.00320 0.00085
F34 -0.00038 0.00171 0.00326
F35 0.02125 0.00630 -0.00180
F36 -0.00013 -0.00168 -0.00122
S1 -0.00242 0.00062 0.00233
S2 -0.00340 0.00176 -0.00398
S3 -0.00013 0.00252 -0.00189
S4 0.00180 0.00200 0.00227
S5 0.00100 -0.00299 -0.00117
S6 0.00252 -0.00272 0.00108
Ca1 0.00068 0.01439 0.00528
Ca2 -0.00311 -0.00599 -0.00110
Ca3 0.00208 -0.00902 -0.00535
Ca4 0.00034 0.00234 -0.00324
Ca5 -0.00190 -0.00772 0.00137
Ca6 0.00031 0.00314 -0.00234
Sc1 -0.00175 -0.00382 0.00313
Sc2 -0.00104 -0.01073 0.00105
Sc3 0.02328 0.04264 -0.00321
Sc4 0.00169 0.02134 -0.00452
Cr1 0.00093 -0.00312 0.00301
Cr2 -0.00020 -0.00249 0.00621
Cr3 -0.00064 0.00044 -0.00557
Cr4 -0.00374 0.00162 0.00290

F23 moved by -0.00099 -0.01497 0.00001
F1 -0.00301 -0.01542 -0.00642
F2 0.00005 -0.00416 0.00201
F3 -0.00080 0.00041 0.00092
F4 0.00067 -0.00248 -0.00118
F5 0.00157 -0.00601 0.01002
F6 -0.00088 -0.00168 0.00202
F7 0.00575 0.00713 0.00796
F8 -0.00401 0.00224 0.00641
F9 0.00039 -0.00211 0.00146
F10 -0.00165 -0.00077 0.00237
F11 0.00013 0.00143 0.00151
F12 -0.00625 -0.00031 -0.00293
F13 -0.00155 0.00054 0.00244
F14 0.00100 -0.00310 0.00160
F15 0.00182 0.00291 -0.00924
F16 -0.01000 0.00907 -0.00618
F17 -0.00100 0.00095 -0.00122
F18 0.00228 -0.00774 0.00011
F19 0.01963 -0.01158 -0.02222
F20 0.00078 -0.00054 -0.00058
F21 0.00082 -0.00244 0.00015
F22 -0.00097 0.00030 -0.00174
F23 0.03661 0.12297 0.04518
F24 0.00101 -0.00062 -0.00056
F25 -0.00074 0.00011 0.00034
F26 -0.00067 -0.00082 -0.00103
F27 0.00061 -0.00029 0.00030
F28 0.00206 -0.02404 -0.02772
F29 0.00103 -0.00074 0.00128
F30 -0.00014 -0.00019 0.00161
F31 -0.00043 -0.00270 -0.00041
F32 0.00031 0.00022 0.00145
F33 0.00006 -0.00132 -0.00152
F34 0.00093 0.00013 -0.00065
F35 -0.02186 -0.00852 0.00051
F36 0.00005 0.00221 0.00055
S1 -0.00272 0.00015 0.00241
S2 -0.00302 0.00171 -0.00326
S3 -0.00068 0.00322 -0.00235
S4 0.00194 0.00150 0.00158
S5 0.00189 -0.00201 -0.00081
S6 0.00197 -0.00326 0.00055
Ca1 0.00608 -0.01710 -0.00431
Ca2 0.00140 0.00632 -0.00256
Ca3 -0.00068 0.00378 0.00359
Ca4 0.00115 -0.00232 0.00244
Ca5 -0.00344 0.00708 0.00046
Ca6 -0.00206 -0.00945 0.00453
Sc1 -0.00157 0.00239 0.00234
Sc2 -0.00122 0.01155 -0.00261
Sc3 -0.02640 -0.04492 0.00118
Sc4 0.00284 -0.01766 0.00404
Cr1 0.00183 0.00554 -0.00367
Cr2 -0.00014 0.00282 -0.00791
Cr3 -0.00079 -0.00103 0.00275
Cr4 0.00017 -0.00138 -0.00498

F23 moved by 0.00208 0.00369 0.01439
F1 0.00184 0.00679 0.00324
F2 0.00008 0.00254 -0.00216
F3 -0.00154 0.00117 0.00527
F4 0.00036 0.00048 -0.00080
F5 -0.00217 0.00131 -0.00647
F6 -0.00005 0.00072 -0.00079
F7 0.02169 -0.02007 0.01679
F8 0.00089 -0.00315 -0.00384
F9 -0.00050 0.00028 -0.00216
F10 -0.00157 -0.00455 0.00186
F11 0.00028 -0.00135 0.00192
F12 0.00830 0.00115 0.00342
F13 -0.00022 -0.00079 -0.00292
F14 0.00087 0.00142 0.00003
F15 -0.00248 -0.00140 0.00613
F16 0.00848 0.00136 -0.00138
F17 -0.00187 -0.00012 0.00481
F18 0.00148 0.01027 -0.00188
F19 -0.01912 0.02232 0.01533
F20 0.00149 -0.00057 0.00291
F21 0.00068 0.00206 -0.00112
F22 0.00042 0.00054 0.00240
F23 -0.02688 -0.07834 -0.10715
F24 0.00062 0.00105 0.00052
F25 0.00005 0.00101 -0.00013
F26 -0.00035 -0.00030 0.00095
F27 0.00261 -0.00127 -0.00004
F28 -0.00433 0.03480 0.02287
F29 0.00006 0.00026 0.00083
F30 -0.00114 -0.00079 0.00108
F31 -0.00106 0.00107 -0.00056
F32 0.00038 0.00111 0.00082
F33 0.00094 0.00219 0.00037
F34 -0.00070 0.00217 0.00259
F35 0.00935 0.00143 -0.01046
F36 -0.00014 -0.00145 0.00032
S1 -0.00244 0.00063 0.00280
S2 -0.00326 0.00143 -0.00337
S3 0.00010 0.00274 -0.00163
S4 0.00138 0.00190 0.00201
S5 0.00093 -0.00242 -0.00160
S6 0.00268 -0.00249 0.00006
Ca1 0.00230 0.00590 0.01012
Ca2 -0.00187 -0.00283 0.00059
Ca3 0.00081 -0.00880 -0.00406
Ca4 0.00043 0.00119 -0.00629
Ca5 -0.00213 -0.00519 0.00546
Ca6 0.00066 -0.00077 -0.00492
Sc1 -0.00162 -0.00163 0.00058
Sc2 -0.00130 -0.00621 0.00382
Sc3 0.00486 0.00718 0.01987
Sc4 0.00725 0.01488 0.02943
Cr1 0.00180 0.00262 0.00117
Cr2 -0.00007 0.00159 0.00077
Cr3 -0.00007 -0.00238 -0.00688
Cr4 -0.00702 0.00932 -0.00054

F23 moved by -0.00208 -0.00369 -0.01439
F1 -0.00201 -0.00650 -0.00154
F2 -0.00015 -0.00277 0.00243
F3 0.00041 -0.00308 -0.00272
F4 0.00045 0.00004 -0.00044
F5 0.00228 -0.00031 0.00568
F6 -0.00067 0.00059 0.00321
F7 -0.02098 0.01854 -0.01635
F8 -0.00077 0.00273 0.00447
F9 0.00037 -0.00078 0.00158
F10 0.00007 0.00353 -0.00024
F11 -0.00031 0.00041 -0.00094
F12 -0.00802 -0.00187 -0.00224
F13 -0.00152 0.00230 0.00408
F14 0.00124 -0.00166 0.00191
F15 0.00185 0.00136 -0.00996
F16 -0.00564 0.00037 -0.00022
F17 -0.00081 0.00050 -0.00257
F18 0.00258 -0.00941 0.00156
F19 0.02250 -0.02158 -0.01613
F20 0.00036 -0.00100 -0.00113
F21 0.00056 -0.00129 0.00035
F22 -0.00073 -0.00016 -0.00177
F23 0.02369 0.07504 0.10555
F24 0.00111 -0.00087 -0.00110
F25 0.00026 0.00093 -0.00061
F26 -0.00051 -0.00029 -0.00183
F27 -0.00073 0.00140 -0.00083
F28 -0.00056 -0.03474 -0.02021
F29 0.00003 0.00032 0.00029
F30 0.00075 0.00104 0.00051
F31 -0.00039 -0.00078 -0.00029
F32 0.00036 0.00103 -0.00140
F33 0.00010 -0.00028 -0.00100
F34 0.00126 -0.00032 0.00005
F35 -0.01039 -0.00376 0.00896
F36 0.00006 0.00194 -0.00101
S1 -0.00270 0.00014 0.00193
S2 -0.00316 0.00205 -0.00387
S3 -0.00090 0.00300 -0.00260
S4 0.00237 0.00160 0.00185
S5 0.00196 -0.00259 -0.00038
S6 0.00181 -0.00350 0.00157
Ca1 0.00505 -0.00862 -0.00963
Ca2 0.00010 0.00309 -0.00425
Ca3 0.00064 0.00352 0.00222
Ca4 0.00106 -0.00113 0.00543
Ca5 -0.00322 0.00452 -0.00356
Ca6 -0.00238 -0.00547 0.00707
Sc1 -0.00170 0.00017 0.00485
Sc2 -0.00095 0.00691 -0.00529
Sc3 -0.00484 -0.00606 -0.02178
Sc4 -0.00166 -0.00964 -0.02801
Cr1 0.00093 -0.00025 -0.00183
Cr2 -0.00027 -0.00128 -0.00230
Cr3 -0.00138 0.00184 0.00399
Cr4 0.00330 -0.00889 -0.00150

F24 moved by 0.01500 0.00000 0.00000
F1 -0.00020 0.00099 0.00104
F2 0.00044 0.00031 -0.00030
F3 -0.00241 -0.01049 -0.00240
F4 0.00043 -0.00007 -0.00090
F5 -0.00007 0.00096 -0.00146
F6 -0.00007 0.00090 0.00190
F7 0.00024 -0.00046 0.00014
F8 -0.00003 -0.00004 0.00035
F9 -0.00008 -0.00035 0.00042
F10 -0.00054 -0.00166 0.00104
F11 0.00083 -0.00015 0.00203
F12 0.00009 -0.00063 0.00078
F13 -0.00090 0.00103 0.00054
F14 0.00105 -0.00017 0.00147
F15 -0.00049 0.00012 -0.00188
F16 0.00085 0.00089 -0.00134
F17 -0.00510 0.00083 0.00389
F18 0.00209 -0.00003 0.00004
F19 0.00201 -0.00018 -0.00036
F20 0.01151 -0.00902 0.00033
F21 0.00068 0.00043 -0.00028
F22 -0.00075 0.01056 0.00356
F23 -0.00037 -0.00126 0.00035
F24 -0.08905 0.05358 -0.01192
F25 -0.00527 0.00124 -0.00001
F26 0.02743 0.00010 -0.00102
F27 0.00010 0.00044 -0.00048
F28 -0.00169 0.00064 0.00104
F29 0.00917 -0.00295 0.00425
F30 0.00064 0.00052 0.00034
F31 0.00282 0.00455 -0.00450
F32 0.00057 -0.00193 -0.00782
F33 0.00294 0.00039 0.01245
F34 0.00097 0.00021 -0.00434
F35 -0.00058 -0.00150 -0.00068
F36 -0.00057 0.00122 -0.00196
S1 -0.00253 0.00015 0.00232
S2 -0.00326 0.00175 -0.00380
S3 -0.00041 0.00285 -0.00202
S4 0.00178 0.00184 0.00186
S5 0.00152 -0.00219 -0.00081
S6 0.00221 -0.00268 0.00089
Ca1 0.00253 0.00071 0.00242
Ca2 0.00160 -0.00216 -0.00141
Ca3 -0.00589 -0.00636 -0.00132
Ca4 -0.00458 -0.00615 0.00192
Ca5 -0.00256 0.00029 0.00027
Ca6 -0.00020 -0.00276 -0.00086
Sc1 0.03148 -0.03629 0.00970
Sc2 -0.00173 0.00014 -0.00128
Sc3 0.00040 0.00014 0.00002
Sc4 0.00181 0.00188 -0.00107
Cr1 -0.00146 -0.00116 -0.00281
Cr2 0.00047 -0.00067 0.00319
Cr3 0.02456 0.00284 0.00018
Cr4 -0.00228 -0.00120 -0.00174

F24 moved by -0.01500 0.00000 0.00000
F1 -0.00001 -0.00090 0.00058
F2 -0.00051 -0.00056 0.00058
F3 0.00135 0.00847 0.00488
F4 0.00039 0.00056 -0.00034
F5 0.00018 -0.00003 0.00076
F6 -0.00066 0.00041 0.00055
F7 -0.00003 -0.00056 0.00002
F8 0.00011 -0.00038 0.00036
F9 -0.00005 -0.00016 -0.00098
F10 -0.00095 0.00062 0.00057
F11 -0.00086 -0.00076 -0.00107
F12 -0.00003 -0.00010 0.00034
F13 -0.00084 0.00047 0.00064
F14 0.00106 -0.00008 0.00049
F15 -0.00009 -0.00012 -0.00208
F16 0.00195 0.00088 -0.00036
F17 0.00241 -0.00054 -0.00160
F18 0.00200 0.00070 -0.00030
F19 0.00200 0.00033 -0.00072
F20 -0.00986 0.00782 0.00149
F21 0.00056 0.00033 -0.00047
F22 0.00045 -0.01001 -0.00286
F23 -0.00056 -0.00095 0.00081
F24 0.08910 -0.05077 0.01071
F25 0.00555 0.00073 -0.00075
F26 -0.02732 -0.00080 0.00011
F27 0.00175 -0.00031 -0.00039
F28 -0.00329 0.00048 0.00208
F29 -0.00903 0.00352 -0.00313
F30 -0.00102 -0.00027 0.00125
F31 -0.00429 -0.00432 0.00376
F32 0.00015 0.00403 0.00718
F33 -0.00195 0.00151 -0.01295
F34 -0.00037 0.00166 0.00693
F35 -0.00040 -0.00072 -0.00059
F36 0.00047 -0.00069 0.00129
S1 -0.00262 0.00062 0.00242
S2 -0.00317 0.00173 -0.00346
S3 -0.00040 0.00290 -0.00222
S4 0.00198 0.00167 0.00199
S5 0.00137 -0.00282 -0.00117
S6 0.00228 -0.00330 0.00074
Ca1 0.00406 -0.00338 -0.00126
Ca2 -0.00335 0.00243 -0.00223
Ca3 0.00734 0.00103 -0.00055
Ca4 0.00616 0.00610 -0.00270
Ca5 -0.00278 -0.00095 0.00154
Ca6 -0.00155 -0.00356 0.00299
Sc1 -0.03386 0.03250 -0.00377
Sc2 -0.00052 0.00065 -0.00027
Sc3 0.00001 0.00161 -0.00199
Sc4 0.00201 0.00090 -0.00071
Cr1 0.00415 0.00357 0.00212
Cr2 -0.00080 0.00097 -0.00479
Cr3 -0.02616 -0.00375 -0.00316
Cr4 -0.00139 0.00157 -0.00034

F24 moved by 0.00099 0.01497 -0.00001
F1 -0.00008 -0.00217 0.00156
F2 -0.00037 -0.00194 0.00053
F3 -0.00876 0.02564 0.01329
F4 0.00040 0.00069 -0.00030
F5 0.00044 -0.00109 0.00268
F6 0.00051 0.00016 -0.00254
F7 0.00036 -0.00120 0.00028
F8 -0.00039 -0.00103 0.00077
F9 -0.00121 0.00052 -0.00385
F10 -0.00065 0.00579 0.00002
F11 -0.00033 -0.00261 -0.00111
F12 -0.00018 0.00034 -0.00018
F13 -0.00088 0.00016 0.00130
F14 0.00115 -0.00026 -0.00002
F15 0.00052 0.00028 -0.00401
F16 0.00270 0.00109 0.00096
F17 0.00187 0.01444 -0.01367
F18 0.00196 0.00171 -0.00093
F19 0.00186 0.00101 -0.00133
F20 -0.01341 -0.00043 -0.00103
F21 0.00044 0.00027 -0.00101
F22 0.01491 0.00605 0.00567
F23 -0.00054 -0.00040 0.00140
F24 0.04638 -0.20135 -0.01737
F25 0.00869 0.01505 -0.00671
F26 -0.00954 -0.01455 0.00202
F27 0.00216 -0.00089 0.00088
F28 -0.00376 0.00055 0.00367
F29 -0.01689 0.00747 -0.00667
F30 -0.00154 -0.00089 0.00194
F31 0.00189 -0.00339 -0.00439
F32 -0.00391 0.00653 0.01533
F33 -0.00421 -0.00666 -0.01458
F34 -0.00351 -0.00465 0.01424
F35 -0.00004 0.00035 -0.00074
F36 0.00024 -0.00399 -0.00130
S1 -0.00282 0.00102 0.00230
S2 -0.00303 0.00203 -0.00268
S3 -0.00022 0.00304 -0.00248
S4 0.00229 0.00084 0.00195
S5 0.00135 -0.00334 -0.00143
S6 0.00180 -0.00424 0.00058
Ca1 0.00559 -0.00811 -0.00526
Ca2 -0.00292 0.00703 -0.00112
Ca3 0.00283 0.00947 -0.00382
Ca4 -0.00295 0.00656 0.00477
Ca5 -0.00259 -0.00252 0.00363
Ca6 0.00001 -0.00273 0.00769
Sc1 -0.00989 0.04925 0.00077
Sc2 -0.00058 0.00140 0.00191
Sc3 -0.00047 0.00230 -0.00557
Sc4 0.00148 -0.00017 0.00061
Cr1 0.00067 -0.00325 0.01067
Cr2 0.00047 0.00431 -0.01046
Cr3 -0.00531 0.09267 0.01567
Cr4 -0.00180 0.00388 -0.00254

F24 moved by -0.00099 -0.01497 0.00001
F1 -0.00013 0.00224 0.00005
F2 0.00031 0.00170 -0.00026
F3 0.00744 -0.02701 -0.01051
F4 0.00042 -0.00017 -0.00093
F5 -0.00033 0.00202 -0.00335
F6 -0.00124 0.00119 0.00500
F7 -0.00015 0.00015 -0.00010
F8 0.00046 0.00060 -0.00003
F9 0.00109 -0.00100 0.00330
F10 -0.00084 -0.00677 0.00160
F11 0.00031 0.00167 0.00215
F12 0.00023 -0.00109 0.00130
F13 -0.00087 0.00135 -0.00009
F14 0.00097 0.00002 0.00197
F15 -0.00108 -0.00030 0.00006
F16 0.00014 0.00066 -0.00262
F17 -0.00446 -0.01370 0.01555
F18 0.00213 -0.00104 0.00066
F19 0.00215 -0.00086 0.00025
F20 0.01509 -0.00127 0.00274
F21 0.00080 0.00050 0.00024
F22 -0.01494 -0.00563 -0.00496
F23 -0.00040 -0.00181 -0.00021
F24 -0.04605 0.19477 0.01248
F25 -0.00855 -0.01347 0.00611
F26 0.00847 0.01417 -0.00298
F27 -0.00031 0.00104 -0.00173
F28 -0.00124 0.00054 -0.00053
F29 0.01729 -0.00702 0.00792
F30 0.00116 0.00115 -0.00034
F31 -0.00331 0.00380 0.00347
F32 0.00473 -0.00443 -0.01612
F33 0.00517 0.00879 0.01390
F34 0.00405 0.00628 -0.01155
F35 -0.00095 -0.00255 -0.00051
F36 -0.00036 0.00453 0.00074
S1 -0.00233 -0.00025 0.00243
S2 -0.00339 0.00145 -0.00457
S3 -0.00059 0.00270 -0.00175
S4 0.00145 0.00266 0.00190
S5 0.00155 -0.00166 -0.00053
S6 0.00269 -0.00175 0.00106
Ca1 0.00104 0.00540 0.00629
Ca2 0.00117 -0.00673 -0.00247
Ca3 -0.00140 -0.01465 0.00209
Ca4 0.00453 -0.00634 -0.00563
Ca5 -0.00274 0.00185 -0.00181
Ca6 -0.00174 -0.00349 -0.00555
Sc1 0.00967 -0.05502 0.00567
Sc2 -0.00167 -0.00064 -0.00344
Sc3 0.00087 -0.00051 0.00354
Sc4 0.00235 0.00298 -0.00243
Cr1 0.00204 0.00545 -0.01143
Cr2 -0.00078 -0.00412 0.00882
Cr3 0.00212 -0.08284 -0.01521
Cr4 -0.00188 -0.00353 0.00036

F24 moved by 0.00208 0.00369 0.01439
F1 0.00033 0.00092 0.00228
F2 -0.00031 -0.00074 0.00142
F3 -0.00439 0.01050 0.00159
F4 0.00020 0.00201 0.00093
F5 0.00037 -0.00023 0.00246
F6 -0.00011 0.00028 0.00121
F7 0.00046 -0.00133 0.00096
F8 -0.00039 -0.00043 0.00176
F9 -0.00041 -0.00077 -0.00055
F10 -0.00080 0.00023 0.00049
F11 0.00086 -0.00123 0.00196
F12 0.00020 -0.00079 0.00100
F13 -0.00090 0.00175 0.00273
F14 0.00136 -0.00047 0.00174
F15 -0.00044 -0.00071 -0.00163
F16 0.00207 0.00104 0.00019
F17 -0.00046 -0.00701 -0.00377
F18 0.00206 -0.00010 0.00016
F19 0.00199 -0.00022 -0.00005
F20 -0.00267 -0.00294 -0.00306
F21 0.00050 0.00015 0.00012
F22 0.00686 0.00682 0.00034
F23 -0.00034 -0.00071 0.00149
F24 -0.00914 -0.05745 -0.06536
F25 0.00152 0.00308 -0.00374
F26 -0.00167 -0.00241 -0.00564
F27 0.00158 0.00010 0.00092
F28 -0.00326 0.00120 0.00276
F29 -0.00295 0.00147 -0.00108
F30 -0.00091 0.00011 0.00162
F31 -0.00354 -0.00329 0.00088
F32 -0.00368 0.00696 0.00301
F33 0.00984 -0.00739 0.00886
F34 -0.00293 0.00507 0.00787
F35 -0.00064 -0.00095 0.00007
F36 -0.00198 -0.00023 0.00416
S1 -0.00260 0.00052 0.00220
S2 -0.00314 0.00177 -0.00342
S3 -0.00047 0.00277 -0.00230
S4 0.00193 0.00148 0.00194
S5 0.00153 -0.00308 -0.00091
S6 0.00210 -0.00322 0.00110
Ca1 0.00425 -0.00382 -0.00212
Ca2 -0.00028 0.00143 -0.00654
Ca3 -0.00009 -0.00150 -0.00072
Ca4 0.00332 0.00483 0.00299
Ca5 -0.00268 0.00015 0.00021
Ca6 -0.00096 -0.00012 -0.00037
Sc1 0.01079 -0.00678 0.02371
Sc2 -0.00114 0.00062 -0.00332
Sc3 -0.00031 0.00018 -0.00549
Sc4 0.00189 0.00236 -0.00267
Cr1 0.00106 0.00303 0.00299
Cr2 0.00134 -0.00283 -0.00820
Cr3 -0.00221 0.04950 0.03846
Cr4 -0.00240 0.00044 -0.00563

F24 moved by -0.00208 -0.00369 -0.01439
F1 -0.00053 -0.00084 -0.00067
F2 0.00024 0.00048 -0.00115
F3 0.00322 -0.01231 0.00088
F4 0.00061 -0.00154 -0.00218
F5 -0.00025 0.00116 -0.00316
F6 -0.00060 0.00103 0.00120
F7 -0.00025 0.00032 -0.00081
F8 0.00046 0.00001 -0.00106
F9 0.00026 0.00028 -0.00004
F10 -0.00069 -0.00122 0.00112
F11 -0.00091 0.00033 -0.00099
F12 -0.00015 0.00007 0.00012
F13 -0.00084 -0.00025 -0.00155
F14 0.00075 0.00021 0.00022
F15 -0.00013 0.00071 -0.00232
F16 0.00074 0.00074 -0.00188
F17 -0.00217 0.00736 0.00602
F18 0.00203 0.00078 -0.00042
F19 0.00202 0.00038 -0.00104
F20 0.00453 0.00130 0.00483
F21 0.00074 0.00061 -0.00088
F22 -0.00706 -0.00631 0.00025
F23 -0.00058 -0.00150 -0.00032
F24 0.01153 0.05482 0.06461
F25 -0.00115 -0.00107 0.00299
F26 0.00063 0.00180 0.00477
F27 0.00027 0.00002 -0.00180
F28 -0.00173 -0.00008 0.00036
F29 0.00292 -0.00085 0.00212
F30 0.00054 0.00014 -0.00003
F31 0.00205 0.00354 -0.00174
F32 0.00453 -0.00497 -0.00357
F33 -0.00851 0.00904 -0.00921
F34 0.00338 -0.00304 -0.00506
F35 -0.00034 -0.00126 -0.00134
F36 0.00197 0.00077 -0.00494
S1 -0.00255 0.00025 0.00254
S2 -0.00328 0.00171 -0.00382
S3 -0.00033 0.00298 -0.00194
S4 0.00183 0.00202 0.00192
S5 0.00136 -0.00192 -0.00107
S6 0.00239 -0.00277 0.00053
Ca1 0.00236 0.00110 0.00325
Ca2 -0.00147 -0.00109 0.00288
Ca3 0.00153 -0.00374 -0.00104
Ca4 -0.00182 -0.00479 -0.00389
Ca5 -0.00266 -0.00083 0.00163
Ca6 -0.00077 -0.00624 0.00254
Sc1 -0.01444 0.00577 -0.01859
Sc2 -0.00112 0.00019 0.00180
Sc3 0.00072 0.00157 0.00353
Sc4 0.00193 0.00040 0.00090
Cr1 0.00167 -0.00069 -0.00358
Cr2 -0.00171 0.00322 0.00662
Cr3 0.00028 -0.04774 -0.04111
Cr4 -0.00125 -0.00007 0.00357

F25 moved by 0.01500 0.00000 0.00000
F1 0.00003 0.00061 0.00151
F2 0.00023 -0.00206 -0.00019
F3 -0.00125 0.00129 0.00263
F4 0.00086 -0.00221 -0.00323
F5 -0.00006 0.00106 -0.00234
F6 0.00897 -0.00344 -0.01787
F7 -0.00024 0.00051 -0.00055
F8 0.00023 0.00011 -0.00025
F9 -0.00937 -0.00077 -0.00162
F10 0.00223 0.01109 -0.00136
F11 0.00025 -0.00036 -0.00039
F12 -0.00038 0.00012 -0.00039
F13 -0.00096 0.00025 -0.00012
F14 0.00197 -0.00127 0.00057
F15 -0.00013 0.00080 -0.00350
F16 0.00065 0.00165 -0.00114
F17 -0.00156 0.00095 0.00057
F18 0.00206 0.00143 -0.00177
F19 0.00201 0.00075 -0.00140
F20 0.00145 0.00025 0.00148
F21 0.00000 -0.00028 -0.00131
F22 0.00000 0.00143 0.00099
F23 0.00002 -0.00024 0.00018
F24 -0.00463 0.00909 -0.00043
F25 -0.11724 -0.02961 0.05179
F26 0.01415 0.01413 -0.00486
F27 -0.00001 0.00018 -0.00105
F28 -0.00211 0.00119 0.00181
F29 0.02393 -0.00636 0.00869
F30 0.00077 0.00028 0.00000
F31 0.00262 -0.01543 -0.00751
F32 0.00267 0.00136 -0.01371
F33 0.00241 0.00639 0.01038
F34 -0.00069 -0.00007 0.00278
F35 -0.00024 -0.00009 -0.00218
F36 -0.00029 0.00085 -0.00145
S1 -0.00278 -0.00017 0.00201
S2 -0.00339 0.00198 -0.00331
S3 -0.00005 0.00316 -0.00177
S4 0.00345 -0.00160 0.00004
S5 0.00172 -0.00179 0.00049
S6 0.00149 -0.00350 -0.00080
Ca1 0.00348 -0.00604 0.00116
Ca2 0.00290 0.00260 -0.00308
Ca3 -0.00414 -0.00158 -0.00503
Ca4 0.00040 -0.00418 0.00238
Ca5 -0.00180 -0.00146 0.00392
Ca6 -0.00062 -0.00445 0.00275
Sc1 0.04009 0.02244 -0.00740
Sc2 -0.00233 0.00641 0.00698
Sc3 0.00017 -0.00076 -0.00003
Sc4 0.00140 -0.00121 0.00218
Cr1 0.03262 0.00200 -0.01871
Cr2 0.00002 0.00032 0.00683
Cr3 0.00095 -0.00533 -0.00443
Cr4 -0.00177 -0.00041 0.00105

F25 moved by -0.01500 0.00000 0.00000
F1 -0.00023 -0.00051 0.00011
F2 -0.00029 0.00181 0.00048
F3 0.00011 -0.00318 -0.00011
F4 -0.00004 0.00269 0.00200
F5 0.00017 -0.00012 0.00164
F6 -0.00969 0.00483 0.02057
F7 0.00045 -0.00152 0.00071
F8 -0.00015 -0.00053 0.00096
F9 0.00941 0.00027 0.00075
F10 -0.00367 -0.01221 0.00296
F11 -0.00027 -0.00055 0.00137
F12 0.00044 -0.00084 0.00152
F13 -0.00078 0.00126 0.00131
F14 0.00013 0.00100 0.00140
F15 -0.00045 -0.00079 -0.00046
F16 0.00216 0.00013 -0.00055
F17 -0.00111 -0.00055 0.00164
F18 0.00203 -0.00077 0.00152
F19 0.00199 -0.00058 0.00033
F20 0.00041 -0.00178 0.00029
F21 0.00126 0.00102 0.00055
F22 -0.00032 -0.00103 -0.00038
F23 -0.00094 -0.00197 0.00099
F24 0.00619 -0.00890 -0.00015
F25 0.11633 0.02823 -0.05548
F26 -0.01466 -0.01438 0.00384
F27 0.00185 -0.00005 0.00019
F28 -0.00288 -0.00006 0.00132
F29 -0.02377 0.00688 -0.00749
F30 -0.00113 -0.00004 0.00160
F31 -0.00391 0.01581 0.00665
F32 -0.00196 0.00075 0.01292
F33 -0.00141 -0.00440 -0.01084
F34 0.00125 0.00192 -0.00017
F35 -0.00073 -0.00211 0.00091
F36 0.00020 -0.00032 0.00077
S1 -0.00238 0.00093 0.00273
S2 -0.00304 0.00152 -0.00392
S3 -0.00074 0.00258 -0.00246
S4 0.00029 0.00502 0.00381
S5 0.00116 -0.00318 -0.00248
S6 0.00298 -0.00248 0.00244
Ca1 0.00312 0.00333 -0.00002
Ca2 -0.00462 -0.00228 -0.00059
Ca3 0.00552 -0.00374 0.00318
Ca4 0.00109 0.00411 -0.00314
Ca5 -0.00353 0.00079 -0.00208
Ca6 -0.00111 -0.00189 -0.00059
Sc1 -0.03870 -0.02055 0.01205
Sc2 0.00007 -0.00563 -0.00860
Sc3 0.00024 0.00248 -0.00195
Sc4 0.00241 0.00399 -0.00397
Cr1 -0.03391 0.00007 0.02187
Cr2 -0.00033 0.00002 -0.00839
Cr3 -0.00240 0.00474 0.00160
Cr4 -0.00191 0.00078 -0.00316

F25 moved by 0.00099 0.01497 -0.00001
F1 0.00009 0.00131 0.00175
F2 -0.00040 -0.00111 0.00183
F3 -0.00138 0.00263 0.00212
F4 0.00052 -0.00134 -0.00109
F5 0.00000 0.00084 -0.00121
F6 0.00194 -0.00471 -0.00255
F7 -0.00023 0.00046 -0.00035
F8 0.00019 0.00022 0.00004
F9 -0.00130 -0.00422 -0.00331
F10 0.00495 0.00315 -0.00462
F11 0.00017 -0.00004 -0.00038
F12 0.00019 0.00043 0.00044
F13 -0.00091 0.00084 0.00067
F14 0.00124 -0.00113 0.00150
F15 -0.00022 0.00101 -0.00279
F16 0.00074 0.00190 -0.00134
F17 -0.00126 0.00193 -0.00027
F18 0.00209 0.00028 0.00005
F19 0.00183 0.00069 -0.00072
F20 0.00066 0.00111 0.00056
F21 0.00074 -0.00053 0.00003
F22 0.00022 0.00214 0.00042
F23 -0.00008 -0.00021 0.00034
F24 0.00079 0.01512 -0.00188
F25 -0.03767 -0.07566 0.00078
F26 0.00619 0.00848 -0.00333
F27 0.00052 -0.00008 -0.00086
F28 -0.00226 0.00187 0.00179
F29 0.00886 -0.00558 0.00472
F30 0.00023 0.00003 0.00031
F31 -0.01146 0.00261 0.01159
F32 0.00155 -0.00084 -0.00773
F33 0.00295 0.00402 0.00630
F34 0.00003 0.00164 0.00211
F35 -0.00024 -0.00067 -0.00151
F36 -0.00013 0.00056 -0.00136
S1 -0.00249 0.00022 0.00292
S2 -0.00266 0.00316 -0.00174
S3 0.00022 0.00327 -0.00179
S4 -0.00005 0.00248 0.00287
S5 0.00069 -0.00015 -0.00224
S6 0.00158 -0.00280 -0.00047
Ca1 0.00340 -0.00525 0.00177
Ca2 -0.00001 0.00087 -0.00563
Ca3 -0.00019 -0.00567 -0.00353
Ca4 0.00039 -0.00467 0.00241
Ca5 -0.00244 -0.00024 0.00142
Ca6 -0.00072 -0.00550 0.00233
Sc1 0.02927 0.03056 -0.00340
Sc2 -0.00147 0.00385 -0.00101
Sc3 0.00023 -0.00172 -0.00066
Sc4 0.00155 -0.00039 0.00016
Cr1 -0.00516 0.03379 0.00408
Cr2 -0.00022 0.00126 0.00323
Cr3 0.00081 -0.00977 -0.00307
Cr4 -0.00172 -0.00047 0.00027

F25 moved by -0.00099 -0.01497 0.00001
F1 -0.00030 -0.00123 -0.00013
F2 0.00034 0.00084 -0.00155
F3 0.00024 -0.00453 0.00042
F4 0.00030 0.00182 -0.00017
F5 0.00012 0.00009 0.00052
F6 -0.00259 0.00603 0.00486
F7 0.00044 -0.00150 0.00050
F8 -0.00012 -0.00065 0.00067
F9 0.00115 0.00377 0.00255
F10 -0.00661 -0.00418 0.00639
F11 -0.00021 -0.00088 0.00135
F12 -0.00015 -0.00117 0.00066
F13 -0.00083 0.00066 0.00051
F14 0.00088 0.00087 0.00045
F15 -0.00035 -0.00101 -0.00119
F16 0.00208 -0.00014 -0.00033
F17 -0.00141 -0.00153 0.00249
F18 0.00200 0.00040 -0.00033
F19 0.00218 -0.00053 -0.00037
F20 0.00117 -0.00267 0.00121
F21 0.00050 0.00128 -0.00081
F22 -0.00053 -0.00177 0.00020
F23 -0.00084 -0.00200 0.00083
F24 0.00099 -0.01456 0.00121
F25 0.03552 0.07664 -0.00086
F26 -0.00699 -0.00899 0.00243
F27 0.00133 0.00020 0.00000
F28 -0.00274 -0.00076 0.00135
F29 -0.00864 0.00611 -0.00355
F30 -0.00060 0.00021 0.00128
F31 0.00978 -0.00219 -0.01219
F32 -0.00081 0.00295 0.00712
F33 -0.00187 -0.00209 -0.00686
F34 0.00052 0.00018 0.00054
F35 -0.00074 -0.00152 0.00024
F36 0.00005 -0.00005 0.00067
S1 -0.00267 0.00055 0.00180
S2 -0.00376 0.00028 -0.00554
S3 -0.00103 0.00247 -0.00245
S4 0.00388 0.00097 0.00096
S5 0.00222 -0.00488 0.00025
S6 0.00289 -0.00321 0.00211
Ca1 0.00320 0.00254 -0.00067
Ca2 -0.00171 -0.00052 0.00197
Ca3 0.00159 0.00043 0.00170
Ca4 0.00110 0.00469 -0.00320
Ca5 -0.00288 -0.00046 0.00047
Ca6 -0.00100 -0.00082 -0.00016
Sc1 -0.03024 -0.03115 0.00839
Sc2 -0.00079 -0.00301 -0.00046
Sc3 0.00017 0.00347 -0.00133
Sc4 0.00227 0.00316 -0.00192
Cr1 0.00798 -0.03172 -0.00506
Cr2 -0.00012 -0.00092 -0.00483
Cr3 -0.00222 0.00917 0.00018
Cr4 -0.00195 0.00085 -0.00236

F25 moved by 0.00208 0.00369 0.01439
F1 0.00008 0.00114 0.00126
F2 -0.00029 0.00087 0.00121
F3 -0.00045 -0.00072 0.00039
F4 0.00005 0.00169 0.00185
F5 0.00019 0.00001 0.00137
F6 -0.00922 0.00178 0.01049
F7 0.00041 -0.00119 0.00062
F8 -0.00022 -0.00040 0.00104
F9 -0.00258 -0.00225 0.02301
F10 -0.00116 -0.00684 -0.00124
F11 0.00001 -0.00062 0.00089
F12 0.00052 -0.00039 0.00183
F13 -0.00085 0.00160 0.00190
F14 0.00115 0.00050 0.00254
F15 -0.00046 -0.00002 -0.00097
F16 0.00162 0.00066 -0.00082
F17 -0.00121 0.00053 0.00063
F18 0.00202 -0.00062 0.00159
F19 0.00217 -0.00041 0.00061
F20 0.00084 -0.00026 0.00007
F21 0.00064 0.00085 0.00167
F22 -0.00041 0.00074 -0.00050
F23 -0.00057 -0.00143 0.00092
F24 0.00054 -0.00139 -0.00251
F25 0.02991 -0.02380 -0.09699
F26 -0.00019 0.00027 -0.00098
F27 0.00133 -0.00048 0.00054
F28 -0.00259 0.00097 0.00147
F29 -0.00329 0.00097 -0.00555
F30 -0.00065 -0.00030 0.00155
F31 -0.00954 0.01111 0.00520
F32 -0.00365 -0.00128 0.00382
F33 0.00308 0.00332 -0.00210
F34 0.00072 0.00228 0.00008
F35 -0.00115 -0.00225 0.00051
F36 -0.00009 -0.00030 -0.00007
S1 -0.00316 0.00068 0.00195
S2 -0.00301 0.00258 -0.00286
S3 0.00019 0.00271 -0.00234
S4 0.00160 0.00191 0.00307
S5 0.00095 -0.00181 -0.00117
S6 0.00179 -0.00289 0.00104
Ca1 0.00343 0.00046 0.00137
Ca2 -0.00169 -0.00394 -0.00442
Ca3 0.00179 -0.00598 0.00081
Ca4 0.00077 -0.00029 0.00009
Ca5 -0.00350 0.00180 -0.00484
Ca6 -0.00089 -0.00330 -0.00003
Sc1 0.01714 0.01154 0.01567
Sc2 -0.00069 -0.00273 -0.00850
Sc3 0.00003 0.00060 -0.00238
Sc4 0.00217 0.00284 -0.00387
Cr1 -0.02038 0.01041 0.05934
Cr2 0.00026 0.00088 -0.00577
Cr3 -0.00121 -0.00095 0.00109
Cr4 -0.00211 0.00112 -0.00358

F25 moved by -0.00208 -0.00369 -0.01439
F1 -0.00029 -0.00106 0.00035
F2 0.00022 -0.00112 -0.00094
F3 -0.00067 -0.00122 0.00213
F4 0.00076 -0.00119 -0.00309
F5 -0.00008 0.00092 -0.00207
F6 0.00834 -0.00046 -0.00797
F7 -0.00019 0.00015 -0.00046
F8 0.00030 -0.00003 -0.00032
F9 0.00232 0.00166 -0.02268
F10 -0.00028 0.00586 0.00280
F11 -0.00005 -0.00030 0.00010
F12 -0.00047 -0.00035 -0.00071
F13 -0.00089 -0.00009 -0.00071
F14 0.00096 -0.00075 -0.00059
F15 -0.00011 0.00001 -0.00298
F16 0.00119 0.00111 -0.00086
F17 -0.00146 -0.00015 0.00161
F18 0.00207 0.00129 -0.00185
F19 0.00185 0.00056 -0.00169
F20 0.00100 -0.00132 0.00170
F21 0.00060 -0.00008 -0.00243
F22 0.00009 -0.00038 0.00111
F23 -0.00035 -0.00079 0.00025
F24 0.00120 0.00147 0.00195
F25 -0.02639 0.02625 0.09370
F26 -0.00078 -0.00100 0.00014
F27 0.00052 0.00061 -0.00141
F28 -0.00240 0.00014 0.00166
F29 0.00332 -0.00035 0.00657
F30 0.00027 0.00055 0.00004
F31 0.00788 -0.01062 -0.00599
F32 0.00449 0.00347 -0.00443
F33 -0.00199 -0.00139 0.00141
F34 -0.00017 -0.00045 0.00252
F35 0.00016 0.00003 -0.00178
F36 0.00001 0.00082 -0.00059
S1 -0.00196 0.00010 0.00282
S2 -0.00342 0.00090 -0.00439
S3 -0.00100 0.00304 -0.00189
S4 0.00214 0.00162 0.00078
S5 0.00195 -0.00324 -0.00087
S6 0.00270 -0.00311 0.00059
Ca1 0.00318 -0.00315 -0.00023
Ca2 -0.00006 0.00423 0.00078
Ca3 -0.00036 0.00072 -0.00257
Ca4 0.00073 0.00035 -0.00094
Ca5 -0.00184 -0.00246 0.00666
Ca6 -0.00085 -0.00300 0.00217
Sc1 -0.02081 -0.01323 -0.01052
Sc2 -0.00156 0.00350 0.00697
Sc3 0.00038 0.00116 0.00041
Sc4 0.00166 -0.00004 0.00209
Cr1 0.02071 -0.00834 -0.05810
Cr2 -0.00061 -0.00057 0.00416
Cr3 -0.00025 0.00046 -0.00391
Cr4 -0.00155 -0.00076 0.00148

F26 moved by 0.01500 0.00000 0.00000
F1 -0.00093 -0.00055 0.00107
F2 -0.00004 -0.00101 0.00138
F3 0.00026 -0.00113 0.00130
F4 0.00030 0.00039 -0.00026
F5 0.00007 0.00000 0.00069
F6 -0.00024 0.00027 0.00035
F7 -0.00007 -0.00038 -0.00022
F8 0.00033 -0.00022 0.00012
F9 0.00030 -0.00030 -0.00112
F10 -0.00056 0.00002 0.00052
F11 0.00146 -0.00021 -0.00221
F12 0.00017 0.00005 0.00032
F13 -0.00081 0.00026 0.00011
F14 0.00087 -0.00011 0.00048
F15 -0.00059 0.00074 -0.00358
F16 0.00135 0.00103 -0.00092
F17 -0.00137 -0.00030 0.00147
F18 0.00201 0.00071 -0.00027
F19 0.00183 0.00040 -0.00078
F20 0.01461 0.01360 0.00298
F21 0.00073 0.00026 -0.00047
F22 -0.00061 -0.00492 -0.00148
F23 -0.00046 -0.00086 0.00061
F24 0.02778 -0.01060 -0.00262
F25 0.01446 0.00659 -0.00358
F26 -0.11242 -0.05093 0.01922
F27 0.00195 -0.00044 -0.00017
F28 -0.00261 0.00183 0.00240
F29 -0.00832 -0.00126 0.00046
F30 -0.00138 -0.00046 0.00023
F31 0.00365 -0.00383 0.00367
F32 0.00239 0.00668 0.01110
F33 0.00193 -0.00066 -0.01454
F34 0.00175 0.00054 0.00149
F35 -0.00029 -0.00082 -0.00092
F36 -0.00051 -0.00104 0.00057
S1 -0.00265 0.00063 0.00246
S2 -0.00305 0.00174 -0.00350
S3 -0.00028 0.00288 -0.00219
S4 0.00207 0.00170 0.00208
S5 0.00135 -0.00284 -0.00132
S6 0.00202 -0.00303 0.00076
Ca1 0.00306 -0.00235 0.00069
Ca2 -0.00312 0.00158 -0.00057
Ca3 0.00700 -0.00373 -0.00847
Ca4 0.00737 -0.00896 0.00771
Ca5 -0.00276 -0.00094 0.00161
Ca6 -0.00166 -0.00362 0.00149
Sc1 0.05543 0.04438 -0.01305
Sc2 -0.00043 0.00113 -0.00068
Sc3 0.00056 0.00084 -0.00164
Sc4 0.00183 0.00058 0.00012
Cr1 -0.00154 0.00575 0.00224
Cr2 0.00092 0.00189 -0.00558
Cr3 -0.01046 0.00741 -0.00079
Cr4 -0.00249 0.00164 0.00123

F26 moved by -0.01500 0.00000 0.00000
F1 0.00072 0.00065 0.00054
F2 -0.00004 0.00077 -0.00111
F3 -0.00139 -0.00077 0.00124
F4 0.00051 0.00012 -0.00097
F5 0.00004 0.00094 -0.00138
F6 -0.00050 0.00106 0.00211
F7 0.00027 -0.00064 0.00039
F8 -0.00026 -0.00020 0.00060
F9 -0.00043 -0.00020 0.00057
F10 -0.00094 -0.00106 0.00109
F11 -0.00152 -0.00068 0.00319
F12 -0.00012 -0.00079 0.00081
F13 -0.00093 0.00125 0.00109
F14 0.00124 -0.00015 0.00148
F15 0.00004 -0.00078 -0.00031
F16 0.00147 0.00073 -0.00076
F17 -0.00126 0.00069 0.00073
F18 0.00208 -0.00005 0.00002
F19 0.00218 -0.00025 -0.00029
F20 -0.01265 -0.01480 -0.00119
F21 0.00051 0.00050 -0.00029
F22 0.00044 0.00523 0.00206
F23 -0.00046 -0.00135 0.00057
F24 -0.02698 0.01107 0.00211
F25 -0.01435 -0.00472 0.00286
F26 0.11524 0.05415 -0.02189
F27 -0.00010 0.00057 -0.00070
F28 -0.00239 -0.00072 0.00072
F29 0.00846 0.00196 0.00060
F30 0.00100 0.00071 0.00137
F31 -0.00507 0.00409 -0.00442
F32 -0.00161 -0.00461 -0.01184
F33 -0.00079 0.00263 0.01406
F34 -0.00119 0.00132 0.00113
F35 -0.00070 -0.00139 -0.00034
F36 0.00047 0.00159 -0.00120
S1 -0.00250 0.00014 0.00228
S2 -0.00338 0.00173 -0.00376
S3 -0.00053 0.00286 -0.00204
S4 0.00168 0.00181 0.00177
S5 0.00154 -0.00216 -0.00065
S6 0.00248 -0.00296 0.00087
Ca1 0.00355 -0.00033 0.00043
Ca2 0.00136 -0.00131 -0.00312
Ca3 -0.00545 -0.00153 0.00681
Ca4 -0.00572 0.00880 -0.00844
Ca5 -0.00257 0.00028 0.00019
Ca6 -0.00009 -0.00268 0.00066
Sc1 -0.06201 -0.04996 0.01993
Sc2 -0.00183 -0.00034 -0.00088
Sc3 -0.00016 0.00091 -0.00035
Sc4 0.00201 0.00222 -0.00194
Cr1 0.00433 -0.00334 -0.00297
Cr2 -0.00129 -0.00162 0.00395
Cr3 0.00888 -0.00811 -0.00208
Cr4 -0.00116 -0.00128 -0.00334

F26 moved by 0.00099 0.01497 -0.00001
F1 -0.00094 -0.00120 0.00178
F2 0.00017 -0.00207 0.00146
F3 -0.00099 0.00163 0.00241
F4 0.00043 -0.00009 -0.00051
F5 0.00025 -0.00071 0.00147
F6 0.00025 -0.00026 -0.00241
F7 0.00029 -0.00091 -0.00046
F8 0.00000 -0.00070 -0.00007
F9 -0.00126 0.00011 -0.00326
F10 -0.00092 0.00338 0.00000
F11 0.00252 -0.00262 -0.00351
F12 0.00036 0.00075 -0.00029
F13 -0.00091 -0.00024 0.00009
F14 0.00095 -0.00032 0.00017
F15 -0.00181 0.00332 -0.00958
F16 0.00128 0.00139 -0.00060
F17 -0.00374 0.00105 0.00021
F18 0.00198 0.00189 -0.00090
F19 0.00139 0.00118 -0.00163
F20 0.01833 0.01230 0.00450
F21 0.00065 0.00020 -0.00083
F22 -0.01094 0.01425 0.00859
F23 -0.00040 -0.00058 0.00044
F24 0.00323 -0.01502 0.00098
F25 0.01523 0.00907 -0.00396
F26 -0.05859 -0.15026 0.04263
F27 0.00211 -0.00115 0.00031
F28 -0.00251 0.00193 0.00311
F29 -0.00746 0.02146 -0.01292
F30 -0.00143 -0.00125 0.00162
F31 -0.00048 -0.00474 -0.00157
F32 0.00747 0.00660 0.01693
F33 0.00212 -0.00725 -0.01167
F34 0.00062 -0.00100 0.00400
F35 0.00019 -0.00017 -0.00174
F36 -0.00185 -0.00453 -0.00308
S1 -0.00282 0.00090 0.00262
S2 -0.00297 0.00218 -0.00295
S3 -0.00009 0.00305 -0.00276
S4 0.00248 0.00140 0.00221
S5 0.00118 -0.00308 -0.00161
S6 0.00186 -0.00409 0.00079
Ca1 0.00342 -0.00489 0.00032
Ca2 -0.00215 0.00422 -0.00036
Ca3 0.00135 0.00928 -0.00685
Ca4 0.00365 0.04009 -0.01926
Ca5 -0.00261 -0.00227 0.00331
Ca6 -0.00017 -0.00442 0.00415
Sc1 0.02840 0.05414 -0.01203
Sc2 -0.00063 0.00194 0.00141
Sc3 0.00033 0.00095 -0.00291
Sc4 0.00080 -0.00090 0.00377
Cr1 0.00508 0.00062 0.01011
Cr2 -0.00033 0.00672 -0.00819
Cr3 -0.00033 0.00411 -0.00407
Cr4 -0.00186 0.00460 0.00061

F26 moved by -0.00099 -0.01497 0.00001
F1 0.00074 0.00127 -0.00018
F2 -0.00023 0.00183 -0.00120
F3 -0.00014 -0.00356 0.00012
F4 0.00038 0.00059 -0.00073
F5 -0.00014 0.00164 -0.00216
F6 -0.00097 0.00160 0.00486
F7 -0.00007 -0.00013 0.00062
F8 0.00008 0.00026 0.00079
F9 0.00113 -0.00059 0.00270
F10 -0.00056 -0.00439 0.00161
F11 -0.00254 0.00166 0.00449
F12 -0.00030 -0.00148 0.00140
F13 -0.00083 0.00174 0.00109
F14 0.00116 0.00008 0.00178
F15 0.00120 -0.00327 0.00549
F16 0.00153 0.00037 -0.00108
F17 0.00104 -0.00067 0.00202
F18 0.00211 -0.00120 0.00063
F19 0.00261 -0.00102 0.00054
F20 -0.01603 -0.01355 -0.00265
F21 0.00059 0.00057 0.00007
F22 0.01036 -0.01352 -0.00773
F23 -0.00053 -0.00165 0.00073
F24 -0.00129 0.01520 -0.00160
F25 -0.01514 -0.00727 0.00324
F26 0.06136 0.14930 -0.04334
F27 -0.00026 0.00128 -0.00117
F28 -0.00248 -0.00084 0.00001
F29 0.00773 -0.02156 0.01450
F30 0.00106 0.00150 0.00000
F31 -0.00103 0.00511 0.00064
F32 -0.00686 -0.00452 -0.01775
F33 -0.00093 0.00932 0.01095
F34 -0.00008 0.00281 -0.00136
F35 -0.00117 -0.00204 0.00046
F36 0.00178 0.00501 0.00244
S1 -0.00232 -0.00013 0.00212
S2 -0.00345 0.00130 -0.00430
S3 -0.00071 0.00269 -0.00147
S4 0.00128 0.00211 0.00164
S5 0.00171 -0.00193 -0.00036
S6 0.00262 -0.00189 0.00086
Ca1 0.00319 0.00221 0.00080
Ca2 0.00040 -0.00392 -0.00327
Ca3 0.00020 -0.01423 0.00555
Ca4 -0.00223 -0.03726 0.01616
Ca5 -0.00272 0.00158 -0.00148
Ca6 -0.00154 -0.00186 -0.00199
Sc1 -0.03563 -0.05835 0.01876
Sc2 -0.00162 -0.00118 -0.00292
Sc3 0.00007 0.00084 0.00093
Sc4 0.00301 0.00369 -0.00549
Cr1 -0.00239 0.00160 -0.01082
Cr2 -0.00005 -0.00644 0.00656
Cr3 -0.00113 -0.00448 0.00122
Cr4 -0.00179 -0.00420 -0.00273

F26 moved by 0.00208 0.00369 0.01439
F1 -0.00094 0.00220 0.00362
F2 0.00018 -0.00170 0.00372
F3 -0.00072 -0.00009 0.00094
F4 0.00018 0.00263 0.00180
F5 0.00055 -0.00033 0.00327
F6 -0.00038 0.00022 0.00219
F7 0.00042 -0.00138 0.00118
F8 -0.00065 -0.00041 0.00213
F9 -0.00001 -0.00139 0.00045
F10 -0.00081 -0.00182 0.00054
F11 -0.00176 -0.00109 0.00249
F12 0.00013 -0.00099 0.00131
F13 -0.00106 0.00224 0.00330
F14 0.00129 -0.00059 0.00219
F15 0.00011 -0.00152 0.00082
F16 0.00142 0.00121 -0.00028
F17 0.00020 -0.00024 -0.00177
F18 0.00210 -0.00086 0.00063
F19 0.00218 -0.00047 0.00036
F20 0.00560 0.00532 -0.00409
F21 0.00070 -0.00004 0.00063
F22 -0.00686 0.00994 -0.00084
F23 -0.00009 -0.00039 0.00175
F24 0.00434 -0.00258 -0.00602
F25 0.00159 0.00123 -0.00101
F26 -0.00969 -0.00445 -0.05816
F27 0.00180 0.00010 0.00053
F28 -0.00264 0.00400 0.00366
F29 -0.00125 -0.00546 -0.00188
F30 -0.00100 0.00029 0.00316
F31 0.00326 -0.00395 0.00235
F32 0.00939 0.01118 0.00591
F33 -0.01249 -0.00593 0.01079
F34 0.00147 0.00188 0.00052
F35 -0.00085 -0.00134 0.00033
F36 0.00250 -0.00019 0.00367
S1 -0.00252 0.00070 0.00220
S2 -0.00337 0.00132 -0.00366
S3 -0.00042 0.00264 -0.00240
S4 0.00191 0.00181 0.00202
S5 0.00145 -0.00327 -0.00085
S6 0.00217 -0.00300 0.00123
Ca1 0.00307 -0.00238 -0.00009
Ca2 -0.00003 -0.00072 -0.00613
Ca3 -0.00003 -0.00331 0.00473
Ca4 0.00206 -0.01211 0.01744
Ca5 -0.00272 0.00097 -0.00087
Ca6 -0.00140 -0.00089 0.00027
Sc1 0.00285 0.00576 0.02554
Sc2 -0.00091 0.00135 -0.00595
Sc3 0.00044 -0.00152 -0.00678
Sc4 0.00212 0.00311 -0.00437
Cr1 0.00021 0.00696 0.00057
Cr2 -0.00219 -0.00317 -0.01050
Cr3 -0.00008 0.00018 0.00424
Cr4 -0.00062 0.00036 -0.00684

F26 moved by -0.00208 -0.00369 -0.01439
F1 0.00070 -0.00210 -0.00197
F2 -0.00024 0.00140 -0.00338
F3 -0.00041 -0.00183 0.00156
F4 0.00063 -0.00215 -0.00303
F5 -0.00044 0.00125 -0.00395
F6 -0.00033 0.00108 0.00021
F7 -0.00021 0.00037 -0.00102
F8 0.00072 -0.00001 -0.00141
F9 -0.00014 0.00088 -0.00104
F10 -0.00069 0.00083 0.00105
F11 0.00173 0.00020 -0.00149
F12 -0.00008 0.00026 -0.00019
F13 -0.00068 -0.00073 -0.00210
F14 0.00082 0.00032 -0.00023
F15 -0.00068 0.00151 -0.00475
F16 0.00138 0.00057 -0.00141
F17 -0.00286 0.00062 0.00400
F18 0.00199 0.00152 -0.00089
F19 0.00183 0.00064 -0.00143
F20 -0.00374 -0.00688 0.00576
F21 0.00055 0.00078 -0.00138
F22 0.00644 -0.00946 0.00139
F23 -0.00083 -0.00180 -0.00057
F24 -0.00238 0.00266 0.00543
F25 -0.00107 0.00081 0.00019
F26 0.00826 0.00244 0.05588
F27 0.00005 0.00002 -0.00139
F28 -0.00235 -0.00281 -0.00050
F29 0.00126 0.00615 0.00285
F30 0.00063 -0.00005 -0.00159
F31 -0.00461 0.00413 -0.00317
F32 -0.00888 -0.00934 -0.00655
F33 0.01320 0.00763 -0.01122
F34 -0.00087 -0.00003 0.00206
F35 -0.00013 -0.00086 -0.00160
F36 -0.00263 0.00075 -0.00440
S1 -0.00262 0.00007 0.00254
S2 -0.00305 0.00217 -0.00358
S3 -0.00038 0.00311 -0.00184
S4 0.00185 0.00169 0.00183
S5 0.00144 -0.00173 -0.00113
S6 0.00231 -0.00300 0.00040
Ca1 0.00352 -0.00035 0.00124
Ca2 -0.00172 0.00104 0.00246
Ca3 0.00185 -0.00121 -0.00504
Ca4 -0.00053 0.01254 -0.01828
Ca5 -0.00261 -0.00164 0.00270
Ca6 -0.00033 -0.00544 0.00188
Sc1 -0.00581 -0.00679 -0.02013
Sc2 -0.00134 -0.00050 0.00440
Sc3 -0.00002 0.00323 0.00477
Sc4 0.00170 -0.00034 0.00258
Cr1 0.00252 -0.00454 -0.00109
Cr2 0.00188 0.00354 0.00888
Cr3 -0.00139 -0.00062 -0.00700
Cr4 -0.00306 -0.00001 0.00473

F27 moved by 0.01500 0.00000 0.00000
F1 -0.00137 0.00030 0.00109
F2 0.00098 0.00050 -0.00065
F3 -0.00068 -0.00084 0.00168
F4 0.00585 -0.01181 -0.00857
F5 0.00388 0.00808 -0.01524
F6 -0.00024 0.00014 0.00083
F7 0.01209 -0.01968 0.00746
F8 -0.00752 -0.00115 0.00176
F9 0.00009 -0.00039 0.00018
F10 -0.00074 -0.00110 0.00117
F11 0.00164 -0.00846 -0.00573
F12 -0.00079 -0.00186 0.00031
F13 0.00187 0.00435 0.01388
F14 -0.00003 -0.00036 0.00049
F15 0.00084 0.00029 -0.00363
F16 0.00027 0.00116 -0.00042
F17 -0.00191 0.00061 0.00104
F18 0.00233 -0.00250 -0.00002
F19 0.00243 -0.00072 -0.00060
F20 0.00107 -0.00079 0.00050
F21 0.00176 0.00047 -0.00053
F22 -0.00022 0.00035 0.00043
F23 0.00083 -0.00090 0.00208
F24 0.00003 0.00139 0.00016
F25 -0.00077 0.00063 0.00028
F26 0.00060 0.00083 0.00004
F27 -0.25513 0.03705 -0.03460
F28 -0.00231 0.00093 0.00181
F29 0.00089 -0.00003 0.00115
F30 0.05437 0.00702 -0.00400
F31 -0.00058 0.00038 -0.00024
F32 0.00419 -0.00151 0.01432
F33 0.00043 0.00175 0.00108
F34 0.00025 0.00101 0.00212
F35 -0.00089 -0.00206 0.00016
F36 0.00528 0.01498 0.00414
S1 -0.00232 -0.00014 0.00236
S2 -0.00306 0.00178 -0.00373
S3 -0.00075 0.00303 -0.00232
S4 0.00162 0.00162 0.00177
S5 0.00192 -0.00139 -0.00108
S6 0.00229 -0.00299 0.00108
Ca1 0.00321 -0.00083 -0.00151
Ca2 -0.00049 -0.00286 -0.00459
Ca3 0.00043 -0.00344 -0.00126
Ca4 -0.00332 -0.00160 0.00018
Ca5 -0.00236 0.00119 0.00061
Ca6 0.00346 -0.00269 0.00312
Sc1 -0.00155 -0.00271 -0.00438
Sc2 -0.00286 0.00467 0.00464
Sc3 0.00529 -0.00403 0.00114
Sc4 -0.00067 0.00972 -0.00074
Cr1 0.00107 0.00153 -0.00121
Cr2 0.12718 0.00220 0.00304
Cr3 0.00003 -0.00102 -0.00200
Cr4 0.04225 -0.03012 0.02095

F27 moved by -0.01500 0.00000 0.00000
F1 0.00115 -0.00023 0.00053
F2 -0.00104 -0.00075 0.00091
F3 -0.00045 -0.00109 0.00086
F4 -0.00505 0.01203 0.00716
F5 -0.00384 -0.00703 0.01423
F6 -0.00052 0.00118 0.00160
F7 -0.01190 0.01891 -0.00742
F8 0.00773 0.00057 -0.00094
F9 -0.00026 -0.00010 -0.00073
F10 -0.00075 0.00010 0.00043
F11 -0.00157 0.00754 0.00678
F12 0.00085 0.00114 0.00082
F13 -0.00347 -0.00293 -0.01277
F14 0.00212 0.00013 0.00147
F15 -0.00141 -0.00028 -0.00033
F16 0.00254 0.00060 -0.00126
F17 -0.00076 -0.00021 0.00120
F18 0.00176 0.00318 -0.00024
F19 0.00157 0.00088 -0.00048
F20 0.00078 -0.00077 0.00127
F21 -0.00050 0.00030 -0.00023
F22 -0.00010 0.00002 0.00018
F23 -0.00177 -0.00131 -0.00092
F24 0.00168 -0.00120 -0.00076
F25 0.00108 0.00131 -0.00100
F26 -0.00145 -0.00141 -0.00091
F27 0.24606 -0.04137 0.03579
F28 -0.00268 0.00018 0.00132
F29 -0.00079 0.00061 -0.00006
F30 -0.05467 -0.00655 0.00552
F31 -0.00087 -0.00009 -0.00062
F32 -0.00349 0.00358 -0.01456
F33 0.00061 0.00016 -0.00171
F34 0.00031 0.00082 0.00050
F35 -0.00009 -0.00014 -0.00143
F36 -0.00547 -0.01416 -0.00471
S1 -0.00282 0.00090 0.00237
S2 -0.00337 0.00171 -0.00353
S3 -0.00006 0.00272 -0.00192
S4 0.00213 0.00189 0.00209
S5 0.00098 -0.00362 -0.00090
S6 0.00220 -0.00299 0.00056
Ca1 0.00338 -0.00187 0.00266
Ca2 -0.00128 0.00316 0.00090
Ca3 0.00100 -0.00184 -0.00054
Ca4 0.00479 0.00159 -0.00102
Ca5 -0.00298 -0.00187 0.00121
Ca6 -0.00516 -0.00360 -0.00096
Sc1 -0.00173 0.00124 0.00977
Sc2 0.00062 -0.00386 -0.00613
Sc3 -0.00479 0.00577 -0.00312
Sc4 0.00450 -0.00701 -0.00104
Cr1 0.00171 0.00082 0.00054
Cr2 -0.11239 -0.00163 -0.00411
Cr3 -0.00147 0.00048 -0.00084
Cr4 -0.05040 0.03439 -0.02548

F27 moved by 0.00099 0.01497 -0.00001
F1 -0.00011 -0.00118 0.00049
F2 -0.00035 -0.00096 0.00086
F3 -0.00060 -0.00056 0.00096
F4 -0.00821 0.00358 0.00242
F5 0.00279 -0.00251 0.00070
F6 -0.00052 0.00110 0.00165
F7 -0.01011 0.00756 -0.00482
F8 0.00073 0.00736 -0.00702
F9 -0.00014 -0.00004 -0.00042
F10 -0.00076 -0.00001 0.00026
F11 -0.00455 0.00646 0.00363
F12 0.00045 0.00152 0.00061
F13 0.00128 -0.00664 -0.00190
F14 0.00125 0.00054 0.00174
F15 -0.00056 0.00122 -0.00143
F16 0.00127 0.00100 -0.00193
F17 -0.00129 0.00065 0.00211
F18 0.00186 0.00295 -0.00023
F19 0.00174 0.00155 -0.00077
F20 0.00106 -0.00059 0.00151
F21 0.00053 0.00094 0.00025
F22 -0.00009 0.00026 0.00050
F23 -0.00092 -0.00070 -0.00073
F24 0.00118 -0.00081 -0.00003
F25 0.00022 0.00080 -0.00086
F26 -0.00086 -0.00140 0.00000
F27 0.02536 -0.10198 0.03743
F28 -0.00217 0.00025 0.00075
F29 -0.00004 0.00013 0.00030
F30 -0.00323 -0.01064 0.00464
F31 -0.00072 -0.00022 -0.00041
F32 -0.00311 -0.00013 -0.00341
F33 0.00048 0.00048 -0.00055
F34 0.00027 0.00063 0.00136
F35 -0.00010 -0.00012 -0.00130
F36 0.01095 0.00151 0.00217
S1 -0.00246 0.00018 0.00199
S2 -0.00320 0.00222 -0.00413
S3 -0.00038 0.00271 -0.00241
S4 0.00191 0.00201 0.00245
S5 0.00162 -0.00354 -0.00091
S6 0.00202 -0.00300 0.00184
Ca1 0.00341 -0.00198 0.00256
Ca2 -0.00118 0.00186 -0.00265
Ca3 0.00070 -0.00177 -0.00107
Ca4 0.00164 -0.00079 -0.00345
Ca5 -0.00288 -0.00292 0.00091
Ca6 -0.00246 -0.00832 -0.00044
Sc1 -0.00129 0.00163 0.00470
Sc2 0.00012 -0.00229 -0.00451
Sc3 -0.00158 0.00394 0.00293
Sc4 0.00294 -0.00573 -0.00011
Cr1 0.00143 0.00115 0.00023
Cr2 0.03103 0.03199 -0.00375
Cr3 -0.00088 -0.00037 -0.00226
Cr4 -0.04331 0.07102 -0.03048

F27 moved by -0.00099 -0.01497 0.00001
F1 -0.00010 0.00127 0.00113
F2 0.00028 0.00072 -0.00059
F3 -0.00052 -0.00137 0.00157
F4 0.00923 -0.00308 -0.00369
F5 -0.00269 0.00336 -0.00129
F6 -0.00023 0.00022 0.00077
F7 0.01020 -0.00852 0.00491
F8 -0.00067 -0.00756 0.00750
F9 -0.00002 -0.00045 -0.00014
F10 -0.00073 -0.00099 0.00135
F11 0.00436 -0.00721 -0.00258
F12 -0.00040 -0.00224 0.00051
F13 -0.00293 0.00810 0.00315
F14 0.00087 -0.00079 0.00021
F15 -0.00002 -0.00123 -0.00253
F16 0.00155 0.00076 0.00024
F17 -0.00138 -0.00027 0.00012
F18 0.00223 -0.00227 -0.00004
F19 0.00227 -0.00139 -0.00031
F20 0.00078 -0.00097 0.00026
F21 0.00070 -0.00018 -0.00101
F22 -0.00023 0.00010 0.00012
F23 -0.00001 -0.00152 0.00190
F24 0.00055 0.00099 -0.00056
F25 0.00011 0.00114 0.00013
F26 0.00001 0.00081 -0.00089
F27 -0.01981 0.10065 -0.03639
F28 -0.00283 0.00086 0.00239
F29 0.00013 0.00046 0.00079
F30 0.00273 0.01084 -0.00298
F31 -0.00073 0.00051 -0.00045
F32 0.00385 0.00232 0.00275
F33 0.00056 0.00142 -0.00011
F34 0.00029 0.00121 0.00126
F35 -0.00089 -0.00208 0.00002
F36 -0.01075 -0.00091 -0.00275
S1 -0.00268 0.00061 0.00276
S2 -0.00323 0.00125 -0.00312
S3 -0.00042 0.00303 -0.00182
S4 0.00185 0.00149 0.00140
S5 0.00126 -0.00147 -0.00106
S6 0.00247 -0.00299 -0.00021
Ca1 0.00320 -0.00071 -0.00143
Ca2 -0.00057 -0.00157 -0.00100
Ca3 0.00073 -0.00350 -0.00074
Ca4 -0.00012 0.00084 0.00263
Ca5 -0.00245 0.00225 0.00092
Ca6 0.00071 0.00201 0.00258
Sc1 -0.00203 -0.00308 0.00081
Sc2 -0.00238 0.00305 0.00298
Sc3 0.00194 -0.00211 -0.00495
Sc4 0.00089 0.00851 -0.00167
Cr1 0.00134 0.00120 -0.00090
Cr2 -0.03203 -0.03239 0.00209
Cr3 -0.00057 -0.00016 -0.00058
Cr4 0.03650 -0.06896 0.02657

F27 moved by 0.00208 0.00369 0.01439
F1 -0.00070 0.00032 0.00207
F2 0.00030 0.00050 0.00057
F3 -0.00071 -0.00051 0.00192
F4 -0.00320 -0.00062 -0.00312
F5 -0.00692 -0.00003 -0.00213
F6 -0.00060 0.00091 0.00205
F7 0.00504 -0.00844 -0.00144
F8 -0.00121 -0.00468 0.00091
F9 0.00020 -0.00022 0.00044
F10 -0.00075 -0.00097 0.00121
F11 -0.00385 0.00230 -0.00382
F12 -0.00048 -0.00073 -0.00013
F13 0.00826 -0.00295 0.01140
F14 0.00076 0.00058 0.00114
F15 0.00015 0.00051 -0.00342
F16 0.00158 0.00038 -0.00004
F17 -0.00154 0.00066 0.00133
F18 0.00209 0.00001 -0.00038
F19 0.00218 -0.00022 -0.00101
F20 0.00109 -0.00055 0.00138
F21 0.00088 0.00104 -0.00043
F22 -0.00004 0.00040 0.00092
F23 -0.00047 -0.00168 0.00103
F24 0.00080 0.00129 0.00088
F25 -0.00054 0.00051 0.00073
F26 -0.00015 0.00027 0.00047
F27 -0.05728 0.01730 -0.06216
F28 -0.00280 0.00060 0.00251
F29 0.00079 -0.00008 0.00135
F30 0.00991 0.00238 -0.00709
F31 -0.00066 0.00042 0.00024
F32 0.00828 -0.00081 0.00548
F33 0.00050 0.00168 0.00145
F34 0.00018 0.00084 0.00278
F35 -0.00058 -0.00153 -0.00045
F36 0.00792 0.00660 -0.00017
S1 -0.00246 0.00013 0.00235
S2 -0.00310 0.00167 -0.00368
S3 -0.00064 0.00280 -0.00193
S4 0.00185 0.00177 0.00162
S5 0.00150 -0.00192 -0.00060
S6 0.00230 -0.00277 0.00079
Ca1 0.00323 -0.00062 -0.00114
Ca2 -0.00106 -0.00227 -0.00542
Ca3 0.00068 -0.00341 -0.00301
Ca4 -0.00006 -0.00176 -0.00092
Ca5 -0.00264 -0.00038 0.00100
Ca6 0.00000 -0.00454 0.00389
Sc1 -0.00254 -0.00100 -0.00325
Sc2 -0.00091 -0.00094 -0.00054
Sc3 0.00190 0.00243 -0.00413
Sc4 0.00120 0.00452 0.00055
Cr1 0.00147 0.00145 -0.00249
Cr2 0.01283 0.00486 0.02590
Cr3 -0.00039 -0.00181 -0.00356
Cr4 0.01860 -0.01371 0.03808

F27 moved by -0.00208 -0.00369 -0.01439
F1 0.00050 -0.00023 -0.00045
F2 -0.00037 -0.00076 -0.00029
F3 -0.00042 -0.00140 0.00061
F4 0.00402 0.00114 0.00194
F5 0.00712 0.00100 0.00144
F6 -0.00014 0.00041 0.00039
F7 -0.00480 0.00742 0.00164
F8 0.00130 0.00425 -0.00015
F9 -0.00035 -0.00028 -0.00100
F10 -0.00074 -0.00004 0.00040
F11 0.00379 -0.00318 0.00480
F12 0.00053 0.00000 0.00125
F13 -0.01039 0.00462 -0.01063
F14 0.00136 -0.00083 0.00082
F15 -0.00072 -0.00052 -0.00055
F16 0.00124 0.00139 -0.00163
F17 -0.00113 -0.00027 0.00089
F18 0.00200 0.00066 0.00012
F19 0.00183 0.00037 -0.00007
F20 0.00075 -0.00101 0.00038
F21 0.00035 -0.00028 -0.00033
F22 -0.00027 -0.00002 -0.00031
F23 -0.00045 -0.00054 0.00015
F24 0.00093 -0.00110 -0.00146
F25 0.00086 0.00143 -0.00146
F26 -0.00070 -0.00085 -0.00136
F27 0.06016 -0.01757 0.06133
F28 -0.00220 0.00052 0.00062
F29 -0.00069 0.00066 -0.00025
F30 -0.01030 -0.00213 0.00864
F31 -0.00079 -0.00014 -0.00110
F32 -0.00727 0.00287 -0.00596
F33 0.00054 0.00022 -0.00210
F34 0.00037 0.00100 -0.00016
F35 -0.00041 -0.00069 -0.00081
F36 -0.00786 -0.00600 -0.00055
S1 -0.00269 0.00064 0.00239
S2 -0.00332 0.00181 -0.00357
S3 -0.00017 0.00295 -0.00231
S4 0.00190 0.00174 0.00223
S5 0.00139 -0.00309 -0.00137
S6 0.00218 -0.00321 0.00085
Ca1 0.00337 -0.00208 0.00226
Ca2 -0.00069 0.00259 0.00177
Ca3 0.00075 -0.00187 0.00121
Ca4 0.00155 0.00178 0.00012
Ca5 -0.00270 -0.00029 0.00082
Ca6 -0.00173 -0.00177 -0.00172
Sc1 -0.00080 -0.00045 0.00868
Sc2 -0.00134 0.00172 -0.00104
Sc3 -0.00151 -0.00069 0.00212
Sc4 0.00262 -0.00171 -0.00234
Cr1 0.00128 0.00092 0.00181
Cr2 -0.01390 -0.00473 -0.02747
Cr3 -0.00105 0.00124 0.00072
Cr4 -0.02265 0.01435 -0.03994

F28 moved by 0.01500 0.00000 0.00000
F1 0.01767 0.02105 -0.00497
F2 -0.00155 -0.00127 0.00121
F3 0.00340 -0.00195 -0.00276
F4 0.00025 0.00129 -0.00056
F5 -0.00351 0.00398 -0.00640
F6 -0.00069 0.00104 0.00194
F7 0.00051 -0.00107 0.00073
F8 0.00565 -0.00274 -0.00880
F9 0.00036 -0.00004 0.00021
F10 -0.00096 0.00465 -0.00094
F11 0.00037 -0.00095 -0.00055
F12 0.00014 -0.00085 0.00067
F13 0.00121 0.00089 0.00128
F14 0.00106 0.00061 0.00090
F15 -0.00038 -0.00023 -0.00232
F16 0.01793 -0.00661 0.00344
F17 -0.00059 0.00019 -0.00068
F18 0.00194 0.00022 -0.00008
F19 0.00178 -0.00048 -0.00054
F20 0.00029 -0.00159 -0.00087
F21 0.00063 0.00062 -0.00040
F22 0.00353 0.00162 0.00415
F23 -0.01117 -0.00500 0.00101
F24 0.00167 -0.00123 -0.00086
F25 0.00055 0.00119 -0.00058
F26 -0.00053 -0.00029 -0.00056
F27 0.00112 0.00038 -0.00085
F28 -0.11112 -0.02154 0.05920
F29 -0.00037 0.00060 0.00038
F30 -0.00004 0.00050 0.00028
F31 -0.00122 0.00026 -0.00028
F32 0.00044 0.00138 -0.00175
F33 0.00078 0.00166 0.00082
F34 0.01369 -0.00925 -0.00465
F35 -0.00036 0.00000 0.00187
F36 -0.00028 -0.00026 -0.00122
S1 -0.00256 0.00040 0.00220
S2 -0.00341 0.00178 -0.00360
S3 -0.00061 0.00272 -0.00212
S4 0.00208 0.00173 0.00159
S5 0.00139 -0.00263 -0.00089
S6 0.00233 -0.00298 0.00129
Ca1 0.01489 0.00800 -0.00194
Ca2 -0.00578 -0.00024 -0.00436
Ca3 0.01103 0.00377 -0.00104
Ca4 0.00138 0.00058 0.00066
Ca5 -0.00327 -0.00016 0.00059
Ca6 -0.00054 -0.00131 0.00330
Sc1 -0.00227 -0.00079 0.00298
Sc2 -0.00008 -0.00095 -0.00152
Sc3 0.05150 0.00232 -0.04027
Sc4 0.00329 0.00262 -0.00150
Cr1 0.00111 -0.00107 -0.00086
Cr2 -0.00011 -0.00137 0.00314
Cr3 -0.00735 0.00199 0.00480
Cr4 -0.00505 -0.00116 0.00009

F28 moved by -0.01500 0.00000 0.00000
F1 -0.01822 -0.02156 0.00678
F2 0.00148 0.00109 -0.00099
F3 -0.00449 0.00001 0.00519
F4 0.00057 -0.00081 -0.00069
F5 0.00368 -0.00311 0.00575
F6 -0.00003 0.00029 0.00050
F7 -0.00032 0.00006 -0.00057
F8 -0.00566 0.00234 0.00965
F9 -0.00050 -0.00045 -0.00078
F10 -0.00055 -0.00556 0.00250
F11 -0.00041 0.00005 0.00156
F12 -0.00009 0.00013 0.00046
F13 -0.00296 0.00061 -0.00008
F14 0.00106 -0.00086 0.00106
F15 -0.00019 0.00024 -0.00163
F16 -0.01524 0.00846 -0.00510
F17 -0.00207 0.00020 0.00290
F18 0.00215 0.00047 -0.00018
F19 0.00224 0.00063 -0.00054
F20 0.00151 0.00003 0.00266
F21 0.00060 0.00014 -0.00036
F22 -0.00379 -0.00127 -0.00356
F23 0.01027 0.00255 -0.00009
F24 0.00007 0.00141 0.00028
F25 -0.00023 0.00076 -0.00017
F26 -0.00031 -0.00027 -0.00029
F27 0.00074 -0.00026 -0.00001
F28 0.10761 0.02183 -0.05958
F29 0.00045 -0.00001 0.00073
F30 -0.00035 -0.00026 0.00133
F31 -0.00026 0.00007 -0.00058
F32 0.00030 0.00075 0.00120
F33 0.00030 0.00025 -0.00148
F34 -0.01285 0.01078 0.00710
F35 -0.00064 -0.00217 -0.00309
F36 0.00021 0.00079 0.00057
S1 -0.00259 0.00037 0.00254
S2 -0.00302 0.00169 -0.00365
S3 -0.00020 0.00302 -0.00211
S4 0.00165 0.00178 0.00227
S5 0.00150 -0.00237 -0.00108
S6 0.00217 -0.00299 0.00035
Ca1 -0.00721 -0.00945 0.00304
Ca2 0.00407 0.00058 0.00070
Ca3 -0.00952 -0.00913 -0.00080
Ca4 0.00011 -0.00055 -0.00152
Ca5 -0.00207 -0.00053 0.00122
Ca6 -0.00120 -0.00503 -0.00117
Sc1 -0.00108 -0.00069 0.00245
Sc2 -0.00219 0.00171 0.00001
Sc3 -0.05361 -0.00003 0.04199
Sc4 0.00058 0.00017 -0.00028
Cr1 0.00161 0.00336 0.00021
Cr2 -0.00023 0.00171 -0.00479
Cr3 0.00589 -0.00250 -0.00758
Cr4 0.00142 0.00155 -0.00224

F28 moved by 0.00099 0.01497 -0.00001
F1 0.01849 0.00602 -0.00987
F2 -0.00028 0.00722 -0.00507
F3 0.00167 -0.00596 -0.00269
F4 0.00053 0.00026 -0.00167
F5 0.00075 -0.00120 -0.00103
F6 -0.00044 0.00247 0.00139
F7 0.00164 -0.00304 0.00184
F8 -0.00008 -0.00094 0.00084
F9 -0.00021 0.00145 -0.00089
F10 -0.00049 0.00640 -0.00124
F11 -0.00018 -0.00088 0.00116
F12 0.00105 -0.00017 0.00151
F13 -0.00066 -0.00116 -0.00160
F14 0.00135 0.00154 0.00020
F15 -0.00062 -0.00065 0.00003
F16 0.00316 -0.00308 0.00216
F17 -0.00139 -0.00071 0.00310
F18 0.00178 0.00372 -0.00074
F19 0.00052 0.00160 0.00116
F20 -0.00005 -0.00219 0.00364
F21 -0.00001 0.00213 -0.00149
F22 0.00316 -0.00154 0.00377
F23 -0.00182 0.02329 0.03105
F24 0.00099 0.00001 0.00032
F25 0.00081 0.00225 -0.00037
F26 0.00082 0.00100 0.00253
F27 0.00131 -0.00024 -0.00040
F28 -0.03201 -0.11003 -0.03229
F29 -0.00070 0.00178 0.00041
F30 -0.00050 -0.00012 0.00091
F31 -0.00273 0.00547 -0.00041
F32 0.00049 0.00169 0.00071
F33 0.00258 0.00377 0.00097
F34 -0.00792 0.00237 0.00592
F35 0.00057 0.00165 0.00154
F36 0.00010 -0.00025 0.00014
S1 -0.00265 0.00044 0.00219
S2 -0.00333 0.00320 -0.00457
S3 -0.00041 0.00304 -0.00246
S4 0.00266 0.00139 0.00200
S5 0.00127 -0.00268 -0.00107
S6 0.00175 -0.00400 0.00110
Ca1 0.01656 0.02071 0.00351
Ca2 -0.00100 -0.00321 0.00054
Ca3 0.00567 0.02270 0.00520
Ca4 0.00044 0.00186 -0.00392
Ca5 -0.00273 -0.00427 0.00128
Ca6 -0.00069 -0.00194 -0.00126
Sc1 -0.00290 -0.00531 0.00001
Sc2 -0.00180 -0.00664 0.00389
Sc3 -0.00099 0.03062 0.00390
Sc4 -0.00100 -0.00288 -0.00891
Cr1 0.00117 -0.00725 0.00001
Cr2 -0.00016 0.00051 -0.00042
Cr3 -0.00100 0.00604 -0.00525
Cr4 -0.00238 0.00374 -0.00127

F28 moved by -0.00099 -0.01497 0.00001
F1 -0.01913 -0.00596 0.01174
F2 0.00022 -0.00758 0.00545
F3 -0.00280 0.00403 0.00521
F4 0.00028 0.00026 0.00045
F5 -0.00066 0.00221 0.00021
F6 -0.00028 -0.00115 0.00106
F7 -0.00142 0.00198 -0.00169
F8 0.00025 0.00047 -0.00029
F9 0.00008 -0.00196 0.00034
F10 -0.00101 -0.00739 0.00283
F11 0.00016 -0.00005 -0.00020
F12 -0.00099 -0.00057 -0.00038
F13 -0.00108 0.00270 0.00279
F14 0.00075 -0.00178 0.00177
F15 0.00005 0.00064 -0.00400
F16 -0.00016 0.00471 -0.00373
F17 -0.00127 0.00111 -0.00090
F18 0.00231 -0.00307 0.00049
F19 0.00348 -0.00145 -0.00223
F20 0.00190 0.00065 -0.00190
F21 0.00126 -0.00137 0.00075
F22 -0.00349 0.00197 -0.00316
F23 0.00080 -0.02495 -0.02899
F24 0.00073 0.00018 -0.00091
F25 -0.00049 -0.00032 -0.00039
F26 -0.00171 -0.00160 -0.00350
F27 0.00054 0.00038 -0.00048
F28 0.02589 0.11222 0.03621
F29 0.00078 -0.00120 0.00070
F30 0.00013 0.00038 0.00067
F31 0.00133 -0.00524 -0.00043
F32 0.00025 0.00044 -0.00133
F33 -0.00159 -0.00189 -0.00162
F34 0.00859 -0.00050 -0.00332
F35 -0.00155 -0.00386 -0.00278
F36 -0.00019 0.00077 -0.00083
S1 -0.00250 0.00033 0.00255
S2 -0.00310 0.00029 -0.00270
S3 -0.00040 0.00270 -0.00178
S4 0.00109 0.00212 0.00186
S5 0.00162 -0.00233 -0.00090
S6 0.00274 -0.00199 0.00055
Ca1 -0.00841 -0.02202 -0.00251
Ca2 -0.00078 0.00346 -0.00425
Ca3 -0.00462 -0.03062 -0.00838
Ca4 0.00107 -0.00185 0.00315
Ca5 -0.00261 0.00362 0.00053
Ca6 -0.00103 -0.00433 0.00345
Sc1 -0.00039 0.00389 0.00550
Sc2 -0.00043 0.00744 -0.00549
Sc3 0.00155 -0.02898 -0.00616
Sc4 0.00481 0.00572 0.00711
Cr1 0.00154 0.00965 -0.00067
Cr2 -0.00018 -0.00023 -0.00110
Cr3 -0.00045 -0.00662 0.00239
Cr4 -0.00132 -0.00341 -0.00077

F28 moved by 0.00208 0.00369 0.01439
F1 -0.00106 -0.00812 -0.00950
F2 0.00001 -0.00049 -0.00301
F3 -0.00240 -0.00375 0.00056
F4 0.00050 -0.00123 -0.00058
F5 0.00096 -0.00444 0.00843
F6 -0.00003 0.00100 -0.00011
F7 0.00114 -0.00063 0.00210
F8 -0.00402 0.00182 0.00844
F9 -0.00056 0.00061 -0.00154
F10 -0.00082 0.00153 -0.00055
F11 -0.00053 0.00058 0.00328
F12 0.00126 0.00078 0.00182
F13 -0.00073 -0.00099 0.00043
F14 0.00092 0.00004 0.00057
F15 -0.00063 0.00004 0.00107
F16 -0.00521 0.00463 -0.00844
F17 -0.00144 -0.00011 0.00464
F18 0.00197 0.00261 -0.00005
F19 0.00045 0.00229 0.00151
F20 -0.00038 0.00005 0.00552
F21 0.00069 0.00062 -0.00049
F22 0.00624 0.00185 0.00571
F23 0.00067 0.03247 0.02238
F24 0.00049 0.00197 0.00053
F25 0.00060 0.00151 -0.00055
F26 0.00068 0.00146 0.00187
F27 0.00127 -0.00078 0.00065
F28 0.03561 -0.06637 -0.10092
F29 -0.00043 0.00095 0.00016
F30 -0.00067 -0.00064 0.00198
F31 -0.00263 0.00381 -0.00138
F32 0.00041 0.00076 0.00316
F33 0.00238 0.00250 -0.00112
F34 -0.00643 0.00441 -0.00038
F35 0.00079 0.00059 -0.00106
F36 0.00035 0.00110 0.00171
S1 -0.00247 0.00047 0.00262
S2 -0.00361 0.00083 -0.00390
S3 -0.00023 0.00263 -0.00149
S4 0.00094 0.00203 0.00249
S5 0.00146 -0.00244 -0.00120
S6 0.00324 -0.00216 0.00068
Ca1 0.01224 0.01000 0.01274
Ca2 0.00013 0.00096 0.00280
Ca3 0.00254 0.00733 0.01215
Ca4 0.00007 -0.00058 -0.00729
Ca5 -0.00244 -0.00326 0.00101
Ca6 -0.00110 -0.00505 -0.00410
Sc1 -0.00234 -0.00432 0.00063
Sc2 -0.00147 0.00023 0.00119
Sc3 -0.03492 0.01402 0.06147
Sc4 -0.00166 -0.00582 -0.00880
Cr1 0.00132 -0.00250 0.00183
Cr2 -0.00020 0.00292 -0.00816
Cr3 0.00017 -0.00062 -0.00517
Cr4 -0.00092 0.00291 -0.00632

F28 moved by -0.00208 -0.00369 -0.01439
F1 0.00103 0.00831 0.01102
F2 -0.00007 0.00030 0.00328
F3 0.00127 0.00188 0.00202
F4 0.00031 0.00172 -0.00066
F5 -0.00085 0.00533 -0.00906
F6 -0.00072 0.00032 0.00255
F7 -0.00092 -0.00041 -0.00195
F8 0.00410 -0.00223 -0.00769
F9 0.00040 -0.00111 0.00099
F10 -0.00068 -0.00261 0.00219
F11 0.00049 -0.00151 -0.00231
F12 -0.00121 -0.00151 -0.00070
F13 -0.00101 0.00248 0.00072
F14 0.00119 -0.00028 0.00139
F15 0.00005 -0.00004 -0.00504
F16 0.00796 -0.00281 0.00663
F17 -0.00123 0.00051 -0.00241
F18 0.00212 -0.00193 -0.00022
F19 0.00355 -0.00213 -0.00258
F20 0.00227 -0.00164 -0.00383
F21 0.00055 0.00015 -0.00028
F22 -0.00672 -0.00153 -0.00520
F23 -0.00168 -0.03364 -0.02070
F24 0.00123 -0.00178 -0.00111
F25 -0.00029 0.00042 -0.00017
F26 -0.00154 -0.00206 -0.00277
F27 0.00057 0.00090 -0.00151
F28 -0.03734 0.06734 0.10187
F29 0.00053 -0.00037 0.00093
F30 0.00030 0.00089 -0.00040
F31 0.00122 -0.00356 0.00053
F32 0.00033 0.00137 -0.00374
F33 -0.00137 -0.00061 0.00048
F34 0.00697 -0.00254 0.00311
F35 -0.00177 -0.00282 -0.00025
F36 -0.00043 -0.00059 -0.00239
S1 -0.00268 0.00031 0.00212
S2 -0.00281 0.00266 -0.00334
S3 -0.00057 0.00312 -0.00274
S4 0.00281 0.00148 0.00136
S5 0.00143 -0.00256 -0.00077
S6 0.00124 -0.00382 0.00094
Ca1 -0.00545 -0.01254 -0.01181
Ca2 -0.00188 -0.00070 -0.00647
Ca3 -0.00127 -0.01386 -0.01440
Ca4 0.00144 0.00060 0.00651
Ca5 -0.00288 0.00260 0.00082
Ca6 -0.00063 -0.00127 0.00626
Sc1 -0.00097 0.00290 0.00482
Sc2 -0.00078 0.00054 -0.00271
Sc3 0.03214 -0.01211 -0.06087
Sc4 0.00543 0.00858 0.00702
Cr1 0.00145 0.00492 -0.00252
Cr2 -0.00014 -0.00258 0.00653
Cr3 -0.00160 0.00004 0.00225
Cr4 -0.00274 -0.00252 0.00425

F29 moved by 0.01500 0.00000 0.00000
F1 -0.00030 -0.00086 -0.00014
F2 -0.00047 0.00153 0.00031
F3 0.00026 -0.00378 -0.00039
F4 0.00004 0.00243 0.00163
F5 0.00012 -0.00013 0.00150
F6 -0.00549 0.00351 0.01082
F7 0.00047 -0.00161 0.00073
F8 -0.00014 -0.00059 0.00094
F9 0.01811 -0.00079 0.01560
F10 0.00182 -0.01535 0.00337
F11 -0.00017 -0.00061 0.00136
F12 0.00031 -0.00097 0.00169
F13 -0.00078 0.00123 0.00126
F14 0.00117 0.00132 0.00143
F15 -0.00050 -0.00076 -0.00049
F16 0.00225 -0.00002 -0.00055
F17 -0.00127 -0.00081 0.00199
F18 0.00191 -0.00037 0.00108
F19 0.00225 -0.00074 0.00042
F20 0.00118 -0.00164 0.00046
F21 0.00060 0.00143 0.00087
F22 -0.00076 -0.00109 -0.00022
F23 -0.00102 -0.00206 0.00093
F24 0.00987 -0.01745 -0.00012
F25 0.02400 0.00813 -0.00912
F26 -0.00870 -0.00746 0.00132
F27 0.00177 -0.00008 0.00025
F28 -0.00291 -0.00016 0.00131
F29 -0.13126 0.04034 -0.05500
F30 -0.00104 -0.00005 0.00152
F31 0.00470 0.01387 0.00300
F32 0.00122 0.00158 0.01141
F33 0.00540 -0.01194 -0.01427
F34 0.00151 0.00193 -0.00042
F35 -0.00123 -0.00240 0.00117
F36 0.00007 -0.00031 0.00075
S1 -0.00229 0.00091 0.00255
S2 -0.00301 0.00008 -0.00401
S3 -0.00040 0.00212 -0.00277
S4 0.00222 0.00278 0.00302
S5 0.00094 -0.00327 -0.00222
S6 0.00171 -0.00316 0.00114
Ca1 0.00325 0.00390 0.00010
Ca2 -0.00538 -0.00368 -0.00024
Ca3 0.00627 -0.00394 0.00223
Ca4 0.00144 0.00338 -0.00271
Ca5 -0.00395 0.00156 -0.00446
Ca6 -0.00113 -0.00173 -0.00084
Sc1 0.03068 -0.01207 0.01711
Sc2 0.00043 -0.00431 -0.00636
Sc3 0.00026 0.00287 -0.00181
Sc4 0.00265 0.00380 -0.00401
Cr1 0.04807 -0.00248 0.02558
Cr2 0.00003 0.00006 -0.00780
Cr3 -0.00263 0.00699 0.00226
Cr4 -0.00197 0.00093 -0.00319

F29 moved by -0.01500 0.00000 0.00000
F1 0.00010 0.00096 0.00176
F2 0.00038 -0.00179 -0.00002
F3 -0.00140 0.00191 0.00291
F4 0.00078 -0.00195 -0.00286
F5 -0.00001 0.00106 -0.00219
F6 0.00452 -0.00218 -0.00847
F7 -0.00026 0.00059 -0.00057
F8 0.00022 0.00017 -0.00023
F9 -0.01795 0.00029 -0.01579
F10 -0.00342 0.01412 -0.00176
F11 0.00013 -0.00030 -0.00038
F12 -0.00026 0.00025 -0.00055
F13 -0.00096 0.00029 -0.00006
F14 0.00096 -0.00157 0.00054
F15 -0.00007 0.00077 -0.00346
F16 0.00056 0.00180 -0.00114
F17 -0.00139 0.00122 0.00021
F18 0.00218 0.00105 -0.00133
F19 0.00176 0.00090 -0.00149
F20 0.00063 0.00009 0.00129
F21 0.00063 -0.00067 -0.00160
F22 0.00047 0.00147 0.00083
F23 0.00009 -0.00015 0.00024
F24 -0.00833 0.01802 -0.00047
F25 -0.02370 -0.00623 0.00834
F26 0.00807 0.00665 -0.00210
F27 0.00008 0.00021 -0.00112
F28 -0.00208 0.00128 0.00182
F29 0.12909 -0.04227 0.05345
F30 0.00067 0.00029 0.00008
F31 -0.00620 -0.01338 -0.00383
F32 -0.00042 0.00051 -0.01213
F33 -0.00422 0.01400 0.01381
F34 -0.00096 -0.00007 0.00305
F35 0.00023 0.00018 -0.00243
F36 -0.00014 0.00084 -0.00142
S1 -0.00286 -0.00012 0.00223
S2 -0.00344 0.00339 -0.00323
S3 -0.00042 0.00365 -0.00151
S4 0.00153 0.00071 0.00083
S5 0.00195 -0.00172 0.00023
S6 0.00280 -0.00283 0.00054
Ca1 0.00337 -0.00659 0.00103
Ca2 0.00363 0.00394 -0.00347
Ca3 -0.00482 -0.00126 -0.00400
Ca4 0.00004 -0.00336 0.00189
Ca5 -0.00140 -0.00220 0.00619
Ca6 -0.00060 -0.00460 0.00300
Sc1 -0.03843 0.01340 -0.01353
Sc2 -0.00269 0.00513 0.00481
Sc3 0.00014 -0.00113 -0.00017
Sc4 0.00118 -0.00103 0.00221
Cr1 -0.03872 0.00429 -0.02216
Cr2 -0.00038 0.00028 0.00622
Cr3 0.00120 -0.00768 -0.00512
Cr4 -0.00168 -0.00057 0.00107

F29 moved by 0.00099 0.01497 -0.00001
F1 0.00012 0.00156 0.00188
F2 -0.00022 -0.00101 0.00158
F3 -0.00116 0.00182 0.00184
F4 0.00046 -0.00092 -0.00079
F5 0.00002 0.00075 -0.00088
F6 -0.00018 -0.00225 0.00013
F7 -0.00019 0.00034 -0.00030
F8 0.00018 0.00018 0.00011
F9 -0.00164 -0.00534 -0.00115
F10 -0.00966 0.00451 -0.00445
F11 0.00035 -0.00013 -0.00034
F12 0.00018 0.00036 0.00050
F13 -0.00091 0.00097 0.00082
F14 0.00113 -0.00113 0.00165
F15 -0.00035 0.00099 -0.00292
F16 0.00080 0.00185 -0.00131
F17 -0.00143 0.00145 0.00008
F18 0.00205 0.00012 0.00019
F19 0.00185 0.00066 -0.00066
F20 0.00139 0.00086 0.00068
F21 0.00074 -0.00046 0.00023
F22 -0.00045 0.00219 0.00036
F23 -0.00011 -0.00017 0.00027
F24 -0.00176 0.00636 -0.00053
F25 -0.00491 -0.00397 0.00212
F26 -0.00264 0.02119 -0.01190
F27 0.00066 -0.00009 -0.00068
F28 -0.00222 0.00198 0.00182
F29 0.03346 -0.08267 0.00926
F30 0.00006 -0.00002 0.00038
F31 0.00689 -0.00145 0.00517
F32 0.00007 -0.00090 -0.00518
F33 -0.00839 0.00929 0.00858
F34 0.00013 0.00184 0.00159
F35 -0.00034 -0.00084 -0.00146
F36 -0.00034 0.00039 -0.00127
S1 -0.00299 0.00081 0.00432
S2 -0.00345 0.00146 -0.00292
S3 -0.00114 0.00478 -0.00328
S4 0.00223 0.00169 0.00230
S5 0.00124 -0.00159 -0.00198
S6 0.00193 -0.00014 0.00513
Ca1 0.00371 -0.00510 0.00176
Ca2 0.00031 0.00061 -0.00542
Ca3 -0.00118 -0.00839 -0.00463
Ca4 0.00080 -0.00514 0.00296
Ca5 -0.00271 0.00006 0.00099
Ca6 -0.00077 -0.00524 0.00208
Sc1 -0.02229 0.02942 -0.00626
Sc2 -0.00145 0.00328 -0.00197
Sc3 0.00012 -0.00186 -0.00086
Sc4 0.00168 -0.00011 0.00017
Cr1 0.01230 0.03258 0.00216
Cr2 -0.00003 0.00128 0.00187
Cr3 0.00005 -0.00635 -0.00179
Cr4 -0.00184 -0.00036 -0.00004

F29 moved by -0.00099 -0.01497 0.00001
F1 -0.00033 -0.00148 -0.00026
F2 0.00015 0.00074 -0.00130
F3 0.00003 -0.00374 0.00069
F4 0.00035 0.00142 -0.00046
F5 0.00009 0.00017 0.00019
F6 -0.00057 0.00356 0.00218
F7 0.00040 -0.00138 0.00046
F8 -0.00011 -0.00062 0.00060
F9 0.00140 0.00487 0.00051
F10 0.00844 -0.00563 0.00622
F11 -0.00038 -0.00079 0.00131
F12 -0.00013 -0.00109 0.00061
F13 -0.00083 0.00053 0.00036
F14 0.00098 0.00088 0.00029
F15 -0.00023 -0.00099 -0.00106
F16 0.00202 -0.00009 -0.00037
F17 -0.00123 -0.00107 0.00215
F18 0.00204 0.00057 -0.00047
F19 0.00216 -0.00050 -0.00042
F20 0.00046 -0.00242 0.00109
F21 0.00050 0.00122 -0.00101
F22 0.00013 -0.00182 0.00026
F23 -0.00082 -0.00204 0.00091
F24 0.00350 -0.00622 -0.00005
F25 0.00515 0.00589 -0.00281
F26 0.00168 -0.02110 0.01059
F27 0.00119 0.00021 -0.00018
F28 -0.00277 -0.00087 0.00132
F29 -0.03177 0.08257 -0.00710
F30 -0.00044 0.00026 0.00121
F31 -0.00815 0.00178 -0.00592
F32 0.00068 0.00302 0.00462
F33 0.00921 -0.00727 -0.00906
F34 0.00042 -0.00002 0.00104
F35 -0.00065 -0.00137 0.00019
F36 0.00026 0.00012 0.00059
S1 -0.00215 -0.00004 0.00039
S2 -0.00298 0.00204 -0.00433
S3 0.00036 0.00093 -0.00095
S4 0.00152 0.00181 0.00155
S5 0.00165 -0.00342 0.00001
S6 0.00259 -0.00592 -0.00365
Ca1 0.00289 0.00241 -0.00065
Ca2 -0.00205 -0.00027 0.00175
Ca3 0.00258 0.00313 0.00280
Ca4 0.00070 0.00515 -0.00376
Ca5 -0.00261 -0.00075 0.00089
Ca6 -0.00096 -0.00107 0.00008
Sc1 0.01772 -0.03054 0.01119
Sc2 -0.00080 -0.00246 0.00049
Sc3 0.00029 0.00363 -0.00113
Sc4 0.00214 0.00288 -0.00194
Cr1 -0.00995 -0.03043 -0.00311
Cr2 -0.00031 -0.00094 -0.00349
Cr3 -0.00149 0.00582 -0.00105
Cr4 -0.00183 0.00074 -0.00205

F29 moved by 0.00208 0.00369 0.01439
F1 0.00008 0.00102 0.00102
F2 -0.00009 0.00142 0.00081
F3 -0.00027 -0.00168 -0.00014
F4 0.00004 0.00230 0.00238
F5 0.00018 -0.00005 0.00165
F6 0.00407 0.00303 0.01922
F7 0.00042 -0.00134 0.00075
F8 -0.00024 -0.00041 0.00114
F9 0.01262 -0.00206 0.00691
F10 0.00010 -0.00983 -0.00056
F11 -0.00017 -0.00049 0.00128
F12 0.00057 -0.00051 0.00199
F13 -0.00086 0.00168 0.00194
F14 0.00095 0.00065 0.00265
F15 -0.00050 -0.00030 -0.00045
F16 0.00177 0.00046 -0.00078
F17 -0.00115 0.00009 0.00103
F18 0.00195 -0.00095 0.00204
F19 0.00208 -0.00048 0.00084
F20 0.00066 -0.00085 -0.00001
F21 0.00107 0.00090 0.00171
F22 -0.00028 0.00018 -0.00085
F23 -0.00069 -0.00170 0.00103
F24 0.00488 -0.00779 -0.00058
F25 0.00961 0.00410 -0.00892
F26 -0.00204 -0.00917 -0.00192
F27 0.00154 -0.00025 0.00036
F28 -0.00265 0.00069 0.00127
F29 -0.06136 -0.00366 -0.08168
F30 -0.00079 -0.00030 0.00177
F31 0.00477 0.00864 0.00098
F32 0.00285 -0.00035 0.00644
F33 -0.00664 0.00720 -0.00424
F34 0.00086 0.00252 -0.00047
F35 -0.00105 -0.00241 0.00085
F36 0.00010 -0.00016 0.00042
S1 -0.00309 0.00123 0.00383
S2 -0.00421 0.00204 -0.00306
S3 -0.00083 0.00379 -0.00424
S4 0.00256 0.00213 0.00265
S5 0.00085 -0.00309 -0.00204
S6 0.00214 0.00208 0.00641
Ca1 0.00326 0.00186 0.00127
Ca2 -0.00198 -0.00393 -0.00350
Ca3 0.00237 -0.00725 0.00248
Ca4 0.00092 0.00159 -0.00159
Ca5 -0.00340 0.00185 -0.00523
Ca6 -0.00101 -0.00296 -0.00060
Sc1 0.00416 0.00131 0.02408
Sc2 -0.00045 -0.00426 -0.01040
Sc3 0.00004 0.00104 -0.00235
Sc4 0.00228 0.00350 -0.00469
Cr1 0.02769 0.00623 0.04572
Cr2 -0.00023 0.00036 -0.00709
Cr3 -0.00157 0.00147 0.00234
Cr4 -0.00176 0.00086 -0.00387

F29 moved by -0.00208 -0.00369 -0.01439
F1 -0.00029 -0.00094 0.00059
F2 0.00002 -0.00166 -0.00055
F3 -0.00086 -0.00025 0.00266
F4 0.00077 -0.00179 -0.00361
F5 -0.00007 0.00098 -0.00235
F6 -0.00459 -0.00170 -0.01617
F7 -0.00022 0.00031 -0.00059
F8 0.00032 -0.00001 -0.00042
F9 -0.01256 0.00154 -0.00742
F10 -0.00167 0.00881 0.00210
F11 0.00013 -0.00042 -0.00028
F12 -0.00052 -0.00022 -0.00086
F13 -0.00088 -0.00017 -0.00075
F14 0.00115 -0.00089 -0.00069
F15 -0.00008 0.00030 -0.00350
F16 0.00104 0.00131 -0.00090
F17 -0.00152 0.00029 0.00119
F18 0.00214 0.00161 -0.00229
F19 0.00193 0.00064 -0.00192
F20 0.00117 -0.00072 0.00178
F21 0.00018 -0.00014 -0.00246
F22 -0.00003 0.00019 0.00147
F23 -0.00024 -0.00052 0.00013
F24 -0.00313 0.00793 -0.00002
F25 -0.00925 -0.00214 0.00811
F26 0.00121 0.00847 0.00115
F27 0.00031 0.00038 -0.00123
F28 -0.00234 0.00042 0.00185
F29 0.05826 0.00455 0.08084
F30 0.00042 0.00055 -0.00017
F31 -0.00613 -0.00824 -0.00185
F32 -0.00217 0.00254 -0.00706
F33 0.00761 -0.00527 0.00354
F34 -0.00030 -0.00068 0.00308
F35 0.00007 0.00019 -0.00212
F36 -0.00017 0.00069 -0.00108
S1 -0.00204 -0.00046 0.00090
S2 -0.00220 0.00143 -0.00420
S3 0.00002 0.00195 0.00003
S4 0.00118 0.00137 0.00121
S5 0.00204 -0.00190 0.00006
S6 0.00241 -0.00826 -0.00488
Ca1 0.00334 -0.00456 -0.00013
Ca2 0.00021 0.00422 -0.00014
Ca3 -0.00091 0.00201 -0.00424
Ca4 0.00058 -0.00154 0.00074
Ca5 -0.00195 -0.00251 0.00704
Ca6 -0.00072 -0.00335 0.00275
Sc1 -0.00776 -0.00260 -0.01863
Sc2 -0.00178 0.00500 0.00882
Sc3 0.00037 0.00072 0.00038
Sc4 0.00154 -0.00070 0.00290
Cr1 -0.02194 -0.00420 -0.04489
Cr2 -0.00011 -0.00005 0.00548
Cr3 0.00012 -0.00198 -0.00517
Cr4 -0.00191 -0.00051 0.00176

F30 moved by 0.01500 0.00000 0.00000
F1 0.00105 -0.00054 0.00046
F2 -0.00100 -0.00081 0.00091
F3 -0.00047 -0.00107 0.00086
F4 0.00309 0.01203 0.00735
F5 0.00750 -0.00707 0.01588
F6 -0.00051 0.00114 0.00161
F7 -0.00760 0.00490 -0.00122
F8 0.01528 0.01110 -0.01028
F9 -0.00026 -0.00011 -0.00071
F10 -0.00075 0.00011 0.00045
F11 0.00286 0.00996 0.00667
F12 0.00027 0.00110 0.00062
F13 0.00099 -0.00468 -0.01052
F14 0.00206 0.00015 0.00151
F15 -0.00104 -0.00038 -0.00080
F16 0.00225 0.00071 -0.00179
F17 -0.00068 -0.00024 0.00133
F18 0.00181 0.00255 -0.00021
F19 0.00219 0.00133 -0.00055
F20 0.00080 -0.00075 0.00133
F21 -0.00041 0.00027 -0.00022
F22 -0.00010 0.00001 0.00018
F23 -0.00073 -0.00112 -0.00036
F24 0.00169 -0.00131 -0.00081
F25 0.00110 0.00132 -0.00105
F26 -0.00160 -0.00146 -0.00085
F27 0.05540 -0.00647 0.00385
F28 -0.00234 0.00023 0.00111
F29 -0.00080 0.00060 -0.00005
F30 -0.26674 -0.05765 0.03797
F31 -0.00085 -0.00013 -0.00061
F32 0.00640 0.00428 -0.01548
F33 0.00059 0.00011 -0.00174
F34 0.00030 0.00078 0.00057
F35 -0.00040 -0.00034 -0.00113
F36 0.00804 -0.01485 -0.00409
S1 -0.00274 0.00085 0.00234
S2 -0.00336 0.00170 -0.00350
S3 0.00000 0.00254 -0.00189
S4 0.00217 0.00183 0.00205
S5 0.00095 -0.00348 -0.00082
S6 0.00217 -0.00299 0.00062
Ca1 0.00359 -0.00196 0.00231
Ca2 -0.00127 0.00314 0.00059
Ca3 0.00095 -0.00174 -0.00054
Ca4 0.00528 0.00151 -0.00087
Ca5 -0.00282 -0.00201 0.00124
Ca6 -0.00568 -0.00474 -0.00222
Sc1 -0.00167 0.00139 0.01011
Sc2 0.00058 -0.00342 -0.00600
Sc3 -0.00682 0.00671 -0.00052
Sc4 0.00342 -0.00364 -0.00104
Cr1 0.00168 0.00086 0.00050
Cr2 0.11682 0.00458 0.00213
Cr3 -0.00149 0.00056 -0.00091
Cr4 0.06104 0.04466 -0.03378

F30 moved by -0.01500 0.00000 0.00000
F1 -0.00126 0.00061 0.00115
F2 0.00095 0.00056 -0.00064
F3 -0.00066 -0.00086 0.00168
F4 -0.00217 -0.01178 -0.00874
F5 -0.00732 0.00810 -0.01686
F6 -0.00025 0.00018 0.00082
F7 0.00767 -0.00599 0.00143
F8 -0.01509 -0.01133 0.01085
F9 0.00009 -0.00038 0.00016
F10 -0.00074 -0.00111 0.00115
F11 -0.00303 -0.01084 -0.00559
F12 -0.00023 -0.00183 0.00050
F13 -0.00284 0.00609 0.01166
F14 0.00005 -0.00040 0.00044
F15 0.00048 0.00039 -0.00316
F16 0.00055 0.00106 0.00009
F17 -0.00199 0.00065 0.00091
F18 0.00228 -0.00188 -0.00005
F19 0.00183 -0.00116 -0.00053
F20 0.00103 -0.00081 0.00044
F21 0.00166 0.00051 -0.00053
F22 -0.00021 0.00036 0.00043
F23 -0.00018 -0.00109 0.00153
F24 0.00003 0.00150 0.00022
F25 -0.00079 0.00062 0.00034
F26 0.00078 0.00088 -0.00008
F27 -0.05364 0.00671 -0.00488
F28 -0.00265 0.00088 0.00201
F29 0.00090 -0.00001 0.00112
F30 0.27733 0.05430 -0.03224
F31 -0.00060 0.00042 -0.00025
F32 -0.00566 -0.00224 0.01529
F33 0.00045 0.00180 0.00110
F34 0.00026 0.00105 0.00205
F35 -0.00059 -0.00187 -0.00013
F36 -0.00808 0.01572 0.00355
S1 -0.00240 -0.00006 0.00240
S2 -0.00306 0.00179 -0.00376
S3 -0.00081 0.00319 -0.00235
S4 0.00158 0.00168 0.00180
S5 0.00194 -0.00151 -0.00116
S6 0.00231 -0.00299 0.00104
Ca1 0.00302 -0.00074 -0.00118
Ca2 -0.00046 -0.00283 -0.00426
Ca3 0.00047 -0.00352 -0.00124
Ca4 -0.00385 -0.00139 0.00009
Ca5 -0.00250 0.00133 0.00058
Ca6 0.00397 -0.00165 0.00435
Sc1 -0.00171 -0.00288 -0.00471
Sc2 -0.00289 0.00422 0.00449
Sc3 0.00722 -0.00497 -0.00137
Sc4 0.00038 0.00645 -0.00076
Cr1 0.00112 0.00149 -0.00117
Cr2 -0.13262 -0.00507 -0.00440
Cr3 0.00005 -0.00111 -0.00194
Cr4 -0.05997 -0.04025 0.02829

F30 moved by 0.00099 0.01497 -0.00001
F1 0.00003 -0.00106 0.00036
F2 -0.00035 -0.00095 0.00114
F3 -0.00059 -0.00059 0.00096
F4 0.00922 0.00692 0.00471
F5 -0.00155 -0.00383 0.00247
F6 -0.00046 0.00115 0.00168
F7 -0.00071 0.00725 -0.00435
F8 0.01169 0.00303 -0.00700
F9 -0.00021 -0.00004 -0.00048
F10 -0.00078 0.00005 0.00023
F11 0.00736 0.01003 0.00386
F12 0.00036 0.00163 0.00052
F13 -0.00278 -0.00652 -0.00330
F14 0.00171 0.00025 0.00164
F15 -0.00064 0.00108 -0.00141
F16 0.00136 0.00101 -0.00187
F17 -0.00119 0.00064 0.00220
F18 0.00190 0.00306 -0.00023
F19 0.00181 0.00165 -0.00081
F20 0.00104 -0.00060 0.00160
F21 0.00017 0.00114 0.00041
F22 -0.00007 0.00023 0.00050
F23 -0.00068 -0.00078 -0.00049
F24 0.00131 -0.00105 -0.00014
F25 0.00038 0.00089 -0.00084
F26 -0.00109 -0.00171 0.00013
F27 0.01135 -0.01158 0.00415
F28 -0.00211 0.00025 0.00076
F29 -0.00018 0.00018 0.00012
F30 -0.07633 -0.10328 0.05177
F31 -0.00076 -0.00025 -0.00042
F32 0.00582 0.00045 -0.00663
F33 0.00051 0.00033 -0.00085
F34 0.00025 0.00062 0.00127
F35 -0.00013 -0.00007 -0.00133
F36 -0.01061 -0.00086 0.00035
S1 -0.00237 0.00121 0.00205
S2 -0.00306 0.00216 -0.00405
S3 -0.00074 0.00249 -0.00268
S4 0.00214 0.00188 0.00209
S5 0.00100 -0.00320 -0.00073
S6 0.00198 -0.00299 0.00222
Ca1 0.00347 -0.00206 0.00259
Ca2 -0.00064 0.00220 -0.00190
Ca3 0.00067 -0.00164 -0.00108
Ca4 0.00270 -0.00199 -0.00459
Ca5 -0.00270 -0.00287 0.00101
Ca6 -0.00311 -0.00756 -0.00048
Sc1 -0.00169 0.00203 0.00612
Sc2 -0.00120 -0.00327 -0.00569
Sc3 -0.00245 0.00427 0.00258
Sc4 0.00312 -0.00541 0.00003
Cr1 0.00163 0.00111 0.00034
Cr2 -0.00537 0.02923 -0.00532
Cr3 -0.00099 -0.00016 -0.00223
Cr4 0.05274 0.07588 -0.04095

F30 moved by -0.00099 -0.01497 0.00001
F1 -0.00024 0.00115 0.00126
F2 0.00028 0.00071 -0.00086
F3 -0.00053 -0.00134 0.00157
F4 -0.00871 -0.00653 -0.00605
F5 0.00176 0.00467 -0.00304
F6 -0.00028 0.00017 0.00074
F7 0.00094 -0.00812 0.00437
F8 -0.01143 -0.00341 0.00760
F9 0.00005 -0.00046 -0.00008
F10 -0.00071 -0.00105 0.00138
F11 -0.00712 -0.01064 -0.00279
F12 -0.00031 -0.00235 0.00060
F13 0.00097 0.00795 0.00451
F14 0.00040 -0.00050 0.00032
F15 0.00006 -0.00109 -0.00254
F16 0.00147 0.00075 0.00019
F17 -0.00148 -0.00025 0.00003
F18 0.00218 -0.00238 -0.00004
F19 0.00220 -0.00149 -0.00027
F20 0.00079 -0.00096 0.00017
F21 0.00108 -0.00038 -0.00118
F22 -0.00024 0.00013 0.00012
F23 -0.00026 -0.00144 0.00165
F24 0.00042 0.00123 -0.00045
F25 -0.00006 0.00105 0.00011
F26 0.00023 0.00112 -0.00103
F27 -0.00941 0.01168 -0.00493
F28 -0.00289 0.00086 0.00237
F29 0.00027 0.00040 0.00097
F30 0.07135 0.10155 -0.04760
F31 -0.00069 0.00053 -0.00044
F32 -0.00510 0.00175 0.00602
F33 0.00053 0.00157 0.00019
F34 0.00031 0.00121 0.00135
F35 -0.00085 -0.00214 0.00006
F36 0.01034 0.00139 -0.00097
S1 -0.00278 -0.00045 0.00269
S2 -0.00337 0.00132 -0.00320
S3 -0.00005 0.00324 -0.00154
S4 0.00161 0.00163 0.00177
S5 0.00189 -0.00181 -0.00125
S6 0.00251 -0.00300 -0.00060
Ca1 0.00314 -0.00063 -0.00145
Ca2 -0.00111 -0.00190 -0.00176
Ca3 0.00076 -0.00362 -0.00072
Ca4 -0.00118 0.00205 0.00376
Ca5 -0.00263 0.00219 0.00082
Ca6 0.00135 0.00125 0.00263
Sc1 -0.00164 -0.00348 -0.00061
Sc2 -0.00104 0.00405 0.00417
Sc3 0.00281 -0.00244 -0.00460
Sc4 0.00072 0.00817 -0.00181
Cr1 0.00113 0.00124 -0.00100
Cr2 0.00577 -0.02925 0.00376
Cr3 -0.00046 -0.00037 -0.00061
Cr4 -0.05258 -0.07352 0.03624

F30 moved by 0.00208 0.00369 0.01439
F1 -0.00037 0.00059 0.00211
F2 0.00012 0.00038 0.00103
F3 -0.00067 -0.00054 0.00183
F4 0.00570 0.00409 -0.00016
F5 0.01062 -0.00232 0.00512
F6 -0.00059 0.00107 0.00223
F7 -0.00024 -0.00359 0.00024
F8 -0.00260 -0.00346 -0.00318
F9 0.00015 -0.00021 0.00034
F10 -0.00074 -0.00089 0.00113
F11 0.00703 0.00629 -0.00377
F12 -0.00033 -0.00037 -0.00011
F13 -0.00717 -0.00242 0.00604
F14 0.00128 0.00038 0.00123
F15 -0.00017 0.00039 -0.00313
F16 0.00204 0.00024 -0.00012
F17 -0.00146 0.00050 0.00134
F18 0.00202 0.00077 -0.00039
F19 0.00211 -0.00006 -0.00103
F20 0.00131 -0.00044 0.00156
F21 0.00045 0.00120 -0.00029
F22 -0.00019 0.00046 0.00095
F23 -0.00076 -0.00180 0.00073
F24 0.00064 0.00077 0.00029
F25 -0.00044 0.00058 0.00040
F26 -0.00129 0.00003 0.00192
F27 0.00559 0.00035 -0.00701
F28 -0.00289 0.00059 0.00254
F29 0.00057 -0.00015 0.00136
F30 -0.01802 0.01340 -0.06326
F31 -0.00063 0.00033 0.00025
F32 -0.00792 -0.00085 0.00153
F33 0.00033 0.00146 0.00121
F34 0.00021 0.00083 0.00252
F35 -0.00051 -0.00136 -0.00063
F36 -0.00712 0.00188 -0.00275
S1 -0.00263 0.00018 0.00230
S2 -0.00315 0.00172 -0.00374
S3 -0.00038 0.00277 -0.00187
S4 0.00188 0.00183 0.00179
S5 0.00144 -0.00232 -0.00073
S6 0.00223 -0.00266 0.00069
Ca1 0.00326 -0.00076 -0.00070
Ca2 -0.00059 -0.00141 -0.00438
Ca3 0.00058 -0.00342 -0.00339
Ca4 0.00192 -0.00481 -0.00209
Ca5 -0.00260 -0.00066 0.00106
Ca6 -0.00120 -0.00386 0.00332
Sc1 -0.00011 0.00004 -0.00133
Sc2 -0.00152 -0.00260 -0.00248
Sc3 -0.00007 0.00320 -0.00469
Sc4 0.00173 0.00267 0.00068
Cr1 0.00127 0.00148 -0.00235
Cr2 0.03367 0.00499 0.02820
Cr3 -0.00066 -0.00129 -0.00323
Cr4 -0.02096 -0.01320 0.04090

F30 moved by -0.00208 -0.00369 -0.01439
F1 0.00016 -0.00049 -0.00049
F2 -0.00019 -0.00063 -0.00074
F3 -0.00046 -0.00137 0.00071
F4 -0.00501 -0.00365 -0.00104
F5 -0.01082 0.00336 -0.00598
F6 -0.00015 0.00025 0.00022
F7 0.00047 0.00253 -0.00006
F8 0.00263 0.00301 0.00393
F9 -0.00030 -0.00029 -0.00090
F10 -0.00075 -0.00013 0.00048
F11 -0.00694 -0.00706 0.00467
F12 0.00037 -0.00037 0.00123
F13 0.00565 0.00401 -0.00503
F14 0.00084 -0.00063 0.00072
F15 -0.00040 -0.00040 -0.00084
F16 0.00078 0.00152 -0.00155
F17 -0.00120 -0.00011 0.00087
F18 0.00207 -0.00010 0.00013
F19 0.00191 0.00021 -0.00005
F20 0.00053 -0.00112 0.00021
F21 0.00079 -0.00043 -0.00047
F22 -0.00012 -0.00009 -0.00034
F23 -0.00017 -0.00042 0.00046
F24 0.00109 -0.00058 -0.00087
F25 0.00076 0.00136 -0.00113
F26 0.00042 -0.00061 -0.00276
F27 -0.00371 -0.00023 0.00613
F28 -0.00211 0.00052 0.00059
F29 -0.00048 0.00073 -0.00026
F30 0.01743 -0.01331 0.06374
F31 -0.00082 -0.00004 -0.00110
F32 0.00852 0.00293 -0.00210
F33 0.00071 0.00044 -0.00185
F34 0.00035 0.00100 0.00011
F35 -0.00048 -0.00086 -0.00063
F36 0.00700 -0.00139 0.00200
S1 -0.00251 0.00060 0.00243
S2 -0.00328 0.00176 -0.00351
S3 -0.00043 0.00298 -0.00236
S4 0.00187 0.00168 0.00206
S5 0.00145 -0.00269 -0.00124
S6 0.00225 -0.00332 0.00095
Ca1 0.00334 -0.00193 0.00181
Ca2 -0.00116 0.00171 0.00071
Ca3 0.00084 -0.00186 0.00158
Ca4 -0.00040 0.00476 0.00128
Ca5 -0.00273 0.00000 0.00077
Ca6 -0.00054 -0.00244 -0.00114
Sc1 -0.00318 -0.00148 0.00677
Sc2 -0.00072 0.00339 0.00092
Sc3 0.00048 -0.00147 0.00268
Sc4 0.00209 0.00015 -0.00247
Cr1 0.00147 0.00089 0.00167
Cr2 -0.03343 -0.00457 -0.02910
Cr3 -0.00078 0.00073 0.00039
Cr4 0.01718 0.01351 -0.04218

F31 moved by 0.01500 0.00000 0.00000
F1 0.00240 0.00082 -0.00048
F2 -0.00124 -0.00277 -0.01007
F3 -0.00071 -0.00030 0.00117
F4 0.00055 0.00012 -0.00102
F5 0.00012 0.00041 -0.00060
F6 0.00115 0.00811 -0.00490
F7 -0.00001 -0.00040 0.00007
F8 0.00019 -0.00018 0.00027
F9 0.00219 -0.01528 0.00540
F10 -0.00564 0.00140 0.00059
F11 -0.00018 -0.00031 0.00081
F12 -0.00011 -0.00048 0.00069
F13 -0.00109 0.00210 0.00187
F14 0.00302 -0.00065 0.00159
F15 -0.00022 -0.00007 -0.00178
F16 0.00168 0.00082 -0.00079
F17 -0.00103 0.00044 0.00075
F18 0.00191 0.00071 -0.00060
F19 0.00230 -0.00010 -0.00042
F20 -0.00062 -0.00146 0.00163
F21 -0.00086 0.00017 0.00043
F22 0.00277 -0.00067 0.00174
F23 -0.00051 -0.00138 0.00032
F24 0.00443 0.00248 -0.00437
F25 0.00335 -0.01001 -0.00719
F26 0.00392 -0.00030 0.00299
F27 0.00107 0.00006 -0.00039
F28 -0.00297 -0.00142 0.00016
F29 0.00549 0.00735 0.00357
F30 -0.00031 0.00009 0.00093
F31 -0.07137 0.00392 0.00867
F32 0.00084 0.00116 -0.00046
F33 0.01147 0.00206 -0.00133
F34 0.00082 0.01266 0.00065
F35 -0.00103 -0.00137 -0.00055
F36 0.00014 0.00027 -0.00030
S1 -0.00254 0.00046 0.00250
S2 -0.00329 0.00166 -0.00368
S3 -0.00042 0.00293 -0.00218
S4 0.00188 0.00191 0.00195
S5 0.00138 -0.00259 -0.00096
S6 0.00243 -0.00311 0.00076
Ca1 0.00389 -0.00157 0.00062
Ca2 0.00115 -0.00272 -0.00481
Ca3 0.02144 -0.02230 -0.00058
Ca4 0.00025 0.00086 -0.00172
Ca5 -0.00290 0.00072 -0.00112
Ca6 -0.00090 -0.00311 0.00104
Sc1 -0.01523 0.00003 0.00602
Sc2 -0.00146 -0.00050 0.00299
Sc3 -0.00102 0.00134 -0.00001
Sc4 0.00214 0.00123 -0.00085
Cr1 0.03498 0.02051 0.00228
Cr2 -0.00040 0.00017 -0.00061
Cr3 -0.00143 -0.00361 0.00117
Cr4 -0.00172 -0.00031 -0.00185

F31 moved by -0.01500 0.00000 0.00000
F1 -0.00260 -0.00070 0.00212
F2 0.00128 0.00249 0.01036
F3 -0.00043 -0.00158 0.00137
F4 0.00027 0.00036 -0.00023
F5 -0.00001 0.00052 -0.00008
F6 -0.00180 -0.00694 0.00735
F7 0.00022 -0.00061 0.00008
F8 -0.00011 -0.00024 0.00044
F9 -0.00238 0.01451 -0.00588
F10 0.00418 -0.00214 0.00101
F11 0.00015 -0.00060 0.00018
F12 0.00016 -0.00025 0.00042
F13 -0.00066 -0.00057 -0.00065
F14 -0.00088 0.00037 0.00038
F15 -0.00035 0.00008 -0.00218
F16 0.00111 0.00097 -0.00090
F17 -0.00164 -0.00005 0.00145
F18 0.00218 -0.00004 0.00033
F19 0.00171 0.00027 -0.00066
F20 0.00247 -0.00010 0.00011
F21 0.00209 0.00057 -0.00119
F22 -0.00311 0.00106 -0.00116
F23 -0.00041 -0.00081 0.00085
F24 -0.00267 -0.00225 0.00368
F25 -0.00318 0.01172 0.00634
F26 -0.00481 -0.00028 -0.00396
F27 0.00078 0.00006 -0.00048
F28 -0.00201 0.00259 0.00300
F29 -0.00541 -0.00700 -0.00253
F30 -0.00007 0.00015 0.00067
F31 0.06992 -0.00581 -0.00983
F32 -0.00010 0.00096 -0.00012
F33 -0.01027 -0.00017 0.00065
F34 -0.00031 -0.01072 0.00198
F35 0.00005 -0.00083 -0.00074
F36 -0.00023 0.00026 -0.00038
S1 -0.00261 0.00031 0.00225
S2 -0.00313 0.00182 -0.00356
S3 -0.00038 0.00281 -0.00205
S4 0.00187 0.00159 0.00190
S5 0.00151 -0.00241 -0.00102
S6 0.00205 -0.00288 0.00086
Ca1 0.00271 -0.00122 0.00054
Ca2 -0.00256 0.00320 0.00146
Ca3 -0.02089 0.01848 -0.00124
Ca4 0.00125 -0.00086 0.00093
Ca5 -0.00242 -0.00139 0.00297
Ca6 -0.00084 -0.00322 0.00112
Sc1 0.01192 -0.00133 -0.00043
Sc2 -0.00083 0.00134 -0.00448
Sc3 0.00143 0.00036 -0.00200
Sc4 0.00167 0.00153 -0.00091
Cr1 -0.03184 -0.01726 -0.00292
Cr2 0.00006 0.00017 -0.00101
Cr3 0.00001 0.00303 -0.00400
Cr4 -0.00194 0.00066 -0.00027

F31 moved by 0.00099 0.01497 -0.00001
F1 -0.00053 0.00261 0.00410
F2 -0.00736 -0.00406 0.01844
F3 -0.00150 0.00456 0.00188
F4 0.00042 -0.00119 -0.00059
F5 0.00017 0.00047 0.00122
F6 0.00816 -0.00014 -0.01487
F7 -0.00036 0.00101 -0.00027
F8 -0.00004 0.00052 0.00075
F9 -0.01250 0.00628 -0.01313
F10 0.00258 0.03262 0.00030
F11 0.00015 -0.00025 -0.00013
F12 0.00002 0.00059 -0.00034
F13 -0.00091 0.00212 0.00295
F14 0.00137 -0.00335 0.00076
F15 -0.00010 0.00094 -0.00338
F16 -0.00005 0.00351 -0.00134
F17 -0.00068 0.00151 -0.00247
F18 0.00222 -0.00037 -0.00096
F19 0.00163 0.00121 -0.00136
F20 0.00047 0.00217 -0.00321
F21 0.00090 -0.00276 -0.00018
F22 -0.00214 0.00256 -0.00310
F23 0.00081 0.00162 0.00065
F24 0.00552 -0.00369 -0.00374
F25 -0.01508 0.00372 0.01174
F26 -0.00406 -0.00497 -0.00262
F27 0.00117 -0.00031 -0.00007
F28 -0.00244 0.00577 0.00392
F29 0.01390 -0.00168 0.00817
F30 -0.00047 -0.00025 0.00113
F31 0.00066 -0.27175 -0.00736
F32 0.00016 -0.00027 0.00124
F33 0.00050 -0.00511 -0.00259
F34 0.01504 0.03105 0.00096
F35 0.00030 0.00067 -0.00315
F36 -0.00012 -0.00015 -0.00086
S1 -0.00275 0.00042 0.00280
S2 -0.00290 0.00176 -0.00252
S3 0.00002 0.00344 -0.00214
S4 0.00215 0.00113 0.00174
S5 0.00139 -0.00192 -0.00161
S6 0.00139 -0.00398 -0.00110
Ca1 0.00350 -0.01378 0.00258
Ca2 -0.00592 0.01016 -0.00957
Ca3 -0.01158 0.01886 0.00048
Ca4 0.00145 -0.00140 0.00362
Ca5 -0.00162 -0.00087 0.00658
Ca6 -0.00084 -0.00515 0.00311
Sc1 -0.00091 0.01878 0.00064
Sc2 -0.00010 0.01454 0.00110
Sc3 0.00060 -0.00617 -0.00455
Sc4 0.00087 -0.00190 0.00213
Cr1 0.01425 0.16767 -0.00005
Cr2 -0.00011 0.00209 -0.00278
Cr3 -0.00497 -0.00807 0.00944
Cr4 -0.00154 -0.00082 -0.00238

F31 moved by -0.00099 -0.01497 0.00001
F1 0.00029 -0.00258 -0.00246
F2 0.00733 0.00367 -0.01823
F3 0.00038 -0.00652 0.00061
F4 0.00040 0.00169 -0.00066
F5 -0.00005 0.00045 -0.00190
F6 -0.00901 0.00161 0.01755
F7 0.00058 -0.00206 0.00044
F8 0.00011 -0.00095 -0.00003
F9 0.01262 -0.00671 0.01279
F10 -0.00416 -0.03449 0.00130
F11 -0.00019 -0.00068 0.00112
F12 0.00003 -0.00132 0.00147
F13 -0.00083 -0.00065 -0.00179
F14 0.00074 0.00313 0.00118
F15 -0.00048 -0.00095 -0.00058
F16 0.00289 -0.00176 -0.00032
F17 -0.00198 -0.00114 0.00468
F18 0.00187 0.00107 0.00069
F19 0.00238 -0.00105 0.00028
F20 0.00136 -0.00373 0.00495
F21 0.00034 0.00355 -0.00062
F22 0.00180 -0.00219 0.00367
F23 -0.00175 -0.00385 0.00054
F24 -0.00380 0.00378 0.00318
F25 0.01565 -0.00169 -0.01270
F26 0.00327 0.00436 0.00179
F27 0.00069 0.00044 -0.00079
F28 -0.00257 -0.00467 -0.00078
F29 -0.01401 0.00241 -0.00716
F30 0.00009 0.00050 0.00046
F31 0.00043 0.28787 0.00606
F32 0.00059 0.00242 -0.00179
F33 0.00047 0.00700 0.00197
F34 -0.01391 -0.02814 0.00180
F35 -0.00129 -0.00287 0.00192
F36 0.00004 0.00067 0.00020
S1 -0.00240 0.00035 0.00193
S2 -0.00353 0.00172 -0.00473
S3 -0.00084 0.00229 -0.00211
S4 0.00160 0.00238 0.00212
S5 0.00150 -0.00309 -0.00036
S6 0.00311 -0.00200 0.00278
Ca1 0.00311 0.01120 -0.00152
Ca2 0.00444 -0.00964 0.00623
Ca3 0.01140 -0.02255 -0.00226
Ca4 0.00005 0.00148 -0.00444
Ca5 -0.00372 0.00015 -0.00477
Ca6 -0.00089 -0.00115 -0.00096
Sc1 -0.00234 -0.02043 0.00466
Sc2 -0.00222 -0.01389 -0.00251
Sc3 -0.00020 0.00800 0.00252
Sc4 0.00296 0.00468 -0.00395
Cr1 -0.01336 -0.18325 -0.00075
Cr2 -0.00023 -0.00176 0.00116
Cr3 0.00351 0.00768 -0.01219
Cr4 -0.00213 0.00122 0.00028

F31 moved by 0.00208 0.00369 0.01439
F1 0.00114 0.00262 0.00035
F2 -0.01329 0.00754 0.02484
F3 -0.00064 -0.00034 0.00061
F4 0.00002 0.00112 0.00169
F5 -0.00007 0.00081 0.00120
F6 -0.00241 -0.00913 -0.00140
F7 0.00003 -0.00017 0.00033
F8 -0.00004 0.00018 0.00090
F9 0.00055 -0.01226 -0.00284
F10 -0.00054 0.01009 -0.00436
F11 -0.00017 -0.00007 0.00167
F12 0.00028 -0.00038 0.00101
F13 -0.00077 0.00323 0.00332
F14 0.00131 -0.00189 0.00160
F15 -0.00032 -0.00011 -0.00121
F16 0.00078 0.00178 -0.00134
F17 -0.00109 0.00007 0.00066
F18 0.00215 -0.00180 0.00084
F19 0.00199 -0.00010 -0.00011
F20 0.00038 -0.00184 0.00017
F21 0.00091 -0.00173 0.00160
F22 -0.00056 0.00016 -0.00111
F23 -0.00005 -0.00049 0.00042
F24 -0.00150 -0.00404 0.00114
F25 -0.00991 0.01203 0.00531
F26 0.00304 -0.00275 0.00196
F27 0.00119 -0.00002 0.00031
F28 -0.00239 0.00160 0.00098
F29 0.00738 0.00570 0.00246
F30 -0.00044 0.00005 0.00160
F31 -0.00074 -0.07546 -0.06281
F32 0.00035 0.00103 0.00249
F33 0.00270 -0.00136 -0.00543
F34 0.00488 0.01305 -0.00432
F35 -0.00060 -0.00138 -0.00125
F36 0.00008 0.00058 0.00054
S1 -0.00260 0.00062 0.00281
S2 -0.00320 0.00185 -0.00311
S3 -0.00018 0.00315 -0.00238
S4 0.00193 0.00144 0.00210
S5 0.00128 -0.00246 -0.00166
S6 0.00215 -0.00363 0.00004
Ca1 0.00342 -0.00456 0.00237
Ca2 -0.00322 0.00076 0.00282
Ca3 -0.00027 0.00235 0.00723
Ca4 0.00043 0.00176 -0.00195
Ca5 -0.00288 0.00186 0.00025
Ca6 -0.00093 -0.00331 0.00009
Sc1 -0.00153 0.00309 0.00405
Sc2 0.00216 0.00843 -0.00720
Sc3 0.00010 -0.00270 -0.00147
Sc4 0.00172 0.00200 -0.00152
Cr1 0.01104 0.04282 0.03078
Cr2 -0.00005 -0.00057 -0.00520
Cr3 -0.00101 0.00196 0.00456
Cr4 -0.00181 -0.00120 -0.00445

F31 moved by -0.00208 -0.00369 -0.01439
F1 -0.00131 -0.00249 0.00123
F2 0.01270 -0.00741 -0.02374
F3 -0.00050 -0.00157 0.00191
F4 0.00079 -0.00063 -0.00291
F5 0.00018 0.00013 -0.00188
F6 0.00165 0.01038 0.00373
F7 0.00017 -0.00084 -0.00017
F8 0.00012 -0.00059 -0.00019
F9 -0.00068 0.01169 0.00217
F10 -0.00094 -0.01097 0.00601
F11 0.00014 -0.00084 -0.00068
F12 -0.00023 -0.00035 0.00011
F13 -0.00097 -0.00169 -0.00209
F14 0.00082 0.00159 0.00036
F15 -0.00026 0.00012 -0.00275
F16 0.00202 0.00000 -0.00035
F17 -0.00157 0.00032 0.00156
F18 0.00195 0.00245 -0.00110
F19 0.00202 0.00026 -0.00097
F20 0.00145 0.00027 0.00160
F21 0.00033 0.00245 -0.00234
F22 0.00027 0.00021 0.00174
F23 -0.00087 -0.00172 0.00074
F24 0.00327 0.00425 -0.00174
F25 0.01046 -0.01042 -0.00613
F26 -0.00397 0.00219 -0.00289
F27 0.00067 0.00015 -0.00117
F28 -0.00259 -0.00049 0.00212
F29 -0.00740 -0.00527 -0.00133
F30 0.00007 0.00020 0.00000
F31 -0.00131 0.07552 0.06025
F32 0.00039 0.00109 -0.00305
F33 -0.00164 0.00325 0.00476
F34 -0.00430 -0.01111 0.00682
F35 -0.00038 -0.00083 -0.00003
F36 -0.00016 -0.00005 -0.00120
S1 -0.00254 0.00015 0.00194
S2 -0.00322 0.00163 -0.00414
S3 -0.00062 0.00260 -0.00186
S4 0.00182 0.00206 0.00175
S5 0.00161 -0.00255 -0.00032
S6 0.00233 -0.00236 0.00158
Ca1 0.00319 0.00182 -0.00122
Ca2 0.00208 -0.00015 -0.00571
Ca3 0.00185 -0.00779 -0.00906
Ca4 0.00106 -0.00174 0.00112
Ca5 -0.00245 -0.00251 0.00160
Ca6 -0.00080 -0.00301 0.00206
Sc1 -0.00178 -0.00455 0.00135
Sc2 -0.00438 -0.00750 0.00567
Sc3 0.00030 0.00441 -0.00048
Sc4 0.00209 0.00078 -0.00025
Cr1 -0.00820 -0.04050 -0.03093
Cr2 -0.00029 0.00089 0.00355
Cr3 -0.00043 -0.00250 -0.00740
Cr4 -0.00185 0.00153 0.00232

F32 moved by 0.01500 0.00000 0.00000
F1 -0.00018 0.00001 0.00080
F2 0.00000 -0.00018 0.00015
F3 -0.00046 -0.00130 0.00114
F4 -0.00024 0.00004 -0.00125
F5 -0.00384 0.00067 -0.00076
F6 -0.00008 0.00057 0.00101
F7 0.00027 -0.00048 0.00002
F8 0.00050 -0.00001 0.00025
F9 0.00006 -0.00028 -0.00053
F10 -0.00056 -0.00044 0.00079
F11 0.00058 -0.00031 0.00048
F12 0.00023 -0.00022 0.00065
F13 -0.00047 0.00066 0.00047
F14 0.00097 -0.00017 0.00097
F15 -0.00037 0.00010 -0.00213
F16 0.00129 0.00095 -0.00091
F17 -0.00151 0.00008 0.00127
F18 0.00203 0.00027 -0.00010
F19 0.00192 0.00015 -0.00051
F20 0.00167 -0.00050 0.00098
F21 0.00071 0.00028 -0.00044
F22 -0.00078 0.00045 0.00039
F23 -0.00044 -0.00104 0.00058
F24 0.00109 -0.00425 -0.00347
F25 0.00247 0.00199 -0.00517
F26 0.00157 0.00681 0.00703
F27 0.00471 -0.00363 0.00795
F28 -0.00243 0.00067 0.00157
F29 0.00085 -0.00006 0.00316
F30 0.00593 0.00525 -0.01009
F31 -0.00025 -0.00010 -0.00046
F32 -0.04134 -0.00640 0.00124
F33 0.00082 0.00056 -0.00080
F34 0.00043 0.00088 0.00106
F35 -0.00045 -0.00107 -0.00066
F36 -0.00260 0.00004 -0.00002
S1 -0.00319 0.00133 0.00264
S2 -0.00329 0.00209 -0.00417
S3 -0.00063 0.00320 -0.00162
S4 0.00163 0.00174 0.00281
S5 0.00371 0.00117 -0.00116
S6 0.00215 -0.00313 0.00070
Ca1 0.00326 -0.00138 0.00074
Ca2 -0.00092 0.00023 -0.00162
Ca3 0.00038 -0.00318 -0.00198
Ca4 0.00115 -0.00237 0.00019
Ca5 -0.00271 -0.00031 0.00084
Ca6 -0.00086 -0.00324 0.00090
Sc1 0.01009 -0.00067 0.00023
Sc2 -0.00100 0.00079 -0.00048
Sc3 0.00025 0.00082 -0.00100
Sc4 0.00189 0.00120 -0.00086
Cr1 -0.00173 0.00138 0.00032
Cr2 0.02572 -0.00100 0.00035
Cr3 -0.00105 0.00154 -0.00106
Cr4 -0.00678 -0.00017 -0.00045

F32 moved by -0.01500 0.00000 0.00000
F1 -0.00002 0.00007 0.00081
F2 -0.00008 -0.00007 0.00013
F3 -0.00067 -0.00062 0.00138
F4 0.00105 0.00049 0.00003
F5 0.00397 0.00022 0.00016
F6 -0.00065 0.00075 0.00142
F7 -0.00008 -0.00053 0.00013
F8 -0.00040 -0.00041 0.00045
F9 -0.00020 -0.00022 -0.00004
F10 -0.00093 -0.00057 0.00082
F11 -0.00061 -0.00060 0.00051
F12 -0.00018 -0.00050 0.00047
F13 -0.00127 0.00084 0.00070
F14 0.00115 -0.00008 0.00098
F15 -0.00021 -0.00011 -0.00183
F16 0.00153 0.00081 -0.00077
F17 -0.00115 0.00031 0.00095
F18 0.00206 0.00040 -0.00016
F19 0.00208 0.00001 -0.00057
F20 0.00017 -0.00107 0.00079
F21 0.00053 0.00048 -0.00032
F22 0.00047 -0.00008 0.00023
F23 -0.00049 -0.00117 0.00059
F24 0.00067 0.00445 0.00292
F25 -0.00217 -0.00006 0.00451
F26 -0.00244 -0.00730 -0.00781
F27 -0.00297 0.00384 -0.00906
F28 -0.00257 0.00044 0.00156
F29 -0.00078 0.00065 -0.00202
F30 -0.00613 -0.00488 0.01138
F31 -0.00120 0.00039 -0.00040
F32 0.04195 0.00881 -0.00185
F33 0.00021 0.00129 0.00008
F34 0.00013 0.00096 0.00156
F35 -0.00053 -0.00114 -0.00061
F36 0.00253 0.00041 -0.00061
S1 -0.00195 -0.00056 0.00210
S2 -0.00312 0.00140 -0.00308
S3 -0.00018 0.00255 -0.00261
S4 0.00213 0.00176 0.00103
S5 -0.00078 -0.00618 -0.00080
S6 0.00234 -0.00286 0.00093
Ca1 0.00335 -0.00131 0.00039
Ca2 -0.00084 0.00007 -0.00203
Ca3 0.00106 -0.00208 0.00016
Ca4 0.00036 0.00240 -0.00101
Ca5 -0.00263 -0.00036 0.00099
Ca6 -0.00089 -0.00307 0.00126
Sc1 -0.01337 -0.00091 0.00457
Sc2 -0.00124 -0.00001 -0.00106
Sc3 0.00013 0.00096 -0.00101
Sc4 0.00194 0.00159 -0.00092
Cr1 0.00446 0.00098 -0.00099
Cr2 -0.02608 0.00098 -0.00104
Cr3 -0.00040 -0.00207 -0.00178
Cr4 0.00311 0.00049 -0.00163

F32 moved by 0.00099 0.01497 -0.00001
F1 -0.00025 -0.00006 0.00063
F2 -0.00008 -0.00105 0.00064
F3 -0.00098 0.00127 0.00125
F4 0.00062 -0.00381 0.00209
F5 -0.00070 -0.00097 -0.00758
F6 -0.00025 0.00038 0.00109
F7 -0.00006 0.00090 -0.00048
F8 -0.00007 0.00047 -0.00023
F9 -0.00015 -0.00061 -0.00033
F10 -0.00081 -0.00086 0.00008
F11 0.00015 0.00032 0.00019
F12 0.00094 0.00117 0.00111
F13 -0.00084 0.00025 -0.00011
F14 0.00106 -0.00064 0.00150
F15 -0.00005 0.00188 -0.00247
F16 0.00071 0.00162 -0.00155
F17 -0.00159 0.00176 0.00092
F18 0.00197 0.00076 0.00040
F19 0.00159 0.00114 -0.00035
F20 0.00112 0.00043 0.00103
F21 0.00079 -0.00014 0.00028
F22 -0.00007 0.00141 0.00053
F23 -0.00020 -0.00029 0.00038
F24 -0.00211 0.00548 0.00472
F25 0.00065 -0.00085 -0.00272
F26 0.00539 0.00538 0.00867
F27 -0.00135 -0.00126 -0.00112
F28 -0.00218 0.00116 0.00105
F29 0.00060 -0.00171 -0.00037
F30 0.00346 -0.00043 -0.00212
F31 -0.00060 -0.00122 -0.00013
F32 -0.00987 -0.07097 0.01796
F33 0.00051 0.00149 0.00051
F34 0.00015 0.00111 0.00168
F35 -0.00028 -0.00066 -0.00071
F36 -0.00090 0.01288 -0.01161
S1 -0.00264 0.00503 0.00296
S2 -0.00377 0.00196 -0.00385
S3 0.00004 0.00218 -0.00309
S4 0.00242 0.00209 0.00263
S5 0.00621 0.00425 0.00091
S6 0.00185 -0.00256 0.00149
Ca1 0.00349 -0.00262 0.00188
Ca2 -0.00059 0.00140 -0.00249
Ca3 0.00012 -0.00327 -0.00258
Ca4 -0.00106 -0.00611 -0.00085
Ca5 -0.00289 -0.00072 -0.00043
Ca6 0.00035 -0.00833 0.00179
Sc1 -0.00098 0.01580 0.01789
Sc2 -0.00111 0.00208 -0.00225
Sc3 0.00109 -0.00132 0.00201
Sc4 0.00153 -0.00165 -0.00067
Cr1 0.00104 0.00334 0.00060
Cr2 0.00086 0.03903 -0.02918
Cr3 -0.00006 -0.00550 -0.00245
Cr4 -0.00207 -0.00085 0.00083

F32 moved by -0.00099 -0.01497 0.00001
F1 0.00004 0.00014 0.00099
F2 0.00002 0.00081 -0.00037
F3 -0.00015 -0.00321 0.00128
F4 0.00019 0.00434 -0.00335
F5 0.00082 0.00182 0.00695
F6 -0.00048 0.00094 0.00133
F7 0.00028 -0.00197 0.00064
F8 0.00014 -0.00092 0.00095
F9 0.00000 0.00013 -0.00025
F10 -0.00068 -0.00012 0.00154
F11 -0.00019 -0.00127 0.00079
F12 -0.00092 -0.00193 -0.00001
F13 -0.00089 0.00125 0.00131
F14 0.00106 0.00041 0.00045
F15 -0.00051 -0.00189 -0.00150
F16 0.00212 0.00013 -0.00012
F17 -0.00108 -0.00138 0.00131
F18 0.00212 -0.00008 -0.00068
F19 0.00243 -0.00100 -0.00074
F20 0.00072 -0.00201 0.00074
F21 0.00044 0.00092 -0.00105
F22 -0.00024 -0.00105 0.00009
F23 -0.00073 -0.00195 0.00080
F24 0.00379 -0.00527 -0.00520
F25 -0.00029 0.00284 0.00197
F26 -0.00612 -0.00591 -0.00936
F27 0.00326 0.00135 0.00030
F28 -0.00282 -0.00006 0.00209
F29 -0.00055 0.00233 0.00145
F30 -0.00387 0.00062 0.00373
F31 -0.00085 0.00151 -0.00073
F32 0.01082 0.07373 -0.01759
F33 0.00052 0.00034 -0.00127
F34 0.00041 0.00071 0.00096
F35 -0.00071 -0.00156 -0.00057
F36 0.00078 -0.01191 0.01050
S1 -0.00255 -0.00440 0.00173
S2 -0.00264 0.00152 -0.00339
S3 -0.00084 0.00357 -0.00113
S4 0.00133 0.00140 0.00124
S5 -0.00351 -0.00960 -0.00298
S6 0.00265 -0.00344 0.00014
Ca1 0.00311 -0.00007 -0.00078
Ca2 -0.00118 -0.00110 -0.00116
Ca3 0.00133 -0.00197 0.00077
Ca4 0.00254 0.00617 0.00002
Ca5 -0.00244 0.00004 0.00229
Ca6 -0.00207 0.00206 0.00037
Sc1 -0.00234 -0.01754 -0.01253
Sc2 -0.00114 -0.00133 0.00073
Sc3 -0.00071 0.00312 -0.00404
Sc4 0.00229 0.00447 -0.00108
Cr1 0.00171 -0.00102 -0.00125
Cr2 -0.00124 -0.03900 0.02702
Cr3 -0.00139 0.00500 -0.00040
Cr4 -0.00160 0.00129 -0.00296

F32 moved by 0.00208 0.00369 0.01439
F1 0.00086 0.00440 0.00552
F2 -0.00062 0.00047 0.00423
F3 -0.00118 0.00192 0.00245
F4 -0.00095 0.01284 0.01140
F5 0.00207 -0.01228 0.02753
F6 -0.00168 0.00219 0.00768
F7 0.00119 -0.00494 0.00129
F8 -0.00037 -0.00289 0.00181
F9 0.00115 -0.00131 0.00417
F10 -0.00093 -0.00489 0.00158
F11 0.00055 -0.00321 -0.00316
F12 0.00002 -0.00137 0.00092
F13 -0.00100 0.00255 0.00471
F14 0.00241 0.00067 0.00382
F15 -0.00069 -0.00107 -0.00334
F16 0.00395 -0.00063 0.00154
F17 -0.00099 0.00091 -0.00292
F18 0.00197 0.00016 0.00065
F19 0.00232 -0.00106 0.00002
F20 0.00081 0.00127 -0.00019
F21 -0.00028 0.00132 0.00131
F22 -0.00009 0.00276 0.00038
F23 -0.00100 -0.00250 0.00216
F24 -0.00710 0.01660 0.00081
F25 -0.01233 -0.00572 0.00603
F26 0.01240 0.01809 0.00320
F27 0.01459 -0.00456 0.00515
F28 -0.00382 0.00181 0.00481
F29 0.01170 -0.00578 0.00720
F30 -0.01327 -0.00450 0.00410
F31 -0.00080 0.00124 0.00206
F32 -0.00574 -0.00341 -0.20535
F33 0.00266 0.01433 0.02214
F34 -0.00009 0.00231 0.00330
F35 -0.00113 -0.00218 0.00101
F36 -0.00071 -0.01349 -0.00791
S1 -0.00182 0.00188 0.00160
S2 -0.00324 0.00196 -0.00521
S3 -0.00069 0.00162 -0.00180
S4 0.00165 0.00303 0.00157
S5 0.00313 0.00000 0.00107
S6 0.00194 -0.00178 0.00301
Ca1 0.00351 0.00029 -0.00306
Ca2 0.00146 -0.00414 -0.01163
Ca3 -0.00201 -0.00993 -0.00772
Ca4 0.00169 -0.00395 0.01084
Ca5 -0.00286 0.00119 -0.00284
Ca6 -0.00153 0.00108 0.00374
Sc1 -0.00459 0.00196 0.06451
Sc2 -0.00015 -0.00728 -0.01426
Sc3 -0.00446 0.00511 -0.01569
Sc4 0.00199 0.00613 -0.00258
Cr1 0.00103 0.00563 -0.01149
Cr2 0.00305 -0.01213 0.07711
Cr3 0.00072 -0.01098 -0.00172
Cr4 -0.00254 0.01027 -0.00557

F32 moved by -0.00208 -0.00369 -0.01439
F1 -0.00107 -0.00428 -0.00389
F2 0.00056 -0.00073 -0.00393
F3 0.00005 -0.00379 0.00007
F4 0.00178 -0.01246 -0.01280
F5 -0.00195 0.01344 -0.02859
F6 0.00093 -0.00087 -0.00521
F7 -0.00097 0.00391 -0.00112
F8 0.00043 0.00247 -0.00106
F9 -0.00131 0.00080 -0.00469
F10 -0.00056 0.00383 0.00001
F11 -0.00058 0.00228 0.00416
F12 0.00005 0.00065 0.00023
F13 -0.00074 -0.00102 -0.00348
F14 -0.00030 -0.00094 -0.00183
F15 0.00010 0.00106 -0.00061
F16 -0.00117 0.00241 -0.00324
F17 -0.00167 -0.00050 0.00510
F18 0.00212 0.00049 -0.00089
F19 0.00168 0.00122 -0.00108
F20 0.00103 -0.00280 0.00193
F21 0.00154 -0.00057 -0.00203
F22 -0.00023 -0.00235 0.00021
F23 0.00009 0.00031 -0.00097
F24 0.00868 -0.01619 -0.00150
F25 0.01243 0.00752 -0.00677
F26 -0.01294 -0.01831 -0.00415
F27 -0.01293 0.00473 -0.00600
F28 -0.00117 -0.00067 -0.00169
F29 -0.01137 0.00622 -0.00605
F30 0.01297 0.00472 -0.00234
F31 -0.00065 -0.00096 -0.00291
F32 0.00658 0.00046 0.20544
F33 -0.00154 -0.01209 -0.02226
F34 0.00064 -0.00045 -0.00070
F35 0.00014 -0.00004 -0.00226
F36 0.00064 0.01390 0.00758
S1 -0.00334 -0.00103 0.00313
S2 -0.00320 0.00153 -0.00205
S3 -0.00010 0.00410 -0.00247
S4 0.00212 0.00048 0.00232
S5 -0.00023 -0.00514 -0.00300
S6 0.00254 -0.00418 -0.00134
Ca1 0.00310 -0.00300 0.00421
Ca2 -0.00315 0.00442 0.00787
Ca3 0.00338 0.00456 0.00592
Ca4 -0.00016 0.00399 -0.01155
Ca5 -0.00248 -0.00183 0.00458
Ca6 -0.00021 -0.00741 -0.00161
Sc1 0.00084 -0.00206 -0.05084
Sc2 -0.00212 0.00813 0.01263
Sc3 0.00492 -0.00347 0.01374
Sc4 0.00183 -0.00336 0.00073
Cr1 0.00170 -0.00319 0.01077
Cr2 -0.00331 0.01560 -0.08809
Cr3 -0.00215 0.01031 -0.00106
Cr4 -0.00109 -0.00989 0.00337

F33 moved by 0.01500 0.00000 0.00000
F1 -0.00368 0.00238 0.00364
F2 0.00373 -0.00045 0.00279
F3 -0.00039 -0.00162 0.00119
F4 0.00035 0.00033 -0.00039
F5 0.00011 0.00032 0.00020
F6 0.00225 -0.00109 0.00225
F7 0.00025 -0.00069 0.00010
F8 -0.00019 -0.00029 0.00054
F9 0.00464 0.00496 -0.00225
F10 -0.00017 -0.00022 0.00091
F11 0.00028 -0.00068 0.00005
F12 0.00012 -0.00027 0.00044
F13 -0.00097 -0.00117 -0.00105
F14 -0.00129 0.00007 0.00080
F15 -0.00038 0.00012 -0.00231
F16 0.00103 0.00110 -0.00091
F17 -0.00172 -0.00020 0.00146
F18 0.00216 0.00025 0.00003
F19 0.00179 0.00025 -0.00063
F20 0.00294 -0.00014 -0.00020
F21 0.00207 0.00112 -0.00130
F22 -0.00288 0.00143 -0.00081
F23 -0.00026 -0.00066 0.00088
F24 0.00335 -0.00478 0.01011
F25 0.00211 0.00325 0.00137
F26 0.00088 0.00112 -0.01448
F27 0.00084 0.00002 -0.00043
F28 -0.00226 0.00265 0.00297
F29 0.00481 -0.00892 -0.00529
F30 -0.00012 0.00010 0.00060
F31 0.01009 -0.00060 0.00043
F32 0.00067 0.00105 0.00200
F33 -0.05775 -0.00112 0.00935
F34 0.00467 -0.00293 0.00262
F35 -0.00012 -0.00083 -0.00074
F36 -0.00037 0.00010 -0.00043
S1 -0.00259 0.00034 0.00224
S2 -0.00314 0.00177 -0.00361
S3 -0.00036 0.00278 -0.00205
S4 0.00193 0.00166 0.00191
S5 0.00149 -0.00249 -0.00099
S6 0.00198 -0.00288 0.00086
Ca1 0.00273 -0.00162 0.00065
Ca2 0.01102 -0.00124 -0.00928
Ca3 0.00611 -0.00093 -0.00308
Ca4 0.00144 -0.00162 0.00158
Ca5 -0.00236 -0.00141 0.00243
Ca6 -0.00084 -0.00313 0.00105
Sc1 0.01807 0.00484 0.00881
Sc2 -0.00216 0.00145 -0.00455
Sc3 0.00102 -0.00026 -0.00253
Sc4 0.00166 0.00131 -0.00086
Cr1 -0.00992 0.00100 -0.00141
Cr2 0.00030 0.00057 -0.00144
Cr3 -0.00081 0.00496 -0.00316
Cr4 -0.00199 0.00096 -0.00007

F33 moved by -0.01500 0.00000 0.00000
F1 0.00343 -0.00239 -0.00209
F2 -0.00380 0.00018 -0.00244
F3 -0.00073 -0.00029 0.00132
F4 0.00046 0.00018 -0.00082
F5 0.00001 0.00060 -0.00085
F6 -0.00295 0.00236 0.00020
F7 -0.00004 -0.00034 0.00006
F8 0.00027 -0.00013 0.00018
F9 -0.00480 -0.00556 0.00171
F10 -0.00133 -0.00080 0.00069
F11 -0.00032 -0.00024 0.00094
F12 -0.00006 -0.00046 0.00069
F13 -0.00076 0.00272 0.00229
F14 0.00340 -0.00033 0.00113
F15 -0.00020 -0.00012 -0.00165
F16 0.00179 0.00067 -0.00078
F17 -0.00094 0.00058 0.00075
F18 0.00193 0.00041 -0.00028
F19 0.00222 -0.00009 -0.00045
F20 -0.00108 -0.00142 0.00192
F21 -0.00083 -0.00039 0.00057
F22 0.00254 -0.00108 0.00142
F23 -0.00066 -0.00155 0.00030
F24 -0.00153 0.00492 -0.01081
F25 -0.00172 -0.00132 -0.00219
F26 -0.00184 -0.00174 0.01342
F27 0.00102 0.00010 -0.00043
F28 -0.00275 -0.00149 0.00020
F29 -0.00481 0.00937 0.00626
F30 -0.00027 0.00014 0.00101
F31 -0.01165 0.00080 -0.00131
F32 0.00006 0.00109 -0.00230
F33 0.05850 0.00177 -0.01107
F34 -0.00412 0.00487 -0.00003
F35 -0.00087 -0.00138 -0.00053
F36 0.00029 0.00041 -0.00024
S1 -0.00256 0.00044 0.00251
S2 -0.00329 0.00172 -0.00364
S3 -0.00045 0.00296 -0.00219
S4 0.00183 0.00185 0.00195
S5 0.00139 -0.00252 -0.00100
S6 0.00251 -0.00311 0.00078
Ca1 0.00386 -0.00109 0.00049
Ca2 -0.01346 0.00187 0.00654
Ca3 -0.00370 -0.00354 0.00124
Ca4 0.00007 0.00167 -0.00239
Ca5 -0.00298 0.00075 -0.00061
Ca6 -0.00090 -0.00318 0.00110
Sc1 -0.02118 -0.00599 -0.00294
Sc2 -0.00004 -0.00061 0.00294
Sc3 -0.00060 0.00201 0.00051
Sc4 0.00216 0.00148 -0.00094
Cr1 0.01264 0.00151 0.00083
Cr2 -0.00064 -0.00021 -0.00028
Cr3 -0.00070 -0.00545 0.00039
Cr4 -0.00168 -0.00059 -0.00208

F33 moved by 0.00099 0.01497 -0.00001
F1 0.00263 0.01760 0.01562
F2 0.00027 -0.00310 0.00288
F3 -0.00098 0.00080 0.00094
F4 0.00036 0.00006 0.00009
F5 0.00075 -0.00052 0.00310
F6 -0.00076 -0.00040 -0.00216
F7 0.00002 -0.00004 0.00030
F8 -0.00043 0.00012 0.00150
F9 0.00493 0.00354 -0.00487
F10 -0.00071 0.00228 0.00028
F11 0.00004 -0.00044 0.00058
F12 0.00024 0.00020 0.00043
F13 -0.00139 0.00159 0.00269
F14 0.00079 -0.00216 -0.00047
F15 -0.00027 0.00033 -0.00228
F16 0.00027 0.00277 -0.00120
F17 -0.00124 0.00060 -0.00088
F18 0.00203 0.00035 -0.00031
F19 0.00167 0.00084 -0.00070
F20 0.00072 -0.00041 -0.00146
F21 0.00056 -0.00136 -0.00006
F22 -0.00090 0.00504 -0.00464
F23 0.00078 0.00111 0.00116
F24 0.00047 -0.00796 -0.00606
F25 0.00563 0.00380 0.00071
F26 -0.00199 -0.00840 -0.00604
F27 0.00171 -0.00046 0.00035
F28 -0.00178 0.00349 0.00246
F29 -0.01244 0.00876 0.00611
F30 -0.00103 -0.00045 0.00158
F31 0.00113 -0.00603 -0.00135
F32 0.00003 0.00166 0.01345
F33 -0.00521 -0.07360 -0.04738
F34 -0.00199 0.00353 -0.00003
F35 -0.00001 0.00008 -0.00104
F36 -0.00003 -0.00067 -0.00025
S1 -0.00273 0.00064 0.00265
S2 -0.00313 0.00180 -0.00308
S3 -0.00028 0.00314 -0.00249
S4 0.00211 0.00134 0.00206
S5 0.00135 -0.00262 -0.00149
S6 0.00212 -0.00369 0.00052
Ca1 0.00334 -0.00567 0.00114
Ca2 0.00015 0.01042 -0.00136
Ca3 0.00107 0.00777 0.00062
Ca4 0.00064 0.00065 0.00209
Ca5 -0.00273 -0.00138 0.00383
Ca6 -0.00094 -0.00396 0.00153
Sc1 0.00360 0.03707 0.02979
Sc2 -0.00035 0.00604 -0.00088
Sc3 -0.00165 -0.00698 -0.00590
Sc4 0.00148 -0.00057 -0.00089
Cr1 0.00116 0.00253 0.00370
Cr2 -0.00019 0.00294 -0.00717
Cr3 0.00274 -0.00239 0.00597
Cr4 -0.00147 0.00038 -0.00367

F33 moved by -0.00099 -0.01497 0.00001
F1 -0.00277 -0.01711 -0.01356
F2 -0.00033 0.00283 -0.00260
F3 -0.00015 -0.00272 0.00158
F4 0.00045 0.00043 -0.00134
F5 -0.00062 0.00144 -0.00377
F6 0.00003 0.00174 0.00461
F7 0.00019 -0.00099 -0.00014
F8 0.00050 -0.00054 -0.00077
F9 -0.00518 -0.00410 0.00437
F10 -0.00078 -0.00328 0.00133
F11 -0.00007 -0.00048 0.00041
F12 -0.00019 -0.00093 0.00069
F13 -0.00036 -0.00010 -0.00152
F14 0.00131 0.00194 0.00239
F15 -0.00030 -0.00033 -0.00168
F16 0.00253 -0.00099 -0.00049
F17 -0.00142 -0.00022 0.00309
F18 0.00206 0.00033 0.00004
F19 0.00234 -0.00067 -0.00038
F20 0.00112 -0.00115 0.00320
F21 0.00069 0.00212 -0.00071
F22 0.00059 -0.00453 0.00515
F23 -0.00170 -0.00331 0.00002
F24 0.00129 0.00805 0.00556
F25 -0.00538 -0.00188 -0.00149
F26 0.00109 0.00775 0.00527
F27 0.00014 0.00058 -0.00121
F28 -0.00321 -0.00236 0.00068
F29 0.01278 -0.00830 -0.00515
F30 0.00065 0.00069 0.00001
F31 -0.00253 0.00632 0.00050
F32 0.00072 0.00043 -0.01405
F33 0.00541 0.07475 0.04785
F34 0.00250 -0.00166 0.00267
F35 -0.00097 -0.00228 -0.00023
F36 -0.00005 0.00119 -0.00041
S1 -0.00242 0.00013 0.00209
S2 -0.00329 0.00168 -0.00417
S3 -0.00052 0.00260 -0.00175
S4 0.00164 0.00217 0.00179
S5 0.00154 -0.00239 -0.00049
S6 0.00236 -0.00229 0.00112
Ca1 0.00326 0.00296 -0.00001
Ca2 -0.00194 -0.01009 -0.00225
Ca3 0.00113 -0.01239 -0.00247
Ca4 0.00085 -0.00059 -0.00290
Ca5 -0.00261 0.00068 -0.00200
Ca6 -0.00080 -0.00235 0.00063
Sc1 -0.00703 -0.03859 -0.02583
Sc2 -0.00187 -0.00525 -0.00061
Sc3 0.00204 0.00869 0.00388
Sc4 0.00234 0.00334 -0.00090
Cr1 0.00157 -0.00025 -0.00441
Cr2 -0.00015 -0.00261 0.00554
Cr3 -0.00415 0.00190 -0.00875
Cr4 -0.00219 0.00000 0.00157

F33 moved by 0.00208 0.00369 0.01439
F1 0.00398 0.02405 0.01336
F2 0.00044 -0.00084 0.00240
F3 -0.00009 -0.00231 -0.00062
F4 0.00021 0.00298 0.00362
F5 0.00088 -0.00068 0.00527
F6 0.00324 -0.00294 -0.00270
F7 0.00023 -0.00065 0.00101
F8 -0.00058 0.00017 0.00237
F9 -0.00363 -0.00323 -0.00473
F10 -0.00092 0.00079 -0.00066
F11 -0.00036 -0.00004 0.00279
F12 0.00057 -0.00056 0.00172
F13 -0.00138 0.00479 0.00588
F14 0.00297 -0.00546 0.01018
F15 -0.00046 -0.00066 0.00001
F16 0.00005 0.00267 -0.00172
F17 -0.00100 -0.00082 0.00102
F18 0.00234 -0.00215 0.00128
F19 0.00199 -0.00037 0.00064
F20 0.00085 -0.00179 -0.00159
F21 0.00006 -0.00216 0.00211
F22 -0.00125 -0.00051 -0.00321
F23 0.00086 0.00057 0.00102
F24 0.01310 -0.01676 0.01045
F25 0.01181 0.00754 -0.00450
F26 -0.01419 -0.01192 0.01195
F27 0.00243 -0.00036 0.00141
F28 -0.00117 0.00268 0.00067
F29 -0.01583 0.01060 -0.00301
F30 -0.00173 -0.00042 0.00279
F31 0.00011 -0.00356 -0.00496
F32 -0.00009 0.00211 0.02512
F33 0.00253 -0.06226 -0.16457
F34 -0.00050 0.00406 -0.00517
F35 -0.00077 -0.00144 -0.00054
F36 0.00024 -0.00027 0.00173
S1 -0.00265 0.00103 0.00298
S2 -0.00330 0.00187 -0.00315
S3 -0.00005 0.00299 -0.00274
S4 0.00206 0.00149 0.00241
S5 0.00105 -0.00334 -0.00197
S6 0.00234 -0.00369 0.00055
Ca1 0.00321 -0.00339 0.00299
Ca2 0.00007 0.00305 0.00802
Ca3 -0.00362 -0.00277 0.01505
Ca4 0.00137 0.00561 -0.00348
Ca5 -0.00160 0.00361 -0.00085
Ca6 -0.00127 -0.00245 -0.00163
Sc1 0.00725 0.04408 0.09045
Sc2 -0.00648 0.00555 -0.01042
Sc3 -0.00276 -0.00887 -0.00581
Sc4 0.00166 0.00255 -0.00391
Cr1 0.00212 0.00348 0.01584
Cr2 -0.00026 0.00092 -0.01515
Cr3 -0.00251 0.00828 0.00852
Cr4 -0.00139 -0.00084 -0.00849

F33 moved by -0.00208 -0.00369 -0.01439
F1 -0.00414 -0.02346 -0.01156
F2 -0.00051 0.00061 -0.00216
F3 -0.00104 0.00038 0.00316
F4 0.00061 -0.00252 -0.00490
F5 -0.00077 0.00163 -0.00602
F6 -0.00397 0.00426 0.00510
F7 -0.00003 -0.00036 -0.00086
F8 0.00067 -0.00058 -0.00167
F9 0.00359 0.00283 0.00412
F10 -0.00058 -0.00178 0.00228
F11 0.00032 -0.00086 -0.00180
F12 -0.00052 -0.00017 -0.00061
F13 -0.00036 -0.00329 -0.00471
F14 -0.00087 0.00511 -0.00807
F15 -0.00011 0.00066 -0.00397
F16 0.00274 -0.00090 0.00002
F17 -0.00166 0.00121 0.00123
F18 0.00175 0.00282 -0.00155
F19 0.00202 0.00054 -0.00173
F20 0.00099 0.00023 0.00340
F21 0.00118 0.00290 -0.00288
F22 0.00096 0.00079 0.00392
F23 -0.00178 -0.00278 0.00014
F24 -0.01167 0.01736 -0.01123
F25 -0.01174 -0.00571 0.00388
F26 0.01368 0.01163 -0.01294
F27 -0.00061 0.00050 -0.00230
F28 -0.00380 -0.00161 0.00241
F29 0.01617 -0.01011 0.00432
F30 0.00139 0.00068 -0.00122
F31 -0.00153 0.00392 0.00411
F32 0.00085 0.00001 -0.02627
F33 -0.00020 0.06798 0.17283
F34 0.00109 -0.00230 0.00780
F35 -0.00021 -0.00076 -0.00074
F36 -0.00032 0.00084 -0.00240
S1 -0.00249 -0.00027 0.00176
S2 -0.00312 0.00162 -0.00410
S3 -0.00075 0.00276 -0.00149
S4 0.00169 0.00202 0.00143
S5 0.00184 -0.00164 0.00000
S6 0.00214 -0.00229 0.00108
Ca1 0.00340 0.00071 -0.00185
Ca2 -0.00277 -0.00238 -0.01059
Ca3 0.00534 -0.00223 -0.01682
Ca4 0.00013 -0.00564 0.00262
Ca5 -0.00372 -0.00429 0.00274
Ca6 -0.00046 -0.00389 0.00378
Sc1 -0.01139 -0.05073 -0.09465
Sc2 0.00419 -0.00471 0.00897
Sc3 0.00315 0.01061 0.00392
Sc4 0.00215 0.00021 0.00216
Cr1 0.00059 -0.00128 -0.01668
Cr2 -0.00008 -0.00065 0.01371
Cr3 0.00099 -0.00880 -0.01156
Cr4 -0.00227 0.00117 0.00642

F34 moved by 0.01500 0.00000 0.00000
F1 0.01118 0.00180 0.00703
F2 0.00272 0.00413 -0.00495
F3 -0.00497 0.00228 0.00297
F4 0.00057 -0.00006 -0.00121
F5 0.00036 0.00060 -0.00065
F6 -0.00008 0.00099 0.00089
F7 0.00000 -0.00048 -0.00017
F8 0.00020 -0.00047 -0.00008
F9 -0.00071 -0.00022 -0.00078
F10 -0.00070 0.00069 0.00100
F11 -0.00019 -0.00058 0.00047
F12 -0.00022 -0.00026 0.00029
F13 -0.00155 0.00097 0.00070
F14 0.00186 -0.00040 0.00116
F15 0.00009 0.00010 -0.00259
F16 0.00222 0.00172 0.00004
F17 -0.00296 0.00218 -0.00808
F18 0.00197 0.00092 -0.00046
F19 0.00217 0.00017 -0.00088
F20 0.00047 -0.00441 0.01635
F21 -0.00041 0.00016 -0.00019
F22 0.00770 0.00088 -0.00460
F23 -0.00030 -0.00176 -0.00028
F24 0.00151 -0.00371 -0.00269
F25 -0.00082 0.00079 0.00027
F26 0.00104 -0.00004 0.00048
F27 0.00090 0.00005 -0.00053
F28 0.01062 -0.00844 -0.00490
F29 0.00128 0.00006 0.00104
F30 -0.00017 0.00009 0.00073
F31 -0.00010 0.01457 0.00056
F32 0.00052 0.00093 -0.00065
F33 0.00491 -0.00165 -0.00114
F34 -0.06680 -0.00441 0.02521
F35 -0.00058 -0.00110 -0.00087
F36 0.00014 -0.00021 -0.00071
S1 -0.00259 0.00042 0.00235
S2 -0.00323 0.00173 -0.00359
S3 -0.00036 0.00288 -0.00205
S4 0.00178 0.00162 0.00186
S5 0.00146 -0.00252 -0.00090
S6 0.00224 -0.00299 0.00071
Ca1 0.00615 0.00104 -0.00005
Ca2 0.00832 -0.00696 0.00462
Ca3 -0.00779 -0.00388 -0.00240
Ca4 -0.00209 0.00068 -0.00022
Ca5 -0.00253 -0.00040 0.00131
Ca6 -0.00032 -0.00309 0.00286
Sc1 -0.00354 0.00217 0.00338
Sc2 -0.00213 -0.00170 0.00149
Sc3 -0.00626 -0.00146 0.00064
Sc4 0.00194 0.00139 0.00017
Cr1 0.00145 -0.00287 -0.00073
Cr2 -0.00033 0.00067 0.00001
Cr3 0.03772 0.00723 -0.03160
Cr4 -0.00161 0.00019 -0.00069

F34 moved by -0.01500 0.00000 0.00000
F1 -0.01116 -0.00169 -0.00516
F2 -0.00281 -0.00447 0.00533
F3 0.00383 -0.00435 -0.00037
F4 0.00024 0.00056 -0.00002
F5 -0.00024 0.00032 -0.00001
F6 -0.00064 0.00033 0.00154
F7 0.00021 -0.00055 0.00033
F8 -0.00014 0.00005 0.00081
F9 0.00057 -0.00028 0.00021
F10 -0.00079 -0.00171 0.00061
F11 0.00016 -0.00033 0.00052
F12 0.00027 -0.00047 0.00084
F13 -0.00019 0.00053 0.00046
F14 0.00023 0.00016 0.00079
F15 -0.00067 -0.00010 -0.00136
F16 0.00055 0.00007 -0.00174
F17 0.00021 -0.00180 0.01038
F18 0.00212 -0.00026 0.00021
F19 0.00184 -0.00001 -0.00019
F20 0.00139 0.00289 -0.01485
F21 0.00167 0.00060 -0.00056
F22 -0.00796 -0.00041 0.00497
F23 -0.00061 -0.00043 0.00147
F24 0.00017 0.00396 0.00212
F25 0.00113 0.00115 -0.00103
F26 -0.00191 -0.00055 -0.00140
F27 0.00095 0.00008 -0.00034
F28 -0.01593 0.00988 0.00820
F29 -0.00119 0.00051 0.00007
F30 -0.00021 0.00016 0.00087
F31 -0.00124 -0.01435 -0.00142
F32 0.00022 0.00120 0.00008
F33 -0.00388 0.00343 0.00048
F34 0.06893 0.00638 -0.02224
F35 -0.00040 -0.00111 -0.00040
F36 -0.00022 0.00075 0.00004
S1 -0.00256 0.00035 0.00239
S2 -0.00319 0.00175 -0.00366
S3 -0.00044 0.00286 -0.00219
S4 0.00198 0.00189 0.00199
S5 0.00143 -0.00248 -0.00108
S6 0.00225 -0.00300 0.00093
Ca1 0.00040 -0.00369 0.00122
Ca2 -0.01021 0.00720 -0.00823
Ca3 0.00814 -0.00164 0.00049
Ca4 0.00361 -0.00067 -0.00057
Ca5 -0.00281 -0.00027 0.00051
Ca6 -0.00142 -0.00323 -0.00075
Sc1 0.00027 -0.00362 0.00212
Sc2 -0.00012 0.00254 -0.00307
Sc3 0.00672 0.00314 -0.00270
Sc4 0.00187 0.00139 -0.00197
Cr1 0.00127 0.00525 0.00007
Cr2 -0.00001 -0.00034 -0.00165
Cr3 -0.03948 -0.00772 0.02832
Cr4 -0.00206 0.00019 -0.00141

F34 moved by 0.00099 0.01497 -0.00001
F1 -0.00095 -0.00548 0.00079
F2 0.00380 0.00142 -0.00358
F3 0.00129 0.01610 -0.01432
F4 0.00063 -0.00069 -0.00220
F5 0.00035 -0.00056 0.00046
F6 0.00006 0.00160 0.00028
F7 0.00027 -0.00084 0.00031
F8 -0.00038 -0.00066 0.00096
F9 -0.00050 0.00170 -0.00104
F10 -0.00053 0.00528 0.00058
F11 -0.00010 -0.00129 -0.00020
F12 -0.00014 0.00008 0.00004
F13 -0.00089 -0.00212 -0.00100
F14 -0.00079 0.00177 -0.00084
F15 0.00010 0.00018 -0.00293
F16 0.00415 0.00196 0.00159
F17 0.00155 -0.00262 -0.00838
F18 0.00197 0.00251 -0.00114
F19 0.00185 0.00087 -0.00102
F20 -0.00326 -0.00462 -0.00029
F21 0.00145 0.00223 -0.00255
F22 0.00510 -0.00183 0.00018
F23 -0.00045 -0.00037 0.00162
F24 0.00019 -0.00555 0.00523
F25 -0.00089 0.00177 0.00102
F26 -0.00072 -0.00214 0.00115
F27 0.00102 -0.00023 -0.00047
F28 -0.01166 0.00203 0.00566
F29 0.00111 0.00114 0.00187
F30 -0.00032 -0.00016 0.00079
F31 0.01072 0.02938 0.00305
F32 0.00034 0.00126 0.00107
F33 -0.00304 0.00363 0.00274
F34 -0.00958 -0.09317 0.06135
F35 -0.00019 0.00038 -0.00027
F36 0.00004 -0.00093 -0.00067
S1 -0.00267 0.00034 0.00212
S2 -0.00301 0.00195 -0.00325
S3 -0.00049 0.00294 -0.00196
S4 0.00201 0.00132 0.00168
S5 0.00162 -0.00251 -0.00078
S6 0.00201 -0.00346 0.00066
Ca1 0.00605 -0.01207 -0.00335
Ca2 -0.00524 0.02106 -0.01525
Ca3 -0.00184 0.00834 -0.00395
Ca4 0.00007 0.00224 0.00061
Ca5 -0.00256 -0.00364 0.00294
Ca6 -0.00040 -0.00297 0.00338
Sc1 -0.00110 -0.00143 -0.00355
Sc2 -0.00175 -0.00180 0.00396
Sc3 -0.00033 0.00502 -0.00553
Sc4 0.00172 -0.00065 -0.00055
Cr1 0.00089 -0.01012 -0.00145
Cr2 -0.00022 0.00185 -0.00079
Cr3 0.00547 0.03912 -0.02461
Cr4 -0.00167 0.00243 -0.00021

F34 moved by -0.00099 -0.01497 0.00001
F1 0.00069 0.00556 0.00076
F2 -0.00392 -0.00167 0.00387
F3 -0.00232 -0.01745 0.01616
F4 0.00018 0.00119 0.00098
F5 -0.00024 0.00149 -0.00115
F6 -0.00079 -0.00028 0.00217
F7 -0.00006 -0.00019 -0.00014
F8 0.00045 0.00024 -0.00024
F9 0.00037 -0.00221 0.00048
F10 -0.00097 -0.00634 0.00102
F11 0.00007 0.00039 0.00121
F12 0.00020 -0.00082 0.00109
F13 -0.00085 0.00365 0.00220
F14 0.00294 -0.00205 0.00281
F15 -0.00068 -0.00019 -0.00101
F16 -0.00129 -0.00017 -0.00325
F17 -0.00424 0.00293 0.01070
F18 0.00212 -0.00185 0.00089
F19 0.00216 -0.00072 -0.00005
F20 0.00519 0.00302 0.00221
F21 -0.00023 -0.00150 0.00182
F22 -0.00546 0.00218 0.00043
F23 -0.00048 -0.00185 -0.00045
F24 0.00154 0.00579 -0.00586
F25 0.00123 0.00018 -0.00180
F26 -0.00013 0.00159 -0.00204
F27 0.00083 0.00036 -0.00040
F28 0.00656 -0.00095 -0.00251
F29 -0.00106 -0.00056 -0.00079
F30 -0.00005 0.00041 0.00080
F31 -0.01269 -0.03019 -0.00407
F32 0.00040 0.00087 -0.00164
F33 0.00416 -0.00175 -0.00343
F34 0.01020 0.09679 -0.05925
F35 -0.00080 -0.00259 -0.00098
F36 -0.00012 0.00148 0.00002
S1 -0.00248 0.00043 0.00262
S2 -0.00341 0.00154 -0.00400
S3 -0.00032 0.00280 -0.00227
S4 0.00174 0.00218 0.00217
S5 0.00127 -0.00250 -0.00120
S6 0.00248 -0.00252 0.00098
Ca1 0.00059 0.00933 0.00445
Ca2 0.00398 -0.02169 0.01289
Ca3 0.00310 -0.01371 0.00219
Ca4 0.00142 -0.00222 -0.00147
Ca5 -0.00278 0.00300 -0.00114
Ca6 -0.00134 -0.00333 -0.00128
Sc1 -0.00221 -0.00010 0.00906
Sc2 -0.00050 0.00258 -0.00553
Sc3 0.00071 -0.00322 0.00355
Sc4 0.00210 0.00346 -0.00126
Cr1 0.00182 0.01258 0.00081
Cr2 -0.00012 -0.00155 -0.00085
Cr3 -0.00683 -0.03978 0.02163
Cr4 -0.00199 -0.00208 -0.00192

F34 moved by 0.00208 0.00369 0.01439
F1 0.01013 0.00178 0.00358
F2 -0.00514 -0.00569 0.00333
F3 0.00148 -0.01240 -0.00676
F4 0.00018 0.00090 0.00147
F5 0.00037 -0.00001 0.00301
F6 0.00020 -0.00039 -0.00082
F7 -0.00028 0.00074 0.00115
F8 -0.00004 0.00117 0.00267
F9 -0.00098 -0.00129 -0.00189
F10 -0.00073 0.00020 -0.00017
F11 -0.00005 0.00204 0.00441
F12 0.00079 -0.00055 0.00196
F13 -0.00019 0.00419 0.00957
F14 0.00310 -0.00283 0.00259
F15 -0.00130 -0.00053 0.00143
F16 0.00237 0.00400 -0.00113
F17 -0.00925 -0.00559 0.01997
F18 0.00208 -0.00147 0.00092
F19 0.00182 -0.00015 0.00088
F20 0.01388 -0.00383 0.01575
F21 -0.00023 -0.00218 0.00183
F22 -0.00858 0.00042 -0.00458
F23 0.00057 0.00080 0.00139
F24 -0.00457 0.01089 0.00468
F25 0.00119 0.00180 -0.00151
F26 -0.00014 0.00184 -0.00137
F27 0.00171 -0.00001 0.00092
F28 -0.00873 0.00459 -0.00045
F29 -0.00119 0.00085 -0.00071
F30 -0.00093 0.00006 0.00209
F31 0.00161 0.00896 -0.00477
F32 0.00015 0.00146 0.00196
F33 0.00142 -0.00005 -0.00596
F34 0.01081 0.03204 -0.17041
F35 -0.00079 -0.00079 -0.00011
F36 -0.00007 0.00272 0.00209
S1 -0.00252 0.00036 0.00274
S2 -0.00333 0.00190 -0.00358
S3 -0.00036 0.00301 -0.00232
S4 0.00175 0.00172 0.00218
S5 0.00138 -0.00240 -0.00143
S6 0.00247 -0.00306 0.00056
Ca1 0.00393 -0.00837 0.00658
Ca2 0.00115 -0.00360 0.01134
Ca3 0.00445 -0.00161 0.01534
Ca4 0.00142 -0.00152 -0.00561
Ca5 -0.00276 0.00160 -0.00049
Ca6 -0.00220 -0.00384 -0.00658
Sc1 0.00177 -0.00729 0.00722
Sc2 -0.00045 0.00577 -0.00429
Sc3 -0.00238 -0.00545 -0.00572
Sc4 0.00219 0.00055 -0.00513
Cr1 0.00181 0.00034 0.00365
Cr2 0.00002 -0.00153 -0.00675
Cr3 -0.01711 -0.01584 0.11537
Cr4 -0.00171 -0.00449 -0.01010

F34 moved by -0.00208 -0.00369 -0.01439
F1 -0.01016 -0.00172 -0.00197
F2 0.00504 0.00541 -0.00308
F3 -0.00267 0.01042 0.00957
F4 0.00063 -0.00042 -0.00271
F5 -0.00026 0.00093 -0.00371
F6 -0.00094 0.00171 0.00322
F7 0.00049 -0.00176 -0.00100
F8 0.00013 -0.00160 -0.00197
F9 0.00081 0.00080 0.00130
F10 -0.00076 -0.00117 0.00178
F11 0.00001 -0.00296 -0.00343
F12 -0.00074 -0.00017 -0.00085
F13 -0.00152 -0.00268 -0.00825
F14 -0.00097 0.00257 -0.00063
F15 0.00074 0.00053 -0.00542
F16 0.00047 -0.00221 -0.00055
F17 0.00676 0.00612 -0.01805
F18 0.00201 0.00215 -0.00119
F19 0.00219 0.00031 -0.00197
F20 -0.01239 0.00240 -0.01441
F21 0.00146 0.00293 -0.00259
F22 0.00834 -0.00010 0.00536
F23 -0.00150 -0.00303 -0.00023
F24 0.00641 -0.01089 -0.00540
F25 -0.00089 0.00014 0.00080
F26 -0.00070 -0.00244 0.00052
F27 0.00014 0.00013 -0.00177
F28 0.00379 -0.00353 0.00347
F29 0.00130 -0.00026 0.00181
F30 0.00054 0.00018 -0.00049
F31 -0.00303 -0.00853 0.00400
F32 0.00060 0.00067 -0.00251
F33 -0.00041 0.00202 0.00533
F34 -0.01333 -0.03246 0.18144
F35 -0.00019 -0.00142 -0.00117
F36 -0.00001 -0.00221 -0.00277
S1 -0.00263 0.00042 0.00200
S2 -0.00309 0.00158 -0.00367
S3 -0.00044 0.00274 -0.00192
S4 0.00200 0.00178 0.00167
S5 0.00151 -0.00260 -0.00054
S6 0.00202 -0.00292 0.00107
Ca1 0.00268 0.00572 -0.00540
Ca2 -0.00266 0.00316 -0.01439
Ca3 -0.00335 -0.00370 -0.01714
Ca4 0.00006 0.00156 0.00478
Ca5 -0.00257 -0.00227 0.00233
Ca6 0.00048 -0.00249 0.00880
Sc1 -0.00512 0.00584 -0.00188
Sc2 -0.00181 -0.00498 0.00280
Sc3 0.00273 0.00722 0.00382
Sc4 0.00164 0.00221 0.00338
Cr1 0.00096 0.00190 -0.00431
Cr2 -0.00036 0.00188 0.00513
Cr3 0.01871 0.01825 -0.12696
Cr4 -0.00195 0.00483 0.00797

F35 moved by 0.01500 0.00000 0.00000
F1 0.00041 0.00107 0.00144
F2 -0.00048 -0.00004 0.00030
F3 -0.00102 -0.00084 0.00173
F4 0.00043 0.00060 -0.00030
F5 0.00045 0.00088 -0.00030
F6 -0.00094 -0.00180 0.00284
F7 -0.00363 0.00566 -0.00171
F8 0.00033 -0.00101 0.00120
F9 -0.00143 0.00538 -0.00553
F10 -0.00389 -0.00167 0.00233
F11 -0.00044 -0.00034 0.00035
F12 -0.00770 -0.00155 0.01304
F13 -0.00112 0.00150 0.00138
F14 0.00458 0.00280 0.00090
F15 0.00310 0.00183 -0.01594
F16 0.00720 -0.00777 -0.00223
F17 -0.00074 0.00028 0.00021
F18 0.00430 -0.01156 -0.00351
F19 0.01323 -0.00356 0.00222
F20 0.00071 -0.00075 0.00055
F21 -0.00253 0.00296 0.00023
F22 -0.00011 0.00020 -0.00002
F23 0.02225 0.01867 0.00238
F24 0.00077 0.00055 -0.00055
F25 0.00039 0.00120 -0.00115
F26 -0.00022 0.00037 -0.00102
F27 0.00053 0.00049 -0.00058
F28 -0.00234 0.00162 0.00260
F29 -0.00068 0.00049 0.00003
F30 -0.00010 0.00048 0.00068
F31 -0.00127 0.00097 -0.00068
F32 0.00041 0.00128 -0.00100
F33 0.00090 0.00140 -0.00079
F34 0.00019 0.00124 0.00093
F35 -0.09809 -0.03672 0.02827
F36 0.00029 0.00122 -0.00044
S1 -0.00221 0.00073 0.00276
S2 -0.00330 0.00155 -0.00378
S3 -0.00030 0.00277 -0.00213
S4 0.00174 0.00195 0.00240
S5 0.00117 -0.00294 -0.00105
S6 0.00236 -0.00283 0.00087
Ca1 0.01437 0.00490 0.00325
Ca2 -0.00080 -0.00237 -0.00168
Ca3 0.00075 -0.00354 -0.00080
Ca4 0.00137 -0.00133 0.00225
Ca5 0.01262 0.00972 0.00375
Ca6 -0.00414 -0.00265 -0.00017
Sc1 -0.00215 -0.00184 0.00444
Sc2 -0.00096 0.00430 -0.00308
Sc3 -0.00852 -0.00189 -0.00459
Sc4 0.04816 0.01116 -0.03045
Cr1 0.00650 0.00043 0.00212
Cr2 -0.00033 -0.00122 -0.00049
Cr3 -0.00073 -0.00060 -0.00038
Cr4 0.00084 -0.00183 -0.00109

F35 moved by -0.01500 0.00000 0.00000
F1 -0.00062 -0.00099 0.00016
F2 0.00041 -0.00021 -0.00003
F3 -0.00014 -0.00104 0.00084
F4 0.00039 -0.00010 -0.00094
F5 -0.00033 0.00004 -0.00038
F6 0.00025 0.00309 -0.00042
F7 0.00390 -0.00666 0.00181
F8 -0.00027 0.00057 -0.00048
F9 0.00123 -0.00583 0.00489
F10 0.00242 0.00059 -0.00057
F11 0.00041 -0.00058 0.00064
F12 0.00762 0.00081 -0.01210
F13 -0.00063 0.00002 -0.00019
F14 -0.00242 -0.00300 0.00105
F15 -0.00374 -0.00187 0.01221
F16 -0.00444 0.00946 0.00049
F17 -0.00193 0.00010 0.00203
F18 -0.00016 0.01231 0.00327
F19 -0.00917 0.00370 -0.00324
F20 0.00113 -0.00081 0.00122
F21 0.00373 -0.00217 -0.00100
F22 -0.00021 0.00018 0.00063
F23 -0.02376 -0.02149 -0.00126
F24 0.00096 -0.00036 -0.00003
F25 -0.00010 0.00073 0.00041
F26 -0.00063 -0.00096 0.00014
F27 0.00132 -0.00036 -0.00029
F28 -0.00261 -0.00049 0.00051
F29 0.00078 0.00008 0.00109
F30 -0.00028 -0.00023 0.00092
F31 -0.00019 -0.00070 -0.00019
F32 0.00034 0.00085 0.00044
F33 0.00015 0.00049 0.00013
F34 0.00036 0.00061 0.00169
F35 0.09849 0.03443 -0.03321
F36 -0.00037 -0.00070 -0.00023
S1 -0.00292 0.00005 0.00199
S2 -0.00313 0.00193 -0.00347
S3 -0.00049 0.00297 -0.00210
S4 0.00202 0.00155 0.00145
S5 0.00172 -0.00207 -0.00093
S6 0.00212 -0.00316 0.00076
Ca1 -0.00768 -0.00775 -0.00227
Ca2 -0.00094 0.00265 -0.00196
Ca3 0.00067 -0.00174 -0.00100
Ca4 0.00011 0.00137 -0.00309
Ca5 -0.01688 -0.00919 -0.00136
Ca6 0.00247 -0.00366 0.00230
Sc1 -0.00117 0.00040 0.00101
Sc2 -0.00132 -0.00349 0.00158
Sc3 0.00895 0.00371 0.00265
Sc4 -0.04630 -0.00888 0.03186
Cr1 -0.00374 0.00204 -0.00281
Cr2 -0.00001 0.00155 -0.00114
Cr3 -0.00070 0.00003 -0.00248
Cr4 -0.00448 0.00218 -0.00100

F35 moved by 0.00099 0.01497 -0.00001
F1 0.00058 0.00378 0.00165
F2 0.00021 0.00277 -0.00112
F3 -0.00217 0.00134 0.00530
F4 0.00007 0.00292 0.00134
F5 -0.00019 0.00250 -0.00246
F6 -0.00255 0.00532 -0.00175
F7 0.00121 0.00566 -0.00722
F8 -0.00008 0.00010 -0.00140
F9 0.00100 0.00563 -0.00707
F10 -0.00174 -0.00670 -0.00112
F11 -0.00030 -0.00099 -0.00053
F12 -0.00050 -0.00824 0.00687
F13 -0.00089 0.00285 0.00106
F14 0.00273 0.00368 0.00061
F15 0.00040 0.00040 -0.00500
F16 -0.00562 0.00669 0.00135
F17 -0.00134 0.00006 0.00137
F18 -0.00526 0.00332 0.00762
F19 0.00647 -0.00485 0.00116
F20 0.00122 -0.00053 0.00104
F21 -0.00060 0.00417 0.00025
F22 -0.00038 0.00059 0.00066
F23 0.01720 0.00655 -0.00054
F24 0.00047 0.00160 -0.00047
F25 0.00118 0.00134 -0.00186
F26 -0.00013 0.00068 -0.00102
F27 -0.00006 0.00114 -0.00101
F28 -0.00142 0.00331 0.00257
F29 -0.00130 0.00065 -0.00074
F30 0.00058 0.00113 0.00017
F31 -0.00103 0.00199 -0.00115
F32 0.00041 0.00153 -0.00157
F33 0.00083 0.00214 -0.00105
F34 0.00028 0.00242 0.00123
F35 -0.04295 -0.07452 -0.01062
F36 0.00007 0.00074 -0.00080
S1 -0.00213 0.00100 0.00288
S2 -0.00325 0.00145 -0.00372
S3 -0.00022 0.00243 -0.00218
S4 0.00163 0.00213 0.00224
S5 0.00101 -0.00314 -0.00125
S6 0.00259 -0.00255 0.00076
Ca1 0.00834 0.01385 0.00380
Ca2 -0.00153 -0.00573 -0.00094
Ca3 0.00110 -0.00633 -0.00102
Ca4 0.00076 -0.00003 0.00055
Ca5 0.01132 0.01970 0.00652
Ca6 -0.00136 -0.00056 0.00157
Sc1 -0.00184 -0.00303 0.00546
Sc2 0.00020 -0.00857 -0.00268
Sc3 0.00057 -0.00780 0.00077
Sc4 0.01339 0.02625 -0.00749
Cr1 0.00359 0.00101 0.00847
Cr2 -0.00026 -0.00321 0.00070
Cr3 -0.00040 -0.00309 -0.00263
Cr4 0.00028 -0.00497 0.00243

F35 moved by -0.00099 -0.01497 0.00001
F1 -0.00078 -0.00369 -0.00003
F2 -0.00028 -0.00302 0.00139
F3 0.00107 -0.00328 -0.00282
F4 0.00074 -0.00242 -0.00256
F5 0.00031 -0.00157 0.00178
F6 0.00175 -0.00391 0.00413
F7 -0.00108 -0.00675 0.00754
F8 0.00016 -0.00050 0.00213
F9 -0.00107 -0.00600 0.00636
F10 0.00025 0.00564 0.00285
F11 0.00027 0.00009 0.00152
F12 0.00043 0.00740 -0.00604
F13 -0.00085 -0.00133 0.00014
F14 -0.00059 -0.00389 0.00134
F15 -0.00094 -0.00038 0.00085
F16 0.00857 -0.00501 -0.00310
F17 -0.00132 0.00034 0.00081
F18 0.00921 -0.00268 -0.00773
F19 -0.00236 0.00493 -0.00221
F20 0.00061 -0.00103 0.00071
F21 0.00182 -0.00339 -0.00099
F22 0.00007 -0.00021 -0.00005
F23 -0.01845 -0.00876 0.00174
F24 0.00126 -0.00142 -0.00012
F25 -0.00087 0.00059 0.00110
F26 -0.00072 -0.00125 0.00011
F27 0.00191 -0.00101 0.00015
F28 -0.00359 -0.00219 0.00057
F29 0.00138 -0.00008 0.00185
F30 -0.00095 -0.00088 0.00143
F31 -0.00042 -0.00170 0.00029
F32 0.00033 0.00060 0.00099
F33 0.00022 -0.00024 0.00039
F34 0.00028 -0.00058 0.00138
F35 0.04110 0.07190 0.01019
F36 -0.00015 -0.00020 0.00013
S1 -0.00300 -0.00022 0.00186
S2 -0.00317 0.00203 -0.00353
S3 -0.00059 0.00331 -0.00206
S4 0.00212 0.00138 0.00161
S5 0.00187 -0.00187 -0.00073
S6 0.00190 -0.00344 0.00087
Ca1 -0.00204 -0.01742 -0.00377
Ca2 -0.00021 0.00600 -0.00271
Ca3 0.00033 0.00105 -0.00077
Ca4 0.00074 0.00002 -0.00132
Ca5 -0.01525 -0.01927 -0.00414
Ca6 -0.00037 -0.00579 0.00062
Sc1 -0.00149 0.00158 0.00002
Sc2 -0.00244 0.00937 0.00109
Sc3 -0.00018 0.00952 -0.00281
Sc4 -0.00946 -0.02317 0.00565
Cr1 -0.00083 0.00142 -0.00907
Cr2 -0.00008 0.00352 -0.00233
Cr3 -0.00105 0.00255 -0.00017
Cr4 -0.00396 0.00531 -0.00455

F35 moved by 0.00208 0.00369 0.01439
F1 0.00035 0.00203 0.00055
F2 0.00033 0.00134 -0.00176
F3 -0.00288 0.00279 0.00702
F4 0.00034 0.00090 -0.00039
F5 -0.00056 0.00136 -0.00287
F6 0.00104 -0.00240 -0.00234
F7 0.00128 -0.00798 -0.00018
F8 0.00100 -0.00153 -0.00231
F9 -0.00238 -0.00336 -0.00276
F10 0.00193 -0.00956 0.01954
F11 -0.00010 -0.00213 0.00085
F12 0.01259 0.00098 0.03961
F13 -0.00066 0.00033 -0.00113
F14 0.00186 0.00229 -0.00054
F15 -0.00212 -0.00165 0.00848
F16 -0.00677 0.00809 -0.00263
F17 -0.00186 -0.00012 0.00434
F18 -0.00482 0.01335 0.00219
F19 -0.00202 0.00022 -0.00260
F20 0.00168 -0.00064 0.00217
F21 0.00026 0.00263 -0.00146
F22 -0.00041 0.00038 0.00135
F23 0.00796 0.00208 -0.00900
F24 0.00072 0.00041 0.00037
F25 -0.00104 0.00035 0.00072
F26 -0.00061 -0.00101 0.00062
F27 0.00139 -0.00030 -0.00035
F28 0.00014 0.00326 0.00072
F29 0.00135 -0.00050 0.00165
F30 -0.00046 -0.00022 0.00086
F31 -0.00078 -0.00174 -0.00063
F32 0.00036 0.00114 0.00097
F33 0.00054 0.00091 -0.00034
F34 0.00004 0.00168 0.00172
F35 0.00762 -0.03501 -0.14555
F36 -0.00004 -0.00124 -0.00008
S1 -0.00256 0.00052 0.00307
S2 -0.00318 0.00159 -0.00302
S3 0.00041 0.00282 -0.00156
S4 0.00183 0.00165 0.00204
S5 0.00075 -0.00238 -0.00195
S6 0.00207 -0.00305 -0.00105
Ca1 0.00658 0.00336 0.00971
Ca2 -0.00091 -0.00096 0.00081
Ca3 0.00045 -0.00383 -0.00149
Ca4 0.00059 0.00190 -0.00514
Ca5 0.01351 0.01345 0.02010
Ca6 -0.00302 0.00081 -0.00281
Sc1 -0.00133 0.00036 0.00043
Sc2 -0.00130 -0.00557 0.00587
Sc3 0.00194 -0.00392 0.00687
Sc4 -0.02880 0.00264 0.05881
Cr1 0.00146 0.01210 -0.00199
Cr2 -0.00009 0.00068 -0.00038
Cr3 0.00010 -0.00299 -0.00550
Cr4 -0.00360 0.00368 0.00035

F35 moved by -0.00208 -0.00369 -0.01439
F1 -0.00057 -0.00195 0.00108
F2 -0.00040 -0.00162 0.00205
F3 0.00180 -0.00476 -0.00459
F4 0.00048 -0.00042 -0.00087
F5 0.00067 -0.00043 0.00219
F6 -0.00175 0.00367 0.00483
F7 -0.00106 0.00699 0.00028
F8 -0.00093 0.00113 0.00301
F9 0.00225 0.00282 0.00227
F10 -0.00352 0.00881 -0.01856
F11 0.00006 0.00120 0.00012
F12 -0.01212 -0.00169 -0.03701
F13 -0.00108 0.00118 0.00233
F14 0.00025 -0.00256 0.00250
F15 0.00158 0.00167 -0.01249
F16 0.00966 -0.00634 0.00102
F17 -0.00080 0.00051 -0.00213
F18 0.00881 -0.01258 -0.00245
F19 0.00594 -0.00002 0.00146
F20 0.00016 -0.00093 -0.00041
F21 0.00099 -0.00191 0.00069
F22 0.00010 -0.00001 -0.00073
F23 -0.00879 -0.00420 0.01026
F24 0.00102 -0.00024 -0.00095
F25 0.00136 0.00159 -0.00146
F26 -0.00024 0.00042 -0.00151
F27 0.00045 0.00043 -0.00053
F28 -0.00520 -0.00218 0.00246
F29 -0.00126 0.00108 -0.00053
F30 0.00009 0.00047 0.00073
F31 -0.00067 0.00203 -0.00022
F32 0.00038 0.00099 -0.00154
F33 0.00050 0.00098 -0.00030
F34 0.00051 0.00015 0.00091
F35 -0.00659 0.03397 0.14225
F36 -0.00004 0.00175 -0.00060
S1 -0.00259 0.00024 0.00166
S2 -0.00324 0.00189 -0.00423
S3 -0.00122 0.00292 -0.00269
S4 0.00192 0.00185 0.00181
S5 0.00215 -0.00262 -0.00002
S6 0.00242 -0.00294 0.00270
Ca1 -0.00044 -0.00761 -0.01011
Ca2 -0.00083 0.00130 -0.00450
Ca3 0.00098 -0.00141 -0.00033
Ca4 0.00092 -0.00186 0.00434
Ca5 -0.01787 -0.01321 -0.01812
Ca6 0.00126 -0.00709 0.00501
Sc1 -0.00199 -0.00181 0.00500
Sc2 -0.00098 0.00644 -0.00737
Sc3 -0.00152 0.00561 -0.00893
Sc4 0.02981 -0.00068 -0.05802
Cr1 0.00123 -0.00984 0.00120
Cr2 -0.00025 -0.00035 -0.00122
Cr3 -0.00156 0.00251 0.00268
Cr4 -0.00005 -0.00335 -0.00242

F36 moved by 0.01500 0.00000 0.00000
F1 -0.00012 0.00037 0.00110
F2 -0.00002 -0.00013 0.00025
F3 -0.00045 -0.00097 0.00118
F4 -0.00370 -0.00036 -0.00114
F5 -0.00183 0.00070 -0.00105
F6 -0.00040 0.00065 0.00134
F7 0.00310 0.00006 -0.00231
F8 0.00435 0.00035 0.00642
F9 0.00002 -0.00032 -0.00011
F10 -0.00073 -0.00064 0.00086
F11 0.00905 -0.00040 -0.00070
F12 0.00221 -0.00112 0.00153
F13 -0.00014 0.00105 0.00080
F14 0.00096 -0.00015 0.00101
F15 -0.00123 0.00763 -0.00496
F16 0.00156 0.00081 -0.00030
F17 -0.00245 -0.00287 -0.00334
F18 0.00207 0.00042 -0.00022
F19 0.00090 -0.00069 0.00015
F20 0.00362 -0.00067 0.00226
F21 0.00071 0.00030 -0.00036
F22 -0.00123 0.00046 0.00110
F23 -0.00093 -0.00117 0.00056
F24 0.00036 0.00042 -0.00236
F25 -0.00008 0.00089 -0.00037
F26 -0.00093 -0.00209 0.00277
F27 0.00626 0.01041 0.00426
F28 -0.00274 0.00072 0.00197
F29 0.00015 -0.00002 0.00076
F30 0.00795 -0.01112 -0.00496
F31 -0.00054 0.00005 -0.00031
F32 -0.00219 0.00044 -0.00051
F33 0.00019 0.00098 0.00000
F34 0.00046 0.00099 0.00124
F35 -0.00016 -0.00102 -0.00070
F36 -0.05802 0.00200 -0.00758
S1 -0.00266 -0.00013 0.00213
S2 -0.00305 0.00199 -0.00369
S3 -0.00047 0.00283 -0.00214
S4 0.00193 0.00184 0.00191
S5 0.00160 -0.00265 -0.00080
S6 0.00213 -0.00292 0.00102
Ca1 0.00312 -0.00130 0.00042
Ca2 -0.00094 -0.00004 -0.00215
Ca3 0.00049 -0.00289 -0.00219
Ca4 0.01074 0.00505 0.00557
Ca5 -0.00284 0.00021 0.00051
Ca6 0.00446 -0.00291 0.00153
Sc1 0.00138 0.00005 0.00225
Sc2 -0.00106 0.00050 -0.00075
Sc3 0.00190 -0.00005 -0.00335
Sc4 0.00172 -0.00035 0.00137
Cr1 0.00112 0.00143 -0.00065
Cr2 0.03201 -0.00541 0.00056
Cr3 -0.00153 -0.00006 0.00068
Cr4 -0.01590 -0.00114 -0.00052

F36 moved by -0.01500 0.00000 0.00000
F1 -0.00008 -0.00029 0.00052
F2 -0.00005 -0.00013 0.00005
F3 -0.00068 -0.00093 0.00134
F4 0.00449 0.00102 0.00001
F5 0.00195 0.00021 0.00051
F6 -0.00033 0.00067 0.00110
F7 -0.00287 -0.00106 0.00240
F8 -0.00431 -0.00076 -0.00586
F9 -0.00016 -0.00018 -0.00046
F10 -0.00077 -0.00036 0.00074
F11 -0.00916 -0.00050 0.00165
F12 -0.00217 0.00041 -0.00042
F13 -0.00161 0.00044 0.00037
F14 0.00116 -0.00009 0.00095
F15 0.00061 -0.00761 0.00097
F16 0.00126 0.00095 -0.00139
F17 -0.00019 0.00327 0.00558
F18 0.00202 0.00028 -0.00004
F19 0.00312 0.00086 -0.00125
F20 -0.00175 -0.00089 -0.00047
F21 0.00052 0.00046 -0.00039
F22 0.00090 -0.00009 -0.00046
F23 0.00000 -0.00105 0.00061
F24 0.00139 -0.00025 0.00178
F25 0.00040 0.00105 -0.00038
F26 0.00005 0.00147 -0.00363
F27 -0.00448 -0.01063 -0.00523
F28 -0.00225 0.00040 0.00117
F29 -0.00006 0.00060 0.00035
F30 -0.00817 0.01096 0.00642
F31 -0.00091 0.00023 -0.00055
F32 0.00293 0.00179 -0.00019
F33 0.00085 0.00091 -0.00066
F34 0.00010 0.00085 0.00139
F35 -0.00082 -0.00119 -0.00057
F36 0.05793 -0.00295 0.00642
S1 -0.00248 0.00091 0.00262
S2 -0.00337 0.00149 -0.00356
S3 -0.00033 0.00291 -0.00209
S4 0.00183 0.00166 0.00195
S5 0.00129 -0.00237 -0.00117
S6 0.00235 -0.00307 0.00062
Ca1 0.00349 -0.00140 0.00071
Ca2 -0.00081 0.00035 -0.00152
Ca3 0.00093 -0.00237 0.00036
Ca4 -0.00882 -0.00453 -0.00583
Ca5 -0.00249 -0.00091 0.00132
Ca6 -0.00648 -0.00297 0.00054
Sc1 -0.00468 -0.00147 0.00327
Sc2 -0.00118 0.00024 -0.00086
Sc3 -0.00155 0.00186 0.00133
Sc4 0.00213 0.00312 -0.00313
Cr1 0.00160 0.00093 -0.00001
Cr2 -0.03244 0.00660 -0.00190
Cr3 0.00008 -0.00047 -0.00355
Cr4 0.01225 0.00163 -0.00147

F36 moved by 0.00099 0.01497 -0.00001
F1 0.00005 -0.00034 0.00227
F2 -0.00052 -0.00035 0.00206
F3 -0.00098 0.00037 0.00256
F4 -0.00207 0.02318 0.01472
F5 0.00137 -0.00597 0.01382
F6 -0.00071 0.00195 0.00260
F7 0.00368 -0.00576 -0.00110
F8 -0.00281 -0.00556 -0.00235
F9 -0.00020 0.00028 -0.00058
F10 -0.00073 0.00040 0.00062
F11 -0.00050 -0.00644 -0.00288
F12 -0.00171 0.00230 -0.00230
F13 -0.00097 -0.00051 0.00165
F14 0.00232 0.00139 0.00176
F15 0.01048 0.02339 -0.01082
F16 0.00274 -0.00022 -0.00020
F17 -0.00711 0.00814 0.01361
F18 0.00176 0.00548 -0.00142
F19 0.00160 0.00259 -0.00380
F20 0.00325 -0.00117 0.00407
F21 -0.00055 0.00205 -0.00011
F22 0.00021 -0.00017 0.00293
F23 -0.00126 -0.00302 -0.00058
F24 0.00179 -0.00421 -0.00003
F25 0.00073 0.00125 -0.00111
F26 -0.00178 -0.00507 0.00062
F27 0.01568 0.00103 0.00424
F28 -0.00304 0.00009 0.00267
F29 -0.00053 0.00045 0.00016
F30 -0.01481 -0.00064 0.00436
F31 -0.00071 -0.00027 0.00000
F32 0.00003 0.01326 -0.01751
F33 0.00035 0.00004 -0.00064
F34 -0.00019 -0.00024 0.00423
F35 0.00049 -0.00070 -0.00244
F36 -0.00177 -0.20249 -0.05156
S1 -0.00250 0.00138 0.00223
S2 -0.00322 0.00238 -0.00380
S3 0.00015 0.00243 -0.00232
S4 0.00255 0.00193 0.00211
S5 0.00059 -0.00419 -0.00064
S6 0.00179 -0.00314 0.00169
Ca1 0.00336 -0.00127 0.00029
Ca2 -0.00103 0.00032 -0.00434
Ca3 0.00084 -0.00089 -0.00423
Ca4 -0.00042 0.01220 -0.00290
Ca5 -0.00250 -0.00440 0.00269
Ca6 0.00397 0.00121 0.00635
Sc1 -0.00139 0.00473 0.01126
Sc2 0.00066 -0.00872 -0.00884
Sc3 -0.00252 0.00822 -0.00558
Sc4 -0.00181 -0.00115 0.01180
Cr1 0.00169 0.00042 -0.00020
Cr2 -0.00209 0.12240 0.02981
Cr3 0.00087 0.00253 -0.01021
Cr4 -0.00241 0.01912 -0.00471

F36 moved by -0.00099 -0.01497 0.00001
F1 -0.00025 0.00044 -0.00066
F2 0.00046 0.00013 -0.00182
F3 -0.00014 -0.00231 -0.00003
F4 0.00295 -0.02314 -0.01631
F5 -0.00127 0.00713 -0.01457
F6 -0.00003 -0.00064 -0.00021
F7 -0.00350 0.00469 0.00130
F8 0.00295 0.00512 0.00316
F9 0.00003 -0.00078 0.00001
F10 -0.00077 -0.00140 0.00098
F11 0.00047 0.00549 0.00390
F12 0.00173 -0.00303 0.00338
F13 -0.00076 0.00205 -0.00045
F14 -0.00023 -0.00165 0.00017
F15 -0.01067 -0.02265 0.00668
F16 0.00008 0.00198 -0.00147
F17 0.00434 -0.00764 -0.01117
F18 0.00233 -0.00483 0.00115
F19 0.00241 -0.00245 0.00271
F20 -0.00140 -0.00040 -0.00230
F21 0.00181 -0.00129 -0.00066
F22 -0.00052 0.00052 -0.00233
F23 0.00033 0.00078 0.00176
F24 -0.00004 0.00439 -0.00066
F25 -0.00040 0.00071 0.00038
F26 0.00092 0.00452 -0.00160
F27 -0.01412 -0.00087 -0.00515
F28 -0.00196 0.00102 0.00046
F29 0.00061 0.00015 0.00092
F30 0.01463 0.00105 -0.00276
F31 -0.00074 0.00057 -0.00088
F32 0.00074 -0.01145 0.01732
F33 0.00070 0.00187 -0.00003
F34 0.00075 0.00208 -0.00162
F35 -0.00147 -0.00153 0.00116
F36 0.00097 0.21385 0.05543
S1 -0.00264 -0.00062 0.00252
S2 -0.00321 0.00110 -0.00345
S3 -0.00096 0.00332 -0.00192
S4 0.00119 0.00158 0.00174
S5 0.00231 -0.00080 -0.00135
S6 0.00270 -0.00285 -0.00006
Ca1 0.00324 -0.00141 0.00082
Ca2 -0.00073 -0.00004 0.00071
Ca3 0.00060 -0.00438 0.00247
Ca4 0.00246 -0.01165 0.00269
Ca5 -0.00283 0.00375 -0.00085
Ca6 -0.00637 -0.00643 -0.00442
Sc1 -0.00194 -0.00636 -0.00578
Sc2 -0.00295 0.00958 0.00746
Sc3 0.00295 -0.00649 0.00354
Sc4 0.00561 0.00406 -0.01352
Cr1 0.00107 0.00192 -0.00044
Cr2 0.00232 -0.13488 -0.03634
Cr3 -0.00233 -0.00297 0.00740
Cr4 -0.00125 -0.01893 0.00254

F36 moved by 0.00208 0.00369 0.01439
F1 0.00038 0.00130 0.00327
F2 -0.00050 0.00001 0.00221
F3 -0.00119 0.00138 0.00311
F4 -0.00173 0.01660 0.00501
F5 0.00063 0.00517 0.01477
F6 -0.00083 0.00143 0.00314
F7 -0.00067 -0.00384 0.00082
F8 0.00511 -0.00235 0.00511
F9 0.00023 -0.00034 0.00062
F10 -0.00077 -0.00087 0.00119
F11 0.00220 -0.00366 -0.00493
F12 -0.00028 -0.00034 -0.00057
F13 -0.00074 0.00115 0.00171
F14 0.00186 0.00064 0.00177
F15 0.00129 0.00523 -0.01036
F16 0.00299 -0.00005 0.00102
F17 -0.00717 0.00928 0.00729
F18 0.00191 0.00174 -0.00059
F19 0.00187 -0.00023 -0.00157
F20 0.00389 -0.00046 0.00413
F21 -0.00009 0.00118 -0.00009
F22 -0.00010 0.00080 0.00319
F23 -0.00117 -0.00240 0.00125
F24 -0.00056 -0.00182 0.00458
F25 -0.00080 0.00012 0.00009
F26 0.00004 -0.00444 0.00487
F27 0.00947 0.00364 0.00037
F28 -0.00352 0.00099 0.00393
F29 0.00096 -0.00068 0.00134
F30 -0.00653 -0.00050 -0.00107
F31 -0.00066 -0.00049 0.00070
F32 0.00024 -0.00657 -0.00970
F33 0.00034 0.00081 0.00170
F34 -0.00018 0.00033 0.00460
F35 -0.00031 -0.00143 -0.00069
F36 -0.01471 -0.10017 -0.08591
S1 -0.00260 0.00040 0.00189
S2 -0.00304 0.00219 -0.00392
S3 -0.00033 0.00252 -0.00211
S4 0.00226 0.00199 0.00186
S5 0.00118 -0.00317 -0.00032
S6 0.00189 -0.00284 0.00162
Ca1 0.00348 -0.00139 -0.00214
Ca2 -0.00097 -0.00050 -0.00550
Ca3 0.00046 -0.00285 -0.00649
Ca4 0.00483 0.00755 0.00968
Ca5 -0.00274 -0.00081 0.00098
Ca6 0.00388 -0.00331 0.01275
Sc1 -0.00059 0.00774 0.00056
Sc2 0.00000 -0.00493 -0.00679
Sc3 -0.00176 0.00394 -0.01174
Sc4 0.00142 0.00453 0.00377
Cr1 0.00143 0.00222 -0.00273
Cr2 0.00464 0.06253 0.05032
Cr3 0.00116 -0.00276 -0.00954
Cr4 -0.00536 0.00583 0.00156

F36 moved by -0.00208 -0.00369 -0.01439
F1 -0.00059 -0.00121 -0.00164
F2 0.00044 -0.00027 -0.00193
F3 0.00005 -0.00327 -0.00056
F4 0.00257 -0.01621 -0.00621
F5 -0.00048 -0.00454 -0.01589
F6 0.00008 -0.00011 -0.00069
F7 0.00089 0.00280 -0.00065
F8 -0.00518 0.00196 -0.00450
F9 -0.00039 -0.00016 -0.00116
F10 -0.00073 -0.00014 0.00042
F11 -0.00218 0.00272 0.00588
F12 0.00035 -0.00041 0.00171
F13 -0.00100 0.00037 -0.00050
F14 0.00025 -0.00089 0.00020
F15 -0.00193 -0.00535 0.00632
F16 -0.00017 0.00182 -0.00269
F17 0.00435 -0.00865 -0.00498
F18 0.00218 -0.00109 0.00033
F19 0.00214 0.00037 0.00051
F20 -0.00198 -0.00110 -0.00231
F21 0.00134 -0.00042 -0.00067
F22 -0.00023 -0.00042 -0.00255
F23 0.00025 0.00019 -0.00005
F24 0.00223 0.00197 -0.00507
F25 0.00111 0.00181 -0.00082
F26 -0.00087 0.00378 -0.00567
F27 -0.00769 -0.00356 -0.00118
F28 -0.00148 0.00013 -0.00079
F29 -0.00086 0.00125 -0.00024
F30 0.00611 0.00085 0.00271
F31 -0.00079 0.00077 -0.00155
F32 0.00048 0.00879 0.00905
F33 0.00069 0.00108 -0.00234
F34 0.00073 0.00149 -0.00195
F35 -0.00068 -0.00078 -0.00056
F36 0.01359 0.10394 0.08519
S1 -0.00255 0.00037 0.00284
S2 -0.00338 0.00130 -0.00334
S3 -0.00048 0.00322 -0.00212
S4 0.00150 0.00152 0.00199
S5 0.00172 -0.00185 -0.00165
S6 0.00259 -0.00314 0.00003
Ca1 0.00312 -0.00132 0.00324
Ca2 -0.00078 0.00081 0.00181
Ca3 0.00096 -0.00242 0.00464
Ca4 -0.00232 -0.00660 -0.00950
Ca5 -0.00260 0.00016 0.00083
Ca6 -0.00563 -0.00293 -0.01052
Sc1 -0.00270 -0.00909 0.00493
Sc2 -0.00225 0.00574 0.00522
Sc3 0.00219 -0.00224 0.00974
Sc4 0.00241 -0.00170 -0.00561
Cr1 0.00133 0.00016 0.00204
Cr2 -0.00472 -0.06624 -0.05266
Cr3 -0.00259 0.00219 0.00666
Cr4 0.00172 -0.00547 -0.00374

S1 moved by 0.01500 0.00000 0.00000
F1 -0.00012 -0.00007 0.00080
F2 0.00003 -0.00032 0.00022
F3 -0.00105 -0.00078 0.00124
F4 0.00107 0.00015 -0.00077
F5 0.00005 0.00044 -0.00034
F6 -0.00030 0.00064 0.00117
F7 0.00003 -0.00043 -0.00002
F8 0.00017 -0.00011 0.00037
F9 0.00012 -0.00054 0.00044
F10 -0.00064 -0.00031 0.00113
F11 0.00003 -0.00050 0.00050
F12 0.00731 0.00459 0.00326
F13 -0.00087 0.00072 0.00047
F14 0.00063 -0.00017 0.00016
F15 0.00106 -0.00132 -0.00276
F16 0.00138 0.00087 -0.00072
F17 -0.00192 -0.00007 0.00121
F18 0.00351 -0.00028 -0.00125
F19 0.00102 -0.00158 -0.00321
F20 0.00100 -0.00084 0.00093
F21 0.00180 -0.00061 0.00044
F22 -0.00030 -0.00011 0.00038
F23 -0.00042 -0.00095 0.00069
F24 0.00090 -0.00014 -0.00027
F25 -0.00005 0.00107 -0.00097
F26 -0.00050 -0.00053 -0.00032
F27 0.00117 0.00016 -0.00037
F28 -0.00248 0.00048 0.00170
F29 0.00034 -0.00015 0.00007
F30 -0.00035 0.00035 0.00069
F31 -0.00069 -0.00004 -0.00042
F32 -0.00025 0.00110 0.00060
F33 0.00051 0.00080 -0.00036
F34 0.00026 0.00082 0.00139
F35 -0.00013 -0.00069 -0.00077
F36 -0.00013 0.00035 -0.00037
S1 -0.16788 0.01217 -0.02544
S2 -0.00440 -0.00573 -0.00301
S3 0.08189 -0.05194 0.01056
S4 0.00773 -0.00647 0.03184
S5 0.05854 0.04518 0.02338
S6 0.01411 0.00753 -0.03890
Ca1 0.00322 -0.00153 0.00042
Ca2 -0.00073 0.00059 -0.00183
Ca3 0.00063 -0.00229 -0.00101
Ca4 0.00082 0.00054 -0.00039
Ca5 -0.00379 -0.00036 0.00040
Ca6 -0.00083 -0.00336 0.00154
Sc1 -0.00147 0.00014 0.00284
Sc2 -0.00217 0.00062 -0.00039
Sc3 0.00017 0.00087 -0.00115
Sc4 0.00316 0.00106 -0.00025
Cr1 0.00125 0.00093 -0.00027
Cr2 0.00013 0.00022 -0.00099
Cr3 -0.00041 -0.00007 -0.00149
Cr4 -0.00195 -0.00012 -0.00080

S1 moved by -0.01500 0.00000 0.00000
F1 -0.00009 0.00016 0.00082
F2 -0.00010 0.00006 0.00006
F3 -0.00007 -0.00115 0.00129
F4 -0.00026 0.00038 -0.00050
F5 0.00006 0.00050 -0.00036
F6 -0.00045 0.00068 0.00127
F7 0.00018 -0.00059 0.00017
F8 -0.00009 -0.00029 0.00036
F9 -0.00027 0.00004 -0.00098
F10 -0.00085 -0.00069 0.00049
F11 -0.00005 -0.00040 0.00048
F12 -0.00745 -0.00558 -0.00229
F13 -0.00086 0.00079 0.00073
F14 0.00145 -0.00012 0.00184
F15 -0.00159 0.00125 -0.00124
F16 0.00143 0.00090 -0.00095
F17 -0.00076 0.00048 0.00097
F18 0.00068 0.00090 0.00094
F19 0.00286 0.00188 0.00224
F20 0.00084 -0.00072 0.00083
F21 -0.00058 0.00138 -0.00123
F22 -0.00001 0.00048 0.00023
F23 -0.00051 -0.00124 0.00050
F24 0.00082 0.00035 -0.00032
F25 0.00035 0.00087 0.00026
F26 -0.00035 -0.00004 -0.00057
F27 0.00067 -0.00003 -0.00049
F28 -0.00251 0.00063 0.00144
F29 -0.00024 0.00073 0.00103
F30 -0.00001 -0.00009 0.00089
F31 -0.00076 0.00032 -0.00044
F32 0.00099 0.00112 -0.00117
F33 0.00054 0.00111 -0.00027
F34 0.00029 0.00102 0.00122
F35 -0.00084 -0.00151 -0.00048
F36 0.00004 0.00020 -0.00031
S1 0.16760 -0.01882 0.02525
S2 -0.00196 0.00924 -0.00415
S3 -0.09035 0.06227 -0.01348
S4 -0.00394 0.00998 -0.02780
S5 -0.05267 -0.04723 -0.02217
S6 -0.00970 -0.01355 0.04082
Ca1 0.00339 -0.00116 0.00069
Ca2 -0.00102 -0.00028 -0.00184
Ca3 0.00080 -0.00299 -0.00079
Ca4 0.00068 -0.00053 -0.00040
Ca5 -0.00165 -0.00028 0.00138
Ca6 -0.00091 -0.00300 0.00066
Sc1 -0.00185 -0.00163 0.00256
Sc2 -0.00004 0.00023 -0.00112
Sc3 0.00024 0.00086 -0.00086
Sc4 0.00073 0.00169 -0.00155
Cr1 0.00151 0.00142 -0.00043
Cr2 -0.00045 0.00004 -0.00058
Cr3 -0.00103 -0.00048 -0.00133
Cr4 -0.00173 0.00046 -0.00130

S1 moved by 0.00099 0.01497 -0.00001
F1 -0.00014 -0.00003 0.00088
F2 -0.00002 -0.00050 0.00043
F3 -0.00153 -0.00161 0.00155
F4 0.00028 -0.00005 -0.00199
F5 -0.00006 0.00075 -0.00093
F6 -0.00046 0.00072 0.00185
F7 0.00004 -0.00038 -0.00003
F8 0.00032 0.00039 0.00097
F9 0.00034 -0.00058 0.00094
F10 -0.00088 -0.00062 0.00049
F11 0.00060 0.00003 0.00049
F12 0.00358 0.00291 0.00248
F13 -0.00081 0.00067 0.00051
F14 0.00082 -0.00078 0.00056
F15 -0.00090 0.00000 -0.00206
F16 0.00139 0.00086 -0.00058
F17 -0.00263 0.00304 -0.00177
F18 0.00112 0.00134 0.00088
F19 -0.00067 0.00593 0.00386
F20 0.00111 -0.00076 0.00077
F21 0.00136 -0.00045 -0.00004
F22 -0.00041 -0.00013 0.00024
F23 -0.00050 -0.00087 0.00079
F24 0.00063 0.00072 -0.00028
F25 -0.00041 0.00084 0.00000
F26 -0.00019 0.00019 -0.00027
F27 0.00042 -0.00012 -0.00057
F28 -0.00248 0.00060 0.00164
F29 0.00058 0.00064 0.00123
F30 0.00026 0.00093 0.00031
F31 -0.00065 0.00016 -0.00021
F32 0.00127 0.00572 -0.00004
F33 0.00047 0.00120 0.00029
F34 0.00032 0.00086 0.00129
F35 -0.00013 -0.00049 -0.00070
F36 -0.00056 0.00130 -0.00051
S1 0.00138 -0.15657 -0.06758
S2 -0.01088 -0.00037 -0.00596
S3 -0.05761 0.06404 0.00039
S4 0.00358 -0.02115 0.03086
S5 0.06475 0.09201 0.02226
S6 -0.00186 -0.00516 0.01516
Ca1 0.00365 -0.00149 0.00022
Ca2 -0.00079 0.00069 -0.00248
Ca3 0.00054 -0.00268 -0.00127
Ca4 0.00086 -0.00026 -0.00008
Ca5 -0.00410 -0.00251 -0.00129
Ca6 -0.00018 0.01162 -0.00012
Sc1 -0.00135 -0.00237 0.00019
Sc2 -0.00113 0.00247 -0.00121
Sc3 0.00031 0.00061 -0.00126
Sc4 0.00310 0.00017 0.00045
Cr1 0.00091 0.00118 -0.00179
Cr2 0.00082 -0.00169 0.00179
Cr3 -0.00069 -0.00025 -0.00004
Cr4 -0.00263 -0.00070 -0.00071

S1 moved by -0.00099 -0.01497 0.00001
F1 -0.00007 0.00011 0.00073
F2 -0.00005 0.00024 -0.00015
F3 0.00040 -0.00030 0.00097
F4 0.00055 0.00057 0.00074
F5 0.00018 0.00017 0.00024
F6 -0.00026 0.00060 0.00058
F7 0.00017 -0.00065 0.00019
F8 -0.00025 -0.00083 -0.00027
F9 -0.00048 0.00009 -0.00153
F10 -0.00062 -0.00039 0.00110
F11 -0.00065 -0.00095 0.00050
F12 -0.00368 -0.00379 -0.00141
F13 -0.00093 0.00083 0.00068
F14 0.00127 0.00051 0.00143
F15 0.00034 -0.00002 -0.00188
F16 0.00141 0.00091 -0.00110
F17 0.00000 -0.00272 0.00405
F18 0.00299 -0.00063 -0.00116
F19 0.00480 -0.00600 -0.00516
F20 0.00072 -0.00080 0.00100
F21 -0.00009 0.00121 -0.00070
F22 0.00010 0.00050 0.00038
F23 -0.00042 -0.00136 0.00037
F24 0.00110 -0.00055 -0.00030
F25 0.00071 0.00109 -0.00074
F26 -0.00067 -0.00078 -0.00062
F27 0.00143 0.00023 -0.00029
F28 -0.00251 0.00051 0.00149
F29 -0.00049 -0.00008 -0.00012
F30 -0.00063 -0.00069 0.00129
F31 -0.00080 0.00012 -0.00065
F32 -0.00054 -0.00358 -0.00054
F33 0.00057 0.00070 -0.00094
F34 0.00024 0.00097 0.00133
F35 -0.00085 -0.00172 -0.00057
F36 0.00049 -0.00079 -0.00016
S1 -0.00728 0.15728 0.06897
S2 0.00439 0.00381 -0.00121
S3 0.05476 -0.05803 -0.00376
S4 0.00026 0.02452 -0.02681
S5 -0.05926 -0.09553 -0.02156
S6 0.00651 -0.00083 -0.01380
Ca1 0.00295 -0.00121 0.00092
Ca2 -0.00096 -0.00038 -0.00120
Ca3 0.00089 -0.00258 -0.00054
Ca4 0.00063 0.00028 -0.00074
Ca5 -0.00119 0.00176 0.00328
Ca6 -0.00158 -0.01891 0.00216
Sc1 -0.00198 0.00093 0.00524
Sc2 -0.00111 -0.00169 -0.00032
Sc3 0.00010 0.00116 -0.00071
Sc4 0.00063 0.00264 -0.00224
Cr1 0.00182 0.00119 0.00115
Cr2 -0.00114 0.00203 -0.00342
Cr3 -0.00075 -0.00029 -0.00282
Cr4 -0.00103 0.00110 -0.00139

S1 moved by 0.00208 0.00369 0.01439
F1 -0.00019 -0.00021 0.00112
F2 -0.00006 -0.00058 0.00084
F3 -0.00120 -0.00174 0.00172
F4 0.00065 -0.00083 -0.00082
F5 0.00010 0.00020 -0.00005
F6 -0.00062 0.00122 0.00251
F7 0.00021 -0.00068 0.00023
F8 0.00000 -0.00005 0.00105
F9 0.00046 -0.00035 0.00152
F10 -0.00073 -0.00038 0.00084
F11 0.00050 -0.00037 0.00012
F12 0.00641 0.00426 0.00477
F13 -0.00086 0.00057 0.00081
F14 -0.00010 -0.00147 0.00400
F15 -0.00123 0.00041 -0.00188
F16 0.00166 0.00048 -0.00020
F17 -0.00141 -0.00089 0.00002
F18 0.00207 0.00173 0.00012
F19 -0.00084 0.00511 0.00438
F20 0.00097 -0.00104 0.00093
F21 0.00220 -0.00026 0.00097
F22 -0.00016 -0.00016 0.00040
F23 -0.00039 -0.00107 0.00108
F24 0.00076 0.00016 -0.00043
F25 -0.00034 0.00150 -0.00091
F26 -0.00030 0.00003 -0.00063
F27 0.00083 -0.00034 -0.00038
F28 -0.00265 0.00039 0.00191
F29 0.00036 0.00221 0.00162
F30 -0.00013 0.00004 0.00069
F31 -0.00058 0.00053 -0.00007
F32 0.00076 0.00277 -0.00107
F33 0.00038 0.00127 0.00037
F34 0.00027 0.00066 0.00175
F35 0.00000 -0.00045 -0.00014
F36 -0.00041 0.00040 -0.00078
S1 -0.04884 -0.10276 -0.14798
S2 -0.00721 0.00567 -0.01520
S3 -0.00741 0.01566 0.01504
S4 0.01081 -0.00400 0.05958
S5 0.06576 0.06467 0.03741
S6 -0.01958 0.00964 0.02882
Ca1 0.00357 -0.00086 -0.00083
Ca2 -0.00100 0.00082 -0.00345
Ca3 0.00065 -0.00253 -0.00166
Ca4 0.00101 0.00077 0.00089
Ca5 -0.00118 -0.00134 0.00867
Ca6 -0.00046 -0.00113 -0.00019
Sc1 -0.00073 -0.00290 0.00326
Sc2 -0.00063 -0.00013 -0.00284
Sc3 0.00013 0.00158 -0.00240
Sc4 0.00125 0.00161 -0.00110
Cr1 0.00031 -0.00034 -0.00268
Cr2 0.00013 0.00099 0.00062
Cr3 -0.00062 0.00087 -0.00113
Cr4 -0.00218 0.00064 -0.00128

S1 moved by -0.00208 -0.00369 -0.01439
F1 -0.00001 0.00030 0.00049
F2 -0.00001 0.00034 -0.00058
F3 0.00009 -0.00017 0.00079
F4 0.00015 0.00133 -0.00038
F5 0.00001 0.00073 -0.00063
F6 -0.00012 0.00009 -0.00011
F7 0.00002 -0.00037 -0.00008
F8 0.00008 -0.00038 -0.00033
F9 -0.00064 -0.00013 -0.00214
F10 -0.00076 -0.00062 0.00077
F11 -0.00054 -0.00056 0.00087
F12 -0.00663 -0.00523 -0.00378
F13 -0.00087 0.00094 0.00038
F14 0.00225 0.00127 -0.00211
F15 0.00068 -0.00045 -0.00207
F16 0.00115 0.00129 -0.00149
F17 -0.00126 0.00131 0.00222
F18 0.00201 -0.00105 -0.00039
F19 0.00494 -0.00510 -0.00563
F20 0.00087 -0.00050 0.00083
F21 -0.00102 0.00106 -0.00177
F22 -0.00016 0.00054 0.00021
F23 -0.00055 -0.00115 0.00009
F24 0.00096 0.00003 -0.00015
F25 0.00067 0.00041 0.00015
F26 -0.00056 -0.00062 -0.00026
F27 0.00102 0.00047 -0.00047
F28 -0.00233 0.00072 0.00121
F29 -0.00028 -0.00163 -0.00054
F30 -0.00025 0.00021 0.00091
F31 -0.00087 -0.00025 -0.00080
F32 -0.00004 -0.00066 0.00050
F33 0.00066 0.00063 -0.00104
F34 0.00029 0.00118 0.00086
F35 -0.00100 -0.00179 -0.00114
F36 0.00034 0.00011 0.00012
S1 0.03873 0.09928 0.14968
S2 0.00082 -0.00197 0.00798
S3 0.00682 -0.00995 -0.01960
S4 -0.00690 0.00773 -0.05513
S5 -0.05767 -0.06554 -0.03594
S6 0.02378 -0.01561 -0.02687
Ca1 0.00304 -0.00182 0.00200
Ca2 -0.00075 -0.00054 -0.00018
Ca3 0.00077 -0.00275 -0.00012
Ca4 0.00048 -0.00075 -0.00175
Ca5 -0.00435 0.00060 -0.00741
Ca6 -0.00126 -0.00508 0.00232
Sc1 -0.00257 0.00148 0.00222
Sc2 -0.00161 0.00090 0.00130
Sc3 0.00027 0.00018 0.00043
Sc4 0.00262 0.00119 -0.00065
Cr1 0.00245 0.00270 0.00207
Cr2 -0.00045 -0.00064 -0.00228
Cr3 -0.00082 -0.00145 -0.00170
Cr4 -0.00149 -0.00026 -0.00083

S2 moved by 0.01500 0.00000 0.00000
F1 -0.00007 0.00008 0.00072
F2 -0.00006 0.00002 0.00001
F3 0.00299 -0.00251 0.00179
F4 0.00037 0.00025 -0.00062
F5 0.00005 0.00044 -0.00029
F6 -0.00040 0.00074 0.00124
F7 0.00008 -0.00060 0.00013
F8 0.00006 -0.00030 0.00030
F9 -0.00012 -0.00014 -0.00031
F10 0.00075 0.00075 0.00140
F11 -0.00019 -0.00054 0.00065
F12 -0.00024 -0.00086 0.00020
F13 -0.00086 0.00081 0.00056
F14 0.00110 -0.00005 0.00096
F15 -0.00014 0.00029 -0.00105
F16 0.00160 0.00075 -0.00092
F17 -0.00153 -0.00079 0.00137
F18 0.00183 0.00041 0.00000
F19 0.00213 0.00007 -0.00045
F20 0.00121 -0.00308 0.00174
F21 0.00045 0.00045 -0.00070
F22 0.00176 0.00189 -0.00044
F23 -0.00055 -0.00129 0.00059
F24 0.00081 0.00029 -0.00025
F25 0.00000 0.00155 -0.00027
F26 -0.00026 -0.00005 -0.00069
F27 0.00108 0.00007 -0.00034
F28 -0.00268 0.00047 0.00117
F29 0.00025 0.00004 -0.00046
F30 -0.00034 0.00029 0.00084
F31 -0.00081 0.00047 -0.00049
F32 0.00029 0.00052 -0.00015
F33 0.00060 0.00103 -0.00045
F34 0.00026 0.00113 0.00113
F35 -0.00058 -0.00114 -0.00058
F36 0.00012 0.00025 -0.00018
S1 -0.00380 -0.00713 0.00026
S2 -0.15880 0.00968 0.01979
S3 0.00450 0.00762 -0.03022
S4 0.08820 -0.04401 -0.03232
S5 0.01466 -0.00598 0.03903
S6 0.04822 0.04406 0.00165
Ca1 0.00211 -0.00038 0.00046
Ca2 -0.00093 -0.00014 -0.00156
Ca3 0.00064 -0.00318 -0.00044
Ca4 0.00053 -0.00057 -0.00113
Ca5 -0.00284 -0.00027 0.00113
Ca6 -0.00130 -0.00254 0.00133
Sc1 -0.00232 -0.00180 0.00350
Sc2 -0.00082 0.00023 -0.00090
Sc3 0.00009 0.00104 -0.00056
Sc4 0.00248 0.00159 -0.00118
Cr1 0.00181 0.00039 -0.00018
Cr2 -0.00001 0.00017 -0.00134
Cr3 0.00067 -0.00062 -0.00233
Cr4 -0.00189 0.00014 -0.00116

S2 moved by -0.01500 0.00000 0.00000
F1 -0.00013 0.00002 0.00090
F2 -0.00001 -0.00026 0.00026
F3 -0.00388 0.00052 0.00079
F4 0.00045 0.00025 -0.00062
F5 0.00006 0.00049 -0.00040
F6 -0.00035 0.00058 0.00119
F7 0.00014 -0.00044 0.00003
F8 0.00002 -0.00013 0.00042
F9 -0.00004 -0.00036 -0.00025
F10 -0.00225 -0.00173 0.00025
F11 0.00015 -0.00037 0.00033
F12 0.00030 0.00013 0.00093
F13 -0.00088 0.00070 0.00063
F14 0.00101 -0.00019 0.00100
F15 -0.00042 -0.00029 -0.00290
F16 0.00121 0.00102 -0.00077
F17 -0.00116 0.00119 0.00088
F18 0.00227 0.00025 -0.00026
F19 0.00188 0.00008 -0.00063
F20 0.00058 0.00155 0.00004
F21 0.00079 0.00031 -0.00008
F22 -0.00213 -0.00162 0.00108
F23 -0.00038 -0.00093 0.00057
F24 0.00090 -0.00007 -0.00033
F25 0.00036 0.00042 -0.00044
F26 -0.00059 -0.00051 -0.00020
F27 0.00076 0.00006 -0.00052
F28 -0.00229 0.00067 0.00190
F29 -0.00018 0.00054 0.00155
F30 -0.00004 -0.00003 0.00074
F31 -0.00065 -0.00017 -0.00037
F32 0.00046 0.00164 -0.00043
F33 0.00045 0.00088 -0.00020
F34 0.00030 0.00072 0.00147
F35 -0.00041 -0.00108 -0.00069
F36 -0.00020 0.00028 -0.00049
S1 -0.00136 0.00802 0.00439
S2 0.15787 -0.01419 -0.02601
S3 -0.00531 -0.00193 0.02592
S4 -0.09222 0.05203 0.03668
S5 -0.01199 0.00104 -0.04138
S6 -0.04142 -0.04658 -0.00115
Ca1 0.00454 -0.00225 0.00073
Ca2 -0.00082 0.00042 -0.00209
Ca3 0.00077 -0.00213 -0.00135
Ca4 0.00093 0.00056 0.00030
Ca5 -0.00249 -0.00037 0.00071
Ca6 -0.00044 -0.00377 0.00082
Sc1 -0.00102 0.00033 0.00195
Sc2 -0.00143 0.00056 -0.00063
Sc3 0.00030 0.00070 -0.00139
Sc4 0.00135 0.00121 -0.00060
Cr1 0.00097 0.00193 -0.00054
Cr2 -0.00034 0.00013 -0.00027
Cr3 -0.00203 -0.00002 -0.00052
Cr4 -0.00178 0.00022 -0.00094

S2 moved by 0.00099 0.01497 -0.00001
F1 0.00005 0.00049 0.00095
F2 -0.00010 0.00003 0.00010
F3 -0.00200 0.00205 0.00137
F4 0.00014 0.00006 -0.00031
F5 0.00000 0.00074 -0.00071
F6 -0.00050 0.00055 0.00134
F7 -0.00016 -0.00018 0.00003
F8 0.00020 -0.00005 0.00017
F9 0.00002 -0.00038 -0.00008
F10 -0.00017 -0.00089 0.00172
F11 -0.00026 -0.00005 0.00072
F12 -0.00027 -0.00150 0.00024
F13 -0.00086 0.00102 0.00055
F14 0.00106 -0.00029 0.00107
F15 0.00043 0.00070 0.00033
F16 0.00136 0.00117 -0.00114
F17 -0.00063 0.00061 0.00052
F18 0.00158 -0.00018 -0.00015
F19 0.00223 0.00004 -0.00034
F20 -0.00105 0.00240 -0.00039
F21 0.00043 0.00029 -0.00106
F22 0.00038 0.00145 -0.00041
F23 -0.00049 -0.00109 0.00026
F24 0.00088 0.00038 -0.00033
F25 0.00038 0.00244 0.00011
F26 -0.00041 0.00015 -0.00101
F27 0.00098 0.00054 -0.00063
F28 -0.00247 0.00199 0.00024
F29 -0.00159 0.00006 0.00107
F30 -0.00025 0.00055 0.00068
F31 -0.00081 0.00019 -0.00032
F32 0.00071 0.00121 -0.00015
F33 0.00055 0.00101 -0.00022
F34 0.00027 0.00113 0.00142
F35 -0.00068 -0.00138 -0.00069
F36 0.00021 0.00087 -0.00007
S1 -0.01017 -0.00166 0.00773
S2 -0.00336 -0.18655 0.02852
S3 0.00493 0.00256 -0.05084
S4 -0.05256 0.05238 0.01514
S5 -0.01001 0.00991 -0.01835
S6 0.07252 0.11405 0.01332
Ca1 0.00467 -0.00119 0.00210
Ca2 -0.00100 -0.00015 -0.00174
Ca3 0.00064 -0.00267 -0.00175
Ca4 0.00122 -0.00060 0.00301
Ca5 -0.00323 0.00040 0.00113
Ca6 -0.00132 -0.00309 0.00080
Sc1 -0.00268 -0.00059 0.00298
Sc2 -0.00036 0.00060 -0.00054
Sc3 -0.00013 -0.00011 0.00003
Sc4 0.00286 0.00208 -0.00175
Cr1 0.00220 0.00129 -0.00188
Cr2 -0.00031 -0.00075 -0.00061
Cr3 -0.00115 -0.00104 -0.00139
Cr4 -0.00174 -0.00102 -0.00082

S2 moved by -0.00099 -0.01497 0.00001
F1 -0.00026 -0.00041 0.00067
F2 0.00003 -0.00029 0.00018
F3 0.00096 -0.00398 0.00117
F4 0.00067 0.00042 -0.00092
F5 0.00011 0.00018 0.00003
F6 -0.00022 0.00077 0.00109
F7 0.00037 -0.00084 0.00013
F8 -0.00013 -0.00037 0.00055
F9 -0.00016 -0.00012 -0.00049
F10 -0.00131 -0.00009 -0.00011
F11 0.00024 -0.00087 0.00025
F12 0.00033 0.00079 0.00088
F13 -0.00088 0.00049 0.00064
F14 0.00106 0.00003 0.00090
F15 -0.00103 -0.00070 -0.00437
F16 0.00145 0.00061 -0.00053
F17 -0.00207 -0.00024 0.00169
F18 0.00251 0.00086 -0.00010
F19 0.00177 0.00014 -0.00074
F20 0.00297 -0.00412 0.00219
F21 0.00081 0.00047 0.00030
F22 -0.00076 -0.00121 0.00107
F23 -0.00043 -0.00111 0.00091
F24 0.00086 -0.00022 -0.00024
F25 -0.00005 -0.00049 -0.00085
F26 -0.00044 -0.00077 0.00014
F27 0.00088 -0.00042 -0.00023
F28 -0.00253 -0.00090 0.00295
F29 0.00168 0.00046 0.00000
F30 -0.00014 -0.00032 0.00092
F31 -0.00064 0.00009 -0.00054
F32 0.00003 0.00089 -0.00041
F33 0.00049 0.00088 -0.00043
F34 0.00029 0.00069 0.00121
F35 -0.00029 -0.00082 -0.00058
F36 -0.00031 -0.00037 -0.00062
S1 0.00494 0.00251 -0.00294
S2 -0.00600 0.18392 -0.03274
S3 -0.00569 0.00326 0.04615
S4 0.05422 -0.04832 -0.01159
S5 0.01293 -0.01496 0.01644
S6 -0.06304 -0.11420 -0.01401
Ca1 0.00193 -0.00156 -0.00101
Ca2 -0.00075 0.00047 -0.00194
Ca3 0.00078 -0.00257 -0.00005
Ca4 0.00023 0.00058 -0.00392
Ca5 -0.00211 -0.00109 0.00067
Ca6 -0.00041 -0.00326 0.00139
Sc1 -0.00067 -0.00079 0.00247
Sc2 -0.00189 0.00021 -0.00102
Sc3 0.00055 0.00186 -0.00205
Sc4 0.00095 0.00067 -0.00001
Cr1 0.00056 0.00107 0.00122
Cr2 -0.00003 0.00113 -0.00103
Cr3 -0.00026 0.00057 -0.00145
Cr4 -0.00193 0.00141 -0.00128

S2 moved by 0.00208 0.00369 0.01439
F1 -0.00003 0.00030 0.00087
F2 -0.00006 0.00005 0.00039
F3 -0.00152 -0.00028 0.00134
F4 0.00042 0.00039 -0.00025
F5 0.00007 0.00040 -0.00027
F6 -0.00071 0.00117 0.00239
F7 0.00014 -0.00067 0.00025
F8 -0.00001 -0.00031 0.00046
F9 0.00021 0.00003 0.00059
F10 0.00073 0.00145 0.00252
F11 -0.00004 -0.00050 0.00031
F12 -0.00035 -0.00085 0.00085
F13 -0.00087 0.00076 0.00079
F14 0.00112 0.00009 0.00134
F15 0.00044 0.00107 -0.00007
F16 0.00187 0.00051 -0.00093
F17 -0.00143 0.00000 0.00084
F18 0.00193 0.00028 0.00016
F19 0.00227 -0.00025 -0.00031
F20 0.00151 -0.00121 0.00177
F21 0.00067 0.00092 0.00008
F22 0.00001 0.00069 0.00133
F23 -0.00056 -0.00147 0.00085
F24 0.00070 0.00110 -0.00032
F25 0.00048 0.00320 0.00004
F26 -0.00028 0.00048 -0.00084
F27 0.00085 -0.00029 -0.00039
F28 -0.00249 0.00001 0.00113
F29 -0.00069 0.00091 0.00099
F30 -0.00010 -0.00016 0.00074
F31 -0.00082 0.00125 -0.00016
F32 -0.00008 0.00085 -0.00170
F33 0.00055 0.00150 0.00002
F34 0.00031 0.00135 0.00127
F35 -0.00069 -0.00126 0.00001
F36 -0.00002 0.00024 -0.00049
S1 -0.00398 -0.00340 -0.00768
S2 -0.00041 -0.01400 -0.06815
S3 -0.00591 -0.01932 0.00739
S4 -0.02080 0.02297 0.02462
S5 0.01710 -0.01586 0.01088
S6 0.01238 0.02557 0.02454
Ca1 0.00292 0.00167 0.00171
Ca2 -0.00091 -0.00052 -0.00256
Ca3 0.00089 -0.00425 -0.00105
Ca4 0.00128 0.00255 0.00239
Ca5 -0.00272 -0.00041 0.00027
Ca6 -0.00112 -0.00332 0.00108
Sc1 -0.00207 -0.00375 0.00394
Sc2 -0.00124 -0.00039 -0.00247
Sc3 -0.00003 0.00136 -0.00074
Sc4 0.00223 0.00161 -0.00268
Cr1 0.00192 -0.00142 -0.00281
Cr2 0.00000 0.00068 -0.00029
Cr3 -0.00101 -0.00217 -0.00277
Cr4 -0.00189 0.00071 -0.00125

S2 moved by -0.00208 -0.00369 -0.01439
F1 -0.00017 -0.00020 0.00075
F2 -0.00001 -0.00030 -0.00010
F3 0.00040 -0.00160 0.00127
F4 0.00040 0.00011 -0.00099
F5 0.00005 0.00053 -0.00042
F6 -0.00004 0.00016 0.00004
F7 0.00007 -0.00036 -0.00009
F8 0.00009 -0.00012 0.00026
F9 -0.00037 -0.00053 -0.00114
F10 -0.00214 -0.00239 -0.00088
F11 0.00000 -0.00041 0.00067
F12 0.00039 0.00012 0.00028
F13 -0.00086 0.00075 0.00041
F14 0.00099 -0.00034 0.00062
F15 -0.00103 -0.00110 -0.00392
F16 0.00095 0.00126 -0.00075
F17 -0.00122 0.00040 0.00135
F18 0.00216 0.00039 -0.00042
F19 0.00174 0.00041 -0.00077
F20 0.00036 -0.00043 -0.00005
F21 0.00058 -0.00017 -0.00083
F22 -0.00040 -0.00040 -0.00070
F23 -0.00037 -0.00074 0.00032
F24 0.00104 -0.00094 -0.00027
F25 -0.00017 -0.00128 -0.00076
F26 -0.00058 -0.00108 -0.00006
F27 0.00099 0.00042 -0.00048
F28 -0.00251 0.00112 0.00200
F29 0.00080 -0.00034 0.00010
F30 -0.00028 0.00041 0.00085
F31 -0.00063 -0.00098 -0.00070
F32 0.00082 0.00128 0.00112
F33 0.00049 0.00040 -0.00067
F34 0.00024 0.00048 0.00136
F35 -0.00029 -0.00095 -0.00127
F36 -0.00006 0.00028 -0.00018
S1 -0.00105 0.00414 0.01234
S2 -0.00637 0.01870 0.06094
S3 0.00532 0.02520 -0.01143
S4 0.02510 -0.02017 -0.02108
S5 -0.01425 0.01116 -0.01277
S6 -0.00847 -0.03226 -0.02301
Ca1 0.00376 -0.00437 -0.00049
Ca2 -0.00084 0.00083 -0.00113
Ca3 0.00053 -0.00099 -0.00080
Ca4 0.00019 -0.00268 -0.00313
Ca5 -0.00261 -0.00026 0.00155
Ca6 -0.00060 -0.00300 0.00108
Sc1 -0.00124 0.00233 0.00151
Sc2 -0.00102 0.00119 0.00091
Sc3 0.00043 0.00038 -0.00124
Sc4 0.00158 0.00117 0.00088
Cr1 0.00084 0.00380 0.00215
Cr2 -0.00035 -0.00036 -0.00132
Cr3 -0.00045 0.00165 -0.00006
Cr4 -0.00178 -0.00034 -0.00086

S3 moved by 0.01500 0.00000 0.00000
F1 -0.00014 0.00005 0.00096
F2 -0.00016 -0.00010 0.00019
F3 -0.00022 -0.00256 0.00145
F4 0.00035 0.00014 -0.00078
F5 0.00004 0.00066 -0.00048
F6 -0.00072 0.00083 0.00179
F7 0.00004 -0.00027 0.00016
F8 0.00003 0.00007 0.00061
F9 0.00039 -0.00034 0.00047
F10 -0.00091 0.00107 0.00403
F11 0.00013 -0.00013 0.00043
F12 0.00024 -0.00065 0.00160
F13 -0.00082 0.00078 0.00082
F14 0.00029 -0.00093 0.00247
F15 -0.00068 0.00061 -0.00202
F16 0.00167 0.00082 -0.00054
F17 -0.00159 0.00102 -0.00015
F18 0.00077 -0.00012 0.00142
F19 0.00161 0.00126 0.00023
F20 0.00094 -0.00100 0.00065
F21 0.00167 0.00079 -0.00246
F22 -0.00014 0.00014 0.00021
F23 -0.00052 -0.00082 0.00105
F24 0.00086 0.00028 -0.00041
F25 0.00051 0.00157 0.00003
F26 -0.00030 0.00001 -0.00056
F27 0.00058 0.00010 -0.00064
F28 -0.00270 0.00057 0.00177
F29 0.00005 -0.00046 0.00031
F30 0.00022 -0.00024 0.00086
F31 -0.00075 0.00058 -0.00031
F32 0.00013 0.00152 -0.00067
F33 0.00057 0.00107 0.00000
F34 0.00032 0.00083 0.00137
F35 -0.00039 -0.00092 0.00016
F36 -0.00011 0.00083 -0.00039
S1 0.08726 -0.06400 -0.00233
S2 0.00188 0.00684 -0.01138
S3 -0.16266 0.06273 -0.01171
S4 -0.00462 0.00325 -0.01301
S5 0.05367 0.00800 0.02013
S6 0.02371 -0.01254 0.01432
Ca1 0.00348 -0.00065 -0.00123
Ca2 -0.00138 0.00017 -0.00244
Ca3 0.00084 -0.00272 -0.00108
Ca4 0.00088 -0.00043 0.00059
Ca5 -0.00539 -0.00080 -0.00204
Ca6 -0.00073 -0.00600 0.00049
Sc1 -0.00221 -0.00180 0.00200
Sc2 0.00262 0.00114 0.00077
Sc3 0.00026 0.00059 -0.00157
Sc4 0.00282 0.00099 -0.00232
Cr1 0.00167 -0.00079 -0.00145
Cr2 -0.00020 -0.00131 -0.00008
Cr3 -0.00117 0.00037 -0.00014
Cr4 -0.00178 -0.00009 -0.00114

S3 moved by -0.01500 0.00000 0.00000
F1 -0.00007 0.00004 0.00066
F2 0.00008 -0.00015 0.00008
F3 -0.00089 0.00064 0.00107
F4 0.00038 0.00035 -0.00050
F5 0.00007 0.00027 -0.00021
F6 -0.00001 0.00049 0.00065
F7 0.00016 -0.00075 -0.00001
F8 0.00005 -0.00049 0.00011
F9 -0.00052 -0.00017 -0.00103
F10 -0.00056 -0.00207 -0.00238
F11 -0.00016 -0.00078 0.00056
F12 -0.00017 -0.00007 -0.00046
F13 -0.00091 0.00073 0.00037
F14 0.00182 0.00066 -0.00048
F15 0.00010 -0.00062 -0.00194
F16 0.00115 0.00095 -0.00115
F17 -0.00107 -0.00061 0.00235
F18 0.00331 0.00080 -0.00167
F19 0.00238 -0.00109 -0.00131
F20 0.00090 -0.00055 0.00112
F21 -0.00049 -0.00003 0.00162
F22 -0.00018 0.00024 0.00040
F23 -0.00041 -0.00138 0.00013
F24 0.00087 -0.00009 -0.00017
F25 -0.00019 0.00036 -0.00079
F26 -0.00055 -0.00059 -0.00033
F27 0.00127 0.00002 -0.00023
F28 -0.00229 0.00055 0.00136
F29 0.00003 0.00105 0.00081
F30 -0.00059 0.00051 0.00073
F31 -0.00070 -0.00029 -0.00055
F32 0.00058 0.00061 0.00011
F33 0.00048 0.00083 -0.00065
F34 0.00024 0.00101 0.00124
F35 -0.00059 -0.00128 -0.00142
F36 0.00003 -0.00030 -0.00028
S1 -0.08497 0.06015 0.00555
S2 -0.00793 -0.00315 0.00429
S3 0.15368 -0.05222 0.00931
S4 0.00839 0.00027 0.01670
S5 -0.04978 -0.01305 -0.02171
S6 -0.01977 0.00617 -0.01329
Ca1 0.00311 -0.00204 0.00234
Ca2 -0.00038 0.00012 -0.00121
Ca3 0.00059 -0.00256 -0.00072
Ca4 0.00062 0.00044 -0.00141
Ca5 -0.00002 0.00017 0.00388
Ca6 -0.00099 -0.00036 0.00165
Sc1 -0.00108 0.00035 0.00346
Sc2 -0.00478 -0.00030 -0.00238
Sc3 0.00015 0.00116 -0.00041
Sc4 0.00102 0.00177 0.00054
Cr1 0.00103 0.00312 0.00078
Cr2 -0.00009 0.00164 -0.00153
Cr3 -0.00029 -0.00092 -0.00268
Cr4 -0.00190 0.00043 -0.00096

S3 moved by 0.00099 0.01497 -0.00001
F1 -0.00009 0.00021 0.00099
F2 0.00010 0.00015 0.00035
F3 -0.00049 -0.00119 0.00141
F4 0.00086 0.00135 0.00030
F5 0.00017 0.00019 0.00011
F6 -0.00039 0.00106 0.00170
F7 0.00031 -0.00114 0.00029
F8 -0.00009 -0.00038 0.00062
F9 0.00007 0.00001 0.00001
F10 -0.00002 -0.00090 0.00260
F11 0.00013 -0.00077 0.00017
F12 -0.00052 0.00198 0.00272
F13 -0.00096 0.00056 0.00096
F14 0.00109 0.00069 0.00066
F15 -0.00147 0.00035 -0.00160
F16 0.00170 0.00065 -0.00071
F17 -0.00113 0.00019 0.00049
F18 0.00283 -0.00020 -0.00098
F19 0.00174 -0.00057 0.00052
F20 0.00103 -0.00097 0.00108
F21 0.00121 0.00219 0.00000
F22 -0.00002 0.00037 0.00057
F23 -0.00067 -0.00142 0.00059
F24 0.00084 0.00027 -0.00045
F25 0.00047 0.00139 -0.00066
F26 -0.00041 -0.00010 -0.00075
F27 0.00105 -0.00010 -0.00050
F28 -0.00266 0.00074 0.00129
F29 -0.00072 0.00221 0.00110
F30 -0.00049 -0.00026 0.00084
F31 -0.00067 0.00074 -0.00029
F32 0.00068 0.00038 -0.00146
F33 0.00044 0.00123 -0.00025
F34 0.00029 0.00098 0.00143
F35 -0.00058 -0.00153 -0.00051
F36 -0.00008 -0.00015 -0.00058
S1 -0.05293 0.06111 0.00682
S2 0.00185 0.00156 -0.02782
S3 0.04559 -0.07504 0.01090
S4 -0.00438 0.00816 0.00210
S5 0.00279 -0.02058 0.00107
S6 0.00872 0.02107 -0.00067
Ca1 0.00371 -0.00021 0.00024
Ca2 -0.00070 -0.00033 -0.00268
Ca3 0.00082 -0.00323 -0.00115
Ca4 0.00103 0.00088 0.00033
Ca5 -0.00276 0.00001 0.00278
Ca6 -0.00243 -0.00418 0.00106
Sc1 -0.00120 -0.00194 0.00452
Sc2 -0.00271 -0.00308 -0.00121
Sc3 0.00005 0.00126 -0.00139
Sc4 0.00264 0.00382 -0.00145
Cr1 0.00050 -0.00058 -0.00167
Cr2 -0.00155 0.00165 -0.00098
Cr3 -0.00101 -0.00006 -0.00146
Cr4 -0.00141 0.00148 -0.00141

S3 moved by -0.00099 -0.01497 0.00001
F1 -0.00012 -0.00011 0.00062
F2 -0.00017 -0.00038 -0.00009
F3 -0.00064 -0.00074 0.00111
F4 -0.00009 -0.00076 -0.00153
F5 -0.00005 0.00074 -0.00079
F6 -0.00033 0.00025 0.00072
F7 -0.00010 0.00010 -0.00013
F8 0.00016 -0.00005 0.00010
F9 -0.00021 -0.00051 -0.00060
F10 -0.00147 -0.00011 -0.00100
F11 -0.00017 -0.00015 0.00082
F12 0.00058 -0.00282 -0.00171
F13 -0.00078 0.00095 0.00025
F14 0.00102 -0.00094 0.00129
F15 0.00092 -0.00037 -0.00236
F16 0.00111 0.00112 -0.00098
F17 -0.00153 0.00020 0.00173
F18 0.00129 0.00084 0.00074
F19 0.00227 0.00070 -0.00161
F20 0.00080 -0.00059 0.00068
F21 0.00004 -0.00141 -0.00086
F22 -0.00028 0.00001 0.00004
F23 -0.00025 -0.00080 0.00058
F24 0.00089 -0.00009 -0.00014
F25 -0.00015 0.00055 -0.00010
F26 -0.00044 -0.00049 -0.00015
F27 0.00079 0.00023 -0.00037
F28 -0.00233 0.00038 0.00183
F29 0.00081 -0.00163 0.00001
F30 0.00011 0.00050 0.00076
F31 -0.00078 -0.00045 -0.00057
F32 0.00007 0.00175 0.00088
F33 0.00061 0.00067 -0.00041
F34 0.00027 0.00086 0.00118
F35 -0.00040 -0.00069 -0.00076
F36 0.00001 0.00067 -0.00009
S1 0.04956 -0.06031 -0.00242
S2 -0.00838 0.00219 0.02059
S3 -0.04808 0.08045 -0.01343
S4 0.00804 -0.00468 0.00187
S5 -0.00009 0.01549 -0.00319
S6 -0.00400 -0.02691 0.00114
Ca1 0.00291 -0.00248 0.00089
Ca2 -0.00105 0.00060 -0.00097
Ca3 0.00061 -0.00206 -0.00064
Ca4 0.00046 -0.00086 -0.00115
Ca5 -0.00256 -0.00063 -0.00095
Ca6 0.00073 -0.00211 0.00110
Sc1 -0.00213 0.00048 0.00095
Sc2 0.00052 0.00386 -0.00024
Sc3 0.00036 0.00049 -0.00059
Sc4 0.00114 -0.00102 -0.00034
Cr1 0.00222 0.00295 0.00104
Cr2 0.00117 -0.00134 -0.00067
Cr3 -0.00044 -0.00048 -0.00138
Cr4 -0.00223 -0.00107 -0.00072

S3 moved by 0.00208 0.00369 0.01439
F1 -0.00017 0.00010 0.00094
F2 -0.00016 0.00024 -0.00014
F3 -0.00037 0.00043 0.00004
F4 0.00053 0.00124 0.00018
F5 0.00012 0.00038 0.00024
F6 -0.00048 0.00058 0.00090
F7 0.00032 -0.00061 0.00027
F8 -0.00017 -0.00021 0.00067
F9 -0.00003 -0.00026 -0.00053
F10 0.00009 -0.00008 0.00490
F11 0.00004 -0.00056 0.00038
F12 -0.00030 0.00429 0.00329
F13 -0.00087 0.00103 0.00109
F14 0.00117 -0.00032 0.00087
F15 0.00005 -0.00052 -0.00263
F16 0.00144 0.00081 -0.00065
F17 -0.00175 0.00039 0.00096
F18 0.00317 0.00016 0.00234
F19 0.00158 0.00091 0.00020
F20 0.00135 -0.00111 0.00078
F21 -0.00037 0.00017 0.00220
F22 -0.00098 -0.00067 0.00038
F23 -0.00048 -0.00094 0.00106
F24 0.00096 -0.00021 -0.00044
F25 0.00060 0.00143 -0.00075
F26 -0.00048 -0.00084 -0.00064
F27 0.00072 -0.00025 -0.00019
F28 -0.00256 0.00027 0.00223
F29 -0.00074 -0.00043 -0.00114
F30 0.00001 -0.00059 0.00118
F31 -0.00078 0.00033 -0.00063
F32 0.00090 -0.00002 -0.00009
F33 0.00058 0.00067 -0.00081
F34 0.00036 0.00106 0.00110
F35 -0.00051 -0.00124 0.00006
F36 -0.00008 0.00002 -0.00034
S1 0.00690 0.00890 0.01822
S2 -0.02856 -0.04288 0.01445
S3 -0.01759 0.00376 -0.23502
S4 0.01463 0.00473 -0.00176
S5 0.00194 -0.01124 0.00016
S6 0.02154 0.03176 0.18926
Ca1 0.00236 -0.00068 0.00019
Ca2 -0.00125 -0.00051 -0.00133
Ca3 0.00071 -0.00204 -0.00073
Ca4 0.00075 0.00149 0.00043
Ca5 -0.00398 0.00219 0.00125
Ca6 -0.00002 -0.00342 0.00145
Sc1 -0.00279 0.00073 0.00444
Sc2 0.00169 0.00045 0.00063
Sc3 0.00046 0.00083 -0.00222
Sc4 0.00116 0.00134 -0.00174
Cr1 0.00199 -0.00093 0.00058
Cr2 -0.00059 -0.00013 -0.00255
Cr3 -0.00025 -0.00096 -0.00103
Cr4 -0.00161 0.00093 -0.00195

S3 moved by -0.00208 -0.00369 -0.01439
F1 -0.00004 -0.00002 0.00068
F2 0.00010 -0.00050 0.00042
F3 -0.00077 -0.00232 0.00247
F4 0.00029 -0.00075 -0.00142
F5 -0.00001 0.00054 -0.00092
F6 -0.00026 0.00074 0.00151
F7 -0.00009 -0.00045 -0.00011
F8 0.00024 -0.00024 0.00005
F9 -0.00014 -0.00023 -0.00004
F10 -0.00155 -0.00090 -0.00325
F11 -0.00009 -0.00037 0.00061
F12 0.00032 -0.00520 -0.00224
F13 -0.00087 0.00047 0.00010
F14 0.00095 0.00008 0.00107
F15 -0.00059 0.00048 -0.00133
F16 0.00137 0.00096 -0.00104
F17 -0.00092 -0.00001 0.00130
F18 0.00090 0.00052 -0.00270
F19 0.00245 -0.00080 -0.00135
F20 0.00050 -0.00046 0.00099
F21 0.00162 0.00062 -0.00319
F22 0.00065 0.00101 0.00024
F23 -0.00045 -0.00129 0.00009
F24 0.00078 0.00038 -0.00014
F25 -0.00030 0.00049 0.00001
F26 -0.00037 0.00023 -0.00024
F27 0.00112 0.00037 -0.00067
F28 -0.00242 0.00084 0.00089
F29 0.00084 0.00096 0.00218
F30 -0.00039 0.00082 0.00042
F31 -0.00068 -0.00006 -0.00023
F32 -0.00014 0.00215 -0.00045
F33 0.00047 0.00122 0.00015
F34 0.00020 0.00077 0.00152
F35 -0.00046 -0.00096 -0.00136
F36 0.00000 0.00047 -0.00033
S1 -0.01193 -0.00841 -0.01379
S2 0.02160 0.04572 -0.02130
S3 0.01809 0.00373 0.21641
S4 -0.01078 -0.00117 0.00565
S5 0.00089 0.00639 -0.00228
S6 -0.01793 -0.03856 -0.17280
Ca1 0.00424 -0.00203 0.00098
Ca2 -0.00049 0.00083 -0.00233
Ca3 0.00071 -0.00320 -0.00107
Ca4 0.00073 -0.00143 -0.00126
Ca5 -0.00129 -0.00292 0.00063
Ca6 -0.00169 -0.00278 0.00069
Sc1 -0.00057 -0.00210 0.00100
Sc2 -0.00406 0.00034 -0.00219
Sc3 -0.00005 0.00094 0.00024
Sc4 0.00263 0.00146 0.00001
Cr1 0.00080 0.00329 -0.00119
Cr2 0.00025 0.00047 0.00092
Cr3 -0.00117 0.00041 -0.00184
Cr4 -0.00205 -0.00052 -0.00017

S4 moved by 0.01500 0.00000 0.00000
F1 0.00005 0.00030 0.00070
F2 0.00006 0.00019 -0.00021
F3 -0.00091 0.00233 -0.00245
F4 0.00056 0.00218 -0.00235
F5 -0.00002 0.00088 -0.00080
F6 -0.00039 0.00057 0.00108
F7 0.00002 -0.00040 0.00008
F8 0.00010 -0.00014 0.00032
F9 0.00008 -0.00030 -0.00014
F10 -0.00237 -0.00149 0.00117
F11 -0.00011 -0.00013 0.00077
F12 -0.00017 -0.00068 0.00071
F13 -0.00086 0.00087 0.00060
F14 0.00081 -0.00015 0.00082
F15 0.00004 0.00029 -0.00060
F16 0.00164 0.00063 -0.00041
F17 -0.00071 0.00128 0.00099
F18 0.00223 -0.00049 -0.00066
F19 0.00218 -0.00044 -0.00071
F20 0.00059 -0.00049 0.00075
F21 0.00099 0.00042 -0.00043
F22 0.00033 0.00026 0.00010
F23 -0.00049 -0.00118 0.00009
F24 0.00076 0.00053 -0.00033
F25 0.00175 -0.00106 -0.00034
F26 -0.00023 0.00030 -0.00059
F27 0.00067 0.00012 -0.00044
F28 -0.00227 0.00134 0.00034
F29 0.00039 0.00061 0.00114
F30 0.00011 0.00037 0.00070
F31 -0.00072 0.00041 -0.00044
F32 0.00013 0.00164 -0.00062
F33 0.00057 0.00118 -0.00020
F34 0.00018 0.00107 0.00115
F35 -0.00063 -0.00135 -0.00060
F36 0.00001 0.00095 -0.00012
S1 0.00341 0.00179 0.01037
S2 0.09084 -0.06018 -0.02543
S3 -0.00691 -0.00295 0.01361
S4 -0.16849 0.04811 0.03697
S5 0.02003 -0.00733 -0.01772
S6 0.05525 0.02042 -0.01495
Ca1 0.00773 -0.00070 0.00142
Ca2 -0.00089 -0.00019 -0.00167
Ca3 0.00069 -0.00370 -0.00061
Ca4 0.00064 -0.00271 -0.00055
Ca5 -0.00264 -0.00011 0.00084
Ca6 -0.00101 -0.00308 0.00029
Sc1 -0.00195 -0.00213 0.00201
Sc2 -0.00153 0.00038 0.00114
Sc3 -0.00068 0.00053 0.00002
Sc4 0.00206 0.00251 -0.00147
Cr1 0.00148 0.00064 -0.00116
Cr2 0.00023 -0.00165 -0.00075
Cr3 -0.00054 0.00032 -0.00036
Cr4 -0.00191 -0.00038 -0.00106

S4 moved by -0.01500 0.00000 0.00000
F1 -0.00025 -0.00021 0.00091
F2 -0.00013 -0.00044 0.00047
F3 -0.00025 -0.00426 0.00508
F4 0.00028 -0.00166 0.00106
F5 0.00013 0.00006 0.00010
F6 -0.00033 0.00074 0.00134
F7 0.00018 -0.00062 0.00008
F8 -0.00002 -0.00028 0.00039
F9 -0.00022 -0.00020 -0.00043
F10 0.00081 0.00042 0.00044
F11 0.00007 -0.00078 0.00023
F12 0.00022 -0.00005 0.00042
F13 -0.00088 0.00064 0.00059
F14 0.00131 -0.00009 0.00112
F15 -0.00060 -0.00029 -0.00333
F16 0.00116 0.00114 -0.00127
F17 -0.00195 -0.00091 0.00124
F18 0.00187 0.00115 0.00039
F19 0.00183 0.00059 -0.00036
F20 0.00125 -0.00106 0.00102
F21 0.00025 0.00034 -0.00032
F22 -0.00063 0.00012 0.00051
F23 -0.00043 -0.00104 0.00107
F24 0.00096 -0.00032 -0.00024
F25 -0.00142 0.00309 -0.00038
F26 -0.00062 -0.00088 -0.00030
F27 0.00118 0.00003 -0.00043
F28 -0.00270 -0.00020 0.00275
F29 -0.00030 -0.00005 -0.00004
F30 -0.00048 -0.00012 0.00090
F31 -0.00073 -0.00013 -0.00042
F32 0.00063 0.00051 0.00008
F33 0.00047 0.00072 -0.00045
F34 0.00038 0.00078 0.00145
F35 -0.00036 -0.00087 -0.00067
F36 -0.00009 -0.00041 -0.00055
S1 -0.00826 -0.00077 -0.00573
S2 -0.08957 0.05894 0.01788
S3 0.00609 0.00862 -0.01773
S4 0.16362 -0.03981 -0.03286
S5 -0.01767 0.00184 0.01592
S6 -0.04963 -0.02618 0.01624
Ca1 -0.00108 -0.00200 -0.00019
Ca2 -0.00085 0.00048 -0.00197
Ca3 0.00073 -0.00159 -0.00118
Ca4 0.00084 0.00268 -0.00028
Ca5 -0.00268 -0.00054 0.00100
Ca6 -0.00072 -0.00323 0.00187
Sc1 -0.00143 0.00067 0.00343
Sc2 -0.00075 0.00042 -0.00264
Sc3 0.00106 0.00123 -0.00197
Sc4 0.00176 0.00029 -0.00032
Cr1 0.00130 0.00176 0.00050
Cr2 -0.00058 0.00193 -0.00087
Cr3 -0.00086 -0.00092 -0.00251
Cr4 -0.00174 0.00073 -0.00104

S4 moved by 0.00099 0.01497 -0.00001
F1 -0.00016 -0.00025 0.00075
F2 0.00002 -0.00032 -0.00003
F3 0.00456 0.00042 -0.00254
F4 0.00118 0.00039 -0.00258
F5 0.00006 0.00056 -0.00042
F6 -0.00011 0.00033 0.00052
F7 0.00004 -0.00037 0.00006
F8 0.00001 -0.00021 0.00035
F9 0.00014 -0.00064 -0.00092
F10 0.00013 0.00091 0.00052
F11 -0.00015 -0.00034 0.00077
F12 -0.00089 -0.00060 -0.00018
F13 -0.00088 0.00069 0.00052
F14 0.00087 -0.00037 0.00074
F15 -0.00003 -0.00006 -0.00211
F16 0.00150 0.00107 -0.00043
F17 -0.00056 0.00180 0.00171
F18 0.00212 0.00049 0.00006
F19 0.00199 0.00030 -0.00089
F20 -0.00017 0.00029 0.00007
F21 0.00084 0.00004 -0.00047
F22 0.00001 -0.00028 0.00006
F23 -0.00044 -0.00086 0.00065
F24 0.00095 -0.00080 -0.00034
F25 -0.00306 0.00181 0.00001
F26 -0.00048 -0.00062 -0.00029
F27 0.00077 0.00033 -0.00046
F28 -0.00251 0.00024 0.00187
F29 0.00110 0.00019 0.00088
F30 -0.00009 0.00026 0.00083
F31 -0.00056 -0.00048 -0.00062
F32 0.00034 0.00144 0.00093
F33 0.00043 0.00055 -0.00048
F34 0.00014 0.00051 0.00139
F35 -0.00030 -0.00075 -0.00086
F36 0.00006 0.00047 -0.00013
S1 -0.01049 -0.02179 0.00382
S2 -0.04423 0.05117 0.01060
S3 0.00057 0.00882 0.00013
S4 0.03410 -0.08380 0.05132
S5 0.01325 0.05956 -0.05313
S6 0.00283 -0.01986 -0.00885
Ca1 0.00325 -0.00260 -0.00132
Ca2 -0.00081 0.00087 -0.00148
Ca3 0.00046 -0.00187 -0.00057
Ca4 -0.00022 -0.00064 -0.00084
Ca5 -0.00272 -0.00069 0.00156
Ca6 -0.00100 -0.00218 0.00100
Sc1 0.00039 0.00021 0.00107
Sc2 -0.00139 0.00162 0.00043
Sc3 0.00018 0.00090 -0.00133
Sc4 0.00203 0.00080 -0.00067
Cr1 -0.00080 0.00234 0.00139
Cr2 -0.00044 -0.00119 -0.00093
Cr3 0.00005 0.00234 -0.00003
Cr4 -0.00170 -0.00012 -0.00110

S4 moved by -0.00099 -0.01497 0.00001
F1 -0.00005 0.00033 0.00087
F2 -0.00009 0.00007 0.00031
F3 -0.00568 -0.00233 0.00510
F4 -0.00036 0.00013 0.00133
F5 0.00005 0.00036 -0.00026
F6 -0.00062 0.00099 0.00190
F7 0.00018 -0.00067 0.00010
F8 0.00007 -0.00023 0.00037
F9 -0.00028 0.00015 0.00034
F10 -0.00165 -0.00184 0.00112
F11 0.00011 -0.00059 0.00021
F12 0.00095 -0.00012 0.00129
F13 -0.00086 0.00082 0.00067
F14 0.00123 0.00012 0.00121
F15 -0.00055 0.00005 -0.00187
F16 0.00132 0.00067 -0.00123
F17 -0.00217 -0.00151 0.00049
F18 0.00197 0.00018 -0.00033
F19 0.00201 -0.00012 -0.00018
F20 0.00203 -0.00188 0.00171
F21 0.00041 0.00072 -0.00030
F22 -0.00034 0.00062 0.00057
F23 -0.00049 -0.00136 0.00054
F24 0.00079 0.00097 -0.00023
F25 0.00333 0.00015 -0.00073
F26 -0.00039 0.00001 -0.00059
F27 0.00108 -0.00021 -0.00040
F28 -0.00249 0.00086 0.00128
F29 -0.00102 0.00040 0.00023
F30 -0.00028 -0.00001 0.00076
F31 -0.00088 0.00077 -0.00025
F32 0.00039 0.00068 -0.00151
F33 0.00061 0.00134 -0.00018
F34 0.00042 0.00133 0.00123
F35 -0.00068 -0.00145 -0.00040
F36 -0.00014 0.00004 -0.00054
S1 0.00522 0.02267 0.00121
S2 0.03950 -0.04801 -0.01767
S3 -0.00156 -0.00305 -0.00441
S4 -0.03150 0.08757 -0.04630
S5 -0.01033 -0.06463 0.04943
S6 0.00154 0.01391 0.01064
Ca1 0.00332 -0.00006 0.00241
Ca2 -0.00094 -0.00055 -0.00217
Ca3 0.00097 -0.00337 -0.00124
Ca4 0.00173 0.00072 0.00002
Ca5 -0.00263 0.00001 0.00025
Ca6 -0.00074 -0.00415 0.00117
Sc1 -0.00362 -0.00157 0.00435
Sc2 -0.00086 -0.00083 -0.00194
Sc3 0.00022 0.00088 -0.00067
Sc4 0.00179 0.00198 -0.00110
Cr1 0.00348 -0.00004 -0.00201
Cr2 0.00011 0.00153 -0.00071
Cr3 -0.00151 -0.00294 -0.00285
Cr4 -0.00197 0.00050 -0.00100

S4 moved by 0.00208 0.00369 0.01439
F1 -0.00011 0.00013 0.00093
F2 -0.00002 -0.00034 0.00029
F3 -0.00268 -0.00497 0.00220
F4 0.00036 -0.00039 -0.00030
F5 0.00002 0.00068 -0.00083
F6 -0.00039 0.00053 0.00134
F7 0.00002 -0.00010 -0.00011
F8 0.00014 0.00009 0.00019
F9 0.00030 -0.00080 0.00034
F10 -0.00025 -0.00070 0.00066
F11 -0.00001 -0.00007 0.00057
F12 0.00121 0.00071 0.00046
F13 -0.00087 0.00074 0.00044
F14 0.00055 -0.00078 0.00146
F15 -0.00009 -0.00058 -0.00286
F16 0.00151 0.00158 -0.00125
F17 -0.00158 0.00109 0.00065
F18 0.00200 -0.00004 -0.00096
F19 0.00109 0.00112 -0.00052
F20 0.00005 0.00023 -0.00024
F21 0.00147 -0.00029 -0.00018
F22 0.00011 -0.00041 0.00047
F23 -0.00058 -0.00072 0.00056
F24 0.00081 -0.00006 -0.00031
F25 -0.00225 0.00193 0.00086
F26 -0.00027 -0.00004 -0.00042
F27 0.00070 0.00065 -0.00085
F28 -0.00280 0.00066 0.00209
F29 0.00142 0.00061 0.00118
F30 -0.00002 0.00033 0.00060
F31 -0.00066 -0.00017 -0.00025
F32 0.00118 0.00182 -0.00069
F33 0.00048 0.00101 0.00011
F34 0.00017 0.00059 0.00164
F35 -0.00001 -0.00077 -0.00070
F36 -0.00003 0.00057 -0.00037
S1 0.02467 0.02090 0.04977
S2 -0.03572 0.02198 0.02121
S3 -0.01507 0.00470 -0.00162
S4 0.02390 0.02800 -0.17229
S5 -0.00772 -0.06716 0.10907
S6 0.01322 -0.00449 -0.00599
Ca1 0.00245 -0.00298 -0.00093
Ca2 -0.00088 0.00071 -0.00224
Ca3 0.00051 -0.00243 -0.00117
Ca4 -0.00069 -0.00086 -0.00041
Ca5 -0.00374 -0.00070 -0.00202
Ca6 -0.00008 -0.00436 0.00166
Sc1 -0.00138 -0.00242 0.00128
Sc2 -0.00090 0.00069 -0.00001
Sc3 0.00064 -0.00016 -0.00071
Sc4 0.00160 0.00135 0.00012
Cr1 0.00042 0.00298 -0.00135
Cr2 -0.00084 -0.00051 0.00058
Cr3 0.00045 0.00169 -0.00068
Cr4 -0.00162 -0.00079 -0.00048

S4 moved by -0.00208 -0.00369 -0.01439
F1 -0.00010 -0.00005 0.00069
F2 -0.00005 0.00008 -0.00001
F3 0.00159 0.00296 0.00029
F4 0.00046 0.00087 -0.00092
F5 0.00010 0.00024 0.00017
F6 -0.00034 0.00079 0.00109
F7 0.00020 -0.00093 0.00027
F8 -0.00007 -0.00052 0.00054
F9 -0.00046 0.00030 -0.00091
F10 -0.00123 -0.00027 0.00095
F11 -0.00002 -0.00085 0.00041
F12 -0.00119 -0.00146 0.00066
F13 -0.00087 0.00077 0.00076
F14 0.00157 0.00053 0.00051
F15 -0.00048 0.00059 -0.00109
F16 0.00131 0.00018 -0.00040
F17 -0.00108 -0.00071 0.00155
F18 0.00209 0.00073 0.00071
F19 0.00293 -0.00097 -0.00056
F20 0.00179 -0.00184 0.00200
F21 -0.00024 0.00105 -0.00058
F22 -0.00042 0.00076 0.00014
F23 -0.00035 -0.00149 0.00062
F24 0.00093 0.00021 -0.00029
F25 0.00256 -0.00005 -0.00164
F26 -0.00059 -0.00056 -0.00047
F27 0.00115 -0.00053 -0.00001
F28 -0.00220 0.00045 0.00106
F29 -0.00130 0.00000 -0.00009
F30 -0.00037 -0.00009 0.00100
F31 -0.00078 0.00044 -0.00061
F32 -0.00045 0.00027 0.00012
F33 0.00056 0.00088 -0.00077
F34 0.00039 0.00122 0.00099
F35 -0.00098 -0.00143 -0.00056
F36 -0.00005 -0.00006 -0.00031
S1 -0.03014 -0.02018 -0.04604
S2 0.02912 -0.01810 -0.02800
S3 0.01449 0.00107 -0.00272
S4 -0.01873 -0.02963 0.18488
S5 0.00985 0.06722 -0.11915
S6 -0.00916 -0.00163 0.00767
Ca1 0.00418 0.00025 0.00200
Ca2 -0.00087 -0.00040 -0.00143
Ca3 0.00092 -0.00281 -0.00065
Ca4 0.00221 0.00088 -0.00036
Ca5 -0.00159 0.00001 0.00388
Ca6 -0.00166 -0.00197 0.00048
Sc1 -0.00189 0.00102 0.00421
Sc2 -0.00135 0.00010 -0.00157
Sc3 -0.00024 0.00193 -0.00132
Sc4 0.00224 0.00142 -0.00193
Cr1 0.00229 -0.00060 0.00071
Cr2 0.00049 0.00087 -0.00222
Cr3 -0.00194 -0.00215 -0.00210
Cr4 -0.00204 0.00117 -0.00163

S5 moved by 0.01500 0.00000 0.00000
F1 -0.00007 0.00010 0.00071
F2 -0.00016 0.00004 0.00015
F3 0.00243 0.00077 0.00085
F4 0.00035 -0.00055 0.00091
F5 0.00015 -0.00002 0.00004
F6 -0.00028 0.00070 0.00092
F7 0.00017 -0.00101 0.00008
F8 -0.00001 -0.00063 0.00011
F9 -0.00049 -0.00001 -0.00132
F10 -0.00031 -0.00053 0.00037
F11 -0.00022 -0.00086 0.00056
F12 -0.00145 -0.00179 0.00024
F13 -0.00092 0.00075 0.00052
F14 0.00198 0.00081 0.00005
F15 -0.00001 -0.00041 -0.00180
F16 0.00134 0.00102 -0.00144
F17 -0.00097 -0.00062 0.00258
F18 0.00282 0.00133 0.00003
F19 0.00296 -0.00100 -0.00093
F20 0.00102 -0.00071 0.00099
F21 -0.00083 0.00130 -0.00086
F22 -0.00020 0.00063 0.00040
F23 -0.00056 -0.00154 0.00018
F24 0.00093 -0.00001 -0.00018
F25 0.00042 0.00018 -0.00074
F26 -0.00052 -0.00055 -0.00036
F27 0.00138 0.00022 -0.00048
F28 -0.00255 0.00038 0.00163
F29 -0.00045 0.00011 0.00005
F30 -0.00067 -0.00029 0.00097
F31 -0.00079 0.00009 -0.00058
F32 0.00262 0.00588 -0.00006
F33 0.00057 0.00085 -0.00071
F34 0.00029 0.00109 0.00119
F35 -0.00077 -0.00152 -0.00121
F36 0.00011 -0.00060 -0.00042
S1 0.05169 0.05746 0.04204
S2 0.01004 -0.01061 0.01407
S3 0.05091 0.00068 -0.00869
S4 0.02090 0.01237 -0.01309
S5 -0.13607 -0.05878 -0.05135
S6 -0.00156 -0.00795 0.01372
Ca1 0.00194 -0.00128 0.00117
Ca2 -0.00075 -0.00036 -0.00118
Ca3 0.00082 -0.00259 -0.00070
Ca4 0.00068 0.00047 -0.00124
Ca5 -0.00120 0.00037 0.00566
Ca6 -0.00104 -0.00017 0.00121
Sc1 -0.00233 0.00067 0.00359
Sc2 -0.00158 -0.00155 -0.00322
Sc3 0.00044 0.00126 -0.00052
Sc4 0.00175 0.00191 -0.00003
Cr1 0.00183 0.00154 0.00090
Cr2 -0.00129 0.00337 -0.00097
Cr3 -0.00093 -0.00134 -0.00258
Cr4 -0.00145 0.00094 -0.00121

S5 moved by -0.01500 0.00000 0.00000
F1 -0.00013 -0.00001 0.00091
F2 0.00009 -0.00029 0.00013
F3 -0.00357 -0.00267 0.00167
F4 0.00051 0.00100 -0.00217
F5 -0.00004 0.00096 -0.00074
F6 -0.00044 0.00062 0.00151
F7 0.00003 0.00000 0.00008
F8 0.00009 0.00021 0.00061
F9 0.00035 -0.00048 0.00075
F10 -0.00119 -0.00048 0.00123
F11 0.00019 -0.00005 0.00043
F12 0.00151 0.00105 0.00090
F13 -0.00083 0.00076 0.00068
F14 0.00013 -0.00107 0.00191
F15 -0.00057 0.00041 -0.00216
F16 0.00147 0.00075 -0.00024
F17 -0.00171 0.00101 -0.00038
F18 0.00127 -0.00066 -0.00028
F19 0.00104 0.00116 -0.00013
F20 0.00081 -0.00084 0.00077
F21 0.00207 -0.00054 0.00012
F22 -0.00011 -0.00026 0.00021
F23 -0.00036 -0.00066 0.00100
F24 0.00079 0.00021 -0.00039
F25 -0.00014 0.00175 -0.00002
F26 -0.00033 -0.00002 -0.00053
F27 0.00045 -0.00008 -0.00039
F28 -0.00244 0.00073 0.00149
F29 0.00056 0.00045 0.00106
F30 0.00031 0.00053 0.00062
F31 -0.00066 0.00019 -0.00028
F32 -0.00188 -0.00356 -0.00050
F33 0.00047 0.00106 0.00007
F34 0.00026 0.00075 0.00142
F35 -0.00022 -0.00069 -0.00005
F36 -0.00019 0.00115 -0.00026
S1 -0.05952 -0.05954 -0.04049
S2 -0.01660 0.01412 -0.02112
S3 -0.05254 0.00466 0.00411
S4 -0.01681 -0.00873 0.01609
S5 0.14213 0.05684 0.05352
S6 0.00620 0.00196 -0.01203
Ca1 0.00467 -0.00141 -0.00004
Ca2 -0.00099 0.00066 -0.00249
Ca3 0.00060 -0.00268 -0.00110
Ca4 0.00080 -0.00047 0.00043
Ca5 -0.00413 -0.00103 -0.00384
Ca6 -0.00069 -0.00623 0.00094
Sc1 -0.00099 -0.00217 0.00178
Sc2 -0.00068 0.00237 0.00168
Sc3 -0.00003 0.00049 -0.00147
Sc4 0.00207 0.00085 -0.00176
Cr1 0.00089 0.00083 -0.00155
Cr2 0.00091 -0.00311 -0.00057
Cr3 -0.00050 0.00078 -0.00026
Cr4 -0.00221 -0.00059 -0.00089

S5 moved by 0.00099 0.01497 -0.00001
F1 -0.00005 0.00015 0.00102
F2 -0.00018 0.00033 0.00026
F3 0.00023 -0.00061 0.00146
F4 -0.00011 0.00409 -0.00086
F5 0.00023 -0.00048 0.00156
F6 -0.00043 0.00105 0.00142
F7 0.00056 -0.00158 0.00043
F8 -0.00017 -0.00066 0.00087
F9 -0.00048 0.00034 -0.00088
F10 -0.00095 -0.00021 0.00143
F11 0.00014 -0.00106 0.00020
F12 0.00220 -0.00077 0.00262
F13 -0.00085 0.00101 0.00126
F14 0.00199 0.00116 0.00034
F15 -0.00021 -0.00090 -0.00242
F16 0.00174 0.00035 -0.00050
F17 -0.00156 -0.00164 0.00138
F18 0.00232 0.00023 -0.00042
F19 0.00210 -0.00109 0.00034
F20 0.00083 -0.00096 0.00105
F21 -0.00090 0.00173 -0.00120
F22 -0.00013 0.00008 0.00042
F23 -0.00060 -0.00162 0.00079
F24 0.00119 -0.00079 -0.00072
F25 0.00088 0.00325 -0.00034
F26 -0.00078 -0.00087 -0.00105
F27 0.00209 -0.00104 0.00030
F28 -0.00263 0.00038 0.00169
F29 -0.00077 0.00125 -0.00024
F30 -0.00122 -0.00054 0.00131
F31 -0.00082 0.00074 -0.00054
F32 0.00426 0.00821 0.00020
F33 0.00054 0.00082 -0.00122
F34 0.00026 0.00093 0.00141
F35 -0.00094 -0.00174 -0.00033
F36 -0.00017 -0.00150 -0.00057
S1 0.04561 0.09415 0.04169
S2 -0.00595 0.01365 -0.01922
S3 0.01340 -0.01591 -0.00844
S4 -0.00138 0.06472 -0.08285
S5 -0.06386 -0.16882 0.05228
S6 0.00319 -0.00398 0.00933
Ca1 0.00340 -0.00010 0.00032
Ca2 -0.00099 -0.00097 -0.00173
Ca3 0.00093 -0.00271 -0.00072
Ca4 0.00071 0.00219 -0.00020
Ca5 -0.00157 0.00165 0.00427
Ca6 0.00013 -0.00322 0.00198
Sc1 -0.00172 0.00058 0.01061
Sc2 -0.00063 -0.00339 -0.00302
Sc3 -0.00009 0.00209 -0.00255
Sc4 0.00112 0.00329 -0.00120
Cr1 0.00195 -0.00050 0.00020
Cr2 0.00128 0.00634 -0.00640
Cr3 -0.00064 0.00076 -0.00229
Cr4 -0.00231 0.00212 -0.00251

S5 moved by -0.00099 -0.01497 0.00001
F1 -0.00016 -0.00007 0.00060
F2 0.00011 -0.00058 0.00001
F3 -0.00136 -0.00132 0.00104
F4 0.00093 -0.00345 -0.00049
F5 -0.00011 0.00139 -0.00220
F6 -0.00029 0.00027 0.00100
F7 -0.00034 0.00053 -0.00027
F8 0.00024 0.00023 -0.00015
F9 0.00034 -0.00083 0.00030
F10 -0.00055 -0.00078 0.00019
F11 -0.00017 0.00013 0.00079
F12 -0.00224 -0.00004 -0.00155
F13 -0.00089 0.00050 -0.00006
F14 0.00012 -0.00142 0.00162
F15 -0.00037 0.00087 -0.00153
F16 0.00107 0.00141 -0.00117
F17 -0.00110 0.00204 0.00084
F18 0.00177 0.00045 0.00015
F19 0.00192 0.00124 -0.00142
F20 0.00100 -0.00060 0.00071
F21 0.00215 -0.00097 0.00044
F22 -0.00018 0.00028 0.00019
F23 -0.00033 -0.00060 0.00038
F24 0.00055 0.00095 0.00013
F25 -0.00054 -0.00127 -0.00039
F26 -0.00009 0.00027 0.00015
F27 -0.00020 0.00116 -0.00115
F28 -0.00236 0.00073 0.00143
F29 0.00083 -0.00065 0.00133
F30 0.00081 0.00078 0.00030
F31 -0.00063 -0.00044 -0.00033
F32 -0.00337 -0.00576 -0.00069
F33 0.00051 0.00107 0.00054
F34 0.00030 0.00091 0.00121
F35 -0.00004 -0.00048 -0.00095
F36 0.00009 0.00199 -0.00009
S1 -0.05393 -0.09504 -0.03920
S2 -0.00065 -0.01006 0.01206
S3 -0.01441 0.02182 0.00415
S4 0.00526 -0.06140 0.08965
S5 0.06983 0.16481 -0.05491
S6 0.00154 -0.00197 -0.00768
Ca1 0.00322 -0.00257 0.00080
Ca2 -0.00076 0.00127 -0.00193
Ca3 0.00050 -0.00255 -0.00106
Ca4 0.00079 -0.00213 -0.00063
Ca5 -0.00378 -0.00236 -0.00241
Ca6 -0.00190 -0.00305 0.00013
Sc1 -0.00159 -0.00198 -0.00494
Sc2 -0.00162 0.00415 0.00153
Sc3 0.00049 -0.00031 0.00055
Sc4 0.00273 -0.00047 -0.00057
Cr1 0.00077 0.00282 -0.00083
Cr2 -0.00156 -0.00592 0.00453
Cr3 -0.00080 -0.00128 -0.00053
Cr4 -0.00137 -0.00171 0.00037

S5 moved by 0.00208 0.00369 0.01439
F1 -0.00009 0.00011 0.00040
F2 0.00013 0.00046 -0.00079
F3 0.00265 -0.00009 -0.00002
F4 -0.00050 -0.00098 0.00460
F5 0.00001 0.00055 -0.00014
F6 0.00013 0.00012 -0.00059
F7 0.00019 -0.00101 0.00011
F8 -0.00001 -0.00062 0.00005
F9 -0.00061 -0.00018 -0.00210
F10 -0.00053 0.00009 0.00028
F11 -0.00030 -0.00084 0.00084
F12 -0.00186 -0.00223 -0.00065
F13 -0.00086 0.00092 0.00051
F14 0.00139 0.00056 -0.00105
F15 0.00014 -0.00024 -0.00120
F16 0.00124 0.00103 -0.00146
F17 -0.00035 0.00003 0.00342
F18 0.00286 -0.00015 0.00003
F19 0.00240 -0.00053 -0.00061
F20 0.00118 -0.00105 0.00105
F21 -0.00018 0.00093 -0.00125
F22 -0.00032 0.00089 0.00017
F23 -0.00057 -0.00147 0.00002
F24 0.00113 -0.00059 -0.00021
F25 0.00181 0.00014 -0.00042
F26 -0.00085 -0.00106 -0.00025
F27 0.00119 -0.00012 0.00013
F28 -0.00244 0.00040 0.00140
F29 -0.00141 -0.00038 -0.00036
F30 -0.00034 0.00015 0.00112
F31 -0.00072 -0.00033 -0.00100
F32 0.00139 0.00523 0.00140
F33 0.00054 0.00042 -0.00147
F34 0.00036 0.00114 0.00081
F35 -0.00070 -0.00156 -0.00154
F36 0.00013 0.00004 0.00016
S1 0.03577 0.04869 0.04396
S2 0.03655 -0.01624 0.00607
S3 0.02930 -0.00128 -0.00642
S4 -0.01238 -0.03169 0.11149
S5 -0.08028 0.00807 -0.17016
S6 -0.01182 -0.01378 0.00464
Ca1 0.00244 -0.00143 0.00148
Ca2 -0.00076 -0.00039 0.00000
Ca3 0.00097 -0.00234 0.00004
Ca4 0.00118 0.00013 -0.00178
Ca5 -0.00146 0.00096 0.00540
Ca6 -0.00171 0.00075 0.00106
Sc1 -0.00093 0.00513 0.00471
Sc2 -0.00328 0.00005 0.00305
Sc3 0.00047 0.00087 0.00011
Sc4 0.00225 0.00278 -0.00027
Cr1 0.00110 0.00165 0.00321
Cr2 0.00042 -0.00083 -0.00473
Cr3 -0.00195 -0.00151 -0.00174
Cr4 -0.00192 0.00064 -0.00151

S5 moved by -0.00208 -0.00369 -0.01439
F1 -0.00012 -0.00004 0.00121
F2 -0.00020 -0.00071 0.00106
F3 -0.00371 -0.00183 0.00252
F4 0.00139 0.00159 -0.00592
F5 0.00010 0.00036 -0.00053
F6 -0.00085 0.00120 0.00300
F7 0.00002 -0.00005 0.00006
F8 0.00008 0.00018 0.00066
F9 0.00046 -0.00031 0.00148
F10 -0.00095 -0.00107 0.00133
F11 0.00027 -0.00009 0.00016
F12 0.00174 0.00136 0.00171
F13 -0.00088 0.00058 0.00068
F14 0.00074 -0.00080 0.00301
F15 -0.00073 0.00023 -0.00272
F16 0.00157 0.00073 -0.00023
F17 -0.00230 0.00040 -0.00118
F18 0.00123 0.00085 -0.00035
F19 0.00166 0.00065 -0.00050
F20 0.00066 -0.00053 0.00071
F21 0.00140 -0.00014 0.00047
F22 0.00000 -0.00051 0.00044
F23 -0.00036 -0.00076 0.00114
F24 0.00061 0.00074 -0.00037
F25 -0.00146 0.00180 -0.00031
F26 -0.00002 0.00044 -0.00064
F27 0.00068 0.00023 -0.00098
F28 -0.00255 0.00071 0.00173
F29 0.00146 0.00096 0.00146
F30 -0.00005 0.00009 0.00048
F31 -0.00073 0.00061 0.00012
F32 -0.00070 -0.00313 -0.00203
F33 0.00051 0.00147 0.00079
F34 0.00019 0.00070 0.00181
F35 -0.00029 -0.00066 0.00024
F36 -0.00020 0.00046 -0.00082
S1 -0.04612 -0.05162 -0.04306
S2 -0.04253 0.01948 -0.01293
S3 -0.03031 0.00708 0.00196
S4 0.01691 0.03098 -0.10002
S5 0.08734 -0.00497 0.16434
S6 0.01631 0.00768 -0.00293
Ca1 0.00417 -0.00126 -0.00034
Ca2 -0.00100 0.00069 -0.00363
Ca3 0.00046 -0.00291 -0.00183
Ca4 0.00033 -0.00009 0.00094
Ca5 -0.00387 -0.00169 -0.00338
Ca6 -0.00007 -0.00696 0.00100
Sc1 -0.00235 -0.00643 0.00081
Sc2 0.00108 0.00068 -0.00460
Sc3 -0.00007 0.00092 -0.00210
Sc4 0.00162 0.00004 -0.00148
Cr1 0.00159 0.00070 -0.00378
Cr2 -0.00074 0.00123 0.00303
Cr3 0.00047 0.00097 -0.00107
Cr4 -0.00175 -0.00023 -0.00061

S6 moved by 0.01500 0.00000 0.00000
F1 -0.00025 -0.00024 0.00102
F2 0.00004 -0.00063 0.00058
F3 0.00097 -0.00022 0.00161
F4 0.00086 -0.00034 -0.00052
F5 0.00013 0.00020 0.00003
F6 -0.00008 0.00051 0.00128
F7 0.00019 -0.00045 0.00007
F8 -0.00009 -0.00025 0.00051
F9 -0.00024 -0.00037 -0.00036
F10 -0.00010 -0.00169 -0.00104
F11 0.00012 -0.00071 0.00014
F12 0.00007 0.00098 0.00065
F13 -0.00091 0.00059 0.00065
F14 0.00120 0.00000 0.00080
F15 -0.00052 -0.00014 -0.00311
F16 0.00112 0.00097 -0.00063
F17 -0.00163 0.00016 0.00092
F18 0.00348 0.00115 0.00047
F19 0.00207 -0.00018 -0.00088
F20 0.00129 -0.00099 0.00096
F21 0.00061 -0.00037 0.00148
F22 -0.00096 -0.00082 0.00044
F23 -0.00021 -0.00085 0.00093
F24 0.00083 -0.00035 -0.00032
F25 -0.00055 0.00036 -0.00059
F26 -0.00066 -0.00065 -0.00039
F27 0.00098 -0.00016 -0.00032
F28 -0.00242 0.00006 0.00272
F29 -0.00053 0.00000 0.00055
F30 -0.00026 -0.00013 0.00086
F31 -0.00053 -0.00073 -0.00032
F32 0.00028 0.00066 -0.00048
F33 0.00025 0.00085 -0.00016
F34 0.00028 0.00069 0.00160
F35 -0.00038 -0.00077 -0.00092
F36 -0.00015 -0.00018 -0.00057
S1 0.00927 -0.00455 -0.02071
S2 0.04068 0.06504 -0.01523
S3 0.02149 0.00773 0.01454
S4 0.05389 -0.00136 0.00685
S5 -0.00238 -0.00146 -0.01544
S6 -0.12406 -0.06402 0.02845
Ca1 0.00143 -0.00353 0.00056
Ca2 -0.00051 0.00087 -0.00239
Ca3 0.00041 -0.00147 -0.00156
Ca4 0.00108 0.00208 0.00042
Ca5 -0.00114 -0.00111 0.00060
Ca6 -0.00061 -0.00324 0.00168
Sc1 0.00103 -0.00009 0.00326
Sc2 -0.00300 0.00102 -0.00205
Sc3 0.00058 0.00117 -0.00237
Sc4 0.00065 0.00010 -0.00042
Cr1 -0.00071 0.00492 -0.00028
Cr2 -0.00022 0.00125 -0.00085
Cr3 -0.00020 -0.00010 -0.00170
Cr4 -0.00179 0.00072 -0.00105

S6 moved by -0.01500 0.00000 0.00000
F1 0.00005 0.00033 0.00060
F2 -0.00011 0.00038 -0.00031
F3 -0.00210 -0.00169 0.00091
F4 -0.00005 0.00084 -0.00071
F5 -0.00002 0.00073 -0.00071
F6 -0.00065 0.00082 0.00116
F7 0.00002 -0.00058 0.00009
F8 0.00017 -0.00017 0.00020
F9 0.00011 -0.00013 -0.00021
F10 -0.00131 0.00063 0.00265
F11 -0.00015 -0.00019 0.00086
F12 -0.00001 -0.00173 0.00046
F13 -0.00083 0.00093 0.00054
F14 0.00091 -0.00025 0.00115
F15 -0.00005 0.00014 -0.00083
F16 0.00169 0.00080 -0.00106
F17 -0.00103 0.00023 0.00130
F18 0.00060 -0.00049 -0.00073
F19 0.00193 0.00033 -0.00019
F20 0.00053 -0.00055 0.00079
F21 0.00062 0.00112 -0.00226
F22 0.00065 0.00120 0.00016
F23 -0.00072 -0.00137 0.00024
F24 0.00090 0.00055 -0.00026
F25 0.00094 0.00158 -0.00016
F26 -0.00020 0.00008 -0.00050
F27 0.00088 0.00030 -0.00055
F28 -0.00257 0.00106 0.00040
F29 0.00055 0.00059 0.00052
F30 -0.00012 0.00039 0.00073
F31 -0.00092 0.00102 -0.00054
F32 0.00046 0.00145 -0.00008
F33 0.00079 0.00106 -0.00050
F34 0.00028 0.00116 0.00101
F35 -0.00061 -0.00145 -0.00034
F36 0.00007 0.00072 -0.00010
S1 -0.01454 0.00546 0.02536
S2 -0.04896 -0.06477 0.00932
S3 -0.02200 -0.00215 -0.01778
S4 -0.05099 0.00430 -0.00281
S5 0.00537 -0.00360 0.01331
S6 0.13097 0.06195 -0.02899
Ca1 0.00517 0.00086 0.00058
Ca2 -0.00124 -0.00058 -0.00126
Ca3 0.00102 -0.00382 -0.00022
Ca4 0.00041 -0.00212 -0.00126
Ca5 -0.00421 0.00045 0.00123
Ca6 -0.00114 -0.00308 0.00046
Sc1 -0.00433 -0.00134 0.00222
Sc2 0.00076 -0.00024 0.00051
Sc3 -0.00018 0.00058 0.00039
Sc4 0.00319 0.00270 -0.00137
Cr1 0.00338 -0.00264 -0.00046
Cr2 -0.00011 -0.00093 -0.00078
Cr3 -0.00124 -0.00047 -0.00113
Cr4 -0.00188 -0.00038 -0.00105

S6 moved by 0.00099 0.01497 -0.00001
F1 -0.00029 -0.00057 0.00069
F2 0.00000 -0.00045 -0.00002
F3 -0.00010 -0.00060 -0.00008
F4 0.00034 0.00039 -0.00111
F5 0.00012 0.00029 0.00002
F6 -0.00008 0.00026 0.00003
F7 0.00021 -0.00049 0.00013
F8 -0.00010 -0.00025 0.00054
F9 -0.00066 -0.00025 -0.00129
F10 -0.00161 0.00198 -0.00024
F11 -0.00009 -0.00069 0.00058
F12 0.00006 0.00119 0.00060
F13 -0.00087 0.00068 0.00058
F14 0.00107 -0.00029 0.00070
F15 -0.00028 -0.00067 -0.00277
F16 0.00130 0.00079 -0.00042
F17 -0.00117 -0.00036 0.00142
F18 0.00266 0.00077 0.00003
F19 0.00191 0.00040 -0.00073
F20 0.00009 -0.00067 0.00071
F21 0.00047 -0.00047 -0.00060
F22 0.00018 -0.00041 -0.00029
F23 -0.00030 -0.00083 0.00105
F24 0.00118 -0.00121 -0.00025
F25 -0.00037 0.00120 -0.00025
F26 -0.00048 -0.00143 -0.00015
F27 0.00093 0.00004 -0.00019
F28 -0.00249 -0.00048 0.00276
F29 -0.00017 0.00318 0.00526
F30 -0.00019 0.00011 0.00115
F31 -0.00083 -0.00089 -0.00082
F32 0.00023 0.00150 0.00087
F33 0.00063 0.00023 -0.00089
F34 0.00028 0.00044 0.00137
F35 -0.00032 -0.00065 -0.00084
F36 0.00003 0.00009 -0.00016
S1 0.00864 -0.00263 0.01329
S2 0.04238 0.11454 -0.00846
S3 -0.00834 0.02799 0.03071
S4 0.02841 -0.01681 0.00230
S5 -0.00359 -0.00311 -0.01223
S6 -0.06629 -0.12855 -0.03060
Ca1 0.00136 -0.00288 -0.00145
Ca2 -0.00081 0.00098 -0.00119
Ca3 0.00065 -0.00077 -0.00042
Ca4 0.00064 0.00072 -0.00164
Ca5 -0.00201 -0.00090 0.00083
Ca6 -0.00056 -0.00253 0.00170
Sc1 -0.00337 0.00235 0.00114
Sc2 -0.00128 0.00150 0.00047
Sc3 0.00059 0.00159 -0.00239
Sc4 0.00098 0.00041 -0.00026
Cr1 0.00408 0.00405 0.00528
Cr2 -0.00014 -0.00008 -0.00167
Cr3 -0.00063 0.00192 -0.00137
Cr4 -0.00178 0.00035 -0.00144

S6 moved by -0.00099 -0.01497 0.00001
F1 0.00008 0.00065 0.00092
F2 -0.00007 0.00020 0.00029
F3 -0.00100 -0.00138 0.00267
F4 0.00047 0.00012 -0.00013
F5 0.00000 0.00064 -0.00071
F6 -0.00065 0.00106 0.00239
F7 0.00000 -0.00053 0.00003
F8 0.00017 -0.00017 0.00017
F9 0.00052 -0.00024 0.00071
F10 0.00011 -0.00292 0.00189
F11 0.00006 -0.00022 0.00041
F12 -0.00001 -0.00193 0.00053
F13 -0.00087 0.00083 0.00062
F14 0.00104 0.00004 0.00126
F15 -0.00029 0.00068 -0.00118
F16 0.00152 0.00098 -0.00126
F17 -0.00150 0.00074 0.00079
F18 0.00141 -0.00012 -0.00029
F19 0.00209 -0.00023 -0.00033
F20 0.00175 -0.00088 0.00104
F21 0.00076 0.00124 -0.00021
F22 -0.00052 0.00074 0.00092
F23 -0.00063 -0.00138 0.00013
F24 0.00056 0.00138 -0.00033
F25 0.00073 0.00080 -0.00047
F26 -0.00037 0.00082 -0.00073
F27 0.00092 0.00009 -0.00067
F28 -0.00250 0.00160 0.00036
F29 0.00023 -0.00258 -0.00404
F30 -0.00018 0.00013 0.00045
F31 -0.00063 0.00118 -0.00005
F32 0.00051 0.00065 -0.00142
F33 0.00043 0.00165 0.00022
F34 0.00027 0.00140 0.00125
F35 -0.00066 -0.00156 -0.00042
F36 -0.00011 0.00044 -0.00050
S1 -0.01404 0.00377 -0.00830
S2 -0.05408 -0.11626 0.00316
S3 0.00747 -0.02194 -0.03435
S4 -0.02505 0.02041 0.00188
S5 0.00684 -0.00188 0.01023
S6 0.07642 0.12686 0.02881
Ca1 0.00529 0.00022 0.00257
Ca2 -0.00095 -0.00068 -0.00246
Ca3 0.00077 -0.00448 -0.00138
Ca4 0.00084 -0.00069 0.00085
Ca5 -0.00335 0.00025 0.00099
Ca6 -0.00118 -0.00381 0.00046
Sc1 -0.00006 -0.00374 0.00427
Sc2 -0.00093 -0.00070 -0.00197
Sc3 -0.00019 0.00015 0.00041
Sc4 0.00285 0.00238 -0.00154
Cr1 -0.00124 -0.00175 -0.00583
Cr2 -0.00020 0.00039 0.00004
Cr3 -0.00078 -0.00243 -0.00146
Cr4 -0.00189 0.00001 -0.00067

S6 moved by 0.00208 0.00369 0.01439
F1 -0.00009 -0.00015 0.00036
F2 0.00002 -0.00015 -0.00073
F3 -0.00068 -0.00199 0.00291
F4 0.00019 0.00021 -0.00208
F5 -0.00009 0.00094 -0.00120
F6 0.00032 -0.00056 -0.00127
F7 -0.00023 -0.00002 -0.00030
F8 0.00039 0.00003 -0.00016
F9 -0.00110 -0.00079 -0.00203
F10 -0.00131 -0.00112 0.00853
F11 -0.00027 -0.00018 0.00105
F12 -0.00001 -0.00203 -0.00136
F13 -0.00082 0.00081 -0.00014
F14 0.00092 -0.00060 0.00037
F15 -0.00037 -0.00028 -0.00138
F16 0.00065 0.00139 -0.00122
F17 -0.00058 -0.00035 0.00204
F18 0.00126 0.00030 -0.00104
F19 0.00190 0.00089 -0.00047
F20 0.00004 -0.00041 0.00056
F21 0.00015 -0.00022 -0.00156
F22 0.00045 0.00046 -0.00052
F23 -0.00027 -0.00076 -0.00010
F24 0.00101 -0.00054 0.00005
F25 -0.00166 -0.00020 0.00039
F26 -0.00052 -0.00066 0.00007
F27 0.00118 0.00100 -0.00068
F28 -0.00203 0.00048 0.00176
F29 0.00021 0.00527 0.00631
F30 -0.00040 0.00145 0.00044
F31 -0.00078 -0.00212 -0.00080
F32 0.00022 0.00178 0.00200
F33 0.00055 0.00046 -0.00064
F34 0.00017 0.00062 0.00117
F35 -0.00038 -0.00101 -0.00262
F36 0.00016 0.00098 0.00023
S1 -0.03621 0.01527 0.03099
S2 0.01547 0.05120 0.01388
S3 0.01410 0.00837 0.17975
S4 0.00007 -0.01159 -0.00001
S5 0.01193 0.00488 -0.00541
S6 -0.00433 -0.07314 -0.23907
Ca1 0.00394 -0.00643 0.00341
Ca2 -0.00081 0.00093 0.00005
Ca3 0.00053 -0.00169 -0.00019
Ca4 0.00054 -0.00285 -0.00287
Ca5 -0.00337 0.00005 0.00343
Ca6 -0.00183 -0.00229 0.00135
Sc1 -0.00197 0.00168 -0.00064
Sc2 -0.00050 0.00193 0.00338
Sc3 0.00031 0.00016 0.00032
Sc4 0.00332 0.00186 0.00178
Cr1 0.00326 0.01152 0.00472
Cr2 0.00029 -0.00184 -0.00103
Cr3 -0.00081 0.00092 -0.00180
Cr4 -0.00200 -0.00191 0.00000

S6 moved by -0.00208 -0.00369 -0.01439
F1 -0.00012 0.00023 0.00126
F2 -0.00009 -0.00011 0.00099
F3 -0.00044 0.00006 -0.00036
F4 0.00063 0.00029 0.00084
F5 0.00021 -0.00002 0.00051
F6 -0.00102 0.00185 0.00364
F7 0.00044 -0.00101 0.00046
F8 -0.00032 -0.00046 0.00087
F9 0.00093 0.00027 0.00141
F10 -0.00014 0.00013 -0.00649
F11 0.00024 -0.00075 -0.00008
F12 0.00003 0.00132 0.00249
F13 -0.00093 0.00069 0.00134
F14 0.00119 0.00035 0.00156
F15 -0.00018 0.00027 -0.00260
F16 0.00215 0.00040 -0.00046
F17 -0.00210 0.00073 0.00017
F18 0.00286 0.00036 0.00076
F19 0.00212 -0.00077 -0.00065
F20 0.00182 -0.00119 0.00121
F21 0.00108 0.00098 0.00072
F22 -0.00081 -0.00016 0.00117
F23 -0.00065 -0.00145 0.00126
F24 0.00073 0.00068 -0.00063
F25 0.00191 0.00212 -0.00111
F26 -0.00034 0.00003 -0.00095
F27 0.00067 -0.00087 -0.00019
F28 -0.00295 0.00064 0.00139
F29 -0.00013 -0.00448 -0.00504
F30 0.00003 -0.00122 0.00116
F31 -0.00067 0.00232 -0.00006
F32 0.00053 0.00035 -0.00256
F33 0.00049 0.00142 -0.00001
F34 0.00038 0.00121 0.00147
F35 -0.00060 -0.00120 0.00129
F36 -0.00024 -0.00047 -0.00091
S1 0.03176 -0.01490 -0.02700
S2 -0.02196 -0.04777 -0.02071
S3 -0.01378 -0.00192 -0.19939
S4 0.00399 0.01505 0.00375
S5 -0.00926 -0.00979 0.00341
S6 0.00690 0.06647 0.25584
Ca1 0.00267 0.00355 -0.00226
Ca2 -0.00093 -0.00061 -0.00369
Ca3 0.00088 -0.00353 -0.00164
Ca4 0.00095 0.00295 0.00210
Ca5 -0.00193 -0.00070 -0.00151
Ca6 0.00013 -0.00398 0.00082
Sc1 -0.00136 -0.00305 0.00605
Sc2 -0.00174 -0.00113 -0.00485
Sc3 0.00010 0.00158 -0.00231
Sc4 0.00044 0.00094 -0.00350
Cr1 -0.00048 -0.00877 -0.00524
Cr2 -0.00064 0.00219 -0.00060
Cr3 -0.00060 -0.00143 -0.00105
Cr4 -0.00166 0.00230 -0.00211

Ca1 moved by 0.01500 0.00000 0.00000
F1 -0.00362 0.00056 0.00091
F2 0.00015 -0.00086 0.00051
F3 0.00950 -0.00531 -0.01465
F4 0.00033 0.00044 -0.00040
F5 -0.00096 0.00064 -0.00092
F6 0.00025 0.00120 0.00118
F7 0.00313 -0.00210 0.00131
F8 -0.00115 0.00034 -0.00195
F9 0.00036 -0.00138 -0.00009
F10 0.00463 -0.00002 0.00065
F11 0.00021 -0.00063 0.00046
F12 0.00094 -0.00052 0.00010
F13 -0.00021 0.00158 -0.00075
F14 0.00062 0.00002 0.00084
F15 -0.00060 -0.00034 -0.00141
F16 0.04176 -0.00251 0.00682
F17 -0.00196 0.00020 0.00287
F18 0.00244 0.00086 -0.00034
F19 -0.00050 0.00143 0.00085
F20 0.00316 -0.00047 0.00075
F21 0.00102 0.00032 -0.00060
F22 -0.00327 0.00078 0.00027
F23 0.00775 -0.00440 -0.00083
F24 0.00011 0.00241 0.00021
F25 0.00036 0.00107 -0.00031
F26 -0.00067 -0.00015 -0.00068
F27 0.00085 0.00018 -0.00053
F28 0.00800 0.01171 0.00624
F29 -0.00004 0.00071 0.00040
F30 0.00009 0.00027 0.00067
F31 -0.00013 0.00034 -0.00043
F32 0.00033 0.00126 -0.00013
F33 -0.00004 0.00104 -0.00035
F34 0.00316 0.00346 0.00091
F35 0.01050 0.00337 0.00035
F36 -0.00023 0.00033 -0.00015
S1 -0.00265 0.00074 0.00257
S2 -0.00443 0.00319 -0.00425
S3 -0.00022 0.00325 -0.00322
S4 0.00628 0.00142 0.00047
S5 0.00008 -0.00232 -0.00174
S6 0.00039 -0.00482 0.00225
Ca1 -0.12163 -0.00107 0.01299
Ca2 -0.00127 -0.00137 -0.00115
Ca3 0.00180 0.00302 0.00207
Ca4 0.00116 0.00053 -0.00107
Ca5 -0.00084 0.00225 0.00357
Ca6 -0.00015 -0.00233 0.00042
Sc1 -0.00046 -0.00192 0.00291
Sc2 -0.00106 0.00001 -0.00111
Sc3 0.04929 -0.00262 0.00032
Sc4 -0.00728 -0.00492 -0.00864
Cr1 -0.00102 0.00103 -0.00053
Cr2 -0.00002 -0.00004 -0.00124
Cr3 -0.00013 -0.01029 -0.00735
Cr4 -0.00388 0.00045 0.00096

Ca1 moved by -0.01500 0.00000 0.00000
F1 0.00341 -0.00039 0.00072
F2 -0.00023 0.00063 -0.00023
F3 -0.01070 0.00309 0.01679
F4 0.00048 0.00007 -0.00082
F5 0.00106 0.00033 0.00017
F6 -0.00100 0.00015 0.00130
F7 -0.00293 0.00107 -0.00115
F8 0.00125 -0.00075 0.00258
F9 -0.00045 0.00088 -0.00045
F10 -0.00610 -0.00101 0.00104
F11 -0.00023 -0.00029 0.00051
F12 -0.00088 -0.00022 0.00105
F13 -0.00151 -0.00006 0.00193
F14 0.00149 -0.00027 0.00113
F15 0.00002 0.00033 -0.00255
F16 -0.03444 0.00309 -0.00693
F17 -0.00069 0.00018 -0.00068
F18 0.00163 -0.00019 0.00010
F19 0.00450 -0.00129 -0.00196
F20 -0.00135 -0.00110 0.00102
F21 0.00023 0.00045 -0.00015
F22 0.00300 -0.00038 0.00038
F23 -0.00967 0.00217 0.00287
F24 0.00164 -0.00225 -0.00079
F25 -0.00001 0.00088 -0.00047
F26 -0.00018 -0.00042 -0.00021
F27 0.00101 -0.00004 -0.00034
F28 -0.01410 -0.01184 -0.00297
F29 0.00008 -0.00012 0.00069
F30 -0.00047 -0.00002 0.00092
F31 -0.00132 0.00002 -0.00042
F32 0.00042 0.00087 -0.00047
F33 0.00109 0.00088 -0.00028
F34 -0.00259 -0.00164 0.00174
F35 -0.01155 -0.00556 -0.00148
F36 0.00014 0.00019 -0.00054
S1 -0.00248 0.00003 0.00218
S2 -0.00200 0.00028 -0.00298
S3 -0.00059 0.00248 -0.00101
S4 -0.00253 0.00208 0.00338
S5 0.00280 -0.00269 -0.00024
S6 0.00414 -0.00113 -0.00057
Ca1 0.12575 0.00152 -0.01464
Ca2 -0.00050 0.00162 -0.00255
Ca3 -0.00033 -0.00838 -0.00393
Ca4 0.00034 -0.00051 0.00026
Ca5 -0.00456 -0.00289 -0.00175
Ca6 -0.00158 -0.00396 0.00178
Sc1 -0.00288 0.00045 0.00256
Sc2 -0.00118 0.00074 -0.00046
Sc3 -0.04870 0.00397 -0.00191
Sc4 0.01129 0.00778 0.00680
Cr1 0.00371 0.00104 -0.00015
Cr2 -0.00031 0.00035 -0.00033
Cr3 -0.00141 0.00988 0.00453
Cr4 0.00017 -0.00010 -0.00302

Ca1 moved by 0.00099 0.01497 -0.00001
F1 -0.00152 -0.00427 0.00238
F2 -0.00096 -0.00655 0.00302
F3 -0.00664 0.00993 0.01740
F4 0.00068 -0.00250 -0.00156
F5 0.00058 -0.00159 0.00493
F6 0.00124 -0.00536 -0.00296
F7 -0.00130 0.00534 0.00097
F8 -0.00075 0.00206 0.00369
F9 -0.00211 -0.00543 -0.00160
F10 -0.00046 0.04561 -0.02120
F11 0.00010 0.00060 0.00072
F12 -0.00146 0.00098 -0.00394
F13 -0.00016 -0.00052 0.00528
F14 0.00098 -0.00344 0.00092
F15 0.00054 0.00188 -0.00599
F16 -0.00795 0.01119 -0.00307
F17 0.00002 0.00115 -0.00431
F18 0.00314 -0.00248 -0.00163
F19 0.00206 0.00213 -0.00212
F20 -0.00163 -0.00192 -0.00302
F21 0.00093 -0.00301 -0.00040
F22 0.00131 -0.00080 -0.00246
F23 0.00534 0.01408 0.00329
F24 0.00285 -0.00666 -0.00134
F25 -0.00452 -0.00261 0.00313
F26 -0.00145 -0.00378 -0.00047
F27 0.00143 -0.00061 0.00043
F28 0.00614 0.02137 0.00701
F29 0.00529 -0.00379 0.00419
F30 -0.00079 -0.00055 0.00166
F31 -0.00086 -0.01233 -0.00051
F32 0.00034 -0.00019 0.00179
F33 0.00022 -0.00335 -0.00132
F34 0.00279 -0.00971 -0.00354
F35 0.00669 0.01489 0.00080
F36 0.00000 0.00032 -0.00038
S1 -0.00277 0.00029 0.00294
S2 -0.00235 0.00197 -0.00068
S3 0.00031 0.00399 -0.00187
S4 0.00282 0.00041 0.00039
S5 0.00142 -0.00126 -0.00145
S6 -0.00008 -0.00453 -0.00361
Ca1 -0.00561 -0.13473 -0.00537
Ca2 -0.00091 0.01339 -0.00441
Ca3 0.00359 0.01340 0.00290
Ca4 0.00115 -0.00079 0.00364
Ca5 0.00255 0.00610 0.00810
Ca6 -0.00072 -0.00724 0.00446
Sc1 -0.00224 0.01087 -0.00075
Sc2 -0.00145 0.01255 0.00129
Sc3 0.00877 -0.00675 -0.02213
Sc4 -0.00872 -0.00887 0.01770
Cr1 0.00314 0.03711 -0.00616
Cr2 -0.00022 0.00356 -0.00491
Cr3 -0.00731 0.01214 0.01710
Cr4 -0.00129 -0.00171 -0.00698

Ca1 moved by -0.00099 -0.01497 0.00001
F1 0.00127 0.00425 -0.00080
F2 0.00091 0.00631 -0.00277
F3 0.00575 -0.01192 -0.01553
F4 0.00014 0.00297 0.00030
F5 -0.00045 0.00247 -0.00556
F6 -0.00196 0.00663 0.00535
F7 0.00153 -0.00640 -0.00076
F8 0.00081 -0.00251 -0.00292
F9 0.00194 0.00490 0.00101
F10 -0.00103 -0.04231 0.02055
F11 -0.00013 -0.00153 0.00028
F12 0.00152 -0.00170 0.00505
F13 -0.00160 0.00200 -0.00415
F14 0.00113 0.00319 0.00102
F15 -0.00112 -0.00188 0.00204
F16 0.01086 -0.00936 0.00145
F17 -0.00269 -0.00077 0.00655
F18 0.00095 0.00319 0.00135
F19 0.00194 -0.00193 0.00106
F20 0.00346 0.00034 0.00482
F21 0.00031 0.00377 -0.00038
F22 -0.00161 0.00115 0.00308
F23 -0.00619 -0.01628 -0.00215
F24 -0.00112 0.00681 0.00077
F25 0.00480 0.00454 -0.00383
F26 0.00060 0.00317 -0.00040
F27 0.00042 0.00072 -0.00128
F28 -0.01275 -0.02176 -0.00385
F29 -0.00517 0.00435 -0.00305
F30 0.00040 0.00079 -0.00006
F31 -0.00058 0.01261 -0.00034
F32 0.00041 0.00233 -0.00233
F33 0.00082 0.00524 0.00067
F34 -0.00231 0.01167 0.00629
F35 -0.00739 -0.01614 -0.00107
F36 -0.00007 0.00019 -0.00029
S1 -0.00238 0.00049 0.00180
S2 -0.00406 0.00152 -0.00654
S3 -0.00110 0.00176 -0.00237
S4 0.00094 0.00307 0.00346
S5 0.00147 -0.00374 -0.00053
S6 0.00455 -0.00148 0.00523
Ca1 0.01344 0.12775 0.00847
Ca2 -0.00079 -0.01310 0.00080
Ca3 -0.00226 -0.01868 -0.00472
Ca4 0.00034 0.00083 -0.00448
Ca5 -0.00783 -0.00680 -0.00617
Ca6 -0.00101 0.00091 -0.00233
Sc1 -0.00109 -0.01229 0.00613
Sc2 -0.00082 -0.01174 -0.00274
Sc3 -0.00856 0.00889 0.02006
Sc4 0.01247 0.01145 -0.01952
Cr1 -0.00039 -0.03442 0.00534
Cr2 -0.00012 -0.00319 0.00326
Cr3 0.00594 -0.01249 -0.02012
Cr4 -0.00237 0.00217 0.00486

Ca1 moved by 0.00208 0.00369 0.01439
F1 -0.00026 0.00468 0.00502
F2 -0.00058 -0.00126 0.00250
F3 -0.01502 0.01137 0.04597
F4 0.00056 0.00113 -0.00217
F5 -0.00001 0.00378 -0.00384
F6 -0.00100 -0.00099 0.00452
F7 -0.00145 0.00485 -0.00852
F8 -0.00022 0.00162 -0.00278
F9 0.00135 -0.00293 0.00411
F10 -0.00007 -0.00962 0.01247
F11 0.00002 -0.00158 -0.00384
F12 -0.00430 -0.00299 -0.00675
F13 -0.00135 0.00406 0.00062
F14 0.00089 -0.00162 0.00114
F15 0.00157 0.00009 -0.01107
F16 0.01864 0.00158 0.01024
F17 0.00026 -0.00062 -0.00609
F18 0.00358 -0.00730 -0.00207
F19 0.00451 -0.00255 -0.00479
F20 -0.00270 -0.00399 -0.00195
F21 0.00069 -0.00143 -0.00112
F22 0.00335 -0.00190 0.00061
F23 -0.00160 0.00716 0.01050
F24 0.00301 -0.00694 -0.00197
F25 -0.00039 0.00124 0.00090
F26 -0.00058 -0.00136 -0.00111
F27 -0.00096 0.00197 -0.00217
F28 -0.00127 0.01033 0.01537
F29 0.00086 0.00053 0.00188
F30 0.00137 0.00181 -0.00097
F31 -0.00065 -0.00092 0.00083
F32 0.00052 0.00204 -0.00374
F33 0.00045 0.00045 0.00168
F34 0.00065 -0.00510 0.00703
F35 0.00546 0.00758 0.00916
F36 -0.00019 0.00005 -0.00293
S1 -0.00276 0.00006 0.00122
S2 -0.00327 0.00346 -0.00228
S3 -0.00191 0.00299 -0.00229
S4 0.00340 -0.00045 0.00029
S5 0.00186 -0.00244 -0.00029
S6 0.00144 -0.00551 0.00324
Ca1 -0.00184 -0.04141 -0.12102
Ca2 -0.00187 0.00119 -0.00767
Ca3 0.00341 0.00240 -0.00628
Ca4 0.00104 0.00204 0.00836
Ca5 0.00306 0.01294 0.00547
Ca6 0.00022 -0.00137 0.01175
Sc1 -0.00310 0.00155 0.00191
Sc2 -0.00120 0.00541 -0.00107
Sc3 0.00558 -0.02258 -0.00942
Sc4 -0.01109 0.01437 0.03573
Cr1 0.00018 -0.00080 -0.00913
Cr2 -0.00047 -0.00324 0.00564
Cr3 -0.00901 0.02664 0.01021
Cr4 0.00136 -0.00846 0.00899

Ca1 moved by -0.00208 -0.00369 -0.01439
F1 0.00002 -0.00466 -0.00340
F2 0.00051 0.00098 -0.00220
F3 0.01564 -0.01516 -0.04708
F4 0.00025 -0.00064 0.00095
F5 0.00014 -0.00288 0.00324
F6 0.00025 0.00233 -0.00204
F7 0.00169 -0.00581 0.00858
F8 0.00025 -0.00202 0.00355
F9 -0.00148 0.00243 -0.00462
F10 -0.00137 0.00870 -0.01064
F11 -0.00007 0.00068 0.00483
F12 0.00434 0.00224 0.00786
F13 -0.00039 -0.00253 0.00061
F14 0.00122 0.00137 0.00083
F15 -0.00213 -0.00009 0.00709
F16 -0.01531 -0.00004 -0.01198
F17 -0.00294 0.00103 0.00831
F18 0.00051 0.00793 0.00182
F19 -0.00050 0.00272 0.00374
F20 0.00455 0.00248 0.00372
F21 0.00055 0.00217 0.00038
F22 -0.00369 0.00228 -0.00002
F23 0.00009 -0.00921 -0.00862
F24 -0.00130 0.00716 0.00139
F25 0.00074 0.00071 -0.00167
F26 -0.00026 0.00080 0.00020
F27 0.00280 -0.00183 0.00131
F28 -0.00385 -0.00931 -0.01210
F29 -0.00081 0.00007 -0.00081
F30 -0.00174 -0.00156 0.00257
F31 -0.00080 0.00126 -0.00169
F32 0.00022 0.00009 0.00316
F33 0.00059 0.00145 -0.00235
F34 -0.00009 0.00696 -0.00451
F35 -0.00603 -0.00814 -0.00880
F36 0.00011 0.00049 0.00226
S1 -0.00239 0.00070 0.00350
S2 -0.00314 -0.00001 -0.00504
S3 0.00112 0.00275 -0.00196
S4 0.00032 0.00399 0.00360
S5 0.00104 -0.00257 -0.00167
S6 0.00306 -0.00044 -0.00159
Ca1 0.00646 0.03906 0.12328
Ca2 0.00012 -0.00086 0.00399
Ca3 -0.00199 -0.00764 0.00458
Ca4 0.00045 -0.00205 -0.00916
Ca5 -0.00834 -0.01352 -0.00368
Ca6 -0.00194 -0.00497 -0.00961
Sc1 -0.00021 -0.00304 0.00360
Sc2 -0.00105 -0.00458 -0.00055
Sc3 -0.00511 0.02442 0.00712
Sc4 0.01465 -0.01146 -0.03726
Cr1 0.00254 0.00293 0.00846
Cr2 0.00013 0.00358 -0.00730
Cr3 0.00770 -0.02746 -0.01310
Cr4 -0.00497 0.00874 -0.01110

Ca2 moved by 0.01500 0.00000 0.00000
F1 0.01415 0.00421 -0.00321
F2 0.00055 -0.00818 0.00282
F3 -0.00037 -0.00015 0.00122
F4 -0.00237 0.00130 0.00089
F5 -0.00255 0.00148 -0.00266
F6 -0.00476 -0.00196 0.00118
F7 -0.00004 -0.00041 0.00000
F8 0.00119 -0.00013 -0.00100
F9 0.00585 -0.00222 0.00020
F10 -0.00102 -0.00358 0.00083
F11 -0.00004 -0.00029 0.00069
F12 0.00016 -0.00065 0.00059
F13 0.00561 0.00113 0.00056
F14 0.00249 -0.00224 0.00199
F15 -0.00033 -0.00017 -0.00196
F16 0.00406 -0.00166 0.00021
F17 -0.00072 0.00030 -0.00011
F18 0.00052 -0.00248 0.00075
F19 0.00199 -0.00015 -0.00075
F20 0.00024 -0.00061 0.00014
F21 0.00629 -0.00124 -0.00141
F22 0.00042 -0.00062 0.00203
F23 -0.00262 -0.00324 0.00041
F24 0.00335 -0.00213 0.00054
F25 0.00391 0.00157 -0.00192
F26 -0.00266 -0.00142 0.00106
F27 0.00134 -0.00028 -0.00059
F28 -0.00743 0.00075 0.00327
F29 -0.00446 0.00178 -0.00031
F30 -0.00061 0.00038 0.00109
F31 0.00092 -0.00522 -0.00228
F32 0.00033 0.00136 0.00205
F33 0.01317 0.00104 -0.00113
F34 0.00956 -0.00426 0.00321
F35 -0.00042 -0.00177 -0.00052
F36 -0.00011 0.00011 -0.00039
S1 -0.00243 0.00046 0.00220
S2 -0.00326 0.00162 -0.00362
S3 -0.00090 0.00308 -0.00250
S4 0.00186 0.00181 0.00190
S5 0.00157 -0.00262 -0.00085
S6 0.00261 -0.00295 0.00082
Ca1 0.00293 -0.00139 -0.00042
Ca2 -0.11276 -0.00366 0.00384
Ca3 0.02652 -0.00680 0.00300
Ca4 0.00125 0.00073 -0.00085
Ca5 -0.00962 -0.00030 0.00114
Ca6 -0.00096 -0.00271 0.00164
Sc1 -0.00370 -0.00745 -0.01211
Sc2 0.04338 0.01508 -0.01191
Sc3 0.00918 0.01768 0.00506
Sc4 0.00278 0.00316 -0.00031
Cr1 0.00363 0.01618 0.00533
Cr2 0.00135 -0.00063 -0.00076
Cr3 -0.00606 -0.00030 0.00337
Cr4 -0.00311 -0.00131 -0.00243

Ca2 moved by -0.01500 0.00000 0.00000
F1 -0.01285 -0.00279 0.00465
F2 -0.00302 0.00822 -0.00226
F3 -0.00076 -0.00174 0.00130
F4 0.00319 -0.00083 -0.00220
F5 0.00267 -0.00058 0.00192
F6 0.00402 0.00337 0.00130
F7 0.00022 -0.00058 0.00016
F8 -0.00108 -0.00028 0.00170
F9 -0.00604 0.00163 -0.00082
F10 -0.00048 0.00258 0.00078
F11 0.00000 -0.00060 0.00033
F12 -0.00011 -0.00007 0.00053
F13 -0.00733 0.00043 0.00068
F14 0.00033 0.00138 0.00047
F15 -0.00024 0.00017 -0.00200
F16 -0.00121 0.00342 -0.00189
F17 -0.00193 0.00010 0.00230
F18 0.00355 0.00321 -0.00104
F19 0.00203 0.00031 -0.00033
F20 0.00157 -0.00096 0.00163
F21 -0.00533 0.00183 0.00086
F22 -0.00068 0.00098 -0.00139
F23 0.00168 0.00100 0.00075
F24 -0.00160 0.00229 -0.00112
F25 -0.00361 0.00037 0.00117
F26 0.00182 0.00084 -0.00193
F27 0.00055 0.00039 -0.00026
F28 0.00242 0.00032 -0.00013
F29 0.00454 -0.00119 0.00144
F30 0.00020 -0.00015 0.00052
F31 -0.00278 0.00541 0.00107
F32 0.00042 0.00077 -0.00262
F33 -0.01132 0.00058 -0.00044
F34 -0.00897 0.00621 -0.00077
F35 -0.00057 -0.00044 -0.00075
F36 0.00003 0.00040 -0.00029
S1 -0.00272 0.00031 0.00254
S2 -0.00316 0.00187 -0.00363
S3 0.00010 0.00266 -0.00174
S4 0.00190 0.00169 0.00195
S5 0.00132 -0.00238 -0.00113
S6 0.00188 -0.00304 0.00082
Ca1 0.00370 -0.00132 0.00154
Ca2 0.11076 0.00366 -0.00691
Ca3 -0.02510 0.00169 -0.00516
Ca4 0.00025 -0.00070 0.00003
Ca5 0.00425 -0.00030 0.00064
Ca6 -0.00078 -0.00361 0.00052
Sc1 0.00033 0.00600 0.01751
Sc2 -0.04570 -0.01476 0.01085
Sc3 -0.00882 -0.01573 -0.00698
Sc4 0.00105 -0.00042 -0.00145
Cr1 -0.00077 -0.01389 -0.00603
Cr2 -0.00169 0.00100 -0.00079
Cr3 0.00455 -0.00029 -0.00607
Cr4 -0.00055 0.00158 0.00018

Ca2 moved by 0.00099 0.01497 -0.00001
F1 0.01084 0.01371 -0.00150
F2 -0.00122 0.01611 -0.00464
F3 0.00005 -0.00495 0.00280
F4 -0.00043 0.00731 0.00437
F5 -0.00132 0.00229 -0.00586
F6 -0.00193 -0.00044 0.00038
F7 0.00255 -0.00657 0.00006
F8 -0.00108 -0.00375 -0.00204
F9 -0.00643 -0.01091 -0.00691
F10 -0.00189 -0.00826 0.00062
F11 0.00004 -0.00398 -0.00311
F12 -0.00033 -0.00363 0.00245
F13 -0.00174 0.01099 0.00074
F14 0.00385 0.01019 0.00053
F15 -0.00046 -0.00179 -0.00066
F16 0.00280 -0.00536 0.00068
F17 -0.00257 -0.00118 0.00550
F18 0.00159 -0.00589 0.00249
F19 0.00368 -0.00432 0.00139
F20 0.00354 -0.00068 0.00357
F21 -0.00187 0.00864 -0.00192
F22 -0.00239 0.00042 0.00319
F23 -0.00330 -0.00722 -0.00059
F24 -0.00127 0.00699 -0.00040
F25 0.00283 0.00153 -0.00520
F26 0.00087 0.00361 -0.00250
F27 -0.00206 0.00196 -0.00303
F28 -0.00322 -0.00273 0.00345
F29 -0.00403 0.00106 -0.00336
F30 0.00277 0.00199 -0.00171
F31 -0.00362 0.00981 -0.00232
F32 0.00045 0.00232 -0.00491
F33 -0.00018 0.01131 -0.00004
F34 -0.00642 0.02296 -0.00736
F35 -0.00298 -0.00684 0.00001
F36 -0.00024 0.00046 -0.00104
S1 -0.00213 0.00090 0.00287
S2 -0.00349 0.00144 -0.00421
S3 -0.00041 0.00242 -0.00273
S4 0.00154 0.00249 0.00236
S5 0.00094 -0.00359 -0.00120
S6 0.00300 -0.00221 0.00131
Ca1 0.00177 0.01201 -0.00166
Ca2 -0.01232 -0.10753 0.02207
Ca3 0.00052 -0.01828 -0.00725
Ca4 0.00029 0.00013 -0.00086
Ca5 -0.00392 0.02243 -0.01267
Ca6 -0.00013 0.00194 -0.00006
Sc1 -0.00297 -0.00818 0.01698
Sc2 0.00354 -0.01301 -0.00990
Sc3 0.01120 0.02207 0.00576
Sc4 0.00234 0.01488 -0.00246
Cr1 0.01543 0.01131 0.01787
Cr2 0.00034 -0.00696 0.00476
Cr3 0.00290 0.00191 -0.02155
Cr4 -0.00313 0.01073 0.01743

Ca2 moved by -0.00099 -0.01497 0.00001
F1 -0.00974 -0.01259 0.00304
F2 0.00111 -0.01642 0.00498
F3 -0.00118 0.00305 -0.00025
F4 0.00125 -0.00680 -0.00558
F5 0.00141 -0.00134 0.00514
F6 0.00124 0.00172 0.00204
F7 -0.00234 0.00554 0.00008
F8 0.00116 0.00332 0.00273
F9 0.00635 0.01010 0.00638
F10 0.00040 0.00723 0.00100
F11 -0.00007 0.00307 0.00409
F12 0.00038 0.00290 -0.00135
F13 -0.00011 -0.00842 0.00152
F14 -0.00131 -0.01091 0.00180
F15 -0.00011 0.00179 -0.00332
F16 -0.00002 0.00710 -0.00236
F17 -0.00010 0.00158 -0.00329
F18 0.00251 0.00650 -0.00275
F19 0.00032 0.00448 -0.00249
F20 -0.00169 -0.00087 -0.00180
F21 0.00282 -0.00842 0.00177
F22 0.00207 -0.00003 -0.00256
F23 0.00237 0.00500 0.00176
F24 0.00298 -0.00678 -0.00020
F25 -0.00253 0.00038 0.00449
F26 -0.00172 -0.00419 0.00158
F27 0.00389 -0.00182 0.00215
F28 -0.00176 0.00386 -0.00031
F29 0.00417 -0.00052 0.00448
F30 -0.00313 -0.00174 0.00329
F31 0.00204 -0.00969 0.00131
F32 0.00029 -0.00020 0.00431
F33 0.00128 -0.00943 -0.00074
F34 0.00649 -0.02005 0.00864
F35 0.00201 0.00464 -0.00129
F36 0.00016 0.00007 0.00036
S1 -0.00302 -0.00013 0.00186
S2 -0.00293 0.00204 -0.00303
S3 -0.00040 0.00333 -0.00152
S4 0.00221 0.00102 0.00149
S5 0.00195 -0.00141 -0.00078
S6 0.00149 -0.00377 0.00032
Ca1 0.00480 -0.01467 0.00274
Ca2 0.00977 0.10615 -0.02626
Ca3 0.00093 0.01284 0.00550
Ca4 0.00120 -0.00012 0.00007
Ca5 -0.00138 -0.02329 0.01471
Ca6 -0.00160 -0.00827 0.00224
Sc1 -0.00033 0.00686 -0.01139
Sc2 -0.00583 0.01407 0.00829
Sc3 -0.01064 -0.02028 -0.00768
Sc4 0.00147 -0.01207 0.00071
Cr1 -0.01291 -0.00884 -0.01876
Cr2 -0.00068 0.00726 -0.00637
Cr3 -0.00436 -0.00251 0.01864
Cr4 -0.00054 -0.01034 -0.01943

Ca2 moved by 0.00208 0.00369 0.01439
F1 0.00326 0.00509 0.01053
F2 0.00029 -0.00048 0.01320
F3 -0.00126 0.00372 0.00188
F4 0.00006 0.00014 -0.00325
F5 0.00007 -0.00078 -0.00095
F6 -0.00407 0.00254 0.01203
F7 0.00260 -0.00575 0.00027
F8 -0.00264 -0.00397 0.00017
F9 0.00030 -0.00742 0.00795
F10 -0.00168 -0.00783 0.00108
F11 0.00038 -0.00513 -0.00611
F12 -0.00048 -0.00087 0.00009
F13 -0.00222 0.00405 0.00685
F14 0.00179 0.00180 0.00956
F15 0.00004 -0.00005 -0.00428
F16 0.00313 -0.00116 0.00239
F17 -0.00048 0.00163 -0.00492
F18 0.00247 0.00335 -0.00043
F19 0.00211 -0.00002 -0.00079
F20 -0.00114 0.00092 -0.00242
F21 0.00257 0.00299 0.01013
F22 0.00147 0.00276 -0.00099
F23 -0.00103 -0.00219 0.00247
F24 0.00103 0.00212 -0.00512
F25 0.00009 -0.00237 -0.00327
F26 0.00084 0.00184 -0.00558
F27 -0.00240 -0.00015 -0.00416
F28 -0.00569 0.00225 0.00658
F29 0.00003 -0.00288 -0.00152
F30 0.00282 0.00039 -0.00262
F31 -0.00452 -0.00563 0.00508
F32 0.00058 0.00075 -0.01075
F33 -0.00529 0.00429 0.00938
F34 0.00586 -0.00795 0.01485
F35 -0.00097 -0.00176 0.00196
F36 -0.00040 -0.00213 -0.00350
S1 -0.00244 -0.00009 0.00100
S2 -0.00303 0.00173 -0.00454
S3 -0.00106 0.00200 -0.00153
S4 0.00194 0.00227 0.00153
S5 0.00196 -0.00274 0.00069
S6 0.00193 -0.00214 0.00273
Ca1 0.00355 -0.00062 -0.00537
Ca2 -0.01204 -0.00437 -0.09787
Ca3 0.00801 -0.01494 -0.00694
Ca4 0.00013 -0.00148 0.00803
Ca5 -0.00359 -0.00725 -0.00682
Ca6 0.00045 -0.00095 0.00568
Sc1 -0.00634 0.00922 0.02862
Sc2 -0.00092 -0.00881 -0.01246
Sc3 0.00634 0.01014 -0.01078
Sc4 0.00162 0.00364 -0.00182
Cr1 0.01093 0.02585 -0.00113
Cr2 0.00068 0.00229 0.01083
Cr3 -0.00273 -0.01341 0.01374
Cr4 -0.00273 0.01753 0.02062

Ca2 moved by -0.00208 -0.00369 -0.01439
F1 -0.00343 -0.00487 -0.00895
F2 -0.00034 0.00017 -0.01291
F3 0.00014 -0.00565 0.00063
F4 0.00074 0.00041 0.00207
F5 0.00005 0.00169 0.00032
F6 0.00336 -0.00124 -0.00966
F7 -0.00237 0.00468 -0.00010
F8 0.00268 0.00352 0.00056
F9 -0.00051 0.00681 -0.00867
F10 0.00019 0.00686 0.00052
F11 -0.00042 0.00419 0.00710
F12 0.00053 0.00013 0.00105
F13 0.00029 -0.00112 -0.00441
F14 0.00057 -0.00230 -0.00745
F15 -0.00061 0.00003 0.00033
F16 -0.00033 0.00294 -0.00407
F17 -0.00218 -0.00125 0.00713
F18 0.00163 -0.00273 0.00019
F19 0.00191 0.00016 -0.00027
F20 0.00297 -0.00249 0.00418
F21 -0.00153 -0.00258 -0.01051
F22 -0.00179 -0.00240 0.00159
F23 0.00012 -0.00002 -0.00129
F24 0.00069 -0.00197 0.00458
F25 0.00024 0.00435 0.00254
F26 -0.00170 -0.00244 0.00468
F27 0.00423 0.00025 0.00328
F28 0.00072 -0.00111 -0.00347
F29 0.00005 0.00347 0.00260
F30 -0.00318 -0.00015 0.00420
F31 0.00243 0.00564 -0.00680
F32 0.00016 0.00139 0.01018
F33 0.00727 -0.00276 -0.01103
F34 -0.00555 0.01054 -0.01280
F35 -0.00003 -0.00046 -0.00323
F36 0.00032 0.00263 0.00283
S1 -0.00270 0.00087 0.00374
S2 -0.00339 0.00175 -0.00271
S3 0.00025 0.00374 -0.00272
S4 0.00182 0.00124 0.00233
S5 0.00093 -0.00228 -0.00266
S6 0.00255 -0.00384 -0.00108
Ca1 0.00305 -0.00209 0.00651
Ca2 0.01039 0.00369 0.09516
Ca3 -0.00667 0.00975 0.00530
Ca4 0.00136 0.00152 -0.00884
Ca5 -0.00174 0.00670 0.00858
Ca6 -0.00218 -0.00535 -0.00354
Sc1 0.00315 -0.01074 -0.02326
Sc2 -0.00129 0.00967 0.01070
Sc3 -0.00594 -0.00851 0.00865
Sc4 0.00219 -0.00080 -0.00001
Cr1 -0.00827 -0.02372 0.00055
Cr2 -0.00099 -0.00196 -0.01246
Cr3 0.00126 0.01300 -0.01655
Cr4 -0.00096 -0.01697 -0.02263

Ca3 moved by 0.01500 0.00000 0.00000
F1 0.00942 0.00414 -0.00009
F2 0.00888 0.00183 0.00054
F3 -0.00297 -0.00265 0.00211
F4 0.00092 -0.00087 -0.00188
F5 0.00136 0.00006 0.00118
F6 0.00172 0.00149 -0.00008
F7 0.00007 -0.00023 -0.00003
F8 -0.00048 -0.00005 0.00108
F9 -0.00284 0.00054 -0.00149
F10 -0.00030 0.00340 0.00095
F11 0.00026 -0.00006 0.00111
F12 -0.00004 -0.00016 0.00044
F13 -0.00294 0.00035 0.00037
F14 0.00174 -0.00125 0.00228
F15 -0.00031 0.00035 -0.00244
F16 -0.00125 0.00295 -0.00140
F17 -0.00458 0.00003 0.00215
F18 0.00204 0.00177 -0.00076
F19 0.00200 0.00041 -0.00064
F20 0.00576 -0.00004 -0.00030
F21 -0.00023 0.00101 -0.00124
F22 0.00813 -0.01026 0.00650
F23 0.00113 0.00019 0.00014
F24 -0.00576 0.00268 -0.00080
F25 -0.00467 0.00040 0.00159
F26 0.00573 -0.00016 -0.00239
F27 0.00064 0.00006 -0.00042
F28 0.00774 0.00502 0.00095
F29 0.00558 -0.00196 0.00204
F30 0.00005 0.00006 0.00064
F31 0.02096 -0.01351 -0.00125
F32 0.00003 0.00048 -0.00288
F33 0.00487 0.00019 -0.00555
F34 -0.00709 -0.00091 0.00711
F35 -0.00045 -0.00072 -0.00101
F36 -0.00026 0.00040 -0.00060
S1 -0.00265 0.00021 0.00237
S2 -0.00327 0.00167 -0.00341
S3 -0.00028 0.00296 -0.00216
S4 0.00186 0.00150 0.00178
S5 0.00155 -0.00229 -0.00079
S6 0.00194 -0.00303 0.00069
Ca1 0.00432 0.00152 0.00251
Ca2 0.02494 -0.00184 0.00276
Ca3 -0.10982 0.02325 -0.01232
Ca4 -0.00557 -0.00220 0.00517
Ca5 -0.00185 -0.00096 0.00156
Ca6 -0.00042 -0.00369 0.00065
Sc1 0.00817 0.01460 0.01875
Sc2 -0.00673 -0.00278 0.00304
Sc3 -0.00754 -0.01421 -0.00792
Sc4 0.00151 0.00006 -0.00057
Cr1 -0.00082 -0.01621 -0.00189
Cr2 -0.00022 0.00113 -0.00011
Cr3 0.04156 0.00535 -0.01482
Cr4 -0.00134 0.00000 -0.00121

Ca3 moved by -0.01500 0.00000 0.00000
F1 -0.01044 -0.00388 0.00248
F2 -0.00889 -0.00220 -0.00007
F3 0.00186 0.00066 0.00042
F4 -0.00011 0.00137 0.00066
F5 -0.00126 0.00086 -0.00185
F6 -0.00242 -0.00019 0.00249
F7 0.00014 -0.00080 0.00019
F8 0.00055 -0.00037 -0.00035
F9 0.00271 -0.00102 0.00092
F10 -0.00119 -0.00439 0.00065
F11 -0.00028 -0.00085 -0.00012
F12 0.00010 -0.00057 0.00069
F13 0.00121 0.00115 0.00079
F14 0.00033 0.00101 -0.00034
F15 -0.00027 -0.00035 -0.00151
F16 0.00403 -0.00119 -0.00031
F17 0.00190 0.00034 0.00014
F18 0.00206 -0.00111 0.00051
F19 0.00201 -0.00025 -0.00043
F20 -0.00359 -0.00133 0.00171
F21 0.00151 -0.00026 0.00048
F22 -0.00955 0.01159 -0.00678
F23 -0.00206 -0.00237 0.00107
F24 0.00746 -0.00244 0.00029
F25 0.00499 0.00155 -0.00234
F26 -0.00672 -0.00049 0.00146
F27 0.00121 0.00007 -0.00044
F28 -0.01280 -0.00392 0.00225
F29 -0.00551 0.00254 -0.00093
F30 -0.00043 0.00019 0.00095
F31 -0.02136 0.01233 0.00044
F32 0.00070 0.00165 0.00234
F33 -0.00493 0.00090 0.00502
F34 0.00883 0.00296 -0.00432
F35 -0.00052 -0.00148 -0.00026
F36 0.00018 0.00013 -0.00007
S1 -0.00249 0.00056 0.00238
S2 -0.00315 0.00181 -0.00384
S3 -0.00052 0.00278 -0.00207
S4 0.00190 0.00201 0.00207
S5 0.00133 -0.00271 -0.00119
S6 0.00255 -0.00296 0.00094
Ca1 0.00220 -0.00420 -0.00134
Ca2 -0.02668 0.00197 -0.00609
Ca3 0.11149 -0.02758 0.01070
Ca4 0.00715 0.00218 -0.00593
Ca5 -0.00349 0.00028 0.00027
Ca6 -0.00131 -0.00263 0.00149
Sc1 -0.01132 -0.01621 -0.01349
Sc2 0.00453 0.00370 -0.00467
Sc3 0.00819 0.01597 0.00586
Sc4 0.00231 0.00272 -0.00123
Cr1 0.00350 0.01853 0.00126
Cr2 -0.00011 -0.00081 -0.00154
Cr3 -0.04297 -0.00560 0.01150
Cr4 -0.00234 0.00037 -0.00088

Ca3 moved by 0.00099 0.01497 -0.00001
F1 0.00261 0.01439 0.00099
F2 -0.00106 0.00733 -0.00075
F3 -0.00180 -0.00285 0.00299
F4 -0.00015 0.00249 0.00216
F5 -0.00120 0.00405 -0.00657
F6 -0.00037 -0.00259 0.00643
F7 -0.00028 -0.00061 -0.00102
F8 0.00188 -0.00040 -0.00317
F9 0.00198 -0.00397 0.00377
F10 -0.00123 -0.01262 0.00167
F11 0.00014 0.00061 0.00060
F12 -0.00015 -0.00148 0.00115
F13 -0.00032 0.00321 -0.00002
F14 0.00011 -0.00065 0.00399
F15 -0.00043 -0.00031 -0.00145
F16 0.00390 -0.00173 -0.00173
F17 -0.00168 0.00027 0.00534
F18 0.00232 -0.00402 0.00209
F19 0.00271 -0.00199 -0.00025
F20 0.00365 0.00798 -0.00056
F21 0.00185 -0.00046 0.00208
F22 -0.00689 0.01540 -0.00411
F23 -0.00212 -0.00730 -0.00400
F24 -0.00325 0.01254 -0.00179
F25 0.00090 -0.00220 -0.00308
F26 -0.00119 0.01141 -0.00474
F27 0.00011 0.00098 -0.00135
F28 0.00484 0.02846 0.00556
F29 -0.00091 -0.00550 -0.00249
F30 0.00072 0.00105 -0.00039
F31 -0.01884 0.02060 0.00205
F32 -0.00020 0.00039 -0.00774
F33 0.00171 0.01056 -0.00371
F34 -0.00129 0.01193 0.00007
F35 -0.00139 -0.00471 -0.00086
F36 -0.00031 0.00203 -0.00099
S1 -0.00222 0.00030 0.00246
S2 -0.00375 0.00171 -0.00523
S3 -0.00047 0.00230 -0.00135
S4 0.00081 0.00256 0.00206
S5 0.00150 -0.00257 -0.00067
S6 0.00340 -0.00121 0.00114
Ca1 0.00911 0.01454 0.00109
Ca2 -0.00342 -0.01518 -0.00986
Ca3 0.01837 -0.13620 -0.00243
Ca4 -0.00080 -0.00981 -0.00626
Ca5 -0.00292 0.00547 -0.00383
Ca6 -0.00078 -0.00268 -0.00008
Sc1 0.01395 0.00859 0.02717
Sc2 -0.00064 0.00364 -0.01776
Sc3 -0.01462 0.00658 0.02714
Sc4 0.00310 0.00800 0.00052
Cr1 -0.00415 0.03128 -0.00087
Cr2 0.00029 -0.00402 0.00529
Cr3 0.00163 -0.01242 -0.01081
Cr4 -0.00259 -0.00313 0.00213

Ca3 moved by -0.00099 -0.01497 0.00001
F1 -0.00278 -0.01416 0.00070
F2 0.00103 -0.00769 0.00121
F3 0.00062 0.00100 -0.00043
F4 0.00096 -0.00201 -0.00339
F5 0.00131 -0.00310 0.00587
F6 -0.00037 0.00393 -0.00407
F7 0.00048 -0.00040 0.00117
F8 -0.00179 -0.00002 0.00386
F9 -0.00214 0.00346 -0.00435
F10 -0.00027 0.01161 -0.00005
F11 -0.00017 -0.00152 0.00037
F12 0.00020 0.00076 -0.00004
F13 -0.00143 -0.00168 0.00124
F14 0.00201 0.00037 -0.00204
F15 -0.00014 0.00032 -0.00253
F16 -0.00109 0.00352 0.00002
F17 -0.00098 0.00013 -0.00316
F18 0.00178 0.00467 -0.00235
F19 0.00130 0.00216 -0.00084
F20 -0.00162 -0.00941 0.00198
F21 -0.00059 0.00118 -0.00283
F22 0.00600 -0.01474 0.00430
F23 0.00120 0.00509 0.00514
F24 0.00499 -0.01240 0.00121
F25 -0.00062 0.00412 0.00234
F26 0.00016 -0.01227 0.00349
F27 0.00175 -0.00085 0.00048
F28 -0.00941 -0.02459 -0.00109
F29 0.00104 0.00614 0.00366
F30 -0.00110 -0.00081 0.00199
F31 0.01905 -0.02181 -0.00291
F32 0.00094 0.00171 0.00718
F33 -0.00155 -0.00937 0.00308
F34 0.00200 -0.01001 0.00254
F35 0.00041 0.00250 -0.00042
F36 0.00023 -0.00151 0.00031
S1 -0.00292 0.00047 0.00229
S2 -0.00268 0.00175 -0.00202
S3 -0.00033 0.00344 -0.00288
S4 0.00293 0.00095 0.00180
S5 0.00139 -0.00243 -0.00131
S6 0.00110 -0.00476 0.00049
Ca1 -0.00241 -0.01716 0.00006
Ca2 0.00165 0.01563 0.00616
Ca3 -0.01771 0.13012 -0.00006
Ca4 0.00233 0.00975 0.00557
Ca5 -0.00242 -0.00613 0.00567
Ca6 -0.00095 -0.00366 0.00227
Sc1 -0.01743 -0.00994 -0.02193
Sc2 -0.00157 -0.00267 0.01627
Sc3 0.01481 -0.00497 -0.02886
Sc4 0.00072 -0.00522 -0.00225
Cr1 0.00706 -0.02907 0.00021
Cr2 -0.00063 0.00437 -0.00691
Cr3 -0.00307 0.01172 0.00801
Cr4 -0.00107 0.00347 -0.00423

Ca3 moved by 0.00208 0.00369 0.01439
F1 -0.00246 0.00112 0.01044
F2 0.00607 0.00719 0.01424
F3 -0.00228 0.00431 0.00691
F4 0.00115 -0.00163 -0.00601
F5 -0.00062 0.00165 -0.01002
F6 -0.00197 0.00458 0.00757
F7 -0.00028 -0.00118 -0.00204
F8 0.00202 -0.00169 -0.00445
F9 0.00107 -0.00060 0.00348
F10 -0.00080 -0.00391 0.00267
F11 0.00155 -0.00274 -0.00593
F12 -0.00105 -0.00028 -0.00142
F13 -0.00091 -0.00214 -0.00566
F14 0.00355 0.00305 0.00080
F15 -0.00020 0.00152 -0.00734
F16 0.00542 -0.00303 0.00151
F17 -0.00225 0.00164 -0.00144
F18 0.00167 0.00461 -0.00214
F19 0.00252 -0.00007 -0.00255
F20 0.00504 0.00116 0.01080
F21 -0.00232 0.00425 -0.00281
F22 0.00606 -0.00432 0.01407
F23 -0.00298 -0.00663 -0.00233
F24 -0.00131 0.00065 0.00019
F25 -0.00416 -0.00213 0.00201
F26 -0.00733 -0.00316 0.00485
F27 0.00035 0.00015 -0.00268
F28 0.00046 0.01485 0.01418
F29 0.00345 -0.00517 0.00385
F30 0.00040 0.00015 -0.00200
F31 -0.00254 0.00511 0.00790
F32 -0.00083 -0.00071 -0.00874
F33 -0.00058 0.00496 0.01395
F34 -0.00242 0.00057 0.01890
F35 -0.00062 -0.00208 -0.00128
F36 -0.00135 -0.00243 -0.00511
S1 -0.00260 0.00000 0.00173
S2 -0.00291 0.00087 -0.00396
S3 -0.00057 0.00251 -0.00168
S4 0.00188 0.00223 0.00156
S5 0.00167 -0.00234 -0.00001
S6 0.00185 -0.00206 0.00157
Ca1 0.00773 0.00639 -0.00583
Ca2 0.00561 -0.01032 -0.00841
Ca3 -0.01897 -0.03349 -0.12292
Ca4 0.00598 -0.01074 0.02549
Ca5 -0.00254 -0.00198 0.00133
Ca6 -0.00052 -0.00335 0.00804
Sc1 0.01894 0.02431 0.00213
Sc2 -0.00505 -0.02208 0.01368
Sc3 -0.01095 0.02580 0.01951
Sc4 0.00253 0.00238 0.00628
Cr1 -0.00020 0.00730 -0.01231
Cr2 0.00005 0.00270 0.01496
Cr3 -0.00072 -0.00947 -0.01684
Cr4 -0.00253 0.00372 0.01135

Ca3 moved by -0.00208 -0.00369 -0.01439
F1 0.00163 -0.00074 -0.00808
F2 -0.00557 -0.00806 -0.01211
F3 0.00115 -0.00621 -0.00438
F4 -0.00033 0.00215 0.00477
F5 0.00075 -0.00073 0.00929
F6 0.00121 -0.00325 -0.00507
F7 0.00050 0.00013 0.00220
F8 -0.00195 0.00124 0.00517
F9 -0.00121 0.00008 -0.00400
F10 -0.00071 0.00284 -0.00106
F11 -0.00161 0.00181 0.00692
F12 0.00110 -0.00046 0.00254
F13 -0.00085 0.00365 0.00685
F14 -0.00142 -0.00328 0.00117
F15 -0.00036 -0.00154 0.00339
F16 -0.00258 0.00478 -0.00316
F17 -0.00040 -0.00125 0.00361
F18 0.00242 -0.00392 0.00188
F19 0.00149 0.00022 0.00148
F20 -0.00291 -0.00240 -0.00976
F21 0.00355 -0.00347 0.00205
F22 -0.00687 0.00509 -0.01374
F23 0.00205 0.00441 0.00353
F24 0.00308 -0.00050 -0.00082
F25 0.00452 0.00407 -0.00278
F26 0.00614 0.00187 -0.00734
F27 0.00150 -0.00002 0.00182
F28 -0.00534 -0.01241 -0.01053
F29 -0.00339 0.00579 -0.00282
F30 -0.00078 0.00010 0.00359
F31 0.00101 -0.00481 -0.00865
F32 0.00159 0.00286 0.00814
F33 0.00157 -0.00314 -0.01473
F34 0.00312 0.00132 -0.01623
F35 -0.00037 -0.00014 0.00003
F36 0.00129 0.00295 0.00444
S1 -0.00254 0.00077 0.00301
S2 -0.00351 0.00260 -0.00328
S3 -0.00023 0.00323 -0.00256
S4 0.00187 0.00128 0.00229
S5 0.00122 -0.00267 -0.00196
S6 0.00264 -0.00393 0.00007
Ca1 -0.00112 -0.00907 0.00691
Ca2 -0.00727 0.01054 0.00456
Ca3 0.02124 0.02702 0.12059
Ca4 -0.00455 0.01097 -0.02659
Ca5 -0.00280 0.00132 0.00046
Ca6 -0.00121 -0.00294 -0.00587
Sc1 -0.02256 -0.02598 0.00355
Sc2 0.00277 0.02267 -0.01519
Sc3 0.01116 -0.02378 -0.02144
Sc4 0.00130 0.00043 -0.00809
Cr1 0.00300 -0.00471 0.01168
Cr2 -0.00040 -0.00239 -0.01655
Cr3 -0.00074 0.00893 0.01420
Cr4 -0.00113 -0.00334 -0.01345

Ca4 moved by 0.01500 0.00000 0.00000
F1 -0.00009 -0.00014 0.00111
F2 0.00015 0.00020 -0.00041
F3 -0.00340 -0.00040 0.00203
F4 0.00072 -0.00219 -0.00216
F5 -0.00007 0.00069 -0.00263
F6 -0.00024 0.00063 0.00091
F7 0.00277 -0.00238 0.00178
F8 -0.00279 -0.00110 0.00129
F9 -0.00018 -0.00017 -0.00039
F10 -0.00078 -0.00044 0.00072
F11 0.00667 0.00080 0.00482
F12 -0.00013 -0.00144 0.00227
F13 -0.00105 0.00303 0.00380
F14 0.00090 -0.00008 0.00086
F15 0.00779 -0.00302 0.00004
F16 0.00118 0.00093 -0.00061
F17 -0.00190 -0.00304 0.00599
F18 0.00229 0.00076 -0.00039
F19 0.00147 0.00065 -0.00146
F20 0.01684 0.00118 0.01503
F21 0.00078 0.00052 -0.00043
F22 0.00253 -0.00100 0.00204
F23 -0.00034 -0.00152 0.00034
F24 -0.00453 -0.00322 0.00398
F25 -0.00020 0.00063 -0.00022
F26 0.00610 0.00236 -0.00075
F27 -0.00314 0.00122 -0.00098
F28 -0.00186 0.00020 0.00085
F29 0.00075 0.00028 0.00064
F30 0.00439 0.00177 0.00092
F31 -0.00122 0.00089 -0.00088
F32 0.00075 -0.00077 0.00108
F33 0.00119 0.00080 0.00027
F34 -0.00257 0.00044 0.00253
F35 0.00014 -0.00114 -0.00089
F36 0.00945 -0.00206 0.00219
S1 -0.00250 0.00048 0.00261
S2 -0.00340 0.00225 -0.00317
S3 -0.00028 0.00314 -0.00220
S4 0.00178 0.00078 0.00067
S5 0.00139 -0.00254 -0.00053
S6 0.00257 -0.00311 0.00060
Ca1 0.00371 -0.00096 0.00072
Ca2 -0.00037 -0.00035 -0.00242
Ca3 -0.00570 -0.00379 0.00575
Ca4 -0.09177 0.00335 -0.03225
Ca5 -0.00222 -0.00036 0.00086
Ca6 0.02374 -0.00422 0.01151
Sc1 -0.00588 0.00442 -0.00156
Sc2 -0.00158 0.00035 0.00042
Sc3 0.00081 0.00059 -0.00051
Sc4 -0.00326 0.00245 0.00285
Cr1 0.00143 0.00050 -0.00004
Cr2 -0.00162 0.01321 0.00551
Cr3 0.04144 0.00061 -0.01696
Cr4 -0.00050 -0.01070 -0.01518

Ca4 moved by -0.01500 0.00000 0.00000
F1 -0.00012 0.00023 0.00052
F2 -0.00021 -0.00045 0.00068
F3 0.00227 -0.00157 0.00045
F4 0.00009 0.00268 0.00092
F5 0.00018 0.00024 0.00194
F6 -0.00048 0.00069 0.00153
F7 -0.00253 0.00133 -0.00161
F8 0.00287 0.00069 -0.00056
F9 0.00005 -0.00033 -0.00018
F10 -0.00071 -0.00058 0.00089
F11 -0.00558 -0.00206 -0.00458
F12 0.00023 0.00069 -0.00111
F13 -0.00069 -0.00151 -0.00260
F14 0.00121 -0.00017 0.00110
F15 -0.00832 0.00302 -0.00405
F16 0.00162 0.00084 -0.00108
F17 -0.00246 0.00404 -0.00373
F18 0.00180 -0.00007 0.00013
F19 0.00251 -0.00049 0.00039
F20 -0.01322 -0.00250 -0.01159
F21 0.00046 0.00024 -0.00033
F22 -0.00310 0.00144 -0.00120
F23 -0.00059 -0.00070 0.00082
F24 0.00622 0.00355 -0.00467
F25 0.00049 0.00130 -0.00053
F26 -0.00699 -0.00268 -0.00027
F27 0.00498 -0.00108 0.00012
F28 -0.00312 0.00092 0.00227
F29 -0.00066 0.00027 0.00049
F30 -0.00474 -0.00152 0.00066
F31 -0.00022 -0.00059 0.00002
F32 -0.00004 0.00289 -0.00167
F33 -0.00018 0.00110 -0.00090
F34 0.00314 0.00142 0.00003
F35 -0.00111 -0.00107 -0.00039
F36 -0.01011 0.00212 -0.00350
S1 -0.00264 0.00027 0.00213
S2 -0.00300 0.00124 -0.00410
S3 -0.00053 0.00259 -0.00204
S4 0.00198 0.00272 0.00317
S5 0.00150 -0.00247 -0.00145
S6 0.00190 -0.00286 0.00107
Ca1 0.00288 -0.00171 0.00043
Ca2 -0.00137 0.00063 -0.00124
Ca3 0.00702 -0.00151 -0.00764
Ca4 0.09281 -0.00391 0.03111
Ca5 -0.00311 -0.00031 0.00096
Ca6 -0.02548 -0.00196 -0.00975
Sc1 0.00283 -0.00585 0.00699
Sc2 -0.00067 0.00043 -0.00195
Sc3 -0.00039 0.00116 -0.00148
Sc4 0.00702 0.00032 -0.00449
Cr1 0.00127 0.00186 -0.00063
Cr2 0.00132 -0.01288 -0.00712
Cr3 -0.04287 -0.00108 0.01467
Cr4 -0.00320 0.01099 0.01297

Ca4 moved by 0.00099 0.01497 -0.00001
F1 -0.00004 0.00141 0.00075
F2 -0.00017 -0.00112 0.00126
F3 -0.00097 0.00136 0.00010
F4 0.00057 -0.00511 -0.00267
F5 -0.00065 0.00186 -0.00510
F6 -0.00064 0.00003 0.00293
F7 -0.00214 0.00587 -0.00146
F8 0.00110 0.00233 -0.00149
F9 0.00057 -0.00158 0.00163
F10 -0.00114 -0.00412 0.00009
F11 -0.00043 0.00962 0.00057
F12 -0.00164 0.00007 0.00330
F13 -0.00070 0.00013 -0.00143
F14 0.00090 -0.00148 0.00208
F15 -0.00316 0.01584 -0.00859
F16 0.00034 0.00217 -0.00215
F17 -0.00102 0.00937 -0.00177
F18 0.00221 -0.00294 0.00213
F19 0.00369 -0.00013 0.00186
F20 0.00619 0.00684 0.00273
F21 0.00108 -0.00121 0.00096
F22 -0.00064 0.00932 -0.00010
F23 0.00043 0.00114 0.00107
F24 -0.00556 0.00665 0.00410
F25 -0.00399 -0.00346 0.00103
F26 -0.00878 0.03773 -0.02090
F27 -0.00093 -0.00059 -0.00189
F28 -0.00189 0.00236 0.00037
F29 0.00345 -0.00507 0.00305
F30 0.00155 -0.00188 -0.00380
F31 0.00010 -0.00132 0.00162
F32 -0.00196 -0.00501 -0.00243
F33 -0.00107 0.00166 0.00560
F34 0.00076 0.00305 -0.00082
F35 -0.00179 -0.00104 0.00149
F36 0.00511 0.01152 0.00322
S1 -0.00203 0.00010 0.00318
S2 -0.00378 0.00128 -0.00062
S3 -0.00082 0.00380 -0.00078
S4 -0.00084 0.00119 0.00146
S5 0.00191 -0.00037 -0.00146
S6 0.00437 -0.00242 -0.00267
Ca1 0.00385 -0.00219 0.00284
Ca2 -0.00013 0.00022 -0.00357
Ca3 -0.00189 -0.01227 -0.00903
Ca4 -0.00130 -0.09387 0.03516
Ca5 -0.00274 0.00227 -0.00290
Ca6 -0.00498 -0.01697 -0.00316
Sc1 0.01615 0.02314 -0.01124
Sc2 -0.00162 0.00592 -0.00337
Sc3 0.00024 -0.00399 0.00376
Sc4 0.00541 -0.00247 -0.01671
Cr1 0.00029 0.00822 -0.00445
Cr2 0.00510 0.01506 0.01260
Cr3 -0.00065 -0.01731 0.00364
Cr4 -0.00509 -0.00361 0.01000

Ca4 moved by -0.00099 -0.01497 0.00001
F1 -0.00017 -0.00133 0.00088
F2 0.00010 0.00085 -0.00097
F3 -0.00018 -0.00320 0.00245
F4 0.00025 0.00560 0.00145
F5 0.00077 -0.00095 0.00444
F6 -0.00010 0.00129 -0.00051
F7 0.00236 -0.00691 0.00159
F8 -0.00103 -0.00278 0.00218
F9 -0.00073 0.00108 -0.00220
F10 -0.00036 0.00313 0.00150
F11 0.00047 -0.01059 0.00029
F12 0.00169 -0.00077 -0.00217
F13 -0.00104 0.00134 0.00260
F14 0.00122 0.00123 -0.00012
F15 0.00233 -0.01540 0.00367
F16 0.00247 -0.00040 0.00047
F17 -0.00178 -0.00894 0.00399
F18 0.00188 0.00365 -0.00239
F19 0.00031 0.00031 -0.00296
F20 -0.00438 -0.00850 -0.00098
F21 0.00016 0.00197 -0.00171
F22 0.00031 -0.00898 0.00076
F23 -0.00136 -0.00335 0.00010
F24 0.00738 -0.00660 -0.00471
F25 0.00433 0.00539 -0.00179
F26 0.00809 -0.04113 0.02245
F27 0.00280 0.00068 0.00104
F28 -0.00310 -0.00123 0.00277
F29 -0.00337 0.00566 -0.00199
F30 -0.00195 0.00212 0.00548
F31 -0.00155 0.00158 -0.00249
F32 0.00276 0.00719 0.00191
F33 0.00212 0.00021 -0.00629
F34 -0.00021 -0.00124 0.00351
F35 0.00082 -0.00116 -0.00277
F36 -0.00573 -0.01142 -0.00450
S1 -0.00311 0.00069 0.00157
S2 -0.00262 0.00232 -0.00656
S3 0.00002 0.00196 -0.00346
S4 0.00455 0.00231 0.00240
S5 0.00098 -0.00462 -0.00053
S6 0.00014 -0.00354 0.00429
Ca1 0.00276 -0.00055 -0.00170
Ca2 -0.00162 0.00013 -0.00010
Ca3 0.00333 0.00715 0.00714
Ca4 0.00362 0.09668 -0.03693
Ca5 -0.00259 -0.00296 0.00472
Ca6 0.00329 0.01052 0.00543
Sc1 -0.01965 -0.02470 0.01691
Sc2 -0.00064 -0.00513 0.00181
Sc3 0.00016 0.00575 -0.00575
Sc4 -0.00162 0.00517 0.01498
Cr1 0.00247 -0.00585 0.00384
Cr2 -0.00556 -0.01466 -0.01439
Cr3 -0.00079 0.01678 -0.00663
Cr4 0.00147 0.00418 -0.01205

Ca4 moved by 0.00208 0.00369 0.01439
F1 0.00021 -0.00240 -0.00474
F2 0.00018 0.00151 -0.00445
F3 0.00032 -0.00713 -0.00170
F4 0.00083 -0.00615 -0.00414
F5 -0.00122 0.00046 -0.00661
F6 0.00032 0.00063 -0.00202
F7 0.00165 -0.00060 -0.00538
F8 0.00160 -0.00063 -0.00496
F9 -0.00096 0.00089 -0.00289
F10 -0.00072 0.00023 -0.00028
F11 -0.00111 0.00098 0.00667
F12 0.00264 0.00441 -0.00152
F13 -0.00034 -0.00356 -0.00615
F14 0.00050 0.00045 -0.00045
F15 0.00508 -0.00825 0.01383
F16 0.00023 0.00061 -0.00444
F17 -0.00392 0.00109 0.01987
F18 0.00185 0.00596 -0.00175
F19 -0.00062 0.00346 -0.00404
F20 0.01868 0.00169 0.02366
F21 0.00094 0.00099 -0.00126
F22 0.00525 0.00179 0.00685
F23 -0.00184 -0.00324 -0.00427
F24 0.00081 0.00618 0.00322
F25 0.00172 0.00235 -0.00049
F26 0.00601 -0.00798 0.01552
F27 0.00055 -0.00291 -0.00071
F28 -0.00123 -0.00253 -0.00499
F29 -0.00122 0.00233 -0.00053
F30 0.00032 -0.00413 -0.00093
F31 -0.00186 0.00384 -0.00234
F32 0.00041 -0.00111 0.01054
F33 0.00212 0.00340 -0.00267
F34 0.00021 0.00237 -0.00453
F35 0.00182 -0.00037 -0.00544
F36 0.00740 -0.00065 0.01000
S1 -0.00243 0.00064 0.00383
S2 -0.00406 0.00510 -0.00083
S3 0.00047 0.00377 -0.00125
S4 0.00108 0.00109 0.00175
S5 0.00075 -0.00173 -0.00235
S6 0.00361 -0.00412 -0.00235
Ca1 0.00286 0.00246 0.00897
Ca2 -0.00105 -0.00032 0.00627
Ca3 0.00465 -0.01129 0.02488
Ca4 -0.04168 0.01350 -0.13061
Ca5 -0.00270 -0.00495 0.00412
Ca6 0.00973 -0.01486 0.00054
Sc1 -0.00828 -0.01420 -0.00410
Sc2 -0.00173 -0.00100 0.00662
Sc3 0.00063 0.00517 0.01599
Sc4 -0.00151 -0.00965 0.02292
Cr1 0.00181 -0.00271 0.00402
Cr2 0.00304 0.02541 0.00490
Cr3 -0.00319 0.00210 -0.00361
Cr4 -0.00843 0.01159 0.01381

Ca4 moved by -0.00208 -0.00369 -0.01439
F1 -0.00041 0.00250 0.00635
F2 -0.00026 -0.00175 0.00472
F3 -0.00146 0.00522 0.00426
F4 -0.00002 0.00668 0.00291
F5 0.00134 0.00048 0.00593
F6 -0.00107 0.00069 0.00447
F7 -0.00148 -0.00043 0.00559
F8 -0.00152 0.00019 0.00567
F9 0.00080 -0.00139 0.00235
F10 -0.00077 -0.00125 0.00189
F11 0.00161 -0.00210 -0.00611
F12 -0.00261 -0.00516 0.00263
F13 -0.00140 0.00507 0.00733
F14 0.00161 -0.00070 0.00241
F15 -0.00605 0.00933 -0.01910
F16 0.00259 0.00115 0.00277
F17 0.00119 -0.00071 -0.01761
F18 0.00224 -0.00530 0.00148
F19 0.00464 -0.00331 0.00296
F20 -0.01493 -0.00312 -0.02049
F21 0.00030 -0.00023 0.00050
F22 -0.00596 -0.00119 -0.00498
F23 0.00091 0.00101 0.00545
F24 0.00088 -0.00598 -0.00375
F25 -0.00143 -0.00043 -0.00022
F26 -0.00692 0.00696 -0.01622
F27 0.00131 0.00304 -0.00017
F28 -0.00377 0.00363 0.00810
F29 0.00133 -0.00178 0.00165
F30 -0.00072 0.00442 0.00253
F31 0.00040 -0.00354 0.00149
F32 0.00033 0.00324 -0.01118
F33 -0.00107 -0.00147 0.00207
F34 0.00033 -0.00054 0.00719
F35 -0.00281 -0.00185 0.00417
F36 -0.00863 0.00028 -0.01177
S1 -0.00271 0.00013 0.00089
S2 -0.00236 -0.00153 -0.00640
S3 -0.00128 0.00196 -0.00298
S4 0.00269 0.00241 0.00210
S5 0.00214 -0.00329 0.00039
S6 0.00088 -0.00186 0.00399
Ca1 0.00376 -0.00513 -0.00787
Ca2 -0.00070 0.00060 -0.00995
Ca3 -0.00317 0.00582 -0.02641
Ca4 0.04289 -0.01342 0.12954
Ca5 -0.00263 0.00429 -0.00230
Ca6 -0.01163 0.00862 0.00174
Sc1 0.00507 0.01289 0.00946
Sc2 -0.00052 0.00176 -0.00817
Sc3 -0.00024 -0.00341 -0.01798
Sc4 0.00533 0.01258 -0.02479
Cr1 0.00094 0.00508 -0.00474
Cr2 -0.00346 -0.02525 -0.00651
Cr3 0.00174 -0.00270 0.00055
Cr4 0.00491 -0.01125 -0.01586

Ca5 moved by 0.01500 0.00000 0.00000
F1 -0.00014 -0.00047 0.00109
F2 -0.00186 0.00095 -0.00056
F3 -0.00023 -0.00131 0.00046
F4 -0.00130 0.00018 -0.00059
F5 -0.00017 0.00046 -0.00031
F6 -0.00782 0.00218 0.00012
F7 -0.00038 -0.00256 0.00091
F8 0.00157 0.00092 0.00019
F9 0.00595 -0.00248 0.00702
F10 -0.00162 -0.00052 -0.00141
F11 0.00045 -0.00066 0.00072
F12 0.00870 0.00087 -0.00035
F13 -0.00041 0.00096 0.00065
F14 0.00243 0.00192 -0.00006
F15 -0.00355 0.00020 -0.00183
F16 0.00365 0.00033 -0.00063
F17 -0.00141 0.00041 0.00045
F18 -0.01560 0.00230 0.00147
F19 0.02015 -0.01900 0.00681
F20 0.00089 -0.00069 0.00080
F21 0.00945 -0.01690 -0.00346
F22 -0.00016 0.00025 0.00024
F23 -0.00517 0.00001 0.00156
F24 0.00098 0.00016 -0.00034
F25 0.00102 0.00113 -0.00142
F26 -0.00052 -0.00023 -0.00051
F27 0.00124 -0.00017 -0.00039
F28 -0.00309 0.00054 0.00189
F29 -0.00124 0.00032 -0.00002
F30 -0.00035 0.00010 0.00089
F31 -0.00098 0.00122 -0.00090
F32 0.00033 0.00084 -0.00042
F33 0.00084 0.00088 0.00075
F34 0.00042 0.00103 0.00116
F35 0.01367 0.01056 0.01017
F36 -0.00021 0.00044 -0.00043
S1 -0.00363 -0.00100 0.00452
S2 -0.00339 0.00119 -0.00351
S3 -0.00309 0.00295 -0.00316
S4 0.00190 0.00171 0.00083
S5 0.00290 -0.00151 -0.00021
S6 0.00378 -0.00242 -0.00030
Ca1 0.00518 0.00372 0.00491
Ca2 -0.00781 -0.00072 -0.00157
Ca3 0.00153 -0.00294 -0.00081
Ca4 0.00120 -0.00010 -0.00047
Ca5 -0.09985 0.01634 -0.02401
Ca6 -0.00661 -0.00611 0.00610
Sc1 -0.00219 -0.00104 0.00258
Sc2 0.03851 -0.00446 0.00119
Sc3 -0.00028 -0.00100 -0.00213
Sc4 0.04594 0.01175 -0.01201
Cr1 0.00473 -0.00160 0.00745
Cr2 0.00024 0.00038 -0.00078
Cr3 -0.00107 -0.00033 -0.00083
Cr4 -0.00333 0.00100 -0.00152

Ca5 moved by -0.01500 0.00000 0.00000
F1 -0.00006 0.00056 0.00053
F2 0.00176 -0.00124 0.00085
F3 -0.00091 -0.00060 0.00206
F4 0.00211 0.00028 -0.00067
F5 0.00029 0.00047 -0.00038
F6 0.00706 -0.00094 0.00249
F7 0.00056 0.00157 -0.00076
F8 -0.00148 -0.00134 0.00053
F9 -0.00609 0.00197 -0.00760
F10 0.00010 -0.00051 0.00304
F11 -0.00048 -0.00026 0.00026
F12 -0.00886 -0.00187 0.00172
F13 -0.00133 0.00056 0.00055
F14 0.00020 -0.00148 0.00196
F15 0.00297 -0.00018 -0.00217
F16 -0.00083 0.00142 -0.00105
F17 -0.00125 -0.00002 0.00176
F18 0.01972 -0.00169 -0.00186
F19 -0.01490 0.01763 -0.00703
F20 0.00095 -0.00087 0.00096
F21 -0.00861 0.01862 0.00281
F22 -0.00015 0.00013 0.00037
F23 0.00424 -0.00216 -0.00038
F24 0.00075 0.00003 -0.00025
F25 -0.00072 0.00081 0.00065
F26 -0.00033 -0.00035 -0.00039
F27 0.00062 0.00030 -0.00048
F28 -0.00190 0.00058 0.00125
F29 0.00131 0.00026 0.00113
F30 -0.00003 0.00015 0.00070
F31 -0.00050 -0.00092 0.00004
F32 0.00041 0.00129 -0.00016
F33 0.00022 0.00103 -0.00141
F34 0.00014 0.00082 0.00145
F35 -0.01584 -0.01413 -0.01195
F36 0.00014 0.00009 -0.00024
S1 -0.00149 0.00177 0.00020
S2 -0.00304 0.00229 -0.00374
S3 0.00229 0.00280 -0.00110
S4 0.00186 0.00180 0.00305
S5 -0.00003 -0.00353 -0.00177
S6 0.00071 -0.00356 0.00193
Ca1 0.00146 -0.00644 -0.00382
Ca2 0.00606 0.00090 -0.00207
Ca3 -0.00010 -0.00233 -0.00100
Ca4 0.00030 0.00011 -0.00032
Ca5 0.09438 -0.01529 0.02508
Ca6 0.00482 -0.00020 -0.00394
Sc1 -0.00116 -0.00043 0.00289
Sc2 -0.04068 0.00580 -0.00276
Sc3 0.00065 0.00272 0.00013
Sc4 -0.04212 -0.00951 0.01044
Cr1 -0.00172 0.00398 -0.00815
Cr2 -0.00058 -0.00004 -0.00082
Cr3 -0.00037 -0.00023 -0.00200
Cr4 -0.00033 -0.00065 -0.00058

Ca5 moved by 0.00099 0.01497 -0.00001
F1 -0.00192 -0.00800 -0.00019
F2 0.00119 -0.00616 0.00433
F3 -0.00011 -0.00266 -0.00082
F4 0.00105 -0.00625 -0.00748
F5 0.00077 -0.00354 0.00172
F6 -0.00084 0.00625 0.00644
F7 0.00155 -0.00822 0.00248
F8 -0.00126 -0.00638 0.00157
F9 0.00150 0.01293 -0.01110
F10 -0.00079 0.00667 -0.00281
F11 -0.00085 -0.00350 0.00152
F12 0.00070 0.00751 0.00259
F13 -0.00110 -0.00600 -0.00290
F14 0.00019 0.01318 -0.00167
F15 -0.00090 -0.00132 0.00607
F16 0.00337 -0.00562 -0.00232
F17 -0.00139 -0.00007 0.00499
F18 0.00104 0.02315 -0.00382
F19 -0.00986 0.02125 -0.00608
F20 0.00097 -0.00137 0.00206
F21 -0.01001 0.03921 0.00429
F22 0.00022 -0.00073 0.00101
F23 -0.00195 -0.00838 -0.00236
F24 0.00149 -0.00212 0.00070
F25 -0.00090 0.00117 0.00188
F26 -0.00104 -0.00217 0.00148
F27 0.00247 -0.00264 -0.00001
F28 -0.00236 -0.00340 -0.00047
F29 0.00182 0.00058 0.00243
F30 -0.00186 -0.00230 0.00132
F31 0.00031 -0.00034 0.00181
F32 0.00039 0.00067 0.00136
F33 -0.00054 0.00000 0.00428
F34 0.00022 -0.00239 0.00419
F35 0.00917 0.01796 0.00745
F36 0.00051 -0.00384 0.00013
S1 -0.00266 -0.00182 0.00201
S2 -0.00317 0.00245 -0.00390
S3 -0.00106 0.00322 0.00046
S4 0.00209 0.00139 0.00156
S5 0.00222 -0.00050 -0.00016
S6 0.00156 -0.00348 0.00139
Ca1 0.00597 0.00528 0.01259
Ca2 -0.00134 0.02307 -0.01505
Ca3 0.00015 0.00318 -0.00404
Ca4 0.00075 0.00263 -0.00588
Ca5 0.00749 -0.14392 0.03111
Ca6 -0.00429 0.00443 -0.01576
Sc1 -0.00131 0.00078 -0.00389
Sc2 -0.00354 -0.00134 0.00459
Sc3 -0.00201 0.02102 0.00119
Sc4 0.01481 0.00048 -0.01470
Cr1 -0.00427 -0.00771 -0.00938
Cr2 -0.00031 0.00980 0.00050
Cr3 -0.00033 0.00373 -0.00454
Cr4 -0.00182 0.01421 -0.00217

Ca5 moved by -0.00099 -0.01497 0.00001
F1 0.00170 0.00808 0.00182
F2 -0.00124 0.00590 -0.00404
F3 -0.00102 0.00073 0.00336
F4 -0.00024 0.00674 0.00621
F5 -0.00066 0.00448 -0.00243
F6 0.00009 -0.00486 -0.00395
F7 -0.00132 0.00717 -0.00233
F8 0.00133 0.00600 -0.00089
F9 -0.00179 -0.01341 0.01021
F10 -0.00071 -0.00772 0.00443
F11 0.00082 0.00257 -0.00056
F12 -0.00092 -0.00865 -0.00098
F13 -0.00064 0.00748 0.00407
F14 0.00288 -0.01194 0.00340
F15 0.00033 0.00130 -0.01001
F16 -0.00056 0.00744 0.00067
F17 -0.00128 0.00046 -0.00277
F18 0.00303 -0.02242 0.00355
F19 0.01507 -0.02191 0.00571
F20 0.00087 -0.00019 -0.00029
F21 0.00958 -0.03571 -0.00463
F22 -0.00053 0.00111 -0.00039
F23 0.00099 0.00613 0.00352
F24 0.00024 0.00232 -0.00128
F25 0.00123 0.00078 -0.00266
F26 0.00019 0.00160 -0.00237
F27 -0.00063 0.00277 -0.00087
F28 -0.00264 0.00451 0.00361
F29 -0.00177 0.00001 -0.00134
F30 0.00149 0.00255 0.00027
F31 -0.00177 0.00068 -0.00266
F32 0.00035 0.00147 -0.00196
F33 0.00158 0.00193 -0.00489
F34 0.00034 0.00422 -0.00154
F35 -0.01166 -0.02141 -0.00931
F36 -0.00059 0.00436 -0.00081
S1 -0.00244 0.00262 0.00266
S2 -0.00325 0.00104 -0.00336
S3 0.00026 0.00250 -0.00468
S4 0.00166 0.00213 0.00232
S5 0.00064 -0.00455 -0.00181
S6 0.00292 -0.00250 0.00026
Ca1 0.00059 -0.00795 -0.01153
Ca2 -0.00043 -0.02255 0.01115
Ca3 0.00128 -0.00847 0.00220
Ca4 0.00074 -0.00259 0.00508
Ca5 -0.01125 0.14120 -0.02978
Ca6 0.00261 -0.01072 0.01802
Sc1 -0.00202 -0.00230 0.00936
Sc2 0.00126 0.00196 -0.00614
Sc3 0.00249 -0.01931 -0.00319
Sc4 -0.01116 0.00246 0.01298
Cr1 0.00713 0.01003 0.00883
Cr2 -0.00003 -0.00947 -0.00206
Cr3 -0.00111 -0.00427 0.00167
Cr4 -0.00188 -0.01384 0.00013

Ca5 moved by 0.00208 0.00369 0.01439
F1 -0.00001 -0.00036 0.00139
F2 -0.00039 -0.00097 0.00331
F3 -0.00028 -0.00088 -0.00132
F4 0.00008 -0.00106 0.00062
F5 0.00042 -0.00068 0.00196
F6 -0.00450 0.00591 0.00665
F7 0.00043 -0.00048 0.00226
F8 -0.00028 0.00065 0.00289
F9 -0.00043 -0.00976 0.04029
F10 -0.00347 -0.00480 -0.00442
F11 0.00049 0.00115 0.00057
F12 0.00329 0.00038 0.01244
F13 -0.00096 0.00089 0.00238
F14 0.00303 0.00223 0.00954
F15 -0.00069 0.00145 -0.00049
F16 0.00340 -0.00374 -0.00014
F17 -0.00131 0.00167 -0.00173
F18 0.00145 0.00168 0.00526
F19 0.00825 -0.00658 0.00948
F20 0.00053 0.00027 -0.00043
F21 -0.00426 0.01508 0.01032
F22 -0.00019 0.00125 -0.00095
F23 -0.00180 -0.00232 0.00440
F24 0.00042 0.00220 -0.00136
F25 0.00287 0.00128 -0.00614
F26 0.00009 0.00150 -0.00244
F27 0.00106 -0.00062 -0.00019
F28 -0.00283 -0.00004 0.00113
F29 -0.00476 0.00073 -0.00456
F30 -0.00031 -0.00041 0.00102
F31 -0.00246 0.00570 -0.00176
F32 0.00030 -0.00037 -0.00325
F33 0.00175 0.00339 -0.00178
F34 0.00067 0.00205 0.00003
F35 0.00593 0.00986 0.02017
F36 -0.00031 0.00099 -0.00054
S1 -0.00309 -0.00243 0.01153
S2 -0.00302 0.00206 -0.00439
S3 -0.00375 0.00498 -0.00140
S4 0.00186 0.00229 -0.00140
S5 0.00639 0.00103 0.00231
S6 0.00196 -0.00311 0.00335
Ca1 0.00673 0.00756 0.00660
Ca2 -0.00159 -0.00753 -0.00931
Ca3 0.00129 -0.00584 -0.00011
Ca4 0.00076 -0.00302 0.00236
Ca5 -0.03503 -0.00309 -0.10155
Ca6 0.00166 -0.01251 0.00543
Sc1 -0.00298 -0.00398 0.01297
Sc2 0.00063 -0.00042 -0.01790
Sc3 -0.00190 0.00567 -0.00599
Sc4 0.00814 -0.00502 -0.02700
Cr1 0.02016 -0.00327 0.02224
Cr2 -0.00004 0.00217 -0.00106
Cr3 -0.00117 -0.00320 0.00259
Cr4 -0.00206 0.00042 -0.00389

Ca5 moved by -0.00208 -0.00369 -0.01439
F1 -0.00019 0.00046 0.00021
F2 0.00032 0.00076 -0.00309
F3 -0.00085 -0.00102 0.00384
F4 0.00072 0.00158 -0.00179
F5 -0.00031 0.00160 -0.00263
F6 0.00384 -0.00464 -0.00434
F7 -0.00020 -0.00060 -0.00210
F8 0.00035 -0.00111 -0.00217
F9 -0.00036 0.01079 -0.04431
F10 0.00202 0.00380 0.00604
F11 -0.00053 -0.00207 0.00043
F12 -0.00347 -0.00149 -0.01086
F13 -0.00078 0.00063 -0.00119
F14 -0.00086 -0.00241 -0.00760
F15 0.00011 -0.00146 -0.00339
F16 -0.00061 0.00555 -0.00159
F17 -0.00136 -0.00126 0.00398
F18 0.00259 -0.00097 -0.00547
F19 -0.00404 0.00651 -0.01057
F20 0.00132 -0.00182 0.00220
F21 0.00536 -0.01418 -0.01129
F22 -0.00013 -0.00087 0.00157
F23 0.00086 0.00006 -0.00328
F24 0.00131 -0.00203 0.00078
F25 -0.00257 0.00063 0.00543
F26 -0.00095 -0.00210 0.00156
F27 0.00080 0.00074 -0.00066
F28 -0.00215 0.00116 0.00198
F29 0.00487 -0.00018 0.00566
F30 -0.00007 0.00065 0.00058
F31 0.00101 -0.00547 0.00089
F32 0.00044 0.00248 0.00271
F33 -0.00072 -0.00152 0.00110
F34 -0.00011 -0.00020 0.00257
F35 -0.00771 -0.01282 -0.02163
F36 0.00023 -0.00048 -0.00012
S1 -0.00184 0.00332 -0.00616
S2 -0.00340 0.00143 -0.00284
S3 0.00291 0.00081 -0.00283
S4 0.00190 0.00122 0.00525
S5 -0.00348 -0.00603 -0.00426
S6 0.00252 -0.00290 -0.00171
Ca1 -0.00017 -0.01034 -0.00540
Ca2 -0.00014 0.00779 0.00580
Ca3 0.00014 0.00058 -0.00165
Ca4 0.00074 0.00304 -0.00323
Ca5 0.03117 0.00188 0.10627
Ca6 -0.00339 0.00615 -0.00339
Sc1 -0.00033 0.00261 -0.00755
Sc2 -0.00286 0.00110 0.01638
Sc3 0.00233 -0.00391 0.00408
Sc4 -0.00432 0.00796 0.02516
Cr1 -0.01759 0.00581 -0.02306
Cr2 -0.00030 -0.00182 -0.00062
Cr3 -0.00027 0.00264 -0.00543
Cr4 -0.00161 -0.00001 0.00175

Ca6 moved by 0.01500 0.00000 0.00000
F1 0.00021 -0.00013 0.00042
F2 -0.00031 -0.00032 0.00015
F3 -0.00004 -0.00167 0.00064
F4 0.00026 0.00208 0.00063
F5 0.00080 0.00025 0.00169
F6 -0.00053 0.00066 0.00133
F7 -0.00757 0.00187 -0.00140
F8 0.00710 0.00197 0.00027
F9 -0.00022 -0.00013 -0.00073
F10 -0.00082 -0.00043 0.00063
F11 0.01701 0.00835 -0.00872
F12 0.01695 -0.01181 0.00658
F13 -0.00097 -0.00230 -0.00329
F14 0.00144 -0.00022 0.00106
F15 0.01396 0.00381 0.00546
F16 0.00177 0.00096 -0.00165
F17 0.00796 0.00199 0.01281
F18 -0.00078 -0.00049 0.00037
F19 0.01345 0.00281 -0.00695
F20 0.00088 -0.00087 0.00301
F21 0.00021 0.00041 -0.00047
F22 -0.00057 0.00032 -0.00065
F23 -0.00139 0.00015 0.00200
F24 0.00155 0.00091 -0.00070
F25 0.00040 0.00109 -0.00046
F26 -0.00121 0.00046 -0.00109
F27 0.00522 -0.00181 0.00033
F28 -0.00216 0.00071 0.00123
F29 -0.00022 0.00040 0.00042
F30 -0.00501 -0.00179 0.00164
F31 -0.00076 0.00017 -0.00050
F32 0.00039 0.00228 -0.00129
F33 0.00055 0.00088 -0.00073
F34 0.00082 0.00135 -0.00026
F35 -0.00381 -0.00139 -0.00228
F36 0.00564 0.00486 0.00267
S1 -0.00252 0.00105 0.00261
S2 -0.00364 0.00130 -0.00373
S3 -0.00027 0.00129 -0.00086
S4 0.00172 0.00163 0.00281
S5 0.00126 -0.00146 -0.00210
S6 0.00251 -0.00270 -0.00032
Ca1 0.00402 -0.00126 0.00154
Ca2 -0.00096 0.00090 -0.00064
Ca3 0.00116 -0.00257 -0.00062
Ca4 0.02537 -0.00584 0.00885
Ca5 -0.00834 -0.00341 0.00516
Ca6 -0.13143 -0.02169 -0.01967
Sc1 -0.00169 -0.00150 0.00400
Sc2 -0.00042 0.00091 -0.00154
Sc3 -0.00425 0.00011 -0.00015
Sc4 0.04678 0.00682 -0.01816
Cr1 0.00166 0.00108 -0.00007
Cr2 -0.00008 -0.01137 -0.00550
Cr3 -0.00560 -0.00172 0.00288
Cr4 0.00474 0.02307 0.01333

Ca6 moved by -0.01500 0.00000 0.00000
F1 -0.00042 0.00021 0.00119
F2 0.00024 0.00006 0.00013
F3 -0.00110 -0.00023 0.00190
F4 0.00056 -0.00159 -0.00188
F5 -0.00066 0.00068 -0.00237
F6 -0.00019 0.00066 0.00111
F7 0.00774 -0.00278 0.00163
F8 -0.00701 -0.00236 0.00054
F9 0.00009 -0.00037 0.00016
F10 -0.00067 -0.00058 0.00098
F11 -0.01862 -0.01066 0.01033
F12 -0.01869 0.01238 -0.00656
F13 -0.00078 0.00382 0.00450
F14 0.00068 -0.00003 0.00090
F15 -0.01160 -0.00319 -0.00922
F16 0.00103 0.00082 -0.00005
F17 -0.01077 -0.00161 -0.01053
F18 0.00489 0.00110 -0.00060
F19 -0.00926 -0.00245 0.00558
F20 0.00091 -0.00070 -0.00128
F21 0.00103 0.00034 -0.00028
F22 0.00029 0.00005 0.00127
F23 0.00051 -0.00235 -0.00080
F24 0.00020 -0.00076 0.00013
F25 -0.00009 0.00084 -0.00028
F26 0.00037 -0.00102 0.00018
F27 -0.00340 0.00194 -0.00120
F28 -0.00282 0.00041 0.00189
F29 0.00032 0.00018 0.00070
F30 0.00464 0.00204 -0.00005
F31 -0.00070 0.00011 -0.00036
F32 0.00036 -0.00014 0.00072
F33 0.00049 0.00102 0.00008
F34 -0.00028 0.00048 0.00291
F35 0.00280 -0.00083 0.00108
F36 -0.00530 -0.00479 -0.00319
S1 -0.00260 -0.00035 0.00215
S2 -0.00278 0.00216 -0.00352
S3 -0.00053 0.00447 -0.00338
S4 0.00202 0.00186 0.00105
S5 0.00161 -0.00352 0.00010
S6 0.00198 -0.00328 0.00195
Ca1 0.00259 -0.00146 -0.00045
Ca2 -0.00078 -0.00059 -0.00303
Ca3 0.00027 -0.00269 -0.00118
Ca4 -0.02385 0.00569 -0.00927
Ca5 0.00309 0.00274 -0.00333
Ca6 0.12940 0.01515 0.02237
Sc1 -0.00166 0.00005 0.00145
Sc2 -0.00184 -0.00008 -0.00001
Sc3 0.00458 0.00166 -0.00177
Sc4 -0.04291 -0.00380 0.01575
Cr1 0.00106 0.00130 -0.00060
Cr2 -0.00028 0.01169 0.00389
Cr3 0.00424 0.00122 -0.00589
Cr4 -0.00819 -0.02293 -0.01555

Ca6 moved by 0.00099 0.01497 -0.00001
F1 -0.00012 -0.00168 -0.00098
F2 -0.00044 -0.00282 0.00083
F3 -0.00100 0.00210 0.00045
F4 0.00106 -0.00852 -0.00374
F5 0.00108 -0.00120 -0.00438
F6 -0.00052 -0.00033 0.00184
F7 -0.00505 0.00994 -0.00377
F8 0.00470 0.01663 0.01109
F9 0.00061 -0.00156 0.00157
F10 -0.00091 -0.00127 -0.00017
F11 0.01213 0.01766 -0.00608
F12 -0.00945 0.01592 -0.00515
F13 -0.00167 -0.00470 -0.00574
F14 0.00049 -0.00305 0.00217
F15 0.00365 0.01238 -0.00395
F16 -0.00072 0.00367 -0.00457
F17 0.00018 0.00644 0.00487
F18 0.00154 -0.00319 0.00227
F19 0.00547 0.01289 -0.01279
F20 0.00153 0.00133 0.00284
F21 0.00159 -0.00286 0.00103
F22 -0.00023 0.00170 0.00041
F23 0.00102 0.00515 0.00131
F24 0.00132 0.00047 0.00270
F25 -0.00110 -0.00128 0.00023
F26 -0.00095 -0.00151 0.00227
F27 0.00166 -0.00523 -0.00055
F28 -0.00063 0.00164 -0.00095
F29 0.00146 -0.00188 0.00108
F30 -0.00204 -0.00430 0.00142
F31 -0.00067 -0.00186 -0.00008
F32 0.00029 -0.00403 0.00537
F33 0.00055 0.00014 0.00060
F34 0.00037 0.00111 0.00049
F35 -0.00020 0.00146 0.00262
F36 0.00068 0.00387 -0.00124
S1 -0.00274 0.01621 0.00059
S2 -0.00263 0.00176 -0.00390
S3 -0.00323 0.00193 -0.00175
S4 0.00194 0.00273 0.00047
S5 0.00448 -0.00270 0.00260
S6 0.00218 -0.00232 0.00147
Ca1 0.00416 -0.00546 0.00344
Ca2 -0.00044 0.00527 -0.00085
Ca3 0.00022 -0.00209 -0.00118
Ca4 0.00119 -0.01396 -0.00838
Ca5 -0.00602 0.00721 -0.01012
Ca6 -0.02716 -0.11631 0.01128
Sc1 -0.00162 0.00659 -0.00316
Sc2 -0.00122 0.01042 -0.00243
Sc3 -0.00542 -0.00140 0.01659
Sc4 0.00747 -0.01802 -0.01022
Cr1 0.00110 0.00510 -0.00169
Cr2 -0.00457 0.02603 0.00166
Cr3 -0.00181 -0.00744 -0.00286
Cr4 0.01857 0.02324 0.01512

Ca6 moved by -0.00099 -0.01497 0.00001
F1 -0.00010 0.00176 0.00262
F2 0.00038 0.00257 -0.00054
F3 -0.00014 -0.00398 0.00209
F4 -0.00026 0.00904 0.00253
F5 -0.00098 0.00212 0.00374
F6 -0.00022 0.00166 0.00059
F7 0.00531 -0.01107 0.00394
F8 -0.00491 -0.01800 -0.01164
F9 -0.00076 0.00107 -0.00214
F10 -0.00058 0.00027 0.00176
F11 -0.01344 -0.01945 0.00746
F12 0.00891 -0.01640 0.00589
F13 -0.00007 0.00621 0.00697
F14 0.00162 0.00281 -0.00020
F15 -0.00404 -0.01238 -0.00006
F16 0.00355 -0.00191 0.00290
F17 -0.00292 -0.00616 -0.00286
F18 0.00254 0.00393 -0.00253
F19 -0.00119 -0.01249 0.01102
F20 0.00028 -0.00291 -0.00105
F21 -0.00034 0.00364 -0.00178
F22 -0.00005 -0.00133 0.00024
F23 -0.00196 -0.00740 -0.00015
F24 0.00042 -0.00034 -0.00331
F25 0.00143 0.00321 -0.00098
F26 0.00009 0.00089 -0.00316
F27 0.00019 0.00541 -0.00029
F28 -0.00437 -0.00053 0.00409
F29 -0.00137 0.00246 0.00000
F30 0.00167 0.00455 0.00016
F31 -0.00078 0.00214 -0.00077
F32 0.00045 0.00616 -0.00598
F33 0.00049 0.00176 -0.00126
F34 0.00017 0.00071 0.00219
F35 -0.00077 -0.00367 -0.00392
F36 -0.00009 -0.00438 0.00077
S1 -0.00239 -0.01444 0.00424
S2 -0.00380 0.00172 -0.00335
S3 0.00237 0.00384 -0.00249
S4 0.00182 0.00079 0.00336
S5 -0.00154 -0.00227 -0.00455
S6 0.00230 -0.00365 0.00017
Ca1 0.00244 0.00277 -0.00230
Ca2 -0.00132 -0.00497 -0.00284
Ca3 0.00121 -0.00315 -0.00065
Ca4 0.00021 0.01415 0.00750
Ca5 0.00065 -0.00793 0.01187
Ca6 0.02682 0.11156 -0.00692
Sc1 -0.00170 -0.00801 0.00866
Sc2 -0.00103 -0.00968 0.00085
Sc3 0.00583 0.00323 -0.01864
Sc4 -0.00370 0.02073 0.00862
Cr1 0.00165 -0.00274 0.00105
Cr2 0.00436 -0.02584 -0.00328
Cr3 0.00043 0.00698 -0.00020
Cr4 -0.02260 -0.02302 -0.01745

Ca6 moved by 0.00208 0.00369 0.01439
F1 -0.00072 -0.00380 -0.00280
F2 0.00030 0.00020 -0.00181
F3 0.00121 -0.00588 -0.00509
F4 0.00029 -0.00031 0.00107
F5 0.00232 -0.00407 0.00244
F6 0.00026 0.00110 -0.00109
F7 -0.00210 -0.00223 0.00194
F8 0.00136 0.01028 0.02414
F9 -0.00135 0.00109 -0.00356
F10 -0.00080 0.00009 -0.00149
F11 -0.00093 0.00481 0.01417
F12 0.00822 -0.00333 0.01289
F13 -0.00212 -0.00305 -0.00138
F14 0.00124 0.00113 0.00089
F15 0.00176 0.00072 0.01785
F16 -0.00062 0.00050 -0.00641
F17 0.01558 0.00780 0.06302
F18 0.00242 0.00661 0.00044
F19 0.00104 -0.00346 0.02106
F20 0.00414 0.00068 -0.00268
F21 0.00041 0.00190 0.00015
F22 -0.00398 0.00117 -0.00486
F23 0.00187 -0.00288 -0.00448
F24 -0.00080 0.00683 -0.00246
F25 0.00148 0.00152 -0.00182
F26 -0.00026 0.00243 -0.00145
F27 0.00358 -0.00306 0.00255
F28 0.00015 -0.00158 -0.00396
F29 -0.00148 0.00085 -0.00103
F30 -0.00438 -0.00249 0.00405
F31 -0.00075 0.00162 -0.00183
F32 0.00018 0.00065 0.00353
F33 0.00051 0.00118 -0.00296
F34 0.00211 0.00315 -0.00760
F35 -0.00199 0.00001 -0.00393
F36 0.00120 0.00702 0.01003
S1 -0.00218 0.00313 0.00093
S2 -0.00287 0.00139 -0.00366
S3 -0.00163 0.00247 -0.00142
S4 0.00111 0.00194 0.00239
S5 0.00229 -0.00152 -0.00047
S6 0.00285 -0.00223 0.00087
Ca1 0.00294 0.00098 0.01132
Ca2 -0.00024 0.00036 0.00340
Ca3 0.00024 -0.00361 0.00637
Ca4 0.01419 -0.00903 -0.00219
Ca5 0.00062 -0.01537 0.00670
Ca6 -0.04438 -0.02319 -0.16759
Sc1 0.00009 -0.00639 0.00495
Sc2 -0.00125 -0.00267 -0.00007
Sc3 -0.00686 0.01445 0.02021
Sc4 -0.00372 -0.00504 -0.00837
Cr1 0.00182 -0.00055 0.00534
Cr2 -0.00185 0.00185 -0.01145
Cr3 -0.00629 -0.00645 0.03121
Cr4 0.01593 0.02225 -0.01601

Ca6 moved by -0.00208 -0.00369 -0.01439
F1 0.00051 0.00391 0.00441
F2 -0.00036 -0.00043 0.00206
F3 -0.00233 0.00392 0.00759
F4 0.00053 0.00078 -0.00233
F5 -0.00223 0.00504 -0.00319
F6 -0.00101 0.00023 0.00351
F7 0.00236 0.00118 -0.00183
F8 -0.00169 -0.01277 -0.02571
F9 0.00118 -0.00158 0.00299
F10 -0.00069 -0.00111 0.00310
F11 0.00095 -0.00572 -0.01328
F12 -0.00858 0.00295 -0.01192
F13 0.00039 0.00454 0.00251
F14 0.00086 -0.00137 0.00105
F15 -0.00231 -0.00074 -0.02182
F16 0.00343 0.00128 0.00475
F17 -0.01675 -0.00729 -0.05503
F18 0.00166 -0.00590 -0.00072
F19 0.00352 0.00446 -0.02334
F20 -0.00224 -0.00221 0.00443
F21 0.00083 -0.00113 -0.00092
F22 0.00363 -0.00079 0.00545
F23 -0.00284 0.00062 0.00565
F24 0.00251 -0.00655 0.00186
F25 -0.00116 0.00042 0.00110
F26 -0.00060 -0.00300 0.00059
F27 -0.00174 0.00318 -0.00344
F28 -0.00515 0.00269 0.00709
F29 0.00157 -0.00027 0.00212
F30 0.00403 0.00273 -0.00249
F31 -0.00069 -0.00131 0.00097
F32 0.00056 0.00148 -0.00407
F33 0.00054 0.00074 0.00231
F34 -0.00154 -0.00129 0.01018
F35 0.00105 -0.00225 0.00261
F36 -0.00128 -0.00650 -0.01067
S1 -0.00295 -0.00235 0.00383
S2 -0.00355 0.00208 -0.00358
S3 0.00083 0.00330 -0.00283
S4 0.00263 0.00155 0.00147
S5 0.00060 -0.00342 -0.00154
S6 0.00164 -0.00375 0.00076
Ca1 0.00364 -0.00364 -0.01018
Ca2 -0.00151 -0.00008 -0.00703
Ca3 0.00119 -0.00169 -0.00815
Ca4 -0.01246 0.00893 0.00119
Ca5 -0.00597 0.01475 -0.00483
Ca6 0.04116 0.01767 0.16716
Sc1 -0.00338 0.00488 0.00046
Sc2 -0.00101 0.00342 -0.00141
Sc3 0.00734 -0.01282 -0.02228
Sc4 0.00756 0.00791 0.00690
Cr1 0.00095 0.00290 -0.00600
Cr2 0.00151 -0.00141 0.00993
Cr3 0.00483 0.00581 -0.03367
Cr4 -0.01975 -0.02194 0.01423

Sc1 moved by 0.01500 0.00000 0.00000
F1 0.00069 -0.00063 0.00008
F2 -0.00097 0.00027 -0.00030
F3 -0.00234 0.00488 0.00344
F4 0.00061 0.00044 -0.00079
F5 0.00018 0.00044 -0.00025
F6 -0.00553 0.00091 0.00192
F7 0.00001 -0.00062 0.00029
F8 -0.00016 -0.00038 0.00051
F9 -0.00427 -0.00083 0.00339
F10 -0.00543 -0.00070 0.00097
F11 -0.00251 -0.00055 0.00147
F12 -0.00036 -0.00060 0.00063
F13 -0.00097 0.00095 0.00102
F14 0.00162 0.00008 0.00076
F15 0.00055 -0.00104 -0.00006
F16 0.00200 0.00063 -0.00033
F17 0.00089 0.00301 -0.00238
F18 0.00199 0.00039 -0.00029
F19 0.00240 -0.00007 -0.00044
F20 -0.00900 -0.00344 -0.00061
F21 0.00008 0.00065 -0.00010
F22 0.00814 -0.00258 -0.00020
F23 -0.00058 -0.00118 0.00066
F24 0.03287 -0.01060 0.01094
F25 0.03709 0.02640 0.00713
F26 0.06019 0.02985 -0.01231
F27 0.00099 0.00043 -0.00145
F28 -0.00308 -0.00066 0.00124
F29 0.03687 -0.02363 0.00851
F30 -0.00014 0.00010 0.00241
F31 -0.01427 0.00174 0.00113
F32 0.01207 0.00101 -0.00453
F33 0.02009 0.00482 0.00519
F34 -0.00165 0.00160 0.00500
F35 -0.00098 -0.00124 -0.00019
F36 0.00299 0.00036 0.00030
S1 -0.00239 0.00069 0.00323
S2 -0.00386 0.00078 -0.00371
S3 -0.00097 0.00338 -0.00332
S4 0.00162 0.00377 0.00171
S5 0.00078 -0.00249 -0.00015
S6 0.00492 -0.00484 0.00058
Ca1 0.00451 -0.00203 -0.00094
Ca2 -0.00280 -0.00104 -0.00620
Ca3 0.01037 0.01254 0.01553
Ca4 -0.00364 0.01825 -0.01144
Ca5 -0.00318 0.00006 -0.00049
Ca6 -0.00087 -0.00313 0.00288
Sc1 -0.25033 -0.03170 -0.00668
Sc2 -0.00065 0.00037 0.00070
Sc3 -0.00036 0.00175 -0.00117
Sc4 0.00239 0.00174 -0.00183
Cr1 0.07479 0.00271 -0.00930
Cr2 -0.00454 -0.00081 -0.00107
Cr3 0.00389 -0.03014 -0.00900
Cr4 0.00042 -0.00004 -0.00210

Sc1 moved by -0.01500 0.00000 0.00000
F1 -0.00088 0.00076 0.00156
F2 0.00091 -0.00054 0.00055
F3 0.00119 -0.00673 -0.00090
F4 0.00021 0.00000 -0.00049
F5 -0.00007 0.00052 -0.00051
F6 0.00484 0.00040 0.00043
F7 0.00020 -0.00038 -0.00013
F8 0.00023 -0.00003 0.00021
F9 0.00409 0.00034 -0.00405
F10 0.00394 -0.00024 0.00062
F11 0.00247 -0.00037 -0.00046
F12 0.00041 -0.00012 0.00049
F13 -0.00077 0.00056 0.00017
F14 0.00051 -0.00036 0.00122
F15 -0.00112 0.00106 -0.00390
F16 0.00079 0.00116 -0.00136
F17 -0.00356 -0.00260 0.00458
F18 0.00211 0.00028 0.00003
F19 0.00161 0.00024 -0.00065
F20 0.01081 0.00187 0.00237
F21 0.00116 0.00009 -0.00066
F22 -0.00842 0.00296 0.00079
F23 -0.00034 -0.00101 0.00050
F24 -0.03248 0.01329 -0.01207
F25 -0.04171 -0.02808 -0.00709
F26 -0.05726 -0.02653 0.01008
F27 0.00081 -0.00029 0.00058
F28 -0.00190 0.00178 0.00187
F29 -0.03224 0.02110 -0.00547
F30 -0.00018 0.00016 -0.00081
F31 0.01288 -0.00150 -0.00221
F32 -0.01140 0.00122 0.00445
F33 -0.01916 -0.00323 -0.00646
F34 0.00216 0.00023 -0.00238
F35 0.00000 -0.00096 -0.00109
F36 -0.00307 0.00022 -0.00098
S1 -0.00276 0.00007 0.00152
S2 -0.00257 0.00271 -0.00352
S3 0.00016 0.00238 -0.00092
S4 0.00213 -0.00029 0.00215
S5 0.00212 -0.00245 -0.00182
S6 -0.00043 -0.00116 0.00105
Ca1 0.00210 -0.00072 0.00208
Ca2 0.00123 0.00135 0.00250
Ca3 -0.00912 -0.01763 -0.01717
Ca4 0.00507 -0.01818 0.01058
Ca5 -0.00214 -0.00073 0.00233
Ca6 -0.00085 -0.00321 -0.00072
Sc1 0.24528 0.03102 0.01105
Sc2 -0.00165 0.00049 -0.00219
Sc3 0.00076 -0.00006 -0.00078
Sc4 0.00142 0.00101 0.00006
Cr1 -0.07219 -0.00081 0.00912
Cr2 0.00418 0.00108 -0.00025
Cr3 -0.00527 0.02953 0.00612
Cr4 -0.00408 0.00038 -0.00002

Sc1 moved by 0.00099 0.01497 -0.00001
F1 -0.00063 -0.00385 -0.00423
F2 0.00012 0.00459 -0.00452
F3 0.00286 -0.01591 -0.00253
F4 0.00037 0.00254 -0.00155
F5 -0.00044 0.00238 -0.00422
F6 -0.00432 0.00588 0.01191
F7 0.00063 -0.00214 0.00119
F8 0.00003 -0.00048 0.00090
F9 0.00328 0.00312 0.00991
F10 -0.00096 -0.00845 0.00385
F11 -0.00139 0.00017 0.00618
F12 -0.00064 -0.00333 0.00137
F13 -0.00062 0.00081 -0.00062
F14 0.00046 0.00335 -0.00082
F15 -0.00032 -0.00381 0.00313
F16 0.00238 -0.00203 -0.00055
F17 -0.00108 -0.00709 0.00878
F18 0.00206 -0.00076 0.00003
F19 0.00287 -0.00250 0.00064
F20 0.00198 -0.00789 0.00155
F21 0.00052 0.00306 -0.00119
F22 -0.00162 -0.01060 -0.00156
F23 -0.00147 -0.00415 0.00058
F24 -0.03314 0.05586 -0.01569
F25 0.02291 0.03166 0.00254
F26 0.05261 0.05613 -0.01578
F27 -0.00105 0.00258 -0.00115
F28 -0.00258 -0.00412 -0.00104
F29 -0.00953 0.02931 -0.00272
F30 0.00196 0.00274 0.00071
F31 -0.00094 0.01986 -0.00147
F32 0.00127 0.01777 -0.00281
F33 0.00728 0.03877 0.03963
F34 0.00305 0.00012 -0.00551
F35 -0.00165 -0.00335 0.00126
F36 0.00092 0.00581 0.00697
S1 -0.00167 -0.00131 0.00047
S2 -0.00430 0.00182 -0.00667
S3 -0.00151 0.00177 -0.00028
S4 0.00047 0.00292 0.00010
S5 0.00281 -0.00130 0.00452
S6 0.00304 -0.00009 0.00241
Ca1 0.00220 0.01029 0.00005
Ca2 -0.00768 -0.00706 0.01100
Ca3 0.01680 0.00658 0.02213
Ca4 0.00565 0.02485 -0.02211
Ca5 -0.00301 0.00127 -0.00301
Ca6 -0.00165 0.00418 -0.00647
Sc1 -0.04918 -0.26988 -0.00990
Sc2 0.00013 -0.00887 0.00016
Sc3 0.00126 0.00772 0.00344
Sc4 0.00313 0.00758 -0.00530
Cr1 0.00482 -0.01288 -0.03446
Cr2 -0.00064 -0.01581 0.00822
Cr3 -0.01372 0.04596 0.00657
Cr4 -0.00195 -0.00375 -0.00404

Sc1 moved by -0.00099 -0.01497 0.00001
F1 0.00042 0.00396 0.00583
F2 -0.00019 -0.00481 0.00479
F3 -0.00396 0.01398 0.00503
F4 0.00045 -0.00208 0.00031
F5 0.00055 -0.00141 0.00345
F6 0.00357 -0.00455 -0.00938
F7 -0.00043 0.00113 -0.00103
F8 0.00005 0.00006 -0.00019
F9 -0.00336 -0.00364 -0.01041
F10 -0.00053 0.00732 -0.00225
F11 0.00135 -0.00106 -0.00516
F12 0.00070 0.00260 -0.00023
F13 -0.00111 0.00071 0.00181
F14 0.00166 -0.00360 0.00281
F15 -0.00025 0.00380 -0.00706
F16 0.00043 0.00380 -0.00115
F17 -0.00157 0.00747 -0.00651
F18 0.00203 0.00141 -0.00026
F19 0.00114 0.00265 -0.00170
F20 -0.00014 0.00635 0.00021
F21 0.00073 -0.00230 0.00045
F22 0.00132 0.01088 0.00214
F23 0.00054 0.00193 0.00059
F24 0.03124 -0.05136 0.01392
F25 -0.02516 -0.03083 -0.00283
F26 -0.04932 -0.05386 0.01356
F27 0.00285 -0.00243 0.00026
F28 -0.00241 0.00523 0.00414
F29 0.01128 -0.02939 0.00450
F30 -0.00228 -0.00247 0.00086
F31 -0.00051 -0.01947 0.00060
F32 -0.00052 -0.01550 0.00232
F33 -0.00614 -0.03673 -0.03865
F34 -0.00247 0.00174 0.00807
F35 0.00065 0.00112 -0.00252
F36 -0.00100 -0.00519 -0.00758
S1 -0.00347 0.00208 0.00429
S2 -0.00209 0.00161 -0.00055
S3 0.00071 0.00398 -0.00396
S4 0.00329 0.00070 0.00382
S5 0.00007 -0.00366 -0.00659
S6 0.00143 -0.00585 -0.00077
Ca1 0.00439 -0.01294 0.00112
Ca2 0.00597 0.00726 -0.01470
Ca3 -0.01521 -0.01190 -0.02368
Ca4 -0.00404 -0.02471 0.02109
Ca5 -0.00233 -0.00190 0.00477
Ca6 -0.00009 -0.01053 0.00856
Sc1 0.04615 0.26238 0.01486
Sc2 -0.00240 0.00967 -0.00178
Sc3 -0.00085 -0.00599 -0.00535
Sc4 0.00069 -0.00480 0.00347
Cr1 -0.00227 0.01535 0.03361
Cr2 0.00029 0.01602 -0.00953
Cr3 0.01199 -0.04625 -0.00936
Cr4 -0.00172 0.00404 0.00196

Sc1 moved by 0.00208 0.00369 0.01439
F1 -0.00246 -0.01233 -0.00762
F2 -0.00010 -0.00017 -0.00634
F3 -0.00064 -0.00209 0.00338
F4 0.00163 -0.00990 -0.01249
F5 -0.00160 0.00572 -0.01717
F6 -0.00348 0.00198 -0.00328
F7 -0.00120 0.00318 -0.00240
F8 0.00152 0.00125 -0.00361
F9 0.00538 0.00591 -0.00413
F10 -0.00114 0.00580 0.00260
F11 -0.00043 0.00161 0.00049
F12 -0.00120 0.00037 -0.00217
F13 -0.00041 -0.00426 -0.00788
F14 -0.00149 0.00162 -0.00740
F15 0.00051 0.00141 -0.00361
F16 0.00091 0.00050 -0.00185
F17 -0.00193 0.00023 0.00563
F18 0.00192 0.00337 -0.00354
F19 0.00179 0.00160 -0.00337
F20 0.00089 -0.00213 0.00534
F21 0.00132 0.00126 -0.00545
F22 0.00189 -0.00474 0.00612
F23 -0.00112 -0.00147 -0.00158
F24 0.00353 0.00894 0.01844
F25 0.00175 0.00710 0.01694
F26 0.00316 0.00270 0.02335
F27 -0.00631 0.00302 -0.00628
F28 -0.00235 -0.00341 -0.00055
F29 0.01654 -0.00466 0.02210
F30 0.00742 0.00350 -0.00479
F31 0.00067 0.00310 0.00102
F32 0.00010 0.01914 0.04842
F33 0.01065 0.03984 0.10017
F34 0.00134 -0.00531 0.00617
F35 0.00081 0.00083 -0.00327
F36 0.00007 0.00979 -0.00269
S1 -0.00221 -0.00242 0.00311
S2 -0.00282 0.00185 -0.00335
S3 -0.00144 0.00441 -0.00045
S4 0.00082 0.00076 0.00047
S5 0.00258 0.00519 0.00042
S6 0.00326 -0.00402 -0.00181
Ca1 0.00335 -0.00186 0.00020
Ca2 -0.01712 0.01289 0.02514
Ca3 0.02147 0.02417 -0.00208
Ca4 -0.00269 -0.00497 -0.00976
Ca5 -0.00297 -0.00626 0.01169
Ca6 0.00016 -0.00709 0.00302
Sc1 -0.05308 -0.08324 -0.25934
Sc2 0.00166 0.00309 0.02318
Sc3 0.00346 0.00659 0.01330
Sc4 0.00197 -0.00378 0.00659
Cr1 0.01267 -0.01552 -0.01069
Cr2 -0.00153 -0.00936 0.05691
Cr3 -0.00357 0.00315 -0.01745
Cr4 -0.00176 -0.00688 0.01221

Sc1 moved by -0.00208 -0.00369 -0.01439
F1 0.00223 0.01235 0.00921
F2 0.00001 -0.00008 0.00663
F3 -0.00051 0.00026 -0.00082
F4 -0.00082 0.01043 0.01128
F5 0.00172 -0.00481 0.01653
F6 0.00265 -0.00059 0.00585
F7 0.00142 -0.00423 0.00257
F8 -0.00145 -0.00170 0.00433
F9 -0.00534 -0.00633 0.00364
F10 -0.00035 -0.00690 -0.00096
F11 0.00041 -0.00256 0.00044
F12 0.00125 -0.00110 0.00329
F13 -0.00133 0.00574 0.00906
F14 0.00358 -0.00184 0.00931
F15 -0.00109 -0.00140 -0.00039
F16 0.00192 0.00125 0.00019
F17 -0.00074 0.00020 -0.00348
F18 0.00217 -0.00268 0.00327
F19 0.00222 -0.00144 0.00229
F20 0.00094 0.00062 -0.00355
F21 -0.00007 -0.00048 0.00469
F22 -0.00217 0.00514 -0.00542
F23 0.00018 -0.00075 0.00277
F24 -0.00150 -0.00908 -0.01893
F25 -0.00107 -0.00489 -0.01760
F26 -0.00470 -0.00386 -0.02397
F27 0.00821 -0.00293 0.00547
F28 -0.00266 0.00451 0.00370
F29 -0.01611 0.00499 -0.02111
F30 -0.00785 -0.00329 0.00642
F31 -0.00209 -0.00273 -0.00177
F32 0.00096 -0.01872 -0.05759
F33 -0.00876 -0.03280 -0.09053
F34 -0.00077 0.00711 -0.00344
F35 -0.00179 -0.00304 0.00202
F36 -0.00016 -0.00938 0.00202
S1 -0.00295 0.00321 0.00159
S2 -0.00361 0.00163 -0.00392
S3 0.00064 0.00131 -0.00380
S4 0.00294 0.00278 0.00339
S5 0.00033 -0.01023 -0.00236
S6 0.00121 -0.00191 0.00350
Ca1 0.00326 -0.00080 0.00087
Ca2 0.01516 -0.01249 -0.02863
Ca3 -0.01976 -0.02922 0.00010
Ca4 0.00419 0.00488 0.00916
Ca5 -0.00238 0.00555 -0.00987
Ca6 -0.00190 0.00080 -0.00081
Sc1 0.04796 0.07913 0.26335
Sc2 -0.00385 -0.00238 -0.02473
Sc3 -0.00306 -0.00475 -0.01533
Sc4 0.00185 0.00657 -0.00837
Cr1 -0.00989 0.01785 0.00945
Cr2 0.00122 0.00975 -0.05912
Cr3 0.00216 -0.00402 0.01441
Cr4 -0.00192 0.00735 -0.01431

Sc2 moved by 0.01500 0.00000 0.00000
F1 0.00128 0.00440 -0.00109
F2 0.02772 0.02920 -0.01992
F3 -0.00073 -0.00093 0.00142
F4 0.01440 -0.00242 -0.00781
F5 0.00145 0.00187 -0.00181
F6 0.01462 0.00013 -0.00117
F7 0.00030 -0.00040 -0.00011
F8 -0.00051 -0.00034 0.00030
F9 -0.00713 0.00155 0.00196
F10 -0.00067 0.00026 0.00074
F11 -0.00016 -0.00051 0.00027
F12 -0.00007 0.00055 0.00023
F13 -0.00434 -0.00213 -0.00059
F14 0.09928 0.00582 0.01715
F15 0.00005 0.00019 -0.00200
F16 0.00063 0.00137 -0.00109
F17 -0.00141 0.00017 0.00158
F18 0.01727 -0.01207 0.00408
F19 0.00153 -0.00088 0.00007
F20 0.00086 -0.00085 0.00128
F21 0.09253 0.00215 0.01608
F22 0.00014 0.00027 0.00030
F23 0.00018 -0.00106 0.00029
F24 0.00026 0.00068 -0.00036
F25 -0.00102 0.00071 0.00031
F26 0.00027 0.00015 -0.00043
F27 -0.00085 0.00143 -0.00032
F28 -0.00145 -0.00019 0.00124
F29 0.00160 -0.00014 0.00113
F30 0.00158 -0.00006 0.00018
F31 -0.00100 0.00122 0.00274
F32 0.00049 0.00107 0.00076
F33 -0.00057 0.00177 -0.00588
F34 -0.00071 0.00035 0.00232
F35 -0.00026 0.00022 -0.00117
F36 0.00002 0.00210 0.00038
S1 -0.00363 0.00044 0.00299
S2 -0.00290 0.00249 -0.00398
S3 0.00328 0.00101 0.00081
S4 0.00148 0.00151 0.00227
S5 0.00102 -0.00195 -0.00333
S6 0.00036 -0.00304 0.00175
Ca1 0.00335 -0.00167 0.00057
Ca2 0.04361 0.00215 -0.00878
Ca3 -0.00488 -0.00183 -0.00430
Ca4 0.00029 -0.00046 -0.00087
Ca5 0.03692 -0.00572 -0.00167
Ca6 -0.00015 -0.00331 0.00089
Sc1 -0.00115 0.00050 0.00515
Sc2 -0.32822 -0.01424 0.01062
Sc3 -0.00129 -0.00188 -0.00001
Sc4 -0.00209 0.00077 -0.00019
Cr1 0.00114 -0.00321 -0.00706
Cr2 -0.00294 -0.00793 -0.00501
Cr3 0.00011 -0.00049 -0.00247
Cr4 0.00030 0.00122 0.00155

Sc2 moved by -0.01500 0.00000 0.00000
F1 -0.00158 -0.00442 0.00273
F2 -0.02816 -0.02898 0.01975
F3 -0.00040 -0.00098 0.00110
F4 -0.01343 0.00283 0.00637
F5 -0.00137 -0.00088 0.00109
F6 -0.01536 0.00142 0.00391
F7 -0.00006 -0.00066 0.00028
F8 0.00057 -0.00008 0.00041
F9 0.00712 -0.00197 -0.00232
F10 -0.00081 -0.00130 0.00085
F11 0.00013 -0.00041 0.00071
F12 0.00019 -0.00125 0.00089
F13 0.00262 0.00351 0.00173
F14 -0.10957 -0.00730 -0.01749
F15 -0.00064 -0.00021 -0.00193
F16 0.00217 0.00040 -0.00060
F17 -0.00126 0.00023 0.00064
F18 -0.01344 0.01307 -0.00461
F19 0.00236 0.00108 -0.00118
F20 0.00098 -0.00070 0.00049
F21 -0.08010 -0.00217 -0.01539
F22 -0.00046 0.00011 0.00031
F23 -0.00112 -0.00116 0.00087
F24 0.00147 -0.00049 -0.00021
F25 0.00138 0.00123 -0.00107
F26 -0.00113 -0.00074 -0.00045
F27 0.00264 -0.00131 -0.00056
F28 -0.00355 0.00133 0.00188
F29 -0.00152 0.00072 -0.00004
F30 -0.00190 0.00033 0.00141
F31 -0.00037 -0.00095 -0.00361
F32 0.00025 0.00106 -0.00126
F33 0.00156 0.00012 0.00536
F34 0.00130 0.00147 0.00032
F35 -0.00062 -0.00241 -0.00012
F36 -0.00010 -0.00151 -0.00102
S1 -0.00149 0.00032 0.00168
S2 -0.00351 0.00100 -0.00328
S3 -0.00412 0.00474 -0.00507
S4 0.00226 0.00199 0.00157
S5 0.00192 -0.00301 0.00136
S6 0.00412 -0.00294 -0.00010
Ca1 0.00324 -0.00103 0.00058
Ca2 -0.04547 -0.00132 0.00457
Ca3 0.00638 -0.00350 0.00265
Ca4 0.00120 0.00047 0.00003
Ca5 -0.04228 0.00433 0.00353
Ca6 -0.00157 -0.00303 0.00127
Sc1 -0.00215 -0.00197 0.00020
Sc2 0.32785 0.01622 -0.01045
Sc3 0.00180 0.00363 -0.00192
Sc4 0.00585 0.00232 -0.00160
Cr1 0.00126 0.00562 0.00651
Cr2 0.00266 0.00800 0.00322
Cr3 -0.00155 -0.00006 -0.00038
Cr4 -0.00399 -0.00079 -0.00357

Sc2 moved by 0.00099 0.01497 -0.00001
F1 0.00380 -0.00887 0.00360
F2 0.02504 0.08991 -0.04856
F3 0.00008 -0.00414 0.00119
F4 -0.00389 0.02810 0.02724
F5 0.00260 -0.00940 -0.00119
F6 0.00712 0.03198 0.01238
F7 0.00480 -0.01478 0.00238
F8 -0.00015 -0.00621 -0.00049
F9 0.00206 0.00356 -0.00315
F10 -0.00003 -0.00360 -0.00127
F11 -0.00025 -0.00518 -0.00123
F12 0.00694 -0.00589 0.00602
F13 -0.00355 -0.00564 -0.00395
F14 0.02238 0.02204 0.00242
F15 -0.00219 -0.00609 0.00597
F16 0.00554 -0.00517 0.00105
F17 -0.00174 -0.00158 0.00439
F18 0.00103 0.05778 -0.03189
F19 -0.00464 -0.00816 0.00294
F20 0.00085 -0.00205 0.00311
F21 -0.00786 0.02502 -0.00406
F22 0.00106 -0.00134 0.00287
F23 -0.00513 -0.01193 -0.00279
F24 0.00056 0.00118 -0.00030
F25 0.00609 0.00399 -0.00522
F26 0.00036 0.00126 0.00002
F27 0.00505 -0.00278 -0.00168
F28 -0.00376 -0.00644 0.00338
F29 -0.00456 0.00344 -0.00435
F30 -0.00387 -0.00328 -0.00095
F31 -0.00168 0.01451 0.00455
F32 0.00078 0.00275 -0.00872
F33 0.00149 0.00660 0.00304
F34 -0.00191 -0.00115 0.00780
F35 0.00337 -0.01022 -0.00510
F36 0.00009 -0.00875 -0.00351
S1 -0.00243 0.00245 0.00132
S2 -0.00336 0.00199 -0.00450
S3 0.00054 -0.00075 -0.00110
S4 0.00182 0.00295 0.00195
S5 -0.00053 -0.00610 -0.00028
S6 0.00275 -0.00194 0.00211
Ca1 0.00295 0.01080 0.00265
Ca2 0.01703 -0.01443 -0.01025
Ca3 -0.00290 0.00075 -0.02486
Ca4 0.00068 0.00550 -0.00327
Ca5 -0.00514 -0.00181 0.00101
Ca6 -0.00032 0.00685 -0.00471
Sc1 -0.00169 -0.00992 0.00813
Sc2 -0.03943 -0.28472 0.03109
Sc3 -0.00334 0.03034 -0.00515
Sc4 -0.00221 0.06215 -0.00691
Cr1 -0.01377 -0.00868 0.02669
Cr2 -0.00332 0.02417 0.02548
Cr3 -0.00010 0.00354 -0.00795
Cr4 -0.00294 0.01738 0.00260

Sc2 moved by -0.00099 -0.01497 0.00001
F1 -0.00393 0.00896 -0.00192
F2 -0.02246 -0.08435 0.04345
F3 -0.00121 0.00222 0.00136
F4 0.00427 -0.02658 -0.02611
F5 -0.00245 0.01024 0.00039
F6 -0.00762 -0.03162 -0.01179
F7 -0.00461 0.01379 -0.00225
F8 0.00024 0.00578 0.00118
F9 -0.00224 -0.00411 0.00255
F10 -0.00147 0.00253 0.00290
F11 0.00021 0.00427 0.00220
F12 -0.00696 0.00517 -0.00493
F13 0.00177 0.00716 0.00514
F14 -0.01956 -0.02186 -0.00039
F15 0.00163 0.00611 -0.00998
F16 -0.00271 0.00693 -0.00271
F17 -0.00092 0.00197 -0.00218
F18 0.00364 -0.06426 0.03551
F19 0.00875 0.00835 -0.00405
F20 0.00098 0.00049 -0.00134
F21 0.00799 -0.02407 0.00316
F22 -0.00138 0.00172 -0.00225
F23 0.00420 0.00973 0.00398
F24 0.00116 -0.00097 -0.00029
F25 -0.00574 -0.00204 0.00446
F26 -0.00120 -0.00182 -0.00092
F27 -0.00323 0.00294 0.00079
F28 -0.00124 0.00756 -0.00021
F29 0.00463 -0.00286 0.00544
F30 0.00352 0.00355 0.00251
F31 0.00021 -0.01419 -0.00539
F32 -0.00003 -0.00060 0.00813
F33 -0.00044 -0.00468 -0.00374
F34 0.00246 0.00302 -0.00518
F35 -0.00443 0.00806 0.00387
F36 -0.00017 0.00932 0.00282
S1 -0.00269 -0.00169 0.00342
S2 -0.00307 0.00148 -0.00275
S3 -0.00138 0.00653 -0.00319
S4 0.00192 0.00055 0.00191
S5 0.00344 0.00111 -0.00174
S6 0.00174 -0.00405 -0.00047
Ca1 0.00366 -0.01350 -0.00160
Ca2 -0.01866 0.01440 0.00669
Ca3 0.00433 -0.00608 0.02297
Ca4 0.00081 -0.00550 0.00250
Ca5 -0.00013 0.00149 0.00075
Ca6 -0.00141 -0.01318 0.00693
Sc1 -0.00164 0.00845 -0.00262
Sc2 0.03438 0.28662 -0.03159
Sc3 0.00368 -0.02850 0.00308
Sc4 0.00609 -0.05988 0.00526
Cr1 0.01652 0.01109 -0.02735
Cr2 0.00294 -0.02405 -0.02690
Cr3 -0.00134 -0.00411 0.00511
Cr4 -0.00069 -0.01706 -0.00462

Sc2 moved by 0.00208 0.00369 0.01439
F1 -0.00080 0.00791 0.00446
F2 -0.00908 -0.02840 0.03900
F3 -0.00053 0.00080 -0.00027
F4 -0.00753 0.02717 0.06015
F5 0.00183 -0.00761 0.01072
F6 0.00950 0.02654 0.03774
F7 0.00068 -0.00287 0.00198
F8 -0.00110 -0.00190 0.00317
F9 0.00522 -0.00232 0.00273
F10 -0.00024 -0.01236 -0.00326
F11 0.00014 -0.00200 -0.00097
F12 -0.00050 0.00038 0.00296
F13 -0.00127 0.00266 0.00736
F14 0.03995 0.00591 0.02098
F15 -0.00052 0.00028 -0.00148
F16 0.00281 0.00003 0.00052
F17 -0.00071 0.00122 -0.00291
F18 0.00319 -0.00406 0.01886
F19 0.00367 -0.00072 0.00328
F20 0.00043 0.00097 -0.00199
F21 0.01732 0.00365 0.01961
F22 -0.00081 0.00238 -0.00207
F23 -0.00045 -0.00209 0.00367
F24 0.00024 0.00301 -0.00346
F25 0.00894 0.00092 -0.01010
F26 -0.00006 0.00220 -0.00605
F27 0.00693 -0.00444 -0.00020
F28 -0.00341 0.00331 0.00284
F29 -0.00626 0.00018 -0.00919
F30 -0.00595 -0.00518 0.00045
F31 0.00256 0.00527 -0.00615
F32 0.00077 0.00001 -0.01535
F33 -0.00292 0.00251 -0.00937
F34 0.00181 0.00476 -0.00200
F35 -0.00174 -0.00487 0.00552
F36 0.00006 -0.00960 -0.00503
S1 -0.00232 0.00047 0.00017
S2 -0.00334 0.00214 -0.00561
S3 0.00181 0.00118 -0.00018
S4 0.00364 0.00304 0.00225
S5 -0.00147 -0.00536 0.00358
S6 0.00090 -0.00148 0.00524
Ca1 0.00291 0.00354 0.00040
Ca2 -0.00202 -0.01125 -0.01253
Ca3 0.00285 -0.01822 0.01099
Ca4 0.00182 -0.00123 0.00670
Ca5 0.00342 0.00378 -0.01803
Ca6 -0.00138 -0.00222 0.00076
Sc1 -0.00023 -0.00195 0.02786
Sc2 -0.03937 -0.04381 -0.22394
Sc3 -0.00172 -0.00048 -0.01499
Sc4 0.00275 -0.00303 -0.01413
Cr1 -0.02398 0.01568 0.04498
Cr2 -0.00401 0.04294 0.02291
Cr3 -0.00143 -0.00605 0.00545
Cr4 -0.00083 0.00868 -0.00807

Sc2 moved by -0.00208 -0.00369 -0.01439
F1 0.00059 -0.00778 -0.00288
F2 0.00925 0.02893 -0.03853
F3 -0.00061 -0.00270 0.00278
F4 0.00686 -0.02215 -0.05510
F5 -0.00171 0.00848 -0.01132
F6 -0.00958 -0.02935 -0.04100
F7 -0.00045 0.00179 -0.00180
F8 0.00117 0.00147 -0.00244
F9 -0.00544 0.00181 -0.00340
F10 -0.00127 0.01139 0.00485
F11 -0.00017 0.00108 0.00198
F12 0.00060 -0.00113 -0.00178
F13 -0.00046 -0.00109 -0.00611
F14 -0.03810 -0.00599 -0.01845
F15 -0.00007 -0.00030 -0.00242
F16 -0.00001 0.00175 -0.00222
F17 -0.00195 -0.00083 0.00513
F18 0.00082 0.00484 -0.01944
F19 0.00030 0.00083 -0.00433
F20 0.00141 -0.00253 0.00374
F21 -0.01641 -0.00292 -0.02066
F22 0.00049 -0.00200 0.00267
F23 -0.00047 -0.00013 -0.00252
F24 0.00150 -0.00286 0.00288
F25 -0.00864 0.00102 0.00935
F26 -0.00081 -0.00281 0.00517
F27 -0.00503 0.00453 -0.00065
F28 -0.00157 -0.00217 0.00026
F29 0.00635 0.00039 0.01034
F30 0.00553 0.00537 0.00115
F31 -0.00406 -0.00506 0.00529
F32 -0.00002 0.00210 0.01480
F33 0.00405 -0.00068 0.00874
F34 -0.00125 -0.00291 0.00454
F35 0.00076 0.00264 -0.00687
F36 -0.00013 0.01011 0.00437
S1 -0.00282 0.00033 0.00454
S2 -0.00308 0.00135 -0.00163
S3 -0.00259 0.00456 -0.00409
S4 0.00014 0.00047 0.00163
S5 0.00432 0.00035 -0.00558
S6 0.00357 -0.00450 -0.00357
Ca1 0.00370 -0.00629 0.00079
Ca2 0.00015 0.01150 0.00918
Ca3 -0.00138 0.01307 -0.01268
Ca4 -0.00032 0.00128 -0.00755
Ca5 -0.00880 -0.00422 0.01995
Ca6 -0.00036 -0.00408 0.00134
Sc1 -0.00312 0.00056 -0.02247
Sc2 0.03846 0.04274 0.22149
Sc3 0.00214 0.00216 0.01299
Sc4 0.00103 0.00616 0.01235
Cr1 0.02697 -0.01352 -0.04600
Cr2 0.00358 -0.04226 -0.02440
Cr3 -0.00003 0.00552 -0.00824
Cr4 -0.00283 -0.00827 0.00585

Sc3 moved by 0.01500 0.00000 0.00000
F1 0.02380 0.02513 0.01049
F2 0.00021 0.00504 -0.00014
F3 -0.00430 -0.00163 -0.00086
F4 0.00056 0.00345 -0.00082
F5 0.02254 -0.01109 0.00978
F6 -0.00062 0.00095 0.00195
F7 -0.01185 0.00302 -0.00471
F8 0.01208 -0.00688 -0.00048
F9 -0.00062 -0.00009 -0.00048
F10 -0.00202 -0.00056 0.00097
F11 -0.00221 0.00120 0.00374
F12 -0.00329 0.00058 0.00012
F13 -0.01421 -0.00563 0.00924
F14 0.00265 -0.00143 0.00188
F15 0.00067 0.00002 -0.00402
F16 0.09080 -0.05569 0.05180
F17 -0.00082 0.00006 0.00131
F18 0.00185 -0.00095 -0.00003
F19 0.00822 -0.00107 -0.00304
F20 -0.00052 -0.00052 0.00201
F21 -0.00098 0.00002 -0.00011
F22 0.00277 -0.00016 -0.00068
F23 0.02700 0.02312 -0.00416
F24 0.00106 -0.00058 -0.00068
F25 0.00011 0.00100 -0.00056
F26 -0.00007 -0.00018 -0.00029
F27 0.00592 -0.00202 0.00115
F28 0.05140 -0.00442 -0.04159
F29 0.00011 0.00020 0.00040
F30 -0.00717 -0.00204 0.00208
F31 -0.00195 0.00062 -0.00048
F32 0.00043 0.00195 -0.00536
F33 0.00132 -0.00098 -0.00306
F34 -0.00623 0.00086 -0.00036
F35 -0.00921 -0.00019 0.00217
F36 0.00169 -0.00256 -0.00189
S1 -0.00261 0.00049 0.00228
S2 -0.00331 0.00140 -0.00376
S3 -0.00035 0.00272 -0.00182
S4 0.00101 0.00179 0.00250
S5 0.00168 -0.00280 -0.00067
S6 0.00262 -0.00263 0.00077
Ca1 0.05229 0.00423 -0.00248
Ca2 0.00822 0.01048 0.00058
Ca3 -0.00726 -0.01689 -0.00760
Ca4 0.00134 0.00000 -0.00004
Ca5 -0.00311 -0.00254 -0.00065
Ca6 -0.00527 -0.00853 -0.00432
Sc1 -0.00222 0.00038 0.00592
Sc2 -0.00270 -0.00297 -0.00167
Sc3 -0.26923 0.02927 -0.02703
Sc4 0.01530 0.01600 0.01333
Cr1 0.00255 0.00071 -0.00039
Cr2 -0.00366 -0.00533 0.02039
Cr3 0.00202 0.00190 0.00229
Cr4 0.02377 0.00379 -0.02290

Sc3 moved by -0.01500 0.00000 0.00000
F1 -0.02389 -0.02556 -0.00915
F2 -0.00020 -0.00524 0.00041
F3 0.00316 -0.00025 0.00346
F4 0.00026 -0.00304 -0.00042
F5 -0.02212 0.01121 -0.00914
F6 -0.00009 0.00035 0.00048
F7 0.01199 -0.00409 0.00470
F8 -0.01268 0.00679 0.00227
F9 0.00048 -0.00043 -0.00009
F10 0.00053 -0.00053 0.00066
F11 0.00215 -0.00213 -0.00278
F12 0.00332 -0.00132 0.00098
F13 0.01255 0.00737 -0.00832
F14 -0.00055 0.00113 0.00009
F15 -0.00122 -0.00002 0.00003
F16 -0.09315 0.06237 -0.05807
F17 -0.00185 0.00033 0.00093
F18 0.00225 0.00158 -0.00023
F19 -0.00418 0.00123 0.00194
F20 0.00237 -0.00103 -0.00024
F21 0.00223 0.00073 -0.00063
F22 -0.00310 0.00055 0.00127
F23 -0.02682 -0.02304 0.00533
F24 0.00066 0.00079 0.00010
F25 0.00019 0.00093 -0.00019
F26 -0.00078 -0.00039 -0.00061
F27 -0.00416 0.00217 -0.00203
F28 -0.05372 0.00518 0.04104
F29 -0.00001 0.00037 0.00072
F30 0.00687 0.00230 -0.00049
F31 0.00050 -0.00035 -0.00038
F32 0.00031 0.00016 0.00489
F33 -0.00029 0.00283 0.00235
F34 0.00675 0.00105 0.00304
F35 0.00825 -0.00211 -0.00347
F36 -0.00176 0.00315 0.00126
S1 -0.00253 0.00028 0.00247
S2 -0.00311 0.00208 -0.00349
S3 -0.00045 0.00303 -0.00242
S4 0.00274 0.00172 0.00135
S5 0.00121 -0.00219 -0.00131
S6 0.00186 -0.00336 0.00086
Ca1 -0.04569 -0.00664 0.00329
Ca2 -0.00977 -0.01022 -0.00431
Ca3 0.00847 0.01158 0.00588
Ca4 0.00014 0.00000 -0.00077
Ca5 -0.00219 0.00192 0.00248
Ca6 0.00356 0.00217 0.00646
Sc1 -0.00109 -0.00181 -0.00047
Sc2 0.00038 0.00387 0.00015
Sc3 0.27117 -0.03398 0.03170
Sc4 -0.01157 -0.01301 -0.01499
Cr1 0.00017 0.00172 -0.00028
Cr2 0.00332 0.00575 -0.02236
Cr3 -0.00341 -0.00251 -0.00519
Cr4 -0.02729 -0.00342 0.02122

Sc3 moved by 0.00099 0.01497 -0.00001
F1 0.02846 0.10617 0.03896
F2 0.00461 -0.01244 0.00343
F3 -0.00123 0.00670 0.00737
F4 0.00113 -0.00446 0.00222
F5 -0.01729 0.03069 -0.02252
F6 0.00008 -0.00511 -0.00025
F7 -0.00656 0.01407 -0.00817
F8 0.00184 0.02112 0.00046
F9 0.00057 -0.00569 0.00158
F10 -0.00146 -0.00948 0.00447
F11 0.00105 0.00360 -0.00013
F12 -0.00314 -0.00246 -0.00355
F13 -0.00981 0.00903 0.01383
F14 0.00037 -0.00931 0.00326
F15 0.00041 0.00198 -0.01024
F16 -0.04542 0.05212 -0.03417
F17 -0.00136 0.00199 -0.00341
F18 0.00248 -0.01361 0.00158
F19 0.00473 -0.00903 -0.00881
F20 0.00124 0.00129 -0.00194
F21 0.00209 -0.00684 0.00234
F22 -0.00198 0.00355 -0.00531
F23 0.01759 0.04549 -0.00579
F24 0.00015 0.00149 -0.00129
F25 -0.00146 -0.00152 0.00022
F26 -0.00044 -0.00024 -0.00289
F27 -0.00364 0.00325 0.00115
F28 0.00195 0.02996 0.00482
F29 0.00205 -0.00259 0.00116
F30 0.00517 0.00293 0.00172
F31 -0.00031 -0.00693 -0.00236
F32 0.00030 -0.00110 0.00447
F33 -0.00055 -0.00692 -0.00843
F34 -0.00242 0.00514 -0.00613
F35 -0.00386 -0.00950 -0.00283
F36 -0.00087 0.00750 0.00103
S1 -0.00257 0.00012 0.00316
S2 -0.00305 0.00073 -0.00288
S3 -0.00068 0.00327 -0.00222
S4 0.00147 0.00179 0.00092
S5 0.00185 -0.00134 -0.00135
S6 0.00256 -0.00227 -0.00015
Ca1 0.00330 -0.00873 -0.02166
Ca2 0.01628 0.02084 0.00046
Ca3 -0.01476 0.00326 0.02471
Ca4 0.00050 -0.00485 0.00534
Ca5 -0.00458 0.01982 0.00087
Ca6 -0.00195 -0.00585 0.01559
Sc1 -0.00079 0.00614 0.00689
Sc2 -0.00396 0.02970 -0.00933
Sc3 0.01437 -0.30089 0.01133
Sc4 0.02041 0.02271 0.03293
Cr1 0.00107 0.01588 -0.00210
Cr2 -0.00133 0.00254 -0.02894
Cr3 0.00129 -0.01106 0.00635
Cr4 -0.00374 -0.03263 -0.00576

Sc3 moved by -0.00099 -0.01497 0.00001
F1 -0.03207 -0.11550 -0.04201
F2 -0.00480 0.01230 -0.00316
F3 0.00010 -0.00863 -0.00488
F4 -0.00032 0.00488 -0.00354
F5 0.01833 -0.03032 0.02350
F6 -0.00084 0.00645 0.00271
F7 0.00669 -0.01500 0.00828
F8 -0.00195 -0.02175 0.00043
F9 -0.00070 0.00521 -0.00212
F10 -0.00004 0.00853 -0.00286
F11 -0.00110 -0.00450 0.00115
F12 0.00319 0.00176 0.00464
F13 0.00822 -0.00768 -0.01279
F14 0.00174 0.00911 -0.00132
F15 -0.00099 -0.00196 0.00624
F16 0.04615 -0.05007 0.03110
F17 -0.00130 -0.00159 0.00564
F18 0.00159 0.01431 -0.00187
F19 -0.00074 0.00911 0.00760
F20 0.00060 -0.00287 0.00371
F21 -0.00085 0.00761 -0.00313
F22 0.00167 -0.00321 0.00594
F23 -0.01491 -0.04320 0.00720
F24 0.00159 -0.00133 0.00072
F25 0.00177 0.00346 -0.00094
F26 -0.00042 -0.00036 0.00203
F27 0.00548 -0.00316 -0.00201
F28 -0.00743 -0.02886 -0.00119
F29 -0.00195 0.00318 -0.00004
F30 -0.00556 -0.00272 -0.00010
F31 -0.00113 0.00723 0.00153
F32 0.00044 0.00321 -0.00496
F33 0.00160 0.00886 0.00787
F34 0.00303 -0.00338 0.00879
F35 0.00289 0.00733 0.00157
F36 0.00080 -0.00697 -0.00167
S1 -0.00258 0.00065 0.00157
S2 -0.00337 0.00276 -0.00435
S3 -0.00012 0.00248 -0.00202
S4 0.00229 0.00171 0.00293
S5 0.00105 -0.00365 -0.00062
S6 0.00192 -0.00372 0.00178
Ca1 0.00341 0.00576 0.02274
Ca2 -0.01823 -0.02067 -0.00418
Ca3 0.01638 -0.00840 -0.02680
Ca4 0.00100 0.00486 -0.00618
Ca5 -0.00082 -0.02046 0.00098
Ca6 0.00017 -0.00060 -0.01341
Sc1 -0.00253 -0.00760 -0.00156
Sc2 0.00175 -0.02904 0.00792
Sc3 -0.01275 0.30818 -0.00935
Sc4 -0.01635 -0.01994 -0.03453
Cr1 0.00168 -0.01356 0.00136
Cr2 0.00104 -0.00202 0.02722
Cr3 -0.00275 0.01058 -0.00920
Cr4 0.00024 0.03320 0.00360

Sc3 moved by 0.00208 0.00369 0.01439
F1 0.02030 0.06894 0.04891
F2 0.00197 -0.00619 0.00983
F3 -0.00099 -0.00041 -0.00401
F4 -0.00045 0.01109 0.00351
F5 0.02735 -0.02560 0.04881
F6 -0.00095 0.00010 0.00411
F7 -0.00174 -0.00570 0.00000
F8 -0.00146 0.01326 0.02315
F9 0.00036 -0.00169 0.00197
F10 -0.00131 0.00280 0.00005
F11 0.00257 -0.00322 -0.00706
F12 -0.00020 -0.00558 0.00042
F13 -0.00155 0.01062 0.01744
F14 0.00218 -0.00309 0.00422
F15 -0.00107 -0.00259 -0.00681
F16 0.04687 -0.02788 0.04704
F17 -0.00073 0.00030 -0.01020
F18 0.00185 -0.00621 0.00139
F19 0.00270 -0.00857 -0.00030
F20 -0.00081 -0.00119 -0.00605
F21 0.00021 -0.00121 0.00223
F22 -0.00305 -0.00169 -0.01066
F23 0.00259 0.01104 0.02037
F24 0.00168 -0.00409 -0.00410
F25 0.00068 0.00062 -0.00186
F26 -0.00100 -0.00206 -0.00626
F27 0.00247 0.00427 -0.00422
F28 -0.03272 0.01454 0.06075
F29 -0.00025 -0.00025 -0.00063
F30 0.00069 0.00399 -0.00344
F31 0.00018 -0.00499 -0.00067
F32 0.00036 0.00355 -0.01523
F33 -0.00110 -0.00583 -0.00615
F34 0.00044 -0.00252 -0.00462
F35 -0.00586 -0.00107 0.00711
F36 -0.00230 -0.00253 -0.00956
S1 -0.00271 0.00007 0.00122
S2 -0.00279 0.00242 -0.00351
S3 -0.00102 0.00260 -0.00317
S4 0.00262 0.00139 0.00202
S5 0.00203 -0.00378 0.00039
S6 0.00105 -0.00402 0.00241
Ca1 0.01036 -0.02285 -0.00835
Ca2 0.01026 0.01260 -0.01305
Ca3 -0.01060 0.02434 0.01901
Ca4 0.00124 0.00338 0.01682
Ca5 -0.00428 0.00651 -0.00476
Ca6 -0.00091 0.01254 0.02087
Sc1 -0.00170 0.00533 0.01744
Sc2 -0.00110 0.00319 -0.01613
Sc3 -0.05776 -0.05614 -0.29300
Sc4 0.01259 0.02512 0.00028
Cr1 0.00174 0.00375 -0.00106
Cr2 0.00263 -0.02180 0.03560
Cr3 0.00217 0.00404 0.01917
Cr4 -0.02154 -0.01961 0.00832

Sc3 moved by -0.00208 -0.00369 -0.01439
F1 -0.02189 -0.07352 -0.04804
F2 -0.00205 0.00594 -0.00956
F3 -0.00010 -0.00158 0.00646
F4 0.00125 -0.01053 -0.00471
F5 -0.02554 0.02390 -0.04674
F6 0.00020 0.00124 -0.00167
F7 0.00191 0.00459 0.00021
F8 -0.00009 -0.01289 -0.01997
F9 -0.00053 0.00121 -0.00253
F10 -0.00018 -0.00373 0.00152
F11 -0.00260 0.00230 0.00804
F12 0.00029 0.00482 0.00074
F13 -0.00022 -0.00912 -0.01614
F14 -0.00006 0.00284 -0.00226
F15 0.00047 0.00254 0.00289
F16 -0.04603 0.03125 -0.04912
F17 -0.00192 0.00008 0.01240
F18 0.00223 0.00689 -0.00164
F19 0.00127 0.00865 -0.00070
F20 0.00264 -0.00037 0.00780
F21 0.00103 0.00198 -0.00298
F22 0.00278 0.00210 0.01138
F23 -0.00317 -0.01286 -0.01912
F24 0.00006 0.00428 0.00350
F25 -0.00034 0.00133 0.00112
F26 0.00015 0.00150 0.00536
F27 -0.00060 -0.00410 0.00334
F28 0.03105 -0.01382 -0.06054
F29 0.00032 0.00084 0.00169
F30 -0.00107 -0.00372 0.00503
F31 -0.00164 0.00531 -0.00020
F32 0.00038 -0.00139 0.01462
F33 0.00215 0.00775 0.00548
F34 0.00016 0.00434 0.00719
F35 0.00488 -0.00107 -0.00829
F36 0.00219 0.00308 0.00881
S1 -0.00243 0.00070 0.00351
S2 -0.00364 0.00105 -0.00374
S3 0.00022 0.00314 -0.00107
S4 0.00113 0.00212 0.00184
S5 0.00086 -0.00124 -0.00236
S6 0.00344 -0.00195 -0.00077
Ca1 -0.00370 0.02012 0.00971
Ca2 -0.01201 -0.01230 0.00943
Ca3 0.01223 -0.02981 -0.02087
Ca4 0.00028 -0.00334 -0.01762
Ca5 -0.00107 -0.00722 0.00651
Ca6 -0.00087 -0.01867 -0.01857
Sc1 -0.00162 -0.00683 -0.01193
Sc2 -0.00115 -0.00242 0.01452
Sc3 0.05779 0.06320 0.28946
Sc4 -0.00872 -0.02225 -0.00240
Cr1 0.00103 -0.00146 0.00043
Cr2 -0.00289 0.02182 -0.03704
Cr3 -0.00373 -0.00454 -0.02198
Cr4 0.01767 0.01982 -0.01046

Sc4 moved by 0.01500 0.00000 0.00000
F1 -0.00112 -0.00216 0.00006
F2 0.00069 -0.00005 -0.00006
F3 -0.00106 0.00000 0.00219
F4 0.00048 0.00047 -0.00031
F5 0.00113 -0.00066 0.00136
F6 0.00202 -0.00047 -0.00001
F7 0.01522 -0.01406 0.00024
F8 -0.00949 -0.00260 0.00288
F9 -0.00090 -0.00237 0.00112
F10 0.00042 -0.00177 0.00427
F11 -0.00136 0.00145 -0.00258
F12 0.03775 0.00799 0.01654
F13 -0.00167 0.00264 0.00224
F14 -0.00023 0.00061 0.00055
F15 0.01969 -0.00054 -0.00882
F16 -0.00569 0.00368 -0.00137
F17 -0.00301 -0.00008 0.00326
F18 0.01734 0.00136 -0.00147
F19 0.03915 -0.00107 0.00298
F20 0.00135 -0.00073 0.00079
F21 0.00201 -0.00029 -0.00033
F22 -0.00040 0.00020 0.00054
F23 0.01808 -0.00328 0.00255
F24 0.00076 -0.00034 -0.00018
F25 -0.00035 0.00064 0.00005
F26 -0.00052 -0.00141 0.00007
F27 -0.00164 0.00125 -0.00110
F28 -0.00114 -0.00246 -0.00157
F29 0.00078 0.00001 0.00091
F30 0.00133 0.00122 0.00011
F31 -0.00049 -0.00093 -0.00039
F32 0.00034 0.00068 -0.00009
F33 0.00027 0.00054 -0.00044
F34 0.00032 0.00073 0.00164
F35 0.04776 0.00752 -0.04176
F36 -0.00027 -0.00345 0.00012
S1 -0.00136 0.00151 0.00118
S2 -0.00264 0.00267 -0.00361
S3 0.00048 0.00356 -0.00320
S4 0.00203 0.00187 0.00153
S5 0.00130 -0.00329 -0.00041
S6 0.00097 -0.00385 0.00273
Ca1 -0.00605 -0.01137 -0.00892
Ca2 -0.00001 0.00054 -0.00235
Ca3 0.00031 -0.00141 -0.00051
Ca4 -0.00442 0.00391 -0.00429
Ca5 0.04135 0.01007 -0.00170
Ca6 0.04402 -0.00069 -0.01159
Sc1 -0.00117 0.00048 0.00240
Sc2 -0.00509 -0.00360 0.00176
Sc3 0.01375 0.01839 0.00364
Sc4 -0.26810 -0.00494 0.04368
Cr1 -0.00032 0.00511 -0.00268
Cr2 -0.00075 0.00239 -0.00104
Cr3 0.00019 -0.00038 -0.00256
Cr4 0.00813 -0.01321 0.00194

Sc4 moved by -0.01500 0.00000 0.00000
F1 0.00090 0.00223 0.00154
F2 -0.00074 -0.00018 0.00031
F3 -0.00007 -0.00191 0.00033
F4 0.00033 0.00003 -0.00091
F5 -0.00105 0.00158 -0.00204
F6 -0.00273 0.00178 0.00239
F7 -0.01502 0.01252 -0.00002
F8 0.00965 0.00240 -0.00217
F9 0.00080 0.00184 -0.00163
F10 -0.00191 0.00076 -0.00267
F11 0.00141 -0.00228 0.00357
F12 -0.03207 -0.00729 -0.01273
F13 -0.00004 -0.00114 -0.00106
F14 0.00227 -0.00091 0.00140
F15 -0.02054 0.00044 0.00525
F16 0.00846 -0.00185 -0.00029
F17 0.00028 0.00047 -0.00107
F18 -0.01332 -0.00116 0.00109
F19 -0.04275 0.00258 -0.00436
F20 0.00050 -0.00083 0.00097
F21 -0.00068 0.00100 -0.00043
F22 0.00008 0.00018 0.00007
F23 -0.01966 0.00037 -0.00218
F24 0.00097 0.00052 -0.00039
F25 0.00066 0.00129 -0.00080
F26 -0.00034 0.00080 -0.00095
F27 0.00353 -0.00114 0.00025
F28 -0.00385 0.00354 0.00467
F29 -0.00069 0.00056 0.00020
F30 -0.00170 -0.00098 0.00149
F31 -0.00095 0.00120 -0.00048
F32 0.00040 0.00144 -0.00046
F33 0.00077 0.00136 -0.00021
F34 0.00025 0.00111 0.00097
F35 -0.04669 -0.00907 0.03723
F36 0.00014 0.00396 -0.00081
S1 -0.00378 -0.00080 0.00354
S2 -0.00377 0.00082 -0.00364
S3 -0.00131 0.00218 -0.00106
S4 0.00173 0.00164 0.00230
S5 0.00162 -0.00170 -0.00153
S6 0.00351 -0.00215 -0.00108
Ca1 0.01253 0.00864 0.01010
Ca2 -0.00174 -0.00021 -0.00131
Ca3 0.00111 -0.00385 -0.00128
Ca4 0.00587 -0.00382 0.00334
Ca5 -0.04671 -0.01011 0.00319
Ca6 -0.04567 -0.00592 0.01444
Sc1 -0.00214 -0.00190 0.00304
Sc2 0.00285 0.00419 -0.00318
Sc3 -0.01311 -0.01667 -0.00571
Sc4 0.27294 0.00581 -0.04426
Cr1 0.00299 -0.00273 0.00202
Cr2 0.00043 -0.00204 -0.00062
Cr3 -0.00163 -0.00018 -0.00027
Cr4 -0.01212 0.01357 -0.00410

Sc4 moved by 0.00099 0.01497 -0.00001
F1 -0.00126 -0.00835 -0.00289
F2 -0.00350 -0.01190 0.00715
F3 -0.00054 -0.00002 -0.00090
F4 0.00218 -0.01448 -0.00926
F5 -0.00256 -0.00764 0.00233
F6 -0.00336 -0.00137 0.01368
F7 0.00004 0.04383 0.00182
F8 0.00380 0.00146 0.00050
F9 0.00030 -0.00104 0.00374
F10 -0.00056 0.00402 0.00045
F11 0.00380 0.00328 0.00857
F12 0.01060 0.02590 0.00403
F13 0.00080 -0.00967 -0.00635
F14 0.00680 -0.00686 0.00429
F15 0.00283 0.01729 -0.01091
F16 -0.00232 0.00380 -0.00525
F17 -0.00202 0.00187 0.00239
F18 0.00019 0.06812 0.01085
F19 -0.00854 0.02499 -0.00399
F20 0.00121 -0.00013 0.00185
F21 -0.00629 -0.00877 0.00237
F22 -0.00014 0.00040 0.00014
F23 0.00382 0.01758 0.00733
F24 0.00135 -0.00156 0.00108
F25 -0.00247 -0.00065 0.00195
F26 -0.00126 -0.00262 0.00209
F27 0.00910 -0.00753 0.00353
F28 -0.00119 -0.00405 -0.00517
F29 0.00250 -0.00138 0.00283
F30 -0.00512 -0.00625 0.00443
F31 -0.00086 -0.00320 0.00108
F32 0.00018 -0.00199 0.00545
F33 0.00042 -0.00103 0.00141
F34 0.00027 -0.00116 0.00102
F35 0.01246 0.02335 -0.00899
F36 -0.00177 -0.00253 0.00379
S1 -0.00280 -0.00077 0.00286
S2 -0.00298 0.00250 -0.00360
S3 -0.00073 0.00538 -0.00283
S4 0.00300 0.00110 0.00187
S5 0.00196 -0.00071 -0.00008
S6 0.00085 -0.00395 0.00184
Ca1 -0.00364 -0.01167 0.01677
Ca2 0.00098 0.01354 -0.00327
Ca3 -0.00064 0.00416 -0.00142
Ca4 0.00145 -0.00353 -0.01146
Ca5 0.01097 -0.00156 -0.00707
Ca6 0.00746 -0.02257 -0.00230
Sc1 -0.00127 0.00552 -0.00432
Sc2 -0.00219 0.06151 -0.02107
Sc3 0.01549 0.02247 0.01654
Sc4 -0.02183 -0.26304 0.00967
Cr1 0.00434 0.00168 -0.01153
Cr2 0.00114 0.01990 -0.00651
Cr3 -0.00084 -0.00069 -0.00183
Cr4 -0.02946 0.03902 -0.01867

Sc4 moved by -0.00099 -0.01497 0.00001
F1 0.00105 0.00841 0.00452
F2 0.00342 0.01163 -0.00682
F3 -0.00059 -0.00191 0.00342
F4 -0.00135 0.01494 0.00798
F5 0.00274 0.00861 -0.00300
F6 0.00258 0.00269 -0.01107
F7 0.00240 -0.05169 -0.00096
F8 -0.00378 -0.00197 0.00021
F9 -0.00047 0.00059 -0.00432
F10 -0.00094 -0.00498 0.00111
F11 -0.00390 -0.00429 -0.00767
F12 -0.01028 -0.02675 -0.00278
F13 -0.00257 0.01118 0.00754
F14 -0.00462 0.00660 -0.00230
F15 -0.00333 -0.01717 0.00651
F16 0.00516 -0.00210 0.00359
F17 -0.00067 -0.00150 -0.00008
F18 0.00317 -0.05813 -0.01084
F19 0.01260 -0.02497 0.00291
F20 0.00063 -0.00144 -0.00007
F21 0.00743 0.00949 -0.00309
F22 -0.00017 -0.00003 0.00050
F23 -0.00555 -0.02075 -0.00750
F24 0.00039 0.00172 -0.00166
F25 0.00278 0.00259 -0.00268
F26 0.00040 0.00201 -0.00296
F27 -0.00725 0.00766 -0.00440
F28 -0.00380 0.00511 0.00831
F29 -0.00241 0.00197 -0.00173
F30 0.00475 0.00651 -0.00286
F31 -0.00060 0.00350 -0.00192
F32 0.00057 0.00413 -0.00606
F33 0.00062 0.00293 -0.00204
F34 0.00028 0.00298 0.00164
F35 -0.01382 -0.02585 0.00809
F36 0.00172 0.00296 -0.00453
S1 -0.00233 0.00151 0.00186
S2 -0.00344 0.00099 -0.00365
S3 -0.00008 0.00039 -0.00143
S4 0.00077 0.00240 0.00199
S5 0.00092 -0.00429 -0.00190
S6 0.00361 -0.00204 -0.00019
Ca1 0.01025 0.00914 -0.01560
Ca2 -0.00271 -0.01322 -0.00046
Ca3 0.00206 -0.00940 -0.00043
Ca4 0.00001 0.00372 0.01054
Ca5 -0.01607 0.00048 0.00891
Ca6 -0.00909 0.01654 0.00428
Sc1 -0.00206 -0.00696 0.00978
Sc2 -0.00013 -0.06009 0.01928
Sc3 -0.01521 -0.02055 -0.01873
Sc4 0.02466 0.26446 -0.01071
Cr1 -0.00154 0.00059 0.01081
Cr2 -0.00152 -0.01958 0.00501
Cr3 -0.00059 0.00019 -0.00108
Cr4 0.02607 -0.03894 0.01673

Sc4 moved by 0.00208 0.00369 0.01439
F1 -0.00216 -0.00861 -0.00235
F2 -0.00060 -0.00286 0.00273
F3 0.00133 -0.00511 -0.00666
F4 0.00042 -0.00067 0.00150
F5 0.00101 -0.00549 0.00987
F6 -0.00055 0.00636 0.00359
F7 0.00352 0.00322 0.01687
F8 -0.00367 0.00116 0.01056
F9 0.00025 0.00345 -0.00169
F10 -0.00033 0.00528 -0.00787
F11 -0.00173 0.00909 0.00503
F12 0.02356 0.00956 0.03863
F13 -0.00099 0.00043 0.00413
F14 0.00303 0.00023 0.00350
F15 -0.01373 -0.00021 0.08372
F16 0.00156 -0.00390 -0.00288
F17 0.00270 0.00224 -0.00881
F18 0.00288 0.01766 0.01849
F19 0.00444 0.00233 0.02628
F20 -0.00129 -0.00033 -0.00373
F21 -0.00126 -0.00036 0.00310
F22 -0.00036 0.00036 -0.00425
F23 0.00087 -0.00183 0.03091
F24 0.00079 0.00112 -0.00208
F25 0.00240 0.00133 -0.00335
F26 0.00035 0.00340 -0.00451
F27 0.00279 -0.00094 0.00172
F28 -0.00258 -0.00858 -0.00633
F29 -0.00225 0.00105 -0.00254
F30 -0.00137 -0.00043 0.00298
F31 -0.00070 0.00211 -0.00145
F32 0.00035 0.00046 -0.00054
F33 0.00050 0.00041 -0.00297
F34 0.00131 0.00066 -0.00321
F35 -0.02006 0.00197 0.05484
F36 0.00168 0.01120 0.00205
S1 -0.00185 0.00149 0.00170
S2 -0.00337 0.00121 -0.00515
S3 -0.00175 0.00312 -0.00298
S4 0.00160 0.00185 0.00292
S5 0.00238 -0.00251 -0.00013
S6 0.00221 -0.00273 0.00373
Ca1 -0.00683 0.01322 0.03607
Ca2 0.00022 0.00192 -0.00279
Ca3 0.00066 0.00048 0.00584
Ca4 0.00382 -0.01595 0.02383
Ca5 -0.00474 -0.01205 -0.02259
Ca6 -0.00965 -0.01566 -0.00472
Sc1 -0.00241 -0.00320 0.00963
Sc2 -0.00120 0.00885 -0.01719
Sc3 0.01911 0.03971 -0.00472
Sc4 0.00523 -0.05631 -0.27086
Cr1 0.00128 -0.00712 0.00924
Cr2 0.00004 -0.00258 -0.01104
Cr3 -0.00235 0.00054 0.01193
Cr4 -0.00438 -0.00003 -0.01804

Sc4 moved by -0.00208 -0.00369 -0.01439
F1 0.00197 0.00875 0.00396
F2 0.00055 0.00268 -0.00252
F3 -0.00247 0.00322 0.00923
F4 0.00038 0.00121 -0.00269
F5 -0.00092 0.00644 -0.01060
F6 -0.00019 -0.00510 -0.00125
F7 -0.00348 -0.00380 -0.01675
F8 0.00380 -0.00161 -0.00987
F9 -0.00043 -0.00393 0.00106
F10 -0.00120 -0.00636 0.00949
F11 0.00165 -0.00993 -0.00398
F12 -0.02103 -0.00979 -0.03663
F13 -0.00073 0.00105 -0.00298
F14 -0.00094 -0.00043 -0.00157
F15 0.01075 -0.00095 -0.08068
F16 0.00125 0.00568 0.00117
F17 -0.00534 -0.00183 0.01104
F18 0.00114 -0.01673 -0.01909
F19 -0.00056 -0.00214 -0.02738
F20 0.00312 -0.00122 0.00548
F21 0.00254 0.00119 -0.00387
F22 0.00005 0.00002 0.00486
F23 -0.00374 -0.00286 -0.03320
F24 0.00093 -0.00091 0.00149
F25 -0.00208 0.00061 0.00261
F26 -0.00120 -0.00395 0.00360
F27 -0.00090 0.00104 -0.00255
F28 -0.00238 0.00975 0.00947
F29 0.00233 -0.00047 0.00362
F30 0.00097 0.00066 -0.00137
F31 -0.00076 -0.00182 0.00057
F32 0.00039 0.00167 0.00000
F33 0.00054 0.00149 0.00230
F34 -0.00075 0.00120 0.00581
F35 0.02170 -0.00360 -0.05898
F36 -0.00173 -0.01060 -0.00269
S1 -0.00328 -0.00073 0.00302
S2 -0.00306 0.00225 -0.00211
S3 0.00093 0.00261 -0.00125
S4 0.00213 0.00166 0.00096
S5 0.00051 -0.00249 -0.00186
S6 0.00229 -0.00323 -0.00209
Ca1 0.01368 -0.01604 -0.03527
Ca2 -0.00198 -0.00166 -0.00080
Ca3 0.00078 -0.00580 -0.00761
Ca4 -0.00232 0.01579 -0.02445
Ca5 -0.00062 0.01122 0.02454
Ca6 0.00786 0.00932 0.00656
Sc1 -0.00092 0.00173 -0.00417
Sc2 -0.00107 -0.00838 0.01581
Sc3 -0.01893 -0.03825 0.00286
Sc4 -0.00167 0.06155 0.26819
Cr1 0.00151 0.00955 -0.00985
Cr2 -0.00037 0.00288 0.00936
Cr3 0.00091 -0.00114 -0.01475
Cr4 0.00057 0.00054 0.01579

Cr1 moved by 0.01500 0.00000 0.00000
F1 -0.00099 -0.00020 0.00075
F2 0.00311 0.00386 -0.00101
F3 -0.00025 -0.00171 0.00103
F4 -0.00033 0.00295 0.00279
F5 -0.00009 0.00079 -0.00050
F6 0.05377 0.00557 -0.02868
F7 0.00033 -0.00051 0.00006
F8 0.00001 -0.00003 0.00029
F9 0.09651 0.00007 0.04542
F10 0.02856 0.00825 0.00136
F11 0.00019 -0.00042 0.00036
F12 0.00117 0.00037 -0.00045
F13 -0.00067 0.00021 -0.00006
F14 -0.00795 -0.00149 -0.00046
F15 -0.00038 -0.00003 -0.00233
F16 0.00130 0.00158 -0.00099
F17 -0.00152 0.00007 0.00130
F18 0.00267 -0.00293 0.00411
F19 -0.00039 0.00105 -0.00132
F20 0.00149 -0.00074 0.00110
F21 0.00740 -0.00179 -0.00321
F22 -0.00060 0.00027 0.00055
F23 -0.00067 -0.00151 0.00118
F24 -0.00194 -0.00040 -0.00008
F25 0.03548 -0.00766 -0.02630
F26 -0.00335 0.00362 -0.00223
F27 0.00061 0.00011 -0.00028
F28 -0.00275 0.00039 0.00155
F29 0.03998 0.00883 0.01595
F30 0.00008 0.00034 0.00060
F31 0.03252 0.01120 0.00178
F32 -0.00272 0.00092 -0.00012
F33 -0.01075 0.00143 0.00198
F34 0.00039 0.00046 0.00183
F35 0.00463 0.00077 -0.00172
F36 -0.00028 0.00061 -0.00032
S1 -0.00273 -0.00006 0.00142
S2 -0.00277 0.00254 -0.00335
S3 -0.00008 0.00199 -0.00131
S4 0.00196 -0.00039 0.00148
S5 0.00191 -0.00194 -0.00147
S6 0.00021 -0.00020 0.00236
Ca1 0.00094 0.00059 -0.00081
Ca2 0.00127 0.01426 0.00428
Ca3 -0.00137 -0.00811 -0.00081
Ca4 0.00083 -0.00110 0.00030
Ca5 0.00055 -0.00624 0.02164
Ca6 -0.00057 -0.00347 0.00154
Sc1 0.07176 -0.00196 0.00401
Sc2 -0.00117 -0.01481 -0.02347
Sc3 0.00139 0.00047 -0.00067
Sc4 0.00026 0.00444 -0.00159
Cr1 -0.34437 -0.02078 -0.01367
Cr2 0.00042 -0.00111 -0.00146
Cr3 -0.00062 0.00155 -0.00175
Cr4 -0.00225 0.00001 -0.00062

Cr1 moved by -0.01500 0.00000 0.00000
F1 0.00078 0.00027 0.00086
F2 -0.00319 -0.00410 0.00130
F3 -0.00087 -0.00023 0.00147
F4 0.00113 -0.00242 -0.00399
F5 0.00020 0.00013 -0.00018
F6 -0.05615 -0.00375 0.03467
F7 -0.00012 -0.00053 0.00011
F8 0.00006 -0.00040 0.00043
F9 -0.08967 -0.00062 -0.03957
F10 -0.02988 -0.00835 0.00021
F11 -0.00023 -0.00050 0.00062
F12 -0.00111 -0.00109 0.00158
F13 -0.00106 0.00131 0.00126
F14 0.01002 0.00125 0.00241
F15 -0.00020 0.00002 -0.00162
F16 0.00153 0.00019 -0.00069
F17 -0.00114 0.00033 0.00092
F18 0.00142 0.00358 -0.00435
F19 0.00439 -0.00089 0.00024
F20 0.00035 -0.00081 0.00065
F21 -0.00612 0.00254 0.00245
F22 0.00028 0.00010 0.00005
F23 -0.00026 -0.00069 0.00000
F24 0.00367 0.00059 -0.00050
F25 -0.03105 0.00998 0.02169
F26 0.00252 -0.00425 0.00136
F27 0.00124 0.00001 -0.00058
F28 -0.00226 0.00072 0.00158
F29 -0.04682 -0.00772 -0.01909
F30 -0.00046 -0.00009 0.00099
F31 -0.03430 -0.01194 -0.00269
F32 0.00347 0.00120 -0.00044
F33 0.01181 0.00034 -0.00259
F34 0.00021 0.00142 0.00078
F35 -0.00560 -0.00298 0.00048
F36 0.00020 -0.00009 -0.00035
S1 -0.00242 0.00084 0.00334
S2 -0.00365 0.00095 -0.00389
S3 -0.00073 0.00376 -0.00295
S4 0.00178 0.00388 0.00239
S5 0.00097 -0.00306 -0.00053
S6 0.00430 -0.00580 -0.00069
Ca1 0.00567 -0.00322 0.00191
Ca2 -0.00313 -0.01388 -0.00791
Ca3 0.00294 0.00283 -0.00097
Ca4 0.00067 0.00113 -0.00111
Ca5 -0.00590 0.00557 -0.01976
Ca6 -0.00116 -0.00286 0.00061
Sc1 -0.07523 0.00064 0.00102
Sc2 -0.00105 0.01556 0.02183
Sc3 -0.00098 0.00128 -0.00132
Sc4 0.00357 -0.00165 -0.00022
Cr1 0.34474 0.02180 0.01149
Cr2 -0.00076 0.00144 -0.00019
Cr3 -0.00086 -0.00210 -0.00105
Cr4 -0.00142 0.00036 -0.00150

Cr1 moved by 0.00099 0.01497 -0.00001
F1 -0.00110 -0.00731 -0.00256
F2 0.00468 -0.00011 -0.01249
F3 0.00213 -0.01271 -0.00319
F4 0.00067 0.00109 -0.00285
F5 0.00039 -0.00125 0.00021
F6 0.00136 0.03338 0.00294
F7 0.00125 -0.00378 0.00171
F8 -0.00047 -0.00179 0.00127
F9 0.00247 0.03829 -0.00144
F10 0.00956 0.14722 0.00380
F11 -0.00039 -0.00157 0.00181
F12 0.00061 -0.00099 0.00197
F13 -0.00096 -0.00262 -0.00250
F14 0.00132 0.00315 -0.00127
F15 -0.00064 -0.00172 0.00038
F16 0.00681 -0.00482 0.00228
F17 -0.00173 -0.00249 0.00446
F18 0.00129 0.00575 -0.00258
F19 0.00153 0.00017 0.00011
F20 0.00072 -0.00570 0.00413
F21 -0.00031 0.00424 -0.00496
F22 0.00121 -0.00411 0.00241
F23 -0.00342 -0.00527 0.00359
F24 -0.00172 -0.00410 0.00309
F25 0.00329 0.03317 -0.00068
F26 0.00396 -0.00078 0.00497
F27 0.00126 0.00002 -0.00019
F28 -0.00471 -0.00775 0.00015
F29 -0.00036 0.03259 -0.00047
F30 -0.00048 0.00010 0.00114
F31 0.02138 0.18459 -0.00430
F32 0.00037 0.00323 0.00369
F33 -0.00049 0.00244 0.00199
F34 -0.00377 -0.01019 0.00397
F35 -0.00097 -0.00115 0.01079
F36 0.00019 -0.00047 0.00090
S1 -0.00282 0.00037 0.00077
S2 -0.00395 0.00195 -0.00624
S3 -0.00232 0.00119 -0.00357
S4 0.00132 0.00283 0.00353
S5 0.00183 -0.00414 -0.00015
S6 0.00588 -0.00015 0.01025
Ca1 0.00314 0.03438 -0.01059
Ca2 0.01435 0.01016 0.01995
Ca3 -0.01683 0.02843 -0.00017
Ca4 0.00008 0.00701 -0.00615
Ca5 -0.00524 -0.00933 0.00010
Ca6 -0.00096 0.00075 -0.00169
Sc1 0.00495 -0.01527 -0.01109
Sc2 -0.00555 -0.01035 0.01590
Sc3 -0.00022 0.01559 -0.00195
Sc4 0.00569 0.00192 -0.01022
Cr1 -0.04300 -0.49705 -0.00993
Cr2 -0.00026 -0.00045 -0.00220
Cr3 0.00142 0.01907 -0.00722
Cr4 -0.00226 0.00433 -0.00157

Cr1 moved by -0.00099 -0.01497 0.00001
F1 0.00090 0.00741 0.00417
F2 -0.00470 -0.00010 0.01263
F3 -0.00327 0.01083 0.00575
F4 0.00013 -0.00055 0.00166
F5 -0.00028 0.00219 -0.00093
F6 -0.00174 -0.03191 -0.00086
F7 -0.00104 0.00275 -0.00156
F8 0.00055 0.00136 -0.00057
F9 -0.00319 -0.03880 0.00050
F10 -0.01250 -0.16598 -0.00259
F11 0.00036 0.00065 -0.00082
F12 -0.00057 0.00024 -0.00084
F13 -0.00078 0.00412 0.00367
F14 0.00077 -0.00333 0.00327
F15 0.00007 0.00172 -0.00434
F16 -0.00402 0.00661 -0.00399
F17 -0.00094 0.00288 -0.00222
F18 0.00281 -0.00514 0.00237
F19 0.00251 -0.00005 -0.00117
F20 0.00112 0.00413 -0.00234
F21 0.00156 -0.00343 0.00424
F22 -0.00152 0.00449 -0.00178
F23 0.00251 0.00305 -0.00245
F24 0.00337 0.00437 -0.00365
F25 -0.00306 -0.03104 0.00016
F26 -0.00471 0.00028 -0.00584
F27 0.00058 0.00011 -0.00068
F28 -0.00027 0.00887 0.00296
F29 0.00067 -0.03196 0.00173
F30 0.00012 0.00016 0.00044
F31 -0.02082 -0.16537 0.00354
F32 0.00038 -0.00109 -0.00435
F33 0.00152 -0.00044 -0.00259
F34 0.00432 0.01203 -0.00133
F35 -0.00004 -0.00110 -0.01220
F36 -0.00027 0.00101 -0.00157
S1 -0.00232 0.00041 0.00398
S2 -0.00247 0.00152 -0.00099
S3 0.00154 0.00458 -0.00068
S4 0.00243 0.00068 0.00032
S5 0.00105 -0.00085 -0.00183
S6 -0.00140 -0.00583 -0.00859
Ca1 0.00345 -0.03740 0.01182
Ca2 -0.01594 -0.00987 -0.02343
Ca3 0.01812 -0.03349 -0.00162
Ca4 0.00141 -0.00701 0.00531
Ca5 -0.00009 0.00882 0.00157
Ca6 -0.00077 -0.00707 0.00383
Sc1 -0.00829 0.01334 0.01661
Sc2 0.00325 0.01086 -0.01760
Sc3 0.00062 -0.01387 0.00002
Sc4 -0.00191 0.00093 0.00850
Cr1 0.04527 0.49814 0.00987
Cr2 -0.00008 0.00074 0.00063
Cr3 -0.00283 -0.01965 0.00433
Cr4 -0.00141 -0.00399 -0.00050

Cr1 moved by 0.00208 0.00369 0.01439
F1 -0.00079 -0.00311 0.00160
F2 0.00002 -0.00884 0.00048
F3 -0.00043 -0.00234 0.00265
F4 0.00194 -0.00647 -0.01066
F5 0.00011 0.00061 -0.00364
F6 -0.03875 0.00716 0.07786
F7 -0.00067 0.00177 -0.00137
F8 0.00044 0.00019 -0.00091
F9 0.06841 0.00834 0.07430
F10 0.00583 0.03880 0.02896
F11 0.00036 -0.00060 -0.00200
F12 -0.00152 0.00057 -0.00415
F13 -0.00115 -0.00249 -0.00279
F14 0.00308 -0.00411 -0.00433
F15 0.00030 0.00082 -0.00687
F16 0.00269 0.00081 0.00092
F17 -0.00166 0.00006 0.00034
F18 0.00232 0.00634 -0.00844
F19 0.00121 0.00305 -0.00483
F20 0.00136 -0.00113 0.00266
F21 -0.00128 -0.00271 -0.01010
F22 0.00035 -0.00007 0.00250
F23 -0.00009 0.00095 0.00195
F24 -0.00248 0.00979 0.00142
F25 -0.01298 0.01372 0.05558
F26 0.00280 0.00996 -0.00141
F27 0.00013 0.00066 -0.00255
F28 -0.00359 -0.00115 0.00338
F29 0.02630 0.01052 0.04336
F30 0.00058 0.00073 -0.00142
F31 0.01101 0.04493 0.02909
F32 0.00063 0.00242 -0.01076
F33 -0.00218 0.00536 0.01593
F34 -0.00108 -0.00291 0.00635
F35 0.00239 0.00743 -0.00199
F36 -0.00032 0.00025 -0.00241
S1 -0.00257 -0.00110 -0.00018
S2 -0.00318 0.00040 -0.00634
S3 -0.00191 0.00112 -0.00104
S4 0.00096 0.00344 0.00093
S5 0.00277 -0.00241 0.00238
S6 0.00299 0.00338 0.00693
Ca1 0.00279 0.00225 -0.00975
Ca2 0.00863 0.02165 -0.00183
Ca3 -0.00534 0.00386 -0.01241
Ca4 0.00088 -0.00240 0.00365
Ca5 0.00465 -0.01257 0.02726
Ca6 -0.00059 -0.00356 0.00644
Sc1 0.00003 -0.03659 -0.00101
Sc2 -0.00883 0.02240 0.04032
Sc3 0.00019 0.00281 -0.00154
Sc4 0.00038 -0.00871 0.00931
Cr1 -0.06405 -0.13364 -0.34207
Cr2 -0.00046 0.00197 0.01212
Cr3 0.00102 -0.00126 -0.00795
Cr4 -0.00148 -0.00030 0.00606

Cr1 moved by -0.00208 -0.00369 -0.01439
F1 0.00057 0.00319 0.00004
F2 -0.00006 0.00855 -0.00019
F3 -0.00069 0.00043 -0.00014
F4 -0.00112 0.00697 0.00944
F5 0.00001 0.00032 0.00295
F6 0.03344 -0.00507 -0.06915
F7 0.00089 -0.00280 0.00153
F8 -0.00037 -0.00062 0.00164
F9 -0.06237 -0.00912 -0.07065
F10 -0.00731 -0.04014 -0.02678
F11 -0.00040 -0.00032 0.00297
F12 0.00156 -0.00129 0.00526
F13 -0.00059 0.00399 0.00398
F14 -0.00098 0.00387 0.00630
F15 -0.00087 -0.00082 0.00289
F16 0.00014 0.00095 -0.00259
F17 -0.00100 0.00034 0.00186
F18 0.00179 -0.00566 0.00818
F19 0.00280 -0.00288 0.00375
F20 0.00047 -0.00042 -0.00091
F21 0.00253 0.00344 0.00927
F22 -0.00066 0.00046 -0.00189
F23 -0.00083 -0.00316 -0.00075
F24 0.00420 -0.00956 -0.00202
F25 0.01623 -0.01143 -0.05849
F26 -0.00362 -0.01053 0.00049
F27 0.00171 -0.00054 0.00169
F28 -0.00141 0.00227 -0.00024
F29 -0.02978 -0.00954 -0.04385
F30 -0.00095 -0.00049 0.00301
F31 -0.01254 -0.04451 -0.03042
F32 0.00013 -0.00030 0.01012
F33 0.00322 -0.00345 -0.01654
F34 0.00166 0.00480 -0.00371
F35 -0.00337 -0.00957 0.00073
F36 0.00024 0.00027 0.00173
S1 -0.00258 0.00187 0.00490
S2 -0.00326 0.00310 -0.00089
S3 0.00111 0.00465 -0.00322
S4 0.00280 0.00007 0.00292
S5 0.00012 -0.00258 -0.00435
S6 0.00151 -0.00938 -0.00529
Ca1 0.00381 -0.00489 0.01082
Ca2 -0.01030 -0.02120 -0.00191
Ca3 0.00684 -0.00922 0.01057
Ca4 0.00062 0.00240 -0.00444
Ca5 -0.00984 0.01182 -0.02534
Ca6 -0.00113 -0.00278 -0.00428
Sc1 -0.00350 0.03509 0.00655
Sc2 0.00636 -0.02156 -0.04173
Sc3 0.00021 -0.00105 -0.00048
Sc4 0.00342 0.01145 -0.01109
Cr1 0.06586 0.13487 0.33446
Cr2 0.00011 -0.00162 -0.01371
Cr3 -0.00247 0.00067 0.00514
Cr4 -0.00219 0.00068 -0.00816

Cr2 moved by 0.01500 0.00000 0.00000
F1 0.00031 0.00047 0.00054
F2 0.00031 0.00005 0.00116
F3 -0.00065 -0.00076 0.00140
F4 0.02680 -0.00244 -0.00125
F5 0.02679 0.00159 -0.00505
F6 -0.00026 0.00084 0.00147
F7 -0.00451 0.00028 0.00032
F8 -0.00501 0.00038 -0.00064
F9 -0.00015 -0.00022 -0.00017
F10 -0.00080 -0.00047 0.00081
F11 -0.00705 -0.00113 0.00100
F12 -0.00038 -0.00035 0.00042
F13 -0.00818 0.00118 0.00027
F14 0.00190 -0.00074 0.00095
F15 0.00032 0.00052 -0.00239
F16 0.00195 0.00078 -0.00113
F17 -0.00112 0.00025 0.00117
F18 0.00210 0.00068 -0.00019
F19 0.00234 0.00034 -0.00064
F20 0.00058 -0.00091 0.00090
F21 -0.00004 0.00115 0.00003
F22 0.00020 0.00009 0.00030
F23 -0.00024 -0.00114 0.00068
F24 0.00149 0.00069 0.00106
F25 0.00032 0.00090 0.00007
F26 0.00071 -0.00051 -0.00268
F27 0.11270 0.02360 -0.01008
F28 -0.00243 0.00056 0.00152
F29 0.00026 0.00041 0.00044
F30 0.13276 -0.01327 0.02173
F31 -0.00095 0.00021 -0.00030
F32 0.02629 0.00050 -0.00079
F33 0.00099 0.00091 -0.00046
F34 0.00012 0.00088 0.00155
F35 -0.00065 -0.00119 -0.00051
F36 0.03223 -0.00448 0.00086
S1 -0.00228 0.00135 0.00238
S2 -0.00304 0.00159 -0.00343
S3 -0.00047 0.00151 -0.00221
S4 0.00228 0.00145 0.00126
S5 0.00036 -0.00099 -0.00062
S6 0.00219 -0.00296 0.00132
Ca1 0.00345 -0.00141 0.00025
Ca2 0.00065 0.00054 -0.00132
Ca3 0.00065 -0.00217 -0.00077
Ca4 -0.00080 0.00546 0.00179
Ca5 -0.00225 -0.00050 0.00102
Ca6 -0.00070 -0.00764 0.00048
Sc1 -0.00602 -0.00093 0.00189
Sc2 -0.00396 -0.00252 -0.00351
Sc3 -0.00319 -0.00012 0.00268
Sc4 0.00130 0.00278 -0.00095
Cr1 0.00194 0.00106 -0.00067
Cr2 -0.41660 -0.00191 -0.00406
Cr3 -0.00051 -0.00126 -0.00211
Cr4 0.08816 -0.00296 -0.00575

Cr2 moved by -0.01500 0.00000 0.00000
F1 -0.00056 -0.00041 0.00107
F2 -0.00034 -0.00030 -0.00090
F3 -0.00048 -0.00115 0.00112
F4 -0.02601 0.00328 0.00011
F5 -0.02685 -0.00086 0.00508
F6 -0.00045 0.00046 0.00092
F7 0.00474 -0.00135 -0.00013
F8 0.00504 -0.00084 0.00140
F9 0.00001 -0.00028 -0.00039
F10 -0.00070 -0.00055 0.00079
F11 0.00701 0.00010 0.00000
F12 0.00044 -0.00038 0.00071
F13 0.00644 0.00028 0.00103
F14 0.00017 0.00049 0.00101
F15 -0.00086 -0.00048 -0.00159
F16 0.00080 0.00102 -0.00056
F17 -0.00157 0.00016 0.00107
F18 0.00200 -0.00005 -0.00006
F19 0.00166 -0.00017 -0.00043
F20 0.00127 -0.00065 0.00085
F21 0.00133 -0.00037 -0.00076
F22 -0.00051 0.00029 0.00032
F23 -0.00067 -0.00105 0.00050
F24 0.00021 -0.00048 -0.00164
F25 -0.00003 0.00103 -0.00082
F26 -0.00151 -0.00007 0.00177
F27 -0.12689 -0.02376 0.00868
F28 -0.00255 0.00056 0.00159
F29 -0.00014 0.00016 0.00068
F30 -0.11670 0.01434 -0.01945
F31 -0.00050 0.00007 -0.00057
F32 -0.02551 0.00182 -0.00029
F33 0.00005 0.00101 -0.00015
F34 0.00044 0.00096 0.00108
F35 -0.00033 -0.00102 -0.00076
F36 -0.03222 0.00421 -0.00182
S1 -0.00286 -0.00058 0.00235
S2 -0.00338 0.00190 -0.00383
S3 -0.00036 0.00422 -0.00204
S4 0.00146 0.00205 0.00261
S5 0.00256 -0.00398 -0.00138
S6 0.00229 -0.00303 0.00035
Ca1 0.00315 -0.00128 0.00088
Ca2 -0.00239 -0.00028 -0.00242
Ca3 0.00076 -0.00310 -0.00101
Ca4 0.00215 -0.00541 -0.00261
Ca5 -0.00308 -0.00017 0.00079
Ca6 -0.00090 0.00132 0.00170
Sc1 0.00269 -0.00058 0.00342
Sc2 0.00164 0.00340 0.00209
Sc3 0.00380 0.00178 -0.00456
Sc4 0.00248 0.00004 -0.00084
Cr1 0.00077 0.00132 0.00003
Cr2 0.41589 0.00189 0.00240
Cr3 -0.00092 0.00070 -0.00074
Cr4 -0.09182 0.00379 0.00338

Cr2 moved by 0.00099 0.01497 -0.00001
F1 0.00152 0.00560 0.00314
F2 0.00208 0.00667 -0.00672
F3 -0.00007 -0.00388 0.00125
F4 0.00147 0.07896 0.01151
F5 0.00674 0.03669 -0.03293
F6 0.00122 -0.00319 -0.00534
F7 -0.00445 -0.00346 0.00301
F8 0.00616 -0.00003 0.00483
F9 -0.00013 -0.00096 -0.00088
F10 -0.00068 -0.00244 0.00215
F11 0.00028 0.00026 0.00172
F12 0.00010 -0.00612 0.00206
F13 -0.00123 0.00653 0.00397
F14 -0.00415 -0.00302 -0.00353
F15 -0.00314 -0.00986 0.00145
F16 0.00420 -0.00095 0.00232
F17 0.00133 -0.00503 -0.00579
F18 0.00302 -0.01231 0.00087
F19 0.00286 -0.00573 0.00196
F20 -0.00056 -0.00161 -0.00208
F21 0.00537 -0.00222 -0.00286
F22 -0.00050 -0.00040 -0.00177
F23 -0.00138 -0.00369 0.00290
F24 0.00008 0.00443 -0.00433
F25 0.00030 0.00203 0.00013
F26 0.00140 0.00619 -0.00599
F27 0.01114 0.03392 -0.00460
F28 -0.00402 0.00104 0.00451
F29 -0.00003 0.00140 0.00051
F30 0.01245 0.02819 -0.00108
F31 -0.00074 0.00208 -0.00167
F32 0.00112 0.04024 -0.02419
F33 0.00094 0.00371 -0.00025
F34 0.00078 0.00259 -0.00095
F35 -0.00188 -0.00438 0.00095
F36 -0.00423 0.13583 0.03718
S1 -0.00246 -0.00142 0.00367
S2 -0.00318 0.00079 -0.00284
S3 -0.00188 0.00437 -0.00263
S4 0.00012 0.00050 0.00174
S5 0.00460 0.00350 -0.00401
S6 0.00333 -0.00329 -0.00132
Ca1 0.00312 0.00202 -0.00384
Ca2 -0.00158 -0.00686 0.00234
Ca3 0.00167 -0.00687 0.00270
Ca4 0.01371 0.01440 0.02068
Ca5 -0.00243 0.00927 0.00048
Ca6 -0.01241 0.02330 -0.00245
Sc1 -0.00290 -0.01664 -0.00320
Sc2 -0.00923 0.02480 0.03804
Sc3 -0.00554 0.00338 -0.02331
Sc4 0.00410 0.02107 -0.00911
Cr1 0.00013 0.00068 0.00180
Cr2 -0.02963 -0.38407 -0.00494
Cr3 -0.00229 0.00170 0.00642
Cr4 0.00556 -0.01773 -0.00167

Cr2 moved by -0.00099 -0.01497 0.00001
F1 -0.00173 -0.00554 -0.00155
F2 -0.00216 -0.00695 0.00702
F3 -0.00106 0.00197 0.00127
F4 0.00003 -0.08779 -0.01755
F5 -0.00665 -0.03584 0.03116
F6 -0.00197 0.00451 0.00780
F7 0.00455 0.00254 -0.00284
F8 -0.00597 -0.00029 -0.00408
F9 -0.00002 0.00046 0.00034
F10 -0.00082 0.00142 -0.00055
F11 -0.00031 -0.00110 -0.00068
F12 -0.00005 0.00540 -0.00092
F13 -0.00051 -0.00504 -0.00286
F14 0.00627 0.00278 0.00552
F15 0.00255 0.00984 -0.00541
F16 -0.00144 0.00276 -0.00403
F17 -0.00399 0.00543 0.00798
F18 0.00106 0.01298 -0.00111
F19 0.00115 0.00588 -0.00302
F20 0.00240 0.00007 0.00384
F21 -0.00413 0.00298 0.00213
F22 0.00018 0.00079 0.00237
F23 0.00047 0.00151 -0.00170
F24 0.00164 -0.00420 0.00373
F25 -0.00001 -0.00011 -0.00084
F26 -0.00225 -0.00672 0.00509
F27 -0.00847 -0.03334 0.00372
F28 -0.00096 0.00009 -0.00142
F29 0.00015 -0.00084 0.00061
F30 -0.01361 -0.02783 0.00254
F31 -0.00071 -0.00179 0.00082
F32 -0.00033 -0.03783 0.02451
F33 0.00010 -0.00179 -0.00036
F34 -0.00022 -0.00075 0.00356
F35 0.00090 0.00217 -0.00220
F36 0.00350 -0.12168 -0.03253
S1 -0.00268 0.00219 0.00104
S2 -0.00325 0.00269 -0.00443
S3 0.00108 0.00137 -0.00160
S4 0.00364 0.00303 0.00212
S5 -0.00172 -0.00853 0.00204
S6 0.00115 -0.00268 0.00297
Ca1 0.00349 -0.00474 0.00499
Ca2 -0.00016 0.00721 -0.00600
Ca3 -0.00025 0.00160 -0.00449
Ca4 -0.01212 -0.01432 -0.02136
Ca5 -0.00291 -0.00994 0.00131
Ca6 0.01058 -0.02951 0.00460
Sc1 -0.00043 0.01511 0.00846
Sc2 0.00702 -0.02412 -0.03981
Sc3 0.00602 -0.00179 0.02141
Sc4 -0.00025 -0.01830 0.00725
Cr1 0.00262 0.00171 -0.00250
Cr2 0.02911 0.37977 0.00314
Cr3 0.00084 -0.00229 -0.00922
Cr4 -0.00920 0.01742 -0.00027

Cr2 moved by 0.00208 0.00369 0.01439
F1 -0.00296 -0.00402 -0.00793
F2 0.00273 -0.00227 -0.00830
F3 0.00032 -0.00415 -0.00226
F4 0.00388 0.03783 0.03402
F5 -0.01019 -0.00994 0.09577
F6 0.00194 -0.00338 -0.00781
F7 0.00150 0.00314 0.00407
F8 -0.00713 0.00525 0.00889
F9 -0.00151 -0.00041 -0.00468
F10 -0.00067 0.00196 -0.00107
F11 -0.00126 0.00149 0.00721
F12 0.00218 -0.00085 0.00384
F13 -0.00147 0.00385 0.00476
F14 -0.00292 -0.00462 -0.00246
F15 -0.00281 -0.00559 0.00466
F16 -0.00639 0.00613 -0.00559
F17 0.00046 -0.00295 -0.00129
F18 0.00268 -0.00675 0.00150
F19 0.00138 -0.00041 0.00268
F20 -0.00041 -0.00231 -0.00202
F21 0.00458 -0.00348 -0.00108
F22 -0.00083 -0.00148 -0.00360
F23 0.00268 0.00481 0.00053
F24 0.00459 -0.00833 -0.00667
F25 0.00753 0.00462 -0.00709
F26 -0.00443 -0.00554 -0.00942
F27 0.02155 0.00835 0.02441
F28 0.00094 0.00073 -0.00563
F29 -0.00668 0.00361 -0.00559
F30 0.02115 0.00079 0.03199
F31 -0.00057 -0.00127 -0.00463
F32 0.00435 -0.01807 0.08789
F33 0.00013 -0.00446 -0.01311
F34 0.00118 0.00128 -0.00526
F35 -0.00054 -0.00048 -0.00023
F36 0.00401 0.06534 0.05201
S1 -0.00271 0.00258 0.00352
S2 -0.00370 0.00172 -0.00287
S3 -0.00008 0.00289 -0.00405
S4 0.00155 0.00130 0.00322
S5 0.00191 -0.00606 -0.00420
S6 0.00247 -0.00388 0.00035
Ca1 0.00284 -0.00441 0.00698
Ca2 -0.00085 0.00383 0.00954
Ca3 0.00164 0.00223 0.01416
Ca4 0.00983 0.01686 0.00661
Ca5 -0.00254 0.00323 0.00030
Ca6 -0.00819 0.00543 -0.01060
Sc1 -0.00290 0.00387 0.05723
Sc2 -0.00740 0.03141 0.02619
Sc3 0.01885 -0.02683 0.03453
Sc4 0.00217 0.00085 -0.01166
Cr1 0.00054 -0.00029 0.01351
Cr2 -0.06162 -0.09843 -0.38778
Cr3 -0.00302 0.00862 0.00988
Cr4 0.01238 -0.00337 -0.02341

Cr2 moved by -0.00208 -0.00369 -0.01439
F1 0.00276 0.00405 0.00957
F2 -0.00282 0.00208 0.00861
F3 -0.00145 0.00221 0.00478
F4 -0.00273 -0.04156 -0.03702
F5 0.01101 0.01484 -0.10622
F6 -0.00268 0.00470 0.01021
F7 -0.00135 -0.00408 -0.00398
F8 0.00731 -0.00567 -0.00827
F9 0.00136 -0.00007 0.00410
F10 -0.00082 -0.00295 0.00267
F11 0.00121 -0.00236 -0.00617
F12 -0.00213 0.00014 -0.00273
F13 -0.00025 -0.00243 -0.00368
F14 0.00502 0.00440 0.00441
F15 0.00225 0.00561 -0.00863
F16 0.00918 -0.00436 0.00388
F17 -0.00314 0.00335 0.00356
F18 0.00141 0.00745 -0.00177
F19 0.00263 0.00058 -0.00377
F20 0.00225 0.00074 0.00381
F21 -0.00334 0.00426 0.00031
F22 0.00052 0.00183 0.00422
F23 -0.00361 -0.00703 0.00063
F24 -0.00284 0.00846 0.00602
F25 -0.00720 -0.00266 0.00633
F26 0.00355 0.00492 0.00844
F27 -0.01930 -0.00800 -0.02520
F28 -0.00592 0.00036 0.00874
F29 0.00676 -0.00301 0.00667
F30 -0.02192 -0.00057 -0.03087
F31 -0.00088 0.00157 0.00377
F32 -0.00367 0.01691 -0.07894
F33 0.00092 0.00637 0.01248
F34 -0.00062 0.00054 0.00789
F35 -0.00044 -0.00172 -0.00105
F36 -0.00433 -0.06050 -0.05188
S1 -0.00244 -0.00181 0.00121
S2 -0.00273 0.00176 -0.00437
S3 -0.00073 0.00287 -0.00020
S4 0.00220 0.00220 0.00064
S5 0.00100 0.00110 0.00221
S6 0.00201 -0.00210 0.00128
Ca1 0.00376 0.00172 -0.00583
Ca2 -0.00090 -0.00352 -0.01319
Ca3 -0.00021 -0.00747 -0.01596
Ca4 -0.00831 -0.01670 -0.00751
Ca5 -0.00280 -0.00393 0.00155
Ca6 0.00648 -0.01183 0.01274
Sc1 -0.00046 -0.00546 -0.05145
Sc2 0.00518 -0.03087 -0.02771
Sc3 -0.01846 0.02878 -0.03660
Sc4 0.00165 0.00187 0.00991
Cr1 0.00220 0.00262 -0.01415
Cr2 0.06053 0.09802 0.38743
Cr3 0.00157 -0.00910 -0.01274
Cr4 -0.01607 0.00346 0.02177

Cr3 moved by 0.01500 0.00000 0.00000
F1 0.00024 0.00031 -0.00300
F2 -0.00133 -0.00085 0.00096
F3 0.03268 -0.02302 -0.00409
F4 0.00029 0.00080 -0.00004
F5 -0.00015 0.00037 0.00012
F6 -0.00070 0.00055 0.00137
F7 -0.00027 -0.00013 0.00009
F8 0.00058 0.00059 0.00079
F9 0.00041 -0.00047 -0.00026
F10 -0.00096 0.00046 0.00053
F11 0.00042 -0.00157 -0.00349
F12 0.00062 -0.00055 0.00081
F13 -0.00038 0.00098 0.00147
F14 0.00140 -0.00035 0.00106
F15 -0.00178 -0.00017 -0.00059
F16 0.00356 0.00002 -0.00131
F17 0.03649 0.00691 -0.01747
F18 0.00198 -0.00009 0.00012
F19 0.00173 -0.00035 0.00023
F20 0.10244 0.00539 0.01920
F21 0.00046 -0.00006 0.00007
F22 0.11916 0.01452 0.02095
F23 -0.00115 -0.00100 0.00133
F24 0.02623 -0.00519 -0.00381
F25 0.00183 0.00236 -0.00148
F26 -0.01007 0.00083 0.00137
F27 0.00168 -0.00014 -0.00015
F28 -0.00913 0.00070 0.00335
F29 -0.00186 0.00119 -0.00028
F30 -0.00096 -0.00009 0.00103
F31 -0.00147 -0.00405 0.00043
F32 0.00006 0.00175 0.00108
F33 0.00050 0.00443 -0.00303
F34 0.03897 0.00441 -0.02354
F35 -0.00050 -0.00078 0.00016
F36 -0.00083 0.00191 0.00131
S1 -0.00226 0.00040 0.00243
S2 -0.00186 0.00119 -0.00397
S3 -0.00084 0.00261 -0.00150
S4 0.00202 0.00251 0.00295
S5 0.00123 -0.00242 -0.00224
S6 0.00277 -0.00295 0.00061
Ca1 0.00399 -0.00806 -0.00657
Ca2 -0.00621 0.00417 -0.00420
Ca3 0.04299 -0.00321 -0.00669
Ca4 0.04290 -0.00273 -0.00857
Ca5 -0.00302 0.00008 0.00039
Ca6 -0.00576 -0.00395 -0.00376
Sc1 0.00279 -0.01392 0.00243
Sc2 -0.00030 0.00096 -0.00176
Sc3 0.00290 0.00275 0.00126
Sc4 0.00282 0.00121 -0.00268
Cr1 0.00148 0.00329 0.00093
Cr2 0.00003 -0.00141 -0.00282
Cr3 -0.42347 0.00884 0.03878
Cr4 -0.00222 0.00104 -0.00035

Cr3 moved by -0.01500 0.00000 0.00000
F1 -0.00042 -0.00022 0.00455
F2 0.00123 0.00060 -0.00069
F3 -0.03348 0.02081 0.00654
F4 0.00053 -0.00031 -0.00119
F5 0.00026 0.00056 -0.00082
F6 -0.00002 0.00077 0.00106
F7 0.00048 -0.00090 0.00007
F8 -0.00050 -0.00102 -0.00008
F9 -0.00055 -0.00002 -0.00031
F10 -0.00054 -0.00143 0.00107
F11 -0.00049 0.00068 0.00454
F12 -0.00057 -0.00017 0.00032
F13 -0.00135 0.00054 -0.00026
F14 0.00072 0.00010 0.00090
F15 0.00125 0.00017 -0.00338
F16 -0.00070 0.00174 -0.00036
F17 -0.03917 -0.00639 0.01918
F18 0.00211 0.00076 -0.00038
F19 0.00228 0.00051 -0.00131
F20 -0.11460 -0.00818 -0.02107
F21 0.00078 0.00081 -0.00082
F22 -0.10490 -0.01315 -0.01795
F23 0.00021 -0.00123 -0.00016
F24 -0.02449 0.00559 0.00335
F25 -0.00152 -0.00044 0.00073
F26 0.00928 -0.00125 -0.00224
F27 0.00017 0.00027 -0.00072
F28 0.00411 0.00037 -0.00031
F29 0.00198 -0.00061 0.00139
F30 0.00059 0.00034 0.00057
F31 -0.00003 0.00436 -0.00132
F32 0.00071 0.00037 -0.00166
F33 0.00061 -0.00248 0.00239
F34 -0.03824 -0.00275 0.02670
F35 -0.00048 -0.00143 -0.00142
F36 0.00078 -0.00140 -0.00199
S1 -0.00288 0.00038 0.00231
S2 -0.00456 0.00226 -0.00328
S3 0.00004 0.00313 -0.00272
S4 0.00170 0.00097 0.00090
S5 0.00166 -0.00260 0.00027
S6 0.00174 -0.00303 0.00100
Ca1 0.00271 0.00532 0.00761
Ca2 0.00440 -0.00381 0.00047
Ca3 -0.04155 -0.00231 0.00525
Ca4 -0.04141 0.00272 0.00733
Ca5 -0.00232 -0.00075 0.00143
Ca6 0.00408 -0.00236 0.00601
Sc1 -0.00638 0.01246 0.00296
Sc2 -0.00196 -0.00017 0.00022
Sc3 -0.00253 -0.00094 -0.00316
Sc4 0.00100 0.00158 0.00089
Cr1 0.00124 -0.00096 -0.00159
Cr2 -0.00038 0.00175 0.00122
Cr3 0.42099 -0.00892 -0.04025
Cr4 -0.00144 -0.00069 -0.00179

Cr3 moved by 0.00099 0.01497 -0.00001
F1 0.00208 0.00653 0.00317
F2 -0.00133 -0.00115 0.00343
F3 -0.02192 0.16741 0.03096
F4 0.00029 -0.00169 0.00017
F5 -0.00047 0.00239 -0.00359
F6 -0.00106 -0.00070 0.00431
F7 -0.00096 0.00207 -0.00136
F8 0.00111 0.00161 -0.00136
F9 0.00074 -0.00338 0.00290
F10 -0.00073 -0.01363 0.00088
F11 0.00019 0.00194 -0.00253
F12 0.00078 0.00025 0.00133
F13 -0.00070 0.00233 0.00167
F14 0.00139 -0.00174 0.00338
F15 -0.00158 0.00174 -0.00130
F16 -0.00453 0.00368 -0.00852
F17 0.00786 0.03987 -0.02752
F18 0.00219 -0.00210 0.00162
F19 0.00188 -0.00026 0.00017
F20 0.01613 0.03131 0.00246
F21 0.00095 -0.00133 0.00204
F22 0.01401 0.03511 0.00259
F23 0.00094 -0.00046 -0.00193
F24 0.00677 0.08180 0.02533
F25 -0.00475 -0.00807 0.00191
F26 0.00665 0.00352 -0.00200
F27 0.00023 -0.00001 -0.00186
F28 -0.00070 0.00678 -0.00055
F29 0.00725 -0.00622 0.00291
F30 0.00059 0.00016 -0.00038
F31 -0.00405 -0.00778 0.00435
F32 0.00215 -0.00427 -0.01013
F33 0.00567 -0.00131 0.00824
F34 0.01027 0.04027 -0.02899
F35 -0.00081 -0.00388 -0.00268
F36 0.00010 0.00309 -0.00353
S1 -0.00235 0.00040 0.00355
S2 -0.00340 0.00090 -0.00538
S3 0.00022 0.00303 -0.00293
S4 0.00250 0.00440 0.00325
S5 0.00037 -0.00140 -0.00251
S6 0.00246 -0.00083 0.00146
Ca1 -0.00676 0.01123 0.02643
Ca2 -0.00125 0.00270 -0.01629
Ca3 0.00898 -0.01497 -0.00849
Ca4 0.00437 -0.01721 0.00591
Ca5 -0.00274 0.00369 -0.00318
Ca6 -0.00265 -0.01034 -0.00355
Sc1 -0.03104 0.04633 -0.00163
Sc2 -0.00128 0.00429 -0.00782
Sc3 0.00259 -0.01001 0.00609
Sc4 0.00187 0.00093 0.00000
Cr1 0.00323 0.02053 -0.00645
Cr2 -0.00113 0.00214 0.00786
Cr3 -0.01880 -0.41647 -0.00503
Cr4 -0.00163 -0.00327 0.00316

Cr3 moved by -0.00099 -0.01497 0.00001
F1 -0.00227 -0.00644 -0.00151
F2 0.00125 0.00085 -0.00312
F3 0.01709 -0.15398 -0.02365
F4 0.00052 0.00218 -0.00140
F5 0.00059 -0.00147 0.00292
F6 0.00032 0.00202 -0.00190
F7 0.00117 -0.00310 0.00151
F8 -0.00103 -0.00205 0.00207
F9 -0.00090 0.00289 -0.00348
F10 -0.00075 0.01262 0.00072
F11 -0.00022 -0.00291 0.00349
F12 -0.00073 -0.00096 -0.00022
F13 -0.00103 -0.00083 -0.00046
F14 0.00073 0.00147 -0.00142
F15 0.00104 -0.00172 -0.00273
F16 0.00730 -0.00188 0.00678
F17 -0.01037 -0.03975 0.02906
F18 0.00190 0.00278 -0.00189
F19 0.00213 0.00044 -0.00126
F20 -0.01385 -0.03264 -0.00064
F21 0.00030 0.00208 -0.00279
F22 -0.01477 -0.03506 -0.00207
F23 -0.00186 -0.00175 0.00310
F24 -0.00311 -0.09258 -0.02952
F25 0.00506 0.01002 -0.00264
F26 -0.00756 -0.00417 0.00112
F27 0.00163 0.00013 0.00102
F28 -0.00429 -0.00561 0.00371
F29 -0.00714 0.00679 -0.00181
F30 -0.00098 0.00008 0.00197
F31 0.00267 0.00809 -0.00528
F32 -0.00141 0.00640 0.00959
F33 -0.00471 0.00322 -0.00895
F34 -0.00981 -0.03809 0.03206
F35 -0.00017 0.00167 0.00139
F36 -0.00020 -0.00262 0.00286
S1 -0.00280 0.00038 0.00120
S2 -0.00298 0.00254 -0.00185
S3 -0.00101 0.00272 -0.00132
S4 0.00124 -0.00090 0.00064
S5 0.00250 -0.00359 0.00049
S6 0.00202 -0.00515 0.00019
Ca1 0.01327 -0.01387 -0.02512
Ca2 -0.00052 -0.00227 0.01265
Ca3 -0.00756 0.00995 0.00661
Ca4 -0.00290 0.01735 -0.00657
Ca5 -0.00259 -0.00437 0.00501
Ca6 0.00094 0.00400 0.00583
Sc1 0.02789 -0.04806 0.00702
Sc2 -0.00097 -0.00346 0.00627
Sc3 -0.00217 0.01168 -0.00809
Sc4 0.00194 0.00182 -0.00174
Cr1 -0.00049 -0.01822 0.00581
Cr2 0.00080 -0.00177 -0.00952
Cr3 0.01911 0.41139 0.00114
Cr4 -0.00203 0.00367 -0.00527

Cr3 moved by 0.00208 0.00369 0.01439
F1 -0.00441 -0.00004 -0.00502
F2 0.00270 0.00491 -0.00436
F3 -0.00793 0.06943 0.04645
F4 0.00080 -0.00262 -0.00407
F5 -0.00110 0.00228 -0.00851
F6 -0.00051 0.00139 0.00181
F7 -0.00033 -0.00063 -0.00338
F8 0.00148 -0.00242 -0.00687
F9 0.00021 0.00060 0.00037
F10 -0.00037 -0.00502 0.00241
F11 -0.00248 -0.00615 -0.00940
F12 -0.00196 0.00188 -0.00330
F13 -0.00073 -0.00321 -0.00870
F14 -0.00002 0.00202 -0.00071
F15 0.00375 0.00237 -0.01095
F16 -0.00278 -0.00194 -0.00741
F17 -0.01759 -0.01651 0.09482
F18 0.00202 0.00310 -0.00182
F19 0.00259 0.00165 -0.00473
F20 0.04185 0.00863 0.04634
F21 0.00094 0.00244 -0.00251
F22 0.03797 0.01210 0.04433
F23 -0.00176 -0.00484 -0.00415
F24 0.00705 0.03431 0.04161
F25 -0.00376 -0.00247 0.00333
F26 0.00077 -0.00181 0.00557
F27 0.00029 -0.00074 -0.00262
F28 0.00309 -0.00196 -0.00225
F29 0.00514 -0.00180 0.00445
F30 0.00041 -0.00070 -0.00114
F31 0.00085 0.00792 0.00387
F32 0.00112 -0.00117 -0.00271
F33 0.00009 0.00802 0.00994
F34 -0.02302 -0.01078 0.12590
F35 0.00044 -0.00301 -0.00495
F36 0.00190 -0.00742 -0.00709
S1 -0.00255 0.00172 0.00262
S2 -0.00395 0.00154 -0.00535
S3 0.00091 0.00275 -0.00198
S4 0.00307 0.00378 0.00261
S5 0.00005 -0.00300 -0.00149
S6 0.00209 -0.00239 0.00060
Ca1 -0.00482 0.01930 0.01382
Ca2 0.00290 -0.01842 0.01387
Ca3 -0.00472 -0.01399 -0.01518
Ca4 -0.00835 0.00137 -0.00117
Ca5 -0.00217 -0.00230 0.00454
Ca6 0.00233 -0.00650 0.03147
Sc1 -0.01566 0.01749 -0.01536
Sc2 -0.00207 -0.00480 0.00595
Sc3 0.00476 0.00569 0.01926
Sc4 0.00092 0.00101 0.01268
Cr1 0.00149 0.00069 -0.00678
Cr2 -0.00103 0.00799 0.01057
Cr3 -0.01805 -0.10698 -0.41054
Cr4 -0.00166 0.00725 0.01531

Cr3 moved by -0.00208 -0.00369 -0.01439
F1 0.00414 0.00016 0.00660
F2 -0.00277 -0.00515 0.00465
F3 0.00592 -0.06828 -0.04384
F4 0.00001 0.00313 0.00283
F5 0.00121 -0.00134 0.00780
F6 -0.00022 -0.00006 0.00064
F7 0.00055 -0.00041 0.00355
F8 -0.00140 0.00200 0.00758
F9 -0.00034 -0.00110 -0.00092
F10 -0.00113 0.00401 -0.00079
F11 0.00250 0.00526 0.01046
F12 0.00202 -0.00263 0.00442
F13 -0.00101 0.00473 0.00988
F14 0.00214 -0.00226 0.00267
F15 -0.00432 -0.00238 0.00696
F16 0.00556 0.00366 0.00567
F17 0.01793 0.01973 -0.10067
F18 0.00207 -0.00244 0.00156
F19 0.00141 -0.00151 0.00365
F20 -0.04169 -0.01023 -0.04456
F21 0.00030 -0.00167 0.00175
F22 -0.03738 -0.01182 -0.04409
F23 0.00082 0.00261 0.00533
F24 -0.00479 -0.03681 -0.04259
F25 0.00405 0.00439 -0.00406
F26 -0.00162 0.00119 -0.00649
F27 0.00156 0.00089 0.00175
F28 -0.00806 0.00308 0.00540
F29 -0.00502 0.00237 -0.00332
F30 -0.00078 0.00096 0.00272
F31 -0.00228 -0.00761 -0.00471
F32 -0.00037 0.00330 0.00207
F33 0.00094 -0.00610 -0.01053
F34 0.02018 0.00952 -0.11396
F35 -0.00142 0.00079 0.00369
F36 -0.00203 0.00798 0.00645
S1 -0.00259 -0.00097 0.00212
S2 -0.00245 0.00191 -0.00189
S3 -0.00172 0.00298 -0.00225
S4 0.00066 -0.00029 0.00125
S5 0.00285 -0.00201 -0.00048
S6 0.00240 -0.00359 0.00104
Ca1 0.01135 -0.02182 -0.01275
Ca2 -0.00468 0.01860 -0.01747
Ca3 0.00614 0.00872 0.01318
Ca4 0.00990 -0.00132 0.00053
Ca5 -0.00317 0.00164 -0.00272
Ca6 -0.00401 0.00029 -0.02949
Sc1 0.01227 -0.01884 0.02078
Sc2 -0.00018 0.00557 -0.00750
Sc3 -0.00426 -0.00392 -0.02118
Sc4 0.00290 0.00182 -0.01446
Cr1 0.00122 0.00167 0.00609
Cr2 0.00070 -0.00773 -0.01215
Cr3 0.01817 0.10628 0.40721
Cr4 -0.00202 -0.00693 -0.01743

Cr4 moved by 0.01500 0.00000 0.00000
F1 0.00061 0.00218 0.00183
F2 -0.00013 0.00014 -0.00053
F3 -0.00030 -0.00124 0.00126
F4 -0.00462 0.00051 -0.00046
F5 -0.01677 0.00228 -0.00282
F6 -0.00039 0.00084 0.00087
F7 0.06946 -0.03854 0.02706
F8 0.06446 0.03666 -0.02237
F9 0.00005 -0.00005 -0.00051
F10 -0.00067 -0.00043 0.00055
F11 0.03304 0.00191 0.00082
F12 0.00543 0.00067 0.00203
F13 0.02828 0.00372 0.00481
F14 0.00057 0.00069 0.00105
F15 -0.00421 0.00208 0.00173
F16 0.00373 -0.00054 0.00374
F17 -0.00195 0.00012 -0.00017
F18 0.00163 0.00490 -0.00041
F19 -0.00290 -0.00268 -0.00004
F20 0.00137 -0.00072 0.00112
F21 0.00110 0.00036 -0.00073
F22 -0.00044 0.00029 0.00061
F23 -0.00794 -0.00259 -0.00335
F24 0.00043 0.00015 -0.00085
F25 0.00023 0.00108 -0.00071
F26 -0.00110 -0.00028 0.00091
F27 0.04940 -0.04505 0.02676
F28 -0.00573 0.00025 0.00307
F29 -0.00010 0.00029 0.00065
F30 0.05803 0.04666 -0.03850
F31 -0.00062 0.00042 -0.00050
F32 -0.00458 0.00117 -0.00036
F33 0.00037 0.00132 0.00005
F34 0.00050 0.00107 0.00135
F35 0.00217 0.00084 -0.00337
F36 -0.01412 0.00061 -0.00214
S1 -0.00268 -0.00041 0.00223
S2 -0.00327 0.00184 -0.00370
S3 -0.00034 0.00328 -0.00200
S4 0.00179 0.00189 0.00212
S5 0.00182 -0.00300 -0.00100
S6 0.00229 -0.00294 0.00062
Ca1 0.00128 -0.00067 0.00398
Ca2 -0.00216 -0.00103 -0.00223
Ca3 0.00122 -0.00343 -0.00151
Ca4 0.00216 -0.00335 -0.00667
Ca5 -0.00417 -0.00021 0.00086
Ca6 0.00554 0.01713 0.01359
Sc1 0.00059 -0.00098 0.00257
Sc2 0.00103 -0.00090 0.00028
Sc3 0.02569 -0.00275 -0.02429
Sc4 0.01204 -0.02711 0.00237
Cr1 0.00095 0.00079 0.00021
Cr2 0.08982 0.00122 0.00095
Cr3 -0.00113 -0.00005 -0.00123
Cr4 -0.38660 0.00159 0.01041

Cr4 moved by -0.01500 0.00000 0.00000
F1 -0.00078 -0.00208 -0.00019
F2 0.00003 -0.00039 0.00082
F3 -0.00083 -0.00067 0.00126
F4 0.00543 0.00003 -0.00077
F5 0.01694 -0.00130 0.00222
F6 -0.00033 0.00049 0.00157
F7 -0.07227 0.04224 -0.02925
F8 -0.05964 -0.03298 0.02009
F9 -0.00019 -0.00045 -0.00007
F10 -0.00082 -0.00058 0.00106
F11 -0.03312 -0.00317 -0.00034
F12 -0.00536 -0.00139 -0.00092
F13 -0.02991 -0.00155 -0.00258
F14 0.00156 -0.00094 0.00092
F15 0.00362 -0.00211 -0.00567
F16 -0.00088 0.00231 -0.00541
F17 -0.00070 0.00026 0.00238
F18 0.00246 -0.00419 0.00015
F19 0.00690 0.00284 -0.00104
F20 0.00047 -0.00084 0.00067
F21 0.00013 0.00038 -0.00002
F22 0.00013 0.00009 0.00000
F23 0.00699 0.00035 0.00450
F24 0.00131 0.00002 0.00026
F25 0.00009 0.00086 -0.00005
F26 0.00023 -0.00031 -0.00181
F27 -0.04325 0.04107 -0.02501
F28 0.00074 0.00087 0.00008
F29 0.00019 0.00029 0.00045
F30 -0.06298 -0.05082 0.04380
F31 -0.00084 -0.00015 -0.00037
F32 0.00531 0.00098 -0.00023
F33 0.00068 0.00057 -0.00072
F34 0.00005 0.00078 0.00124
F35 -0.00315 -0.00305 0.00209
F36 0.01403 -0.00008 0.00137
S1 -0.00246 0.00118 0.00251
S2 -0.00315 0.00164 -0.00355
S3 -0.00046 0.00246 -0.00224
S4 0.00196 0.00161 0.00173
S5 0.00106 -0.00200 -0.00098
S6 0.00220 -0.00305 0.00102
Ca1 0.00533 -0.00203 -0.00285
Ca2 0.00040 0.00140 -0.00137
Ca3 0.00022 -0.00184 -0.00031
Ca4 -0.00054 0.00342 0.00590
Ca5 -0.00117 -0.00046 0.00097
Ca6 -0.00740 -0.02328 -0.01137
Sc1 -0.00392 -0.00046 0.00292
Sc2 -0.00327 0.00164 -0.00185
Sc3 -0.02536 0.00466 0.02203
Sc4 -0.00821 0.02988 -0.00418
Cr1 0.00178 0.00158 -0.00086
Cr2 -0.09016 -0.00165 -0.00203
Cr3 -0.00035 -0.00050 -0.00160
Cr4 0.38145 -0.00157 -0.01439

Cr4 moved by 0.00099 0.01497 -0.00001
F1 0.00562 0.00639 -0.00262
F2 -0.00261 -0.00249 -0.00234
F3 -0.00075 -0.00059 0.00181
F4 0.00070 -0.00741 -0.00469
F5 -0.00409 0.01591 -0.01287
F6 -0.00011 -0.00203 0.00007
F7 -0.04584 0.06924 -0.02841
F8 0.03517 0.06460 -0.01257
F9 0.00019 -0.00268 0.00078
F10 -0.00081 -0.00343 0.00249
F11 0.00511 0.05643 0.03704
F12 -0.00165 -0.01208 0.00135
F13 0.00409 0.07828 0.06788
F14 0.00118 -0.00483 0.00035
F15 0.00272 -0.00358 -0.00662
F16 0.00069 0.00412 0.00301
F17 -0.00226 0.00024 -0.00544
F18 0.00291 -0.01305 0.00171
F19 0.00310 -0.00625 0.00147
F20 0.00019 -0.00076 -0.00366
F21 0.00012 -0.00647 -0.00115
F22 -0.00048 0.00090 -0.00172
F23 0.00375 0.00000 0.00881
F24 -0.00055 0.00390 -0.00084
F25 -0.00043 0.00034 0.00087
F26 0.00098 0.00401 -0.00146
F27 -0.02655 0.06832 -0.02629
F28 -0.00405 0.00420 0.00373
F29 0.00080 -0.00032 0.00130
F30 0.04413 0.07409 -0.03897
F31 -0.00121 -0.00083 -0.00152
F32 -0.00028 0.00002 0.01054
F33 0.00128 0.00112 -0.00149
F34 0.00029 0.00317 -0.00411
F35 -0.00230 -0.00598 0.00442
F36 -0.00235 0.01942 0.00071
S1 -0.00287 -0.00055 0.00309
S2 -0.00325 0.00054 -0.00278
S3 -0.00066 0.00420 -0.00166
S4 0.00132 0.00149 0.00107
S5 0.00223 -0.00066 -0.00112
S6 0.00279 -0.00285 -0.00149
Ca1 0.00344 -0.00328 -0.00769
Ca2 -0.00240 0.01073 0.01351
Ca3 0.00056 -0.00597 0.00359
Ca4 -0.00997 -0.00341 0.01343
Ca5 -0.00194 0.01365 -0.00259
Ca6 0.02265 0.01986 0.01613
Sc1 -0.00172 -0.00461 -0.00369
Sc2 0.00000 0.01746 0.00356
Sc3 0.00547 -0.03254 -0.01499
Sc4 -0.01088 0.03938 -0.00933
Cr1 0.00122 0.00533 -0.00188
Cr2 0.00238 -0.01711 0.00071
Cr3 0.00011 -0.00379 0.00674
Cr4 -0.02503 -0.43977 -0.00622

Cr4 moved by -0.00099 -0.01497 0.00001
F1 -0.00582 -0.00633 0.00422
F2 0.00255 0.00223 0.00264
F3 -0.00038 -0.00132 0.00072
F4 0.00013 0.00785 0.00341
F5 0.00422 -0.01498 0.01217
F6 -0.00065 0.00336 0.00237
F7 0.04177 -0.06627 0.02615
F8 -0.03148 -0.06278 0.01128
F9 -0.00035 0.00217 -0.00131
F10 -0.00068 0.00242 -0.00089
F11 -0.00513 -0.05479 -0.03229
F12 0.00173 0.01124 -0.00021
F13 -0.00575 -0.07857 -0.07145
F14 0.00093 0.00458 0.00162
F15 -0.00328 0.00357 0.00266
F16 0.00209 -0.00231 -0.00471
F17 -0.00041 0.00017 0.00763
F18 0.00119 0.01375 -0.00196
F19 0.00088 0.00644 -0.00254
F20 0.00165 -0.00079 0.00544
F21 0.00114 0.00726 0.00042
F22 0.00016 -0.00053 0.00233
F23 -0.00466 -0.00219 -0.00765
F24 0.00228 -0.00371 0.00026
F25 0.00074 0.00158 -0.00158
F26 -0.00184 -0.00460 0.00058
F27 0.03170 -0.07023 0.02733
F28 -0.00092 -0.00309 -0.00063
F29 -0.00069 0.00089 -0.00021
F30 -0.04863 -0.07614 0.04353
F31 -0.00025 0.00110 0.00067
F32 0.00103 0.00209 -0.01106
F33 -0.00024 0.00078 0.00084
F34 0.00026 -0.00134 0.00672
F35 0.00134 0.00377 -0.00567
F36 0.00227 -0.01886 -0.00138
S1 -0.00227 0.00131 0.00164
S2 -0.00317 0.00295 -0.00449
S3 -0.00015 0.00155 -0.00259
S4 0.00243 0.00201 0.00278
S5 0.00066 -0.00433 -0.00085
S6 0.00169 -0.00313 0.00314
Ca1 0.00316 0.00055 0.00882
Ca2 0.00066 -0.01038 -0.01724
Ca3 0.00086 0.00071 -0.00540
Ca4 0.01148 0.00339 -0.01422
Ca5 -0.00338 -0.01431 0.00438
Ca6 -0.02409 -0.02602 -0.01380
Sc1 -0.00160 0.00319 0.00910
Sc2 -0.00229 -0.01667 -0.00512
Sc3 -0.00513 0.03428 0.01312
Sc4 0.01451 -0.03660 0.00742
Cr1 0.00156 -0.00295 0.00119
Cr2 -0.00278 0.01739 -0.00230
Cr3 -0.00156 0.00322 -0.00957
Cr4 0.02268 0.43742 0.00452

Cr4 moved by 0.00208 0.00369 0.01439
F1 0.00668 -0.00074 -0.00672
F2 -0.00420 -0.00551 -0.00113
F3 -0.00002 -0.00320 -0.00285
F4 -0.00099 0.00584 0.00709
F5 -0.00142 -0.00349 0.01329
F6 0.00016 -0.00055 -0.00097
F7 0.02489 -0.01207 0.04215
F8 -0.00761 0.00537 0.04320
F9 -0.00086 -0.00121 -0.00215
F10 -0.00087 0.00081 -0.00099
F11 0.00517 0.04647 0.09382
F12 0.00322 -0.00348 0.00762
F13 0.00771 0.08214 0.14812
F14 0.00258 -0.00341 0.00205
F15 -0.00055 -0.00307 0.00649
F16 0.00300 0.00504 -0.00493
F17 -0.00202 -0.00179 -0.00453
F18 0.00205 -0.00033 0.00195
F19 0.00071 -0.00002 0.00392
F20 -0.00123 -0.00208 -0.00709
F21 -0.00074 -0.00457 0.00123
F22 -0.00047 -0.00025 -0.00465
F23 0.00076 0.00268 0.00147
F24 -0.00022 -0.00031 -0.00466
F25 0.00204 0.00197 -0.00322
F26 0.00205 0.00224 -0.00701
F27 0.02198 -0.01726 0.03926
F28 -0.00215 0.00109 -0.00309
F29 -0.00184 0.00125 -0.00206
F30 -0.01114 -0.01050 0.04021
F31 -0.00159 -0.00127 -0.00366
F32 0.00017 0.00260 -0.00257
F33 0.00165 -0.00154 -0.00749
F34 0.00065 0.00228 -0.00929
F35 -0.00066 0.00129 0.00079
F36 -0.00190 0.00156 0.00323
S1 -0.00242 0.00037 0.00219
S2 -0.00333 0.00168 -0.00366
S3 -0.00054 0.00293 -0.00278
S4 0.00172 0.00167 0.00232
S5 0.00153 -0.00348 -0.00110
S6 0.00239 -0.00332 0.00137
Ca1 0.00498 -0.00751 0.01020
Ca2 -0.00265 0.02035 0.01909
Ca3 0.00058 -0.00048 0.01176
Ca4 -0.01530 0.01031 0.01609
Ca5 -0.00312 0.00203 -0.00242
Ca6 0.01961 0.01975 -0.01471
Sc1 -0.00239 -0.00456 0.01522
Sc2 0.00186 0.00772 -0.00769
Sc3 -0.01647 -0.01079 0.00606
Sc4 0.00292 -0.01004 -0.01549
Cr1 0.00171 0.00160 0.00654
Cr2 0.00708 -0.00434 -0.02206
Cr3 0.00013 0.00292 0.01585
Cr4 -0.04313 -0.11280 -0.41362

Cr4 moved by -0.00208 -0.00369 -0.01439
F1 -0.00694 0.00080 0.00836
F2 0.00417 0.00531 0.00140
F3 -0.00111 0.00126 0.00539
F4 0.00182 -0.00542 -0.00839
F5 0.00158 0.00439 -0.01410
F6 -0.00089 0.00188 0.00340
F7 -0.02487 0.01162 -0.04159
F8 0.00755 -0.00599 -0.04231
F9 0.00071 0.00073 0.00158
F10 -0.00062 -0.00181 0.00259
F11 -0.00511 -0.04034 -0.08427
F12 -0.00315 0.00277 -0.00646
F13 -0.00922 -0.09075 -0.16127
F14 -0.00047 0.00319 -0.00011
F15 -0.00001 0.00306 -0.01039
F16 -0.00024 -0.00332 0.00325
F17 -0.00066 0.00216 0.00678
F18 0.00204 0.00108 -0.00222
F19 0.00329 0.00021 -0.00499
F20 0.00306 0.00050 0.00885
F21 0.00199 0.00537 -0.00200
F22 0.00016 0.00061 0.00527
F23 -0.00170 -0.00493 -0.00037
F24 0.00193 0.00050 0.00406
F25 -0.00173 -0.00001 0.00248
F26 -0.00287 -0.00280 0.00611
F27 -0.01943 0.01675 -0.04027
F28 -0.00282 0.00000 0.00621
F29 0.00192 -0.00065 0.00316
F30 0.01069 0.01069 -0.03910
F31 0.00014 0.00159 0.00281
F32 0.00056 -0.00047 0.00213
F33 -0.00061 0.00346 0.00685
F34 -0.00010 -0.00044 0.01196
F35 -0.00031 -0.00350 -0.00210
F36 0.00177 -0.00095 -0.00382
S1 -0.00272 0.00040 0.00255
S2 -0.00309 0.00180 -0.00358
S3 -0.00026 0.00282 -0.00145
S4 0.00204 0.00184 0.00153
S5 0.00136 -0.00151 -0.00088
S6 0.00210 -0.00267 0.00026
Ca1 0.00159 0.00489 -0.00909
Ca2 0.00092 -0.02021 -0.02287
Ca3 0.00084 -0.00480 -0.01358
Ca4 0.01668 -0.01019 -0.01687
Ca5 -0.00221 -0.00275 0.00427
Ca6 -0.02122 -0.02595 0.01667
Sc1 -0.00093 0.00304 -0.00983
Sc2 -0.00414 -0.00699 0.00624
Sc3 0.01702 0.01278 -0.00783
Sc4 0.00093 0.01261 0.01370
Cr1 0.00103 0.00072 -0.00720
Cr2 -0.00739 0.00463 0.02057
Cr3 -0.00156 -0.00343 -0.01871
Cr4 0.03867 0.11645 0.41723
```

### The modes' shifts

Each relaxed mode's eigenvector was applied to the two cells' dynamical matrices, which gives its frequency in each to first order and keeps the modes paired. The bulk modulus from the two cells is 1.3988/0.02400 = 58.3 GPa. For the highest mode the slope is (637.41 − 627.07)/1.3988 = 7.39 cm⁻¹ per GPa, and its Grüneisen parameter, the modulus times the slope over the frequency, is 58.3 × 7.39/632.2 = 0.68. An error bar is half the difference between the slopes from squeezing and from stretching, so it holds both the noise and the curvature.

| cm⁻¹ | Symmetry | Squeezed | Stretched | Slope (cm⁻¹ per GPa) | Grüneisen parameter | Kinetic energy and motion |
| --- | --- | --- | --- | --- | --- | --- |
| 43.57 | A | 45.32 | 41.99 | 2.38 ± 0.06 | 3.19 | S 85% |
| 56.82 | A | 57.18 | 56.51 | 0.48 ± 0.03 | 0.49 | S 51%, F 30% |
| 58.93 | A | 57.94 | 59.92 | -1.42 ± 0.03 | -1.40 | F 52%, Ca 17% |
| 64.16 | A | 65.12 | 63.32 | 1.29 ± 0.06 | 1.17 | S 56%, F 25% |
| 66.85 | A | 67.15 | 66.65 | 0.35 ± 0.07 | 0.31 | F 49%, S 18%, Cr 17% |
| 76.91 | A | 78.02 | 75.93 | 1.50 ± 0.06 | 1.13 | S 43%, F 33%, Ca 15% |
| 78.88 | A | 78.93 | 78.78 | 0.10 ± 0.05 | 0.07 | F 59% |
| 87.61 | A | 87.40 | 87.84 | -0.32 ± 0.03 | -0.21 | F 63% |
| 88.78 | A | 89.14 | 88.43 | 0.51 ± 0.01 | 0.33 | F 61%, S 24% |
| 89.73 | A | 89.73 | 89.75 | -0.02 ± 0.02 | -0.01 | F 53%, S 33% |
| 93.45 | A | 94.88 | 92.12 | 1.98 ± 0.03 | 1.23 | F 65%, S 15% |
| 95.48 | A | 95.86 | 95.12 | 0.53 ± 0.01 | 0.32 | F 50%, S 20%, Ca 16% |
| 96.05 | A | 96.43 | 95.70 | 0.52 ± 0.02 | 0.31 | F 65% |
| 98.80 | A | 99.36 | 98.29 | 0.77 ± 0.02 | 0.45 | F 48%, S 27% |
| 100.76 | A | 101.31 | 100.23 | 0.77 ± 0.01 | 0.45 | F 58%, S 16%, Ca 16% |
| 102.58 | A | 103.97 | 101.31 | 1.90 ± 0.05 | 1.08 | F 40%, S 38% |
| 107.44 | A | 109.07 | 105.94 | 2.23 ± 0.04 | 1.21 | F 51%, S 25% |
| 110.43 | A | 110.95 | 109.95 | 0.72 ± 0.02 | 0.38 | F 63%, Ca 17% |
| 113.49 | A | 113.53 | 113.50 | 0.03 ± 0.04 | 0.01 | F 76% |
| 114.37 | A | 114.82 | 113.97 | 0.61 ± 0.03 | 0.31 | F 70% |
| 117.08 | A | 118.45 | 115.82 | 1.88 ± 0.04 | 0.93 | F 50%, Ca 17%, S 16% |
| 122.09 | A | 122.38 | 121.81 | 0.41 ± 0.01 | 0.19 | F 71% |
| 124.03 | A | 124.17 | 123.89 | 0.19 ± 0.01 | 0.09 | F 67%, Ca 16% |
| 125.60 | A | 125.76 | 125.51 | 0.18 ± 0.05 | 0.09 | F 65%, Ca 18% |
| 132.36 | A | 132.12 | 132.56 | -0.32 ± 0.03 | -0.14 | F 75% |
| 135.50 | A | 135.51 | 135.51 | 0.00 ± 0.01 | 0.00 | F 81% |
| 137.90 | A | 138.09 | 137.72 | 0.26 ± 0.01 | 0.11 | F 75%, Ca 16% |
| 141.39 | A | 142.31 | 140.51 | 1.29 ± 0.01 | 0.53 | F 65% |
| 143.40 | A | 144.02 | 142.81 | 0.86 ± 0.01 | 0.35 | F 64%, Ca 22% |
| 145.96 | A | 147.27 | 144.71 | 1.83 ± 0.01 | 0.73 | F 70%, Ca 16% |
| 147.95 | A | 148.45 | 147.51 | 0.67 ± 0.03 | 0.26 | F 75% |
| 150.06 | A | 151.46 | 148.74 | 1.94 ± 0.02 | 0.76 | F 71%, Ca 16% |
| 153.91 | A | 154.81 | 153.05 | 1.26 ± 0.01 | 0.48 | F 62%, Ca 20% |
| 156.71 | A | 157.04 | 156.44 | 0.43 ± 0.04 | 0.16 | F 75% |
| 157.42 | A | 157.91 | 157.02 | 0.64 ± 0.05 | 0.24 | F 71% |
| 160.90 | A | 161.73 | 160.16 | 1.12 ± 0.04 | 0.41 | S 78%, F 15% |
| 161.46 | A | 162.38 | 160.64 | 1.24 ± 0.06 | 0.45 | F 76% |
| 162.41 | A | 164.07 | 160.83 | 2.32 ± 0.01 | 0.83 | F 66% |
| 165.08 | A | 166.29 | 163.96 | 1.66 ± 0.04 | 0.59 | S 50%, F 32% |
| 168.08 | A | 169.53 | 166.68 | 2.03 ± 0.01 | 0.70 | F 54%, Ca 38% |
| 170.17 | A | 171.40 | 169.03 | 1.69 ± 0.02 | 0.58 | F 59%, S 19% |
| 171.50 | A | 173.12 | 169.98 | 2.24 ± 0.02 | 0.76 | F 57%, S 18%, Ca 16% |
| 175.26 | A | 177.06 | 173.49 | 2.55 ± 0.04 | 0.85 | F 61%, Ca 29% |
| 178.10 | A | 179.38 | 176.88 | 1.79 ± 0.01 | 0.59 | F 63% |
| 180.50 | A | 182.57 | 178.51 | 2.90 ± 0.02 | 0.94 | F 57%, Ca 32% |
| 181.32 | A | 182.80 | 179.90 | 2.08 ± 0.02 | 0.67 | F 59%, Ca 23% |
| 183.40 | A | 185.12 | 181.75 | 2.41 ± 0.01 | 0.77 | F 61%, Ca 24% |
| 185.34 | A | 186.78 | 183.97 | 2.01 ± 0.01 | 0.63 | F 68%, Ca 17% |
| 190.96 | A | 192.25 | 189.73 | 1.80 ± 0.01 | 0.55 | F 63%, Ca 19% |
| 192.41 | A | 194.22 | 190.68 | 2.53 ± 0.01 | 0.77 | F 78% |
| 193.53 | A | 195.89 | 191.27 | 3.30 ± 0.01 | 0.99 | F 78% |
| 193.90 | A | 195.65 | 192.20 | 2.46 ± 0.02 | 0.74 | F 70%, Ca 17% |
| 197.04 | A | 198.14 | 196.00 | 1.52 ± 0.01 | 0.45 | F 60%, Ca 24% |
| 201.46 | A | 202.99 | 200.02 | 2.13 ± 0.01 | 0.62 | F 72% |
| 203.67 | A | 205.33 | 202.06 | 2.34 ± 0.02 | 0.67 | F 66% |
| 204.96 | A | 206.63 | 203.37 | 2.33 ± 0.01 | 0.66 | F 62%, S 15% |
| 206.88 | A | 208.69 | 205.15 | 2.53 ± 0.01 | 0.71 | F 43%, S 25%, Ca 22% |
| 208.87 | A | 210.83 | 207.00 | 2.73 ± 0.01 | 0.76 | F 59%, Ca 17% |
| 211.38 | A | 212.30 | 210.52 | 1.28 ± 0.01 | 0.35 | F 69% |
| 212.11 | A | 213.97 | 210.34 | 2.59 ± 0.01 | 0.71 | F 64% |
| 215.77 | A | 218.01 | 213.63 | 3.13 ± 0.01 | 0.84 | F 79% |
| 216.94 | A | 219.06 | 214.90 | 2.97 ± 0.02 | 0.80 | F 67%, Ca 20% |
| 218.45 | A | 220.84 | 216.17 | 3.34 ± 0.01 | 0.89 | F 59%, Ca 17% |
| 220.61 | A | 222.95 | 218.39 | 3.26 ± 0.01 | 0.86 | S 40%, F 38%, Ca 18% |
| 222.61 | A | 225.32 | 220.00 | 3.80 ± 0.03 | 1.00 | F 67%, Ca 21% |
| 224.69 | A | 227.77 | 221.76 | 4.30 ± 0.01 | 1.12 | F 71% |
| 228.06 | A | 230.98 | 225.25 | 4.10 ± 0.03 | 1.05 | F 79% |
| 231.13 | A | 233.49 | 228.85 | 3.32 ± 0.03 | 0.84 | F 75% |
| 232.02 | A | 234.87 | 229.29 | 3.99 ± 0.02 | 1.00 | F 73%, Ca 17% |
| 236.99 | A | 238.91 | 235.16 | 2.68 ± 0.01 | 0.66 | F 72% |
| 238.76 | A | 241.75 | 235.88 | 4.19 ± 0.03 | 1.02 | F 71%, Ca 17% |
| 239.38 | A | 242.79 | 236.13 | 4.76 ± 0.01 | 1.16 | F 62%, Ca 24% |
| 242.23 | A | 245.15 | 239.40 | 4.11 ± 0.04 | 0.99 | F 68%, Ca 21% |
| 243.78 | A | 246.82 | 240.83 | 4.29 ± 0.04 | 1.03 | F 72% |
| 245.81 | A | 248.22 | 243.50 | 3.37 ± 0.01 | 0.80 | F 74%, Ca 17% |
| 246.51 | A | 249.54 | 243.61 | 4.24 ± 0.02 | 1.00 | F 71%, Ca 21% |
| 248.82 | A | 251.33 | 246.42 | 3.51 ± 0.02 | 0.82 | F 76% |
| 254.19 | A | 256.36 | 252.11 | 3.04 ± 0.02 | 0.70 | F 71% |
| 256.37 | A | 258.81 | 254.02 | 3.42 ± 0.03 | 0.78 | F 74%, Ca 16% |
| 262.78 | A | 265.57 | 260.10 | 3.91 ± 0.02 | 0.87 | F 78%, Ca 15% |
| 265.95 | A | 268.95 | 263.05 | 4.21 ± 0.04 | 0.92 | F 76% |
| 267.11 | A | 269.72 | 264.58 | 3.67 ± 0.04 | 0.80 | F 75% |
| 271.91 | A | 274.93 | 269.00 | 4.24 ± 0.03 | 0.91 | F 63%, Ca 22% |
| 273.57 | A | 276.93 | 270.32 | 4.72 ± 0.04 | 1.01 | F 67%, Ca 24% |
| 275.47 | A | 278.97 | 272.10 | 4.91 ± 0.04 | 1.04 | F 59%, Ca 24% |
| 276.47 | A | 280.17 | 272.87 | 5.22 ± 0.06 | 1.10 | F 79% |
| 280.24 | A | 283.77 | 276.81 | 4.98 ± 0.05 | 1.04 | F 41%, S 38%, Ca 15% |
| 280.77 | A | 283.44 | 278.18 | 3.76 ± 0.03 | 0.78 | F 44%, S 40% |
| 281.99 | A | 286.02 | 278.03 | 5.72 ± 0.10 | 1.18 | F 59%, Ca 24% |
| 283.95 | A | 286.62 | 281.33 | 3.78 ± 0.06 | 0.78 | F 75%, Ca 18% |
| 285.93 | A | 290.14 | 281.80 | 5.96 ± 0.09 | 1.22 | F 68%, Ca 23% |
| 291.26 | A | 293.45 | 289.15 | 3.07 ± 0.03 | 0.61 | S 66%, F 25% |
| 296.39 | A | 298.74 | 294.12 | 3.30 ± 0.03 | 0.65 | F 75% |
| 297.06 | A | 300.20 | 293.97 | 4.45 ± 0.08 | 0.87 | F 60%, Ca 22% |
| 298.52 | A | 301.92 | 295.23 | 4.78 ± 0.04 | 0.93 | F 70% |
| 302.03 | A | 305.76 | 298.39 | 5.27 ± 0.06 | 1.02 | F 73%, Ca 16% |
| 304.62 | A | 308.00 | 301.32 | 4.78 ± 0.06 | 0.91 | F 76% |
| 307.36 | A | 310.03 | 304.78 | 3.75 ± 0.03 | 0.71 | F 78% |
| 308.40 | A | 311.43 | 305.44 | 4.28 ± 0.05 | 0.81 | F 72% |
| 311.64 | A | 314.77 | 308.59 | 4.42 ± 0.05 | 0.83 | F 69%, Ca 15% |
| 316.59 | A | 319.87 | 313.34 | 4.67 ± 0.09 | 0.86 | F 77% |
| 318.96 | A | 322.19 | 315.81 | 4.56 ± 0.06 | 0.83 | F 82% |
| 320.61 | A | 323.58 | 317.70 | 4.21 ± 0.07 | 0.76 | F 77% |
| 322.94 | A | 326.07 | 319.89 | 4.42 ± 0.05 | 0.80 | F 80% |
| 325.96 | A | 329.31 | 322.68 | 4.74 ± 0.07 | 0.85 | F 78% |
| 328.15 | A | 331.21 | 325.13 | 4.34 ± 0.08 | 0.77 | F 80% |
| 333.22 | A | 336.21 | 330.29 | 4.24 ± 0.07 | 0.74 | F 74% |
| 333.91 | A | 337.55 | 330.32 | 5.17 ± 0.10 | 0.90 | F 78% |
| 339.24 | A | 343.04 | 335.48 | 5.41 ± 0.10 | 0.93 | F 73% |
| 340.44 | A | 343.52 | 337.43 | 4.35 ± 0.06 | 0.74 | F 72%, Ca 16% |
| 346.37 | A | 350.69 | 342.12 | 6.13 ± 0.10 | 1.03 | F 72% |
| 355.09 | A | 359.79 | 350.45 | 6.67 ± 0.13 | 1.10 | F 53%, Sc 29%, Ca 15% |
| 358.45 | A | 363.03 | 353.95 | 6.49 ± 0.11 | 1.05 | F 71% |
| 359.78 | A | 364.26 | 355.35 | 6.37 ± 0.13 | 1.03 | F 56%, Sc 31% |
| 361.76 | A | 365.89 | 357.59 | 5.93 ± 0.17 | 0.96 | F 64% |
| 370.74 | A | 374.65 | 366.82 | 5.60 ± 0.14 | 0.88 | F 64%, Sc 16% |
| 376.99 | A | 380.95 | 373.05 | 5.65 ± 0.13 | 0.87 | F 64% |
| 377.31 | A | 381.90 | 372.76 | 6.54 ± 0.13 | 1.01 | F 75% |
| 382.01 | A | 385.21 | 378.84 | 4.55 ± 0.09 | 0.69 | S 64%, F 29% |
| 386.67 | A | 391.81 | 381.54 | 7.34 ± 0.17 | 1.11 | F 70%, Sc 15% |
| 389.12 | A | 393.94 | 384.34 | 6.87 ± 0.15 | 1.03 | F 64% |
| 396.17 | A | 402.51 | 389.84 | 9.06 ± 0.21 | 1.33 | F 77% |
| 400.95 | A | 405.93 | 396.01 | 7.10 ± 0.15 | 1.03 | F 74% |
| 407.02 | A | 412.27 | 401.76 | 7.51 ± 0.19 | 1.08 | F 73% |
| 412.53 | A | 419.57 | 405.41 | 10.12 ± 0.30 | 1.43 | F 84%; stretches Sc–F and Cr–F |
| 416.32 | A | 422.94 | 409.70 | 9.46 ± 0.23 | 1.32 | F 81% |
| 418.57 | A | 420.41 | 416.77 | 2.60 ± 0.03 | 0.36 | S 95% |
| 420.83 | A | 425.76 | 415.90 | 7.05 ± 0.17 | 0.98 | F 76%, Cr 19% |
| 423.67 | A | 430.46 | 416.86 | 9.72 ± 0.25 | 1.34 | F 71%, Sc 21%; stretches Sc–F |
| 434.17 | A | 438.15 | 430.19 | 5.69 ± 0.15 | 0.76 | F 78% |
| 435.68 | A | 441.19 | 430.12 | 7.91 ± 0.24 | 1.06 | F 67%; stretches Sc–F |
| 436.90 | A | 443.42 | 430.33 | 9.36 ± 0.27 | 1.25 | F 71%, Sc 17%; stretches Sc–F |
| 441.90 | A | 447.40 | 436.38 | 7.88 ± 0.20 | 1.04 | F 78%; stretches Sc–F and Cr–F |
| 443.13 | A | 445.85 | 440.40 | 3.90 ± 0.10 | 0.51 | S 80%, F 17% |
| 447.39 | A | 453.98 | 440.77 | 9.44 ± 0.25 | 1.23 | F 80%; stretches Sc–F |
| 456.99 | A | 463.40 | 450.55 | 9.18 ± 0.24 | 1.17 | F 75%, Sc 19%; stretches Sc–F |
| 464.02 | A | 470.58 | 457.46 | 9.38 ± 0.23 | 1.18 | F 62%, S 17%; stretches Sc–F and Cr–F |
| 467.34 | A | 471.09 | 463.60 | 5.36 ± 0.13 | 0.67 | S 61%, F 31% |
| 468.59 | A | 473.62 | 463.53 | 7.21 ± 0.20 | 0.90 | F 59%; stretches Sc–F and Cr–F |
| 469.83 | A | 475.95 | 463.65 | 8.80 ± 0.25 | 1.09 | F 73%; stretches Sc–F |
| 476.06 | A | 480.85 | 471.22 | 6.88 ± 0.20 | 0.84 | F 61%, Sc 27%; stretches Sc–F |
| 481.10 | A | 486.71 | 475.46 | 8.04 ± 0.21 | 0.97 | F 74%, Cr 18%; stretches Cr–F and Sc–F |
| 484.81 | A | 490.96 | 478.65 | 8.80 ± 0.22 | 1.06 | F 63%, Cr 26%; stretches Cr–F and Sc–F |
| 489.96 | A | 495.24 | 484.70 | 7.53 ± 0.17 | 0.90 | F 78%, Cr 16%; stretches Cr–F |
| 491.07 | A | 495.69 | 486.43 | 6.62 ± 0.18 | 0.79 | F 60%, Sc 24%, Cr 15%; stretches Sc–F and Cr–F |
| 500.32 | A | 502.27 | 498.39 | 2.78 ± 0.06 | 0.32 | S 97% |
| 501.21 | A | 506.81 | 495.58 | 8.03 ± 0.22 | 0.93 | F 73%, Cr 19%; stretches Cr–F and Sc–F |
| 503.99 | A | 509.47 | 498.50 | 7.85 ± 0.20 | 0.91 | F 70%, Cr 26%; stretches Cr–F |
| 518.08 | A | 522.01 | 514.14 | 5.63 ± 0.15 | 0.63 | S 77%, F 16% |
| 520.35 | A | 525.76 | 514.91 | 7.75 ± 0.22 | 0.87 | F 57%, S 21%, Cr 16%; stretches Cr–F |
| 521.62 | A | 527.62 | 515.58 | 8.61 ± 0.24 | 0.96 | F 66%, Cr 22%; stretches Cr–F |
| 526.30 | A | 530.97 | 521.56 | 6.73 ± 0.22 | 0.74 | F 72%, Cr 19%; stretches Cr–F |
| 535.36 | A | 541.13 | 529.54 | 8.28 ± 0.24 | 0.90 | F 68%, Cr 25%; stretches Cr–F |
| 537.81 | A | 543.72 | 531.83 | 8.50 ± 0.27 | 0.92 | F 70%, Cr 23%; stretches Cr–F |
| 549.04 | A | 554.55 | 543.47 | 7.92 ± 0.23 | 0.84 | F 77%, Cr 16%; stretches Cr–F |
| 556.68 | A | 562.15 | 551.21 | 7.83 ± 0.19 | 0.82 | F 75%, Cr 18%; stretches Cr–F |
| 565.87 | A | 572.14 | 559.61 | 8.95 ± 0.21 | 0.92 | F 83%; stretches Cr–F and Sc–F |
| 570.25 | A | 576.12 | 564.34 | 8.42 ± 0.23 | 0.86 | F 86%; stretches Sc–F and Cr–F |
| 582.15 | A | 587.96 | 576.30 | 8.34 ± 0.23 | 0.83 | F 89%; stretches Cr–F |
| 585.12 | A | 589.32 | 580.83 | 6.07 ± 0.23 | 0.60 | F 87%; stretches Cr–F and Sc–F |
| 589.89 | A | 595.92 | 583.83 | 8.64 ± 0.24 | 0.85 | F 82%; stretches Cr–F |
| 590.83 | A | 596.62 | 584.95 | 8.34 ± 0.26 | 0.82 | F 80%; stretches Sc–F and Cr–F |
| 608.80 | A | 613.94 | 603.62 | 7.38 ± 0.21 | 0.71 | F 73%, Cr 21%; stretches Cr–F |
| 620.46 | A | 625.07 | 615.84 | 6.60 ± 0.18 | 0.62 | F 67%, Cr 26%; stretches Cr–F |
| 632.25 | A | 637.41 | 627.07 | 7.39 ± 0.19 | 0.68 | F 82%; stretches Cr–F |

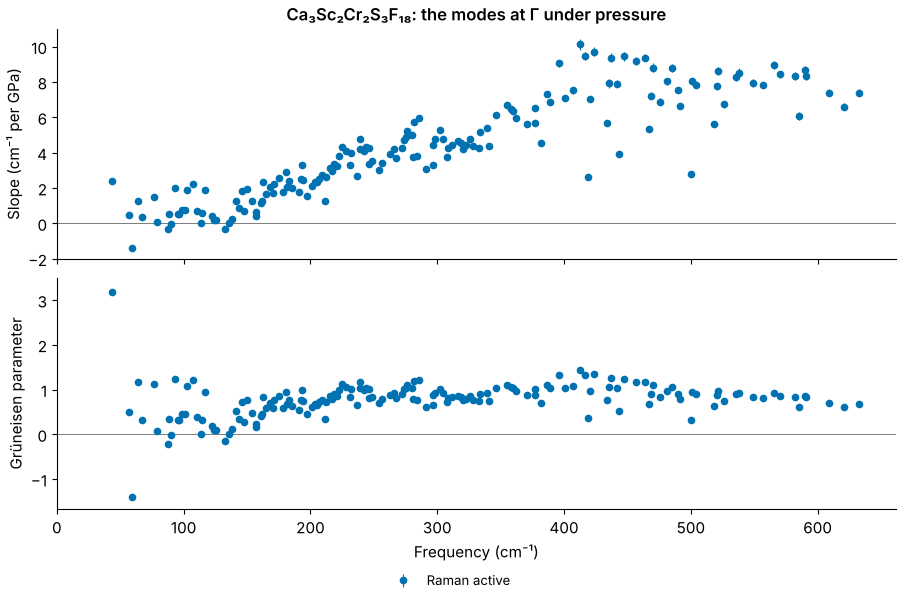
The slope with pressure (top) and the Grüneisen parameter (bottom) of each mode at Γ of polymorph F1 of Ca3Sc2Cr2S3F18. An error bar is half the difference between the slopes from squeezing and from stretching.

The error bars are numerical, and rounded up. They leave out the functional's own error, which is usually the larger, and all effects of temperature.


```
Our DFT code, r²SCAN+rVV10+U with spin, the forces in the squeezed cell: 56 atoms (P1 at rest), 4×2×2 k-points, 500 eV, 10 s (median of 337 runs) on one NVIDIA GB200 GPU
Our DFT code, r²SCAN+rVV10+U with spin, the forces in the stretched cell: 56 atoms (P1 at rest), 4×2×2 k-points, 500 eV, 10 s (median of 337 runs) on one NVIDIA GB200 GPU
```

## The linear electro-optic effect: polymorph F1 of Ca3Sc2Cr2S3F18

The state of this polymorph that was run is F1-1.

The modes are from r²SCAN+rVV10 with a Hubbard U of 3.11 eV on Cr, and the response to a field from HSE06, in our DFT code. The log of the vibrations tells of the spins and the U.

A field changes the inverse of ε∞ by r times the field, which is the linear electro-optic effect. In a field too fast for the crystal to change its shape, r has two parts. The electrons' is −4d/n⁴ along a principal axis, from the second-harmonic tensor d that was calculated for the second harmonics, in HSE06. In pm/V, with the light's pairs xx, yy, zz, yz, xz and xy as rows and the field along x, y and z as columns, it is:

```
 2.109  -0.034  -0.197
-0.021  -0.203   0.019
-0.122  -0.010  -0.130
 0.083   0.017  -0.011
-0.240   0.070  -0.106
-0.036  -0.018   0.071
```

The ions' part comes from modes that both carry a dipole p and have a Raman tensor R. A field E moves the mode by p·E/ω², which changes ε∞ by 4πR/V times that. The dipoles and tensors are those calculated for the infrared and Raman spectra. The tensors are from frozen modes in HSE06, in version 0.2.0. Each mode gives the following to r₁₁, the largest entry of the whole, and to its own largest entry, in pm/V:

| cm⁻¹ | Symmetry | Size of p (e/√amu) | Size of R (Å²/√amu) | To r₁₁ | Its largest |
| --- | --- | --- | --- | --- | --- |
| 43.6 | A | 0.0314 | 0.179 | -0.0276 | 0.0683 |
| 56.8 | A | 0.0566 | 0.137 | 0.0547 | 0.0751 |
| 58.9 | A | 0.2198 | 0.292 | 0.3824 | 0.7970 |
| 64.2 | A | 0.0958 | 0.544 | -0.0949 | 0.5360 |
| 66.9 | A | 0.0611 | 0.291 | -0.0076 | 0.1327 |
| 76.9 | A | 0.0711 | 0.247 | -0.1175 | 0.1175 |
| 78.9 | A | 0.0698 | 0.191 | 0.0030 | 0.0958 |
| 87.6 | A | 0.0848 | 0.200 | -0.0014 | 0.0873 |
| 88.8 | A | 0.0621 | 0.199 | 0.0290 | 0.0453 |
| 89.7 | A | 0.0955 | 0.281 | 0.0193 | 0.0989 |
| 93.4 | A | 0.0675 | 0.236 | 0.0010 | 0.0616 |
| 95.5 | A | 0.1092 | 0.287 | 0.1502 | 0.1502 |
| 96.0 | A | 0.0762 | 0.103 | -0.0013 | 0.0357 |
| 98.8 | A | 0.0392 | 0.227 | -0.0071 | 0.0249 |
| 100.8 | A | 0.0920 | 0.213 | 0.0439 | 0.0474 |
| 102.6 | A | 0.0404 | 0.413 | 0.0024 | 0.0564 |
| 107.4 | A | 0.1247 | 0.290 | -0.0740 | 0.1011 |
| 110.4 | A | 0.1094 | 0.233 | 0.0539 | 0.0568 |
| 113.5 | A | 0.0634 | 0.146 | 0.0026 | 0.0190 |
| 114.4 | A | 0.1741 | 0.196 | 0.0403 | 0.0974 |
| 117.1 | A | 0.0595 | 0.284 | 0.0237 | 0.0286 |
| 122.1 | A | 0.1105 | 0.181 | -0.0005 | 0.0554 |
| 124.0 | A | 0.1693 | 0.120 | -0.0403 | 0.0403 |
| 125.6 | A | 0.1610 | 0.168 | 0.0093 | 0.0696 |
| 132.4 | A | 0.0805 | 0.130 | -0.0005 | 0.0166 |
| 135.5 | A | 0.1403 | 0.107 | -0.0075 | 0.0298 |
| 137.9 | A | 0.1840 | 0.195 | -0.0130 | 0.0762 |
| 141.4 | A | 0.1280 | 0.351 | 0.0183 | 0.0927 |
| 143.4 | A | 0.1553 | 0.150 | -0.0214 | 0.0270 |
| 146.0 | A | 0.1848 | 0.186 | 0.0035 | 0.0544 |
| 147.9 | A | 0.0625 | 0.192 | 0.0020 | 0.0156 |
| 150.1 | A | 0.1433 | 0.264 | 0.0608 | 0.0608 |
| 153.9 | A | 0.0501 | 0.289 | -0.0005 | 0.0312 |
| 156.7 | A | 0.1666 | 0.253 | -0.0021 | 0.0444 |
| 157.4 | A | 0.1216 | 0.173 | 0.0088 | 0.0319 |
| 160.9 | A | 0.0956 | 1.103 | -0.0044 | 0.1300 |
| 161.5 | A | 0.2034 | 0.325 | 0.0449 | 0.0666 |
| 162.4 | A | 0.1131 | 0.319 | 0.0003 | 0.0429 |
| 165.1 | A | 0.2625 | 1.281 | -0.2038 | 0.4275 |
| 168.1 | A | 0.2212 | 0.157 | 0.0086 | 0.0465 |
| 170.2 | A | 0.1456 | 1.029 | -0.2310 | 0.2310 |
| 171.5 | A | 0.1564 | 0.794 | 0.1061 | 0.1365 |
| 175.3 | A | 0.1171 | 0.343 | 0.0223 | 0.0529 |
| 178.1 | A | 0.1357 | 0.479 | -0.0185 | 0.0767 |
| 180.5 | A | 0.1391 | 0.238 | 0.0224 | 0.0375 |
| 181.3 | A | 0.1649 | 0.284 | 0.0153 | 0.0471 |
| 183.4 | A | 0.2026 | 0.410 | -0.0120 | 0.1183 |
| 185.3 | A | 0.0220 | 0.244 | -0.0025 | 0.0057 |
| 191.0 | A | 0.1816 | 0.389 | 0.0612 | 0.0613 |
| 192.4 | A | 0.0778 | 0.206 | -0.0074 | 0.0191 |
| 193.5 | A | 0.2211 | 0.176 | -0.0082 | 0.0261 |
| 193.9 | A | 0.2299 | 0.315 | -0.0219 | 0.1047 |
| 197.0 | A | 0.2659 | 0.494 | 0.0555 | 0.0706 |
| 201.5 | A | 0.2095 | 0.456 | 0.0076 | 0.0981 |
| 203.7 | A | 0.0959 | 0.640 | 0.0073 | 0.0461 |
| 205.0 | A | 0.1889 | 0.520 | -0.0763 | 0.1158 |
| 206.9 | A | 0.3012 | 1.070 | 0.1662 | 0.2546 |
| 208.9 | A | 0.3114 | 0.608 | -0.1277 | 0.1277 |
| 211.4 | A | 0.0912 | 0.403 | -0.0154 | 0.0233 |
| 212.1 | A | 0.1216 | 0.370 | -0.0224 | 0.0270 |
| 215.8 | A | 0.2559 | 0.211 | -0.0030 | 0.0477 |
| 216.9 | A | 0.3313 | 0.220 | 0.0235 | 0.0382 |
| 218.5 | A | 0.2509 | 0.323 | 0.0035 | 0.0565 |
| 220.6 | A | 0.1142 | 0.365 | 0.0098 | 0.0254 |
| 222.6 | A | 0.1012 | 0.335 | 0.0068 | 0.0278 |
| 224.7 | A | 0.1289 | 0.372 | -0.0077 | 0.0467 |
| 228.1 | A | 0.4003 | 0.387 | 0.0018 | 0.1111 |
| 231.1 | A | 0.2792 | 0.173 | 0.0219 | 0.0332 |
| 232.0 | A | 0.3443 | 0.315 | -0.0079 | 0.0600 |
| 237.0 | A | 0.2260 | 0.311 | 0.0089 | 0.0535 |
| 238.8 | A | 0.4175 | 0.338 | -0.0046 | 0.0847 |
| 239.4 | A | 0.2516 | 0.307 | 0.0050 | 0.0317 |
| 242.2 | A | 0.1214 | 0.235 | -0.0013 | 0.0116 |
| 243.8 | A | 0.2691 | 0.256 | 0.0127 | 0.0397 |
| 245.8 | A | 0.4988 | 0.475 | 0.0115 | 0.1324 |
| 246.5 | A | 0.4457 | 0.362 | 0.0365 | 0.0760 |
| 248.8 | A | 0.3312 | 0.285 | -0.0294 | 0.0489 |
| 254.2 | A | 0.3924 | 0.301 | 0.0004 | 0.0527 |
| 256.4 | A | 0.1824 | 0.204 | -0.0075 | 0.0210 |
| 262.8 | A | 0.5476 | 0.349 | 0.0566 | 0.0664 |
| 266.0 | A | 0.4602 | 0.333 | -0.0034 | 0.0579 |
| 267.1 | A | 0.2753 | 0.394 | -0.0139 | 0.0405 |
| 271.9 | A | 0.2959 | 0.269 | 0.0048 | 0.0308 |
| 273.6 | A | 0.3508 | 0.143 | -0.0086 | 0.0252 |
| 275.5 | A | 0.3513 | 0.258 | -0.0013 | 0.0596 |
| 276.5 | A | 0.3308 | 0.377 | -0.0064 | 0.0517 |
| 280.2 | A | 0.2880 | 0.910 | -0.0252 | 0.0920 |
| 280.8 | A | 0.3319 | 0.880 | 0.0382 | 0.0877 |
| 282.0 | A | 0.1588 | 0.372 | -0.0036 | 0.0425 |
| 284.0 | A | 0.4164 | 0.590 | -0.0235 | 0.0985 |
| 285.9 | A | 0.2231 | 0.359 | -0.0022 | 0.0264 |
| 291.3 | A | 0.2543 | 1.042 | 0.0258 | 0.0874 |
| 296.4 | A | 0.1212 | 0.411 | 0.0003 | 0.0190 |
| 297.1 | A | 0.2329 | 0.338 | -0.0194 | 0.0311 |
| 298.5 | A | 0.0830 | 0.224 | -0.0005 | 0.0086 |
| 302.0 | A | 0.3866 | 0.145 | 0.0029 | 0.0228 |
| 304.6 | A | 0.4167 | 0.286 | -0.0052 | 0.0498 |
| 307.4 | A | 0.2596 | 0.369 | 0.0000 | 0.0331 |
| 308.4 | A | 0.0592 | 0.465 | -0.0038 | 0.0062 |
| 311.6 | A | 0.5503 | 0.296 | 0.0005 | 0.0640 |
| 316.6 | A | 0.0679 | 0.231 | 0.0015 | 0.0046 |
| 319.0 | A | 0.3358 | 0.176 | 0.0027 | 0.0202 |
| 320.6 | A | 0.3010 | 0.221 | -0.0019 | 0.0234 |
| 322.9 | A | 0.2102 | 0.512 | -0.0370 | 0.0370 |
| 326.0 | A | 0.3628 | 0.367 | 0.0150 | 0.0382 |
| 328.2 | A | 0.3468 | 0.223 | -0.0086 | 0.0337 |
| 333.2 | A | 0.0984 | 0.339 | -0.0015 | 0.0089 |
| 333.9 | A | 0.4531 | 0.320 | 0.0323 | 0.0508 |
| 339.2 | A | 0.5993 | 0.348 | 0.0112 | 0.0578 |
| 340.4 | A | 0.2236 | 0.525 | 0.0129 | 0.0400 |
| 346.4 | A | 0.2419 | 0.300 | 0.0006 | 0.0218 |
| 355.1 | A | 0.6044 | 0.350 | 0.0343 | 0.0399 |
| 358.5 | A | 0.1706 | 0.261 | 0.0024 | 0.0108 |
| 359.8 | A | 0.5000 | 0.189 | -0.0107 | 0.0235 |
| 361.8 | A | 0.3848 | 0.416 | 0.0032 | 0.0266 |
| 370.7 | A | 0.0875 | 0.349 | -0.0001 | 0.0054 |
| 377.0 | A | 0.4362 | 0.590 | -0.0186 | 0.0802 |
| 377.3 | A | 0.3385 | 0.846 | 0.0215 | 0.0553 |
| 382.0 | A | 0.2029 | 1.237 | 0.0022 | 0.0533 |
| 386.7 | A | 0.5243 | 0.408 | -0.0023 | 0.0526 |
| 389.1 | A | 0.2674 | 0.527 | 0.0063 | 0.0291 |
| 396.2 | A | 0.2531 | 0.449 | -0.0024 | 0.0215 |
| 401.0 | A | 0.0511 | 0.403 | 0.0023 | 0.0040 |
| 407.0 | A | 0.2030 | 0.767 | -0.0014 | 0.0241 |
| 412.5 | A | 0.4926 | 0.590 | 0.0501 | 0.0501 |
| 416.3 | A | 0.4665 | 0.220 | -0.0107 | 0.0170 |
| 418.6 | A | 0.1871 | 3.761 | 0.1851 | 0.1851 |
| 420.8 | A | 0.2999 | 0.435 | -0.0213 | 0.0240 |
| 423.7 | A | 0.5013 | 0.480 | -0.0017 | 0.0351 |
| 434.2 | A | 0.7406 | 0.221 | -0.0015 | 0.0252 |
| 435.7 | A | 0.4376 | 1.246 | 0.0131 | 0.1239 |
| 436.9 | A | 0.4851 | 0.625 | -0.0636 | 0.0636 |
| 441.9 | A | 0.4540 | 1.047 | 0.0496 | 0.0909 |
| 443.1 | A | 0.2549 | 2.718 | -0.1093 | 0.1215 |
| 447.4 | A | 0.7908 | 0.668 | 0.0639 | 0.0947 |
| 457.0 | A | 0.3755 | 0.488 | 0.0076 | 0.0447 |
| 464.0 | A | 0.5047 | 0.648 | 0.0013 | 0.0480 |
| 467.3 | A | 0.3141 | 0.712 | -0.0021 | 0.0406 |
| 468.6 | A | 0.6030 | 0.295 | 0.0044 | 0.0279 |
| 469.8 | A | 0.6778 | 0.397 | -0.0118 | 0.0309 |
| 476.1 | A | 0.3527 | 0.264 | -0.0004 | 0.0211 |
| 481.1 | A | 0.2788 | 0.256 | 0.0016 | 0.0115 |
| 484.8 | A | 0.6233 | 0.538 | 0.0055 | 0.0440 |
| 490.0 | A | 0.6281 | 0.518 | 0.0219 | 0.0561 |
| 491.1 | A | 0.5527 | 0.290 | -0.0028 | 0.0272 |
| 500.3 | A | 0.1573 | 2.301 | -0.0045 | 0.0504 |
| 501.2 | A | 0.6011 | 0.357 | -0.0030 | 0.0311 |
| 504.0 | A | 0.8158 | 0.200 | -0.0022 | 0.0233 |
| 518.1 | A | 0.3872 | 1.455 | 0.0003 | 0.0804 |
| 520.4 | A | 0.6208 | 1.075 | -0.0112 | 0.1136 |
| 521.6 | A | 0.4808 | 0.381 | 0.0110 | 0.0322 |
| 526.3 | A | 0.5516 | 0.320 | 0.0092 | 0.0181 |
| 535.4 | A | 0.4456 | 0.397 | 0.0137 | 0.0138 |
| 537.8 | A | 0.8277 | 0.282 | -0.0149 | 0.0149 |
| 549.0 | A | 0.7088 | 0.261 | -0.0106 | 0.0138 |
| 556.7 | A | 0.4674 | 1.245 | 0.0039 | 0.0755 |
| 565.9 | A | 0.7576 | 0.191 | -0.0021 | 0.0158 |
| 570.2 | A | 0.1216 | 0.274 | 0.0000 | 0.0029 |
| 582.1 | A | 0.0360 | 0.486 | 0.0019 | 0.0020 |
| 585.1 | A | 0.6103 | 1.171 | -0.0235 | 0.0883 |
| 589.9 | A | 0.3010 | 0.304 | 0.0024 | 0.0096 |
| 590.8 | A | 0.3830 | 0.310 | -0.0054 | 0.0103 |
| 608.8 | A | 0.3909 | 0.924 | -0.0058 | 0.0444 |
| 620.5 | A | 0.3060 | 0.445 | 0.0037 | 0.0146 |
| 632.2 | A | 0.4968 | 0.289 | 0.0005 | 0.0160 |

Together with the electrons' part, the tensor at zero strain is:

```
 2.667  -0.045  -0.481
-0.266  -0.385  -0.027
-0.092   0.025  -0.512
 0.117   0.130   0.120
-0.364   0.215  -0.146
 0.015  -0.061   0.164
```

So r₁₁ is 2.109 from the electrons plus 0.558 from the ions, or 2.667 pm/V. The estimate for d gives an error of 0.268, an error of 1.17 Å² in each atom's Raman slopes 0.973, the tests of the frequencies 0.001 and the error of ε∞ 0.015, which is 1.009 in quadrature. A slow field also strains the crystal, which adds a part that isn't included. The light's frequency is taken as zero.

The entries depend on the axes, which are the Cartesian ones of the relaxed cell. Over all directions the largest coefficient is 2.75, with the light polarised along (-0.99, 0.01, 0.12) and the field along (0.99, -0.03, -0.16).

### A check with other Raman tensors

The tensors above were kept so that r agrees with the Raman spectrum. Averaged over the symmetry, they are these slopes of the cell's polarisability in Å², for a shift of one atom of each site along each axis, as xx, yy, zz, yz, xz and xy:

```
F1 x -0.763 -0.049 -0.116 0.227 -0.377 -0.612
F1 y -1.192 -0.528 -0.988 0.578 0.410 -0.136
F1 z -0.706 0.260 -0.893 -0.258 0.213 0.117
F2 x 0.976 -0.258 -0.141 0.331 -0.330 0.245
F2 y 0.884 0.936 0.954 0.374 0.362 -0.244
F2 z -0.630 0.267 -1.205 0.172 -0.310 0.287
F3 x 0.044 -0.057 -0.226 -0.198 -0.044 1.045
F3 y 1.700 2.057 1.512 -0.081 -0.243 -0.067
F3 z -0.336 -0.706 0.327 1.242 -0.612 0.169
F4 x -0.208 -0.152 -0.033 0.221 0.050 -0.309
F4 y 0.018 -0.427 -1.303 0.162 0.319 0.043
F4 z 0.107 1.049 0.005 -1.221 0.238 0.172
F5 x 0.548 0.246 0.082 0.163 -0.430 0.050
F5 y 0.066 0.020 -0.098 -0.485 0.390 0.065
F5 z -0.389 -0.831 -0.862 0.425 -0.416 0.201
F6 x -0.855 -0.550 -0.408 -0.282 0.103 -0.104
F6 y -0.501 -0.306 -0.037 0.578 0.130 -0.269
F6 z -0.414 0.814 0.616 0.650 -0.023 0.023
F7 x -0.655 -0.832 -0.204 0.072 -0.193 0.069
F7 y -0.450 1.543 -0.353 -0.171 -0.124 -0.417
F7 z -0.204 -0.458 -0.522 0.031 -0.301 -0.005
F8 x 0.542 0.200 0.940 0.400 -0.282 -0.056
F8 y 0.420 1.138 0.365 0.236 0.205 0.208
F8 z -0.103 -0.067 -0.788 0.042 0.701 0.521
F9 x 1.521 0.771 0.904 -0.051 0.054 0.074
F9 y 0.071 0.222 -0.430 0.457 -0.019 0.520
F9 z -0.217 0.440 1.335 -0.254 0.341 -0.155
F10 x -0.151 -0.072 -0.450 -0.203 -0.294 -0.517
F10 y -0.429 -1.968 -1.342 0.378 0.024 0.023
F10 z -0.235 -0.071 -1.603 -1.250 -0.239 -0.016
F11 x -0.125 0.069 -0.255 -0.188 0.699 0.672
F11 y 0.636 0.597 0.089 -0.015 -0.138 0.204
F11 z 1.224 0.385 1.519 0.148 -0.317 -0.138
F12 x -0.202 0.687 0.476 -0.080 -0.563 -0.418
F12 y -0.801 0.932 0.206 0.319 -0.309 0.681
F12 z 0.151 0.353 1.054 0.279 0.331 -0.196
F13 x 0.066 -0.198 -0.115 -0.005 -0.549 -0.328
F13 y -0.499 -1.779 -0.636 -0.855 -0.067 0.023
F13 z -0.656 -1.522 -1.989 -0.599 0.026 0.042
F14 x -0.464 -1.032 -0.923 0.323 -0.019 0.159
F14 y -0.012 -0.165 0.452 0.034 0.360 -0.845
F14 z -0.097 0.070 -0.716 0.137 -0.537 0.224
F15 x -0.728 -0.141 0.493 -0.196 0.226 -0.011
F15 y -0.075 0.312 0.218 0.376 -0.199 -0.142
F15 z 0.886 0.608 0.858 0.099 0.589 -0.156
F16 x -1.387 -0.450 -0.485 -0.236 -0.135 0.133
F16 y 0.442 1.046 0.469 -0.121 -0.224 -0.111
F16 z -0.472 -0.531 -1.288 0.154 -0.289 -0.122
F17 x 0.864 0.208 -0.366 0.091 -0.381 -0.024
F17 y 0.316 0.715 0.471 -0.455 0.101 0.227
F17 z -0.353 -0.051 -1.151 0.082 -0.243 0.108
F18 x 0.176 0.030 -0.044 0.018 0.139 0.104
F18 y 0.038 -0.066 0.536 -0.616 0.089 -0.082
F18 z 0.298 0.104 0.799 0.436 -0.157 0.009
F19 x 0.231 -0.741 -0.657 0.138 -0.247 -0.140
F19 y -0.075 0.432 -0.347 -0.100 0.324 -0.671
F19 z -0.503 -0.353 0.231 -0.163 -0.539 0.278
F20 x -1.233 -0.384 -0.873 0.156 0.019 -0.186
F20 y 0.087 0.087 0.010 0.000 0.271 -0.734
F20 z -0.302 0.274 -0.416 -0.226 -0.954 0.066
F21 x 0.185 0.975 1.061 -0.209 -0.274 0.156
F21 y 0.354 -0.168 0.705 -0.048 -0.062 0.838
F21 z 0.017 0.394 0.961 0.114 0.598 -0.212
F22 x 1.205 0.976 0.980 -0.322 0.059 0.002
F22 y 0.246 0.765 0.210 0.049 -0.221 0.799
F22 z 0.288 0.426 0.088 -0.041 0.878 -0.131
F23 x -0.340 -0.345 0.763 0.253 -0.160 -0.398
F23 y -0.344 0.167 1.027 0.281 0.271 -0.557
F23 z -0.606 -0.222 -0.045 0.442 0.735 0.087
F24 x -0.453 -0.332 -0.328 -0.368 -0.159 -0.424
F24 y -0.498 -0.399 0.052 0.671 0.043 0.435
F24 z -0.323 -0.082 -0.800 -0.107 -0.118 -0.121
F25 x 0.717 0.054 -0.578 -0.251 0.340 0.961
F25 y 0.123 -0.872 -0.937 -0.812 0.163 0.831
F25 z -0.566 -0.970 -0.977 -0.542 -0.268 -0.470
F26 x 1.275 0.409 0.828 0.242 0.292 -0.279
F26 y -0.097 0.553 0.522 -0.077 0.303 -0.094
F26 z 0.047 -0.408 -0.417 0.666 0.492 0.194
F27 x -0.909 -0.882 -0.239 0.397 -0.184 0.342
F27 y -1.250 -1.344 -0.554 0.262 0.097 -0.285
F27 z 0.887 0.314 0.571 -0.352 -0.161 0.132
F28 x 0.770 0.885 -0.075 -0.143 0.211 0.402
F28 y 0.462 -0.394 -0.465 -0.540 -0.119 0.495
F28 z -0.177 -1.127 -0.734 -0.157 -0.417 -0.167
F29 x -0.417 -0.194 0.121 0.265 0.120 0.660
F29 y -0.453 -1.030 -0.712 -0.730 0.062 -0.542
F29 z -0.443 -0.523 -0.422 -0.237 0.265 0.350
F30 x 0.823 0.678 0.317 -0.391 -0.361 0.410
F30 y -1.005 -1.056 -0.428 0.269 -0.193 0.384
F30 z 0.948 0.401 0.816 -0.254 0.174 -0.115
F31 x 0.274 0.017 0.444 0.138 0.112 1.005
F31 y 1.063 1.676 0.952 0.142 0.078 -0.147
F31 z -0.279 -0.404 0.141 0.646 0.274 0.129
F32 x -0.192 -0.106 -0.039 -0.107 0.032 -0.230
F32 y -0.400 -2.153 0.134 0.112 -0.041 -0.380
F32 z 0.324 0.071 1.206 1.169 0.006 0.050
F33 x 0.374 0.194 -0.366 -0.152 0.774 0.496
F33 y 0.473 0.777 -0.447 0.265 -0.222 0.261
F33 z 1.210 0.707 0.703 -0.172 -0.409 -0.089
F34 x -1.100 -0.270 0.295 -0.108 0.613 -0.282
F34 y 0.017 -0.476 0.084 0.854 -0.190 -0.162
F34 z 0.644 1.250 1.338 -0.187 0.032 -0.115
F35 x 0.977 0.665 -0.496 0.323 0.411 0.212
F35 y 0.240 0.207 -0.466 -0.587 0.053 0.481
F35 z -0.236 -1.165 -1.264 -0.733 -0.531 0.116
F36 x -0.109 -0.233 0.108 0.220 0.267 0.943
F36 y 1.078 1.366 0.678 -0.072 0.102 -0.238
F36 z 0.379 0.123 0.898 0.630 0.163 0.246
S1 x 7.833 -0.234 0.446 -0.208 -5.007 -2.479
S1 y -3.586 -4.760 -2.996 -3.518 0.127 0.199
S1 z -7.559 -1.859 -8.045 -1.668 -0.850 -0.206
S2 x 6.073 0.332 0.925 -0.543 3.053 -4.582
S2 y -6.170 -8.042 -2.957 2.921 0.321 0.466
S2 z 5.283 1.062 5.545 -2.335 0.639 0.030
S3 x -18.063 -1.017 -2.198 -0.216 -0.660 1.911
S3 y 5.587 2.927 1.537 -1.732 -0.878 -1.206
S3 z 3.997 -1.031 -5.136 1.110 -4.028 -0.158
S4 x -12.093 -1.662 -1.522 0.658 1.809 0.976
S4 y 4.054 1.091 0.649 2.145 1.297 -2.368
S4 z -0.798 1.687 4.809 0.017 -2.645 0.862
S5 x 8.948 1.437 1.279 0.085 -0.133 2.173
S5 y -0.436 6.210 2.190 -0.499 -0.659 1.725
S5 z 1.340 -0.364 -0.286 2.006 3.559 0.041
S6 x 7.628 1.042 1.497 0.013 1.551 1.812
S6 y 0.690 4.267 2.621 1.407 -0.237 0.911
S6 z -1.621 0.904 4.126 2.171 3.502 -0.708
Ca1 x -0.082 -0.115 -0.476 0.741 -0.146 -0.167
Ca1 y -0.555 0.111 0.358 -0.564 -0.001 -0.341
Ca1 z 0.410 0.641 -0.502 0.369 -0.153 -0.185
Ca2 x -0.245 0.402 0.050 -0.583 -0.158 -0.349
Ca2 y 0.360 -0.066 -0.371 -0.153 0.405 -0.140
Ca2 z -0.233 0.536 0.402 -0.107 -0.118 0.064
Ca3 x 0.371 -0.014 -0.254 0.201 -0.261 0.070
Ca3 y -0.697 0.414 0.318 -0.230 -0.108 0.086
Ca3 z 0.650 -0.338 0.165 0.086 0.288 -0.316
Ca4 x -0.383 0.380 0.362 -0.178 -0.014 -0.296
Ca4 y -0.071 1.292 -0.771 0.129 -0.027 0.168
Ca4 z -0.850 0.356 -0.034 -0.197 -0.325 0.033
Ca5 x 0.028 0.131 0.829 -0.143 0.077 -0.022
Ca5 y -0.288 -0.254 0.653 -0.071 -0.456 0.055
Ca5 z 0.623 -0.400 0.695 0.476 0.398 -0.143
Ca6 x 0.370 -0.295 -0.011 0.225 -0.235 -0.044
Ca6 y -0.624 0.228 0.059 0.606 -0.288 -0.199
Ca6 z 0.302 0.015 -0.666 -0.143 0.141 -0.063
Sc1 x -0.856 -0.231 -0.094 0.133 -0.637 -1.081
Sc1 y -0.387 -2.007 -0.088 -0.972 -0.168 -0.389
Sc1 z -0.346 -0.137 -0.052 -0.828 -0.030 0.063
Sc2 x -0.668 0.045 -0.717 -0.049 0.720 -0.246
Sc2 y 0.011 -0.390 -0.615 0.158 -0.658 0.082
Sc2 z 0.979 -0.995 1.365 -0.285 -0.291 -0.223
Sc3 x 0.714 -0.131 0.258 -0.231 0.013 0.537
Sc3 y 0.553 -0.186 0.175 -0.135 -0.336 0.442
Sc3 z 0.580 1.116 1.346 0.141 0.542 0.037
Sc4 x -0.575 -0.226 -0.228 -0.652 0.175 0.320
Sc4 y 0.681 -0.988 -0.541 0.139 -0.026 0.140
Sc4 z 0.165 0.164 -1.041 0.087 0.013 0.091
Cr1 x -0.567 -0.199 -0.162 0.256 -0.742 -0.887
Cr1 y -0.106 -0.229 0.128 -0.555 -0.102 -0.200
Cr1 z 0.227 -0.387 -1.002 -0.852 -0.138 0.099
Cr2 x 0.387 -0.008 -0.172 0.151 0.555 -0.879
Cr2 y 0.164 -1.199 0.523 0.547 -0.164 0.050
Cr2 z -1.056 -0.251 0.105 -0.870 0.045 -0.273
Cr3 x 0.182 0.172 0.021 0.092 -0.272 0.080
Cr3 y -0.827 -0.696 -0.992 -0.563 -0.054 0.124
Cr3 z -0.295 -0.780 0.185 -0.269 0.156 -0.163
Cr4 x -0.279 0.405 -0.226 -0.240 0.773 -0.669
Cr4 y 0.998 -0.137 0.017 0.310 0.226 0.000
Cr4 z -0.961 1.246 0.646 0.281 0.081 -0.195
```

With them the tensor at zero strain, in pm/V, is:

```
 2.710  -0.028  -0.478
-0.265  -0.386  -0.026
-0.094   0.026  -0.511
 0.116   0.128   0.120
-0.366   0.215  -0.144
 0.013  -0.061   0.164
```

So they differ from the spectrum's by 3.8% in root mean square, have an estimated error of 36.3% of their largest entry, and give r₁₁ = 2.71, which is 1.6% from the first value; the whole tensor moves by 1.6% in root mean square, and its largest over all directions becomes 2.79.

The error bars are numerical, and rounded up. They leave out the functional's own error, which is usually the larger, and all effects of temperature.

For polymorph F1 of Ca3Sc2Cr2S3F18, the program warns that its third-order run isn't converged in its k-points, as a finer mesh didn't fit in the GPU's memory, and that the Raman and second-harmonic tensors of that run may each be off by about 36%.

## Optical properties of Ca3Sc2Cr2S3F18 in polymorph F1

Values are for ordering F1-1 (P1) alone. It stands for 99% of this polymorph's weight at 300 K, which includes any orderings that have no DFT of their own.

#### Set-up

The cell has 56 atoms, and these vectors in Å, which fix the axes x, y and z and all fractional coordinates: a₁ = (6.4223, -0.0091, 0.0001); a₂ = (0.7583, 11.1574, 0.0107); a₃ = (1.6376, 2.8942, 11.3056). The ground state is that of r²SCAN+rVV10 in VASP, at 600 eV on a 3×2×2 mesh, with 448 valence electrons. A Hubbard U − J of 2.5 eV on the d shell of Cr is added, as calculated in VASP for this composition, chosen within the range tried to match HSE06's moment, and the structure is kept as it was relaxed, without a U and with the relaxation's own spins. The spins are in the lowest collinear order that was found for a cell of 56 atoms, with all parallel.

```
       N       E                     dE             d eps       ncg     rms          rms(c)
DAV:   1     0.120040262500E+05    0.12004E+05   -0.20830E+05  9680   0.200E+03
DAV:   2     0.234363589195E+04   -0.96604E+04   -0.93245E+04 12760   0.115E+03
DAV:   3    -0.178034453067E+03   -0.25217E+04   -0.23650E+04 17440   0.615E+02
DAV:   4    -0.681756052726E+03   -0.50372E+03   -0.48960E+03 17920   0.332E+02
DAV:   5    -0.758041381974E+03   -0.76285E+02   -0.75240E+02 17920   0.161E+02
DAV:   6    -0.772258485718E+03   -0.14217E+02   -0.13913E+02 17920   0.698E+01    0.661E+01
DAV:   7    -0.543146996257E+03    0.22911E+03   -0.14298E+02 15968   0.805E+01    0.502E+01
DAV:   8    -0.540731297403E+03    0.24157E+01   -0.18440E+02 17416   0.701E+01    0.459E+01
DAV:   9    -0.526425823475E+03    0.14305E+02   -0.53604E+01 17592   0.328E+01    0.286E+01
DAV:  10    -0.525595085663E+03    0.83074E+00   -0.21015E+01 17608   0.241E+01    0.221E+01
DAV:  11    -0.526458841010E+03   -0.86376E+00   -0.90681E+00 17488   0.162E+01    0.162E+01
DAV:  12    -0.526865060191E+03   -0.40622E+00   -0.30500E+00 17072   0.139E+01    0.646E+00
DAV:  13    -0.527094609267E+03   -0.22955E+00   -0.15291E+00 17352   0.699E+00    0.214E+00
DAV:  14    -0.527078934793E+03    0.15674E-01   -0.28264E-01 16864   0.510E+00    0.101E+00
DAV:  15    -0.527067808090E+03    0.11127E-01   -0.10024E-01 17320   0.204E+00    0.753E-01
DAV:  16    -0.527063236582E+03    0.45715E-02   -0.38967E-02 17056   0.177E+00    0.372E-01
DAV:  17    -0.527061245123E+03    0.19915E-02   -0.13290E-02 16744   0.861E-01    0.225E-01
DAV:  18    -0.527059843553E+03    0.14016E-02   -0.93512E-03 16480   0.706E-01    0.165E-01
DAV:  19    -0.527059576066E+03    0.26749E-03   -0.45414E-03 17360   0.429E-01    0.120E-01
DAV:  20    -0.527059247770E+03    0.32830E-03   -0.12698E-03 17128   0.224E-01    0.877E-02
DAV:  21    -0.527059149125E+03    0.98645E-04   -0.65395E-04 16568   0.177E-01    0.540E-02
DAV:  22    -0.527059070853E+03    0.78271E-04   -0.19331E-04 12048   0.115E-01    0.337E-02
DAV:  23    -0.527059036915E+03    0.33939E-04   -0.12408E-04 10712   0.967E-02    0.185E-02
DAV:  24    -0.527059032382E+03    0.45327E-05   -0.85078E-05  9896   0.650E-02
   1 F= -.52705903E+03 E0= -.52705903E+03  d E =-.250805E-20  mag=    11.9999
```

Its density was then held while many empty bands were found on other meshes. ε₂ is the sum of the squared dipoles of all the vertical transitions at each energy, broadened by Gaussians of 0.1 eV, since tetrahedra need too much memory in so large a cell. This treats electrons and holes as independent, so it has no excitons, no local fields and no transitions that need a phonon. These are the optical run's main settings.

```
ENCUT = 600
NBANDS = 461
ISMEAR = 0
SIGMA = 0.1
ISPIN = 2
LDAU = True
LDAUL = -1 -1 -1 -1 2
LDAUU = 0.0 0.0 0.0 0.0 2.5
METAGGA = R2SCAN
LUSE_VDW = True
BPARAM = 11.95
CPARAM = 0.0093
ICHARG = 11
LOPTICS = True
OMEGAMAX = 120
NEDOS = 12001
CSHIFT = 1e-06
```

#### Convergence

On the 2×1×1 mesh VASP's real part begins with the static tensor:

```
  frequency dependent      REAL DIELECTRIC FUNCTION (independent particle, no local field effects) density-density
     E(ev)        X           Y           Z
    0.000000    3.032115    2.549081    2.798561
```

On the 3×2×2 mesh VASP's real part begins with the static tensor:

```
  frequency dependent      REAL DIELECTRIC FUNCTION (independent particle, no local field effects) density-density
     E(ev)        X           Y           Z
    0.000000    2.995463    2.549649    2.796255
```

| Mesh | Distinct points | Bands | Complete to (eV) | Least direct gap (eV) | ε₁(0) along x | Along y | Along z | Mean |
| --- | --- | --- | --- | --- | --- | --- | --- | --- |
| 2×1×1 | 2 | 464 | 23.65 | 2.973 | 3.032 | 2.549 | 2.798 | 2.793 |
| 3×2×2 | 8 | 464 | 23.54 | 2.971 | 2.995 | 2.550 | 2.796 | 2.780 |

A run is complete up to its top band's lowest level, measured from the valence top. VASP rounds the number of bands up to suit its processors, so two meshes can have unlike numbers. The finer mesh is the one used from here on. As a check, the static limit was also summed directly from the dipoles at the mesh's points, as ε = 1 + (8π e²/V) Σ w r²/ΔE, where r² is the squared dipole as a mean over x, y and z, with e² = 14.400 eV Å, V = 809.99 Å³ and w each point's weight with its spins. That gives 2.780, against 2.780 from VASP. Up to 21 eV, where both runs are complete, this sum is 2.583 on the coarser mesh and 2.570 on the finer. The table shows how this sum and the oscillator strengths build up with the transitions' energy.

| Up to (eV) | ε₁(0) so far | Electrons' worth of strength |
| --- | --- | --- |
| 3 | 1.004 | 0.02 |
| 4 | 1.110 | 0.79 |
| 5 | 1.247 | 2.42 |
| 6 | 1.320 | 3.69 |
| 7 | 1.411 | 5.98 |
| 8 | 1.570 | 11.35 |
| 9 | 1.792 | 20.77 |
| 10 | 1.976 | 30.49 |
| 12 | 2.266 | 50.85 |
| 14 | 2.397 | 63.54 |
| 16 | 2.455 | 71.13 |
| 18 | 2.501 | 79.03 |
| 20 | 2.547 | 88.81 |
| 22 | 2.592 | 100.45 |
| 24 | 2.633 | 112.90 |
| 26 | 2.665 | 124.83 |
| 28 | 2.708 | 143.69 |
| 30 | 2.741 | 159.21 |
| all | 2.780 | 192.98 |

A complete set of bands would give about the cell's 448 electrons, so 255 are missing, all in transitions above 23.54 eV. One electron's strength at the energy ΔE adds (4π e² ħ²/mV)/ΔE² = 1.70 eV²/ΔE² to the static permittivity. So the permittivity here is too low, by at most 255 × 1.70/23.54² = 0.78, and by less as far as those transitions lie higher.

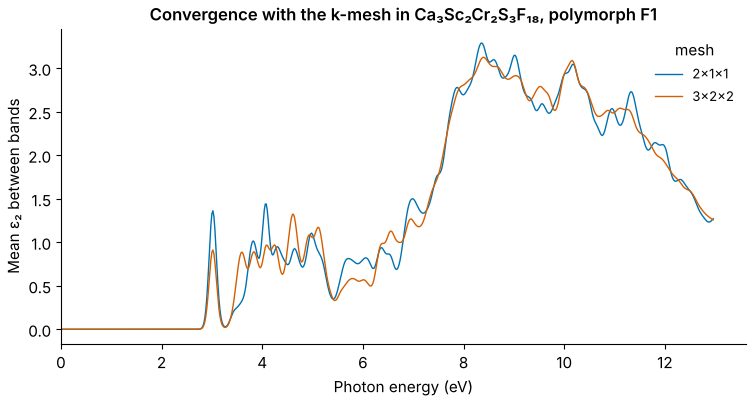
The mean ε₂ of transitions between bands on each k-mesh, as calculated, with no shift and no further smoothing.

#### The gap

The band edges were sought on the finer mesh and in a further run at the held density, at Γ and at the points where the band edges lay without a U. These are VASP's levels in eV round the gap, where the edges and the least direct gap lie.

```
 spin component 1
 k-point     1 :       0.0000    0.5000    0.0000
  band No.  band energies     occupation
    229       2.2333      1.00000
    230       2.3587      1.00000
    231       5.3304      0.00000
    232       5.3708      0.00000
 spin component 1
 k-point     2 :       0.5000    0.0000    0.0000
  band No.  band energies     occupation
    229       1.8227      1.00000
    230       1.9584      1.00000
    231       5.1501      0.00000
    232       5.5016      0.00000
```

So r²SCAN+rVV10+U has the valence top at (0, 0.5, 0), spin 1 and the conduction bottom at (0.5, 0, 0), spin 1, and its gap is 5.1501 − 2.3587 = 2.791 eV. The least direct gap is 2.972 eV, at (0, 0.5, 0), spin 1.

A semilocal functional tends to make gaps too narrow, so the levels were calculated again in the hybrid HSE06, with no U. A gap needs fewer k-points than a spectrum does. It was run at 500 eV on a 2×2×1 mesh, with the points where the band edges lay without a U added at no weight where the mesh lacks them. r²SCAN+U was run first with the same settings and no rVV10, to give the starting orbitals and a gap to compare with.

```
 spin component 1
 k-point     1 :       0.0000    0.0000    0.0000
  band No.  band energies     occupation
    229       2.2510      1.00000
    230       2.3757      1.00000
    231       5.3420      0.00000
    232       5.4023      0.00000
 k-point     2 :       0.5000    0.0000    0.0000
  band No.  band energies     occupation
    229       1.8412      1.00000
    230       1.9773      1.00000
    231       5.1556      0.00000
    232       5.5088      0.00000
 k-point     3 :       0.0000    0.5000    0.0000
  band No.  band energies     occupation
    229       2.2520      1.00000
    230       2.3761      1.00000
    231       5.3398      0.00000
    232       5.3978      0.00000
 k-point     4 :       0.5000    0.5000    0.0000
  band No.  band energies     occupation
    229       1.8419      1.00000
    230       1.9775      1.00000
    231       5.1571      0.00000
    232       5.5095      0.00000
 spin component 2
 k-point     1 :       0.0000    0.0000    0.0000
  band No.  band energies     occupation
    217       2.2485      1.00000
    218       2.3717      1.00000
    219       5.3988      0.00000
    220       5.8499      0.00000
 k-point     2 :       0.5000    0.0000    0.0000
  band No.  band energies     occupation
    217       1.8305      1.00000
    218       1.9701      1.00000
    219       5.7253      0.00000
    220       5.8699      0.00000
 k-point     3 :       0.0000    0.5000    0.0000
  band No.  band energies     occupation
    217       2.2492      1.00000
    218       2.3702      1.00000
    219       5.3964      0.00000
    220       5.8474      0.00000
 k-point     4 :       0.5000    0.5000    0.0000
  band No.  band energies     occupation
    217       1.8305      1.00000
    218       1.9694      1.00000
    219       5.7228      0.00000
    220       5.8685      0.00000
```

Its gap is 5.1556 − 2.3761 = 2.779 eV, and its least direct gap among these few points 2.964 eV. The hybrid then took these settings and cycles.

```
ENCUT = 500
NBANDS = 264
ISPIN = 2
GGA = PE
LHFCALC = True
HFSCREEN = 0.20787
PRECFOCK = Fast
```

```
       N       E                     dE             d eps       ncg     rms          rms(c)
DAV:   1    -0.477725875103E+03   -0.47773E+03   -0.56023E+00  7184   0.168E+01    0.260E+00
DAV:   2    -0.477821706852E+03   -0.95832E-01   -0.72971E-01  8384   0.539E+00    0.260E+00
DAV:   3    -0.477817118732E+03    0.45881E-02   -0.88959E-02  8360   0.184E+00    0.211E+00
DAV:   4    -0.477811544119E+03    0.55746E-02   -0.14888E-02  6592   0.777E-01    0.158E+00
DAV:   5    -0.477808509183E+03    0.30349E-02   -0.26287E-03  3424   0.479E-01    0.120E+00
DAV:   6    -0.477807029720E+03    0.14795E-02   -0.26896E-03  3488   0.404E-01    0.885E-01
DAV:   7    -0.477806345826E+03    0.68389E-03   -0.18441E-03  3152   0.425E-01    0.659E-01
DAV:   8    -0.477806034115E+03    0.31171E-03   -0.15443E-03  2928   0.391E-01
   1 F= -.47780603E+03 E0= -.47780603E+03  d E =-.243872E-64  mag=    12.0000
```

These are its levels at every point that was run.

```
 spin component 1
 k-point     1 :       0.0000    0.0000    0.0000
  band No.  band energies     occupation
    229       1.7971      1.00000
    230       1.9454      1.00000
    231       5.5973      0.00000
    232       5.7957      0.00000
 k-point     2 :       0.5000    0.0000    0.0000
  band No.  band energies     occupation
    229       1.3720      1.00000
    230       1.5124      1.00000
    231       5.3854      0.00000
    232       5.7922      0.00000
 k-point     3 :       0.0000    0.5000    0.0000
  band No.  band energies     occupation
    229       1.7980      1.00000
    230       1.9457      1.00000
    231       5.5938      0.00000
    232       5.7972      0.00000
 k-point     4 :       0.5000    0.5000    0.0000
  band No.  band energies     occupation
    229       1.3726      1.00000
    230       1.5124      1.00000
    231       5.3870      0.00000
    232       5.7934      0.00000
 spin component 2
 k-point     1 :       0.0000    0.0000    0.0000
  band No.  band energies     occupation
    217       1.7951      1.00000
    218       1.9423      1.00000
    219       5.8573      0.00000
    220       6.3158      0.00000
 k-point     2 :       0.5000    0.0000    0.0000
  band No.  band energies     occupation
    217       1.3625      1.00000
    218       1.5071      1.00000
    219       6.1769      0.00000
    220       6.3339      0.00000
 k-point     3 :       0.0000    0.5000    0.0000
  band No.  band energies     occupation
    217       1.7957      1.00000
    218       1.9411      1.00000
    219       5.8543      0.00000
    220       6.3104      0.00000
 k-point     4 :       0.5000    0.5000    0.0000
  band No.  band energies     occupation
    217       1.3626      1.00000
    218       1.5065      1.00000
    219       6.1739      0.00000
    220       6.3313      0.00000
```

The valence top lies at (0, 0.5, 0) in spin 1 and the conduction bottom at (0.5, 0, 0) in spin 1, so the gap is 5.3854 − 1.9457 = 3.440 eV. Among these points the least direct gap is 3.648 eV, at (0, 0.5, 0). At the same settings the hybrid thus changes the gap by +0.660 eV. Those settings, with no rVV10, a lower cutoff and fewer points, take the gap from r²SCAN+rVV10+U's 2.791 to 2.780 eV, which no error bar here covers. Against the gap of the spectrum's own bands, HSE06's lies 3.4397 − 2.7914 = 0.6483 eV higher. Moving all their empty levels up by that puts their least direct gap at 2.972 + 0.648 = 3.62 eV.

These are the gaps within each spin, from the levels of those two runs.

| Spin | r²SCAN+U (eV) | HSE06 (eV) | Change |
| --- | --- | --- | --- |
| 1 | 2.779 | 3.440 | +0.661 |
| 2 | 3.024 | 3.912 | +0.888 |

So one shift doesn't suit every transition. The table of error bars also has the values with all of them moved by 0.888 eV, which shows what that could do to the permittivity and index, and doesn't apply to the edge.

For an error bar both were run again on a 2×1×1 mesh. First r²SCAN+U, then HSE06:

```
 spin component 1
 k-point     3 :       0.0000    0.5000    0.0000
  band No.  band energies     occupation
    229       2.2514      1.00000
    230       2.3755      1.00000
    231       5.3404      0.00000
    232       5.3973      0.00000
 spin component 1
 k-point     2 :       0.5000    0.0000    0.0000
  band No.  band energies     occupation
    229       1.8407      1.00000
    230       1.9767      1.00000
    231       5.1562      0.00000
    232       5.5094      0.00000
```

```
 spin component 1
 k-point     3 :       0.0000    0.5000    0.0000
  band No.  band energies     occupation
    229       1.7984      1.00000
    230       1.9459      1.00000
    231       5.5947      0.00000
    232       5.7975      0.00000
 spin component 1
 k-point     2 :       0.5000    0.0000    0.0000
  band No.  band energies     occupation
    229       1.3713      1.00000
    230       1.5116      1.00000
    231       5.3866      0.00000
    232       5.7934      0.00000
```

Here the gaps are 5.1562 − 2.3755 = 2.781 eV and 5.3866 − 1.9459 = 3.441 eV, so the hybrid's change is +0.660 eV. HSE06's gaps on the two meshes differ by |3.4397 − 3.4407| = 0.0010 eV.

Spin–orbit coupling was left out, since without a U no p, d or f shell of arsenic or a heavier element makes up 5% of either band edge.

#### Which transitions are allowed

A transition's oscillator strength along an axis is f = ΔE |r|² / (ħ²/2m), with r the dipole between its two states, read from VASP's file WAVEDER. It is added up over degenerate levels, for one spin. ħ²/2m is 3.810 eV Å². Here and below, physical constants are CODATA's. V1 is the highest filled band and C1 the lowest empty one. Here a transition counts as allowed if f reaches 0.05 along some axis, as forbidden if it stays under 0.001, and as weak in between. These are the lowest at the points of the further run, among those from at most the 11 highest filled bands to at most the 7 lowest empty ones, with r²SCAN+rVV10+U's own energies.

At (0, 0.5, 0):

| ΔE (eV) | Spin | From | To | r² along x, y, z (Å²) | f along x | f along y | f along z | Kind |
| --- | --- | --- | --- | --- | --- | --- | --- | --- |
| 2.972 | 1 | V1 (S p 88%) | C1 (Cr d 77%) | 0.1860, 0.0007, 0.0005 | 0.1451 | 0.0005 | 0.0004 | allowed |
| 3.012 | 1 | V1 (S p 88%) | C2 (S p 41%, Cr d 36% and S s 10%) | 0.8324, 0.0000, 0.0002 | 0.6581 | 0.0000 | 0.0001 | allowed |
| 3.013 | 2 | V1 (S p 91%) | C1 (S p 71% and S s 18%) | 1.0583, 0.0006, 0.0000 | 0.8370 | 0.0004 | 0.0000 | allowed |
| 3.097 | 1 | V2 (S p 92%) | C1 (Cr d 77%) | 0.0002, 0.0001, 0.0049 | 0.0002 | 0.0001 | 0.0040 | weak |
| 3.135 | 2 | V2 (S p 93%) | C1 (S p 71% and S s 18%) | 0.0036, 0.0004, 0.0221 | 0.0030 | 0.0003 | 0.0182 | weak |
| 3.138 | 1 | V2 (S p 92%) | C2 (S p 41%, Cr d 36% and S s 10%) | 0.0063, 0.0002, 0.0165 | 0.0052 | 0.0002 | 0.0135 | weak |
| 3.150 | 1 | V1 (S p 88%) | C3 (Cr d 79% and F p 12%) | 0.0084, 0.0001, 0.0001 | 0.0070 | 0.0001 | 0.0001 | weak |
| 3.273 | 1 | V1 (S p 88%) | C4 (Cr d 80% and F p 14%) | 0.0053, 0.0004, 0.0000 | 0.0046 | 0.0004 | 0.0000 | weak |
| 3.275 | 1 | V2 (S p 92%) | C3 (Cr d 79% and F p 12%) | 0.0000, 0.0002, 0.0000 | 0.0000 | 0.0001 | 0.0000 | forbidden |
| 3.385 | 1 | V3 (S p 85%) | C1 (Cr d 77%) | 0.0012, 0.0022, 0.0068 | 0.0011 | 0.0020 | 0.0060 | weak |
| 3.388 | 1 | V1 (S p 88%) | C5 (Cr d 72% and F p 10%) | 0.0071, 0.0021, 0.0008 | 0.0063 | 0.0018 | 0.0007 | weak |
| 3.398 | 1 | V2 (S p 92%) | C4 (Cr d 80% and F p 14%) | 0.0008, 0.0004, 0.0000 | 0.0007 | 0.0004 | 0.0000 | forbidden |

At (0.5, 0, 0):

| ΔE (eV) | Spin | From | To | r² along x, y, z (Å²) | f along x | f along y | f along z | Kind |
| --- | --- | --- | --- | --- | --- | --- | --- | --- |
| 3.192 | 1 | V1 (S p 85% and F p 10%) | C1 (Cr d 85%) | 0.0001, 0.0006, 0.0000 | 0.0001 | 0.0005 | 0.0000 | forbidden |
| 3.327 | 1 | V2 (S p 87%) | C1 (Cr d 85%) | 0.0016, 0.0002, 0.0000 | 0.0014 | 0.0002 | 0.0000 | weak |
| 3.543 | 1 | V1 (S p 85% and F p 10%) | C2 (Cr d 79% and F p 12%) | 0.0005, 0.0005, 0.0065 | 0.0004 | 0.0005 | 0.0061 | weak |
| 3.679 | 1 | V2 (S p 87%) | C2 (Cr d 79% and F p 12%) | 0.0013, 0.0007, 0.0002 | 0.0013 | 0.0007 | 0.0002 | weak |
| 3.685 | 1 | V3 (S p 75% and F p 14%) | C1 (Cr d 85%) | 0.0000, 0.0000, 0.0000 | 0.0000 | 0.0000 | 0.0000 | forbidden |
| 3.726 | 1 | V1 (S p 85% and F p 10%) | C3 (S p 63% and S s 13%) | 0.0418, 0.0007, 0.1565 | 0.0409 | 0.0007 | 0.1530 | allowed |
| 3.742 | 2 | V1 (S p 88%) | C1 (S p 72% and S s 14%) | 0.0363, 0.0007, 0.1775 | 0.0357 | 0.0007 | 0.1743 | allowed |
| 3.788 | 1 | V4 (S p 72% and F p 14%) | C1 (Cr d 85%) | 0.0000, 0.0008, 0.0001 | 0.0000 | 0.0008 | 0.0001 | forbidden |
| 3.805 | 1 | V1 (S p 85% and F p 10%) | C4 (Cr d 72% and F p 11%) | 0.0194, 0.0057, 0.0044 | 0.0194 | 0.0056 | 0.0044 | weak |
| 3.846 | 1 | V1 (S p 85% and F p 10%) | C5 (Cr d 79% and F p 15%) | 0.0029, 0.0010, 0.0019 | 0.0030 | 0.0010 | 0.0019 | weak |
| 3.862 | 1 | V2 (S p 87%) | C3 (S p 63% and S s 13%) | 0.1156, 0.0017, 0.0520 | 0.1172 | 0.0017 | 0.0527 | allowed |
| 3.882 | 2 | V2 (S p 91%) | C1 (S p 72% and S s 14%) | 0.1169, 0.0010, 0.0483 | 0.1191 | 0.0010 | 0.0492 | allowed |

At Γ:

| ΔE (eV) | Spin | From | To | r² along x, y, z (Å²) | f along x | f along y | f along z | Kind |
| --- | --- | --- | --- | --- | --- | --- | --- | --- |
| 2.973 | 1 | V1 (S p 89%) | C1 (Cr d 76%) | 0.2400, 0.0019, 0.0003 | 0.1873 | 0.0015 | 0.0002 | allowed |
| 3.014 | 2 | V1 (S p 91%) | C1 (S p 71% and S s 18%) | 1.0569, 0.0006, 0.0000 | 0.8361 | 0.0005 | 0.0000 | allowed |
| 3.019 | 1 | V1 (S p 89%) | C2 (Cr d 41% and S p 36%) | 0.7808, 0.0000, 0.0001 | 0.6186 | 0.0000 | 0.0001 | allowed |
| 3.099 | 1 | V2 (S p 92%) | C1 (Cr d 76%) | 0.0010, 0.0002, 0.0060 | 0.0008 | 0.0002 | 0.0049 | weak |
| 3.139 | 2 | V2 (S p 93%) | C1 (S p 71% and S s 18%) | 0.0044, 0.0003, 0.0212 | 0.0036 | 0.0002 | 0.0175 | weak |
| 3.145 | 1 | V2 (S p 92%) | C2 (Cr d 41% and S p 36%) | 0.0054, 0.0010, 0.0160 | 0.0044 | 0.0008 | 0.0132 | weak |
| 3.154 | 1 | V1 (S p 89%) | C3 (Cr d 79% and F p 12%) | 0.0154, 0.0007, 0.0005 | 0.0127 | 0.0006 | 0.0004 | weak |
| 3.271 | 1 | V1 (S p 89%) | C4 (Cr d 80% and F p 14%) | 0.0002, 0.0001, 0.0006 | 0.0002 | 0.0001 | 0.0005 | forbidden |
| 3.280 | 1 | V2 (S p 92%) | C3 (Cr d 79% and F p 12%) | 0.0000, 0.0005, 0.0000 | 0.0000 | 0.0004 | 0.0000 | forbidden |
| 3.387 | 1 | V3 (S p 85%) | C1 (Cr d 76%) | 0.0052, 0.0046, 0.0059 | 0.0046 | 0.0041 | 0.0053 | weak |
| 3.391 | 1 | V1 (S p 89%) | C5 (Cr d 74% and F p 11%) | 0.0055, 0.0001, 0.0003 | 0.0049 | 0.0001 | 0.0002 | weak |
| 3.397 | 1 | V2 (S p 92%) | C4 (Cr d 80% and F p 14%) | 0.0033, 0.0009, 0.0003 | 0.0029 | 0.0008 | 0.0002 | weak |

The lowest transition, at (0, 0.5, 0), goes from S p 88% to Cr d 77%. It is allowed, with f = 0.145 along x.

#### The spectrum

These are rows of VASP's imaginary part, every 0.1 eV and then every 0.5, on the 3×2×2 mesh, from just under the gap, before any shift.

```
  frequency dependent IMAGINARY DIELECTRIC FUNCTION (independent particle, no local field effects) density-density
     E(ev)      X         Y         Z
    2.700000    0.000290    0.000001    0.000000
    2.800000    0.038285    0.000089    0.000033
    2.900000    0.815094    0.001163    0.000680
    3.000000    2.668778    0.002681    0.010144
    3.100000    1.295570    0.003366    0.048580
    3.200000    0.113055    0.005454    0.038087
    3.300000    0.044929    0.026989    0.022929
    3.400000    0.324293    0.117033    0.162899
    3.500000    1.248488    0.098522    0.515612
    3.600000    2.103030    0.083266    0.478998
    3.700000    1.517150    0.096385    0.469756
    3.800000    1.448294    0.170407    0.947330
    3.900000    1.130910    0.331536    0.941419
    4.000000    1.643421    0.258926    0.416967
    4.100000    2.297113    0.151166    0.443047
    4.200000    1.536262    0.188079    1.060649
    4.300000    1.442319    0.158814    1.020641
    4.400000    0.898929    0.150952    0.853760
    4.500000    1.685674    0.304442    0.803569
    4.600000    2.994422    0.301015    0.616684
    4.700000    2.382439    0.224697    0.489820
    4.800000    1.321219    0.213553    0.792988
    4.900000    0.908506    0.260988    1.971730
    5.000000    0.772399    0.247865    2.146717
    5.100000    1.057275    0.248693    2.185975
    5.200000    1.030696    0.298638    1.517492
    5.300000    0.725542    0.311794    0.674676
    5.400000    0.409741    0.248694    0.423065
    5.500000    0.328157    0.254595    0.510069
    5.600000    0.443577    0.317789    0.656957
    5.700000    0.532660    0.400153    0.713452
    5.800000    0.673926    0.443312    0.620636
    5.900000    0.795071    0.375567    0.499914
    6.000000    0.863589    0.371849    0.470116
    6.100000    0.732761    0.377094    0.463894
    6.200000    0.550312    0.329572    0.727186
    6.300000    0.499989    0.417182    1.614889
    6.400000    0.560843    0.457123    1.930260
    6.500000    0.678482    0.489454    2.076876
    6.600000    0.789814    0.579278    1.912480
    6.700000    0.837053    0.661576    1.512357
    6.800000    0.853254    0.882671    1.355024
    6.900000    0.972037    1.252678    1.448525
    7.000000    1.032456    1.214790    1.482836
    7.100000    1.137723    1.101637    1.294540
    7.200000    1.285008    1.135871    1.293520
    7.300000    1.423117    1.268091    1.659246
    7.400000    1.525174    1.481274    1.892927
    7.500000    1.627978    1.791705    1.892980
    7.600000    1.878319    2.137831    2.081311
    7.700000    2.232520    2.445313    2.319179
    7.800000    2.463794    2.717962    2.535818
    7.900000    2.617063    2.967535    2.686523
    8.000000    2.689001    3.064544    2.665834
    8.100000    2.766432    3.135852    2.683826
    8.200000    2.759022    3.277640    2.704782
    8.300000    2.911281    3.431237    2.776325
    8.400000    3.030273    3.409662    2.941914
    8.500000    2.974779    3.247231    2.975089
    8.600000    2.944817    3.085445    3.029779
    8.700000    2.999790    3.029932    2.987473
    8.800000    3.033736    2.911516    2.796699
    8.900000    2.929880    2.815948    2.884342
    9.000000    3.120093    2.709545    2.892385
    9.100000    3.210091    2.654824    2.815849
    9.200000    3.011261    2.567858    2.717560
    9.300000    2.846569    2.540617    2.520378
    9.400000    3.152015    2.552750    2.396697
    9.500000    3.474345    2.410692    2.476053
    9.600000    3.100281    2.364082    2.776915
    9.700000    2.678591    2.337441    2.985903
    9.800000    2.518377    2.345749    2.682873
    9.900000    2.511410    2.601368    2.842457
   10.000000    2.690130    2.918149    3.213495
   10.100000    2.917894    3.212814    3.032830
   10.200000    2.795125    3.294775    3.035568
   10.300000    2.598593    2.900629    2.985114
   10.400000    2.646395    2.718052    2.974667
   10.500000    2.621436    2.593213    2.810265
   10.600000    2.474164    2.465518    2.590528
   10.700000    2.429131    2.480122    2.434370
   10.800000    2.395759    2.607507    2.463125
   10.900000    2.360634    2.652177    2.497426
   11.000000    2.366307    2.598123    2.503848
   11.100000    2.504508    2.589602    2.517114
   11.200000    2.592046    2.595996    2.396585
   11.300000    2.449432    2.783726    2.299392
   11.400000    2.156344    2.726797    2.240338
   11.500000    2.073892    2.545172    2.174304
   11.600000    2.078742    2.495571    2.082300
   11.700000    2.074469    2.404714    1.936757
   11.800000    1.934933    2.287942    1.871443
   11.900000    1.803773    2.280374    1.832366
   12.000000    1.809366    2.143604    1.792310
   12.100000    1.784542    2.016059    1.674732
   12.200000    1.703761    1.964731    1.597563
   12.300000    1.616212    1.909341    1.557821
   12.400000    1.571155    1.784225    1.510777
   12.500000    1.525541    1.719891    1.515644
   12.600000    1.418518    1.628215    1.466697
   12.700000    1.330983    1.514243    1.364275
   12.800000    1.286845    1.452484    1.253916
   12.900000    1.242443    1.412380    1.188759
   13.000000    1.217638    1.366556    1.164629
   13.500000    1.046393    1.152371    1.031646
   14.000000    0.822157    0.954578    0.914586
   14.500000    0.671288    0.824764    0.750266
   15.000000    0.588029    0.667538    0.608885
   15.500000    0.652367    0.641722    0.604496
   16.000000    0.601886    0.618222    0.580141
   16.500000    0.660333    0.633938    0.588929
   17.000000    0.601236    0.638388    0.591824
   17.500000    0.630397    0.640252    0.625396
   18.000000    0.644859    0.651386    0.629229
   18.500000    0.660893    0.704730    0.634136
   19.000000    0.694045    0.709133    0.694861
   19.500000    0.687557    0.693949    0.685833
   20.000000    0.736635    0.714578    0.732791
   20.500000    0.737584    0.740809    0.735304
   21.000000    0.745384    0.736204    0.738343
   21.500000    0.750773    0.751181    0.742039
   22.000000    0.773475    0.747451    0.750762
   22.500000    0.719881    0.737991    0.721523
   23.000000    0.732901    0.723620    0.711696
   23.500000    0.689911    0.721018    0.698045
```

Every transition under 30 eV was moved up by the 0.648 eV that brings the gap to HSE06's, with its dipole kept, and ε₁ was found again. That takes the mean static permittivity from 2.78 to 2.66, with principal values from 2.45 to 2.84.

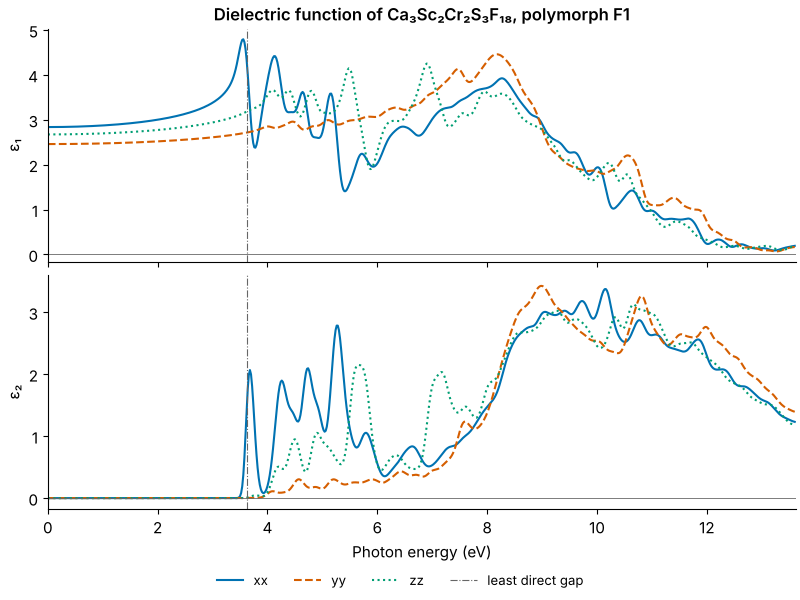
The real (top) and imaginary (bottom) diagonal parts of the dielectric tensor from independent transitions in r²SCAN+rVV10+U, moved up by 0.65 eV to HSE06's gap, smoothed by 0.05 eV.

The table gives the tensor that results, in the axes above, each value as a mean over 0.02 eV. The complex index is n + ik = √ε, the absorption coefficient is α = 4πk/λ, and the reflectance face on is |(√ε − 1)/(√ε + 1)|². In the table n, k and α are those of the mean of the tensor's diagonal, and R is the mean over its three principal polarisations.

| Energy (eV) | ε₁ xx | ε₁ yy | ε₁ zz | ε₁ xy | ε₁ xz | ε₁ yz | ε₂ xx | ε₂ yy | ε₂ zz | ε₂ xy | ε₂ xz | ε₂ yz | n | k | α (1/µm) | R (%) |
| --- | --- | --- | --- | --- | --- | --- | --- | --- | --- | --- | --- | --- | --- | --- | --- | --- |
| 0.0 | 2.84 | 2.46 | 2.67 | -0.01 | 0.02 | -0.04 | 0.00 | 0.00 | 0.00 | 0.00 | 0.00 | 0.00 | 1.630 | 0.000 | 0.00 | 5.7 |
| 0.5 | 2.85 | 2.46 | 2.68 | -0.01 | 0.02 | -0.04 | 0.00 | 0.00 | 0.00 | 0.00 | 0.00 | 0.00 | 1.632 | 0.000 | 0.00 | 5.8 |
| 1.0 | 2.87 | 2.47 | 2.70 | -0.01 | 0.02 | -0.04 | 0.00 | 0.00 | 0.00 | 0.00 | 0.00 | 0.00 | 1.637 | 0.000 | 0.00 | 5.8 |
| 1.5 | 2.92 | 2.49 | 2.73 | -0.01 | 0.02 | -0.05 | 0.00 | 0.00 | 0.00 | 0.00 | 0.00 | 0.00 | 1.647 | 0.000 | 0.00 | 6.0 |
| 2.0 | 3.00 | 2.52 | 2.77 | -0.02 | 0.02 | -0.05 | 0.00 | 0.00 | 0.00 | 0.00 | 0.00 | 0.00 | 1.662 | 0.000 | 0.00 | 6.2 |
| 2.5 | 3.13 | 2.56 | 2.84 | -0.02 | 0.02 | -0.06 | 0.00 | 0.00 | 0.00 | 0.00 | 0.00 | 0.00 | 1.686 | 0.000 | 0.00 | 6.5 |
| 2.7 | 3.21 | 2.58 | 2.87 | -0.02 | 0.02 | -0.06 | 0.00 | 0.00 | 0.00 | 0.00 | 0.00 | 0.00 | 1.699 | 0.000 | 0.00 | 6.7 |
| 2.8 | 3.26 | 2.59 | 2.89 | -0.02 | 0.02 | -0.06 | 0.00 | 0.00 | 0.00 | 0.00 | 0.00 | 0.00 | 1.706 | 0.000 | 0.00 | 6.8 |
| 2.9 | 3.31 | 2.60 | 2.92 | -0.02 | 0.02 | -0.06 | 0.00 | 0.00 | 0.00 | 0.00 | 0.00 | 0.00 | 1.715 | 0.000 | 0.00 | 6.9 |
| 3.0 | 3.38 | 2.61 | 2.94 | -0.03 | 0.03 | -0.06 | 0.00 | 0.00 | 0.00 | 0.00 | 0.00 | 0.00 | 1.725 | 0.000 | 0.00 | 7.1 |
| 3.1 | 3.46 | 2.62 | 2.97 | -0.03 | 0.03 | -0.07 | 0.00 | 0.00 | 0.00 | 0.00 | 0.00 | 0.00 | 1.737 | 0.000 | 0.00 | 7.2 |
| 3.2 | 3.57 | 2.64 | 3.00 | -0.03 | 0.03 | -0.07 | 0.00 | 0.00 | 0.00 | 0.00 | 0.00 | 0.00 | 1.751 | 0.000 | 0.00 | 7.4 |
| 3.3 | 3.72 | 2.65 | 3.03 | -0.03 | 0.03 | -0.07 | 0.00 | 0.00 | 0.00 | 0.00 | 0.00 | 0.00 | 1.770 | 0.000 | 0.00 | 7.7 |
| 3.4 | 3.99 | 2.67 | 3.07 | -0.04 | 0.03 | -0.08 | 0.00 | 0.00 | 0.00 | 0.00 | 0.00 | 0.00 | 1.800 | 0.000 | 0.00 | 8.1 |
| 3.5 | 4.62 | 2.69 | 3.11 | -0.06 | 0.03 | -0.08 | 0.00 | 0.00 | 0.00 | 0.00 | 0.00 | 0.00 | 1.863 | 0.000 | 0.00 | 8.9 |
| 3.6 | 4.96 | 2.71 | 3.17 | -0.06 | 0.02 | -0.09 | 0.00 | 0.00 | 0.00 | 0.00 | 0.00 | 0.00 | 1.900 | 0.000 | 0.00 | 9.4 |
| 3.7 | 2.66 | 2.73 | 3.24 | -0.01 | 0.02 | -0.09 | 2.40 | 0.00 | 0.03 | -0.04 | -0.02 | 0.00 | 1.712 | 0.236 | 8.87 | 9.0 |
| 3.8 | 2.30 | 2.76 | 3.27 | -0.02 | 0.05 | -0.09 | 0.49 | 0.00 | 0.05 | -0.01 | -0.03 | -0.01 | 1.667 | 0.055 | 2.13 | 6.4 |
| 3.9 | 3.20 | 2.81 | 3.36 | -0.05 | 0.07 | -0.09 | 0.04 | 0.01 | 0.02 | -0.01 | -0.01 | 0.00 | 1.767 | 0.006 | 0.25 | 7.7 |
| 4.0 | 3.88 | 2.87 | 3.55 | -0.07 | 0.08 | -0.10 | 0.14 | 0.07 | 0.07 | -0.05 | -0.03 | 0.03 | 1.853 | 0.024 | 0.99 | 8.9 |
| 4.1 | 4.49 | 2.82 | 3.71 | -0.01 | 0.18 | -0.16 | 0.72 | 0.13 | 0.34 | -0.06 | 0.04 | 0.04 | 1.919 | 0.103 | 4.28 | 9.9 |
| 4.2 | 4.28 | 2.83 | 3.50 | -0.06 | 0.03 | -0.19 | 1.82 | 0.08 | 0.56 | 0.00 | 0.10 | -0.01 | 1.893 | 0.217 | 9.25 | 10.1 |
| 4.3 | 3.21 | 2.87 | 3.52 | -0.09 | 0.24 | -0.22 | 1.90 | 0.09 | 0.41 | -0.10 | -0.04 | -0.03 | 1.802 | 0.222 | 9.66 | 9.3 |
| 4.4 | 3.20 | 2.94 | 3.73 | 0.01 | 0.21 | -0.27 | 1.40 | 0.12 | 0.72 | -0.17 | 0.55 | -0.13 | 1.826 | 0.205 | 9.12 | 9.3 |
| 4.5 | 3.10 | 2.97 | 3.33 | 0.15 | -0.55 | -0.15 | 1.34 | 0.27 | 1.04 | -0.04 | 0.28 | -0.24 | 1.787 | 0.246 | 11.24 | 9.1 |
| 4.6 | 3.61 | 2.80 | 2.97 | 0.03 | -0.31 | -0.04 | 1.15 | 0.32 | 0.67 | 0.09 | -0.27 | -0.16 | 1.779 | 0.200 | 9.34 | 8.4 |
| 4.7 | 3.51 | 2.77 | 3.37 | -0.10 | 0.04 | -0.10 | 2.25 | 0.18 | 0.32 | 0.09 | -0.38 | -0.10 | 1.811 | 0.254 | 12.09 | 9.7 |
| 4.8 | 2.51 | 2.86 | 3.75 | -0.21 | 0.38 | -0.15 | 1.82 | 0.16 | 0.76 | -0.06 | -0.07 | -0.15 | 1.763 | 0.259 | 12.62 | 9.2 |
| 4.9 | 2.64 | 2.86 | 3.33 | -0.08 | 0.19 | -0.06 | 1.56 | 0.19 | 1.14 | -0.21 | 0.26 | -0.23 | 1.738 | 0.278 | 13.78 | 8.6 |
| 5.0 | 2.58 | 2.91 | 3.14 | 0.00 | -0.04 | 0.00 | 1.10 | 0.13 | 0.89 | -0.10 | 0.26 | -0.16 | 1.709 | 0.207 | 10.48 | 7.7 |
| 5.1 | 3.51 | 3.02 | 3.15 | -0.10 | -0.26 | -0.02 | 1.08 | 0.23 | 0.85 | -0.18 | 0.24 | -0.11 | 1.807 | 0.199 | 10.30 | 8.9 |
| 5.2 | 3.63 | 2.93 | 3.15 | 0.09 | -0.49 | -0.05 | 2.51 | 0.32 | 0.69 | -0.34 | -0.20 | -0.08 | 1.827 | 0.322 | 16.95 | 10.1 |
| 5.3 | 1.96 | 2.88 | 3.34 | 0.32 | 0.01 | -0.10 | 2.93 | 0.26 | 0.55 | -0.16 | -0.61 | -0.07 | 1.692 | 0.369 | 19.82 | 10.5 |
| 5.4 | 1.29 | 2.93 | 3.83 | 0.23 | 0.49 | -0.18 | 1.72 | 0.21 | 0.54 | 0.08 | -0.31 | -0.10 | 1.657 | 0.248 | 13.57 | 9.2 |
| 5.5 | 1.59 | 2.99 | 4.32 | 0.09 | 0.48 | -0.26 | 1.08 | 0.24 | 1.40 | 0.09 | 0.16 | -0.26 | 1.742 | 0.261 | 14.53 | 8.6 |
| 5.6 | 1.94 | 2.99 | 3.50 | 0.06 | 0.17 | -0.07 | 0.76 | 0.26 | 2.22 | 0.05 | 0.30 | -0.44 | 1.706 | 0.317 | 17.98 | 8.4 |
| 5.7 | 2.31 | 3.02 | 2.90 | 0.02 | 0.08 | 0.07 | 0.92 | 0.24 | 2.13 | 0.10 | 0.20 | -0.35 | 1.688 | 0.325 | 18.79 | 8.6 |
| 5.8 | 2.13 | 3.07 | 2.07 | -0.13 | 0.05 | 0.13 | 1.11 | 0.27 | 1.97 | 0.02 | 0.23 | -0.34 | 1.596 | 0.350 | 20.60 | 8.1 |
| 5.9 | 1.93 | 3.07 | 1.83 | -0.04 | -0.08 | 0.24 | 0.88 | 0.31 | 0.99 | -0.16 | 0.22 | -0.26 | 1.527 | 0.238 | 14.21 | 5.9 |
| 6.0 | 2.00 | 3.06 | 2.30 | 0.08 | -0.13 | 0.24 | 0.54 | 0.28 | 0.49 | -0.13 | 0.10 | -0.13 | 1.572 | 0.139 | 8.45 | 5.4 |
| 6.1 | 2.29 | 3.14 | 2.75 | 0.10 | -0.09 | 0.18 | 0.33 | 0.23 | 0.43 | -0.09 | 0.01 | -0.06 | 1.655 | 0.100 | 6.19 | 6.2 |
| 6.2 | 2.59 | 3.23 | 2.95 | 0.16 | -0.01 | 0.12 | 0.38 | 0.29 | 0.61 | -0.10 | 0.00 | -0.05 | 1.714 | 0.125 | 7.85 | 7.1 |
| 6.3 | 2.73 | 3.28 | 2.99 | 0.24 | 0.00 | 0.08 | 0.50 | 0.35 | 0.69 | -0.02 | 0.06 | -0.05 | 1.737 | 0.147 | 9.42 | 7.5 |
| 6.4 | 2.84 | 3.26 | 2.96 | 0.25 | -0.06 | 0.07 | 0.60 | 0.44 | 0.69 | 0.13 | 0.03 | -0.12 | 1.745 | 0.165 | 10.71 | 7.7 |
| 6.5 | 2.85 | 3.21 | 3.03 | 0.12 | 0.02 | 0.15 | 0.75 | 0.42 | 0.55 | 0.23 | -0.03 | -0.13 | 1.748 | 0.164 | 10.78 | 7.8 |
| 6.6 | 2.79 | 3.27 | 3.24 | 0.02 | 0.07 | 0.19 | 0.84 | 0.35 | 0.48 | 0.18 | 0.05 | -0.04 | 1.768 | 0.157 | 10.51 | 8.1 |
| 6.7 | 2.65 | 3.33 | 3.48 | -0.02 | 0.02 | 0.13 | 0.82 | 0.39 | 0.46 | 0.17 | 0.09 | 0.03 | 1.783 | 0.157 | 10.63 | 8.3 |
| 6.8 | 2.64 | 3.38 | 3.90 | -0.08 | 0.01 | 0.05 | 0.63 | 0.34 | 0.52 | 0.12 | 0.07 | 0.04 | 1.824 | 0.137 | 9.41 | 8.7 |
| 6.9 | 2.82 | 3.54 | 4.37 | -0.08 | 0.03 | -0.01 | 0.50 | 0.36 | 1.15 | 0.04 | 0.11 | -0.02 | 1.900 | 0.177 | 12.35 | 9.9 |
| 7.0 | 3.02 | 3.59 | 3.95 | 0.00 | -0.07 | 0.01 | 0.52 | 0.46 | 1.91 | 0.01 | 0.15 | -0.08 | 1.893 | 0.255 | 18.09 | 10.4 |
| 7.1 | 3.17 | 3.67 | 3.55 | 0.06 | -0.14 | 0.00 | 0.61 | 0.46 | 1.95 | 0.10 | 0.02 | -0.10 | 1.880 | 0.268 | 19.28 | 10.4 |
| 7.2 | 3.25 | 3.80 | 3.10 | 0.01 | -0.01 | 0.05 | 0.74 | 0.54 | 2.10 | 0.20 | -0.04 | -0.21 | 1.864 | 0.302 | 22.07 | 10.7 |
| 7.3 | 3.27 | 3.90 | 2.79 | -0.14 | 0.02 | 0.18 | 0.83 | 0.62 | 1.66 | 0.24 | 0.05 | -0.20 | 1.844 | 0.281 | 20.76 | 10.1 |
| 7.4 | 3.31 | 4.08 | 2.91 | -0.26 | -0.02 | 0.29 | 0.84 | 0.74 | 1.42 | 0.14 | 0.06 | -0.11 | 1.872 | 0.267 | 20.02 | 10.2 |
| 7.5 | 3.43 | 4.16 | 3.13 | -0.26 | -0.05 | 0.24 | 0.91 | 1.10 | 1.36 | 0.01 | 0.05 | 0.05 | 1.914 | 0.293 | 22.29 | 10.8 |
| 7.6 | 3.47 | 3.89 | 3.14 | -0.23 | -0.03 | 0.15 | 1.01 | 1.28 | 1.52 | -0.04 | 0.00 | 0.01 | 1.900 | 0.333 | 25.68 | 10.9 |
| 7.7 | 3.57 | 3.82 | 3.07 | -0.23 | 0.02 | 0.19 | 1.07 | 1.14 | 1.39 | -0.09 | 0.02 | 0.01 | 1.894 | 0.317 | 24.73 | 10.7 |
| 7.8 | 3.65 | 3.97 | 3.30 | -0.21 | 0.01 | 0.21 | 1.21 | 1.11 | 1.25 | -0.12 | 0.07 | 0.04 | 1.933 | 0.308 | 24.36 | 11.1 |
| 7.9 | 3.69 | 4.14 | 3.63 | -0.21 | -0.03 | 0.22 | 1.36 | 1.19 | 1.45 | -0.18 | 0.09 | 0.11 | 1.983 | 0.337 | 26.97 | 12.0 |
| 8.0 | 3.70 | 4.31 | 3.61 | -0.16 | -0.08 | 0.16 | 1.47 | 1.36 | 1.83 | -0.26 | 0.05 | 0.18 | 2.006 | 0.387 | 31.40 | 12.7 |
| 8.1 | 3.76 | 4.44 | 3.48 | -0.06 | -0.05 | 0.06 | 1.57 | 1.64 | 1.88 | -0.28 | -0.01 | 0.19 | 2.018 | 0.421 | 34.53 | 13.1 |
| 8.2 | 3.89 | 4.47 | 3.57 | -0.02 | 0.01 | 0.01 | 1.73 | 1.97 | 1.97 | -0.28 | 0.01 | 0.11 | 2.047 | 0.462 | 38.40 | 13.8 |
| 8.3 | 3.94 | 4.39 | 3.59 | 0.07 | 0.02 | 0.05 | 2.08 | 2.30 | 2.21 | -0.26 | 0.04 | 0.10 | 2.063 | 0.532 | 44.73 | 14.6 |
| 8.4 | 3.79 | 4.25 | 3.49 | 0.08 | 0.03 | 0.05 | 2.36 | 2.59 | 2.44 | -0.20 | 0.07 | 0.09 | 2.050 | 0.601 | 51.16 | 15.1 |
| 8.5 | 3.60 | 4.05 | 3.32 | 0.08 | 0.00 | 0.08 | 2.55 | 2.85 | 2.63 | -0.22 | 0.10 | 0.11 | 2.023 | 0.662 | 57.05 | 15.5 |
| 8.6 | 3.41 | 3.76 | 3.08 | 0.16 | 0.01 | 0.06 | 2.65 | 3.04 | 2.68 | -0.24 | 0.12 | 0.19 | 1.978 | 0.706 | 61.51 | 15.5 |
| 8.7 | 3.26 | 3.54 | 2.97 | 0.24 | -0.05 | -0.02 | 2.73 | 3.09 | 2.67 | -0.14 | 0.18 | 0.23 | 1.946 | 0.728 | 64.15 | 15.5 |
| 8.8 | 3.10 | 3.39 | 2.90 | 0.17 | -0.15 | -0.13 | 2.77 | 3.20 | 2.69 | -0.05 | 0.17 | 0.20 | 1.922 | 0.751 | 66.95 | 15.5 |
| 8.9 | 3.08 | 3.16 | 2.85 | 0.13 | -0.23 | -0.16 | 2.81 | 3.38 | 2.74 | -0.09 | 0.07 | 0.11 | 1.907 | 0.780 | 70.33 | 15.8 |
| 9.0 | 2.92 | 2.79 | 2.80 | 0.18 | -0.18 | -0.14 | 3.01 | 3.45 | 2.86 | -0.14 | -0.04 | 0.06 | 1.876 | 0.828 | 75.50 | 16.3 |
| 9.1 | 2.67 | 2.46 | 2.60 | 0.26 | -0.10 | -0.16 | 2.99 | 3.34 | 2.97 | -0.07 | -0.07 | 0.06 | 1.818 | 0.853 | 78.64 | 16.2 |
| 9.2 | 2.57 | 2.28 | 2.46 | 0.24 | -0.03 | -0.18 | 2.95 | 3.15 | 2.99 | 0.02 | -0.03 | -0.04 | 1.778 | 0.852 | 79.44 | 15.8 |
| 9.3 | 2.52 | 2.20 | 2.24 | 0.19 | -0.08 | -0.09 | 2.96 | 3.05 | 3.05 | 0.05 | 0.04 | -0.08 | 1.751 | 0.863 | 81.32 | 15.8 |
| 9.4 | 2.39 | 2.06 | 2.06 | 0.18 | -0.12 | -0.05 | 3.05 | 2.98 | 2.86 | 0.06 | -0.04 | -0.02 | 1.709 | 0.866 | 82.52 | 15.5 |
| 9.5 | 2.24 | 1.99 | 2.13 | 0.16 | -0.02 | -0.12 | 2.96 | 2.85 | 2.83 | 0.10 | -0.06 | 0.00 | 1.687 | 0.854 | 82.20 | 15.1 |
| 9.6 | 2.31 | 1.92 | 2.00 | 0.10 | 0.00 | -0.13 | 3.00 | 2.76 | 2.91 | 0.09 | 0.01 | -0.11 | 1.679 | 0.861 | 83.78 | 15.2 |
| 9.7 | 2.12 | 1.90 | 1.84 | 0.10 | -0.02 | -0.04 | 3.21 | 2.68 | 2.86 | 0.07 | 0.07 | -0.13 | 1.653 | 0.881 | 86.66 | 15.4 |
| 9.8 | 1.80 | 1.86 | 1.72 | 0.06 | -0.09 | 0.01 | 3.14 | 2.62 | 2.78 | 0.07 | 0.06 | -0.11 | 1.606 | 0.886 | 87.99 | 15.2 |
| 9.9 | 1.76 | 1.87 | 1.63 | 0.11 | -0.05 | 0.06 | 2.86 | 2.53 | 2.63 | 0.00 | 0.01 | -0.06 | 1.574 | 0.850 | 85.28 | 14.3 |
| 10.0 | 1.99 | 1.87 | 1.71 | 0.18 | -0.04 | 0.04 | 2.96 | 2.55 | 2.43 | 0.09 | 0.13 | 0.04 | 1.595 | 0.829 | 84.06 | 14.0 |
| 10.1 | 1.83 | 1.78 | 1.90 | 0.13 | -0.20 | -0.06 | 3.34 | 2.49 | 2.42 | 0.15 | 0.18 | 0.05 | 1.604 | 0.857 | 87.76 | 14.6 |
| 10.2 | 1.20 | 1.83 | 2.07 | 0.08 | -0.37 | -0.12 | 3.39 | 2.37 | 2.59 | 0.16 | 0.07 | 0.00 | 1.575 | 0.884 | 91.35 | 15.3 |
| 10.3 | 0.98 | 1.89 | 1.94 | 0.07 | -0.35 | -0.12 | 2.84 | 2.37 | 2.96 | 0.17 | -0.18 | -0.09 | 1.543 | 0.882 | 92.10 | 15.2 |
| 10.4 | 1.12 | 1.99 | 1.56 | 0.00 | -0.21 | -0.07 | 2.60 | 2.31 | 2.84 | 0.20 | -0.22 | -0.09 | 1.512 | 0.854 | 90.04 | 14.3 |
| 10.5 | 1.28 | 2.20 | 1.77 | -0.08 | -0.16 | -0.13 | 2.50 | 2.46 | 2.68 | 0.15 | -0.27 | -0.14 | 1.555 | 0.819 | 87.12 | 13.8 |
| 10.6 | 1.43 | 2.21 | 1.77 | -0.10 | -0.04 | 0.00 | 2.58 | 2.77 | 3.10 | 0.05 | -0.26 | -0.30 | 1.605 | 0.878 | 94.28 | 15.1 |
| 10.7 | 1.41 | 2.06 | 1.34 | -0.02 | -0.04 | 0.22 | 2.82 | 3.06 | 3.11 | -0.02 | -0.17 | -0.14 | 1.581 | 0.948 | 102.79 | 16.5 |
| 10.8 | 1.09 | 1.67 | 1.26 | 0.07 | -0.07 | 0.11 | 2.90 | 3.33 | 3.03 | -0.01 | -0.24 | 0.05 | 1.533 | 1.007 | 110.20 | 17.5 |
| 10.9 | 0.94 | 1.15 | 1.08 | 0.11 | -0.01 | -0.01 | 2.67 | 3.10 | 3.01 | 0.08 | -0.25 | -0.02 | 1.444 | 1.014 | 112.01 | 17.5 |
| 11.0 | 1.00 | 1.10 | 0.96 | 0.05 | 0.06 | 0.04 | 2.62 | 2.78 | 2.99 | 0.14 | -0.32 | -0.05 | 1.413 | 0.989 | 110.29 | 16.8 |
| 11.1 | 0.90 | 1.09 | 0.73 | 0.02 | 0.24 | 0.03 | 2.65 | 2.65 | 2.90 | 0.15 | -0.24 | -0.01 | 1.376 | 0.994 | 111.78 | 17.1 |
| 11.2 | 0.77 | 1.10 | 0.61 | -0.02 | 0.21 | -0.01 | 2.54 | 2.51 | 2.70 | 0.19 | -0.06 | -0.04 | 1.330 | 0.970 | 110.14 | 16.6 |
| 11.3 | 0.80 | 1.22 | 0.63 | -0.11 | 0.11 | 0.00 | 2.43 | 2.45 | 2.49 | 0.17 | -0.04 | -0.05 | 1.321 | 0.929 | 106.45 | 15.6 |
| 11.4 | 0.79 | 1.28 | 0.74 | -0.14 | 0.09 | 0.00 | 2.41 | 2.54 | 2.44 | 0.10 | -0.11 | -0.08 | 1.336 | 0.921 | 106.47 | 15.4 |
| 11.5 | 0.77 | 1.20 | 0.73 | -0.13 | 0.18 | 0.03 | 2.38 | 2.66 | 2.50 | 0.09 | -0.11 | -0.05 | 1.336 | 0.941 | 109.63 | 15.9 |
| 11.6 | 0.79 | 1.06 | 0.66 | -0.20 | 0.20 | -0.02 | 2.35 | 2.62 | 2.50 | 0.05 | -0.03 | -0.06 | 1.316 | 0.946 | 111.20 | 16.1 |
| 11.7 | 0.81 | 1.02 | 0.58 | -0.17 | 0.18 | 0.00 | 2.44 | 2.60 | 2.52 | -0.09 | 0.02 | -0.16 | 1.314 | 0.960 | 113.82 | 16.4 |
| 11.8 | 0.67 | 0.99 | 0.41 | -0.07 | 0.15 | 0.13 | 2.56 | 2.58 | 2.46 | -0.11 | 0.04 | -0.15 | 1.288 | 0.984 | 117.68 | 17.1 |
| 11.9 | 0.39 | 0.99 | 0.37 | -0.03 | 0.15 | 0.14 | 2.56 | 2.69 | 2.33 | -0.07 | 0.07 | -0.04 | 1.260 | 1.002 | 120.91 | 17.9 |
| 12.0 | 0.20 | 0.72 | 0.32 | -0.05 | 0.10 | 0.07 | 2.29 | 2.80 | 2.28 | -0.07 | 0.10 | -0.02 | 1.205 | 1.019 | 123.91 | 18.6 |
| 12.1 | 0.28 | 0.52 | 0.27 | -0.01 | 0.08 | 0.09 | 2.09 | 2.60 | 2.20 | -0.12 | 0.07 | -0.06 | 1.159 | 0.991 | 121.53 | 17.9 |
| 12.2 | 0.34 | 0.50 | 0.21 | 0.06 | 0.10 | 0.12 | 2.07 | 2.52 | 2.14 | -0.11 | 0.09 | -0.01 | 1.144 | 0.980 | 121.17 | 17.7 |
| 12.3 | 0.30 | 0.39 | 0.14 | 0.12 | 0.06 | 0.08 | 2.09 | 2.46 | 2.00 | -0.06 | 0.14 | -0.01 | 1.114 | 0.980 | 122.23 | 18.0 |
| 12.4 | 0.18 | 0.32 | 0.18 | 0.10 | -0.01 | 0.10 | 2.02 | 2.33 | 1.89 | 0.02 | 0.14 | -0.03 | 1.077 | 0.966 | 121.44 | 18.0 |
| 12.5 | 0.16 | 0.32 | 0.19 | 0.08 | -0.05 | 0.14 | 1.85 | 2.29 | 1.85 | 0.03 | 0.08 | 0.00 | 1.057 | 0.944 | 119.56 | 17.5 |
| 12.6 | 0.24 | 0.19 | 0.17 | 0.07 | -0.04 | 0.11 | 1.80 | 2.23 | 1.82 | 0.07 | 0.04 | 0.06 | 1.039 | 0.939 | 119.87 | 17.6 |
| 12.7 | 0.21 | 0.15 | 0.12 | 0.03 | -0.02 | 0.07 | 1.81 | 2.07 | 1.74 | 0.09 | 0.04 | 0.07 | 1.009 | 0.927 | 119.36 | 17.6 |
| 12.8 | 0.15 | 0.17 | 0.13 | -0.01 | -0.02 | 0.07 | 1.74 | 1.98 | 1.63 | 0.07 | 0.04 | 0.08 | 0.984 | 0.906 | 117.51 | 17.3 |
| 12.9 | 0.13 | 0.15 | 0.17 | -0.01 | -0.03 | 0.02 | 1.66 | 1.94 | 1.58 | 0.04 | 0.03 | 0.10 | 0.969 | 0.890 | 116.40 | 17.0 |
| 13.0 | 0.14 | 0.08 | 0.17 | 0.01 | -0.04 | -0.04 | 1.58 | 1.84 | 1.53 | 0.03 | 0.01 | 0.06 | 0.946 | 0.872 | 114.96 | 16.8 |
| 13.1 | 0.13 | 0.10 | 0.20 | 0.01 | -0.02 | -0.04 | 1.56 | 1.74 | 1.51 | 0.07 | -0.02 | -0.01 | 0.936 | 0.857 | 113.74 | 16.4 |
| 13.2 | 0.08 | 0.07 | 0.15 | -0.02 | 0.01 | 0.01 | 1.47 | 1.68 | 1.50 | 0.06 | -0.01 | -0.03 | 0.911 | 0.853 | 114.14 | 16.8 |
| 13.3 | 0.10 | 0.06 | 0.10 | -0.01 | 0.03 | 0.03 | 1.37 | 1.57 | 1.42 | 0.06 | 0.00 | 0.00 | 0.877 | 0.826 | 111.39 | 16.6 |
| 13.4 | 0.14 | 0.11 | 0.09 | -0.02 | 0.02 | 0.01 | 1.30 | 1.47 | 1.31 | 0.09 | 0.03 | 0.00 | 0.861 | 0.791 | 107.37 | 15.8 |
| 13.5 | 0.17 | 0.15 | 0.15 | -0.08 | 0.01 | 0.03 | 1.27 | 1.43 | 1.21 | 0.08 | 0.02 | -0.02 | 0.856 | 0.760 | 104.05 | 14.9 |
| 13.6 | 0.20 | 0.17 | 0.20 | -0.09 | 0.02 | 0.04 | 1.22 | 1.38 | 1.18 | 0.02 | 0.04 | 0.00 | 0.856 | 0.737 | 101.52 | 14.1 |
| 14.0 | 0.24 | 0.20 | 0.31 | -0.05 | -0.01 | 0.03 | 1.07 | 1.30 | 1.06 | -0.02 | 0.03 | 0.02 | 0.843 | 0.680 | 96.46 | 12.6 |
| 14.5 | 0.29 | 0.26 | 0.33 | -0.04 | -0.01 | 0.01 | 0.86 | 1.02 | 0.98 | -0.02 | 0.04 | -0.02 | 0.804 | 0.593 | 87.09 | 10.8 |
| 15.0 | 0.41 | 0.35 | 0.41 | -0.01 | -0.03 | 0.01 | 0.70 | 0.85 | 0.77 | -0.03 | 0.02 | 0.01 | 0.794 | 0.487 | 74.03 | 8.1 |
| 15.5 | 0.57 | 0.45 | 0.48 | 0.02 | -0.04 | -0.02 | 0.61 | 0.72 | 0.64 | -0.02 | 0.00 | 0.02 | 0.815 | 0.402 | 63.17 | 5.7 |
| 16.0 | 0.72 | 0.61 | 0.65 | 0.03 | -0.03 | -0.01 | 0.65 | 0.63 | 0.61 | 0.00 | 0.01 | -0.02 | 0.888 | 0.355 | 57.57 | 3.8 |
| 16.5 | 0.75 | 0.72 | 0.75 | -0.02 | -0.02 | 0.00 | 0.61 | 0.61 | 0.55 | 0.00 | -0.01 | -0.02 | 0.916 | 0.320 | 53.54 | 2.9 |
| 17.0 | 0.82 | 0.80 | 0.81 | 0.00 | -0.02 | 0.01 | 0.66 | 0.62 | 0.60 | 0.00 | -0.02 | -0.02 | 0.957 | 0.328 | 56.47 | 2.8 |
| 17.5 | 0.83 | 0.85 | 0.88 | 0.00 | -0.01 | 0.03 | 0.62 | 0.65 | 0.62 | 0.03 | -0.02 | -0.02 | 0.979 | 0.321 | 56.93 | 2.6 |
| 18.0 | 0.91 | 0.87 | 0.90 | 0.00 | -0.02 | 0.04 | 0.61 | 0.65 | 0.66 | 0.00 | -0.01 | 0.00 | 0.997 | 0.320 | 58.37 | 2.5 |
| 18.5 | 0.93 | 0.93 | 0.90 | 0.00 | -0.03 | 0.03 | 0.62 | 0.63 | 0.64 | 0.01 | -0.02 | 0.01 | 1.009 | 0.312 | 58.44 | 2.4 |
| 19.0 | 0.94 | 0.94 | 0.92 | 0.00 | 0.00 | 0.04 | 0.67 | 0.70 | 0.64 | 0.00 | -0.02 | 0.01 | 1.021 | 0.327 | 63.02 | 2.6 |
| 19.5 | 0.97 | 0.93 | 0.96 | -0.02 | -0.01 | 0.04 | 0.69 | 0.70 | 0.68 | 0.01 | -0.02 | 0.04 | 1.031 | 0.335 | 66.12 | 2.7 |
| 20.0 | 0.96 | 0.90 | 0.95 | 0.00 | 0.00 | 0.01 | 0.68 | 0.71 | 0.68 | 0.02 | -0.01 | 0.02 | 1.025 | 0.336 | 68.10 | 2.7 |
| 20.5 | 0.96 | 0.92 | 0.95 | -0.03 | 0.01 | 0.00 | 0.72 | 0.73 | 0.73 | 0.01 | -0.01 | 0.02 | 1.033 | 0.352 | 73.15 | 2.9 |
| 21.0 | 0.92 | 0.92 | 0.91 | -0.03 | 0.01 | 0.00 | 0.76 | 0.73 | 0.74 | -0.01 | -0.01 | 0.04 | 1.024 | 0.364 | 77.45 | 3.1 |
| 21.5 | 0.90 | 0.87 | 0.91 | -0.02 | -0.01 | 0.00 | 0.73 | 0.74 | 0.71 | -0.01 | 0.00 | 0.01 | 1.011 | 0.359 | 78.26 | 3.1 |
| 22.0 | 0.88 | 0.87 | 0.88 | 0.01 | -0.01 | 0.01 | 0.75 | 0.74 | 0.73 | -0.02 | 0.00 | 0.02 | 1.006 | 0.368 | 82.08 | 3.3 |
| 22.5 | 0.87 | 0.85 | 0.85 | 0.02 | 0.00 | 0.00 | 0.76 | 0.73 | 0.73 | -0.02 | 0.00 | 0.02 | 0.999 | 0.371 | 84.69 | 3.3 |
| 23.0 | 0.79 | 0.82 | 0.81 | 0.00 | -0.01 | 0.00 | 0.73 | 0.75 | 0.74 | -0.02 | 0.00 | 0.01 | 0.975 | 0.380 | 88.69 | 3.6 |
| 23.5 | 0.81 | 0.81 | 0.79 | 0.02 | 0.00 | -0.02 | 0.72 | 0.75 | 0.74 | 0.00 | 0.00 | 0.02 | 0.972 | 0.378 | 90.12 | 3.6 |
| 24.0 | 0.76 | 0.78 | 0.79 | 0.01 | 0.00 | 0.01 | 0.72 | 0.71 | 0.69 | -0.01 | 0.00 | 0.00 | 0.956 | 0.371 | 90.35 | 3.5 |

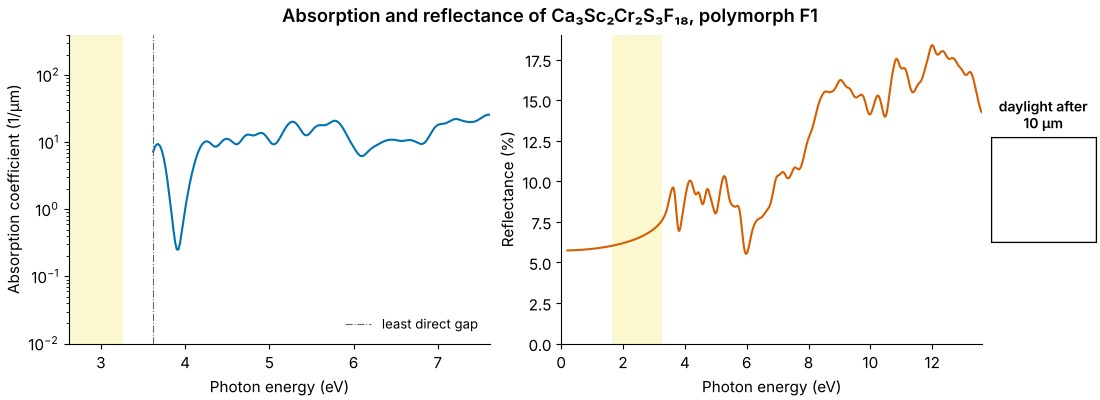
The absorption coefficient of the mean permittivity (left), and the reflectance face on as a mean over polarisations, smoothed by 0.05 eV (middle), moved up by 0.65 eV to HSE06's gap. Yellow marks the visible range. The square is the colour of daylight after 10 µm of the crystal, with no loss to reflection.

Daylight that has passed 10 µm of the crystal has the CIELAB coordinates L* 100, a* 0, b* 0, which is colourless. With no shift it has L* 100, a* -1, b* 2, which is colourless. Daylight and the eye are the CIE's standards, D65 and the observer of 1931. Excitons, which are left out, absorb below the gap, and so could colour it.

These are the most prominent peaks of the mean ε₂ between bands below 14 eV, after smoothing by 0.1 eV. The shares are those of the transitions within 0.25 eV of each, by the shells on which they start and end.

| Energy (eV) | ε₂ | Largest shares |
| --- | --- | --- |
| 5.26 | 1.09 | S p → S p 26%, S p → Cr d 23% and S p → Sc d 21% |
| 9.08 | 3.07 | F p → Cr d 32%, F p → Sc d 23% and S p → Ca d 11% |
| 10.78 | 2.99 | F p → Sc d 27%, F p → Cr d 15% and F p → Ca d 13% |

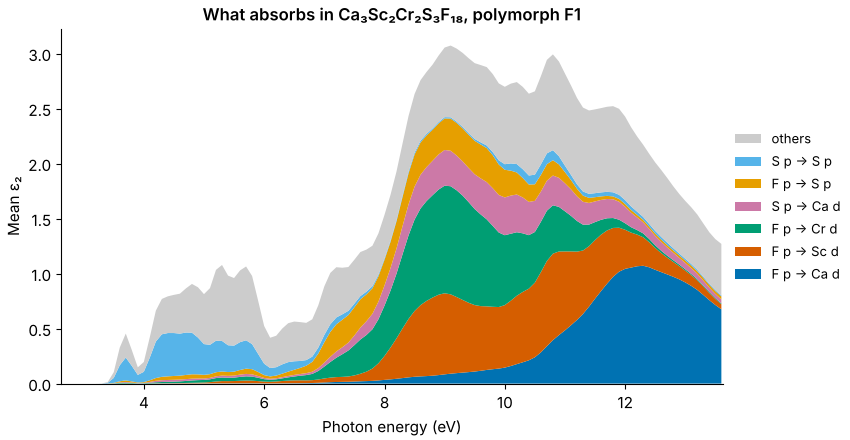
The mean ε₂, moved up by 0.65 eV to HSE06's gap, smoothed by 0.1 eV and split by the shells on which its transitions start and end. The shares are those at the coarser mesh's points, by the states' weights in the atoms' spheres.

#### Energy loss and films

A fast electron loses energy in proportion to −Im(1/ε), which peaks at a plasmon, where ε₁ passes through zero. A peak at which ε₁ stays far from zero comes from transitions between bands, and the main plasmon can lie above the range shown. Local fields, which are left out, move such peaks, and transitions above 30 eV count here only by their static part.

A free-standing film of thickness d passes the share |(1 − r²) e^(iδ) / (1 − r² e^(2iδ))|² of the light, with r = (√ε − 1)/(√ε + 1) and δ = 2π √ε d/λ. The table gives it in %, for the mean permittivity.

| Wavelength (nm) | 50 nm | 200 nm | 1000 nm |
| --- | --- | --- | --- |
| 193 | 54.6 | 9.7 | 0.0 |
| 248 | 51.5 | 10.7 | 0.0 |
| 355 | 69.8 | 96.6 | 70.0 |
| 405 | 76.0 | 82.8 | 75.5 |
| 486 | 80.9 | 79.0 | 99.3 |
| 589 | 85.4 | 95.6 | 82.0 |
| 656 | 87.6 | 100.0 | 99.1 |
| 1064 | 94.6 | 81.2 | 98.3 |
| 1550 | 97.3 | 80.3 | 97.1 |
| 2500 | 98.9 | 87.8 | 85.2 |

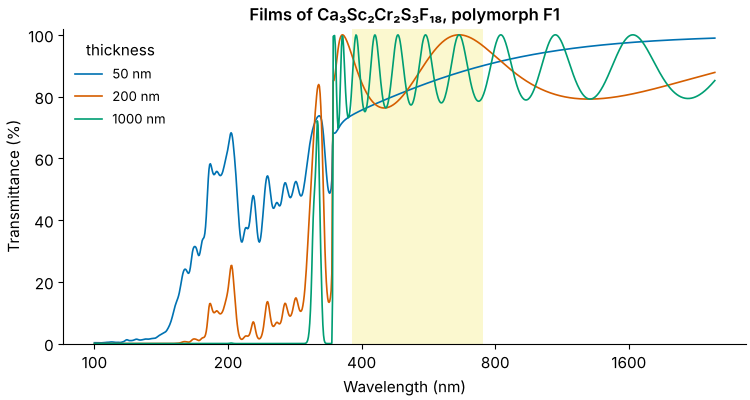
The transmittance of free-standing films of fine grains, with their interference fringes, moved up by 0.65 eV to HSE06's gap. Yellow marks the visible range.

#### Refractive index

Under the gap the principal indices are the roots of the tensor's eigenvalues, and the birefringence is the greatest less the least. The lattice's part, which lowers the index in the infrared, is left out.

| Wavelength (nm) | Least | Middle | Greatest | Mean | Birefringence |
| --- | --- | --- | --- | --- | --- |
| 355 | 1.634 | 1.766 | 2.134 | 1.845 | 0.500 |
| 405 | 1.614 | 1.722 | 1.851 | 1.729 | 0.238 |
| 486 | 1.597 | 1.690 | 1.775 | 1.687 | 0.178 |
| 589 | 1.586 | 1.671 | 1.739 | 1.665 | 0.153 |
| 656 | 1.582 | 1.664 | 1.727 | 1.657 | 0.145 |
| 1064 | 1.571 | 1.646 | 1.700 | 1.639 | 0.128 |
| 1550 | 1.568 | 1.641 | 1.692 | 1.634 | 0.124 |
| 2500 | 1.566 | 1.638 | 1.688 | 1.631 | 0.121 |
| 5000 | 1.566 | 1.637 | 1.686 | 1.630 | 0.120 |

The Abbe number is (n₅₈₉ − 1)/(n₄₈₆ − n₆₅₆) = 0.6654/0.02989 = 22. Infrared phonons and excitons, which are missing, would both lower it.

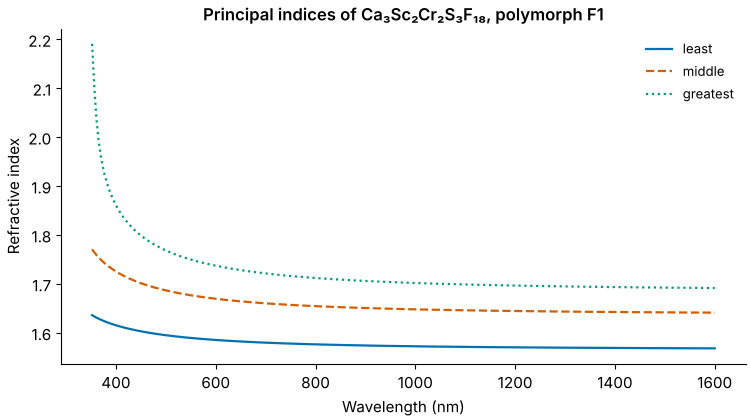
The three principal refractive indices where the crystal doesn't absorb by direct transitions, moved up by 0.65 eV to HSE06's gap. The lattice's part is left out.

Up to 2.71 eV the mean permittivity fits Sellmeier's form n² = 2.0491 + 0.6075 λ²/(λ² − 0.05759), with λ in µm, and misses by 2.8e-04 as a root mean square. From it come the group index, n − λ dn/dλ, and the dispersion of the group velocity, λ³/(2πc²) d²n/dλ². The lattice's part, which turns the dispersion negative in the infrared, is left out.

| Wavelength (nm) | Index | Group index | Dispersion (fs²/mm) |
| --- | --- | --- | --- |
| 486 | 1.689 | 1.842 | 554 |
| 589 | 1.667 | 1.754 | 340 |
| 656 | 1.658 | 1.724 | 272 |
| 1064 | 1.640 | 1.661 | 126 |
| 1550 | 1.634 | 1.644 | 79 |
| 2500 | 1.632 | 1.635 | 47 |

#### As a solar absorber

A film of thickness d with a mirror behind it absorbs the share 1 − exp(−2αd) of each energy in the standard spectrum AM1.5G (ASTM G173, 1000 W/m²), which gives its short-circuit current J. Its dark current is taken as the emission of a perfect absorber with its gap of 3.4397 eV, without spin–orbit coupling, at 300 K: J₀ = 2πq (kT)³ (x² + 2x + 2) exp(−x)/(h³c²) = 8.08e-52 mA/cm², with q the electron's charge and x the gap over kT. So a weak edge lowers the current, and isn't allowed to raise the open-circuit voltage, V = kT ln(J/J₀ + 1)/q. The efficiency is the greatest power on the diode's curve, J × V × the fill factor, over the sunlight's. All the sunlight above the gap would give 0.5 mA/cm² and 1.5%, which is Shockley and Queisser's limit. Defects, reflection and transport are left out.

| Thickness (nm) | J (mA/cm²) | Share of the light above the gap (%) | V (V) | Fill factor | Efficiency (%) |
| --- | --- | --- | --- | --- | --- |
| 50 | 0.10 | 19 | 2.982 | 0.951 | 0.3 |
| 100 | 0.15 | 28 | 2.993 | 0.951 | 0.4 |
| 200 | 0.19 | 37 | 2.999 | 0.951 | 0.6 |
| 500 | 0.23 | 43 | 3.003 | 0.951 | 0.7 |
| 1000 | 0.25 | 47 | 3.005 | 0.951 | 0.7 |
| 2000 | 0.26 | 49 | 3.007 | 0.951 | 0.7 |
| 5000 | 0.27 | 51 | 3.008 | 0.951 | 0.8 |

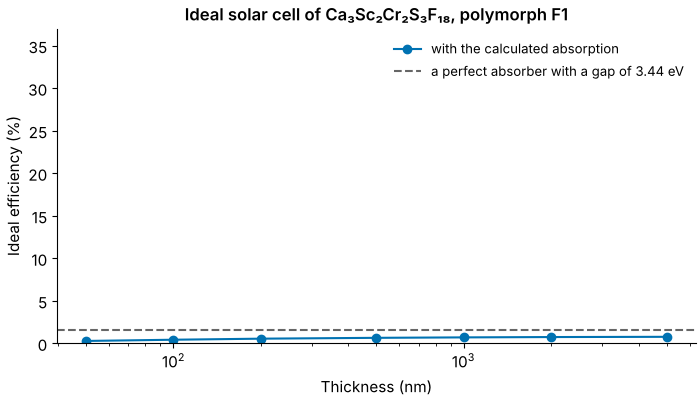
An ideal solar cell's efficiency against the film's thickness, with two passes of the light and a perfect absorber's dark current.

#### Error bars

Each value was found again from the coarser mesh's spectrum, and with the gap raised by its own error bar. Its error bar is the root of the sum of the two changes' squares. That covers the sampling of the Brillouin zone alone. The last column has each value with r²SCAN+rVV10+U's own gap, and so shows how much it hangs on the functional. Neither covers excitons, local fields or the lattice's motion.

|  | Finer mesh | Coarser mesh | Gap raised by its error bar | ± | Shifted by 0.89 eV | With no shift |
| --- | --- | --- | --- | --- | --- | --- |
| Mean electronic permittivity after the shift | 2.656 | 2.667 | 2.656 | 0.011 | 2.616 | 2.780 |
| Least principal permittivity | 2.450 | 2.450 | 2.450 | 0.000 | 2.420 | 2.540 |
| Greatest principal permittivity | 2.840 | 2.870 | 2.839 | 0.030 | 2.789 | 2.998 |
| Mean index at 589 nm | 1.6654 | 1.6697 | 1.6653 | 0.0044 | 1.6487 | 1.7215 |
| Birefringence at 589 nm without local fields | 0.1535 | 0.1658 | 0.1534 | 0.0123 | 0.1422 | 0.2013 |
| Abbe number | 22.3 | 21.4 | 22.3 | 0.9 | 25.5 | 12.5 |
| Energy at which absorption first reaches 1 per µm (eV) | 3.620 | 3.620 | 3.622 | 0.002 | 3.860 | 2.972 |
| Absorption 0.5 eV above the least direct gap (1/µm) | 5.27 | 2.69 | 5.28 | 2.58 | 5.59 | 4.41 |
| Absorption 1 eV above the least direct gap (1/µm) | 9.34 | 11.45 | 9.35 | 2.12 | 9.85 | 7.96 |
| Ideal solar efficiency of a 500 nm film (%) | 0.65 | 0.68 | 0.65 | 0.03 | 0.14 | 3.80 |
| Ideal solar efficiency of a 2 µm film (%) | 0.74 | 0.76 | 0.74 | 0.01 | 0.14 | 4.36 |
| Solar limit of a perfect absorber with the same gap (%) | 1.53 | 1.53 | 1.52 | 0.00 | 0.62 | 7.26 |
| Reflectance at 589 nm (%) | 6.24 | 6.31 | 6.24 | 0.06 | 6.01 | 7.04 |

The error bar of HSE06's gaps is the 0.0010 eV between its two meshes, and covers the mesh alone.

#### Limits

The least gap is 0.18 eV under the least direct one, and absorption between the two, which needs a phonon, a turned spin or both, is left out.

The shift rests on HSE06. Another hybrid can give another gap, which the error bars don't cover.

Local fields differ between the axes, so they can change the birefringence by far more than its error bar here. A self-consistent response to a field includes them, and this spectrum doesn't.

Gaussians at a few k-points give the absorption just above the edge as separate bumps, and what they spill under the least direct gap is cut from ε₂ but kept in ε₁. So the onset and any thin film's efficiency are rough.

Transitions within an open shell (d–d or f–f), which are weak but can set a crystal's colour, aren't described by independent electrons. Nor are the multiplets and the pull of a hole left in such a shell, so an edge that starts on one is rough.



Further known sources of error: the limited number of empty bands.

## The gap against temperature of Ca3Sc2Cr2S3F18 in polymorph F1

Structure: F1-1 (P1), 56 atoms, which stands for 99% of the polymorph's weight at 300 K; these results are for that ordering alone
Spins: parallel (Cr↑, Cr↑, Cr↑, Cr↑), held fully ordered at every temperature; U − J: Cr 2.5 eV, from the calculation of the Hubbard U

Atoms move even at 0 K, and that moves the band edges. The shift is found here by freezing the motion. In a supercell every phonon is given its root mean square amplitude at a temperature, with a random sign, and DFT gives the levels of that one arrangement. Each pattern of signs is calculated forward and reversed, which cancels every term that is odd in the displacements, and several patterns show how much is left of the cross terms between modes. The same signs serve at every temperature. Freezing the atoms is sound between levels that lie far more than a phonon's energy apart, and is rough for closer ones.

The levels are from VASP with r²SCAN+rVV10+U at a cutoff of 500 eV. The density is summed at the one wave vector (¼, ¼, ¼) of the supercell, which can split degenerate levels a little, and the wave vectors of the band edges are added with no weight. The weighted point alone sets the Fermi level, so the occupations that VASP prints at the others mean nothing, and the edges are found by counting bands. Only differences from the same supercell at rest are used. A single edge's shift is measured from the cell's mean electrostatic potential, and only the gap's is free of that reference.

### The magnetic state

The crystal's own cell was first run in r²SCAN+rVV10+U with its moment free, at 600 eV and on a 4×2×2 mesh. VASP's last line, and its levels at the edges, were:

```
   1 F= -.52706030E+03 E0= -.52706030E+03  d E =-.323614E-40  mag=    11.9995
 spin component 1
 k-point    10 :       0.0000    0.5000    0.5000
  band No.  band energies     occupation
    229       2.2346      1.00000
    230       2.3619      1.00000
    231       5.3287      0.00000
    232       5.3748      0.00000
 spin component 1
 k-point     3 :       0.5000    0.0000    0.0000
  band No.  band energies     occupation
    229       1.8246      1.00000
    230       1.9601      1.00000
    231       5.1467      0.00000
    232       5.4968      0.00000
```

The moments within the atoms' spheres, in μB, are +2.39 on Cr, +2.39 on Cr, +2.39 on Cr and +2.39 on Cr, and the gap is 2.785 eV. Every supercell is held at this cell's net moment, 12 μB for each cell in it, and takes these edges' wave vectors. The supercells' energies can't be compared with this one, as their cutoff and wave vectors differ.

### The supercells and their phonons

A displaced supercell samples only the phonons whose waves fit it, so it should be wide in every direction. Among the multiples of the cell of its size, the roundest was taken. There is no smaller one to check it against.

| Supercell | Atoms | Rows, in the cell's vectors | Lengths (Å) | Volume (Å³) |
| --- | --- | --- | --- | --- |
| Main | 56 | 1 0 0; 0 1 0; 0 0 1 | 6.42, 11.18, 11.78 | 810 |

The phonons come from PET-MAD, a potential learned from r²SCAN, which is the one meant here unless another is named, by displacements of 0.02 Å at DFT's lattice. Its atoms were first relaxed, and moved by at most 0.189 Å. The modes are then laid on DFT's own positions. The main supercell has 165 modes besides the translations, all real. Their frequencies in THz are:

```
1.42 1.66 1.70 1.82 1.97 2.29 2.37 2.56 2.61 2.72 2.79 2.82 2.87 2.96 3.07 3.11
3.19 3.30 3.48 3.52 3.55 3.65 3.73 3.89 3.98 4.00 4.07 4.21 4.24 4.37 4.41 4.48
4.51 4.62 4.65 4.69 4.74 4.82 4.84 4.91 5.02 5.09 5.16 5.29 5.32 5.40 5.50 5.57
5.63 5.71 5.78 5.81 5.90 5.97 6.02 6.04 6.14 6.22 6.25 6.32 6.43 6.44 6.52 6.58
6.63 6.77 6.83 6.87 6.94 7.05 7.15 7.22 7.26 7.31 7.34 7.39 7.45 7.63 7.79 7.86
7.96 8.07 8.11 8.16 8.20 8.25 8.30 8.41 8.46 8.62 8.63 8.74 8.77 8.83 8.94 8.96
9.03 9.09 9.17 9.21 9.38 9.39 9.45 9.53 9.64 9.76 9.81 9.87 9.93 10.04 10.13 10.39
10.55 10.59 10.69 10.81 10.97 11.08 11.16 11.26 11.32 11.39 11.50 11.53 11.63 11.78 11.96 12.05
12.12 12.21 12.33 12.45 12.59 12.68 12.85 12.93 13.15 13.24 13.49 13.61 13.79 13.83 13.84 13.92
14.15 14.29 14.36 14.57 14.61 14.69 15.30 15.46 15.55 15.69 15.81 16.32 16.45 16.61 16.88 17.11
17.32 17.86 18.07 18.81 19.19
```

A mode of angular frequency ω has the mean square amplitude σ² = (ħ/2ω) coth(ħω/2kT), in coordinates weighted by the square root of the mass. Summed over the modes, that gives each element's root mean square displacement along one axis, in pm:

| T (K) | F | S | Ca | Sc | Cr |
| --- | --- | --- | --- | --- | --- |
| 0 | 6.3 | 5.9 | 4.8 | 4.0 | 3.7 |
| 75 | 6.8 | 7.3 | 5.2 | 4.4 | 4.1 |
| 150 | 8.0 | 9.5 | 6.3 | 5.3 | 4.9 |
| 300 | 10.5 | 13.0 | 8.4 | 6.9 | 6.5 |
| 600 | 14.6 | 18.2 | 11.7 | 9.6 | 9.0 |

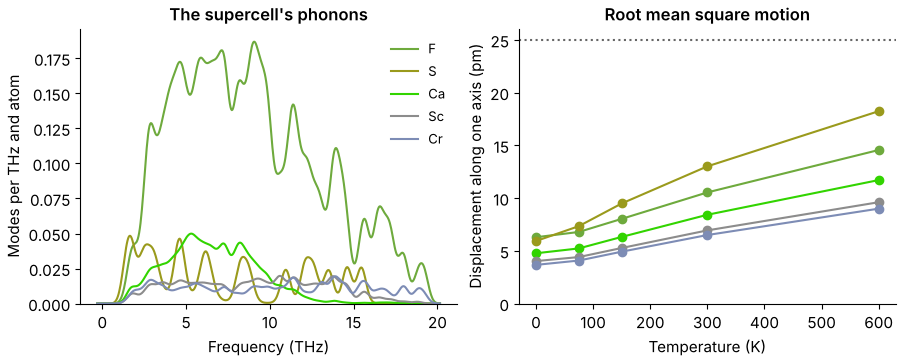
The phonons from which the supercell of 56 atoms is displaced, divided among the elements by their shares of each mode's kinetic energy (left), and each element's harmonic motion (right). Temperatures at which any element passes the dotted line aren't used.

Harmonic motion is taken as a guide only up to 25 pm, and the supercells are displaced as at 0, 300 and 600 K.

### The main supercell, of 56 atoms

At rest its 448 electrons fill 230 and 218 bands in the two spins. VASP's settings, its cycles and its levels round the gap were:

```
ENCUT = 500
EDIFF = 1.68e-05
NBANDS = 281
ISMEAR = 0
SIGMA = 0.02
ISPIN = 2
NUPDOWN = 12
LDAU = True
LDAUL = -1 -1 -1 -1 2
LDAUU = 0.0 0.0 0.0 0.0 2.5
METAGGA = R2SCAN
LUSE_VDW = True
BPARAM = 11.95
CPARAM = 0.0093
ISYM = -1
```

```
       N       E                     dE             d eps       ncg     rms          rms(c)
DAV:   1     0.963242273770E+04    0.96324E+04   -0.19873E+05  3750   0.169E+03
DAV:   2     0.143496104855E+04   -0.81975E+04   -0.79110E+04  4570   0.905E+02
DAV:   3    -0.421632537397E+03   -0.18566E+04   -0.17565E+04  6590   0.517E+02
DAV:   4    -0.720130955538E+03   -0.29850E+03   -0.29104E+03  6840   0.267E+02
DAV:   5    -0.765011595067E+03   -0.44881E+02   -0.43755E+02  6840   0.102E+02
DAV:   6    -0.773522077114E+03   -0.85105E+01   -0.82556E+01  6840   0.474E+01    0.599E+01
DAV:   7    -0.545123670399E+03    0.22840E+03   -0.94230E+01  6010   0.689E+01    0.480E+01
DAV:   8    -0.537753769411E+03    0.73699E+01   -0.13552E+02  6590   0.571E+01    0.457E+01
DAV:   9    -0.524025746846E+03    0.13728E+02   -0.20789E+01  6620   0.270E+01    0.276E+01
DAV:  10    -0.524982860598E+03   -0.95711E+00   -0.16504E+01  6630   0.200E+01    0.217E+01
DAV:  11    -0.526327459332E+03   -0.13446E+01   -0.49829E+00  6690   0.131E+01    0.145E+01
DAV:  12    -0.526800058032E+03   -0.47260E+00   -0.40878E+00  6370   0.121E+01    0.556E+00
DAV:  13    -0.527085660070E+03   -0.28560E+00   -0.12558E+00  6260   0.923E+00    0.144E+00
DAV:  14    -0.527067527721E+03    0.18132E-01   -0.17015E-01  6700   0.260E+00    0.112E+00
DAV:  15    -0.527054519578E+03    0.13008E-01   -0.48613E-02  6470   0.199E+00    0.595E-01
DAV:  16    -0.527050572620E+03    0.39470E-02   -0.22009E-02  6700   0.105E+00    0.360E-01
DAV:  17    -0.527046804780E+03    0.37678E-02   -0.10674E-02  6450   0.903E-01    0.193E-01
DAV:  18    -0.527046112481E+03    0.69230E-03   -0.98293E-03  6370   0.636E-01    0.186E-01
DAV:  19    -0.527045989717E+03    0.12276E-03   -0.35785E-03  5760   0.414E-01    0.117E-01
DAV:  20    -0.527045724864E+03    0.26485E-03   -0.13676E-03  6360   0.211E-01    0.693E-02
DAV:  21    -0.527045699577E+03    0.25286E-04   -0.70436E-04  6190   0.139E-01    0.463E-02
DAV:  22    -0.527045645668E+03    0.53909E-04   -0.95016E-05  3920   0.956E-02    0.264E-02
DAV:  23    -0.527045728483E+03   -0.82815E-04   -0.10483E-04  4100   0.659E-02    0.157E-02
DAV:  24    -0.527045690779E+03    0.37704E-04   -0.33330E-05  3120   0.507E-02    0.114E-02
DAV:  25    -0.527045692186E+03   -0.14069E-05   -0.14422E-05  2880   0.440E-02
   1 F= -.52704569E+03 E0= -.52704569E+03  d E =-.859390-110  mag=    12.0000
```

```
 spin component 1
 k-point     2 :       0.0000   -0.5000   -0.5000
  band No.  band energies     occupation
    225       0.9788      1.00000
    226       1.0170      1.00000
    227       1.5663      1.00000
    228       1.9444      1.00000
    229       2.2355      1.00000
    230       2.3626      1.00000
    231       5.3357      0.00000
    232       5.3768      0.00000
    233       5.5035      0.00000
    234       5.6319      0.00000
    235       5.7645      0.00000
    236       5.8176      0.00000
 spin component 1
 k-point     3 :      -0.5000    0.0000    0.0000
  band No.  band energies     occupation
    225       0.9928      1.00000
    226       1.0688      1.00000
    227       1.3611      1.00000
    228       1.4664      1.00000
    229       1.8268      1.00000
    230       1.9607      1.00000
    231       5.1532      0.00000
    232       5.5058      0.00000
    233       5.6854      0.00000
    234       5.7626      0.00000
    235       5.8059      0.00000
    236       5.8656      0.00000
```

In the supercell's zone the valence edge lies at (0, −0.5, −0.5) in spin 1 (the other spin's is within 10 meV), and the conduction edge at (−0.5, 0, 0) in spin 1. The gap at rest is 5.1532 − 2.3626 = 2.7906 eV, the energy is −527.0457 eV, and the root mean square force 0.062 eV/Å.

Vibrations mix levels that are closer than a phonon's energy, which here reaches 79 meV. So each edge is followed as the mean of a group of levels, cut off at the widest spacing that starts within 79 meV of the edge and ends beyond 35 meV. That is one level for the valence edge, at 2.3626 eV, and one level for the conduction edge, at 5.1532 eV. Their separation at rest is 2.7906 eV, and its change is taken as the gap's shift.

#### Main supercell at 0 K

Pattern 1, forward: 25 cycles, energy −525.4037 eV, root mean square force 0.551 eV/Å.

```
 spin component 1
 k-point     2 :       0.0000   -0.5000   -0.5000
  band No.  band energies     occupation
    225       1.6817      1.00000
    226       1.7889      1.00000
    227       1.8480      1.00000
    228       2.0692      1.00000
    229       2.3655      1.00000
    230       2.4930      1.00000
    231       5.0157      0.00000
    232       5.1461      0.00000
    233       5.3482      0.00000
    234       5.4164      0.00000
    235       5.7327      0.00000
    236       5.7816      0.00000
 spin component 1
 k-point     3 :      -0.5000    0.0000    0.0000
  band No.  band energies     occupation
    225       1.5512      1.00000
    226       1.6418      1.00000
    227       1.7692      1.00000
    228       1.8176      1.00000
    229       2.0385      1.00000
    230       2.1961      1.00000
    231       4.7529      0.00000
    232       5.3301      0.00000
    233       5.4156      0.00000
    234       5.5639      0.00000
    235       5.7515      0.00000
    236       5.8677      0.00000
```

Pattern 1, reversed: 24 cycles, energy −525.4990 eV, root mean square force 0.529 eV/Å.

```
 spin component 1
 k-point     2 :       0.0000   -0.5000   -0.5000
  band No.  band energies     occupation
    225       1.0855      1.00000
    226       1.1063      1.00000
    227       1.3978      1.00000
    228       1.7468      1.00000
    229       2.0615      1.00000
    230       2.4222      0.18442
    231       5.2098      0.00000
    232       5.2564      0.00000
    233       5.2962      0.00000
    234       5.4684      0.00000
    235       5.5683      0.00000
    236       5.7894      0.00000
 spin component 1
 k-point     3 :      -0.5000    0.0000    0.0000
  band No.  band energies     occupation
    225       1.0443      1.00000
    226       1.1147      1.00000
    227       1.2481      1.00000
    228       1.3221      1.00000
    229       1.5899      1.00000
    230       1.8478      1.00000
    231       5.2242      0.00000
    232       5.2693      0.00000
    233       5.5401      0.00000
    234       5.5999      0.00000
    235       5.6378      0.00000
    236       5.7851      0.00000
```

Pattern 2, forward: 27 cycles, energy −525.5767 eV, root mean square force 0.528 eV/Å.

```
 spin component 1
 k-point     2 :       0.0000   -0.5000   -0.5000
  band No.  band energies     occupation
    225       0.8316      1.00000
    226       0.8828      1.00000
    227       1.5101      1.00000
    228       1.8952      1.00000
    229       2.3563      1.00000
    230       2.4052      0.84124
    231       4.8973      0.00000
    232       5.1653      0.00000
    233       5.4432      0.00000
    234       5.4500      0.00000
    235       5.6575      0.00000
    236       5.6685      0.00000
 spin component 1
 k-point     3 :      -0.5000    0.0000    0.0000
  band No.  band energies     occupation
    225       0.8403      1.00000
    226       1.0699      1.00000
    227       1.2276      1.00000
    228       1.4714      1.00000
    229       1.8564      1.00000
    230       2.0813      1.00000
    231       4.8470      0.00000
    232       5.1656      0.00000
    233       5.5418      0.00000
    234       5.6063      0.00000
    235       5.6473      0.00000
    236       5.7658      0.00000
```

Pattern 2, reversed: 22 cycles, energy −525.4971 eV, root mean square force 0.550 eV/Å.

```
 spin component 1
 k-point     2 :       0.0000   -0.5000   -0.5000
  band No.  band energies     occupation
    225       1.0786      1.00000
    226       1.1529      1.00000
    227       1.6403      1.00000
    228       2.0304      1.00000
    229       2.1531      1.00000
    230       2.3655      0.00000
    231       5.1524      0.00000
    232       5.6355      0.00000
    233       5.7067      0.00000
    234       5.7207      0.00000
    235       5.7739      0.00000
    236       5.8355      0.00000
 spin component 1
 k-point     3 :      -0.5000    0.0000    0.0000
  band No.  band energies     occupation
    225       1.1324      1.00000
    226       1.1774      1.00000
    227       1.4034      1.00000
    228       1.5747      1.00000
    229       1.8151      1.00000
    230       1.9374      1.00000
    231       5.3611      0.00000
    232       5.5840      0.00000
    233       5.6434      0.00000
    234       5.7566      0.00000
    235       5.8347      0.00000
    236       5.9147      0.00000
```

Pattern 3, forward: 23 cycles, energy −525.3720 eV, root mean square force 0.608 eV/Å.

```
 spin component 1
 k-point     2 :       0.0000   -0.5000   -0.5000
  band No.  band energies     occupation
    225       1.0709      1.00000
    226       1.0966      1.00000
    227       1.6361      1.00000
    228       1.9083      1.00000
    229       2.2139      1.00000
    230       2.6435      0.00000
    231       5.1038      0.00000
    232       5.3492      0.00000
    233       5.3655      0.00000
    234       5.4349      0.00000
    235       5.7860      0.00000
    236       5.8768      0.00000
 spin component 1
 k-point     3 :      -0.5000    0.0000    0.0000
  band No.  band energies     occupation
    225       1.0738      1.00000
    226       1.1399      1.00000
    227       1.3940      1.00000
    228       1.6246      1.00000
    229       1.8922      1.00000
    230       1.9563      1.00000
    231       5.1581      0.00000
    232       5.3538      0.00000
    233       5.4382      0.00000
    234       5.5081      0.00000
    235       5.8396      0.00000
    236       6.0022      0.00000
```

Pattern 3, reversed: 23 cycles, energy −525.5310 eV, root mean square force 0.529 eV/Å.

```
 spin component 1
 k-point     2 :       0.0000   -0.5000   -0.5000
  band No.  band energies     occupation
    225       1.1180      1.00000
    226       1.2018      1.00000
    227       1.5232      1.00000
    228       2.0046      1.00000
    229       2.1838      1.00000
    230       2.3331      1.00000
    231       5.1211      0.00000
    232       5.2219      0.00000
    233       5.2367      0.00000
    234       5.6577      0.00000
    235       5.6843      0.00000
    236       5.7845      0.00000
 spin component 1
 k-point     3 :      -0.5000    0.0000    0.0000
  band No.  band energies     occupation
    225       1.1118      1.00000
    226       1.2028      1.00000
    227       1.3832      1.00000
    228       1.4396      1.00000
    229       1.8314      1.00000
    230       2.0581      1.00000
    231       4.8507      0.00000
    232       5.3919      0.00000
    233       5.6507      0.00000
    234       5.6874      0.00000
    235       5.7688      0.00000
    236       5.8408      0.00000
```

| Pattern | Separation, forward (eV) | Reversed (eV) | Their mean (eV) | Less that at rest (meV) | Valence edge's shift (meV) | Conduction edge's shift (meV) |
| --- | --- | --- | --- | --- | --- | --- |
| 1 | 2.2599 | 2.8020 | 2.5309 | −259.7 | +95.0 | −164.6 |
| 2 | 2.4418 | 2.9956 | 2.7187 | −71.9 | +22.7 | −49.1 |
| 3 | 2.5146 | 2.5176 | 2.5161 | −274.5 | +125.7 | −148.8 |

The mean shift of the gap is −202.0 meV, with a standard error of 65.2 meV over the 3 patterns.

#### Main supercell at 300 K

Pattern 1, forward: 25 cycles, energy −524.1428 eV, root mean square force 0.663 eV/Å.

```
 spin component 1
 k-point     2 :       0.0000   -0.5000   -0.5000
  band No.  band energies     occupation
    225       1.7386      1.00000
    226       1.8925      1.00000
    227       1.9372      1.00000
    228       2.0315      1.00000
    229       2.3569      1.00000
    230       2.6379      1.00000
    231       4.8930      0.00000
    232       5.0494      0.00000
    233       5.2907      0.00000
    234       5.3163      0.00000
    235       5.6733      0.00000
    236       5.7283      0.00000
 spin component 1
 k-point     3 :      -0.5000    0.0000    0.0000
  band No.  band energies     occupation
    225       1.6407      1.00000
    226       1.7068      1.00000
    227       1.8804      1.00000
    228       1.9410      1.00000
    229       2.0987      1.00000
    230       2.3509      1.00000
    231       4.6416      0.00000
    232       5.2227      0.00000
    233       5.2930      0.00000
    234       5.4104      0.00000
    235       5.7116      0.00000
    236       5.8134      0.00000
```

Pattern 1, reversed: 23 cycles, energy −524.4823 eV, root mean square force 0.602 eV/Å.

```
 spin component 1
 k-point     2 :       0.0000   -0.5000   -0.5000
  band No.  band energies     occupation
    225       1.1612      1.00000
    226       1.2015      1.00000
    227       1.4259      1.00000
    228       1.6588      1.00000
    229       2.0418      1.00000
    230       2.5155      0.00000
    231       5.0061      0.00000
    232       5.1462      0.00000
    233       5.2886      0.00000
    234       5.3025      0.00000
    235       5.6122      0.00000
    236       5.7259      0.00000
 spin component 1
 k-point     3 :      -0.5000    0.0000    0.0000
  band No.  band energies     occupation
    225       1.1152      1.00000
    226       1.1518      1.00000
    227       1.2573      1.00000
    228       1.3311      1.00000
    229       1.5192      1.00000
    230       1.8404      1.00000
    231       5.0275      0.00000
    232       5.2747      0.00000
    233       5.3891      0.00000
    234       5.5343      0.00000
    235       5.6272      0.00000
    236       5.7723      0.00000
```

Pattern 2, forward: 23 cycles, energy −524.4817 eV, root mean square force 0.621 eV/Å.

```
 spin component 1
 k-point     2 :       0.0000   -0.5000   -0.5000
  band No.  band energies     occupation
    225       0.8130      1.00000
    226       0.8621      1.00000
    227       1.5026      1.00000
    228       1.8797      1.00000
    229       2.3846      1.00000
    230       2.4705      0.99728
    231       4.8027      0.00000
    232       5.0693      0.00000
    233       5.3574      0.00000
    234       5.4726      0.00000
    235       5.6120      0.00000
    236       5.6260      0.00000
 spin component 1
 k-point     3 :      -0.5000    0.0000    0.0000
  band No.  band energies     occupation
    225       0.8194      1.00000
    226       1.1064      1.00000
    227       1.2329      1.00000
    228       1.4695      1.00000
    229       1.9252      1.00000
    230       2.1454      1.00000
    231       4.7675      0.00000
    232       5.0717      0.00000
    233       5.4868      0.00000
    234       5.5645      0.00000
    235       5.6041      0.00000
    236       5.6921      0.00000
```

Pattern 2, reversed: 22 cycles, energy −524.4134 eV, root mean square force 0.623 eV/Å.

```
 spin component 1
 k-point     2 :       0.0000   -0.5000   -0.5000
  band No.  band energies     occupation
    225       1.0766      1.00000
    226       1.1098      1.00000
    227       1.6792      1.00000
    228       2.0567      1.00000
    229       2.1225      1.00000
    230       2.4133      0.00018
    231       5.0455      0.00000
    232       5.6113      0.00000
    233       5.6303      0.00000
    234       5.6473      0.00000
    235       5.7279      0.00000
    236       5.8176      0.00000
 spin component 1
 k-point     3 :      -0.5000    0.0000    0.0000
  band No.  band energies     occupation
    225       1.1387      1.00000
    226       1.1642      1.00000
    227       1.4131      1.00000
    228       1.6073      1.00000
    229       1.7704      1.00000
    230       1.9796      1.00000
    231       5.3527      0.00000
    232       5.5100      0.00000
    233       5.5639      0.00000
    234       5.6743      0.00000
    235       5.8179      0.00000
    236       5.8545      0.00000
```

Pattern 3, forward: 23 cycles, energy −524.1330 eV, root mean square force 0.732 eV/Å.

```
 spin component 1
 k-point     2 :       0.0000   -0.5000   -0.5000
  band No.  band energies     occupation
    225       1.0651      1.00000
    226       1.1170      1.00000
    227       1.7089      1.00000
    228       1.9552      1.00000
    229       2.2259      1.00000
    230       2.8167      0.00000
    231       5.0290      0.00000
    232       5.2829      0.00000
    233       5.3294      0.00000
    234       5.3459      0.00000
    235       5.7374      0.00000
    236       5.8124      0.00000
 spin component 1
 k-point     3 :      -0.5000    0.0000    0.0000
  band No.  band energies     occupation
    225       1.1094      1.00000
    226       1.2160      1.00000
    227       1.4404      1.00000
    228       1.7537      1.00000
    229       1.9006      1.00000
    230       2.0263      1.00000
    231       5.0973      0.00000
    232       5.3036      0.00000
    233       5.3485      0.00000
    234       5.4742      0.00000
    235       5.7505      0.00000
    236       5.9957      0.00000
```

Pattern 3, reversed: 22 cycles, energy −524.3530 eV, root mean square force 0.631 eV/Å.

```
 spin component 1
 k-point     2 :       0.0000   -0.5000   -0.5000
  band No.  band energies     occupation
    225       1.1300      1.00000
    226       1.2514      1.00000
    227       1.5720      1.00000
    228       2.0133      1.00000
    229       2.2604      1.00000
    230       2.5180      0.85717
    231       5.0004      0.00000
    232       5.1598      0.00000
    233       5.2162      0.00000
    234       5.5868      0.00000
    235       5.6527      0.00000
    236       5.6828      0.00000
 spin component 1
 k-point     3 :      -0.5000    0.0000    0.0000
  band No.  band energies     occupation
    225       1.1342      1.00000
    226       1.2455      1.00000
    227       1.3973      1.00000
    228       1.5526      1.00000
    229       1.9109      1.00000
    230       2.2343      1.00000
    231       4.7569      0.00000
    232       5.3085      0.00000
    233       5.5657      0.00000
    234       5.6589      0.00000
    235       5.6763      0.00000
    236       5.7906      0.00000
```

| Pattern | Separation, forward (eV) | Reversed (eV) | Their mean (eV) | Less that at rest (meV) | Valence edge's shift (meV) | Conduction edge's shift (meV) |
| --- | --- | --- | --- | --- | --- | --- |
| 1 | 2.0037 | 2.5120 | 2.2579 | −532.7 | +214.1 | −318.6 |
| 2 | 2.2970 | 2.9394 | 2.6182 | −172.4 | +79.3 | −93.1 |
| 3 | 2.2806 | 2.2389 | 2.2597 | −530.9 | +304.7 | −226.1 |

The mean shift of the gap is −412.0 meV, with a standard error of 119.8 meV over the 3 patterns.

#### Main supercell at 600 K

Pattern 1, forward: 23 cycles, energy −521.7519 eV, root mean square force 0.886 eV/Å.

```
 spin component 1
 k-point     2 :       0.0000   -0.5000   -0.5000
  band No.  band energies     occupation
    225       1.9491      1.00000
    226       2.0148      1.00000
    227       2.1094      1.00000
    228       2.1835      1.00000
    229       2.4084      1.00000
    230       2.7993      1.00000
    231       4.6638      0.00000
    232       4.8953      0.00000
    233       5.1613      0.00000
    234       5.2086      0.00000
    235       5.6026      0.00000
    236       5.6330      0.00000
 spin component 1
 k-point     3 :      -0.5000    0.0000    0.0000
  band No.  band energies     occupation
    225       1.7372      1.00000
    226       1.9306      1.00000
    227       2.0933      1.00000
    228       2.1788      1.00000
    229       2.2058      1.00000
    230       2.5259      1.00000
    231       4.4418      0.00000
    232       5.0379      0.00000
    233       5.1609      0.00000
    234       5.2452      0.00000
    235       5.6366      0.00000
    236       5.6695      0.00000
```

Pattern 1, reversed: 26 cycles, energy −522.5641 eV, root mean square force 0.780 eV/Å.

```
 spin component 1
 k-point     2 :       0.0000   -0.5000   -0.5000
  band No.  band energies     occupation
    225       1.2632      1.00000
    226       1.3368      1.00000
    227       1.3635      1.00000
    228       1.6035      1.00000
    229       1.9901      1.00000
    230       2.5817      0.00000
    231       4.6542      0.00000
    232       4.9974      0.00000
    233       5.0373      0.00000
    234       5.2714      0.00000
    235       5.5731      0.00000
    236       5.6962      0.00000
 spin component 1
 k-point     3 :      -0.5000    0.0000    0.0000
  band No.  band energies     occupation
    225       1.1266      1.00000
    226       1.2097      1.00000
    227       1.2765      1.00000
    228       1.3680      1.00000
    229       1.5325      1.00000
    230       1.8055      1.00000
    231       4.6715      0.00000
    232       5.1108      0.00000
    233       5.2758      0.00000
    234       5.3591      0.00000
    235       5.6498      0.00000
    236       5.7442      0.00000
```

Pattern 2, forward: 23 cycles, energy −522.4381 eV, root mean square force 0.818 eV/Å.

```
 spin component 1
 k-point     2 :       0.0000   -0.5000   -0.5000
  band No.  band energies     occupation
    225       0.7625      1.00000
    226       0.8211      1.00000
    227       1.4894      1.00000
    228       1.8658      1.00000
    229       2.4003      1.00000
    230       2.5612      0.18930
    231       4.6368      0.00000
    232       4.9280      0.00000
    233       5.2463      0.00000
    234       5.4464      0.00000
    235       5.5184      0.00000
    236       5.5469      0.00000
 spin component 1
 k-point     3 :      -0.5000    0.0000    0.0000
  band No.  band energies     occupation
    225       0.7857      1.00000
    226       1.1050      1.00000
    227       1.2796      1.00000
    228       1.4781      1.00000
    229       1.9798      1.00000
    230       2.2195      1.00000
    231       4.6382      0.00000
    232       4.9325      0.00000
    233       5.3797      0.00000
    234       5.4604      0.00000
    235       5.5039      0.00000
    236       5.6026      0.00000
```

Pattern 2, reversed: 24 cycles, energy −522.3632 eV, root mean square force 0.790 eV/Å.

```
 spin component 1
 k-point     2 :       0.0000   -0.5000   -0.5000
  band No.  band energies     occupation
    225       1.0808      1.00000
    226       1.0945      1.00000
    227       1.7381      1.00000
    228       2.0570      1.00000
    229       2.1542      1.00000
    230       2.4698      0.00027
    231       4.9171      0.00000
    232       5.5164      0.00000
    233       5.5284      0.00000
    234       5.5791      0.00000
    235       5.6589      0.00000
    236       5.7032      0.00000
 spin component 1
 k-point     3 :      -0.5000    0.0000    0.0000
  band No.  band energies     occupation
    225       1.1409      1.00000
    226       1.1785      1.00000
    227       1.4370      1.00000
    228       1.6519      1.00000
    229       1.7507      1.00000
    230       2.0653      1.00000
    231       5.3411      0.00000
    232       5.3830      0.00000
    233       5.4766      0.00000
    234       5.5495      0.00000
    235       5.6978      0.00000
    236       5.8008      0.00000
```

Pattern 3, forward: 22 cycles, energy −521.7284 eV, root mean square force 1.007 eV/Å.

```
 spin component 1
 k-point     2 :       0.0000   -0.5000   -0.5000
  band No.  band energies     occupation
    225       1.0806      1.00000
    226       1.1547      1.00000
    227       1.7621      1.00000
    228       2.0475      1.00000
    229       2.2817      1.00000
    230       3.0297      0.00573
    231       4.9069      0.00000
    232       5.1114      0.00000
    233       5.2591      0.00000
    234       5.2942      0.00000
    235       5.6011      0.00000
    236       5.7011      0.00000
 spin component 1
 k-point     3 :      -0.5000    0.0000    0.0000
  band No.  band energies     occupation
    225       1.1767      1.00000
    226       1.3453      1.00000
    227       1.5224      1.00000
    228       1.8379      1.00000
    229       2.0183      1.00000
    230       2.1788      1.00000
    231       4.9957      0.00000
    232       5.1240      0.00000
    233       5.2933      0.00000
    234       5.4070      0.00000
    235       5.5953      0.00000
    236       5.8585      0.00000
```

Pattern 3, reversed: 23 cycles, energy −522.1137 eV, root mean square force 0.854 eV/Å.

```
 spin component 1
 k-point     2 :       0.0000   -0.5000   -0.5000
  band No.  band energies     occupation
    225       1.1844      1.00000
    226       1.3538      1.00000
    227       1.6481      1.00000
    228       2.0911      1.00000
    229       2.3740      1.00000
    230       2.7210      1.00000
    231       4.7998      0.00000
    232       5.0340      0.00000
    233       5.1460      0.00000
    234       5.3867      0.00000
    235       5.5434      0.00000
    236       5.6321      0.00000
 spin component 1
 k-point     3 :      -0.5000    0.0000    0.0000
  band No.  band energies     occupation
    225       1.1986      1.00000
    226       1.3434      1.00000
    227       1.4643      1.00000
    228       1.7378      1.00000
    229       2.0078      1.00000
    230       2.4322      1.00000
    231       4.5924      0.00000
    232       5.1567      0.00000
    233       5.3989      0.00000
    234       5.4528      0.00000
    235       5.6460      0.00000
    236       5.6844      0.00000
```

| Pattern | Separation, forward (eV) | Reversed (eV) | Their mean (eV) | Less that at rest (meV) | Valence edge's shift (meV) | Conduction edge's shift (meV) |
| --- | --- | --- | --- | --- | --- | --- |
| 1 | 1.6425 | 2.0898 | 1.8661 | −924.5 | +327.9 | −596.6 |
| 2 | 2.0770 | 2.8713 | 2.4741 | −316.5 | +152.9 | −163.5 |
| 3 | 1.9660 | 1.8714 | 1.9187 | −871.9 | +512.8 | −359.1 |

The mean shift of the gap is −704.3 meV, with a standard error of 194.5 meV over the 3 patterns.

### Wider groups of levels

Displacements also make the edge's levels repel those a little further out. That narrows the gap in the real crystal too, but a supercell holds only a few of those levels, and one that happens to lie close can push far too hard. In a flat band the outermost level is also just that of the site which the displacements favour most. The mean of a wider group, cut off at the widest spacing between 0.15 and 0.35 eV from the edge, has none of these effects among its own levels, real or not, though it keeps those with deeper ones, and may take in other bands that move differently. Its difference from the edge's own shift is counted as an error. In the main supercell the wide groups have 2 and 1 of the valence and conduction levels, whose means lie 2.8541 eV apart at rest.

| Supercell | T (K) | Pattern | Separation, forward (eV) | Reversed (eV) | Their mean less that at rest (meV) |
| --- | --- | --- | --- | --- | --- |
| Main | 0 | 1 | 2.3237 | 2.9823 | −201.1 |
| Main | 0 | 2 | 2.4663 | 3.1018 | −70.1 |
| Main | 0 | 3 | 2.7294 | 2.5922 | −193.3 |
| Main | 300 | 1 | 2.1442 | 2.7489 | −407.6 |
| Main | 300 | 2 | 2.3399 | 3.0848 | −141.8 |
| Main | 300 | 3 | 2.5760 | 2.3677 | −382.3 |
| Main | 600 | 1 | 1.8379 | 2.3856 | −742.4 |
| Main | 600 | 2 | 2.1575 | 3.0291 | −260.9 |
| Main | 600 | 3 | 2.3400 | 2.0449 | −661.7 |

### The amplitudes against DFT's forces

The displaced supercells also test the amplitudes. DFT's forces F do the work W = −F·u against the displacements u, which for harmonic motion is twice the energy E above rest. So 2E − W/2 is the quadratic part of DFT's energy, which should equal the potential's harmonic energy, and W/2 − E is the quartic part.

| T (K) | Pattern | Potential's harmonic energy (eV) | E, mean of the pair (eV) | W, mean of the pair (eV) | Quadratic part (eV) | Quartic part (eV) |
| --- | --- | --- | --- | --- | --- | --- |
| 0 | 1 | 1.460 | 1.594 | 3.194 | 1.592 | 0.003 |
| 0 | 2 | 1.460 | 1.509 | 3.020 | 1.508 | 0.001 |
| 0 | 3 | 1.460 | 1.594 | 3.200 | 1.588 | 0.006 |
| 300 | 1 | 2.523 | 2.733 | 5.508 | 2.712 | 0.021 |
| 300 | 2 | 2.523 | 2.598 | 5.242 | 2.575 | 0.023 |
| 300 | 3 | 2.523 | 2.803 | 5.767 | 2.722 | 0.081 |
| 600 | 1 | 4.470 | 4.888 | 10.028 | 4.761 | 0.127 |
| 600 | 2 | 4.470 | 4.645 | 9.514 | 4.533 | 0.112 |
| 600 | 3 | 4.470 | 5.125 | 10.890 | 4.804 | 0.320 |

The mean work over twice the potential's mean harmonic energy is r = 1.075 at 0 K, r = 1.091 at 300 K and r = 1.135 at 600 K. A ratio above 1, from either part, means that DFT's own amplitudes would be smaller. Their squares, and with them the shift, go as 1/√r at 0 K and nearer to 1/r when warm.

### Polar waves longer than the supercell

A periodic supercell holds no wave longer than itself, and so misses the long-range field of those longitudinal optical phonons, which binds a free electron and a free hole. That part is added by Fröhlich's model, to lowest order, over a sphere of wave vectors with the volume of the supercell's zone. Its radius is q = (6π²/810)^(1/3) = 0.4181 Å⁻¹. A phonon of energy ħω and strength s moves an edge of mass m into the gap by s (e²k/π) [(n + 1) arctan(q/k) + (n/2) ln|(q − k)/(q + k)|], where k = √(2mω/ħ), n is its Bose occupation and e² = 14.400 eV Å. The second term, for absorption, works against the first, so this part need not grow on warming. Its singularity at q = k is rounded off over a tenth of k.

The phonons and strengths are the poles of the inverse of the direction-averaged permittivity, from this structure's Born charges, modes at Γ and electronic permittivity, ε∞ = 2.540. Those three are taken from the calculation of the permittivity and Born charges, by perturbation theory and finite displacements. The strengths add up to 0.2385, which is 1/ε∞ less the inverse of the static permittivity. The bands' curvatures are second differences of VASP's r²SCAN levels in the relaxed structure, at each edge and 0.05 Å⁻¹ to either side of it:

| Inverse mass (1/mₑ) | Along x | Along y | Along z |
| --- | --- | --- | --- |
| Holes | 1.176 | 0.042 | −0.021 |
| Electrons | 0.451 | 0.010 | 0.000 |

The masses are the inverses of these, and are capped at 50 electron masses. An inverse mass under 0.1 means that the level moves by under 1 meV over that step, or the wrong way, so it shows little more than that the band is flat there. The formula is averaged over 400 directions d, along each of which the inverse mass is the sum of d²/m over x, y and z. Those masses are from a run without a U that started from parallel spins, and the permittivity has its own calculation's spin order and U, so they need not be of the supercell's electronic state.

| Phonon (meV) | Strength s | Hole at 0 K (meV) | Electron at 0 K (meV) | Hole at 300 K (meV) | Electron at 300 K (meV) | Hole at 600 K (meV) | Electron at 600 K (meV) |
| --- | --- | --- | --- | --- | --- | --- | --- |
| 5.41 | 0.0002 | 0.1 | 0.1 | 0.5 | 0.6 | 0.9 | 1.0 |
| 7.05 | 0.0002 | 0.1 | 0.1 | 0.3 | 0.4 | 0.6 | 0.7 |
| 7.46 | 0.0056 | 3.3 | 4.5 | 10.3 | 11.9 | 18.4 | 20.5 |
| 7.99 | 0.0015 | 0.9 | 1.2 | 2.7 | 3.1 | 4.7 | 5.2 |
| 8.30 | 0.0006 | 0.4 | 0.5 | 1.1 | 1.2 | 1.9 | 2.0 |
| 9.55 | 0.0004 | 0.3 | 0.3 | 0.6 | 0.7 | 1.0 | 1.1 |
| 9.79 | 0.0004 | 0.3 | 0.4 | 0.6 | 0.7 | 1.1 | 1.1 |
| 10.88 | 0.0003 | 0.2 | 0.3 | 0.5 | 0.5 | 0.8 | 0.8 |
| 11.01 | 0.0002 | 0.1 | 0.2 | 0.3 | 0.3 | 0.4 | 0.4 |
| 11.15 | 0.0006 | 0.4 | 0.5 | 0.8 | 0.9 | 1.4 | 1.3 |
| 11.59 | 0.0002 | 0.1 | 0.2 | 0.3 | 0.3 | 0.5 | 0.4 |
| 11.86 | 0.0004 | 0.3 | 0.4 | 0.5 | 0.6 | 0.9 | 0.8 |
| 11.92 | 0.0005 | 0.4 | 0.5 | 0.7 | 0.8 | 1.2 | 1.1 |
| 12.51 | 0.0004 | 0.3 | 0.4 | 0.5 | 0.5 | 0.8 | 0.8 |
| 13.35 | 0.0005 | 0.4 | 0.5 | 0.7 | 0.7 | 1.0 | 0.9 |
| 13.71 | 0.0004 | 0.3 | 0.4 | 0.5 | 0.5 | 0.8 | 0.7 |
| 14.23 | 0.0011 | 0.8 | 1.1 | 1.4 | 1.4 | 2.1 | 1.8 |
| 14.52 | 0.0001 | 0.1 | 0.1 | 0.2 | 0.2 | 0.3 | 0.2 |
| 15.15 | 0.0002 | 0.2 | 0.2 | 0.3 | 0.3 | 0.4 | 0.4 |
| 15.41 | 0.0006 | 0.4 | 0.6 | 0.7 | 0.7 | 1.1 | 0.9 |
| 15.62 | 0.0011 | 0.8 | 1.1 | 1.3 | 1.3 | 1.9 | 1.6 |
| 16.42 | 0.0001 | 0.1 | 0.1 | 0.2 | 0.2 | 0.2 | 0.2 |
| 16.82 | 0.0003 | 0.3 | 0.4 | 0.4 | 0.4 | 0.6 | 0.5 |
| 17.14 | 0.0007 | 0.6 | 0.8 | 0.8 | 0.9 | 1.2 | 1.0 |
| 17.55 | 0.0003 | 0.2 | 0.3 | 0.3 | 0.4 | 0.5 | 0.4 |
| 17.81 | 0.0005 | 0.4 | 0.5 | 0.5 | 0.6 | 0.7 | 0.6 |
| 18.14 | 0.0007 | 0.6 | 0.8 | 0.9 | 0.9 | 1.2 | 1.0 |
| 18.63 | 0.0004 | 0.4 | 0.5 | 0.5 | 0.5 | 0.7 | 0.6 |
| 19.45 | 0.0002 | 0.2 | 0.3 | 0.3 | 0.3 | 0.4 | 0.3 |
| 19.54 | 0.0003 | 0.3 | 0.3 | 0.4 | 0.4 | 0.5 | 0.4 |
| 20.06 | 0.0004 | 0.3 | 0.4 | 0.4 | 0.5 | 0.6 | 0.5 |
| 20.15 | 0.0003 | 0.2 | 0.3 | 0.3 | 0.3 | 0.4 | 0.4 |
| 20.54 | 0.0009 | 0.8 | 1.0 | 1.0 | 1.1 | 1.3 | 1.2 |
| 20.90 | 0.0008 | 0.7 | 0.9 | 0.9 | 0.9 | 1.1 | 1.0 |
| 21.12 | 0.0004 | 0.3 | 0.4 | 0.4 | 0.4 | 0.5 | 0.5 |
| 21.30 | 0.0006 | 0.6 | 0.7 | 0.7 | 0.8 | 0.9 | 0.8 |
| 21.74 | 0.0002 | 0.2 | 0.2 | 0.2 | 0.3 | 0.3 | 0.3 |
| 22.10 | 0.0002 | 0.2 | 0.2 | 0.2 | 0.3 | 0.3 | 0.3 |
| 22.39 | 0.0001 | 0.1 | 0.2 | 0.1 | 0.2 | 0.2 | 0.2 |
| 22.51 | 0.0004 | 0.3 | 0.4 | 0.4 | 0.4 | 0.5 | 0.5 |
| 22.78 | 0.0006 | 0.6 | 0.7 | 0.7 | 0.7 | 0.9 | 0.8 |
| 23.70 | 0.0002 | 0.2 | 0.2 | 0.2 | 0.2 | 0.3 | 0.2 |
| 24.10 | 0.0007 | 0.6 | 0.8 | 0.8 | 0.9 | 1.0 | 0.9 |
| 24.50 | 0.0008 | 0.7 | 0.9 | 0.8 | 0.9 | 1.0 | 1.0 |
| 25.01 | 0.0003 | 0.3 | 0.4 | 0.4 | 0.4 | 0.4 | 0.4 |
| 25.43 | 0.0002 | 0.2 | 0.2 | 0.2 | 0.2 | 0.2 | 0.2 |
| 25.71 | 0.0004 | 0.4 | 0.5 | 0.4 | 0.5 | 0.5 | 0.5 |
| 25.99 | 0.0010 | 0.9 | 1.1 | 1.0 | 1.2 | 1.3 | 1.2 |
| 26.31 | 0.0002 | 0.2 | 0.2 | 0.2 | 0.2 | 0.2 | 0.2 |
| 26.78 | 0.0002 | 0.1 | 0.2 | 0.2 | 0.2 | 0.2 | 0.2 |
| 26.97 | 0.0005 | 0.5 | 0.6 | 0.5 | 0.6 | 0.6 | 0.6 |
| 27.17 | 0.0010 | 1.0 | 1.2 | 1.1 | 1.2 | 1.3 | 1.3 |
| 27.37 | 0.0002 | 0.2 | 0.3 | 0.2 | 0.3 | 0.3 | 0.3 |
| 28.37 | 0.0006 | 0.5 | 0.7 | 0.6 | 0.7 | 0.7 | 0.7 |
| 28.69 | 0.0001 | 0.1 | 0.1 | 0.1 | 0.1 | 0.2 | 0.2 |
| 28.88 | 0.0010 | 1.0 | 1.2 | 1.1 | 1.2 | 1.3 | 1.3 |
| 29.41 | 0.0001 | 0.1 | 0.1 | 0.1 | 0.1 | 0.1 | 0.1 |
| 29.78 | 0.0009 | 0.9 | 1.1 | 1.0 | 1.1 | 1.1 | 1.1 |
| 30.25 | 0.0001 | 0.1 | 0.2 | 0.1 | 0.2 | 0.2 | 0.2 |
| 30.75 | 0.0006 | 0.6 | 0.8 | 0.7 | 0.8 | 0.8 | 0.8 |
| 31.07 | 0.0024 | 2.3 | 2.9 | 2.6 | 2.9 | 2.9 | 3.0 |
| 31.66 | 0.0012 | 1.1 | 1.4 | 1.2 | 1.4 | 1.4 | 1.4 |
| 31.84 | 0.0009 | 0.9 | 1.1 | 0.9 | 1.1 | 1.1 | 1.1 |
| 32.73 | 0.0007 | 0.7 | 0.9 | 0.8 | 0.9 | 0.9 | 0.9 |
| 33.07 | 0.0002 | 0.2 | 0.3 | 0.2 | 0.3 | 0.3 | 0.3 |
| 33.31 | 0.0021 | 2.0 | 2.6 | 2.2 | 2.6 | 2.5 | 2.5 |
| 33.76 | 0.0003 | 0.3 | 0.4 | 0.3 | 0.4 | 0.4 | 0.4 |
| 34.00 | 0.0005 | 0.5 | 0.6 | 0.5 | 0.6 | 0.6 | 0.6 |
| 34.21 | 0.0002 | 0.2 | 0.2 | 0.2 | 0.2 | 0.2 | 0.2 |
| 34.45 | 0.0015 | 1.5 | 1.9 | 1.6 | 1.9 | 1.8 | 1.9 |
| 34.92 | 0.0004 | 0.4 | 0.5 | 0.5 | 0.5 | 0.5 | 0.5 |
| 35.02 | 0.0007 | 0.7 | 0.9 | 0.8 | 0.9 | 0.8 | 0.9 |
| 35.39 | 0.0007 | 0.7 | 0.9 | 0.7 | 0.9 | 0.8 | 0.9 |
| 35.69 | 0.0045 | 4.5 | 5.6 | 4.8 | 5.6 | 5.3 | 5.5 |
| 36.22 | 0.0018 | 1.9 | 2.3 | 2.0 | 2.3 | 2.2 | 2.3 |
| 36.89 | 0.0006 | 0.6 | 0.8 | 0.7 | 0.8 | 0.7 | 0.8 |
| 37.02 | 0.0001 | 0.1 | 0.1 | 0.1 | 0.1 | 0.1 | 0.1 |
| 37.54 | 0.0006 | 0.6 | 0.7 | 0.6 | 0.7 | 0.7 | 0.7 |
| 37.92 | 0.0011 | 1.2 | 1.4 | 1.2 | 1.4 | 1.3 | 1.4 |
| 38.18 | 0.0008 | 0.8 | 1.0 | 0.8 | 1.0 | 0.9 | 0.9 |
| 38.24 | 0.0001 | 0.1 | 0.2 | 0.1 | 0.2 | 0.2 | 0.2 |
| 38.95 | 0.0030 | 3.1 | 3.9 | 3.3 | 3.8 | 3.6 | 3.7 |
| 39.62 | 0.0005 | 0.5 | 0.6 | 0.5 | 0.6 | 0.6 | 0.6 |
| 39.86 | 0.0011 | 1.1 | 1.4 | 1.2 | 1.4 | 1.3 | 1.3 |
| 40.09 | 0.0006 | 0.6 | 0.8 | 0.7 | 0.8 | 0.7 | 0.7 |
| 40.51 | 0.0007 | 0.7 | 0.8 | 0.7 | 0.8 | 0.8 | 0.8 |
| 40.83 | 0.0017 | 1.7 | 2.2 | 1.8 | 2.1 | 2.0 | 2.1 |
| 41.56 | 0.0013 | 1.4 | 1.7 | 1.4 | 1.7 | 1.5 | 1.6 |
| 42.19 | 0.0001 | 0.1 | 0.1 | 0.1 | 0.1 | 0.1 | 0.1 |
| 42.54 | 0.0042 | 4.4 | 5.5 | 4.6 | 5.4 | 4.9 | 5.2 |
| 43.03 | 0.0014 | 1.5 | 1.8 | 1.5 | 1.8 | 1.6 | 1.7 |
| 44.24 | 0.0012 | 1.3 | 1.5 | 1.3 | 1.5 | 1.4 | 1.5 |
| 44.75 | 0.0005 | 0.5 | 0.6 | 0.5 | 0.6 | 0.5 | 0.6 |
| 45.31 | 0.0068 | 7.3 | 9.0 | 7.5 | 8.9 | 8.0 | 8.5 |
| 45.97 | 0.0001 | 0.2 | 0.2 | 0.2 | 0.2 | 0.2 | 0.2 |
| 47.03 | 0.0024 | 2.6 | 3.2 | 2.7 | 3.2 | 2.9 | 3.1 |
| 47.41 | 0.0006 | 0.6 | 0.8 | 0.6 | 0.8 | 0.7 | 0.7 |
| 48.14 | 0.0009 | 1.0 | 1.3 | 1.0 | 1.2 | 1.1 | 1.2 |
| 48.44 | 0.0037 | 4.0 | 4.9 | 4.1 | 4.8 | 4.3 | 4.6 |
| 49.19 | 0.0011 | 1.2 | 1.5 | 1.2 | 1.5 | 1.3 | 1.4 |
| 50.49 | 0.0002 | 0.2 | 0.3 | 0.2 | 0.2 | 0.2 | 0.2 |
| 51.26 | 0.0006 | 0.7 | 0.8 | 0.7 | 0.8 | 0.7 | 0.8 |
| 51.74 | 0.0007 | 0.8 | 1.0 | 0.9 | 1.0 | 0.9 | 1.0 |
| 51.92 | 0.0003 | 0.3 | 0.4 | 0.3 | 0.4 | 0.3 | 0.3 |
| 52.23 | 0.0003 | 0.4 | 0.4 | 0.4 | 0.4 | 0.4 | 0.4 |
| 52.70 | 0.0013 | 1.5 | 1.8 | 1.5 | 1.7 | 1.5 | 1.7 |
| 53.94 | 0.0002 | 0.2 | 0.2 | 0.2 | 0.2 | 0.2 | 0.2 |
| 54.09 | 0.0002 | 0.2 | 0.2 | 0.2 | 0.2 | 0.2 | 0.2 |
| 54.44 | 0.0015 | 1.7 | 2.0 | 1.7 | 2.0 | 1.8 | 1.9 |
| 54.88 | 0.0003 | 0.3 | 0.4 | 0.3 | 0.4 | 0.3 | 0.4 |
| 55.02 | 0.0007 | 0.8 | 1.0 | 0.9 | 1.0 | 0.9 | 1.0 |
| 56.05 | 0.0041 | 4.6 | 5.6 | 4.7 | 5.6 | 4.9 | 5.3 |
| 56.78 | 0.0012 | 1.3 | 1.6 | 1.3 | 1.6 | 1.4 | 1.5 |
| 57.64 | 0.0005 | 0.5 | 0.6 | 0.5 | 0.6 | 0.6 | 0.6 |
| 58.77 | 0.0023 | 2.7 | 3.2 | 2.7 | 3.2 | 2.8 | 3.0 |
| 59.21 | 0.0021 | 2.4 | 2.9 | 2.4 | 2.9 | 2.5 | 2.7 |
| 59.70 | 0.0004 | 0.4 | 0.5 | 0.4 | 0.5 | 0.5 | 0.5 |
| 60.32 | 0.0010 | 1.2 | 1.4 | 1.2 | 1.4 | 1.2 | 1.3 |
| 61.39 | 0.0032 | 3.7 | 4.5 | 3.8 | 4.4 | 3.8 | 4.2 |
| 62.26 | 0.0003 | 0.4 | 0.5 | 0.4 | 0.5 | 0.4 | 0.4 |
| 63.38 | 0.0058 | 6.9 | 8.3 | 6.9 | 8.2 | 7.1 | 7.8 |
| 64.29 | 0.0002 | 0.3 | 0.3 | 0.3 | 0.3 | 0.3 | 0.3 |
| 64.61 | 0.0001 | 0.1 | 0.2 | 0.1 | 0.2 | 0.1 | 0.2 |
| 65.00 | 0.0014 | 1.6 | 1.9 | 1.6 | 1.9 | 1.6 | 1.8 |
| 65.74 | 0.0037 | 4.5 | 5.4 | 4.5 | 5.3 | 4.6 | 5.0 |
| 66.45 | 0.0002 | 0.3 | 0.4 | 0.3 | 0.3 | 0.3 | 0.3 |
| 67.51 | 0.0040 | 4.8 | 5.8 | 4.8 | 5.7 | 4.9 | 5.4 |
| 68.73 | 0.0029 | 3.5 | 4.2 | 3.5 | 4.1 | 3.6 | 3.9 |
| 69.52 | 0.0046 | 5.5 | 6.6 | 5.5 | 6.5 | 5.6 | 6.2 |
| 70.69 | 0.0001 | 0.2 | 0.2 | 0.2 | 0.2 | 0.2 | 0.2 |
| 71.63 | 0.0124 | 15.1 | 18.1 | 15.1 | 17.9 | 15.3 | 17.0 |
| 72.96 | 0.0018 | 2.2 | 2.7 | 2.2 | 2.6 | 2.3 | 2.5 |
| 73.19 | 0.0002 | 0.2 | 0.3 | 0.2 | 0.3 | 0.2 | 0.3 |
| 74.73 | 0.0213 | 26.1 | 31.2 | 26.2 | 30.9 | 26.4 | 29.4 |
| 76.18 | 0.0191 | 23.5 | 28.1 | 23.6 | 27.8 | 23.8 | 26.5 |
| 77.29 | 0.0121 | 14.9 | 17.8 | 14.9 | 17.6 | 15.0 | 16.8 |
| 79.45 | 0.0410 | 50.9 | 60.7 | 51.0 | 60.1 | 51.3 | 57.4 |
| Sum | 0.2385 | 266.3 | 323.9 | 287.5 | 335.4 | 317.9 | 341.2 |

Both edges move into the gap, so its shift is minus their sum. A band isn't parabolic over the whole sphere, so the sum is repeated with every mass halved and doubled, and the larger change is its error bar.

| T (K) | Shift of the gap (meV) | With the masses halved | Doubled | Error bar |
| --- | --- | --- | --- | --- |
| 0 | −590.1 | −496.9 | −677.0 | 93.3 |
| 300 | −622.9 | −543.8 | −684.6 | 79.1 |
| 600 | −659.1 | −613.0 | −672.1 | 46.1 |

Fröhlich's coupling constant, the sum of s e²k/2ħω averaged over directions, is 9.64 for holes and 13.96 for electrons with these masses. The carriers' calculation uses its own bands' thermally averaged masses and one effective phonon, so its constants differ.

### Thermal expansion

The supercells keep the static lattice. In the calculation of compression and biaxial strain, VASP's relaxations under pressure changed this polymorph's gap by dE/d ln V = −0.05 eV. The calculation of thermal expansion and heat capacity works to first order in the phonons' Grüneisen tensors, in the structure search's learned potential, which isn't PET-MAD. It gave the volume's expansion coefficient, in 10⁻⁶/K, as 12.7 at 100 K, 25.1 at 200 K, 30.9 at 300 K, 33.6 at 400 K and 35.9 at 600 K. That is joined by straight lines from zero at 0 K and integrated. This leaves out the expansion by zero-point motion, and takes the cell to swell in the shape in which it shrinks under pressure.

| T (K) | ΔV/V | Shift of the gap (meV) |
| --- | --- | --- |
| 300 | 0.00532 | −0.05 eV × 0.00532 = −0.3 |
| 600 | 0.01550 | −0.05 eV × 0.01550 = −0.8 |

### Error bars and the sum

The sampling error is the standard error over the patterns. The error from the choice of levels is the difference from the wide groups' mean shifts, of −154.9 meV at 0 K, −310.6 meV at 300 K and −555.0 meV at 600 K. The error from the amplitudes is the shift times |1/√r − 1| at 0 K, and times |1/r − 1| above.

| T (K) | Sampling (meV) | Choice of levels (meV) | Supercell's size, by the wider groups (meV) | Amplitudes (meV) | In quadrature (meV) | DFT's restoring work over the harmonic one |
| --- | --- | --- | --- | --- | --- | --- |
| 0 | 65.2 | 47.2 | not tested | 7.2 | 80.8 | 1.07 |
| 300 | 119.8 | 101.4 | not tested | 34.4 | 160.7 | 1.09 |
| 600 | 194.5 | 149.3 | not tested | 83.6 | 259.0 | 1.13 |

The parts add up as follows, and their bars in quadrature.

| T (K) | In the supercell (meV) | By longer polar waves (meV) | By expansion (meV) | In all (meV) |
| --- | --- | --- | --- | --- |
| 0 | −202 ± 81 | −590 ± 93 | 0 | −792 ± 123 |
| 300 | −412 ± 161 | −623 ± 79 | 0 | −1035 ± 179 |
| 600 | −704 ± 259 | −659 ± 46 | −1 | −1364 ± 263 |

Between 300 and 600 K the slope is (−1364 − (−1035))/300 = −1.097 meV/K. The patterns' own slopes in the supercell are −1.306, −0.480 and −1.137 meV/K, with a standard error of 0.252. The errors from the levels, the size and the amplitudes change between those temperatures by 0.160, 0.000 and 0.164 meV/K, and all four in quadrature give ±0.340 meV/K.

If one phonon of energy E did it all, the supercell's shift would be A coth(E/2kT). A least-squares fit to the three temperatures gives A = −209.0 meV and E = 31.1 meV, and misses by at most 23.9 meV. Fitted one at a time, the patterns give 30.3, 24.1 and 34.6 meV, a standard error of 3.1. Fitted in the same way, the wider groups of levels give 29.9. The supercell's mean phonon has 35.4 meV.

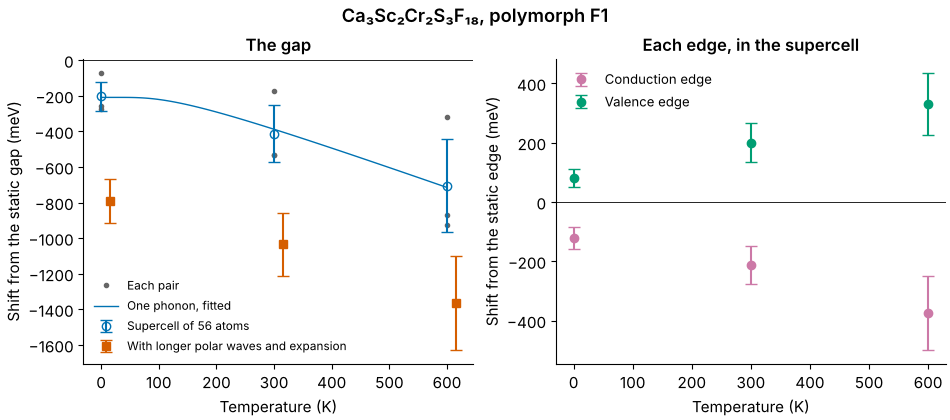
The gap's shift from its value with the atoms at rest, with its error bars (left), and each edge's shift in the main supercell, with its standard error (right). Points of one temperature are set a little apart.

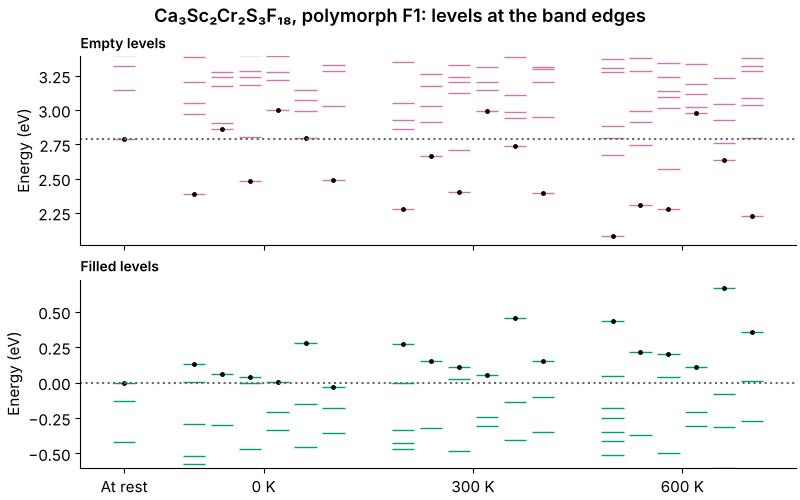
The levels at each band edge's wave vector in the main supercell, at rest and in each displaced arrangement that is used, measured from the highest filled level at rest. Black dots are the means that stand for the edges, and the dotted lines are those at rest.

### Limits

No bar covers the functional's error in the coupling, or the error of the expansion's part. Self-trapping, spin disorder and spin–orbit coupling are left out. Each edge is followed at one wave vector and in one spin, and another may pass it.

The phonons are those of the potential's own structure, whose atoms lie up to 0.19 Å from DFT's.

Fröhlich's coupling constant is 9.6 for holes and 14.0 for electrons, from the masses at the very edges and summed over all polar phonons (thermally averaged masses and one effective phonon, as used for mobility, give other values). The longer polar waves are taken only to lowest order, which no bar covers.

The longer polar waves' part is for a free electron and a free hole, and would be smaller for a bound pair. Its bar is from halving and doubling the masses. They come from a run without a U that started from parallel spins, so this state's own may lie outside that range.

The expansion by zero-point motion is left out.

### Wall time and hardware

Phonons by finite displacements in PET-MAD, supercells of 56 atoms: 79 s of wall time on 16 virtual x86-64 CPUs (AMD EPYC), loading included

## Molecular dynamics of Ca3Sc2Cr2S3F18, polymorph F1

Classical molecular dynamics in a learned interatomic potential, by velocity Verlet with stochastic rescaling of the velocities and of the cell, which sample the constant-temperature, constant-pressure ensemble. It asks whether the structure survives heat, where it melts, and how its atoms move. The nuclei are classical, which overstates the heat capacity and the expansion of light or stiffly bound atoms near room temperature, and understates their motion. The potential has no explicit electrons or spins. The runs last tens of picoseconds in small boxes, so surviving them shows that nothing happens quickly, and says nothing of slow decomposition.

Polymorph F1 has several orderings. Only F1-1 was run, and it stands for orderings that have 99% of the weight at 300 K. No run is long enough for the orderings to come to equilibrium, so each keeps the one that it began with unless atoms are seen to move.

### The box

Relaxed again in the learned potential, the cell has 56 atoms, with a = 6.423, b = 11.236 and c = 11.811 Å, α = 75.3°, β = 82.0° and γ = 86.1°. Its volume is 14.568 Å³ per atom, 0.7% more than in r²SCAN+rVV10. This is the smallest cell with its shortest edges, and all directions below refer to it.

| Atom | Element | x | y | z |
| --- | --- | --- | --- | --- |
| 1 | F | 0.3450 | 0.2169 | 0.1555 |
| 2 | F | 0.7015 | 0.0928 | 0.1955 |
| 3 | F | 0.0343 | 0.4840 | 0.9146 |
| 4 | F | 0.5133 | 0.9922 | 0.4440 |
| 5 | F | 0.5056 | 0.2277 | 0.3574 |
| 6 | F | 0.6778 | 0.8660 | 0.1438 |
| 7 | F | 0.7771 | 0.3849 | 0.3852 |
| 8 | F | 0.1849 | 0.3665 | 0.3749 |
| 9 | F | 0.0888 | 0.8570 | 0.1065 |
| 10 | F | 0.8745 | 0.7213 | 0.9990 |
| 11 | F | 0.9279 | 0.3212 | 0.5811 |
| 12 | F | 0.9321 | 0.5867 | 0.4458 |
| 13 | F | 0.9977 | 0.1964 | 0.3077 |
| 14 | F | 0.3121 | 0.9237 | 0.2673 |
| 15 | F | 0.5440 | 0.5018 | 0.5397 |
| 16 | F | 0.1920 | 0.4641 | 0.1394 |
| 17 | F | 0.2312 | 0.4220 | 0.7165 |
| 18 | F | 0.6210 | 0.7478 | 0.3721 |
| 19 | F | 0.3467 | 0.5969 | 0.3636 |
| 20 | F | 0.8374 | 0.3349 | 0.8318 |
| 21 | F | 0.9142 | 0.9123 | 0.3152 |
| 22 | F | 0.4011 | 0.3403 | 0.8996 |
| 23 | F | 0.5744 | 0.5024 | 0.2277 |
| 24 | F | 0.1903 | 0.1859 | 0.8228 |
| 25 | F | 0.1202 | 0.9258 | 0.8799 |
| 26 | F | 0.6032 | 0.1572 | 0.8164 |
| 27 | F | 0.1673 | 0.1297 | 0.5094 |
| 28 | F | 0.6431 | 0.3704 | 0.0893 |
| 29 | F | 0.6353 | 0.9210 | 0.9127 |
| 30 | F | 0.7533 | 0.1371 | 0.5231 |
| 31 | F | 0.8865 | 0.0525 | 0.0047 |
| 32 | F | 0.4302 | 0.0379 | 0.6787 |
| 33 | F | 0.3589 | 0.0649 | 0.0166 |
| 34 | F | 0.0041 | 0.2551 | 0.0267 |
| 35 | F | 0.8952 | 0.6246 | 0.2315 |
| 36 | F | 0.4189 | 0.2759 | 0.5722 |
| 37 | S | 0.1671 | 0.7248 | 0.5545 |
| 38 | S | 0.6314 | 0.6023 | 0.8073 |
| 39 | S | 0.8706 | 0.8050 | 0.5842 |
| 40 | S | 0.3339 | 0.6874 | 0.8116 |
| 41 | S | 0.3399 | 0.8026 | 0.6480 |
| 42 | S | 0.8141 | 0.7549 | 0.7617 |
| 43 | Ca | 0.8784 | 0.5217 | 0.0818 |
| 44 | Ca | 0.0828 | 0.0810 | 0.1655 |
| 45 | Ca | 0.6355 | 0.2058 | 0.0046 |
| 46 | Ca | 0.6011 | 0.3472 | 0.7023 |
| 47 | Ca | 0.1134 | 0.7454 | 0.2893 |
| 48 | Ca | 0.1931 | 0.4600 | 0.5287 |
| 49 | Sc | 0.3804 | 0.0311 | 0.8567 |
| 50 | Sc | 0.6081 | 0.9313 | 0.2948 |
| 51 | Sc | 0.4011 | 0.3554 | 0.2201 |
| 52 | Sc | 0.6703 | 0.5664 | 0.3693 |
| 53 | Cr | 0.8777 | 0.8871 | 0.0034 |
| 54 | Cr | 0.4613 | 0.1310 | 0.5160 |
| 55 | Cr | 0.1154 | 0.3373 | 0.8717 |
| 56 | Cr | 0.9623 | 0.2512 | 0.4448 |

It was repeated 2×2×2 times, which gives 448 atoms and a box 12.7 Å wide at its narrowest. The time step was 2 fs, set by the lightest atom.

### Heating until it flows

Three independent runs began at 100 K and were heated at 20 K/ps at zero pressure, with the cell free to change size and shape. The first run's table has every element. Each row is a mean over 2 ps. An element's order is the projection of its 20 strongest Bragg amplitudes on those of the crystal at rest, Re Σ F(hkl) F₀(hkl)* / Σ |F₀(hkl)|². Vibration lowers it gently, and melting takes it to 0. Its move is the mean squared shift, in Å², of its atoms' mean positions since two rows before. The order counts as lost from where its mean over the atoms stays under 0.25, which sliding layers or turning groups can bring about too. The box flows from where every element's move stays over 1.5 Å².

| T (K) | Enthalpy (meV/atom) | V (Å³/atom) | F order | S order | Ca order | Sc order | Cr order | Mean order | F move | S move | Ca move | Sc move | Cr move |
| --- | --- | --- | --- | --- | --- | --- | --- | --- | --- | --- | --- | --- | --- |
| 120 | 0.0 | 14.605 | 0.98 | 0.98 | 0.99 | 1.00 | 1.00 | 0.98 | 0.00 | 0.00 | 0.00 | 0.00 | 0.00 |
| 160 | 8.5 | 14.654 | 0.98 | 0.97 | 0.99 | 0.99 | 0.99 | 0.98 | 0.00 | 0.00 | 0.00 | 0.00 | 0.00 |
| 200 | 20.1 | 14.673 | 0.97 | 0.97 | 0.99 | 0.99 | 0.99 | 0.98 | 0.00 | 0.00 | 0.00 | 0.00 | 0.00 |
| 240 | 30.2 | 14.685 | 0.96 | 0.96 | 0.99 | 0.99 | 0.99 | 0.97 | 0.00 | 0.00 | 0.00 | 0.00 | 0.00 |
| 280 | 41.1 | 14.751 | 0.96 | 0.95 | 0.98 | 0.99 | 0.99 | 0.97 | 0.00 | 0.00 | 0.00 | 0.00 | 0.00 |
| 320 | 50.2 | 14.761 | 0.96 | 0.95 | 0.98 | 0.98 | 0.99 | 0.96 | 0.00 | 0.00 | 0.00 | 0.00 | 0.00 |
| 360 | 61.8 | 14.801 | 0.95 | 0.94 | 0.98 | 0.98 | 0.99 | 0.96 | 0.00 | 0.00 | 0.00 | 0.00 | 0.00 |
| 400 | 74.3 | 14.821 | 0.95 | 0.92 | 0.97 | 0.98 | 0.98 | 0.95 | 0.00 | 0.00 | 0.00 | 0.00 | 0.00 |
| 440 | 83.3 | 14.769 | 0.94 | 0.93 | 0.97 | 0.98 | 0.98 | 0.95 | 0.00 | 0.00 | 0.00 | 0.00 | 0.00 |
| 480 | 97.4 | 14.811 | 0.93 | 0.91 | 0.97 | 0.98 | 0.98 | 0.94 | 0.00 | 0.00 | 0.00 | 0.00 | 0.00 |
| 520 | 106.4 | 14.844 | 0.93 | 0.92 | 0.96 | 0.98 | 0.98 | 0.94 | 0.00 | 0.00 | 0.00 | 0.00 | 0.00 |
| 560 | 112.8 | 14.936 | 0.92 | 0.90 | 0.96 | 0.98 | 0.98 | 0.93 | 0.00 | 0.00 | 0.00 | 0.00 | 0.00 |
| 600 | 127.3 | 14.898 | 0.91 | 0.88 | 0.96 | 0.97 | 0.97 | 0.92 | 0.00 | 0.00 | 0.00 | 0.00 | 0.00 |
| 640 | 138.4 | 15.006 | 0.90 | 0.88 | 0.95 | 0.97 | 0.97 | 0.91 | 0.00 | 0.01 | 0.00 | 0.00 | 0.00 |
| 680 | 149.9 | 15.019 | 0.89 | 0.88 | 0.94 | 0.97 | 0.97 | 0.91 | 0.00 | 0.00 | 0.00 | 0.00 | 0.00 |
| 720 | 158.5 | 15.076 | 0.89 | 0.89 | 0.95 | 0.97 | 0.97 | 0.91 | 0.00 | 0.01 | 0.00 | 0.00 | 0.00 |
| 760 | 170.7 | 15.083 | 0.89 | 0.81 | 0.95 | 0.97 | 0.97 | 0.90 | 0.00 | 0.01 | 0.00 | 0.00 | 0.00 |
| 800 | 180.0 | 15.059 | 0.88 | 0.84 | 0.94 | 0.96 | 0.97 | 0.89 | 0.00 | 0.02 | 0.00 | 0.00 | 0.00 |
| 840 | 197.7 | 15.171 | 0.87 | 0.79 | 0.93 | 0.96 | 0.96 | 0.88 | 0.00 | 0.03 | 0.00 | 0.00 | 0.00 |
| 880 | 213.2 | 15.159 | 0.83 | 0.77 | 0.91 | 0.94 | 0.95 | 0.85 | 0.02 | 0.06 | 0.01 | 0.01 | 0.00 |
| 920 | 218.0 | 15.168 | 0.83 | 0.79 | 0.90 | 0.94 | 0.96 | 0.85 | 0.05 | 0.07 | 0.03 | 0.03 | 0.01 |
| 960 | 228.5 | 15.187 | 0.84 | 0.77 | 0.93 | 0.95 | 0.96 | 0.86 | 0.02 | 0.07 | 0.01 | 0.01 | 0.00 |
| 1000 | 237.1 | 15.249 | 0.83 | 0.78 | 0.92 | 0.95 | 0.95 | 0.85 | 0.04 | 0.06 | 0.03 | 0.02 | 0.00 |
| 1040 | 249.1 | 15.247 | 0.84 | 0.81 | 0.92 | 0.95 | 0.96 | 0.86 | 0.01 | 0.03 | 0.01 | 0.00 | 0.00 |
| 1080 | 261.3 | 15.309 | 0.83 | 0.81 | 0.92 | 0.95 | 0.95 | 0.86 | 0.01 | 0.02 | 0.01 | 0.00 | 0.00 |
| 1120 | 264.4 | 15.430 | 0.82 | 0.73 | 0.91 | 0.94 | 0.95 | 0.84 | 0.01 | 0.09 | 0.01 | 0.01 | 0.01 |
| 1160 | 290.0 | 15.487 | 0.80 | 0.68 | 0.91 | 0.93 | 0.94 | 0.82 | 0.01 | 0.18 | 0.01 | 0.01 | 0.01 |
| 1200 | 307.3 | 15.567 | 0.76 | 0.59 | 0.88 | 0.92 | 0.93 | 0.78 | 0.03 | 0.34 | 0.02 | 0.02 | 0.02 |
| 1240 | 303.0 | 15.573 | 0.73 | 0.57 | 0.85 | 0.90 | 0.92 | 0.75 | 0.10 | 0.83 | 0.03 | 0.02 | 0.02 |
| 1280 | 334.6 | 15.607 | 0.71 | 0.60 | 0.85 | 0.89 | 0.91 | 0.74 | 0.15 | 0.50 | 0.05 | 0.02 | 0.02 |
| 1320 | 340.2 | 15.488 | 0.70 | 0.57 | 0.85 | 0.89 | 0.91 | 0.73 | 0.17 | 1.77 | 0.07 | 0.05 | 0.05 |
| 1360 | 360.7 | 15.667 | 0.63 | 0.50 | 0.79 | 0.85 | 0.86 | 0.67 | 0.47 | 1.64 | 0.12 | 0.04 | 0.11 |
| 1400 | 371.4 | 15.842 | 0.59 | 0.42 | 0.76 | 0.81 | 0.87 | 0.63 | 0.54 | 1.34 | 0.25 | 0.08 | 0.04 |
| 1440 | 398.6 | 16.081 | 0.56 | 0.44 | 0.70 | 0.80 | 0.83 | 0.60 | 0.85 | 3.61 | 0.47 | 0.20 | 0.15 |
| 1480 | 396.4 | 16.069 | 0.51 | 0.43 | 0.64 | 0.74 | 0.81 | 0.56 | 0.81 | 1.72 | 0.35 | 0.28 | 0.10 |
| 1520 | 417.2 | 16.088 | 0.44 | 0.39 | 0.59 | 0.69 | 0.74 | 0.49 | 1.25 | 2.47 | 0.68 | 0.49 | 0.31 |
| 1560 | 453.7 | 16.283 | 0.32 | 0.40 | 0.45 | 0.57 | 0.63 | 0.38 | 1.88 | 3.61 | 0.95 | 0.80 | 0.56 |
| 1600 | 482.3 | 16.811 | 0.18 | 0.35 | 0.28 | 0.36 | 0.50 | 0.24 | 3.28 | 3.06 | 2.03 | 1.50 | 0.91 |
| 1640 | 509.5 | 17.153 | 0.09 | 0.30 | 0.11 | 0.17 | 0.39 | 0.14 | 4.43 | 5.08 | 3.83 | 3.04 | 1.45 |
| 1680 | 533.6 | 17.692 | 0.04 | 0.27 | 0.08 | 0.13 | 0.20 | 0.09 | 4.85 | 10.03 | 2.95 | 2.77 | 2.38 |
| 1720 | 546.9 | 17.967 | 0.01 | 0.22 | 0.07 | 0.08 | 0.10 | 0.05 | 6.89 | 17.15 | 5.46 | 2.79 | 4.10 |
| 1760 | 571.6 | 18.297 | 0.02 | 0.23 | 0.02 | 0.11 | 0.06 | 0.05 | 8.44 | 9.75 | 5.53 | 4.29 | 4.66 |
| 1800 | 579.1 | 18.579 | 0.02 | 0.24 | 0.02 | 0.05 | 0.02 | 0.04 | 9.90 | 17.50 | 7.00 | 5.62 | 5.31 |
| 1840 | 614.0 | 19.108 | 0.02 | 0.22 | 0.02 | 0.03 | -0.01 | 0.04 | 12.50 | 16.52 | 10.18 | 9.05 | 6.32 |
| 1880 | 637.5 | 19.118 | 0.02 | 0.19 | 0.02 | -0.02 | -0.01 | 0.03 | 14.16 | 8.29 | 10.29 | 11.45 | 7.68 |

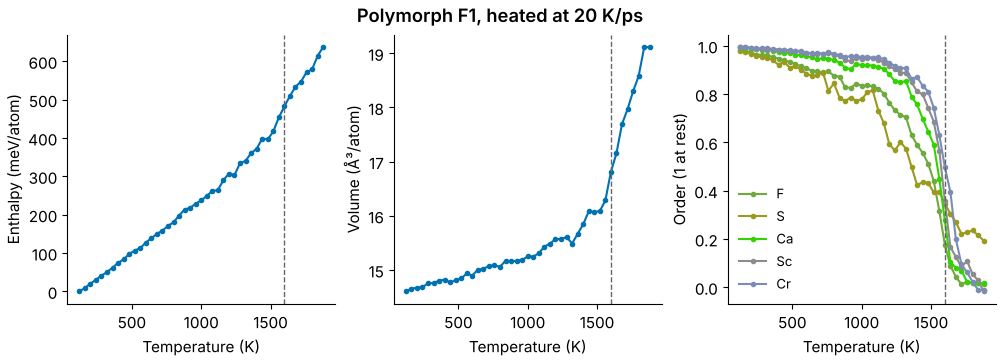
The enthalpy (from the first point), volume and each element's order as polymorph F1 is heated at 20 K/ps in the learned potential. The dashed line, at 1600 K, is where the order's mean over the atoms falls under 0.25 for good.

Heated at 20 K/ps, the crystal lost its order at about 1600 K, and all its atoms flowed from about 1680 K. A perfect crystal with no surface superheats at this rate, so it would melt below where it flowed.

Another run, with the order's mean over the atoms, and the least move among the elements:

| T (K) | Enthalpy (meV/atom) | V (Å³/atom) | Mean order | Move |
| --- | --- | --- | --- | --- |
| 120 | 0.0 | 14.622 | 0.99 | 0.00 |
| 160 | 10.2 | 14.672 | 0.98 | 0.00 |
| 200 | 20.1 | 14.698 | 0.98 | 0.00 |
| 240 | 29.1 | 14.708 | 0.97 | 0.00 |
| 280 | 39.0 | 14.696 | 0.97 | 0.00 |
| 320 | 50.4 | 14.735 | 0.96 | 0.00 |
| 360 | 60.1 | 14.754 | 0.96 | 0.00 |
| 400 | 73.7 | 14.801 | 0.95 | 0.00 |
| 440 | 84.9 | 14.806 | 0.94 | 0.00 |
| 480 | 93.2 | 14.864 | 0.93 | 0.00 |
| 520 | 105.5 | 14.900 | 0.93 | 0.00 |
| 560 | 115.3 | 14.904 | 0.93 | 0.00 |
| 600 | 126.1 | 14.895 | 0.92 | 0.00 |
| 640 | 133.0 | 14.923 | 0.92 | 0.00 |
| 680 | 146.0 | 14.891 | 0.92 | 0.00 |
| 720 | 157.9 | 15.016 | 0.91 | 0.00 |
| 760 | 171.8 | 15.110 | 0.91 | 0.00 |
| 800 | 182.0 | 15.051 | 0.90 | 0.00 |
| 840 | 190.4 | 15.062 | 0.90 | 0.00 |
| 880 | 204.9 | 15.146 | 0.89 | 0.00 |
| 920 | 214.2 | 15.173 | 0.88 | 0.00 |
| 960 | 231.6 | 15.167 | 0.86 | 0.00 |
| 1000 | 235.5 | 15.198 | 0.86 | 0.00 |
| 1040 | 253.2 | 15.364 | 0.85 | 0.00 |
| 1080 | 270.4 | 15.393 | 0.83 | 0.00 |
| 1120 | 276.4 | 15.419 | 0.78 | 0.03 |
| 1160 | 297.6 | 15.491 | 0.74 | 0.04 |
| 1200 | 308.9 | 15.725 | 0.70 | 0.03 |
| 1240 | 321.7 | 15.642 | 0.69 | 0.04 |
| 1280 | 326.0 | 15.690 | 0.70 | 0.04 |
| 1320 | 342.2 | 15.776 | 0.68 | 0.07 |
| 1360 | 361.5 | 15.806 | 0.65 | 0.10 |
| 1400 | 382.8 | 15.942 | 0.56 | 0.20 |
| 1440 | 390.1 | 15.950 | 0.58 | 0.14 |
| 1480 | 422.5 | 16.050 | 0.47 | 0.26 |
| 1520 | 429.1 | 16.208 | 0.47 | 0.34 |
| 1560 | 442.0 | 16.576 | 0.42 | 0.51 |
| 1600 | 475.1 | 16.639 | 0.28 | 0.58 |
| 1640 | 503.8 | 16.994 | 0.22 | 0.75 |
| 1680 | 523.3 | 17.286 | 0.11 | 2.10 |
| 1720 | 553.5 | 18.051 | 0.04 | 3.08 |
| 1760 | 571.3 | 18.385 | 0.03 | 4.65 |
| 1800 | 577.7 | 18.459 | 0.03 | 5.23 |
| 1840 | 601.9 | 18.853 | 0.04 | 5.95 |
| 1880 | 613.0 | 18.780 | 0.01 | 7.05 |

Another run, with the order's mean over the atoms, and the least move among the elements:

| T (K) | Enthalpy (meV/atom) | V (Å³/atom) | Mean order | Move |
| --- | --- | --- | --- | --- |
| 120 | 0.0 | 14.644 | 0.99 | 0.00 |
| 160 | 10.2 | 14.628 | 0.98 | 0.00 |
| 200 | 21.7 | 14.670 | 0.98 | 0.00 |
| 240 | 33.3 | 14.700 | 0.97 | 0.00 |
| 280 | 43.7 | 14.704 | 0.97 | 0.00 |
| 320 | 53.3 | 14.704 | 0.96 | 0.00 |
| 360 | 61.6 | 14.735 | 0.96 | 0.00 |
| 400 | 69.8 | 14.811 | 0.95 | 0.00 |
| 440 | 86.3 | 14.855 | 0.95 | 0.00 |
| 480 | 93.6 | 14.872 | 0.94 | 0.00 |
| 520 | 108.3 | 14.870 | 0.94 | 0.00 |
| 560 | 113.6 | 14.859 | 0.93 | 0.00 |
| 600 | 129.2 | 14.921 | 0.92 | 0.00 |
| 640 | 132.4 | 14.896 | 0.92 | 0.00 |
| 680 | 149.8 | 14.970 | 0.91 | 0.00 |
| 720 | 163.9 | 15.096 | 0.90 | 0.00 |
| 760 | 175.5 | 15.164 | 0.89 | 0.00 |
| 800 | 185.3 | 15.106 | 0.89 | 0.00 |
| 840 | 197.1 | 15.162 | 0.88 | 0.00 |
| 880 | 201.4 | 15.220 | 0.87 | 0.00 |
| 920 | 221.8 | 15.178 | 0.85 | 0.00 |
| 960 | 229.0 | 15.259 | 0.86 | 0.00 |
| 1000 | 236.0 | 15.297 | 0.84 | 0.00 |
| 1040 | 252.8 | 15.332 | 0.83 | 0.01 |
| 1080 | 272.0 | 15.346 | 0.81 | 0.01 |
| 1120 | 272.8 | 15.405 | 0.81 | 0.01 |
| 1160 | 296.6 | 15.521 | 0.77 | 0.03 |
| 1200 | 297.5 | 15.730 | 0.71 | 0.06 |
| 1240 | 309.7 | 15.623 | 0.72 | 0.09 |
| 1280 | 323.9 | 15.659 | 0.75 | 0.04 |
| 1320 | 345.0 | 15.718 | 0.73 | 0.04 |
| 1360 | 367.2 | 15.673 | 0.67 | 0.05 |
| 1400 | 373.8 | 15.630 | 0.62 | 0.07 |
| 1440 | 399.4 | 15.926 | 0.56 | 0.13 |
| 1480 | 434.5 | 16.290 | 0.44 | 0.22 |
| 1520 | 446.9 | 16.617 | 0.38 | 0.48 |
| 1560 | 477.6 | 17.099 | 0.26 | 0.74 |
| 1600 | 497.7 | 17.324 | 0.17 | 1.34 |
| 1640 | 510.9 | 17.481 | 0.15 | 1.66 |
| 1680 | 537.3 | 17.967 | 0.07 | 2.49 |
| 1720 | 564.9 | 18.338 | 0.03 | 3.92 |
| 1760 | 573.0 | 18.390 | 0.04 | 5.02 |
| 1800 | 595.2 | 19.262 | 0.05 | 5.64 |
| 1840 | 624.7 | 19.644 | 0.03 | 5.24 |
| 1880 | 637.3 | 19.465 | 0.03 | 5.62 |
| 1920 | 633.6 | 18.822 | 0.03 | 7.47 |
| 1960 | 650.6 | 19.461 | 0.01 | 7.13 |
| 2000 | 668.9 | 19.770 | 0.02 | 11.24 |
| 2040 | 706.5 | 20.133 | 0.00 | 8.55 |

Read in the same way, the runs give:

| Run | Order lost (K) | Flows (K) |
| --- | --- | --- |
| 1 | 1600 | 1680 |
| 2 | 1640 | 1680 |
| 3 | 1600 | 1640 |

Over 3 independent heating runs the order was lost at 1613 ± 20 K. That error is the runs' scatter, and leaves out the potential's own. It is the standard error of the mean, or half the step between rows if that is larger.

### The crystal beside its own melt

A second copy of the box was melted, and cooled to 1200 K. That melt and the crystal were each followed there for 8 ps at zero pressure. The enthalpy is from the crystal at rest. Errors are from five blocks, and are doubled, since blocks so short are correlated.

|  | Enthalpy (meV/atom) | V (Å³/atom) |
| --- | --- | --- |
| Crystal | 330.7 ± 6.6 | 15.383 ± 0.048 |
| Melt | 398.7 ± 5.1 | 17.481 ± 0.195 |

So the heat of melting at that temperature is 398.7 − 330.7 = 68 ± 8 meV per atom, and the volume changes by 17.481/15.383 − 1 = 14%. A melt that is thick at that temperature may not have had time to settle, which those errors leave out.

A surface takes away the barrier to melting, so such a melt was stacked on a slab of the crystal 44.8 Å thick, cut across the b axis where that leaves the least dipole. That gave 1344 atoms, 71.1 Å long, with two interfaces of 312 Å². Copies settled for 4 ps at each temperature and then ran for 40 ps at zero pressure. Melting takes up heat and freezing gives it out, so the enthalpy shows which side grows. The table has it in meV per atom, from the mean of each run's first three values.

| Time (ps) | 960 K | 1080 K | 1200 K | 1320 K | 1440 K | 1570 K |
| --- | --- | --- | --- | --- | --- | --- |
| 1 | 2.1 | -0.7 | 2.2 | 4.8 | 6.0 | -11.7 |
| 3 | -3.5 | 1.3 | -0.9 | -1.5 | -4.0 | 7.5 |
| 5 | 1.4 | -0.5 | -1.3 | -3.3 | -2.0 | 4.3 |
| 7 | 1.1 | -7.4 | 6.4 | -7.7 | 5.5 | 10.0 |
| 9 | -2.0 | -6.7 | 1.7 | -2.1 | 14.4 | 23.1 |
| 11 | -7.2 | -5.3 | 4.1 | -9.3 | 10.3 | 16.6 |
| 13 | -9.0 | 0.4 | 4.6 | 1.0 | 5.4 | 20.3 |
| 15 | -6.3 | 0.1 | 0.1 | 2.5 | 7.6 | 20.2 |
| 17 | -8.6 | -6.4 | 1.3 | 7.0 | 15.9 | 25.0 |
| 19 | -5.5 | -7.0 | 0.2 | 7.2 | 17.7 | 14.7 |
| 21 | -3.5 | -1.7 | 5.6 | 7.9 | 13.1 | 15.9 |
| 23 | -8.2 | -6.5 | 6.7 | 9.0 | 18.7 | 34.8 |
| 25 | -7.9 | -1.4 | 6.0 | 6.1 | 19.6 | 21.4 |
| 27 | -9.6 | -5.1 | 10.5 | 3.7 | 23.6 | 21.1 |
| 29 | -0.7 | -3.4 | 7.9 | 0.8 | 15.9 | 14.3 |
| 31 | -0.8 | -7.8 | 5.9 | 7.3 | 20.6 | 14.9 |
| 33 | -4.0 | -5.4 | 5.9 | 13.2 | 24.6 | 17.6 |
| 35 | -8.5 | -2.7 | 8.0 | 13.9 | 28.5 | 15.4 |
| 37 | -6.6 | -7.3 | 3.8 | 15.2 | 16.0 | 23.7 |
| 39 | -8.9 | -8.6 | 1.3 | 14.1 | 22.1 | 23.8 |

The mean of the last three values, over the heat of melting of 68 meV per atom, is the run's rise, which is about the share of the box that melted between those times. It misses what melted sooner, so it can be small in a hot run whose slab has gone. Its error is from the scatter between successive values, taken 1.6 times since they are correlated. The table also gives the share of each element's atoms in the slab that ended within 1.5 Å of where they began, and the share of the melt's atoms within 0.7 Å of the crystal's lattice, carried on beyond its faces, at the start and at the end. A run melts if its rise is over 6% and over twice its error. If instead no element kept 30% of its places, its slab counts as gone, by melting while it settled, provided that a colder run melted. Otherwise it has only left its places, as sliding would do too. It grows if half the melt ends on the lattice, or if the enthalpy fell by 6% and the share on the lattice rose by 10 points, since a cold melt also gives out heat by relaxing.

| T (K) | Rise (%) | F kept (%) | S kept (%) | Ca kept (%) | Sc kept (%) | Cr kept (%) | Melt on the lattice (%) | Verdict |
| --- | --- | --- | --- | --- | --- | --- | --- | --- |
| 960 | -12 ± 5 | 81 | 52 | 88 | 94 | 88 | 6 to 3 | steady |
| 1080 | -9 ± 5 | 71 | 44 | 81 | 81 | 81 | 7 to 6 | steady |
| 1200 | 6 ± 5 | 56 | 3 | 75 | 80 | 75 | 3 to 5 | steady |
| 1320 | 21 ± 6 | 25 | 17 | 42 | 45 | 45 | 5 to 4 | melts |
| 1440 | 33 ± 8 | 6 | 0 | 8 | 5 | 12 | 3 to 4 | melts |
| 1570 | 31 ± 12 | 1 | 2 | 1 | 0 | 0 | 4 to 5 | melts |

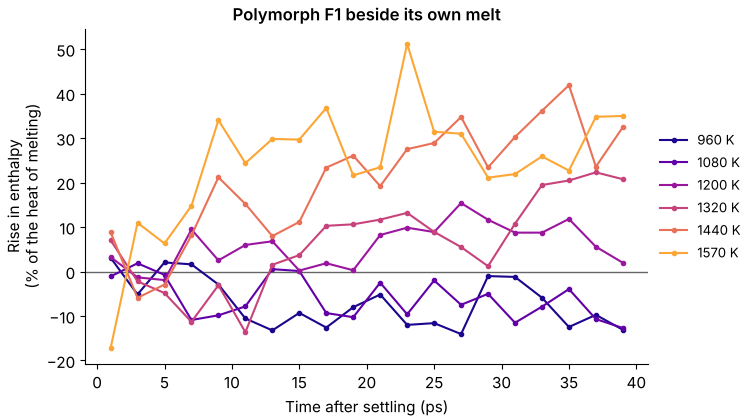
The enthalpy of a box of polymorph F1 and its melt against time, at 6 temperatures, from each run's start and as a share of the heat of melting. A rising line is melting, and a falling one is growth or a relaxing melt. A level line is a slab that neither melts nor grows, or one that has already gone.

Beside its own melt it melted from 1320 K, and at 1200 K did not clearly melt in 40 ps. It was never seen to grow, so the melting point may be well below 1320 K, and below runs in which the slab stood. A complex crystal grows far more slowly than it melts, and a slab this thin can melt a little below the bulk. This is melting to a liquid of the same composition, and a real sample may first split into other compounds, which takes longer than any of these runs.

### Runs at fixed temperatures

Independent runs began from the crystal at rest. Each settled for 10 ps and was measured for 20 ps at zero pressure, and then ran for 20 ps in its mean cell with a weak thermostat, so that the vibrations are undisturbed. The temperatures were chosen from the runs above. The enthalpy is measured from the crystal at rest, and errors are from five blocks.

| T set (K) | T found (K) | Enthalpy (meV/atom) | V (Å³/atom) | a (Å) | b (Å) | c (Å) | α (°) | β (°) | γ (°) |
| --- | --- | --- | --- | --- | --- | --- | --- | --- | --- |
| 300 | 300 | 78.6 ± 0.5 | 14.758 ± 0.012 | 6.443 ± 0.005 | 11.323 ± 0.008 | 11.845 ± 0.012 | 75.12 ± 0.10 | 81.99 ± 0.11 | 85.83 ± 0.08 |
| 500 | 503 | 132.7 ± 0.7 | 14.867 ± 0.006 | 6.456 ± 0.003 | 11.331 ± 0.011 | 11.907 ± 0.005 | 75.06 ± 0.08 | 81.90 ± 0.04 | 85.88 ± 0.05 |
| 700 | 699 | 186.3 ± 1.1 | 15.002 ± 0.008 | 6.467 ± 0.004 | 11.379 ± 0.017 | 11.935 ± 0.015 | 75.22 ± 0.12 | 81.98 ± 0.09 | 85.77 ± 0.14 |
| 900 | 907 | 246.8 ± 1.5 | 15.207 ± 0.012 | 6.521 ± 0.003 | 11.397 ± 0.025 | 11.961 ± 0.019 | 75.73 ± 0.10 | 81.89 ± 0.11 | 85.11 ± 0.29 |
| 1100 | 1105 | 305.5 ± 2.9 | 15.411 ± 0.018 | 6.522 ± 0.009 | 11.528 ± 0.035 | 12.036 ± 0.033 | 75.38 ± 0.25 | 81.07 ± 0.30 | 84.19 ± 0.09 |

A run that is still changing shows a drift. These are successive tenths of each measured stretch, as the enthalpy in meV per atom and V in Å³ per atom.

| Tenth | 300 K | 500 K | 700 K | 900 K | 1100 K |
| --- | --- | --- | --- | --- | --- |
| 1 | 76.6, 14.717 | 133.3, 14.888 | 190.2, 14.991 | 254.3, 15.219 | 311.2, 15.345 |
| 2 | 79.5, 14.725 | 135.2, 14.856 | 186.8, 14.994 | 244.6, 15.212 | 318.9, 15.436 |
| 3 | 79.0, 14.771 | 129.2, 14.894 | 187.6, 15.034 | 249.3, 15.191 | 307.1, 15.465 |
| 4 | 77.5, 14.733 | 131.1, 14.867 | 187.5, 15.005 | 252.6, 15.150 | 306.7, 15.487 |
| 5 | 77.7, 14.737 | 134.6, 14.835 | 183.5, 14.988 | 242.4, 15.211 | 303.5, 15.445 |
| 6 | 77.6, 14.771 | 131.5, 14.922 | 192.4, 15.049 | 250.3, 15.164 | 293.9, 15.328 |
| 7 | 79.7, 14.792 | 131.4, 14.847 | 187.6, 14.973 | 249.4, 15.247 | 301.0, 15.460 |
| 8 | 81.2, 14.746 | 135.6, 14.847 | 181.9, 14.977 | 239.8, 15.212 | 299.2, 15.301 |
| 9 | 79.3, 14.800 | 132.1, 14.861 | 180.3, 15.011 | 241.8, 15.281 | 306.4, 15.440 |
| 10 | 78.2, 14.786 | 133.1, 14.854 | 185.2, 14.997 | 244.1, 15.181 | 307.3, 15.401 |

Straight lines were put through the runs at 300, 500, 700 and 900 K. They take the two coldest runs, and further ones for as long as the framework stands, no element diffuses and the relaxed frame stays within 3 meV per atom of the coldest's (below). A line's slope is Σ (T − T̄) y / Σ (T − T̄)², where T is the temperature found and Σ (T − T̄)² = 203439 K². With y = ln V, the volume's expansion is 9.989/203439 = 49 ± 5 × 10⁻⁶/K. The same for a, b and c gives 19 ± 6, 12 ± 4 and 16 ± 3 × 10⁻⁶/K. With y the enthalpy in meV, the heat capacity is 56313/203439 = 0.2768 meV/K per atom, or 3.21 ± 0.05 k. The errors are from the blocks' errors, or from the points' scatter about the line where that is larger. These are means over that range with classical nuclei, and a classical harmonic crystal has exactly 3 k.

### Whether it survives

The last frame of each run was relaxed at 0 K, cell and all. A crystal that only vibrated returns to its starting energy, one that gathered defects ends above it, and an end below it is a lower structure or distortion that this box can hold. The framework counts as standing if the order's mean over the atoms is over 0.2 and some element's is over 0.3.

| T (K) | F order | S order | Ca order | Sc order | Cr order | Mean order | Relaxed energy (meV/atom) | Relaxed V (Å³/atom) | Atoms off their sites |
| --- | --- | --- | --- | --- | --- | --- | --- | --- | --- |
| 300 | 0.96 | 0.94 | 0.98 | 0.99 | 0.99 | 0.96 | 0.0 | 14.568 | 0 |
| 500 | 0.93 | 0.93 | 0.97 | 0.98 | 0.98 | 0.94 | 0.0 | 14.569 | 0 |
| 700 | 0.89 | 0.88 | 0.95 | 0.96 | 0.97 | 0.91 | 0.0 | 14.567 | 0 |
| 900 | 0.84 | 0.70 | 0.92 | 0.95 | 0.95 | 0.85 | 1.3 | 14.573 | 6 S |
| 1100 | 0.72 | 0.57 | 0.83 | 0.89 | 0.91 | 0.74 | 5.4 | 14.621 | 10 F, 17 S, 1 Ca, 1 Cr |

The framework stood for 50 ps at 300, 500, 700, 900 and 1100 K. Relaxed at 0 K, the last frame from 300, 500 and 700 K returned to the starting structure. That from 1100 K ended 5.4 meV per atom above the starting structure, with 29 atoms more than 0.7 Å from any starting site of their element, and 900 K gave a higher state too. F changed place at 1100 K without travelling far, whether by hops, by groups that turn or by a part that slid. S changed place at 900 and 1100 K without travelling far, whether by hops, by groups that turn or by a part that slid.

### Thermal motion

The atoms' paths were followed over the last 40 ps of each run.

The mean squared displacement of F, in Å²:

| Time (ps) | 300 K | 500 K | 700 K | 900 K | 1100 K |
| --- | --- | --- | --- | --- | --- |
| 0.05 | 0.051 | 0.086 | 0.120 | 0.160 | 0.194 |
| 0.10 | 0.081 | 0.136 | 0.195 | 0.261 | 0.326 |
| 0.15 | 0.088 | 0.150 | 0.220 | 0.298 | 0.385 |
| 0.25 | 0.083 | 0.141 | 0.217 | 0.300 | 0.416 |
| 0.45 | 0.073 | 0.131 | 0.205 | 0.286 | 0.430 |
| 0.75 | 0.073 | 0.126 | 0.194 | 0.279 | 0.440 |
| 1.35 | 0.077 | 0.134 | 0.200 | 0.279 | 0.457 |
| 2.30 | 0.074 | 0.128 | 0.193 | 0.282 | 0.480 |
| 4.00 | 0.074 | 0.123 | 0.199 | 0.278 | 0.514 |
| 6.00 | 0.071 | 0.123 | 0.198 | 0.281 | 0.537 |
| 8.00 | 0.071 | 0.123 | 0.193 | 0.286 | 0.585 |
| 10.00 | 0.071 | 0.126 | 0.196 | 0.286 | 0.626 |
| 12.00 | 0.071 | 0.130 | 0.195 | 0.273 | 0.672 |
| 14.00 | 0.071 | 0.130 | 0.180 | 0.287 | 0.707 |
| 16.00 | 0.072 | 0.129 | 0.194 | 0.264 | 0.725 |

The mean squared displacement of S, in Å²:

| Time (ps) | 300 K | 500 K | 700 K | 900 K | 1100 K |
| --- | --- | --- | --- | --- | --- |
| 0.05 | 0.035 | 0.057 | 0.081 | 0.109 | 0.133 |
| 0.10 | 0.085 | 0.142 | 0.206 | 0.278 | 0.344 |
| 0.15 | 0.125 | 0.218 | 0.324 | 0.442 | 0.558 |
| 0.25 | 0.172 | 0.325 | 0.505 | 0.746 | 0.973 |
| 0.45 | 0.136 | 0.298 | 0.483 | 0.906 | 1.288 |
| 0.75 | 0.102 | 0.204 | 0.363 | 0.811 | 1.306 |
| 1.35 | 0.134 | 0.263 | 0.387 | 0.792 | 1.473 |
| 2.30 | 0.124 | 0.237 | 0.361 | 0.856 | 1.702 |
| 4.00 | 0.121 | 0.234 | 0.414 | 0.957 | 2.127 |
| 6.00 | 0.120 | 0.231 | 0.401 | 1.075 | 2.504 |
| 8.00 | 0.122 | 0.258 | 0.384 | 1.121 | 2.838 |
| 10.00 | 0.115 | 0.259 | 0.384 | 1.206 | 3.041 |
| 12.00 | 0.117 | 0.260 | 0.393 | 1.217 | 3.404 |
| 14.00 | 0.125 | 0.242 | 0.408 | 1.230 | 3.524 |
| 16.00 | 0.122 | 0.288 | 0.428 | 1.207 | 3.970 |

The mean squared displacement of Ca, in Å²:

| Time (ps) | 300 K | 500 K | 700 K | 900 K | 1100 K |
| --- | --- | --- | --- | --- | --- |
| 0.05 | 0.032 | 0.054 | 0.076 | 0.100 | 0.123 |
| 0.10 | 0.056 | 0.097 | 0.142 | 0.197 | 0.253 |
| 0.15 | 0.059 | 0.102 | 0.155 | 0.220 | 0.302 |
| 0.25 | 0.058 | 0.102 | 0.159 | 0.226 | 0.331 |
| 0.45 | 0.052 | 0.096 | 0.153 | 0.219 | 0.349 |
| 0.75 | 0.051 | 0.091 | 0.142 | 0.212 | 0.350 |
| 1.35 | 0.055 | 0.097 | 0.148 | 0.211 | 0.361 |
| 2.30 | 0.053 | 0.093 | 0.143 | 0.214 | 0.379 |
| 4.00 | 0.053 | 0.088 | 0.148 | 0.213 | 0.405 |
| 6.00 | 0.048 | 0.088 | 0.147 | 0.208 | 0.413 |
| 8.00 | 0.049 | 0.087 | 0.146 | 0.215 | 0.438 |
| 10.00 | 0.050 | 0.093 | 0.149 | 0.207 | 0.452 |
| 12.00 | 0.049 | 0.096 | 0.143 | 0.211 | 0.485 |
| 14.00 | 0.049 | 0.090 | 0.132 | 0.214 | 0.467 |
| 16.00 | 0.046 | 0.091 | 0.149 | 0.205 | 0.493 |

The mean squared displacement of Sc, in Å²:

| Time (ps) | 300 K | 500 K | 700 K | 900 K | 1100 K |
| --- | --- | --- | --- | --- | --- |
| 0.05 | 0.020 | 0.034 | 0.049 | 0.065 | 0.080 |
| 0.10 | 0.034 | 0.058 | 0.085 | 0.113 | 0.145 |
| 0.15 | 0.041 | 0.069 | 0.105 | 0.139 | 0.185 |
| 0.25 | 0.043 | 0.073 | 0.117 | 0.155 | 0.220 |
| 0.45 | 0.037 | 0.068 | 0.110 | 0.145 | 0.228 |
| 0.75 | 0.035 | 0.062 | 0.100 | 0.140 | 0.229 |
| 1.35 | 0.040 | 0.068 | 0.107 | 0.139 | 0.233 |
| 2.30 | 0.038 | 0.064 | 0.100 | 0.140 | 0.240 |
| 4.00 | 0.037 | 0.061 | 0.106 | 0.135 | 0.261 |
| 6.00 | 0.034 | 0.060 | 0.110 | 0.135 | 0.259 |
| 8.00 | 0.035 | 0.061 | 0.100 | 0.142 | 0.270 |
| 10.00 | 0.035 | 0.063 | 0.103 | 0.142 | 0.272 |
| 12.00 | 0.036 | 0.066 | 0.103 | 0.134 | 0.279 |
| 14.00 | 0.034 | 0.065 | 0.087 | 0.135 | 0.267 |
| 16.00 | 0.033 | 0.066 | 0.107 | 0.133 | 0.290 |

The mean squared displacement of Cr, in Å²:

| Time (ps) | 300 K | 500 K | 700 K | 900 K | 1100 K |
| --- | --- | --- | --- | --- | --- |
| 0.05 | 0.016 | 0.026 | 0.038 | 0.051 | 0.062 |
| 0.10 | 0.031 | 0.050 | 0.074 | 0.096 | 0.120 |
| 0.15 | 0.040 | 0.065 | 0.099 | 0.128 | 0.162 |
| 0.25 | 0.044 | 0.070 | 0.113 | 0.145 | 0.195 |
| 0.45 | 0.035 | 0.063 | 0.105 | 0.132 | 0.198 |
| 0.75 | 0.035 | 0.058 | 0.096 | 0.129 | 0.195 |
| 1.35 | 0.038 | 0.064 | 0.100 | 0.124 | 0.189 |
| 2.30 | 0.036 | 0.058 | 0.092 | 0.125 | 0.192 |
| 4.00 | 0.035 | 0.054 | 0.097 | 0.120 | 0.198 |
| 6.00 | 0.032 | 0.055 | 0.100 | 0.125 | 0.190 |
| 8.00 | 0.032 | 0.058 | 0.093 | 0.123 | 0.214 |
| 10.00 | 0.034 | 0.057 | 0.093 | 0.124 | 0.221 |
| 12.00 | 0.033 | 0.063 | 0.088 | 0.116 | 0.222 |
| 14.00 | 0.034 | 0.062 | 0.076 | 0.129 | 0.223 |
| 16.00 | 0.034 | 0.062 | 0.097 | 0.120 | 0.222 |

U is the variance of an atom's position along one direction, for the atoms that kept to one site, with their mean position over each picosecond within 1 Å of it, and B = 8π²U is the thermal factor that diffraction would measure. Their errors are from the scatter among copies of one site, and from how far the run was off its temperature, and are doubled, since the copies don't move independently. The counts and the furthest move compare an atom's mean position in the last picosecond with that in the first, so they leave out vibration and fast turning. D is a sixth of the slope of the mean squared displacement, between a tenth and four tenths of the run. It is resolved if it's over three times its error, from resampling the atoms, and ten atoms went beyond 2 Å, or if it's over twice its error and five went beyond 6 Å. The element then diffuses if two went beyond 6 Å, and otherwise D is an upper limit. Short of that, it changes place if any atom went beyond 2 Å, and strays if over a quarter of its atoms didn't keep to one site. Otherwise it vibrates, off its site if half its atoms ended over 0.5 Å from any.

| T (K) | Element | Atoms | Kept one site | Median from a site (Å) | U (Å²) | B (Å²) | Over 2 Å | Over 6 Å | Furthest (Å) | D (cm²/s) | Verdict |
| --- | --- | --- | --- | --- | --- | --- | --- | --- | --- | --- | --- |
| 300 | F | 288 | 288 | 0.03 | 0.0121 ± 0.0001 | 0.96 ± 0.01 | 0 | 0 | 0.1 | not resolved | vibrates |
| 300 | S | 48 | 48 | 0.04 | 0.0204 ± 0.0005 | 1.61 ± 0.04 | 0 | 0 | 0.1 | not resolved | vibrates |
| 300 | Ca | 48 | 48 | 0.02 | 0.0084 ± 0.0001 | 0.67 ± 0.01 | 0 | 0 | 0.1 | not resolved | vibrates |
| 300 | Sc | 32 | 32 | 0.02 | 0.0059 ± 0.0001 | 0.47 ± 0.01 | 0 | 0 | 0.0 | not resolved | vibrates |
| 300 | Cr | 32 | 32 | 0.02 | 0.0057 ± 0.0001 | 0.45 ± 0.01 | 0 | 0 | 0.1 | not resolved | vibrates |
| 500 | F | 288 | 288 | 0.03 | 0.0211 ± 0.0003 | 1.66 ± 0.02 | 0 | 0 | 0.1 | not resolved | vibrates |
| 500 | S | 48 | 48 | 0.05 | 0.0403 ± 0.0012 | 3.18 ± 0.10 | 0 | 0 | 0.1 | not resolved | vibrates |
| 500 | Ca | 48 | 48 | 0.04 | 0.0151 ± 0.0003 | 1.19 ± 0.02 | 0 | 0 | 0.1 | not resolved | vibrates |
| 500 | Sc | 32 | 32 | 0.02 | 0.0103 ± 0.0002 | 0.82 ± 0.02 | 0 | 0 | 0.1 | not resolved | vibrates |
| 500 | Cr | 32 | 32 | 0.02 | 0.0096 ± 0.0002 | 0.76 ± 0.01 | 0 | 0 | 0.1 | not resolved | vibrates |
| 700 | F | 288 | 288 | 0.05 | 0.0322 ± 0.0002 | 2.54 ± 0.02 | 0 | 0 | 0.3 | not resolved | vibrates |
| 700 | S | 48 | 48 | 0.10 | 0.0653 ± 0.0017 | 5.16 ± 0.14 | 0 | 0 | 0.4 | not resolved | vibrates |
| 700 | Ca | 48 | 48 | 0.04 | 0.0235 ± 0.0004 | 1.85 ± 0.03 | 0 | 0 | 0.2 | not resolved | vibrates |
| 700 | Sc | 32 | 32 | 0.04 | 0.0165 ± 0.0003 | 1.30 ± 0.02 | 0 | 0 | 0.1 | not resolved | vibrates |
| 700 | Cr | 32 | 32 | 0.03 | 0.0155 ± 0.0003 | 1.23 ± 0.02 | 0 | 0 | 0.1 | not resolved | vibrates |
| 900 | F | 288 | 281 | 0.09 | 0.0461 ± 0.0008 | 3.64 ± 0.07 | 0 | 0 | 0.4 | not resolved | vibrates |
| 900 | S | 48 | 22 | 0.22 | 0.1135 ± 0.0068 | 8.96 ± 0.54 | 11 | 0 | 2.3 | at most 3.44e-7 ± 1.02e-7 | changes place |
| 900 | Ca | 48 | 47 | 0.09 | 0.0347 ± 0.0009 | 2.74 ± 0.07 | 0 | 0 | 0.6 | not resolved | vibrates |
| 900 | Sc | 32 | 32 | 0.06 | 0.0232 ± 0.0008 | 1.83 ± 0.06 | 0 | 0 | 0.2 | not resolved | vibrates |
| 900 | Cr | 32 | 32 | 0.06 | 0.0208 ± 0.0005 | 1.64 ± 0.04 | 0 | 0 | 0.1 | not resolved | vibrates |
| 1100 | F | 288 | 237 | 0.20 | 0.0676 ± 0.0011 | 5.33 ± 0.09 | 18 | 0 | 5.0 | at most 3.15e-7 ± 6.59e-8 | changes place |
| 1100 | S | 48 | 0 | 0.58 | none | none | 15 | 0 | 4.2 | at most 2.42e-6 ± 1.96e-7 | changes place |
| 1100 | Ca | 48 | 40 | 0.17 | 0.0542 ± 0.0025 | 4.28 ± 0.20 | 1 | 0 | 3.1 | not resolved | changes place |
| 1100 | Sc | 32 | 30 | 0.19 | 0.0398 ± 0.0034 | 3.14 ± 0.27 | 0 | 0 | 0.7 | not resolved | vibrates |
| 1100 | Cr | 32 | 31 | 0.14 | 0.0328 ± 0.0013 | 2.59 ± 0.11 | 0 | 0 | 1.0 | not resolved | vibrates |

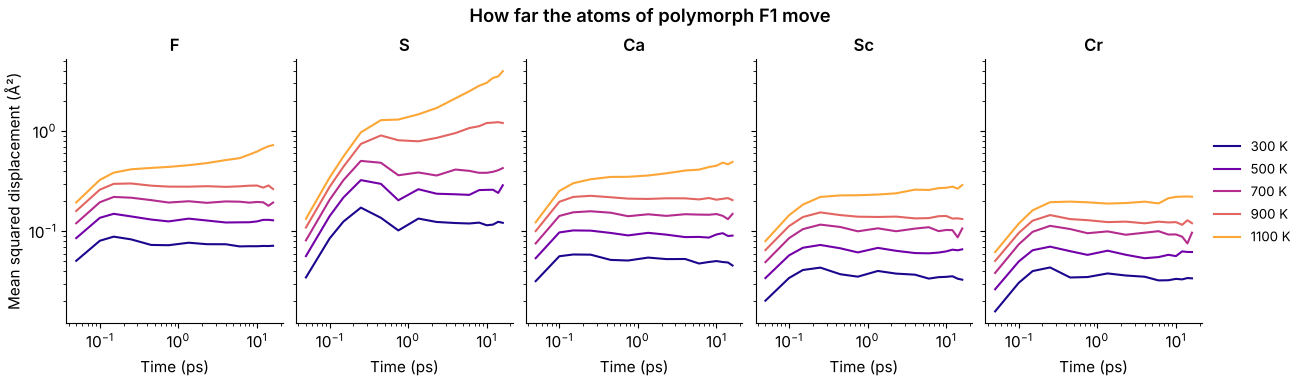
Each element's mean squared displacement against time in polymorph F1, with no defects put in. A level line is bounded motion, such as vibration or a group's turning, and one that keeps rising is hopping, diffusion or the sliding of layers or chains.

### Radial distributions

g(r) is the density of one element's atoms at a distance r from another's, over their mean density. It was gathered in the mean cell in steps of 0.05 Å, and is printed in steps of 0.1 Å from the first that isn't empty.

At 300 K:

| r (Å) | F–F | F–S | F–Ca | F–Sc | F–Cr | S–S | S–Ca | S–Sc | S–Cr | Ca–Ca | Ca–Sc | Ca–Cr | Sc–Sc | Sc–Cr | Cr–Cr |
| --- | --- | --- | --- | --- | --- | --- | --- | --- | --- | --- | --- | --- | --- | --- | --- |
| 1.75 | 0 | 0 | 0 | 0 | 0.28 | 0 | 0 | 0 | 0 | 0 | 0 | 0 | 0 | 0 | 0 |
| 1.85 | 0 | 0 | 0 | 0.47 | 11.72 | 0 | 0 | 0 | 0 | 0 | 0 | 0 | 0 | 0 | 0 |
| 1.95 | 0 | 0 | 0 | 7.31 | 15.32 | 9.94 | 0 | 0 | 0 | 0 | 0 | 0 | 0 | 0 | 0 |
| 2.05 | 0 | 0 | 0.13 | 13.14 | 2.36 | 32.48 | 0 | 0 | 0 | 0 | 0 | 0 | 0 | 0 | 0 |
| 2.15 | 0 | 0 | 2.34 | 5.29 | 0.11 | 9.45 | 0 | 0 | 0 | 0 | 0 | 0 | 0 | 0 | 0 |
| 2.25 | 0.01 | 0 | 6.42 | 0.88 | 0 | 0.26 | 0 | 0 | 0 | 0 | 0 | 0 | 0 | 0 | 0 |
| 2.35 | 0.22 | 0 | 7.08 | 0.11 | 0 | 0 | 0 | 0 | 0 | 0 | 0 | 0 | 0 | 0 | 0 |
| 2.45 | 1.09 | 0 | 4.47 | 0.01 | 0 | 0 | 0 | 0 | 0 | 0 | 0 | 0 | 0 | 0 | 0 |
| 2.55 | 2.62 | 0.01 | 2.08 | 0 | 0 | 0 | 0 | 0 | 0 | 0 | 0 | 0 | 0 | 0 | 0 |
| 2.65 | 3.82 | 0.09 | 0.85 | 0.01 | 0 | 0 | 0 | 0 | 0 | 0 | 0 | 0 | 0 | 0 | 0 |
| 2.75 | 3.61 | 0.33 | 0.33 | 0.02 | 0 | 0 | 0.01 | 0 | 0 | 0 | 0 | 0 | 0 | 0 | 0 |
| 2.85 | 2.66 | 0.60 | 0.16 | 0.03 | 0 | 0 | 0.07 | 0 | 0 | 0 | 0 | 0 | 0 | 0 | 0 |
| 2.95 | 1.94 | 0.84 | 0.14 | 0.05 | 0 | 0.13 | 0.44 | 0 | 0 | 0 | 0 | 0 | 0 | 0 | 0 |
| 3.05 | 1.47 | 0.82 | 0.14 | 0.08 | 0.02 | 2.37 | 1.07 | 0 | 0 | 0 | 0 | 0.01 | 0 | 0 | 0 |
| 3.15 | 1.13 | 0.80 | 0.21 | 0.14 | 0.12 | 7.38 | 1.06 | 0 | 0 | 0 | 0 | 0.23 | 0 | 0 | 0 |
| 3.25 | 0.82 | 0.81 | 0.27 | 0.24 | 0.35 | 8.82 | 0.87 | 0 | 0 | 0 | 0.03 | 1.21 | 0 | 0.01 | 0.02 |
| 3.35 | 0.62 | 0.91 | 0.33 | 0.47 | 0.52 | 6.00 | 0.73 | 0 | 0.05 | 0.14 | 0.62 | 1.55 | 0 | 0.01 | 0.56 |
| 3.45 | 0.55 | 0.90 | 0.41 | 0.71 | 0.84 | 3.79 | 0.48 | 0.01 | 0.25 | 1.43 | 3.28 | 1.92 | 0 | 0.25 | 4.85 |
| 3.55 | 0.54 | 0.93 | 0.50 | 1.04 | 1.07 | 2.64 | 0.51 | 0.02 | 0.71 | 3.24 | 5.68 | 1.99 | 0 | 1.18 | 6.36 |
| 3.65 | 0.52 | 0.85 | 0.55 | 1.16 | 1.24 | 1.44 | 0.72 | 0.08 | 1.04 | 4.01 | 4.51 | 2.04 | 0.05 | 3.07 | 1.45 |
| 3.75 | 0.74 | 0.78 | 0.75 | 1.21 | 1.40 | 0.60 | 0.72 | 0.42 | 1.06 | 3.27 | 2.88 | 3.68 | 0.28 | 7.25 | 0.06 |
| 3.85 | 0.92 | 0.66 | 0.94 | 1.13 | 1.51 | 0.20 | 0.66 | 0.84 | 0.72 | 1.92 | 2.57 | 6.10 | 2.34 | 9.22 | 0 |
| 3.95 | 0.81 | 0.59 | 1.22 | 1.16 | 1.46 | 0.37 | 0.73 | 1.24 | 0.64 | 1.28 | 4.58 | 5.53 | 4.40 | 4.04 | 0 |
| 4.05 | 0.79 | 0.56 | 1.32 | 1.20 | 1.17 | 1.05 | 0.69 | 1.96 | 0.76 | 1.10 | 6.48 | 3.53 | 2.98 | 0.52 | 0 |
| 4.15 | 0.77 | 0.53 | 1.26 | 1.17 | 0.93 | 1.69 | 0.65 | 2.06 | 1.19 | 1.09 | 3.86 | 1.72 | 0.43 | 0.05 | 0 |
| 4.25 | 0.81 | 0.63 | 1.12 | 1.13 | 0.86 | 1.91 | 0.66 | 2.18 | 1.54 | 1.35 | 0.97 | 0.64 | 0.01 | 0 | 0 |
| 4.35 | 0.91 | 0.72 | 1.07 | 1.32 | 0.98 | 1.57 | 0.60 | 1.54 | 1.39 | 1.48 | 0.13 | 0.13 | 0 | 0.03 | 0 |
| 4.45 | 0.96 | 0.83 | 1.09 | 1.51 | 1.32 | 1.19 | 0.86 | 1.08 | 1.01 | 1.00 | 0.02 | 0.10 | 0.01 | 0.06 | 0 |
| 4.55 | 0.97 | 0.91 | 1.35 | 1.60 | 1.61 | 0.81 | 0.77 | 0.64 | 0.75 | 0.46 | 0.03 | 0.30 | 0.05 | 0.32 | 0 |
| 4.65 | 0.96 | 0.96 | 1.59 | 1.45 | 1.38 | 0.76 | 0.82 | 0.64 | 0.66 | 0.17 | 0.09 | 0.40 | 0.58 | 0.85 | 0 |
| 4.75 | 1.01 | 1.01 | 1.71 | 1.32 | 1.06 | 0.79 | 0.79 | 0.70 | 0.92 | 0.14 | 0.22 | 0.32 | 1.25 | 1.22 | 0 |
| 4.85 | 1.03 | 1.12 | 1.73 | 1.07 | 0.96 | 0.66 | 0.92 | 0.82 | 1.48 | 0.32 | 0.36 | 0.13 | 1.12 | 1.31 | 0 |
| 4.95 | 1.10 | 1.18 | 1.52 | 0.90 | 0.99 | 0.72 | 1.16 | 1.16 | 1.73 | 0.51 | 0.30 | 0.05 | 0.46 | 1.67 | 0.04 |
| 5.05 | 1.19 | 1.19 | 1.21 | 0.75 | 0.86 | 0.74 | 1.39 | 1.36 | 1.76 | 0.33 | 0.23 | 0.04 | 0.11 | 1.25 | 0.37 |
| 5.15 | 1.30 | 1.13 | 1.04 | 0.67 | 0.69 | 0.90 | 1.47 | 1.53 | 1.71 | 0.12 | 0.45 | 0.30 | 0.12 | 0.87 | 1.17 |
| 5.25 | 1.35 | 1.16 | 0.97 | 0.53 | 0.75 | 1.02 | 1.29 | 1.46 | 1.46 | 0.03 | 0.73 | 0.62 | 0.71 | 0.59 | 1.24 |
| 5.35 | 1.35 | 1.13 | 0.91 | 0.56 | 0.79 | 0.95 | 1.16 | 1.13 | 1.31 | 0 | 0.85 | 0.80 | 1.79 | 0.24 | 0.95 |
| 5.45 | 1.29 | 1.12 | 0.86 | 0.72 | 0.75 | 0.65 | 0.94 | 0.95 | 1.18 | 0.01 | 0.80 | 1.07 | 1.97 | 0.07 | 1.45 |
| 5.55 | 1.17 | 1.08 | 0.86 | 1.03 | 0.90 | 0.56 | 0.79 | 0.88 | 0.86 | 0.09 | 0.51 | 1.13 | 0.87 | 0.21 | 1.59 |
| 5.65 | 1.05 | 1.04 | 0.91 | 1.47 | 1.18 | 0.44 | 0.73 | 0.83 | 0.86 | 0.33 | 0.34 | 1.11 | 0.16 | 1.03 | 1.16 |
| 5.75 | 0.88 | 1.06 | 0.99 | 1.57 | 1.27 | 0.55 | 0.68 | 0.92 | 0.75 | 0.78 | 0.35 | 1.24 | 0 | 1.94 | 0.38 |
| 5.85 | 0.76 | 1.05 | 0.98 | 1.37 | 1.12 | 0.63 | 0.74 | 0.95 | 0.88 | 1.12 | 0.59 | 1.12 | 0 | 1.99 | 0.07 |
| 5.95 | 0.69 | 0.99 | 0.84 | 1.04 | 0.94 | 0.47 | 0.63 | 0.88 | 1.23 | 1.13 | 0.84 | 0.66 | 0 | 0.88 | 0 |

At 500 K:

| r (Å) | F–F | F–S | F–Ca | F–Sc | F–Cr | S–S | S–Ca | S–Sc | S–Cr | Ca–Ca | Ca–Sc | Ca–Cr | Sc–Sc | Sc–Cr | Cr–Cr |
| --- | --- | --- | --- | --- | --- | --- | --- | --- | --- | --- | --- | --- | --- | --- | --- |
| 1.75 | 0 | 0 | 0 | 0.01 | 0.88 | 0 | 0 | 0 | 0 | 0 | 0 | 0 | 0 | 0 | 0 |
| 1.85 | 0 | 0 | 0 | 0.95 | 11.46 | 0.13 | 0 | 0 | 0 | 0 | 0 | 0 | 0 | 0 | 0 |
| 1.95 | 0 | 0 | 0.01 | 7.43 | 13.62 | 10.32 | 0 | 0 | 0 | 0 | 0 | 0 | 0 | 0 | 0 |
| 2.05 | 0 | 0 | 0.38 | 11.32 | 3.50 | 29.65 | 0 | 0 | 0 | 0 | 0 | 0 | 0 | 0 | 0 |
| 2.15 | 0 | 0 | 2.93 | 5.69 | 0.40 | 11.23 | 0 | 0 | 0 | 0 | 0 | 0 | 0 | 0 | 0 |
| 2.25 | 0.04 | 0 | 6.10 | 1.49 | 0.04 | 0.78 | 0 | 0 | 0 | 0 | 0 | 0 | 0 | 0 | 0 |
| 2.35 | 0.36 | 0 | 5.97 | 0.31 | 0 | 0.10 | 0 | 0 | 0 | 0 | 0 | 0 | 0 | 0 | 0 |
| 2.45 | 1.30 | 0 | 4.20 | 0.07 | 0 | 0 | 0 | 0 | 0 | 0 | 0 | 0 | 0 | 0 | 0 |
| 2.55 | 2.63 | 0.04 | 2.20 | 0.02 | 0 | 0 | 0 | 0 | 0 | 0 | 0 | 0 | 0 | 0 | 0 |
| 2.65 | 3.48 | 0.15 | 1.15 | 0.02 | 0 | 0 | 0.01 | 0 | 0 | 0 | 0 | 0 | 0 | 0 | 0 |
| 2.75 | 3.34 | 0.35 | 0.57 | 0.03 | 0 | 0 | 0.01 | 0 | 0 | 0 | 0 | 0 | 0 | 0 | 0 |
| 2.85 | 2.67 | 0.57 | 0.30 | 0.03 | 0 | 0.02 | 0.14 | 0 | 0 | 0 | 0 | 0 | 0 | 0 | 0 |
| 2.95 | 1.96 | 0.70 | 0.21 | 0.06 | 0.01 | 0.39 | 0.41 | 0 | 0 | 0 | 0 | 0 | 0 | 0 | 0 |
| 3.05 | 1.50 | 0.86 | 0.19 | 0.09 | 0.06 | 2.69 | 0.82 | 0 | 0 | 0 | 0 | 0.04 | 0 | 0 | 0 |
| 3.15 | 1.16 | 0.81 | 0.20 | 0.12 | 0.16 | 7.12 | 0.92 | 0 | 0.01 | 0.01 | 0 | 0.33 | 0 | 0 | 0 |
| 3.25 | 0.90 | 0.81 | 0.28 | 0.27 | 0.33 | 8.07 | 0.87 | 0 | 0.03 | 0.03 | 0.12 | 1.03 | 0 | 0.01 | 0.04 |
| 3.35 | 0.68 | 0.85 | 0.33 | 0.46 | 0.57 | 5.89 | 0.76 | 0.01 | 0.12 | 0.37 | 0.94 | 1.58 | 0 | 0.09 | 1.35 |
| 3.45 | 0.59 | 0.86 | 0.42 | 0.66 | 0.80 | 3.63 | 0.63 | 0.03 | 0.33 | 1.55 | 2.89 | 1.85 | 0.02 | 0.36 | 4.38 |
| 3.55 | 0.53 | 0.88 | 0.48 | 0.93 | 1.02 | 2.41 | 0.50 | 0.08 | 0.54 | 2.75 | 4.91 | 1.96 | 0 | 1.14 | 5.29 |
| 3.65 | 0.53 | 0.83 | 0.64 | 1.18 | 1.19 | 1.66 | 0.62 | 0.18 | 1.00 | 3.49 | 4.47 | 2.33 | 0.16 | 2.90 | 2.06 |
| 3.75 | 0.76 | 0.79 | 0.78 | 1.26 | 1.43 | 0.91 | 0.58 | 0.45 | 1.03 | 3.17 | 3.47 | 3.75 | 0.62 | 6.73 | 0.25 |
| 3.85 | 0.90 | 0.70 | 0.94 | 1.18 | 1.35 | 0.60 | 0.76 | 0.87 | 0.88 | 2.23 | 3.30 | 5.42 | 2.19 | 8.37 | 0 |
| 3.95 | 0.82 | 0.63 | 1.16 | 1.18 | 1.38 | 0.68 | 0.75 | 1.32 | 0.79 | 1.55 | 4.27 | 5.31 | 3.69 | 4.69 | 0 |
| 4.05 | 0.78 | 0.62 | 1.21 | 1.14 | 1.22 | 0.95 | 0.70 | 1.70 | 0.88 | 1.31 | 5.33 | 3.41 | 2.62 | 1.17 | 0 |
| 4.15 | 0.82 | 0.61 | 1.22 | 1.13 | 1.05 | 1.52 | 0.65 | 2.03 | 1.03 | 1.28 | 3.64 | 1.93 | 1.03 | 0.17 | 0 |
| 4.25 | 0.82 | 0.63 | 1.14 | 1.18 | 0.97 | 1.79 | 0.62 | 1.77 | 1.28 | 1.26 | 1.71 | 0.99 | 0.21 | 0.02 | 0 |
| 4.35 | 0.86 | 0.71 | 1.07 | 1.29 | 1.00 | 1.59 | 0.71 | 1.57 | 1.28 | 1.19 | 0.49 | 0.42 | 0.04 | 0.03 | 0 |
| 4.45 | 0.96 | 0.79 | 1.14 | 1.42 | 1.30 | 1.18 | 0.75 | 1.06 | 1.08 | 1.02 | 0.13 | 0.21 | 0.02 | 0.10 | 0 |
| 4.55 | 0.94 | 0.88 | 1.35 | 1.54 | 1.46 | 1.04 | 0.88 | 0.80 | 0.94 | 0.49 | 0.07 | 0.20 | 0.18 | 0.38 | 0 |
| 4.65 | 0.96 | 0.93 | 1.54 | 1.46 | 1.31 | 0.71 | 0.85 | 0.80 | 1.00 | 0.33 | 0.13 | 0.34 | 0.53 | 0.66 | 0 |
| 4.75 | 1.01 | 0.97 | 1.69 | 1.33 | 1.09 | 0.63 | 0.90 | 0.76 | 1.18 | 0.30 | 0.22 | 0.28 | 0.99 | 1.16 | 0 |
| 4.85 | 1.06 | 1.10 | 1.68 | 1.12 | 1.02 | 0.68 | 0.89 | 0.86 | 1.25 | 0.35 | 0.23 | 0.19 | 0.98 | 1.30 | 0.01 |
| 4.95 | 1.11 | 1.12 | 1.49 | 0.97 | 0.97 | 0.75 | 1.10 | 1.11 | 1.57 | 0.33 | 0.25 | 0.10 | 0.57 | 1.55 | 0.06 |
| 5.05 | 1.20 | 1.18 | 1.27 | 0.81 | 0.84 | 0.78 | 1.36 | 1.33 | 1.60 | 0.29 | 0.33 | 0.12 | 0.24 | 1.40 | 0.47 |
| 5.15 | 1.27 | 1.15 | 1.09 | 0.67 | 0.80 | 0.96 | 1.30 | 1.41 | 1.50 | 0.13 | 0.49 | 0.28 | 0.23 | 0.90 | 0.97 |
| 5.25 | 1.30 | 1.18 | 0.97 | 0.57 | 0.77 | 0.94 | 1.15 | 1.36 | 1.42 | 0.07 | 0.69 | 0.48 | 0.74 | 0.61 | 0.97 |
| 5.35 | 1.32 | 1.15 | 0.89 | 0.60 | 0.80 | 0.80 | 1.19 | 1.18 | 1.32 | 0.03 | 0.75 | 0.82 | 1.50 | 0.25 | 0.99 |
| 5.45 | 1.27 | 1.11 | 0.87 | 0.76 | 0.77 | 0.62 | 0.92 | 1.00 | 1.25 | 0.04 | 0.74 | 0.96 | 1.69 | 0.16 | 1.43 |
| 5.55 | 1.18 | 1.07 | 0.90 | 1.01 | 0.88 | 0.65 | 0.86 | 0.91 | 1.04 | 0.13 | 0.57 | 1.25 | 1.00 | 0.28 | 1.48 |
| 5.65 | 1.05 | 1.10 | 0.94 | 1.34 | 1.06 | 0.54 | 0.84 | 0.90 | 1.01 | 0.34 | 0.43 | 1.18 | 0.40 | 0.98 | 1.13 |
| 5.75 | 0.91 | 1.05 | 0.95 | 1.46 | 1.23 | 0.57 | 0.76 | 0.92 | 0.86 | 0.70 | 0.38 | 1.09 | 0.11 | 1.75 | 0.60 |
| 5.85 | 0.81 | 1.05 | 0.94 | 1.32 | 1.16 | 0.63 | 0.70 | 0.94 | 0.93 | 0.97 | 0.61 | 1.05 | 0.01 | 1.68 | 0.21 |
| 5.95 | 0.73 | 1.02 | 0.88 | 1.13 | 0.98 | 0.51 | 0.70 | 0.94 | 1.10 | 1.00 | 0.74 | 0.78 | 0 | 1.17 | 0.06 |

At 700 K:

| r (Å) | F–F | F–S | F–Ca | F–Sc | F–Cr | S–S | S–Ca | S–Sc | S–Cr | Ca–Ca | Ca–Sc | Ca–Cr | Sc–Sc | Sc–Cr | Cr–Cr |
| --- | --- | --- | --- | --- | --- | --- | --- | --- | --- | --- | --- | --- | --- | --- | --- |
| 1.65 | 0 | 0 | 0 | 0 | 0.01 | 0 | 0 | 0 | 0 | 0 | 0 | 0 | 0 | 0 | 0 |
| 1.75 | 0 | 0 | 0 | 0.03 | 1.45 | 0 | 0 | 0 | 0 | 0 | 0 | 0 | 0 | 0 | 0 |
| 1.85 | 0 | 0 | 0 | 1.42 | 10.57 | 0.50 | 0 | 0 | 0 | 0 | 0 | 0 | 0 | 0 | 0 |
| 1.95 | 0 | 0 | 0.04 | 7.36 | 12.65 | 11.51 | 0 | 0 | 0 | 0 | 0 | 0 | 0 | 0 | 0 |
| 2.05 | 0 | 0 | 0.72 | 10.25 | 4.38 | 27.12 | 0 | 0 | 0 | 0 | 0 | 0 | 0 | 0 | 0 |
| 2.15 | 0.01 | 0 | 3.03 | 5.65 | 0.73 | 11.58 | 0 | 0 | 0 | 0 | 0 | 0 | 0 | 0 | 0 |
| 2.25 | 0.08 | 0 | 5.43 | 2.05 | 0.15 | 1.71 | 0 | 0 | 0 | 0 | 0 | 0 | 0 | 0 | 0 |
| 2.35 | 0.51 | 0 | 5.62 | 0.47 | 0.02 | 0.24 | 0 | 0 | 0 | 0 | 0 | 0 | 0 | 0 | 0 |
| 2.45 | 1.41 | 0.02 | 4.00 | 0.17 | 0.01 | 0 | 0 | 0 | 0 | 0 | 0 | 0 | 0 | 0 | 0 |
| 2.55 | 2.52 | 0.06 | 2.32 | 0.05 | 0 | 0 | 0 | 0 | 0 | 0 | 0 | 0 | 0 | 0 | 0 |
| 2.65 | 3.24 | 0.17 | 1.31 | 0.02 | 0 | 0 | 0.01 | 0 | 0 | 0 | 0 | 0 | 0 | 0 | 0 |
| 2.75 | 3.13 | 0.34 | 0.72 | 0.04 | 0 | 0 | 0.06 | 0 | 0 | 0 | 0 | 0 | 0 | 0 | 0 |
| 2.85 | 2.61 | 0.55 | 0.44 | 0.04 | 0 | 0.09 | 0.23 | 0 | 0 | 0 | 0 | 0 | 0 | 0 | 0 |
| 2.95 | 2.06 | 0.72 | 0.30 | 0.07 | 0.02 | 0.96 | 0.47 | 0 | 0 | 0 | 0 | 0.02 | 0 | 0 | 0 |
| 3.05 | 1.53 | 0.79 | 0.24 | 0.09 | 0.07 | 3.50 | 0.69 | 0 | 0.01 | 0.01 | 0 | 0.07 | 0 | 0 | 0 |
| 3.15 | 1.19 | 0.79 | 0.25 | 0.17 | 0.20 | 6.44 | 0.74 | 0 | 0.01 | 0 | 0.02 | 0.33 | 0 | 0.02 | 0 |
| 3.25 | 0.94 | 0.82 | 0.29 | 0.30 | 0.33 | 7.42 | 0.77 | 0 | 0.05 | 0.10 | 0.22 | 0.92 | 0 | 0 | 0.14 |
| 3.35 | 0.76 | 0.87 | 0.33 | 0.43 | 0.52 | 5.72 | 0.69 | 0.01 | 0.10 | 0.37 | 1.17 | 1.58 | 0 | 0.17 | 1.32 |
| 3.45 | 0.60 | 0.85 | 0.42 | 0.69 | 0.81 | 3.41 | 0.74 | 0.05 | 0.25 | 1.33 | 2.78 | 1.78 | 0 | 0.59 | 3.92 |
| 3.55 | 0.55 | 0.82 | 0.51 | 0.90 | 0.98 | 2.44 | 0.59 | 0.15 | 0.57 | 2.69 | 4.28 | 1.93 | 0.07 | 1.11 | 4.65 |
| 3.65 | 0.57 | 0.78 | 0.66 | 1.03 | 1.16 | 1.73 | 0.57 | 0.27 | 0.74 | 3.30 | 4.25 | 2.52 | 0.23 | 3.08 | 2.78 |
| 3.75 | 0.76 | 0.76 | 0.79 | 1.15 | 1.33 | 1.01 | 0.65 | 0.56 | 1.03 | 2.81 | 3.69 | 3.69 | 0.67 | 5.86 | 0.55 |
| 3.85 | 0.87 | 0.67 | 0.95 | 1.20 | 1.44 | 0.91 | 0.66 | 0.83 | 0.97 | 2.48 | 3.78 | 4.98 | 1.92 | 7.46 | 0.07 |
| 3.95 | 0.85 | 0.68 | 1.07 | 1.23 | 1.29 | 0.99 | 0.71 | 1.07 | 1.02 | 1.92 | 4.19 | 5.00 | 3.09 | 5.11 | 0 |
| 4.05 | 0.83 | 0.68 | 1.16 | 1.14 | 1.22 | 1.09 | 0.70 | 1.46 | 1.02 | 1.41 | 4.47 | 3.65 | 2.50 | 1.82 | 0 |
| 4.15 | 0.80 | 0.66 | 1.17 | 1.16 | 1.10 | 1.50 | 0.72 | 1.61 | 1.04 | 1.30 | 3.72 | 2.31 | 1.47 | 0.45 | 0 |
| 4.25 | 0.80 | 0.68 | 1.12 | 1.17 | 1.02 | 1.59 | 0.79 | 1.75 | 1.11 | 1.18 | 2.13 | 1.04 | 0.49 | 0.12 | 0 |
| 4.35 | 0.87 | 0.72 | 1.11 | 1.32 | 1.09 | 1.45 | 0.74 | 1.43 | 1.12 | 1.18 | 0.78 | 0.44 | 0.10 | 0.08 | 0 |
| 4.45 | 0.91 | 0.79 | 1.18 | 1.41 | 1.21 | 1.13 | 0.75 | 1.33 | 1.06 | 0.90 | 0.28 | 0.31 | 0.06 | 0.14 | 0 |
| 4.55 | 0.96 | 0.82 | 1.33 | 1.54 | 1.34 | 1.00 | 0.78 | 1.11 | 0.99 | 0.62 | 0.15 | 0.28 | 0.27 | 0.41 | 0 |
| 4.65 | 0.96 | 0.92 | 1.51 | 1.43 | 1.34 | 0.81 | 0.90 | 0.93 | 1.07 | 0.41 | 0.14 | 0.25 | 0.51 | 0.61 | 0 |
| 4.75 | 1.01 | 0.97 | 1.62 | 1.27 | 1.16 | 0.66 | 1.01 | 0.94 | 1.10 | 0.30 | 0.18 | 0.29 | 0.72 | 0.95 | 0.01 |
| 4.85 | 1.06 | 1.06 | 1.61 | 1.10 | 1.03 | 0.68 | 1.00 | 0.98 | 1.42 | 0.27 | 0.22 | 0.21 | 0.75 | 1.26 | 0.04 |
| 4.95 | 1.13 | 1.12 | 1.47 | 0.97 | 0.92 | 0.70 | 1.08 | 1.04 | 1.38 | 0.30 | 0.30 | 0.16 | 0.61 | 1.32 | 0.12 |
| 5.05 | 1.19 | 1.14 | 1.32 | 0.83 | 0.86 | 0.89 | 1.08 | 1.18 | 1.46 | 0.27 | 0.33 | 0.21 | 0.43 | 1.42 | 0.50 |
| 5.15 | 1.22 | 1.17 | 1.14 | 0.73 | 0.78 | 0.84 | 1.19 | 1.17 | 1.36 | 0.19 | 0.40 | 0.30 | 0.51 | 1.04 | 0.74 |
| 5.25 | 1.29 | 1.10 | 1.01 | 0.66 | 0.81 | 0.92 | 1.10 | 1.25 | 1.35 | 0.09 | 0.52 | 0.51 | 0.82 | 0.65 | 0.88 |
| 5.35 | 1.28 | 1.16 | 0.93 | 0.67 | 0.82 | 0.87 | 1.05 | 1.20 | 1.38 | 0.11 | 0.73 | 0.72 | 1.29 | 0.35 | 1.02 |
| 5.45 | 1.25 | 1.10 | 0.86 | 0.79 | 0.83 | 0.65 | 0.99 | 1.11 | 1.34 | 0.07 | 0.71 | 0.92 | 1.36 | 0.32 | 1.48 |
| 5.55 | 1.17 | 1.10 | 0.91 | 1.01 | 0.89 | 0.63 | 0.95 | 1.06 | 1.10 | 0.19 | 0.65 | 1.11 | 1.13 | 0.45 | 1.30 |
| 5.65 | 1.06 | 1.08 | 0.96 | 1.23 | 1.03 | 0.60 | 0.87 | 0.94 | 1.04 | 0.42 | 0.47 | 1.11 | 0.50 | 0.80 | 1.08 |
| 5.75 | 0.94 | 1.08 | 0.95 | 1.34 | 1.12 | 0.61 | 0.86 | 0.93 | 0.99 | 0.63 | 0.54 | 1.12 | 0.18 | 1.43 | 0.74 |
| 5.85 | 0.85 | 1.03 | 0.94 | 1.27 | 1.14 | 0.60 | 0.75 | 0.95 | 1.05 | 0.85 | 0.58 | 1.01 | 0.07 | 1.59 | 0.36 |
| 5.95 | 0.78 | 1.05 | 0.90 | 1.16 | 1.03 | 0.56 | 0.76 | 0.89 | 1.17 | 0.90 | 0.72 | 0.90 | 0.02 | 1.30 | 0.14 |

At 900 K:

| r (Å) | F–F | F–S | F–Ca | F–Sc | F–Cr | S–S | S–Ca | S–Sc | S–Cr | Ca–Ca | Ca–Sc | Ca–Cr | Sc–Sc | Sc–Cr | Cr–Cr |
| --- | --- | --- | --- | --- | --- | --- | --- | --- | --- | --- | --- | --- | --- | --- | --- |
| 1.65 | 0 | 0 | 0 | 0 | 0.02 | 0 | 0 | 0 | 0 | 0 | 0 | 0 | 0 | 0 | 0 |
| 1.75 | 0 | 0 | 0 | 0.08 | 1.88 | 0 | 0 | 0 | 0 | 0 | 0 | 0 | 0 | 0 | 0 |
| 1.85 | 0 | 0 | 0 | 1.75 | 10.32 | 1.18 | 0 | 0 | 0 | 0 | 0 | 0 | 0 | 0 | 0 |
| 1.95 | 0 | 0 | 0.07 | 7.40 | 11.28 | 12.95 | 0 | 0 | 0 | 0 | 0 | 0 | 0 | 0 | 0 |
| 2.05 | 0 | 0 | 0.99 | 9.11 | 4.94 | 22.88 | 0 | 0 | 0 | 0 | 0 | 0 | 0 | 0 | 0 |
| 2.15 | 0.03 | 0 | 3.30 | 5.58 | 1.35 | 12.45 | 0 | 0 | 0 | 0 | 0 | 0 | 0 | 0 | 0 |
| 2.25 | 0.16 | 0 | 4.98 | 2.31 | 0.28 | 3.18 | 0 | 0 | 0 | 0 | 0 | 0 | 0 | 0 | 0 |
| 2.35 | 0.63 | 0.01 | 4.86 | 0.90 | 0.07 | 0.41 | 0 | 0 | 0 | 0 | 0 | 0 | 0 | 0 | 0 |
| 2.45 | 1.47 | 0.04 | 3.81 | 0.29 | 0.01 | 0.08 | 0 | 0 | 0 | 0 | 0 | 0 | 0 | 0 | 0 |
| 2.55 | 2.39 | 0.11 | 2.30 | 0.11 | 0.01 | 0.01 | 0 | 0 | 0 | 0 | 0 | 0 | 0 | 0 | 0 |
| 2.65 | 2.95 | 0.21 | 1.47 | 0.06 | 0 | 0 | 0.03 | 0 | 0 | 0 | 0 | 0 | 0 | 0 | 0 |
| 2.75 | 3.04 | 0.38 | 0.89 | 0.05 | 0 | 0.09 | 0.08 | 0 | 0 | 0 | 0 | 0 | 0 | 0 | 0 |
| 2.85 | 2.61 | 0.55 | 0.61 | 0.06 | 0.01 | 0.56 | 0.26 | 0 | 0 | 0 | 0 | 0 | 0 | 0 | 0 |
| 2.95 | 2.03 | 0.64 | 0.44 | 0.06 | 0.03 | 1.32 | 0.37 | 0.01 | 0.02 | 0 | 0 | 0.01 | 0 | 0 | 0 |
| 3.05 | 1.58 | 0.77 | 0.34 | 0.13 | 0.09 | 3.28 | 0.50 | 0.01 | 0.02 | 0 | 0.01 | 0.08 | 0 | 0 | 0 |
| 3.15 | 1.25 | 0.86 | 0.34 | 0.18 | 0.19 | 5.64 | 0.66 | 0.01 | 0.01 | 0.03 | 0.06 | 0.37 | 0 | 0 | 0 |
| 3.25 | 0.97 | 0.81 | 0.34 | 0.34 | 0.36 | 6.19 | 0.66 | 0.02 | 0.05 | 0.08 | 0.32 | 0.88 | 0 | 0.06 | 0.24 |
| 3.35 | 0.79 | 0.82 | 0.39 | 0.44 | 0.54 | 5.16 | 0.60 | 0.09 | 0.19 | 0.33 | 1.03 | 1.42 | 0 | 0.16 | 1.03 |
| 3.45 | 0.66 | 0.80 | 0.48 | 0.65 | 0.78 | 3.32 | 0.54 | 0.16 | 0.35 | 1.21 | 2.34 | 1.90 | 0.04 | 0.41 | 2.86 |
| 3.55 | 0.59 | 0.78 | 0.56 | 0.82 | 0.97 | 2.17 | 0.62 | 0.22 | 0.55 | 2.44 | 3.85 | 2.21 | 0.08 | 1.25 | 4.02 |
| 3.65 | 0.59 | 0.75 | 0.66 | 0.99 | 1.07 | 1.57 | 0.61 | 0.39 | 0.80 | 2.78 | 3.80 | 2.67 | 0.35 | 3.09 | 3.57 |
| 3.75 | 0.74 | 0.76 | 0.77 | 1.10 | 1.34 | 1.30 | 0.68 | 0.68 | 0.93 | 2.77 | 3.94 | 3.61 | 0.98 | 5.70 | 1.18 |
| 3.85 | 0.84 | 0.74 | 0.92 | 1.16 | 1.32 | 1.47 | 0.72 | 0.85 | 1.00 | 2.57 | 4.10 | 4.67 | 2.00 | 6.51 | 0.36 |
| 3.95 | 0.87 | 0.71 | 0.99 | 1.14 | 1.32 | 1.45 | 0.72 | 1.13 | 1.00 | 2.16 | 4.25 | 4.68 | 2.43 | 4.94 | 0.08 |
| 4.05 | 0.83 | 0.69 | 1.08 | 1.16 | 1.22 | 1.37 | 0.76 | 1.26 | 1.07 | 1.81 | 4.33 | 3.51 | 2.38 | 2.49 | 0 |
| 4.15 | 0.82 | 0.69 | 1.15 | 1.16 | 1.12 | 1.52 | 0.77 | 1.24 | 1.14 | 1.32 | 3.59 | 2.28 | 1.41 | 0.86 | 0 |
| 4.25 | 0.80 | 0.72 | 1.13 | 1.14 | 1.10 | 1.47 | 0.90 | 1.30 | 1.14 | 1.28 | 2.32 | 1.42 | 0.72 | 0.32 | 0 |
| 4.35 | 0.84 | 0.76 | 1.13 | 1.27 | 1.07 | 1.46 | 0.88 | 1.36 | 1.38 | 1.09 | 1.17 | 0.72 | 0.26 | 0.23 | 0 |
| 4.45 | 0.89 | 0.81 | 1.18 | 1.46 | 1.17 | 1.18 | 0.96 | 1.25 | 1.29 | 0.93 | 0.56 | 0.38 | 0.20 | 0.17 | 0 |
| 4.55 | 0.93 | 0.82 | 1.31 | 1.48 | 1.28 | 1.17 | 0.90 | 1.17 | 1.03 | 0.59 | 0.31 | 0.31 | 0.38 | 0.37 | 0 |
| 4.65 | 0.96 | 0.90 | 1.43 | 1.41 | 1.24 | 0.89 | 0.99 | 1.17 | 1.12 | 0.51 | 0.19 | 0.27 | 0.38 | 0.63 | 0 |
| 4.75 | 1.01 | 1.01 | 1.51 | 1.32 | 1.22 | 0.86 | 1.01 | 1.08 | 1.19 | 0.37 | 0.20 | 0.25 | 0.72 | 0.75 | 0 |
| 4.85 | 1.07 | 1.02 | 1.53 | 1.18 | 1.07 | 0.85 | 1.00 | 1.12 | 1.16 | 0.33 | 0.24 | 0.20 | 0.72 | 0.98 | 0.11 |
| 4.95 | 1.12 | 1.08 | 1.46 | 1.00 | 0.95 | 0.81 | 1.02 | 1.05 | 1.13 | 0.30 | 0.25 | 0.21 | 0.60 | 1.25 | 0.17 |
| 5.05 | 1.18 | 1.06 | 1.31 | 0.84 | 0.91 | 0.78 | 0.98 | 1.13 | 1.23 | 0.31 | 0.28 | 0.22 | 0.46 | 1.22 | 0.36 |
| 5.15 | 1.24 | 1.08 | 1.20 | 0.73 | 0.81 | 0.59 | 0.92 | 1.22 | 1.25 | 0.16 | 0.38 | 0.32 | 0.54 | 1.16 | 0.69 |
| 5.25 | 1.25 | 1.13 | 1.03 | 0.70 | 0.77 | 0.75 | 0.94 | 1.20 | 1.33 | 0.17 | 0.53 | 0.53 | 0.83 | 0.76 | 1.08 |
| 5.35 | 1.26 | 1.13 | 0.97 | 0.71 | 0.82 | 0.68 | 0.92 | 1.14 | 1.22 | 0.10 | 0.54 | 0.70 | 0.95 | 0.61 | 1.18 |
| 5.45 | 1.23 | 1.12 | 0.95 | 0.80 | 0.86 | 0.72 | 0.88 | 1.10 | 1.23 | 0.14 | 0.62 | 0.85 | 1.30 | 0.41 | 1.33 |
| 5.55 | 1.17 | 1.13 | 0.92 | 0.97 | 0.92 | 0.72 | 0.96 | 1.02 | 1.27 | 0.25 | 0.60 | 0.86 | 1.06 | 0.52 | 1.27 |
| 5.65 | 1.06 | 1.13 | 0.96 | 1.16 | 0.98 | 0.69 | 0.90 | 1.06 | 1.13 | 0.42 | 0.64 | 1.04 | 0.66 | 0.79 | 0.98 |
| 5.75 | 0.97 | 1.09 | 0.97 | 1.25 | 1.11 | 0.69 | 0.88 | 1.11 | 1.17 | 0.58 | 0.64 | 1.13 | 0.31 | 1.14 | 0.72 |
| 5.85 | 0.88 | 1.06 | 0.95 | 1.22 | 1.09 | 0.71 | 0.84 | 1.07 | 1.16 | 0.71 | 0.56 | 1.06 | 0.22 | 1.36 | 0.35 |
| 5.95 | 0.80 | 1.04 | 0.91 | 1.17 | 1.04 | 0.64 | 0.82 | 0.97 | 1.13 | 0.79 | 0.62 | 1.03 | 0.08 | 1.27 | 0.22 |

At 1100 K:

| r (Å) | F–F | F–S | F–Ca | F–Sc | F–Cr | S–S | S–Ca | S–Sc | S–Cr | Ca–Ca | Ca–Sc | Ca–Cr | Sc–Sc | Sc–Cr | Cr–Cr |
| --- | --- | --- | --- | --- | --- | --- | --- | --- | --- | --- | --- | --- | --- | --- | --- |
| 1.65 | 0 | 0 | 0 | 0 | 0.07 | 0 | 0 | 0 | 0 | 0 | 0 | 0 | 0 | 0 | 0 |
| 1.75 | 0 | 0 | 0 | 0.23 | 2.45 | 0.06 | 0 | 0 | 0 | 0 | 0 | 0 | 0 | 0 | 0 |
| 1.85 | 0 | 0 | 0 | 2.47 | 10.18 | 1.67 | 0 | 0 | 0 | 0 | 0 | 0 | 0 | 0 | 0 |
| 1.95 | 0 | 0 | 0.20 | 7.20 | 10.58 | 12.33 | 0 | 0 | 0 | 0 | 0 | 0 | 0 | 0 | 0 |
| 2.05 | 0 | 0 | 1.27 | 8.31 | 4.90 | 21.86 | 0 | 0 | 0 | 0 | 0 | 0 | 0 | 0 | 0 |
| 2.15 | 0.05 | 0 | 3.42 | 5.29 | 1.57 | 12.31 | 0 | 0 | 0 | 0 | 0 | 0 | 0 | 0 | 0 |
| 2.25 | 0.23 | 0 | 4.74 | 2.38 | 0.48 | 4.38 | 0 | 0 | 0.01 | 0 | 0 | 0 | 0 | 0 | 0 |
| 2.35 | 0.76 | 0.01 | 4.38 | 1.10 | 0.16 | 0.73 | 0 | 0 | 0 | 0 | 0 | 0 | 0 | 0 | 0 |
| 2.45 | 1.51 | 0.04 | 3.45 | 0.47 | 0.03 | 0.18 | 0 | 0 | 0 | 0 | 0 | 0 | 0 | 0 | 0 |
| 2.55 | 2.28 | 0.10 | 2.17 | 0.19 | 0.01 | 0.06 | 0 | 0 | 0 | 0 | 0 | 0 | 0 | 0 | 0 |
| 2.65 | 2.86 | 0.21 | 1.52 | 0.14 | 0.01 | 0 | 0.01 | 0.01 | 0.01 | 0 | 0 | 0 | 0 | 0 | 0 |
| 2.75 | 2.87 | 0.35 | 1.03 | 0.12 | 0.02 | 0.16 | 0.03 | 0 | 0.02 | 0 | 0 | 0 | 0 | 0 | 0 |
| 2.85 | 2.52 | 0.47 | 0.75 | 0.11 | 0.03 | 0.48 | 0.09 | 0 | 0.02 | 0 | 0 | 0.01 | 0 | 0 | 0 |
| 2.95 | 2.03 | 0.63 | 0.55 | 0.11 | 0.07 | 1.59 | 0.22 | 0.02 | 0.02 | 0 | 0 | 0.02 | 0 | 0 | 0 |
| 3.05 | 1.61 | 0.65 | 0.44 | 0.16 | 0.11 | 3.26 | 0.27 | 0.04 | 0.01 | 0 | 0.02 | 0.14 | 0 | 0.01 | 0 |
| 3.15 | 1.23 | 0.75 | 0.42 | 0.23 | 0.24 | 5.60 | 0.30 | 0.04 | 0.02 | 0.07 | 0.14 | 0.37 | 0.02 | 0.08 | 0.02 |
| 3.25 | 1.01 | 0.78 | 0.38 | 0.33 | 0.37 | 5.58 | 0.39 | 0.11 | 0.07 | 0.12 | 0.47 | 1.05 | 0.04 | 0.14 | 0.49 |
| 3.35 | 0.81 | 0.83 | 0.44 | 0.42 | 0.53 | 5.06 | 0.51 | 0.25 | 0.13 | 0.45 | 1.10 | 1.35 | 0.10 | 0.32 | 1.20 |
| 3.45 | 0.72 | 0.81 | 0.48 | 0.60 | 0.75 | 3.52 | 0.47 | 0.23 | 0.26 | 0.88 | 2.28 | 1.98 | 0.29 | 0.62 | 2.73 |
| 3.55 | 0.61 | 0.83 | 0.57 | 0.74 | 0.88 | 2.17 | 0.51 | 0.38 | 0.45 | 1.91 | 3.25 | 2.24 | 0.42 | 1.52 | 3.47 |
| 3.65 | 0.68 | 0.78 | 0.68 | 0.91 | 1.08 | 1.90 | 0.64 | 0.42 | 0.60 | 2.68 | 3.42 | 2.84 | 0.51 | 3.48 | 3.02 |
| 3.75 | 0.78 | 0.77 | 0.78 | 1.03 | 1.23 | 1.57 | 0.69 | 0.51 | 0.84 | 2.85 | 3.72 | 3.64 | 1.02 | 5.10 | 1.74 |
| 3.85 | 0.86 | 0.77 | 0.90 | 1.07 | 1.28 | 1.53 | 0.77 | 0.81 | 1.14 | 2.45 | 4.12 | 4.11 | 1.59 | 5.81 | 0.67 |
| 3.95 | 0.86 | 0.73 | 1.00 | 1.14 | 1.27 | 1.49 | 0.73 | 0.98 | 1.24 | 2.31 | 4.30 | 4.11 | 2.19 | 4.25 | 0.08 |
| 4.05 | 0.85 | 0.74 | 1.06 | 1.18 | 1.24 | 1.41 | 0.83 | 1.06 | 1.27 | 1.80 | 4.38 | 3.53 | 2.20 | 2.53 | 0.03 |
| 4.15 | 0.83 | 0.75 | 1.15 | 1.18 | 1.21 | 1.40 | 0.89 | 1.16 | 1.34 | 1.53 | 3.23 | 2.50 | 1.34 | 1.36 | 0.01 |
| 4.25 | 0.79 | 0.76 | 1.15 | 1.25 | 1.17 | 1.38 | 0.99 | 1.15 | 1.46 | 1.25 | 2.25 | 1.69 | 0.70 | 0.65 | 0 |
| 4.35 | 0.87 | 0.81 | 1.15 | 1.30 | 1.20 | 1.25 | 0.95 | 1.15 | 1.36 | 1.03 | 1.60 | 0.94 | 0.32 | 0.28 | 0 |
| 4.45 | 0.86 | 0.84 | 1.18 | 1.34 | 1.24 | 1.27 | 0.91 | 1.21 | 1.30 | 0.76 | 0.81 | 0.56 | 0.30 | 0.35 | 0 |
| 4.55 | 0.93 | 0.84 | 1.29 | 1.47 | 1.25 | 1.17 | 0.94 | 1.09 | 1.40 | 0.65 | 0.48 | 0.37 | 0.24 | 0.37 | 0 |
| 4.65 | 0.97 | 0.90 | 1.41 | 1.41 | 1.22 | 0.96 | 1.01 | 1.16 | 1.28 | 0.60 | 0.37 | 0.23 | 0.32 | 0.52 | 0.01 |
| 4.75 | 0.97 | 0.94 | 1.48 | 1.35 | 1.11 | 1.07 | 1.00 | 1.25 | 1.18 | 0.51 | 0.25 | 0.28 | 0.36 | 0.66 | 0.02 |
| 4.85 | 1.07 | 0.98 | 1.44 | 1.16 | 1.02 | 0.82 | 0.97 | 1.19 | 1.13 | 0.47 | 0.32 | 0.23 | 0.46 | 0.81 | 0.05 |
| 4.95 | 1.12 | 1.00 | 1.44 | 1.02 | 0.91 | 0.71 | 0.97 | 1.17 | 1.21 | 0.40 | 0.28 | 0.30 | 0.59 | 0.98 | 0.19 |
| 5.05 | 1.16 | 1.05 | 1.30 | 0.96 | 0.85 | 0.78 | 0.97 | 1.15 | 1.15 | 0.41 | 0.36 | 0.28 | 0.70 | 1.06 | 0.34 |
| 5.15 | 1.20 | 1.07 | 1.18 | 0.81 | 0.85 | 0.74 | 0.97 | 1.15 | 1.18 | 0.32 | 0.39 | 0.47 | 0.85 | 1.07 | 0.74 |
| 5.25 | 1.24 | 1.09 | 1.05 | 0.75 | 0.82 | 0.79 | 0.94 | 1.09 | 1.09 | 0.27 | 0.46 | 0.57 | 0.88 | 0.91 | 0.90 |
| 5.35 | 1.22 | 1.09 | 0.99 | 0.78 | 0.86 | 0.72 | 0.96 | 1.02 | 1.15 | 0.27 | 0.55 | 0.63 | 0.79 | 0.83 | 1.21 |
| 5.45 | 1.19 | 1.14 | 0.98 | 0.83 | 0.91 | 0.71 | 1.03 | 1.00 | 1.08 | 0.28 | 0.59 | 0.77 | 0.95 | 0.72 | 1.32 |
| 5.55 | 1.14 | 1.08 | 0.90 | 0.96 | 0.94 | 0.72 | 1.04 | 1.03 | 1.18 | 0.34 | 0.57 | 0.93 | 0.91 | 0.80 | 1.08 |
| 5.65 | 1.07 | 1.08 | 0.93 | 1.06 | 0.97 | 0.76 | 0.98 | 1.01 | 1.11 | 0.39 | 0.69 | 0.86 | 0.83 | 0.89 | 0.93 |
| 5.75 | 1.00 | 1.12 | 0.96 | 1.09 | 1.08 | 0.71 | 1.00 | 0.90 | 1.16 | 0.48 | 0.61 | 0.85 | 0.57 | 1.12 | 0.70 |
| 5.85 | 0.93 | 1.07 | 0.98 | 1.11 | 1.01 | 0.73 | 0.96 | 1.00 | 1.11 | 0.66 | 0.61 | 0.96 | 0.41 | 1.04 | 0.55 |
| 5.95 | 0.86 | 1.06 | 0.94 | 1.11 | 1.04 | 0.71 | 1.02 | 0.99 | 1.01 | 0.83 | 0.68 | 1.03 | 0.29 | 1.07 | 0.47 |

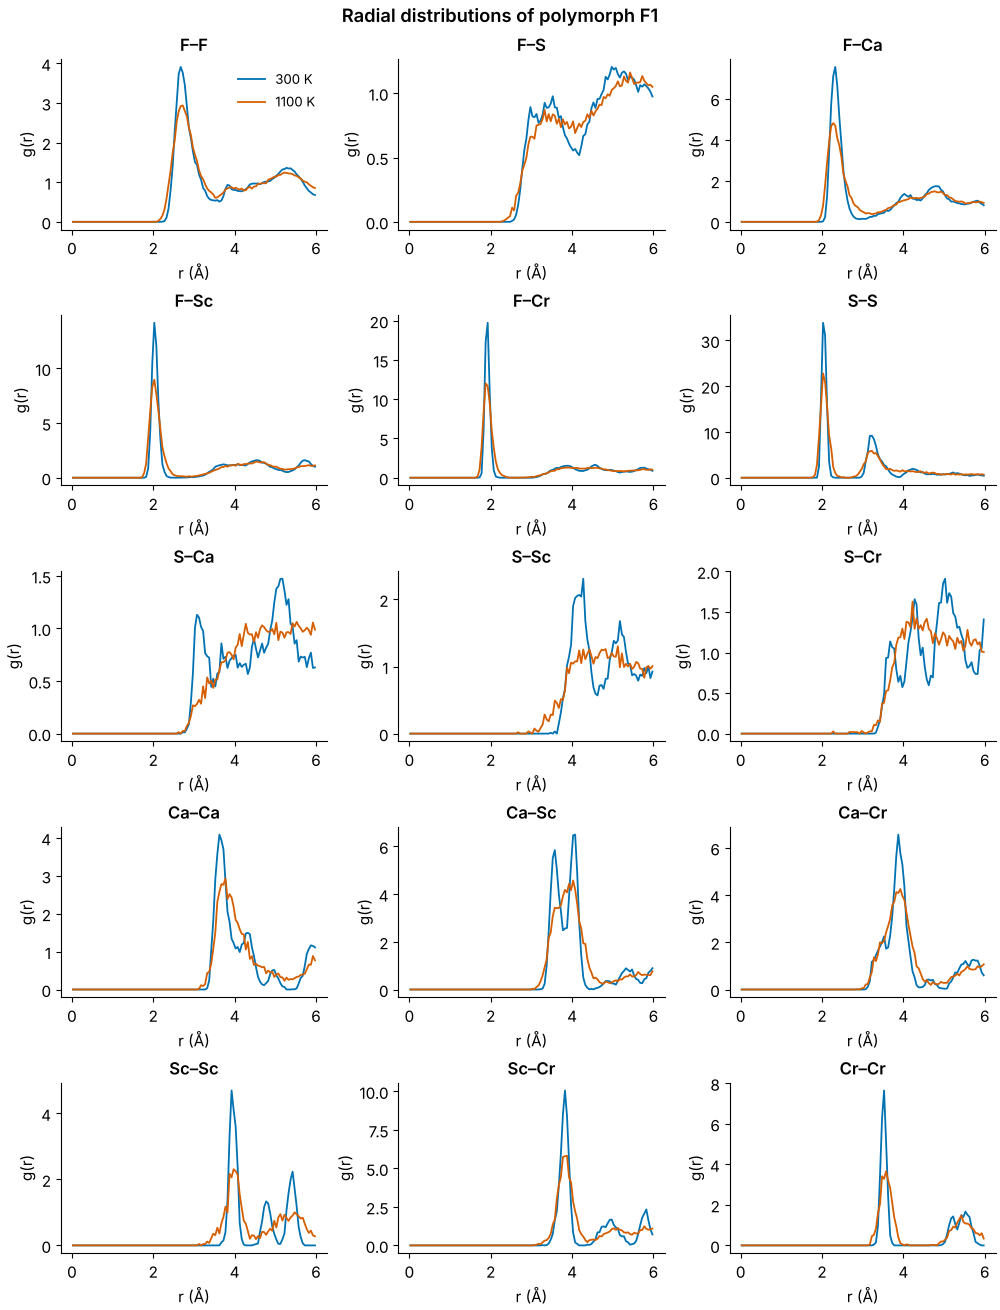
The radial distribution of each pair of elements in polymorph F1, at 300 and 1100 K.

The number of neighbours is the integral of 4πr²ρ g(r) out to the minimum after the first peak, on the finer steps. A peak under 0.8 doesn't count, and a pair is left out unless g(r), smoothed, then falls to under 1 and under 0.6 of the peak within the range gathered.

| T (K) | Pair | Peak (Å) | Height | Minimum (Å) | Of the second round the first | Of the first round the second |
| --- | --- | --- | --- | --- | --- | --- |
| 300 | F–F | 2.68 | 3.9 | 3.60 | 9.37 | 9.37 |
| 500 | F–F | 2.68 | 3.7 | 3.60 | 9.34 | 9.34 |
| 700 | F–F | 2.68 | 3.3 | 3.60 | 9.27 | 9.27 |
| 900 | F–F | 2.73 | 3.1 | 3.60 | 9.19 | 9.19 |
| 1100 | F–F | 2.73 | 2.9 | 3.60 | 9.05 | 9.05 |
| 300 | F–S | 3.53 | 1.0 | 4.15 | 1.16 | 6.97 |
| 300 | F–Ca | 2.33 | 7.5 | 3.00 | 1.22 | 7.34 |
| 500 | F–Ca | 2.27 | 6.4 | 3.05 | 1.23 | 7.38 |
| 700 | F–Ca | 2.33 | 5.9 | 3.10 | 1.24 | 7.42 |
| 900 | F–Ca | 2.27 | 5.3 | 3.15 | 1.24 | 7.44 |
| 1100 | F–Ca | 2.27 | 4.8 | 3.25 | 1.26 | 7.57 |
| 300 | F–Sc | 2.02 | 14.2 | 2.55 | 0.69 | 6.25 |
| 500 | F–Sc | 2.02 | 12.1 | 2.65 | 0.70 | 6.26 |
| 700 | F–Sc | 2.02 | 10.9 | 2.70 | 0.70 | 6.27 |
| 900 | F–Sc | 2.02 | 9.8 | 2.75 | 0.70 | 6.28 |
| 1100 | F–Sc | 2.02 | 9.0 | 2.85 | 0.70 | 6.31 |
| 300 | F–Cr | 1.93 | 19.7 | 2.35 | 0.67 | 6.00 |
| 500 | F–Cr | 1.93 | 16.5 | 2.50 | 0.67 | 6.00 |
| 700 | F–Cr | 1.93 | 14.8 | 2.65 | 0.67 | 6.00 |
| 900 | F–Cr | 1.93 | 12.8 | 2.75 | 0.67 | 6.00 |
| 1100 | F–Cr | 1.88 | 12.0 | 2.70 | 0.67 | 5.99 |
| 300 | S–S | 2.02 | 33.9 | 2.45 | 2.00 | 2.00 |
| 500 | S–S | 2.02 | 30.0 | 2.50 | 2.00 | 2.00 |
| 700 | S–S | 2.02 | 27.8 | 2.55 | 2.00 | 2.00 |
| 900 | S–S | 2.02 | 24.4 | 2.60 | 2.00 | 2.00 |
| 1100 | S–S | 2.02 | 22.8 | 2.65 | 2.00 | 2.00 |
| 300 | S–Ca | 3.08 | 1.1 | 3.55 | 0.46 | 0.46 |
| 300 | S–Sc | 4.28 | 2.3 | 4.65 | 1.31 | 1.97 |
| 500 | S–Sc | 4.12 | 2.1 | 4.70 | 1.35 | 2.02 |
| 300 | Ca–Ca | 3.62 | 4.1 | 5.40 | 3.33 | 3.33 |
| 500 | Ca–Ca | 3.68 | 3.7 | 5.40 | 3.34 | 3.34 |
| 700 | Ca–Ca | 3.68 | 3.4 | 5.40 | 3.34 | 3.34 |
| 900 | Ca–Ca | 3.73 | 2.9 | 5.40 | 3.35 | 3.35 |
| 1100 | Ca–Ca | 3.78 | 2.9 | 5.35 | 3.42 | 3.42 |
| 900 | Ca–Sc | 4.08 | 4.5 | 4.75 | 3.22 | 4.83 |
| 1100 | Ca–Sc | 4.03 | 4.6 | 4.80 | 3.21 | 4.81 |
| 300 | Ca–Cr | 3.88 | 6.6 | 5.00 | 2.84 | 4.25 |
| 500 | Ca–Cr | 3.93 | 5.8 | 5.00 | 2.84 | 4.25 |
| 700 | Ca–Cr | 3.93 | 5.1 | 4.95 | 2.82 | 4.23 |
| 900 | Ca–Cr | 3.98 | 4.8 | 4.90 | 2.80 | 4.21 |
| 1100 | Ca–Cr | 3.93 | 4.3 | 4.80 | 2.78 | 4.16 |
| 300 | Sc–Sc | 3.93 | 4.7 | 4.40 | 1.00 | 1.00 |
| 500 | Sc–Sc | 3.98 | 4.0 | 4.40 | 1.00 | 1.00 |
| 700 | Sc–Sc | 3.98 | 3.4 | 4.45 | 1.00 | 1.00 |
| 900 | Sc–Sc | 4.03 | 2.6 | 4.45 | 1.01 | 1.01 |
| 1100 | Sc–Sc | 3.98 | 2.3 | 4.55 | 1.02 | 1.02 |
| 300 | Sc–Cr | 3.83 | 10.1 | 4.30 | 2.25 | 2.25 |
| 500 | Sc–Cr | 3.83 | 8.5 | 4.35 | 2.25 | 2.25 |
| 700 | Sc–Cr | 3.83 | 7.7 | 4.35 | 2.26 | 2.26 |
| 900 | Sc–Cr | 3.88 | 6.5 | 4.40 | 2.26 | 2.26 |
| 1100 | Sc–Cr | 3.88 | 5.8 | 4.45 | 2.26 | 2.26 |
| 300 | Cr–Cr | 3.53 | 7.6 | 3.90 | 1.00 | 1.00 |
| 500 | Cr–Cr | 3.48 | 5.6 | 3.95 | 1.00 | 1.00 |
| 700 | Cr–Cr | 3.53 | 5.0 | 4.05 | 1.00 | 1.00 |
| 900 | Cr–Cr | 3.62 | 4.1 | 4.15 | 1.00 | 1.00 |
| 1100 | Cr–Cr | 3.58 | 3.7 | 4.30 | 1.00 | 1.00 |

### Vibrational spectra

Each element's spectrum is the power of the Fourier transform of its velocities, in overlapping windows of 4 ps, with the frequencies corrected for the time step. For comparison the 1344 harmonic modes of the same box were found at 0 K by finite displacements, up to 19.7 THz, and none is imaginary beyond 0.3i THz. The difference between the two is from expansion and anharmonic motion.

The spectrum of F in 1/THz, smoothed by a Gaussian of σ = 0.30 THz, up to 22.2 THz and without the empty rows:

| THz | Harmonic | 300 K | 500 K | 700 K | 900 K | 1100 K |
| --- | --- | --- | --- | --- | --- | --- |
| 0.25 | 0.002 | 0.000 | 0.000 | 0.001 | 0.001 | 0.003 |
| 0.75 | 0.002 | 0.004 | 0.004 | 0.006 | 0.006 | 0.011 |
| 1.25 | 0.008 | 0.011 | 0.011 | 0.013 | 0.015 | 0.021 |
| 1.75 | 0.020 | 0.024 | 0.023 | 0.027 | 0.030 | 0.035 |
| 2.25 | 0.038 | 0.041 | 0.039 | 0.043 | 0.046 | 0.050 |
| 2.75 | 0.056 | 0.061 | 0.055 | 0.058 | 0.060 | 0.062 |
| 3.25 | 0.068 | 0.069 | 0.066 | 0.070 | 0.070 | 0.070 |
| 3.75 | 0.072 | 0.070 | 0.075 | 0.077 | 0.076 | 0.077 |
| 4.25 | 0.080 | 0.078 | 0.081 | 0.078 | 0.078 | 0.079 |
| 4.75 | 0.079 | 0.081 | 0.080 | 0.078 | 0.077 | 0.080 |
| 5.25 | 0.080 | 0.083 | 0.082 | 0.081 | 0.081 | 0.081 |
| 5.75 | 0.084 | 0.085 | 0.088 | 0.086 | 0.085 | 0.084 |
| 6.25 | 0.089 | 0.087 | 0.088 | 0.089 | 0.088 | 0.088 |
| 6.75 | 0.092 | 0.087 | 0.086 | 0.088 | 0.089 | 0.087 |
| 7.25 | 0.086 | 0.081 | 0.086 | 0.083 | 0.084 | 0.083 |
| 7.75 | 0.081 | 0.080 | 0.084 | 0.079 | 0.080 | 0.080 |
| 8.25 | 0.080 | 0.080 | 0.080 | 0.077 | 0.080 | 0.079 |
| 8.75 | 0.076 | 0.077 | 0.078 | 0.078 | 0.081 | 0.079 |
| 9.25 | 0.078 | 0.079 | 0.079 | 0.081 | 0.083 | 0.080 |
| 9.75 | 0.083 | 0.080 | 0.078 | 0.080 | 0.080 | 0.076 |
| 10.25 | 0.069 | 0.070 | 0.069 | 0.073 | 0.072 | 0.068 |
| 10.75 | 0.053 | 0.058 | 0.057 | 0.061 | 0.062 | 0.059 |
| 11.25 | 0.045 | 0.052 | 0.053 | 0.054 | 0.053 | 0.051 |
| 11.75 | 0.046 | 0.049 | 0.050 | 0.047 | 0.049 | 0.047 |
| 12.25 | 0.046 | 0.046 | 0.046 | 0.045 | 0.048 | 0.045 |
| 12.75 | 0.040 | 0.046 | 0.047 | 0.045 | 0.046 | 0.043 |
| 13.25 | 0.048 | 0.047 | 0.046 | 0.044 | 0.043 | 0.041 |
| 13.75 | 0.049 | 0.045 | 0.042 | 0.041 | 0.039 | 0.038 |
| 14.25 | 0.048 | 0.040 | 0.037 | 0.039 | 0.036 | 0.036 |
| 14.75 | 0.039 | 0.035 | 0.034 | 0.036 | 0.033 | 0.033 |
| 15.25 | 0.032 | 0.032 | 0.034 | 0.032 | 0.031 | 0.031 |
| 15.75 | 0.030 | 0.030 | 0.032 | 0.030 | 0.030 | 0.031 |
| 16.25 | 0.028 | 0.028 | 0.032 | 0.031 | 0.030 | 0.030 |
| 16.75 | 0.029 | 0.034 | 0.034 | 0.033 | 0.029 | 0.028 |
| 17.25 | 0.041 | 0.040 | 0.035 | 0.031 | 0.027 | 0.025 |
| 17.75 | 0.045 | 0.032 | 0.029 | 0.025 | 0.022 | 0.020 |
| 18.25 | 0.027 | 0.021 | 0.020 | 0.017 | 0.015 | 0.015 |
| 18.75 | 0.018 | 0.016 | 0.012 | 0.011 | 0.010 | 0.010 |
| 19.25 | 0.013 | 0.007 | 0.007 | 0.006 | 0.007 | 0.007 |
| 19.75 | 0.003 | 0.003 | 0.004 | 0.004 | 0.005 | 0.005 |
| 20.25 | 0.000 | 0.002 | 0.003 | 0.003 | 0.004 | 0.004 |
| 20.75 | 0.000 | 0.001 | 0.002 | 0.002 | 0.003 | 0.003 |
| 21.25 | 0.000 | 0.001 | 0.002 | 0.002 | 0.002 | 0.003 |
| 21.75 | 0.000 | 0.001 | 0.001 | 0.002 | 0.002 | 0.002 |
| 22.25 | 0.000 | 0.001 | 0.001 | 0.001 | 0.002 | 0.002 |

The spectrum of S in 1/THz, smoothed by a Gaussian of σ = 0.30 THz, up to 22.2 THz and without the empty rows:

| THz | Harmonic | 300 K | 500 K | 700 K | 900 K | 1100 K |
| --- | --- | --- | --- | --- | --- | --- |
| 0.25 | 0.003 | 0.002 | 0.004 | 0.007 | 0.018 | 0.031 |
| 0.75 | 0.019 | 0.025 | 0.039 | 0.054 | 0.074 | 0.098 |
| 1.25 | 0.091 | 0.089 | 0.113 | 0.119 | 0.136 | 0.150 |
| 1.75 | 0.146 | 0.126 | 0.140 | 0.151 | 0.150 | 0.147 |
| 2.25 | 0.115 | 0.137 | 0.144 | 0.152 | 0.116 | 0.112 |
| 2.75 | 0.139 | 0.137 | 0.121 | 0.104 | 0.076 | 0.074 |
| 3.25 | 0.100 | 0.070 | 0.060 | 0.057 | 0.058 | 0.059 |
| 3.75 | 0.050 | 0.052 | 0.053 | 0.055 | 0.062 | 0.065 |
| 4.25 | 0.076 | 0.079 | 0.076 | 0.073 | 0.070 | 0.070 |
| 4.75 | 0.091 | 0.090 | 0.076 | 0.074 | 0.067 | 0.062 |
| 5.25 | 0.046 | 0.049 | 0.043 | 0.047 | 0.055 | 0.055 |
| 5.75 | 0.026 | 0.034 | 0.037 | 0.042 | 0.054 | 0.053 |
| 6.25 | 0.049 | 0.053 | 0.049 | 0.051 | 0.063 | 0.058 |
| 6.75 | 0.059 | 0.063 | 0.073 | 0.067 | 0.069 | 0.066 |
| 7.25 | 0.069 | 0.063 | 0.073 | 0.063 | 0.065 | 0.065 |
| 7.75 | 0.052 | 0.061 | 0.060 | 0.062 | 0.073 | 0.062 |
| 8.25 | 0.084 | 0.080 | 0.073 | 0.076 | 0.063 | 0.055 |
| 8.75 | 0.084 | 0.055 | 0.053 | 0.052 | 0.038 | 0.036 |
| 9.25 | 0.027 | 0.017 | 0.019 | 0.020 | 0.020 | 0.020 |
| 9.75 | 0.003 | 0.006 | 0.008 | 0.010 | 0.014 | 0.014 |
| 10.25 | 0.001 | 0.004 | 0.006 | 0.008 | 0.012 | 0.013 |
| 10.75 | 0.001 | 0.004 | 0.005 | 0.007 | 0.012 | 0.015 |
| 11.25 | 0.000 | 0.004 | 0.006 | 0.008 | 0.015 | 0.021 |
| 11.75 | 0.001 | 0.005 | 0.010 | 0.015 | 0.026 | 0.031 |
| 12.25 | 0.004 | 0.023 | 0.036 | 0.039 | 0.045 | 0.048 |
| 12.75 | 0.053 | 0.075 | 0.081 | 0.069 | 0.059 | 0.058 |
| 13.25 | 0.093 | 0.080 | 0.086 | 0.078 | 0.068 | 0.066 |
| 13.75 | 0.082 | 0.082 | 0.086 | 0.097 | 0.085 | 0.081 |
| 14.25 | 0.119 | 0.125 | 0.104 | 0.111 | 0.102 | 0.100 |
| 14.75 | 0.106 | 0.117 | 0.103 | 0.100 | 0.096 | 0.089 |
| 15.25 | 0.107 | 0.118 | 0.104 | 0.077 | 0.064 | 0.049 |
| 15.75 | 0.087 | 0.055 | 0.038 | 0.028 | 0.029 | 0.023 |
| 16.25 | 0.013 | 0.009 | 0.007 | 0.007 | 0.013 | 0.013 |
| 16.75 | 0.000 | 0.002 | 0.003 | 0.004 | 0.007 | 0.007 |
| 17.25 | 0.000 | 0.001 | 0.002 | 0.002 | 0.004 | 0.004 |
| 17.75 | 0.000 | 0.001 | 0.001 | 0.002 | 0.002 | 0.003 |
| 18.25 | 0.000 | 0.001 | 0.001 | 0.001 | 0.002 | 0.002 |
| 18.75 | 0.000 | 0.000 | 0.001 | 0.001 | 0.002 | 0.002 |
| 19.25 | 0.000 | 0.000 | 0.001 | 0.001 | 0.001 | 0.001 |
| 19.75 | 0.000 | 0.000 | 0.000 | 0.001 | 0.001 | 0.001 |
| 20.25 | 0.000 | 0.000 | 0.000 | 0.001 | 0.001 | 0.001 |
| 20.75 | 0.000 | 0.000 | 0.000 | 0.001 | 0.001 | 0.001 |
| 21.25 | 0.000 | 0.000 | 0.000 | 0.000 | 0.001 | 0.001 |
| 21.75 | 0.000 | 0.000 | 0.000 | 0.000 | 0.001 | 0.001 |
| 22.25 | 0.000 | 0.000 | 0.000 | 0.000 | 0.001 | 0.001 |

The spectrum of Ca in 1/THz, smoothed by a Gaussian of σ = 0.30 THz, up to 22.2 THz and without the empty rows:

| THz | Harmonic | 300 K | 500 K | 700 K | 900 K | 1100 K |
| --- | --- | --- | --- | --- | --- | --- |
| 0.25 | 0.003 | 0.001 | 0.001 | 0.001 | 0.002 | 0.006 |
| 0.75 | 0.005 | 0.007 | 0.007 | 0.010 | 0.011 | 0.021 |
| 1.25 | 0.014 | 0.021 | 0.019 | 0.023 | 0.028 | 0.040 |
| 1.75 | 0.032 | 0.039 | 0.039 | 0.043 | 0.051 | 0.065 |
| 2.25 | 0.052 | 0.057 | 0.057 | 0.065 | 0.075 | 0.090 |
| 2.75 | 0.063 | 0.076 | 0.073 | 0.086 | 0.096 | 0.107 |
| 3.25 | 0.084 | 0.094 | 0.096 | 0.105 | 0.113 | 0.121 |
| 3.75 | 0.102 | 0.109 | 0.117 | 0.121 | 0.128 | 0.130 |
| 4.25 | 0.117 | 0.126 | 0.130 | 0.134 | 0.141 | 0.135 |
| 4.75 | 0.132 | 0.139 | 0.139 | 0.141 | 0.145 | 0.132 |
| 5.25 | 0.139 | 0.141 | 0.145 | 0.145 | 0.145 | 0.137 |
| 5.75 | 0.144 | 0.143 | 0.154 | 0.148 | 0.146 | 0.135 |
| 6.25 | 0.155 | 0.150 | 0.149 | 0.141 | 0.133 | 0.124 |
| 6.75 | 0.149 | 0.135 | 0.130 | 0.125 | 0.116 | 0.107 |
| 7.25 | 0.122 | 0.110 | 0.116 | 0.107 | 0.100 | 0.094 |
| 7.75 | 0.108 | 0.105 | 0.107 | 0.096 | 0.087 | 0.081 |
| 8.25 | 0.110 | 0.098 | 0.092 | 0.084 | 0.075 | 0.067 |
| 8.75 | 0.089 | 0.078 | 0.071 | 0.068 | 0.062 | 0.058 |
| 9.25 | 0.070 | 0.064 | 0.058 | 0.059 | 0.054 | 0.052 |
| 9.75 | 0.060 | 0.056 | 0.053 | 0.052 | 0.048 | 0.047 |
| 10.25 | 0.057 | 0.052 | 0.048 | 0.046 | 0.042 | 0.042 |
| 10.75 | 0.050 | 0.045 | 0.040 | 0.039 | 0.037 | 0.037 |
| 11.25 | 0.035 | 0.037 | 0.034 | 0.032 | 0.030 | 0.030 |
| 11.75 | 0.032 | 0.028 | 0.026 | 0.025 | 0.024 | 0.024 |
| 12.25 | 0.020 | 0.018 | 0.018 | 0.018 | 0.019 | 0.019 |
| 12.75 | 0.008 | 0.012 | 0.013 | 0.013 | 0.014 | 0.015 |
| 13.25 | 0.006 | 0.009 | 0.010 | 0.011 | 0.012 | 0.012 |
| 13.75 | 0.004 | 0.007 | 0.008 | 0.009 | 0.009 | 0.010 |
| 14.25 | 0.004 | 0.006 | 0.007 | 0.007 | 0.008 | 0.008 |
| 14.75 | 0.004 | 0.005 | 0.005 | 0.006 | 0.007 | 0.007 |
| 15.25 | 0.003 | 0.004 | 0.005 | 0.005 | 0.006 | 0.006 |
| 15.75 | 0.003 | 0.003 | 0.004 | 0.005 | 0.005 | 0.006 |
| 16.25 | 0.002 | 0.003 | 0.004 | 0.005 | 0.005 | 0.005 |
| 16.75 | 0.003 | 0.004 | 0.005 | 0.005 | 0.005 | 0.005 |
| 17.25 | 0.004 | 0.005 | 0.005 | 0.005 | 0.004 | 0.004 |
| 17.75 | 0.005 | 0.004 | 0.004 | 0.004 | 0.004 | 0.004 |
| 18.25 | 0.003 | 0.003 | 0.003 | 0.003 | 0.003 | 0.003 |
| 18.75 | 0.001 | 0.002 | 0.002 | 0.002 | 0.002 | 0.002 |
| 19.25 | 0.001 | 0.001 | 0.001 | 0.001 | 0.002 | 0.002 |
| 19.75 | 0.000 | 0.001 | 0.001 | 0.001 | 0.001 | 0.001 |
| 20.25 | 0.000 | 0.000 | 0.001 | 0.001 | 0.001 | 0.001 |
| 20.75 | 0.000 | 0.000 | 0.000 | 0.001 | 0.001 | 0.001 |
| 21.25 | 0.000 | 0.000 | 0.000 | 0.001 | 0.001 | 0.001 |
| 21.75 | 0.000 | 0.000 | 0.000 | 0.000 | 0.001 | 0.001 |
| 22.25 | 0.000 | 0.000 | 0.000 | 0.000 | 0.001 | 0.001 |

The spectrum of Sc in 1/THz, smoothed by a Gaussian of σ = 0.30 THz, up to 22.2 THz and without the empty rows:

| THz | Harmonic | 300 K | 500 K | 700 K | 900 K | 1100 K |
| --- | --- | --- | --- | --- | --- | --- |
| 0.25 | 0.004 | 0.001 | 0.001 | 0.001 | 0.002 | 0.005 |
| 0.75 | 0.005 | 0.008 | 0.007 | 0.010 | 0.010 | 0.017 |
| 1.25 | 0.015 | 0.021 | 0.019 | 0.022 | 0.024 | 0.031 |
| 1.75 | 0.032 | 0.036 | 0.035 | 0.039 | 0.042 | 0.048 |
| 2.25 | 0.049 | 0.050 | 0.048 | 0.055 | 0.058 | 0.065 |
| 2.75 | 0.053 | 0.058 | 0.056 | 0.062 | 0.064 | 0.070 |
| 3.25 | 0.060 | 0.063 | 0.063 | 0.069 | 0.068 | 0.070 |
| 3.75 | 0.074 | 0.068 | 0.071 | 0.073 | 0.071 | 0.074 |
| 4.25 | 0.072 | 0.070 | 0.072 | 0.070 | 0.071 | 0.076 |
| 4.75 | 0.069 | 0.072 | 0.070 | 0.071 | 0.070 | 0.073 |
| 5.25 | 0.068 | 0.072 | 0.069 | 0.070 | 0.069 | 0.072 |
| 5.75 | 0.064 | 0.067 | 0.070 | 0.070 | 0.070 | 0.073 |
| 6.25 | 0.064 | 0.067 | 0.069 | 0.070 | 0.071 | 0.072 |
| 6.75 | 0.068 | 0.070 | 0.070 | 0.073 | 0.074 | 0.071 |
| 7.25 | 0.068 | 0.066 | 0.074 | 0.071 | 0.073 | 0.068 |
| 7.75 | 0.067 | 0.064 | 0.071 | 0.066 | 0.068 | 0.065 |
| 8.25 | 0.060 | 0.060 | 0.064 | 0.062 | 0.067 | 0.063 |
| 8.75 | 0.053 | 0.056 | 0.060 | 0.063 | 0.068 | 0.063 |
| 9.25 | 0.063 | 0.064 | 0.063 | 0.066 | 0.070 | 0.062 |
| 9.75 | 0.067 | 0.065 | 0.063 | 0.068 | 0.068 | 0.062 |
| 10.25 | 0.055 | 0.071 | 0.069 | 0.074 | 0.064 | 0.062 |
| 10.75 | 0.083 | 0.080 | 0.073 | 0.073 | 0.063 | 0.060 |
| 11.25 | 0.080 | 0.070 | 0.070 | 0.066 | 0.062 | 0.058 |
| 11.75 | 0.062 | 0.062 | 0.062 | 0.060 | 0.062 | 0.058 |
| 12.25 | 0.055 | 0.059 | 0.057 | 0.059 | 0.061 | 0.057 |
| 12.75 | 0.049 | 0.065 | 0.061 | 0.061 | 0.062 | 0.057 |
| 13.25 | 0.072 | 0.065 | 0.064 | 0.060 | 0.061 | 0.056 |
| 13.75 | 0.068 | 0.065 | 0.067 | 0.062 | 0.060 | 0.056 |
| 14.25 | 0.074 | 0.069 | 0.069 | 0.063 | 0.055 | 0.053 |
| 14.75 | 0.076 | 0.060 | 0.058 | 0.051 | 0.045 | 0.046 |
| 15.25 | 0.055 | 0.046 | 0.043 | 0.039 | 0.036 | 0.038 |
| 15.75 | 0.039 | 0.034 | 0.033 | 0.031 | 0.032 | 0.034 |
| 16.25 | 0.027 | 0.028 | 0.030 | 0.027 | 0.029 | 0.030 |
| 16.75 | 0.027 | 0.027 | 0.027 | 0.025 | 0.025 | 0.027 |
| 17.25 | 0.024 | 0.028 | 0.026 | 0.023 | 0.021 | 0.022 |
| 17.75 | 0.029 | 0.025 | 0.023 | 0.019 | 0.017 | 0.017 |
| 18.25 | 0.021 | 0.016 | 0.015 | 0.014 | 0.013 | 0.013 |
| 18.75 | 0.014 | 0.011 | 0.010 | 0.009 | 0.009 | 0.009 |
| 19.25 | 0.008 | 0.006 | 0.006 | 0.006 | 0.006 | 0.007 |
| 19.75 | 0.002 | 0.003 | 0.003 | 0.004 | 0.005 | 0.005 |
| 20.25 | 0.000 | 0.002 | 0.003 | 0.003 | 0.004 | 0.004 |
| 20.75 | 0.000 | 0.001 | 0.002 | 0.002 | 0.003 | 0.004 |
| 21.25 | 0.000 | 0.001 | 0.002 | 0.002 | 0.003 | 0.003 |
| 21.75 | 0.000 | 0.001 | 0.001 | 0.002 | 0.002 | 0.003 |
| 22.25 | 0.000 | 0.001 | 0.001 | 0.002 | 0.002 | 0.002 |

The spectrum of Cr in 1/THz, smoothed by a Gaussian of σ = 0.30 THz, up to 22.2 THz and without the empty rows:

| THz | Harmonic | 300 K | 500 K | 700 K | 900 K | 1100 K |
| --- | --- | --- | --- | --- | --- | --- |
| 0.25 | 0.004 | 0.001 | 0.001 | 0.002 | 0.002 | 0.004 |
| 0.75 | 0.007 | 0.009 | 0.009 | 0.013 | 0.011 | 0.018 |
| 1.25 | 0.020 | 0.025 | 0.022 | 0.028 | 0.027 | 0.032 |
| 1.75 | 0.041 | 0.047 | 0.043 | 0.048 | 0.052 | 0.052 |
| 2.25 | 0.067 | 0.068 | 0.060 | 0.066 | 0.069 | 0.069 |
| 2.75 | 0.065 | 0.072 | 0.061 | 0.069 | 0.072 | 0.071 |
| 3.25 | 0.068 | 0.067 | 0.064 | 0.069 | 0.072 | 0.067 |
| 3.75 | 0.070 | 0.063 | 0.067 | 0.066 | 0.068 | 0.066 |
| 4.25 | 0.065 | 0.061 | 0.062 | 0.061 | 0.061 | 0.065 |
| 4.75 | 0.059 | 0.060 | 0.057 | 0.056 | 0.057 | 0.060 |
| 5.25 | 0.053 | 0.055 | 0.053 | 0.051 | 0.056 | 0.054 |
| 5.75 | 0.049 | 0.050 | 0.050 | 0.052 | 0.053 | 0.049 |
| 6.25 | 0.048 | 0.049 | 0.046 | 0.050 | 0.050 | 0.048 |
| 6.75 | 0.046 | 0.048 | 0.045 | 0.048 | 0.051 | 0.050 |
| 7.25 | 0.047 | 0.048 | 0.048 | 0.048 | 0.050 | 0.053 |
| 7.75 | 0.045 | 0.046 | 0.049 | 0.046 | 0.050 | 0.054 |
| 8.25 | 0.043 | 0.047 | 0.048 | 0.047 | 0.053 | 0.055 |
| 8.75 | 0.046 | 0.050 | 0.049 | 0.051 | 0.055 | 0.057 |
| 9.25 | 0.049 | 0.050 | 0.050 | 0.054 | 0.056 | 0.058 |
| 9.75 | 0.051 | 0.052 | 0.053 | 0.056 | 0.056 | 0.058 |
| 10.25 | 0.049 | 0.054 | 0.056 | 0.056 | 0.055 | 0.059 |
| 10.75 | 0.049 | 0.056 | 0.057 | 0.057 | 0.056 | 0.057 |
| 11.25 | 0.053 | 0.056 | 0.055 | 0.055 | 0.055 | 0.056 |
| 11.75 | 0.051 | 0.050 | 0.053 | 0.049 | 0.056 | 0.058 |
| 12.25 | 0.041 | 0.047 | 0.054 | 0.050 | 0.058 | 0.057 |
| 12.75 | 0.041 | 0.050 | 0.053 | 0.055 | 0.063 | 0.058 |
| 13.25 | 0.048 | 0.050 | 0.059 | 0.060 | 0.067 | 0.063 |
| 13.75 | 0.044 | 0.066 | 0.072 | 0.068 | 0.063 | 0.062 |
| 14.25 | 0.074 | 0.077 | 0.070 | 0.073 | 0.062 | 0.060 |
| 14.75 | 0.075 | 0.063 | 0.066 | 0.071 | 0.062 | 0.060 |
| 15.25 | 0.062 | 0.064 | 0.073 | 0.065 | 0.058 | 0.057 |
| 15.75 | 0.073 | 0.066 | 0.069 | 0.058 | 0.052 | 0.051 |
| 16.25 | 0.067 | 0.054 | 0.058 | 0.056 | 0.047 | 0.047 |
| 16.75 | 0.056 | 0.056 | 0.056 | 0.053 | 0.045 | 0.043 |
| 17.25 | 0.063 | 0.058 | 0.055 | 0.047 | 0.042 | 0.038 |
| 17.75 | 0.066 | 0.050 | 0.049 | 0.042 | 0.037 | 0.031 |
| 18.25 | 0.049 | 0.042 | 0.040 | 0.033 | 0.026 | 0.023 |
| 18.75 | 0.046 | 0.037 | 0.026 | 0.020 | 0.016 | 0.016 |
| 19.25 | 0.036 | 0.017 | 0.013 | 0.011 | 0.010 | 0.011 |
| 19.75 | 0.009 | 0.006 | 0.006 | 0.006 | 0.006 | 0.007 |
| 20.25 | 0.001 | 0.003 | 0.004 | 0.004 | 0.005 | 0.005 |
| 20.75 | 0.000 | 0.002 | 0.003 | 0.003 | 0.004 | 0.004 |
| 21.25 | 0.000 | 0.001 | 0.002 | 0.003 | 0.003 | 0.004 |
| 21.75 | 0.000 | 0.001 | 0.002 | 0.002 | 0.003 | 0.003 |
| 22.25 | 0.000 | 0.001 | 0.001 | 0.002 | 0.002 | 0.003 |

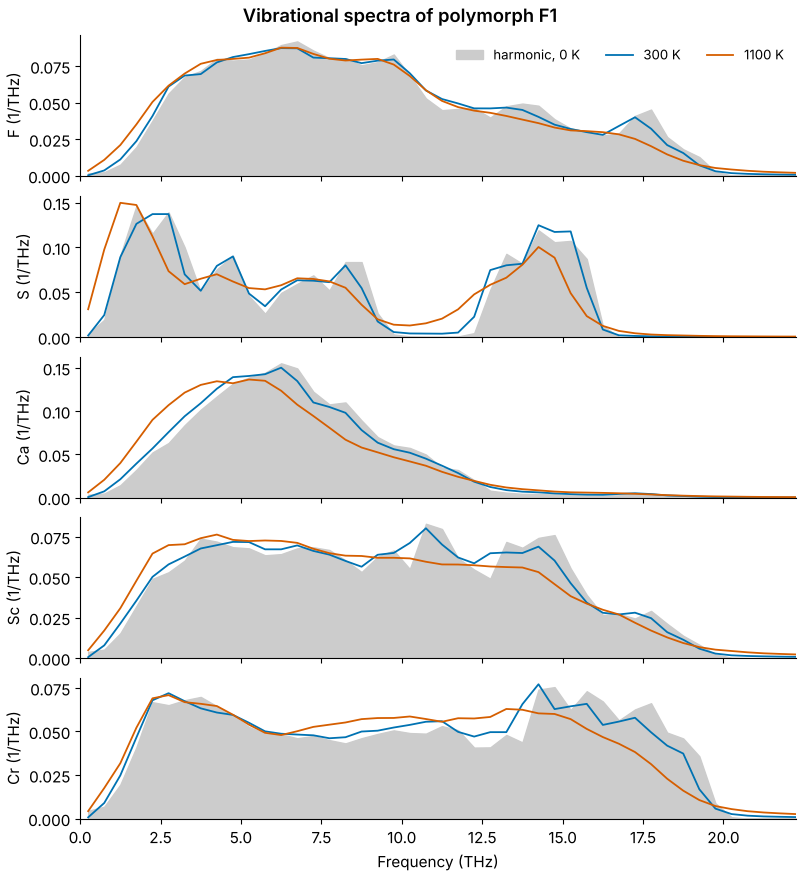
Each element's vibrational spectrum in polymorph F1, from its velocities at 300 and 1100 K, over the harmonic spectrum of the same box at 0 K (grey). Each curve has an area of 1.

Each element's mean frequency is the first moment of its spectrum before smoothing, from 0.2 THz to a quarter above the highest harmonic mode. Broad tails count in it, so it can rise while the peaks fall. The table has it in THz, with the error from the scatter between parts of the run, and its change from the harmonic one.

| Element | Harmonic | 300 K | 500 K | 700 K | 900 K | 1100 K |
| --- | --- | --- | --- | --- | --- | --- |
| F | 9.08 | 8.97 ± 0.05 (−1.3%) | 8.95 ± 0.05 (−1.4%) | 8.86 ± 0.04 (−2.4%) | 8.75 ± 0.02 (−3.6%) | 8.64 ± 0.04 (−4.9%) |
| S | 7.80 | 7.90 ± 0.12 (+1.4%) | 7.66 ± 0.13 (−1.7%) | 7.47 ± 0.10 (−4.2%) | 7.40 ± 0.05 (−5.1%) | 7.17 ± 0.17 (−8.1%) |
| Ca | 6.62 | 6.53 ± 0.03 (−1.4%) | 6.50 ± 0.02 (−1.8%) | 6.39 ± 0.03 (−3.5%) | 6.26 ± 0.04 (−5.4%) | 6.12 ± 0.04 (−7.5%) |
| Sc | 9.41 | 9.28 ± 0.04 (−1.4%) | 9.25 ± 0.07 (−1.7%) | 9.04 ± 0.04 (−4.0%) | 8.96 ± 0.02 (−4.8%) | 8.79 ± 0.05 (−6.5%) |
| Cr | 10.36 | 10.11 ± 0.11 (−2.4%) | 10.24 ± 0.05 (−1.1%) | 9.95 ± 0.13 (−4.0%) | 9.70 ± 0.07 (−6.4%) | 9.60 ± 0.06 (−7.4%) |

In the heating the potential warned, for 2% of the configurations, that its answers are less reliable.

In the runs beside the melt the potential warned, for 13% of the configurations, that its answers are less reliable.

